# Simulated properties of Mn2Zn3Cu2Ni2Cl18, polymorph F2 (part 2 of 6)

The nominal charges in Mn2Zn3Cu2Ni2Cl18 are Mn +2, Zn +2, Cu +2, Ni +2 and Cl -1. A structure search gave the polymorphs and their orderings their names. “The learned potential” is the interatomic potential of that search. PET-MAD and PET-OMat are open learned potentials, and are named wherever they're used. Our DFT code, like VASP, is a plane-wave DFT code. These logs supplement a report on the compound, whose other calculations supply the inputs that aren't derived here.

S469, an ordered state of polymorph F2, as relaxed in r²SCAN+rVV10 with no U, in fractional coordinates:
P1; a 6.228, b 12.157, c 15.694, α 75.9, β 84.2, γ 79.0
Mn 0.499 0.994 0.496
Mn 0.943 0.109 0.553
Mn 0.833 0.336 0.666
Mn 0.279 0.450 0.723
Zn 0.056 0.897 0.948
Zn 0.723 0.566 0.781
Zn 0.168 0.676 0.837
Zn 0.612 0.767 0.383
Zn 0.056 0.878 0.439
Zn 0.500 0.011 0.003
Cu 0.943 0.119 0.058
Cu 0.388 0.226 0.112
Cu 0.833 0.332 0.166
Cu 0.278 0.439 0.219
Ni 0.612 0.788 0.893
Ni 0.388 0.222 0.609
Ni 0.723 0.546 0.273
Ni 0.167 0.657 0.328
Cl 0.929 0.866 0.817
Cl 0.735 0.798 0.517
Cl 0.389 0.974 0.871
Cl 0.493 0.757 0.761
Cl 0.295 0.711 0.970
Cl 0.171 0.910 0.575
Cl 0.303 0.204 0.978
Cl 0.079 0.143 0.689
Cl 0.697 0.302 0.530
Cl 0.839 0.090 0.928
Cl 0.610 0.034 0.634
Cl 0.505 0.252 0.743
Cl 0.606 0.534 0.645
Cl 0.401 0.487 0.860
Cl 0.044 0.646 0.702
Cl 0.166 0.411 0.585
Cl 0.947 0.374 0.805
Cl 0.841 0.602 0.915
Cl 0.940 0.842 0.305
Cl 0.726 0.820 0.025
Cl 0.377 0.956 0.359
Cl 0.489 0.731 0.251
Cl 0.285 0.687 0.459
Cl 0.157 0.936 0.082
Cl 0.271 0.193 0.476
Cl 0.020 0.146 0.190
Cl 0.757 0.305 0.033
Cl 0.830 0.070 0.414
Cl 0.582 0.040 0.140
Cl 0.464 0.253 0.245
Cl 0.640 0.517 0.138
Cl 0.394 0.472 0.345
Cl 0.053 0.619 0.199
Cl 0.201 0.412 0.087
Cl 0.918 0.357 0.298
Cl 0.847 0.578 0.402
Mn has 6 Cl at 2.51–2.53 Å; Zn has 6 Cl at 2.38–2.57 Å; Cu has 6 Cl at 2.29–2.73 Å; Ni has 6 Cl at 2.34–2.46 Å.
By those neighbours, the Mn polyhedra share edges with one another and form chains; the Zn polyhedra share edges with one another and form chains; the Cu polyhedra share edges with one another and form chains; the Ni polyhedra share edges with one another and form isolated groups and chains. All the bonds between cations and anions together form sheets.

S1056, one ordering of polymorph F2, as relaxed in r²SCAN+rVV10 with no U, in fractional coordinates:
P1; a 10.472, b 10.830, c 12.202, α 107.6, β 106.8, γ 108.6
Mn 0.167 0.330 0.660
Mn 0.166 0.668 0.842
Mn 0.506 0.672 0.833
Mn 0.826 0.326 0.669
Zn 0.504 0.007 0.004
Zn 0.492 0.986 0.504
Zn 0.840 0.011 0.997
Zn 0.834 0.334 0.168
Zn 0.833 0.657 0.338
Zn 0.828 0.991 0.497
Cu 0.172 0.015 0.003
Cu 0.161 0.985 0.499
Cu 0.497 0.327 0.665
Cu 0.836 0.670 0.837
Ni 0.172 0.341 0.166
Ni 0.162 0.658 0.335
Ni 0.499 0.338 0.167
Ni 0.498 0.663 0.333
Cl 0.096 0.101 0.160
Cl 0.270 0.260 0.509
Cl 0.087 0.419 0.325
Cl 0.248 0.583 0.671
Cl 0.073 0.725 0.490
Cl 0.248 0.922 0.849
Cl 0.084 0.076 0.654
Cl 0.263 0.273 0.014
Cl 0.084 0.415 0.831
Cl 0.251 0.581 0.179
Cl 0.063 0.738 0.994
Cl 0.237 0.897 0.341
Cl 0.408 0.095 0.159
Cl 0.567 0.232 0.505
Cl 0.418 0.426 0.325
Cl 0.609 0.601 0.681
Cl 0.410 0.741 0.489
Cl 0.587 0.925 0.841
Cl 0.392 0.058 0.652
Cl 0.581 0.249 0.009
Cl 0.425 0.418 0.825
Cl 0.586 0.580 0.178
Cl 0.426 0.765 0.004
Cl 0.576 0.901 0.338
Cl 0.755 0.089 0.161
Cl 0.906 0.233 0.498
Cl 0.739 0.409 0.325
Cl 0.907 0.579 0.677
Cl 0.744 0.749 0.493
Cl 0.940 0.938 0.849
Cl 0.745 0.073 0.660
Cl 0.924 0.255 0.009
Cl 0.723 0.396 0.821
Cl 0.918 0.575 0.175
Cl 0.765 0.765 0.997
Cl 0.927 0.911 0.344
Mn has 6 Cl at 2.45–2.57 Å; Zn has 6 Cl at 2.36–2.58 Å; Cu has 5 or 6 Cl at 2.29–2.75 Å (uncounted ones from 2.78); Ni has 6 Cl at 2.34–2.46 Å.
By those neighbours, the Mn polyhedra share edges with one another and form isolated groups; the Zn polyhedra share edges with one another and form isolated groups; the Cu polyhedra share corners and edges with one another and form isolated groups; the Ni polyhedra share edges with one another and form isolated groups. All the bonds between cations and anions together form sheets.

A calculation below may use another cell or other axes, or relax the structure again.

## Vibrations at the zone centre, in DFT: polymorph F2 of Mn2Zn3Cu2Ni2Cl18

Polymorph F2 of Mn2Zn3Cu2Ni2Cl18 has several orderings, and each that is calculated stands for those nearest to it. At 300 K, ordering S469 (P1) stands for 75% and ordering S1056 (P1) stands for 18% of the polymorph. Orderings that stand for the other 7% weren't taken further.

### Ordering S469 (P1)

#### The relaxed cell

A calculation with spin can converge on a state that isn't the lowest. With a U, here 3.21 eV on Cu, 2.66 eV on Mn and 4.2 eV on Ni, several fillings of a partly filled shell can each be self-consistent too. So a single point in r²SCAN+rVV10+U came before the relaxation, on a coarse k-mesh and with scf.lower_state_search set to standard. At that setting our DFT code can try other magnetic orders of the same cell and keep a lower one. It doesn't always try any, and no setting proves that a state is the lowest.

That run ended at an energy of -124500.3814 eV, with a net moment of 16.00 μB in its cell. The magnetic atoms kept the relative signs that they started with. The relaxed cell has a net moment of 16.00 μB, with opposed moments (4 Mn and 2 Ni up, 2 Ni and 4 Cu down). The table has each atom that was given a starting moment or ended either run with at least 0.3 μB. These moments needn't add up to the cell's.

| Atom | Start (μB) | After the single point (μB) | Relaxed (μB) |
|---|---:|---:|---:|
| Mn1 | 4.51 | 4.51 | 4.51 |
| Mn2 | 4.51 | 4.52 | 4.51 |
| Mn3 | 4.51 | 4.51 | 4.51 |
| Mn4 | 4.51 | 4.51 | 4.51 |
| Ni1 | 1.75 | 1.74 | 1.73 |
| Ni2 | 1.75 | 1.75 | 1.74 |
| Ni3 | -1.73 | -1.73 | -1.72 |
| Ni4 | -1.73 | -1.73 | -1.73 |
| Cu1 | -0.60 | -0.60 | -0.60 |
| Cu2 | -0.60 | -0.60 | -0.60 |
| Cu3 | -0.60 | -0.59 | -0.59 |
| Cu4 | -0.60 | -0.60 | -0.60 |

Frequencies are curvatures of the energy at its minimum, and a low one moves a lot with a small error in the structure. So the cell and the atoms were relaxed again with the settings that give the forces: r²SCAN+rVV10 with a Hubbard U of 3.21 eV on Cu, 2.66 eV on Mn and 4.2 eV on Ni in our DFT code, with projector-augmented waves up to 500 eV and a mesh of 5×3×2 k-points through Γ. All the runs here are without spin–orbit coupling. Our DFT code's steps follow, between which the energy can also shift slightly as the basis follows the cell. The aim was forces under 0.004 eV/Å and stresses under 0.01 GPa.

| Step | Energy above the lowest (meV/atom) | Largest force component (eV/Å) | Pressure (GPa) |
| --- | --- | --- | --- |
| 1 | 1.051 | 0.1356 | -0.571 |
| 2 | 0.428 | 0.0838 | 0.007 |
| 3 | 0.052 | 0.0367 | -0.062 |
| 4 | 0.001 | 0.0075 | -0.002 |
| 5 | 0.001 | 0.0062 | 0.000 |
| 6 | 0.000 | 0.0006 | 0.000 |
| 7 | 0.106 | 0.0006 | -0.004 |

The volume went from 21.605 to 21.197 Å³ per atom. The total energy at rest is -2305.5636 eV per atom, which compares only with runs of the same build and settings and the same U. The space group is P1 and the point group 1. The gap on this mesh is 1.38 eV. The primitive cell that it returned, averaged over that symmetry, has these vectors, as rows in Å. They fix the Cartesian axes x, y and z of every tensor below:

```
 6.2572  -0.0043   0.0072
 2.3484  11.9793   0.0374
 1.5723   3.5613  15.2804
```

| Atom | Fractional coordinates in the primitive cell | Moment (μB) |
| --- | --- | --- |
| Cl1 | 0.93250 0.86680 0.81705 | 0.03 |
| Cl2 | 0.73753 0.79732 0.51489 | 0.02 |
| Cl3 | 0.38798 0.97583 0.87173 | 0.04 |
| Cl4 | 0.49181 0.75694 0.76199 | 0.04 |
| Cl5 | 0.29161 0.71226 0.97087 | 0.03 |
| Cl6 | 0.17169 0.90934 0.57293 | 0.04 |
| Cl7 | 0.30180 0.20337 0.97850 | -0.08 |
| Cl8 | 0.07814 0.14273 0.68896 | 0.08 |
| Cl9 | 0.69803 0.30266 0.53063 | 0.08 |
| Cl10 | 0.83917 0.09029 0.92827 | -0.07 |
| Cl11 | 0.61142 0.03301 0.63376 | 0.08 |
| Cl12 | 0.50492 0.25239 0.74417 | 0.08 |
| Cl13 | 0.60541 0.53590 0.64703 | 0.04 |
| Cl14 | 0.40122 0.48964 0.86195 | 0.02 |
| Cl15 | 0.04100 0.64747 0.70466 | 0.02 |
| Cl16 | 0.16609 0.41216 0.58596 | 0.08 |
| Cl17 | 0.94496 0.37537 0.80625 | 0.04 |
| Cl18 | 0.84193 0.60213 0.91548 | 0.04 |
| Cl19 | 0.93908 0.84260 0.30385 | -0.04 |
| Cl20 | 0.72664 0.82159 0.02539 | 0.03 |
| Cl21 | 0.37701 0.95509 0.35825 | 0.02 |
| Cl22 | 0.49170 0.73114 0.24978 | -0.07 |
| Cl23 | 0.28653 0.68754 0.45839 | -0.04 |
| Cl24 | 0.15851 0.93666 0.08133 | -0.07 |
| Cl25 | 0.27239 0.19269 0.47564 | 0.08 |
| Cl26 | 0.02412 0.14584 0.18922 | -0.17 |
| Cl27 | 0.75489 0.30449 0.03279 | -0.17 |
| Cl28 | 0.83212 0.06922 0.41337 | 0.04 |
| Cl29 | 0.58483 0.04099 0.13914 | -0.08 |
| Cl30 | 0.46743 0.25233 0.24363 | -0.17 |
| Cl31 | 0.63802 0.51565 0.13748 | -0.12 |
| Cl32 | 0.39234 0.46993 0.34527 | -0.14 |
| Cl33 | 0.05598 0.61909 0.19696 | -0.14 |
| Cl34 | 0.19923 0.41134 0.08657 | -0.17 |
| Cl35 | 0.92170 0.35528 0.29692 | -0.12 |
| Cl36 | 0.84492 0.57801 0.40233 | -0.07 |
| Mn1 | 0.49991 0.99339 0.49495 | 4.51 |
| Mn2 | 0.94390 0.10854 0.55213 | 4.51 |
| Mn3 | 0.83301 0.33704 0.66708 | 4.51 |
| Mn4 | 0.27762 0.45136 0.72515 | 4.51 |
| Ni1 | 0.61216 0.78868 0.89377 | 1.73 |
| Ni2 | 0.38847 0.22251 0.60991 | 1.74 |
| Ni3 | 0.72411 0.54508 0.27166 | -1.72 |
| Ni4 | 0.16762 0.65642 0.32694 | -1.73 |
| Cu1 | 0.94427 0.11936 0.05757 | -0.60 |
| Cu2 | 0.38923 0.22550 0.11112 | -0.60 |
| Cu3 | 0.83378 0.33153 0.16502 | -0.59 |
| Cu4 | 0.27919 0.43803 0.21813 | -0.60 |
| Zn1 | 0.05641 0.89874 0.94865 | 0.00 |
| Zn2 | 0.72156 0.56730 0.78268 | 0.00 |
| Zn3 | 0.16717 0.67761 0.83828 | 0.00 |
| Zn4 | 0.61244 0.76688 0.38142 | 0.00 |
| Zn5 | 0.05699 0.87763 0.43718 | 0.00 |
| Zn6 | 0.49980 0.01163 0.00375 | 0.00 |

The spins are collinear and not all parallel, with 16.0 μB in the cell: opposed moments (4 Mn and 2 Ni up, 2 Ni and 4 Cu down); started from the lowest order of the magnetic calculations.

The U is the same as in the magnetic calculations, where it is calculated by linear response. A U belongs to its program's projectors, so this one is our DFT code's alone.

The tensors are averaged over the crystal's symmetry without its spins, which this order may break slightly.

#### Displaced cells and force constants

Each atom that symmetry doesn't relate to an earlier one was moved by 0.015 Å, in as many directions as its site's symmetry needs, and in both senses unless symmetry turns one into the other. That takes 324 cells, where there would be 324 without symmetry. Our DFT code returned these energies in eV (at zero smearing) and forces along x, y and z in eV/Å, with the shifts in Å:

```
at rest; energy -124500.433644
Cl1 -0.00028 -0.00027 0.00014
Cl2 0.00008 0.00013 -0.00014
Cl3 0.00032 0.00016 0.00034
Cl4 -0.00015 -0.00004 0.00011
Cl5 -0.00007 -0.00006 0.00039
Cl6 -0.00006 0.00005 -0.00024
Cl7 -0.00011 0.00033 -0.00001
Cl8 -0.00006 0.00006 -0.00005
Cl9 -0.00001 -0.00004 -0.00018
Cl10 -0.00004 0.00046 0.00015
Cl11 0.00005 -0.00001 -0.00018
Cl12 0.00011 0.00009 0.00005
Cl13 -0.00009 -0.00008 0.00005
Cl14 -0.00006 -0.00012 0.00018
Cl15 0.00018 -0.00003 0.00000
Cl16 -0.00001 -0.00005 -0.00001
Cl17 0.00002 -0.00006 0.00010
Cl18 0.00000 -0.00002 0.00019
Cl19 0.00009 0.00005 -0.00018
Cl20 0.00021 -0.00007 0.00014
Cl21 0.00005 0.00016 -0.00011
Cl22 0.00002 0.00021 -0.00005
Cl23 -0.00010 0.00010 -0.00021
Cl24 -0.00020 -0.00015 -0.00018
Cl25 -0.00010 -0.00009 -0.00011
Cl26 0.00016 0.00026 0.00037
Cl27 -0.00001 -0.00038 -0.00013
Cl28 -0.00001 0.00005 -0.00028
Cl29 0.00027 0.00008 0.00013
Cl30 -0.00003 0.00014 0.00044
Cl31 0.00009 0.00006 0.00026
Cl32 0.00004 0.00001 -0.00025
Cl33 -0.00021 -0.00004 -0.00019
Cl34 -0.00015 -0.00035 -0.00002
Cl35 0.00010 -0.00043 -0.00013
Cl36 0.00016 -0.00008 -0.00037
Mn1 -0.00016 -0.00002 0.00029
Mn2 0.00011 0.00003 0.00044
Mn3 0.00004 -0.00005 0.00006
Mn4 0.00002 0.00003 -0.00024
Ni1 0.00033 0.00010 -0.00043
Ni2 -0.00007 0.00005 0.00011
Ni3 -0.00046 -0.00008 0.00008
Ni4 -0.00012 -0.00013 0.00043
Cu1 0.00003 0.00016 -0.00033
Cu2 -0.00021 -0.00035 -0.00051
Cu3 0.00049 0.00026 0.00038
Cu4 0.00021 0.00040 0.00001
Zn1 0.00019 -0.00008 0.00003
Zn2 0.00008 0.00010 -0.00009
Zn3 -0.00003 0.00010 -0.00042
Zn4 -0.00009 -0.00009 0.00034
Zn5 -0.00002 -0.00022 0.00047
Zn6 -0.00051 -0.00028 -0.00065

Cl1 moved by 0.01500 -0.00001 0.00002; energy -124500.433150
Cl1 -0.06545 0.00061 -0.00538
Cl2 0.00006 0.00018 -0.00016
Cl3 0.01758 -0.00111 -0.00055
Cl4 0.01692 0.00055 0.00036
Cl5 0.01154 -0.00590 0.01073
Cl6 0.00002 0.00002 -0.00051
Cl7 -0.00019 0.00039 0.00002
Cl8 0.00025 0.00100 -0.00064
Cl9 -0.00005 -0.00011 -0.00019
Cl10 -0.00076 0.00211 0.00071
Cl11 0.00106 -0.00080 0.00142
Cl12 0.00008 0.00009 0.00002
Cl13 -0.00018 -0.00014 0.00001
Cl14 -0.00034 0.00026 -0.00002
Cl15 -0.00060 -0.00081 -0.00074
Cl16 0.00001 -0.00007 -0.00003
Cl17 0.00000 0.00008 0.00027
Cl18 -0.00136 0.00678 -0.00162
Cl19 0.00009 0.00007 -0.00019
Cl20 -0.00081 -0.00203 -0.00665
Cl21 0.00006 0.00018 -0.00013
Cl22 0.00006 0.00027 -0.00011
Cl23 -0.00009 0.00011 -0.00024
Cl24 -0.00054 -0.00030 -0.00080
Cl25 0.00000 -0.00016 -0.00004
Cl26 0.00016 0.00020 0.00037
Cl27 -0.00006 -0.00032 -0.00015
Cl28 -0.00004 0.00008 -0.00023
Cl29 0.00026 -0.00016 0.00011
Cl30 -0.00004 0.00011 0.00043
Cl31 0.00016 -0.00009 0.00040
Cl32 0.00003 0.00003 -0.00025
Cl33 -0.00025 -0.00002 -0.00014
Cl34 -0.00011 -0.00041 -0.00001
Cl35 0.00013 -0.00044 -0.00008
Cl36 0.00015 -0.00005 -0.00035
Mn1 -0.00025 -0.00018 0.00012
Mn2 0.00029 0.00010 0.00041
Mn3 0.00009 -0.00005 0.00001
Mn4 0.00003 0.00021 -0.00031
Ni1 0.01015 0.00310 -0.00589
Ni2 -0.00022 0.00036 0.00020
Ni3 -0.00041 -0.00018 0.00001
Ni4 -0.00018 -0.00019 0.00041
Cu1 0.00005 0.00021 -0.00042
Cu2 -0.00029 -0.00024 -0.00055
Cu3 0.00049 0.00040 0.00042
Cu4 0.00023 0.00047 -0.00010
Zn1 0.00726 0.00252 0.00960
Zn2 -0.00028 0.00030 -0.00123
Zn3 0.00609 -0.00731 0.00209
Zn4 -0.00008 -0.00012 0.00038
Zn5 0.00001 -0.00024 0.00050
Zn6 -0.00072 0.00064 -0.00130

Cl1 moved by -0.01500 0.00001 -0.00002; energy -124500.433151
Cl1 0.06632 -0.00024 0.00390
Cl2 0.00010 0.00008 -0.00013
Cl3 -0.01696 0.00166 0.00140
Cl4 -0.01720 -0.00090 -0.00026
Cl5 -0.01160 0.00567 -0.00974
Cl6 -0.00015 0.00008 0.00003
Cl7 -0.00002 0.00028 -0.00003
Cl8 -0.00038 -0.00087 0.00053
Cl9 0.00002 0.00003 -0.00017
Cl10 0.00070 -0.00126 -0.00043
Cl11 -0.00097 0.00082 -0.00183
Cl12 0.00013 0.00010 0.00009
Cl13 0.00000 -0.00002 0.00008
Cl14 0.00022 -0.00049 0.00038
Cl15 0.00097 0.00081 0.00078
Cl16 -0.00004 -0.00004 0.00002
Cl17 0.00004 -0.00018 -0.00007
Cl18 0.00147 -0.00676 0.00196
Cl19 0.00009 0.00003 -0.00016
Cl20 0.00135 0.00189 0.00688
Cl21 0.00003 0.00014 -0.00010
Cl22 -0.00003 0.00016 0.00001
Cl23 -0.00011 0.00009 -0.00019
Cl24 0.00014 -0.00001 0.00045
Cl25 -0.00020 0.00000 -0.00018
Cl26 0.00015 0.00032 0.00037
Cl27 0.00004 -0.00045 -0.00011
Cl28 0.00003 0.00002 -0.00032
Cl29 0.00027 0.00032 0.00016
Cl30 -0.00001 0.00017 0.00045
Cl31 0.00002 0.00021 0.00011
Cl32 0.00005 -0.00001 -0.00026
Cl33 -0.00018 -0.00006 -0.00023
Cl34 -0.00019 -0.00028 -0.00002
Cl35 0.00007 -0.00042 -0.00019
Cl36 0.00016 -0.00011 -0.00040
Mn1 -0.00007 0.00016 0.00047
Mn2 -0.00007 -0.00004 0.00047
Mn3 -0.00002 -0.00005 0.00012
Mn4 0.00002 -0.00015 -0.00016
Ni1 -0.01135 -0.00352 0.00611
Ni2 0.00009 -0.00027 0.00002
Ni3 -0.00051 0.00002 0.00015
Ni4 -0.00006 -0.00007 0.00044
Cu1 0.00002 0.00011 -0.00023
Cu2 -0.00013 -0.00046 -0.00046
Cu3 0.00049 0.00013 0.00034
Cu4 0.00020 0.00034 0.00011
Zn1 -0.00679 -0.00246 -0.00901
Zn2 0.00041 -0.00007 0.00102
Zn3 -0.00608 0.00699 -0.00287
Zn4 -0.00009 -0.00006 0.00030
Zn5 -0.00005 -0.00018 0.00043
Zn6 -0.00033 -0.00121 -0.00004

Cl1 moved by 0.00289 0.01472 0.00005; energy -124500.433075
Cl1 -0.01291 -0.07417 0.00360
Cl2 0.00011 -0.00007 0.00018
Cl3 0.00413 0.00101 0.00322
Cl4 0.00109 0.00164 0.00197
Cl5 -0.00333 -0.00515 -0.00525
Cl6 -0.00009 -0.00023 -0.00014
Cl7 -0.00020 0.00106 0.00038
Cl8 0.00102 0.00232 -0.00168
Cl9 -0.00003 0.00026 -0.00017
Cl10 -0.00048 0.01198 0.00790
Cl11 -0.00050 0.00002 -0.00118
Cl12 0.00009 0.00080 0.00001
Cl13 -0.00004 0.00077 0.00030
Cl14 0.00029 -0.00019 0.00022
Cl15 0.00154 0.01144 0.00718
Cl16 0.00002 0.00111 0.00025
Cl17 0.00013 0.00140 0.00023
Cl18 0.00994 0.01603 -0.00907
Cl19 0.00010 0.00000 0.00007
Cl20 -0.00287 -0.00361 0.00200
Cl21 0.00009 0.00002 0.00007
Cl22 0.00001 0.00015 0.00020
Cl23 -0.00011 0.00003 0.00007
Cl24 -0.00034 -0.00097 -0.00051
Cl25 -0.00013 -0.00003 -0.00022
Cl26 0.00031 0.00047 0.00056
Cl27 -0.00023 0.00086 0.00014
Cl28 0.00002 -0.00009 -0.00021
Cl29 0.00009 0.00030 0.00056
Cl30 -0.00002 0.00035 0.00050
Cl31 0.00002 0.00033 0.00005
Cl32 0.00005 0.00005 -0.00022
Cl33 -0.00018 -0.00002 -0.00016
Cl34 -0.00021 0.00000 -0.00009
Cl35 0.00011 -0.00023 -0.00007
Cl36 0.00016 -0.00004 -0.00023
Mn1 -0.00008 0.00052 0.00030
Mn2 0.00013 0.00017 0.00100
Mn3 -0.00002 -0.00190 -0.00009
Mn4 0.00093 -0.00311 -0.00019
Ni1 0.00915 0.01575 -0.00476
Ni2 -0.00044 -0.00064 0.00046
Ni3 -0.00044 -0.00008 0.00005
Ni4 -0.00008 -0.00011 0.00013
Cu1 -0.00124 -0.00052 -0.00262
Cu2 -0.00021 -0.00115 -0.00089
Cu3 0.00042 -0.00051 0.00018
Cu4 0.00013 0.00019 0.00009
Zn1 0.00299 0.00619 0.00331
Zn2 -0.00194 -0.00246 -0.00159
Zn3 -0.00755 0.02072 -0.00240
Zn4 -0.00008 -0.00002 -0.00024
Zn5 0.00010 0.00013 0.00002
Zn6 0.00058 -0.00073 -0.00321

Cl1 moved by -0.00289 -0.01472 -0.00005; energy -124500.433076
Cl1 0.01175 0.07567 -0.00437
Cl2 0.00005 0.00034 -0.00046
Cl3 -0.00335 -0.00072 -0.00252
Cl4 -0.00150 -0.00171 -0.00174
Cl5 0.00315 0.00513 0.00599
Cl6 -0.00004 0.00034 -0.00034
Cl7 0.00000 -0.00038 -0.00037
Cl8 -0.00109 -0.00213 0.00151
Cl9 0.00000 -0.00033 -0.00019
Cl10 0.00042 -0.01079 -0.00736
Cl11 0.00061 -0.00003 0.00080
Cl12 0.00013 -0.00062 0.00010
Cl13 -0.00014 -0.00092 -0.00019
Cl14 -0.00044 0.00001 0.00014
Cl15 -0.00120 -0.01178 -0.00738
Cl16 -0.00005 -0.00122 -0.00025
Cl17 -0.00010 -0.00151 -0.00003
Cl18 -0.01023 -0.01650 0.00976
Cl19 0.00010 0.00010 -0.00043
Cl20 0.00334 0.00344 -0.00186
Cl21 0.00000 0.00030 -0.00029
Cl22 0.00003 0.00026 -0.00028
Cl23 -0.00010 0.00017 -0.00050
Cl24 -0.00002 0.00059 0.00013
Cl25 -0.00007 -0.00013 0.00000
Cl26 0.00002 0.00000 0.00013
Cl27 0.00019 -0.00154 -0.00037
Cl28 -0.00003 0.00019 -0.00034
Cl29 0.00047 -0.00019 -0.00029
Cl30 -0.00002 -0.00014 0.00035
Cl31 0.00015 -0.00018 0.00047
Cl32 -0.00001 -0.00006 -0.00032
Cl33 -0.00027 -0.00002 -0.00019
Cl34 -0.00010 -0.00063 0.00010
Cl35 0.00007 -0.00063 -0.00022
Cl36 0.00014 -0.00009 -0.00053
Mn1 -0.00025 -0.00055 0.00029
Mn2 0.00010 -0.00010 -0.00011
Mn3 0.00011 0.00179 0.00021
Mn4 -0.00090 0.00317 -0.00031
Ni1 -0.00894 -0.01567 0.00417
Ni2 0.00029 0.00074 -0.00024
Ni3 -0.00048 -0.00007 0.00009
Ni4 -0.00017 -0.00013 0.00071
Cu1 0.00125 0.00084 0.00197
Cu2 -0.00020 0.00044 -0.00011
Cu3 0.00055 0.00103 0.00057
Cu4 0.00034 0.00063 -0.00012
Zn1 -0.00238 -0.00630 -0.00279
Zn2 0.00212 0.00263 0.00141
Zn3 0.00855 -0.02222 0.00186
Zn4 -0.00009 -0.00016 0.00092
Zn5 -0.00015 -0.00055 0.00092
Zn6 -0.00161 0.00020 0.00191

Cl1 moved by 0.00150 0.00339 0.01454; energy -124500.432994
Cl1 -0.01167 -0.01301 -0.08593
Cl2 0.00009 0.00033 0.00048
Cl3 0.00305 0.00223 -0.00069
Cl4 0.00061 0.00311 -0.00147
Cl5 0.00991 -0.00929 0.00487
Cl6 -0.00029 0.00016 0.00132
Cl7 -0.00020 0.00062 0.00001
Cl8 -0.00041 -0.00081 0.00036
Cl9 -0.00006 -0.00013 0.00003
Cl10 -0.00071 0.01025 0.00407
Cl11 0.00155 -0.00139 0.00207
Cl12 0.00003 0.00028 -0.00030
Cl13 -0.00003 0.00052 0.00007
Cl14 -0.00023 -0.00002 -0.00089
Cl15 0.00107 0.01037 0.00390
Cl16 -0.00003 0.00037 0.00022
Cl17 0.00027 0.00051 -0.00059
Cl18 -0.00065 -0.00342 -0.00211
Cl19 0.00010 0.00027 0.00037
Cl20 -0.01114 0.00099 0.01784
Cl21 -0.00001 0.00036 0.00061
Cl22 -0.00007 0.00030 0.00072
Cl23 -0.00015 0.00037 0.00043
Cl24 -0.00072 -0.00028 -0.00132
Cl25 0.00004 -0.00020 0.00038
Cl26 0.00027 0.00036 0.00057
Cl27 -0.00009 0.00016 0.00008
Cl28 0.00002 0.00007 0.00029
Cl29 0.00018 0.00076 0.00055
Cl30 -0.00002 0.00023 0.00066
Cl31 0.00020 -0.00006 0.00054
Cl32 0.00002 0.00009 0.00008
Cl33 -0.00020 -0.00004 0.00012
Cl34 -0.00017 -0.00026 0.00006
Cl35 0.00017 -0.00035 0.00023
Cl36 0.00017 0.00010 0.00010
Mn1 0.00003 -0.00015 -0.00104
Mn2 0.00020 0.00063 -0.00063
Mn3 -0.00020 -0.00034 0.00032
Mn4 0.00091 -0.00222 0.00085
Ni1 -0.00965 0.00036 0.01812
Ni2 0.00013 0.00052 0.00014
Ni3 -0.00045 -0.00009 -0.00076
Ni4 0.00000 -0.00043 -0.00054
Cu1 -0.00067 -0.00037 -0.00136
Cu2 -0.00009 -0.00081 -0.00068
Cu3 0.00036 0.00017 -0.00004
Cu4 0.00024 0.00046 -0.00047
Zn1 0.01461 0.01147 0.03141
Zn2 -0.00092 -0.00213 0.00227
Zn3 0.00382 -0.00641 0.00716
Zn4 -0.00017 -0.00064 -0.00104
Zn5 -0.00017 -0.00067 -0.00105
Zn6 0.00112 -0.00284 -0.00043

Cl1 moved by -0.00150 -0.00339 -0.01454; energy -124500.433007
Cl1 0.01009 0.01135 0.08343
Cl2 0.00007 -0.00007 -0.00077
Cl3 -0.00238 -0.00194 0.00134
Cl4 -0.00093 -0.00320 0.00176
Cl5 -0.00987 0.00900 -0.00405
Cl6 0.00018 -0.00006 -0.00187
Cl7 0.00001 0.00006 0.00000
Cl8 0.00029 0.00094 -0.00047
Cl9 0.00003 0.00006 -0.00039
Cl10 0.00063 -0.00913 -0.00367
Cl11 -0.00150 0.00144 -0.00251
Cl12 0.00019 -0.00010 0.00041
Cl13 -0.00015 -0.00067 0.00003
Cl14 0.00012 -0.00021 0.00126
Cl15 -0.00071 -0.01062 -0.00392
Cl16 0.00001 -0.00048 -0.00022
Cl17 -0.00024 -0.00062 0.00080
Cl18 0.00070 0.00350 0.00242
Cl19 0.00011 -0.00017 -0.00073
Cl20 0.01121 -0.00112 -0.01704
Cl21 0.00010 -0.00005 -0.00085
Cl22 0.00010 0.00010 -0.00080
Cl23 -0.00006 -0.00017 -0.00086
Cl24 0.00033 -0.00012 0.00090
Cl25 -0.00025 0.00004 -0.00061
Cl26 0.00005 0.00011 0.00011
Cl27 0.00005 -0.00085 -0.00031
Cl28 -0.00003 0.00003 -0.00085
Cl29 0.00038 -0.00065 -0.00029
Cl30 -0.00002 -0.00002 0.00018
Cl31 -0.00004 0.00021 -0.00003
Cl32 0.00002 -0.00011 -0.00062
Cl33 -0.00026 0.00000 -0.00048
Cl34 -0.00014 -0.00037 -0.00005
Cl35 0.00002 -0.00051 -0.00052
Cl36 0.00013 -0.00023 -0.00087
Mn1 -0.00037 0.00013 0.00164
Mn2 0.00002 -0.00057 0.00153
Mn3 0.00028 0.00023 -0.00021
Mn4 -0.00088 0.00229 -0.00135
Ni1 0.01003 -0.00023 -0.01891
Ni2 -0.00027 -0.00044 0.00008
Ni3 -0.00046 -0.00005 0.00090
Ni4 -0.00025 0.00019 0.00138
Cu1 0.00069 0.00069 0.00074
Cu2 -0.00031 0.00011 -0.00031
Cu3 0.00061 0.00036 0.00080
Cu4 0.00023 0.00037 0.00044
Zn1 -0.01271 -0.01048 -0.02887
Zn2 0.00107 0.00231 -0.00250
Zn3 -0.00392 0.00673 -0.00812
Zn4 0.00000 0.00046 0.00172
Zn5 0.00013 0.00025 0.00200
Zn6 -0.00214 0.00227 -0.00083

Cl2 moved by 0.01500 -0.00001 0.00002; energy -124500.433177
Cl1 -0.00030 -0.00024 0.00015
Cl2 -0.06263 0.00381 -0.00108
Cl3 0.00033 0.00017 0.00031
Cl4 -0.00005 -0.00010 -0.00008
Cl5 -0.00006 -0.00006 0.00036
Cl6 0.01708 0.00346 0.00203
Cl7 -0.00010 0.00035 -0.00001
Cl8 -0.00005 0.00021 -0.00004
Cl9 -0.00002 0.00012 -0.00002
Cl10 -0.00006 0.00050 0.00019
Cl11 -0.00038 -0.00050 -0.00075
Cl12 0.00014 0.00015 0.00002
Cl13 0.00034 0.00161 -0.00113
Cl14 0.00007 -0.00024 0.00021
Cl15 0.00127 -0.00069 0.00187
Cl16 -0.00004 -0.00003 -0.00007
Cl17 -0.00004 -0.00010 0.00005
Cl18 -0.00006 -0.00001 0.00025
Cl19 -0.00163 -0.00258 -0.00915
Cl20 0.00020 -0.00004 0.00014
Cl21 0.00831 -0.00568 0.00862
Cl22 -0.00026 0.00018 -0.00059
Cl23 0.01926 -0.00287 -0.00168
Cl24 -0.00017 -0.00006 -0.00029
Cl25 0.00032 -0.00050 -0.00036
Cl26 0.00016 0.00020 0.00047
Cl27 0.00000 -0.00040 -0.00010
Cl28 -0.00132 0.00852 -0.00243
Cl29 0.00026 0.00013 0.00025
Cl30 0.00001 0.00005 0.00045
Cl31 0.00010 0.00002 0.00026
Cl32 -0.00001 -0.00002 -0.00028
Cl33 -0.00024 -0.00024 -0.00013
Cl34 -0.00016 -0.00038 -0.00005
Cl35 0.00008 -0.00029 -0.00020
Cl36 -0.00069 0.00156 0.00024
Mn1 0.00675 -0.01046 0.00379
Mn2 -0.00024 -0.00055 -0.00048
Mn3 0.00016 -0.00027 0.00002
Mn4 -0.00023 0.00028 -0.00011
Ni1 0.00039 0.00010 -0.00040
Ni2 -0.00002 0.00011 0.00021
Ni3 -0.00047 -0.00010 -0.00008
Ni4 -0.00016 0.00087 -0.00012
Cu1 0.00011 0.00003 -0.00038
Cu2 -0.00022 -0.00027 -0.00060
Cu3 0.00053 0.00036 0.00046
Cu4 0.00011 0.00052 0.00000
Zn1 0.00019 -0.00011 0.00005
Zn2 0.00028 0.00022 0.00004
Zn3 -0.00018 -0.00004 -0.00062
Zn4 0.00566 0.00043 0.00643
Zn5 0.00827 0.00323 -0.00494
Zn6 -0.00061 -0.00038 -0.00069

Cl2 moved by -0.01500 0.00001 -0.00002; energy -124500.433181
Cl1 -0.00027 -0.00031 0.00014
Cl2 0.06144 -0.00442 0.00239
Cl3 0.00031 0.00015 0.00038
Cl4 -0.00025 0.00002 0.00031
Cl5 -0.00008 -0.00005 0.00042
Cl6 -0.01710 -0.00306 -0.00235
Cl7 -0.00011 0.00032 -0.00001
Cl8 -0.00007 -0.00009 -0.00006
Cl9 -0.00001 -0.00019 -0.00034
Cl10 -0.00002 0.00041 0.00012
Cl11 0.00048 0.00046 0.00037
Cl12 0.00007 0.00004 0.00009
Cl13 -0.00052 -0.00177 0.00122
Cl14 -0.00019 0.00000 0.00015
Cl15 -0.00089 0.00061 -0.00182
Cl16 0.00001 -0.00008 0.00006
Cl17 0.00008 -0.00001 0.00015
Cl18 0.00005 -0.00002 0.00013
Cl19 0.00171 0.00268 0.00880
Cl20 0.00022 -0.00010 0.00015
Cl21 -0.00831 0.00609 -0.00898
Cl22 0.00030 0.00025 0.00050
Cl23 -0.01939 0.00277 0.00109
Cl24 -0.00023 -0.00024 -0.00006
Cl25 -0.00051 0.00032 0.00013
Cl26 0.00015 0.00032 0.00027
Cl27 -0.00001 -0.00037 -0.00016
Cl28 0.00122 -0.00840 0.00187
Cl29 0.00028 0.00003 0.00002
Cl30 -0.00007 0.00024 0.00043
Cl31 0.00009 0.00011 0.00025
Cl32 0.00008 0.00004 -0.00022
Cl33 -0.00019 0.00015 -0.00025
Cl34 -0.00014 -0.00032 0.00001
Cl35 0.00012 -0.00056 -0.00006
Cl36 0.00100 -0.00165 -0.00096
Mn1 -0.00713 0.01088 -0.00324
Mn2 0.00048 0.00058 0.00138
Mn3 -0.00008 0.00017 0.00010
Mn4 0.00027 -0.00021 -0.00037
Ni1 0.00026 0.00009 -0.00046
Ni2 -0.00013 -0.00001 0.00001
Ni3 -0.00046 -0.00006 0.00024
Ni4 -0.00007 -0.00113 0.00102
Cu1 -0.00005 0.00029 -0.00028
Cu2 -0.00020 -0.00043 -0.00041
Cu3 0.00045 0.00016 0.00031
Cu4 0.00033 0.00028 0.00001
Zn1 0.00019 -0.00005 0.00000
Zn2 -0.00012 -0.00003 -0.00022
Zn3 0.00011 0.00023 -0.00023
Zn4 -0.00594 -0.00086 -0.00626
Zn5 -0.00677 -0.00307 0.00486
Zn6 -0.00042 -0.00018 -0.00061

Cl2 moved by 0.00289 0.01472 0.00005; energy -124500.433076
Cl1 -0.00024 -0.00048 0.00040
Cl2 -0.00750 -0.07621 0.00823
Cl3 0.00033 0.00012 0.00062
Cl4 -0.00015 -0.00032 0.00024
Cl5 -0.00003 -0.00016 0.00058
Cl6 0.00311 0.00204 0.00226
Cl7 -0.00008 0.00040 0.00007
Cl8 -0.00009 0.00090 0.00034
Cl9 0.00007 0.00126 0.00002
Cl10 -0.00003 0.00047 0.00031
Cl11 0.00054 0.00622 0.00343
Cl12 0.00020 0.00122 0.00033
Cl13 0.00146 0.00338 -0.00275
Cl14 -0.00010 -0.00013 0.00002
Cl15 -0.00025 -0.00023 -0.00081
Cl16 -0.00009 0.00079 -0.00004
Cl17 -0.00009 0.00026 0.00008
Cl18 0.00007 -0.00012 0.00022
Cl19 -0.00288 -0.00359 0.00115
Cl20 0.00021 -0.00014 0.00038
Cl21 -0.00262 -0.00441 -0.00388
Cl22 -0.00016 -0.00024 0.00001
Cl23 0.00446 0.00121 0.00230
Cl24 -0.00019 -0.00026 0.00006
Cl25 -0.00036 0.00134 0.00010
Cl26 0.00006 0.00035 0.00026
Cl27 0.00001 -0.00023 -0.00006
Cl28 0.00664 0.01452 -0.00779
Cl29 0.00030 0.00002 0.00016
Cl30 -0.00010 0.00046 0.00030
Cl31 0.00017 0.00044 0.00052
Cl32 0.00007 0.00067 0.00017
Cl33 -0.00046 0.00036 0.00044
Cl34 -0.00012 -0.00013 0.00004
Cl35 0.00012 0.00080 0.00011
Cl36 -0.00088 0.01179 0.00745
Mn1 -0.01171 0.03075 -0.00294
Mn2 -0.00111 -0.00254 -0.00146
Mn3 0.00008 -0.00195 -0.00008
Mn4 -0.00043 -0.00075 0.00017
Ni1 0.00042 0.00031 -0.00077
Ni2 0.00044 -0.00258 -0.00017
Ni3 -0.00163 -0.00132 -0.00234
Ni4 0.00120 -0.00063 -0.00230
Cu1 0.00005 0.00023 -0.00036
Cu2 -0.00025 -0.00047 -0.00044
Cu3 0.00040 -0.00021 0.00036
Cu4 0.00015 -0.00062 -0.00039
Zn1 0.00021 -0.00003 -0.00051
Zn2 0.00021 0.00036 0.00052
Zn3 0.00007 0.00062 -0.00041
Zn4 0.00126 0.00530 0.00071
Zn5 0.00975 0.01141 -0.00385
Zn6 -0.00049 -0.00025 -0.00101

Cl2 moved by -0.00289 -0.01472 -0.00005; energy -124500.433080
Cl1 -0.00032 -0.00007 -0.00011
Cl2 0.00840 0.07469 -0.00751
Cl3 0.00031 0.00019 0.00006
Cl4 -0.00014 0.00023 -0.00001
Cl5 -0.00010 0.00004 0.00020
Cl6 -0.00312 -0.00194 -0.00273
Cl7 -0.00014 0.00027 -0.00009
Cl8 -0.00004 -0.00079 -0.00044
Cl9 -0.00010 -0.00134 -0.00038
Cl10 -0.00005 0.00044 0.00000
Cl11 -0.00044 -0.00610 -0.00372
Cl12 0.00001 -0.00104 -0.00022
Cl13 -0.00171 -0.00365 0.00295
Cl14 -0.00002 -0.00010 0.00034
Cl15 0.00060 0.00018 0.00079
Cl16 0.00007 -0.00090 0.00002
Cl17 0.00013 -0.00038 0.00013
Cl18 -0.00007 0.00008 0.00015
Cl19 0.00302 0.00374 -0.00136
Cl20 0.00021 0.00001 -0.00010
Cl21 0.00276 0.00466 0.00369
Cl22 0.00019 0.00068 -0.00010
Cl23 -0.00481 -0.00096 -0.00275
Cl24 -0.00021 -0.00004 -0.00041
Cl25 0.00018 -0.00153 -0.00033
Cl26 0.00025 0.00017 0.00048
Cl27 -0.00002 -0.00054 -0.00020
Cl28 -0.00650 -0.01407 0.00701
Cl29 0.00023 0.00014 0.00012
Cl30 0.00005 -0.00017 0.00058
Cl31 0.00002 -0.00031 -0.00001
Cl32 0.00001 -0.00064 -0.00067
Cl33 0.00003 -0.00044 -0.00082
Cl34 -0.00017 -0.00057 -0.00008
Cl35 0.00008 -0.00166 -0.00039
Cl36 0.00121 -0.01223 -0.00840
Mn1 0.01031 -0.02896 0.00325
Mn2 0.00133 0.00263 0.00234
Mn3 -0.00001 0.00186 0.00020
Mn4 0.00048 0.00081 -0.00065
Ni1 0.00023 -0.00012 -0.00009
Ni2 -0.00057 0.00267 0.00039
Ni3 0.00072 0.00114 0.00252
Ni4 -0.00145 0.00033 0.00317
Cu1 0.00001 0.00009 -0.00030
Cu2 -0.00017 -0.00023 -0.00058
Cu3 0.00058 0.00073 0.00041
Cu4 0.00028 0.00143 0.00041
Zn1 0.00017 -0.00013 0.00056
Zn2 -0.00005 -0.00018 -0.00071
Zn3 -0.00014 -0.00043 -0.00044
Zn4 -0.00164 -0.00554 -0.00043
Zn5 -0.00936 -0.01187 0.00453
Zn6 -0.00053 -0.00031 -0.00030

Cl2 moved by 0.00150 0.00339 0.01454; energy -124500.433077
Cl1 -0.00029 0.00000 0.00075
Cl2 -0.00640 -0.00809 -0.07488
Cl3 0.00028 0.00048 0.00101
Cl4 -0.00035 0.00000 0.00150
Cl5 -0.00011 0.00021 0.00114
Cl6 0.00164 0.00352 -0.00127
Cl7 -0.00006 0.00040 0.00047
Cl8 -0.00012 0.00055 -0.00001
Cl9 0.00014 0.00044 -0.00077
Cl10 0.00002 0.00067 0.00069
Cl11 0.00027 0.00594 0.00134
Cl12 0.00008 0.00040 0.00030
Cl13 -0.00077 -0.00185 0.00091
Cl14 0.00017 -0.00037 0.00077
Cl15 0.00197 -0.00130 0.00308
Cl16 -0.00011 0.00016 -0.00037
Cl17 -0.00001 -0.00023 0.00036
Cl18 -0.00001 0.00008 0.00080
Cl19 -0.00895 0.00197 0.01786
Cl20 0.00023 0.00020 0.00077
Cl21 0.00912 -0.00836 0.00370
Cl22 -0.00045 0.00026 -0.00082
Cl23 0.00249 0.00250 -0.00134
Cl24 -0.00032 -0.00007 0.00061
Cl25 -0.00034 0.00059 -0.00085
Cl26 0.00023 0.00019 0.00064
Cl27 0.00003 -0.00032 0.00015
Cl28 0.00002 -0.00346 -0.00281
Cl29 0.00031 -0.00001 0.00053
Cl30 -0.00007 0.00021 0.00051
Cl31 0.00014 0.00027 0.00056
Cl32 -0.00003 0.00046 -0.00016
Cl33 -0.00037 0.00066 0.00021
Cl34 -0.00012 -0.00021 0.00026
Cl35 0.00010 0.00013 0.00013
Cl36 -0.00089 0.01006 0.00372
Mn1 0.00285 -0.00547 0.00702
Mn2 -0.00025 -0.00228 0.00243
Mn3 -0.00024 -0.00007 0.00036
Mn4 0.00022 0.00073 -0.00035
Ni1 0.00016 -0.00047 -0.00175
Ni2 0.00061 -0.00179 0.00097
Ni3 -0.00116 -0.00101 -0.00113
Ni4 0.00161 -0.00257 0.00047
Cu1 0.00001 0.00019 -0.00111
Cu2 -0.00021 -0.00023 -0.00099
Cu3 0.00038 0.00022 0.00000
Cu4 0.00037 -0.00025 -0.00035
Zn1 0.00012 -0.00078 -0.00144
Zn2 0.00024 0.00078 -0.00131
Zn3 0.00010 -0.00021 -0.00208
Zn4 0.01004 0.00866 0.02595
Zn5 -0.01191 -0.00086 0.01570
Zn6 -0.00041 -0.00067 -0.00191

Cl2 moved by -0.00150 -0.00339 -0.01454; energy -124500.433066
Cl1 -0.00028 -0.00054 -0.00047
Cl2 0.00736 0.00957 0.07719
Cl3 0.00036 -0.00017 -0.00032
Cl4 0.00004 -0.00009 -0.00123
Cl5 -0.00003 -0.00032 -0.00036
Cl6 -0.00174 -0.00342 0.00072
Cl7 -0.00016 0.00028 -0.00049
Cl8 -0.00001 -0.00044 -0.00010
Cl9 -0.00017 -0.00052 0.00040
Cl10 -0.00009 0.00024 -0.00038
Cl11 -0.00018 -0.00586 -0.00171
Cl12 0.00013 -0.00022 -0.00019
Cl13 0.00058 0.00166 -0.00082
Cl14 -0.00028 0.00013 -0.00041
Cl15 -0.00154 0.00119 -0.00300
Cl16 0.00008 -0.00027 0.00035
Cl17 0.00005 0.00011 -0.00015
Cl18 0.00001 -0.00012 -0.00042
Cl19 0.00944 -0.00188 -0.01875
Cl20 0.00019 -0.00033 -0.00048
Cl21 -0.00918 0.00885 -0.00399
Cl22 0.00051 0.00020 0.00078
Cl23 -0.00275 -0.00227 0.00096
Cl24 -0.00008 -0.00023 -0.00097
Cl25 0.00015 -0.00077 0.00062
Cl26 0.00008 0.00034 0.00011
Cl27 -0.00004 -0.00045 -0.00040
Cl28 -0.00006 0.00346 0.00231
Cl29 0.00022 0.00017 -0.00025
Cl30 0.00001 0.00008 0.00038
Cl31 0.00005 -0.00015 -0.00005
Cl32 0.00011 -0.00043 -0.00034
Cl33 -0.00006 -0.00075 -0.00058
Cl34 -0.00017 -0.00049 -0.00029
Cl35 0.00010 -0.00099 -0.00040
Cl36 0.00123 -0.01043 -0.00452
Mn1 -0.00311 0.00523 -0.00631
Mn2 0.00047 0.00237 -0.00151
Mn3 0.00031 -0.00001 -0.00023
Mn4 -0.00018 -0.00065 -0.00013
Ni1 0.00049 0.00066 0.00088
Ni2 -0.00073 0.00188 -0.00074
Ni3 0.00024 0.00084 0.00128
Ni4 -0.00186 0.00231 0.00037
Cu1 0.00005 0.00013 0.00045
Cu2 -0.00021 -0.00047 -0.00003
Cu3 0.00060 0.00030 0.00076
Cu4 0.00006 0.00105 0.00036
Zn1 0.00027 0.00062 0.00149
Zn2 -0.00008 -0.00058 0.00111
Zn3 -0.00016 0.00039 0.00122
Zn4 -0.01158 -0.00986 -0.02756
Zn5 0.01216 0.00054 -0.01475
Zn6 -0.00062 0.00009 0.00060

Cl3 moved by 0.01500 -0.00001 0.00002; energy -124500.433180
Cl1 0.01700 -0.00001 0.00100
Cl2 0.00009 0.00014 -0.00019
Cl3 -0.06213 0.00688 -0.00728
Cl4 -0.00113 0.00003 -0.00053
Cl5 -0.00111 0.01061 -0.00281
Cl6 -0.00008 0.00009 -0.00026
Cl7 -0.00068 0.00245 0.00059
Cl8 0.00105 -0.00086 0.00178
Cl9 0.00007 -0.00010 -0.00014
Cl10 0.01664 -0.00221 -0.00100
Cl11 0.00020 -0.00007 -0.00068
Cl12 0.00032 0.00117 -0.00060
Cl13 -0.00008 -0.00006 0.00005
Cl14 -0.00009 0.00008 0.00039
Cl15 0.00014 -0.00002 -0.00010
Cl16 -0.00006 -0.00012 -0.00004
Cl17 -0.00001 -0.00014 0.00000
Cl18 -0.00038 -0.00119 -0.00020
Cl19 0.00016 0.00013 -0.00029
Cl20 0.01008 -0.00833 0.01083
Cl21 0.00004 0.00018 -0.00013
Cl22 -0.00003 0.00024 0.00004
Cl23 -0.00013 0.00014 -0.00019
Cl24 -0.00031 -0.00272 -0.00889
Cl25 -0.00014 -0.00006 -0.00007
Cl26 0.00006 -0.00002 0.00031
Cl27 -0.00007 -0.00036 -0.00017
Cl28 0.00001 0.00005 -0.00030
Cl29 -0.00002 -0.00012 -0.00063
Cl30 0.00000 0.00003 0.00042
Cl31 0.00011 -0.00002 0.00024
Cl32 0.00006 -0.00001 -0.00022
Cl33 -0.00015 -0.00014 -0.00007
Cl34 -0.00022 -0.00022 -0.00002
Cl35 0.00006 -0.00049 -0.00017
Cl36 0.00014 -0.00004 -0.00037
Mn1 -0.00013 -0.00002 0.00034
Mn2 0.00000 -0.00010 0.00029
Mn3 -0.00011 0.00021 0.00017
Mn4 0.00004 -0.00003 -0.00027
Ni1 0.01290 -0.00947 0.00417
Ni2 0.00008 0.00011 0.00014
Ni3 -0.00044 0.00003 -0.00004
Ni4 -0.00006 -0.00026 0.00035
Cu1 -0.00001 0.00111 -0.00079
Cu2 -0.00023 -0.00026 -0.00065
Cu3 0.00040 0.00044 0.00036
Cu4 0.00022 0.00055 0.00005
Zn1 0.00285 0.00091 -0.00154
Zn2 0.00029 0.00024 0.00015
Zn3 -0.00062 -0.00015 -0.00160
Zn4 -0.00018 -0.00019 0.00032
Zn5 -0.00001 -0.00024 0.00053
Zn6 0.00562 0.00219 0.00771

Cl3 moved by -0.01500 0.00001 -0.00002; energy -124500.433166
Cl1 -0.01759 -0.00085 -0.00085
Cl2 0.00007 0.00013 -0.00010
Cl3 0.06372 -0.00560 0.00645
Cl4 0.00085 -0.00006 0.00080
Cl5 0.00107 -0.01075 0.00359
Cl6 -0.00004 0.00002 -0.00022
Cl7 0.00049 -0.00185 -0.00062
Cl8 -0.00119 0.00099 -0.00193
Cl9 -0.00011 0.00004 -0.00023
Cl10 -0.01677 0.00343 0.00151
Cl11 -0.00010 0.00007 0.00030
Cl12 -0.00011 -0.00100 0.00071
Cl13 -0.00011 -0.00010 0.00006
Cl14 -0.00003 -0.00030 -0.00003
Cl15 0.00022 -0.00005 0.00010
Cl16 0.00004 0.00001 0.00003
Cl17 0.00004 0.00003 0.00020
Cl18 0.00035 0.00115 0.00058
Cl19 0.00005 -0.00002 -0.00007
Cl20 -0.00958 0.00808 -0.01039
Cl21 0.00005 0.00013 -0.00010
Cl22 0.00007 0.00017 -0.00012
Cl23 -0.00009 0.00006 -0.00024
Cl24 0.00004 0.00238 0.00855
Cl25 -0.00006 -0.00010 -0.00015
Cl26 0.00026 0.00049 0.00038
Cl27 0.00003 -0.00033 -0.00007
Cl28 -0.00002 0.00004 -0.00025
Cl29 0.00058 0.00024 0.00090
Cl30 -0.00004 0.00018 0.00043
Cl31 0.00006 0.00017 0.00028
Cl32 -0.00002 0.00000 -0.00032
Cl33 -0.00031 0.00010 -0.00029
Cl34 -0.00008 -0.00042 0.00003
Cl35 0.00013 -0.00037 -0.00011
Cl36 0.00016 -0.00010 -0.00039
Mn1 -0.00020 -0.00001 0.00025
Mn2 0.00023 0.00018 0.00060
Mn3 0.00020 -0.00032 -0.00005
Mn4 -0.00001 0.00010 -0.00022
Ni1 -0.01206 0.00905 -0.00493
Ni2 -0.00023 -0.00002 0.00007
Ni3 -0.00048 -0.00018 0.00018
Ni4 -0.00019 0.00001 0.00048
Cu1 0.00003 -0.00081 0.00012
Cu2 -0.00017 -0.00045 -0.00035
Cu3 0.00057 0.00008 0.00039
Cu4 0.00025 0.00028 -0.00007
Zn1 -0.00376 -0.00152 0.00241
Zn2 -0.00012 -0.00005 -0.00034
Zn3 0.00054 0.00038 0.00074
Zn4 0.00001 0.00001 0.00036
Zn5 -0.00004 -0.00019 0.00041
Zn6 -0.00660 -0.00253 -0.00850

Cl3 moved by 0.00289 0.01472 0.00005; energy -124500.433040
Cl1 0.00163 0.00097 0.00229
Cl2 0.00009 0.00009 0.00018
Cl3 -0.00622 -0.08075 0.00353
Cl4 0.00056 0.00988 0.00567
Cl5 0.00640 0.01616 -0.00783
Cl6 -0.00003 -0.00014 0.00010
Cl7 -0.00035 0.01286 0.00744
Cl8 -0.00068 0.00012 -0.00108
Cl9 -0.00004 0.00000 -0.00026
Cl10 0.00326 0.00165 0.00272
Cl11 0.00004 -0.00028 -0.00006
Cl12 0.00118 0.00298 -0.00192
Cl13 -0.00002 0.00118 0.00042
Cl14 0.00000 0.00135 0.00041
Cl15 0.00012 0.00081 0.00037
Cl16 -0.00008 0.00025 0.00003
Cl17 -0.00003 0.00078 0.00013
Cl18 -0.00114 0.00125 0.00056
Cl19 0.00009 0.00001 0.00008
Cl20 -0.00244 -0.00502 -0.00421
Cl21 0.00004 0.00008 0.00015
Cl22 0.00004 0.00021 0.00000
Cl23 -0.00009 0.00013 -0.00003
Cl24 -0.00282 -0.00346 0.00058
Cl25 -0.00006 -0.00018 -0.00004
Cl26 -0.00002 0.00044 0.00070
Cl27 -0.00010 0.00025 0.00014
Cl28 0.00003 -0.00008 -0.00005
Cl29 0.00008 -0.00087 -0.00046
Cl30 0.00012 0.00037 0.00069
Cl31 0.00001 0.00052 0.00011
Cl32 0.00008 0.00019 -0.00017
Cl33 -0.00026 0.00024 -0.00025
Cl34 -0.00034 0.00080 0.00026
Cl35 0.00008 -0.00017 -0.00006
Cl36 0.00016 -0.00001 -0.00031
Mn1 -0.00006 0.00029 -0.00019
Mn2 0.00020 0.00053 0.00035
Mn3 -0.00030 -0.00094 0.00034
Mn4 0.00000 -0.00187 -0.00047
Ni1 -0.00735 0.03163 -0.00480
Ni2 -0.00002 0.00018 0.00054
Ni3 -0.00055 -0.00030 0.00016
Ni4 -0.00009 -0.00016 0.00032
Cu1 0.00089 -0.00037 -0.00250
Cu2 -0.00121 -0.00073 -0.00291
Cu3 0.00050 -0.00066 -0.00001
Cu4 0.00012 -0.00032 -0.00017
Zn1 0.00653 0.00954 -0.00178
Zn2 0.00069 -0.00305 -0.00052
Zn3 -0.00131 -0.00227 -0.00223
Zn4 -0.00006 -0.00006 -0.00007
Zn5 -0.00001 -0.00015 -0.00015
Zn6 0.00270 0.00608 0.00422

Cl3 moved by -0.00289 -0.01472 -0.00005; energy -124500.433022
Cl1 -0.00231 -0.00148 -0.00201
Cl2 0.00007 0.00017 -0.00048
Cl3 0.00590 0.08356 -0.00397
Cl4 -0.00085 -0.01021 -0.00560
Cl5 -0.00669 -0.01670 0.00888
Cl6 -0.00010 0.00024 -0.00059
Cl7 0.00015 -0.01190 -0.00725
Cl8 0.00056 -0.00002 0.00099
Cl9 0.00001 -0.00007 -0.00011
Cl10 -0.00320 -0.00076 -0.00235
Cl11 0.00006 0.00027 -0.00032
Cl12 -0.00091 -0.00270 0.00194
Cl13 -0.00017 -0.00134 -0.00033
Cl14 -0.00013 -0.00157 -0.00005
Cl15 0.00024 -0.00087 -0.00037
Cl16 0.00005 -0.00036 -0.00003
Cl17 0.00007 -0.00089 0.00008
Cl18 0.00116 -0.00125 -0.00019
Cl19 0.00011 0.00010 -0.00044
Cl20 0.00278 0.00499 0.00441
Cl21 0.00005 0.00024 -0.00038
Cl22 0.00000 0.00020 -0.00008
Cl23 -0.00012 0.00007 -0.00040
Cl24 0.00249 0.00307 -0.00106
Cl25 -0.00014 0.00002 -0.00018
Cl26 0.00033 0.00004 0.00001
Cl27 0.00006 -0.00095 -0.00038
Cl28 -0.00004 0.00018 -0.00050
Cl29 0.00048 0.00097 0.00071
Cl30 -0.00015 -0.00015 0.00016
Cl31 0.00016 -0.00037 0.00041
Cl32 -0.00003 -0.00020 -0.00036
Cl33 -0.00019 -0.00028 -0.00011
Cl34 0.00004 -0.00144 -0.00025
Cl35 0.00011 -0.00069 -0.00022
Cl36 0.00014 -0.00013 -0.00045
Mn1 -0.00027 -0.00031 0.00078
Mn2 0.00002 -0.00045 0.00054
Mn3 0.00036 0.00084 -0.00022
Mn4 0.00004 0.00193 -0.00001
Ni1 0.00919 -0.03382 0.00437
Ni2 -0.00011 -0.00008 -0.00032
Ni3 -0.00036 0.00015 -0.00002
Ni4 -0.00015 -0.00010 0.00052
Cu1 -0.00085 0.00071 0.00186
Cu2 0.00078 0.00005 0.00188
Cu3 0.00047 0.00119 0.00076
Cu4 0.00034 0.00114 0.00015
Zn1 -0.00647 -0.00967 0.00203
Zn2 -0.00054 0.00323 0.00032
Zn3 0.00125 0.00243 0.00139
Zn4 -0.00011 -0.00013 0.00075
Zn5 -0.00004 -0.00028 0.00109
Zn6 -0.00351 -0.00660 -0.00501

Cl3 moved by 0.00150 0.00339 0.01454; energy -124500.432998
Cl1 0.00017 0.00306 -0.00089
Cl2 0.00005 0.00040 0.00053
Cl3 -0.01168 -0.01379 -0.08546
Cl4 -0.00022 0.00972 0.00284
Cl5 -0.00044 -0.00429 -0.00169
Cl6 -0.00005 0.00029 0.00037
Cl7 -0.00061 0.01076 0.00358
Cl8 0.00161 -0.00150 0.00256
Cl9 0.00011 -0.00018 0.00029
Cl10 0.00205 0.00239 -0.00082
Cl11 -0.00041 0.00005 0.00189
Cl12 -0.00021 -0.00100 0.00046
Cl13 -0.00007 0.00052 0.00036
Cl14 0.00021 0.00047 -0.00052
Cl15 0.00013 0.00058 0.00005
Cl16 -0.00005 -0.00017 0.00019
Cl17 0.00000 0.00007 -0.00028
Cl18 -0.00070 0.00071 -0.00161
Cl19 0.00001 0.00016 0.00062
Cl20 0.01238 -0.01237 0.00664
Cl21 0.00004 0.00036 0.00047
Cl22 0.00004 0.00022 0.00036
Cl23 -0.00008 0.00026 0.00030
Cl24 -0.00980 0.00191 0.01563
Cl25 -0.00009 -0.00003 0.00044
Cl26 0.00015 0.00077 0.00074
Cl27 -0.00011 -0.00009 -0.00007
Cl28 -0.00005 0.00027 0.00048
Cl29 -0.00023 -0.00032 -0.00133
Cl30 0.00007 0.00023 0.00067
Cl31 0.00007 0.00021 0.00033
Cl32 0.00008 0.00010 0.00005
Cl33 -0.00015 -0.00007 0.00011
Cl34 -0.00021 0.00017 0.00021
Cl35 0.00011 -0.00029 0.00018
Cl36 0.00016 -0.00003 0.00004
Mn1 -0.00030 -0.00054 -0.00118
Mn2 0.00032 -0.00014 -0.00096
Mn3 0.00016 0.00046 0.00008
Mn4 -0.00025 -0.00023 0.00011
Ni1 0.00438 -0.00395 0.01139
Ni2 0.00005 0.00063 -0.00077
Ni3 -0.00041 -0.00004 -0.00046
Ni4 -0.00010 -0.00016 -0.00041
Cu1 0.00149 -0.00197 -0.00010
Cu2 -0.00081 -0.00066 -0.00158
Cu3 0.00057 -0.00037 0.00007
Cu4 0.00009 0.00027 -0.00040
Zn1 -0.01067 -0.00040 0.01355
Zn2 0.00089 -0.00229 0.00089
Zn3 -0.00052 -0.00225 0.00157
Zn4 0.00001 -0.00037 -0.00085
Zn5 -0.00010 -0.00075 -0.00091
Zn6 0.01295 0.01319 0.03225

Cl3 moved by -0.00150 -0.00339 -0.01454; energy -124500.433002
Cl1 -0.00075 -0.00360 0.00125
Cl2 0.00011 -0.00014 -0.00082
Cl3 0.01122 0.01287 0.08338
Cl4 -0.00005 -0.00999 -0.00263
Cl5 0.00034 0.00428 0.00240
Cl6 -0.00008 -0.00018 -0.00086
Cl7 0.00040 -0.00990 -0.00354
Cl8 -0.00178 0.00167 -0.00273
Cl9 -0.00016 0.00012 -0.00066
Cl10 -0.00207 -0.00148 0.00114
Cl11 0.00055 -0.00006 -0.00236
Cl12 0.00043 0.00119 -0.00036
Cl13 -0.00012 -0.00068 -0.00026
Cl14 -0.00034 -0.00069 0.00088
Cl15 0.00023 -0.00064 -0.00004
Cl16 0.00002 0.00006 -0.00019
Cl17 0.00003 -0.00017 0.00048
Cl18 0.00071 -0.00073 0.00200
Cl19 0.00019 -0.00005 -0.00098
Cl20 -0.01174 0.01201 -0.00626
Cl21 0.00005 -0.00005 -0.00070
Cl22 -0.00001 0.00018 -0.00044
Cl23 -0.00014 -0.00006 -0.00074
Cl24 0.00914 -0.00224 -0.01556
Cl25 -0.00011 -0.00013 -0.00066
Cl26 0.00017 -0.00029 -0.00005
Cl27 0.00007 -0.00060 -0.00016
Cl28 0.00004 -0.00018 -0.00103
Cl29 0.00077 0.00040 0.00153
Cl30 -0.00010 -0.00003 0.00017
Cl31 0.00009 -0.00006 0.00019
Cl32 -0.00004 -0.00012 -0.00059
Cl33 -0.00031 0.00003 -0.00046
Cl34 -0.00010 -0.00080 -0.00020
Cl35 0.00007 -0.00057 -0.00047
Cl36 0.00015 -0.00011 -0.00080
Mn1 -0.00003 0.00052 0.00178
Mn2 -0.00011 0.00022 0.00185
Mn3 -0.00009 -0.00057 0.00004
Mn4 0.00030 0.00028 -0.00060
Ni1 -0.00376 0.00429 -0.01237
Ni2 -0.00018 -0.00055 0.00100
Ni3 -0.00050 -0.00011 0.00060
Ni4 -0.00015 -0.00009 0.00125
Cu1 -0.00145 0.00227 -0.00051
Cu2 0.00039 -0.00003 0.00058
Cu3 0.00040 0.00089 0.00069
Cu4 0.00038 0.00056 0.00038
Zn1 0.01080 0.00015 -0.01349
Zn2 -0.00075 0.00248 -0.00110
Zn3 0.00046 0.00243 -0.00245
Zn4 -0.00018 0.00020 0.00153
Zn5 0.00006 0.00032 0.00186
Zn6 -0.01253 -0.01250 -0.03094

Cl4 moved by 0.01500 -0.00001 0.00002; energy -124500.433163
Cl1 0.01676 -0.00215 -0.00026
Cl2 0.00018 0.00011 -0.00035
Cl3 -0.00067 0.00104 0.00012
Cl4 -0.06390 0.00066 -0.00510
Cl5 -0.00142 -0.00296 -0.00992
Cl6 0.00087 -0.00046 0.00132
Cl7 -0.00011 0.00043 -0.00011
Cl8 -0.00009 0.00007 -0.00007
Cl9 0.00001 -0.00004 -0.00020
Cl10 -0.00007 0.00055 0.00011
Cl11 0.00022 0.00110 -0.00077
Cl12 0.00011 0.00019 0.00024
Cl13 -0.00073 -0.00090 -0.00070
Cl14 -0.00176 0.00886 -0.00220
Cl15 0.01946 0.00085 0.00047
Cl16 -0.00006 -0.00006 0.00002
Cl17 -0.00025 0.00032 -0.00006
Cl18 0.00894 -0.00462 0.01112
Cl19 0.00011 0.00007 -0.00021
Cl20 -0.00015 0.00085 0.00086
Cl21 0.00000 0.00019 -0.00006
Cl22 0.00000 0.00021 -0.00003
Cl23 -0.00012 0.00015 -0.00023
Cl24 -0.00018 -0.00040 -0.00021
Cl25 -0.00014 -0.00012 -0.00012
Cl26 0.00015 0.00021 0.00031
Cl27 0.00002 -0.00041 -0.00014
Cl28 0.00010 -0.00003 -0.00020
Cl29 0.00026 0.00013 0.00014
Cl30 -0.00001 0.00008 0.00045
Cl31 0.00006 0.00010 0.00037
Cl32 0.00001 0.00001 -0.00024
Cl33 -0.00019 0.00004 -0.00028
Cl34 -0.00016 -0.00039 0.00009
Cl35 0.00009 -0.00043 -0.00015
Cl36 0.00016 -0.00007 -0.00041
Mn1 -0.00001 0.00003 0.00032
Mn2 -0.00003 0.00025 0.00047
Mn3 0.00001 0.00012 -0.00005
Mn4 -0.00026 0.00011 -0.00148
Ni1 0.01233 0.00074 0.00865
Ni2 0.00004 -0.00003 0.00000
Ni3 -0.00055 -0.00012 0.00004
Ni4 -0.00010 -0.00013 0.00045
Cu1 -0.00012 0.00022 -0.00030
Cu2 -0.00015 -0.00027 -0.00038
Cu3 0.00047 0.00036 0.00031
Cu4 0.00031 0.00033 -0.00004
Zn1 -0.00027 0.00106 -0.00023
Zn2 0.00563 -0.00663 0.00228
Zn3 0.00571 0.00196 -0.00371
Zn4 -0.00005 -0.00012 0.00037
Zn5 -0.00013 -0.00041 0.00028
Zn6 -0.00033 -0.00063 -0.00062

Cl4 moved by -0.01500 0.00001 -0.00002; energy -124500.433163
Cl1 -0.01738 0.00190 0.00074
Cl2 -0.00003 0.00016 0.00006
Cl3 0.00132 -0.00079 0.00052
Cl4 0.06458 0.00011 0.00365
Cl5 0.00138 0.00285 0.01070
Cl6 -0.00102 0.00059 -0.00186
Cl7 -0.00008 0.00025 0.00012
Cl8 -0.00003 0.00005 -0.00003
Cl9 -0.00004 -0.00003 -0.00017
Cl10 0.00001 0.00039 0.00025
Cl11 -0.00012 -0.00110 0.00039
Cl12 0.00011 -0.00001 -0.00014
Cl13 0.00057 0.00081 0.00084
Cl14 0.00175 -0.00909 0.00255
Cl15 -0.01910 -0.00121 -0.00064
Cl16 0.00003 -0.00006 -0.00002
Cl17 0.00027 -0.00043 0.00026
Cl18 -0.00884 0.00453 -0.01058
Cl19 0.00009 0.00004 -0.00015
Cl20 0.00054 -0.00097 -0.00057
Cl21 0.00010 0.00012 -0.00017
Cl22 0.00003 0.00019 -0.00005
Cl23 -0.00009 0.00005 -0.00021
Cl24 -0.00019 0.00004 -0.00016
Cl25 -0.00007 -0.00004 -0.00010
Cl26 0.00017 0.00027 0.00038
Cl27 -0.00006 -0.00028 -0.00009
Cl28 -0.00012 0.00013 -0.00035
Cl29 0.00030 -0.00001 0.00012
Cl30 -0.00003 0.00013 0.00040
Cl31 0.00010 0.00005 0.00015
Cl32 0.00003 -0.00002 -0.00030
Cl33 -0.00026 -0.00008 -0.00008
Cl34 -0.00015 -0.00024 -0.00008
Cl35 0.00009 -0.00043 -0.00014
Cl36 0.00014 -0.00007 -0.00035
Mn1 -0.00033 -0.00006 0.00027
Mn2 0.00026 -0.00019 0.00041
Mn3 0.00008 -0.00023 0.00018
Mn4 0.00028 -0.00001 0.00098
Ni1 -0.01144 -0.00032 -0.00893
Ni2 -0.00018 0.00013 0.00021
Ni3 -0.00037 -0.00003 0.00010
Ni4 -0.00015 -0.00012 0.00039
Cu1 0.00015 0.00008 -0.00033
Cu2 -0.00026 -0.00043 -0.00062
Cu3 0.00050 0.00016 0.00045
Cu4 0.00015 0.00050 0.00001
Zn1 0.00064 -0.00123 0.00025
Zn2 -0.00540 0.00630 -0.00241
Zn3 -0.00724 -0.00231 0.00379
Zn4 -0.00012 -0.00006 0.00031
Zn5 0.00009 -0.00002 0.00067
Zn6 -0.00070 0.00006 -0.00066

Cl4 moved by 0.00289 0.01472 0.00005; energy -124500.433055
Cl1 0.00379 0.00085 0.00282
Cl2 0.00004 -0.00014 -0.00007
Cl3 0.00017 0.01050 0.00805
Cl4 -0.01268 -0.07727 0.00363
Cl5 -0.00231 -0.00376 0.00042
Cl6 -0.00046 -0.00014 -0.00105
Cl7 -0.00011 0.00175 0.00022
Cl8 -0.00008 0.00076 -0.00013
Cl9 0.00007 0.00114 0.00005
Cl10 0.00001 0.00132 0.00062
Cl11 0.00109 0.00290 -0.00218
Cl12 0.00025 0.00142 0.00026
Cl13 0.00104 0.01017 0.00661
Cl14 0.00850 0.01693 -0.00892
Cl15 0.00120 0.00175 0.00242
Cl16 -0.00001 0.00085 0.00034
Cl17 0.00035 -0.00010 0.00011
Cl18 -0.00505 -0.00409 -0.00648
Cl19 0.00014 -0.00004 -0.00001
Cl20 0.00109 -0.00022 0.00184
Cl21 0.00009 0.00003 -0.00011
Cl22 0.00001 0.00014 0.00020
Cl23 -0.00007 -0.00014 0.00004
Cl24 -0.00043 0.00025 0.00038
Cl25 -0.00014 0.00024 -0.00013
Cl26 0.00018 0.00044 0.00039
Cl27 -0.00009 -0.00005 -0.00024
Cl28 -0.00006 0.00009 -0.00040
Cl29 0.00022 0.00045 0.00018
Cl30 -0.00001 0.00023 0.00046
Cl31 0.00015 0.00001 0.00026
Cl32 0.00004 0.00000 -0.00015
Cl33 -0.00019 -0.00014 0.00000
Cl34 -0.00027 -0.00022 -0.00022
Cl35 0.00013 -0.00039 -0.00010
Cl36 0.00015 -0.00016 -0.00014
Mn1 -0.00011 0.00012 0.00096
Mn2 -0.00022 -0.00076 0.00092
Mn3 0.00083 -0.00314 0.00003
Mn4 -0.00192 -0.00263 -0.00205
Ni1 0.00346 0.01076 0.00383
Ni2 -0.00003 -0.00161 -0.00006
Ni3 -0.00044 -0.00002 -0.00020
Ni4 -0.00007 -0.00008 -0.00001
Cu1 -0.00006 -0.00082 -0.00069
Cu2 -0.00027 -0.00075 -0.00043
Cu3 0.00043 0.00015 0.00048
Cu4 0.00024 0.00051 0.00003
Zn1 0.00083 -0.00076 -0.00253
Zn2 -0.00744 0.02361 -0.00227
Zn3 0.00928 0.01184 -0.00445
Zn4 0.00001 0.00022 -0.00007
Zn5 0.00009 0.00033 0.00056
Zn6 -0.00133 -0.00233 -0.00307

Cl4 moved by -0.00289 -0.01472 -0.00005; energy -124500.433049
Cl1 -0.00422 -0.00143 -0.00250
Cl2 0.00012 0.00040 -0.00022
Cl3 0.00048 -0.00993 -0.00715
Cl4 0.01161 0.07909 -0.00457
Cl5 0.00222 0.00360 0.00019
Cl6 0.00034 0.00023 0.00058
Cl7 -0.00009 -0.00106 -0.00020
Cl8 -0.00004 -0.00065 0.00003
Cl9 -0.00011 -0.00120 -0.00042
Cl10 -0.00007 -0.00039 -0.00027
Cl11 -0.00093 -0.00281 0.00172
Cl12 -0.00003 -0.00124 -0.00015
Cl13 -0.00124 -0.01058 -0.00669
Cl14 -0.00887 -0.01761 0.00959
Cl15 -0.00095 -0.00180 -0.00243
Cl16 -0.00002 -0.00096 -0.00034
Cl17 -0.00033 0.00004 0.00009
Cl18 0.00502 0.00413 0.00681
Cl19 0.00006 0.00014 -0.00035
Cl20 -0.00066 0.00006 -0.00155
Cl21 0.00000 0.00029 -0.00011
Cl22 0.00003 0.00027 -0.00028
Cl23 -0.00015 0.00034 -0.00047
Cl24 0.00005 -0.00061 -0.00074
Cl25 -0.00006 -0.00040 -0.00009
Cl26 0.00014 0.00004 0.00030
Cl27 0.00005 -0.00065 0.00000
Cl28 0.00005 0.00000 -0.00015
Cl29 0.00034 -0.00034 0.00008
Cl30 -0.00003 -0.00002 0.00039
Cl31 0.00002 0.00014 0.00025
Cl32 0.00000 -0.00001 -0.00039
Cl33 -0.00026 0.00010 -0.00036
Cl34 -0.00004 -0.00041 0.00022
Cl35 0.00006 -0.00047 -0.00019
Cl36 0.00015 0.00002 -0.00063
Mn1 -0.00022 -0.00014 -0.00037
Mn2 0.00044 0.00083 -0.00003
Mn3 -0.00077 0.00305 0.00007
Mn4 0.00198 0.00267 0.00158
Ni1 -0.00253 -0.01037 -0.00418
Ni2 -0.00010 0.00170 0.00027
Ni3 -0.00047 -0.00013 0.00035
Ni4 -0.00018 -0.00016 0.00085
Cu1 0.00009 0.00113 0.00006
Cu2 -0.00014 0.00005 -0.00058
Cu3 0.00055 0.00037 0.00027
Cu4 0.00022 0.00031 -0.00005
Zn1 -0.00043 0.00064 0.00259
Zn2 0.00869 -0.02523 0.00240
Zn3 -0.00975 -0.01163 0.00386
Zn4 -0.00018 -0.00040 0.00075
Zn5 -0.00014 -0.00075 0.00037
Zn6 0.00028 0.00176 0.00177

Cl4 moved by 0.00150 0.00339 0.01454; energy -124500.432997
Cl1 0.00188 0.00164 -0.00133
Cl2 -0.00011 0.00022 0.00119
Cl3 -0.00042 0.00830 0.00357
Cl4 -0.01122 -0.01356 -0.08548
Cl5 -0.00718 0.00236 0.01779
Cl6 0.00140 -0.00103 0.00217
Cl7 -0.00011 0.00084 0.00019
Cl8 -0.00011 0.00030 -0.00037
Cl9 -0.00001 0.00041 0.00009
Cl10 0.00000 0.00091 0.00018
Cl11 -0.00026 -0.00111 0.00029
Cl12 0.00029 0.00064 -0.00052
Cl13 0.00067 0.00941 0.00360
Cl14 -0.00059 -0.00427 -0.00207
Cl15 0.00015 0.00321 -0.00098
Cl16 -0.00005 0.00050 0.00004
Cl17 -0.00005 0.00015 -0.00093
Cl18 0.00871 -0.00691 0.00471
Cl19 0.00005 0.00028 0.00053
Cl20 0.00114 0.00141 0.00046
Cl21 0.00005 0.00021 0.00044
Cl22 0.00001 0.00040 0.00050
Cl23 -0.00011 0.00031 0.00040
Cl24 -0.00025 0.00069 0.00020
Cl25 -0.00011 -0.00016 0.00009
Cl26 0.00019 0.00039 0.00059
Cl27 -0.00005 -0.00027 -0.00008
Cl28 0.00017 -0.00016 0.00026
Cl29 0.00027 0.00042 0.00037
Cl30 0.00001 0.00017 0.00067
Cl31 0.00015 -0.00002 0.00059
Cl32 0.00004 0.00020 0.00014
Cl33 -0.00031 0.00002 0.00040
Cl34 -0.00010 -0.00038 0.00019
Cl35 0.00013 -0.00036 0.00025
Cl36 0.00013 0.00018 0.00020
Mn1 -0.00004 0.00059 -0.00073
Mn2 0.00024 0.00051 0.00038
Mn3 0.00085 -0.00233 0.00101
Mn4 -0.00076 -0.00222 0.00196
Ni1 0.01285 0.01110 0.03589
Ni2 -0.00035 -0.00018 0.00034
Ni3 -0.00038 -0.00033 -0.00087
Ni4 -0.00014 -0.00066 -0.00069
Cu1 0.00014 -0.00048 -0.00055
Cu2 -0.00027 -0.00039 -0.00075
Cu3 0.00048 0.00034 -0.00004
Cu4 0.00022 0.00041 -0.00069
Zn1 0.00127 -0.00270 0.00056
Zn2 0.00313 -0.00581 0.00684
Zn3 -0.01069 -0.00029 0.01275
Zn4 -0.00024 -0.00057 -0.00117
Zn5 0.00014 -0.00040 -0.00100
Zn6 -0.00086 -0.00193 -0.00158

Cl4 moved by -0.00150 -0.00339 -0.01454; energy -124500.433011
Cl1 -0.00243 -0.00222 0.00158
Cl2 0.00028 0.00004 -0.00153
Cl3 0.00105 -0.00786 -0.00286
Cl4 0.00980 0.01217 0.08269
Cl5 0.00685 -0.00244 -0.01653
Cl6 -0.00158 0.00118 -0.00273
Cl7 -0.00009 -0.00016 -0.00019
Cl8 -0.00001 -0.00018 0.00027
Cl9 -0.00003 -0.00048 -0.00046
Cl10 -0.00006 0.00002 0.00016
Cl11 0.00038 0.00113 -0.00067
Cl12 -0.00007 -0.00046 0.00064
Cl13 -0.00084 -0.00974 -0.00353
Cl14 0.00051 0.00414 0.00237
Cl15 0.00018 -0.00327 0.00105
Cl16 0.00002 -0.00061 -0.00004
Cl17 0.00009 -0.00026 0.00114
Cl18 -0.00860 0.00678 -0.00429
Cl19 0.00016 -0.00018 -0.00089
Cl20 -0.00071 -0.00154 -0.00021
Cl21 0.00004 0.00011 -0.00067
Cl22 0.00003 0.00001 -0.00058
Cl23 -0.00010 -0.00011 -0.00083
Cl24 -0.00012 -0.00103 -0.00057
Cl25 -0.00009 0.00000 -0.00031
Cl26 0.00013 0.00010 0.00011
Cl27 0.00002 -0.00043 -0.00016
Cl28 -0.00019 0.00026 -0.00082
Cl29 0.00028 -0.00029 -0.00011
Cl30 -0.00005 0.00005 0.00018
Cl31 0.00002 0.00016 -0.00008
Cl32 0.00000 -0.00021 -0.00067
Cl33 -0.00014 -0.00008 -0.00076
Cl34 -0.00021 -0.00026 -0.00019
Cl35 0.00006 -0.00050 -0.00054
Cl36 0.00018 -0.00033 -0.00097
Mn1 -0.00029 -0.00063 0.00134
Mn2 -0.00002 -0.00045 0.00051
Mn3 -0.00079 0.00223 -0.00090
Mn4 0.00080 0.00227 -0.00249
Ni1 -0.01070 -0.00973 -0.03393
Ni2 0.00022 0.00026 -0.00013
Ni3 -0.00053 0.00018 0.00102
Ni4 -0.00011 0.00041 0.00154
Cu1 -0.00010 0.00079 -0.00007
Cu2 -0.00014 -0.00031 -0.00024
Cu3 0.00050 0.00019 0.00080
Cu4 0.00024 0.00042 0.00068
Zn1 -0.00089 0.00255 -0.00047
Zn2 -0.00303 0.00617 -0.00715
Zn3 0.01041 0.00041 -0.01366
Zn4 0.00007 0.00040 0.00186
Zn5 -0.00019 -0.00002 0.00196
Zn6 -0.00017 0.00137 0.00030

Cl5 moved by 0.01500 -0.00001 0.00002; energy -124500.433141
Cl1 0.01125 -0.00583 0.01040
Cl2 0.00009 0.00017 -0.00019
Cl3 -0.00081 0.00701 -0.00155
Cl4 -0.00159 -0.00205 -0.00648
Cl5 -0.06733 0.00254 -0.00053
Cl6 -0.00011 0.00012 -0.00022
Cl7 -0.00012 0.00048 0.00018
Cl8 -0.00012 0.00000 -0.00006
Cl9 -0.00003 -0.00009 -0.00019
Cl10 -0.00034 0.00100 -0.00006
Cl11 0.00018 -0.00012 0.00006
Cl12 0.00012 0.00014 0.00000
Cl13 -0.00012 -0.00028 0.00003
Cl14 -0.00086 0.00109 0.00055
Cl15 -0.00006 -0.00002 -0.00038
Cl16 -0.00001 -0.00009 0.00000
Cl17 -0.00007 0.00001 0.00012
Cl18 0.01692 -0.00086 -0.00034
Cl19 0.00011 0.00005 -0.00020
Cl20 0.01757 0.00160 0.00083
Cl21 0.00004 0.00019 -0.00009
Cl22 -0.00001 0.00023 -0.00008
Cl23 -0.00011 0.00011 -0.00022
Cl24 -0.00090 -0.00164 -0.00134
Cl25 -0.00006 -0.00011 -0.00006
Cl26 0.00017 0.00014 0.00034
Cl27 -0.00005 -0.00040 -0.00018
Cl28 -0.00002 0.00008 -0.00025
Cl29 0.00017 0.00001 0.00010
Cl30 -0.00005 0.00011 0.00044
Cl31 0.00097 -0.00094 0.00139
Cl32 0.00001 0.00004 -0.00024
Cl33 0.00005 -0.00002 -0.00126
Cl34 -0.00008 0.00010 -0.00016
Cl35 0.00016 -0.00044 -0.00005
Cl36 0.00019 -0.00007 -0.00042
Mn1 -0.00018 -0.00015 0.00022
Mn2 0.00018 0.00010 0.00027
Mn3 -0.00005 0.00006 0.00005
Mn4 0.00005 -0.00002 -0.00040
Ni1 0.01286 0.00406 -0.00746
Ni2 -0.00004 0.00020 0.00015
Ni3 -0.00055 -0.00022 -0.00005
Ni4 -0.00003 -0.00008 0.00046
Cu1 0.00001 0.00026 -0.00041
Cu2 -0.00019 -0.00034 -0.00059
Cu3 0.00045 0.00058 0.00049
Cu4 0.00031 0.00036 -0.00004
Zn1 0.00719 -0.00885 0.00275
Zn2 -0.00026 0.00095 -0.00082
Zn3 0.00597 0.00150 0.00643
Zn4 -0.00009 -0.00011 0.00035
Zn5 -0.00006 -0.00026 0.00047
Zn6 -0.00072 -0.00027 -0.00178

Cl5 moved by -0.01500 0.00001 -0.00002; energy -124500.433150
Cl1 -0.01189 0.00540 -0.01032
Cl2 0.00007 0.00010 -0.00009
Cl3 0.00134 -0.00674 0.00226
Cl4 0.00118 0.00196 0.00676
Cl5 0.06572 -0.00369 0.00306
Cl6 -0.00002 -0.00001 -0.00026
Cl7 -0.00010 0.00019 -0.00020
Cl8 -0.00001 0.00012 -0.00004
Cl9 0.00000 0.00002 -0.00017
Cl10 0.00027 -0.00008 0.00037
Cl11 -0.00008 0.00011 -0.00043
Cl12 0.00009 0.00005 0.00010
Cl13 -0.00007 0.00013 0.00006
Cl14 0.00072 -0.00125 -0.00016
Cl15 0.00042 -0.00004 0.00037
Cl16 -0.00001 -0.00002 -0.00001
Cl17 0.00010 -0.00013 0.00008
Cl18 -0.01694 0.00058 0.00056
Cl19 0.00008 0.00005 -0.00015
Cl20 -0.01713 -0.00148 -0.00043
Cl21 0.00006 0.00014 -0.00013
Cl22 0.00004 0.00019 -0.00001
Cl23 -0.00009 0.00010 -0.00021
Cl24 0.00050 0.00128 0.00095
Cl25 -0.00014 -0.00006 -0.00016
Cl26 0.00014 0.00038 0.00040
Cl27 0.00004 -0.00037 -0.00007
Cl28 0.00001 0.00002 -0.00030
Cl29 0.00036 0.00016 0.00018
Cl30 -0.00001 0.00018 0.00044
Cl31 -0.00076 0.00104 -0.00084
Cl32 0.00007 -0.00002 -0.00026
Cl33 -0.00047 -0.00006 0.00089
Cl34 -0.00021 -0.00080 0.00012
Cl35 0.00004 -0.00042 -0.00022
Cl36 0.00012 -0.00008 -0.00033
Mn1 -0.00015 0.00012 0.00037
Mn2 0.00005 -0.00004 0.00061
Mn3 0.00013 -0.00016 0.00008
Mn4 -0.00002 0.00008 -0.00008
Ni1 -0.01029 -0.00325 0.00548
Ni2 -0.00009 -0.00010 0.00007
Ni3 -0.00038 0.00006 0.00021
Ni4 -0.00021 -0.00017 0.00040
Cu1 0.00004 0.00007 -0.00025
Cu2 -0.00023 -0.00037 -0.00042
Cu3 0.00053 -0.00005 0.00027
Cu4 0.00012 0.00044 0.00006
Zn1 -0.00690 0.00928 -0.00279
Zn2 0.00044 -0.00075 0.00067
Zn3 -0.00612 -0.00151 -0.00775
Zn4 -0.00008 -0.00008 0.00032
Zn5 0.00002 -0.00017 0.00047
Zn6 -0.00028 -0.00033 0.00050

Cl5 moved by 0.00289 0.01472 0.00005; energy -124500.433048
Cl1 -0.00366 -0.00543 -0.00559
Cl2 0.00007 0.00004 0.00014
Cl3 0.01075 0.01608 -0.00897
Cl4 -0.00333 -0.00353 0.00242
Cl5 -0.00953 -0.07947 0.00806
Cl6 -0.00005 -0.00005 -0.00014
Cl7 0.00008 0.00149 0.00022
Cl8 -0.00012 0.00040 -0.00019
Cl9 -0.00004 0.00021 -0.00012
Cl10 0.00038 -0.00011 0.00032
Cl11 0.00000 0.00007 -0.00029
Cl12 0.00015 0.00130 0.00023
Cl13 -0.00031 0.00030 0.00079
Cl14 -0.00146 0.01217 0.00784
Cl15 0.00012 -0.00050 0.00016
Cl16 0.00000 0.00039 0.00025
Cl17 -0.00012 0.00082 0.00054
Cl18 0.00454 0.00103 0.00306
Cl19 0.00008 -0.00005 0.00011
Cl20 0.00268 0.00184 0.00195
Cl21 0.00006 0.00011 0.00008
Cl22 0.00002 0.00003 0.00013
Cl23 -0.00010 0.00001 0.00000
Cl24 0.00020 0.01118 0.00649
Cl25 -0.00010 0.00001 -0.00009
Cl26 0.00028 0.00121 0.00070
Cl27 -0.00016 0.00016 -0.00018
Cl28 0.00000 0.00004 -0.00017
Cl29 0.00030 0.00076 0.00027
Cl30 -0.00001 0.00036 0.00048
Cl31 -0.00057 0.00072 -0.00072
Cl32 0.00004 -0.00003 -0.00025
Cl33 -0.00014 -0.00020 -0.00062
Cl34 -0.00006 0.00141 -0.00078
Cl35 0.00010 -0.00024 -0.00017
Cl36 0.00020 -0.00018 -0.00031
Mn1 -0.00011 0.00013 0.00013
Mn2 0.00007 -0.00004 0.00056
Mn3 -0.00001 -0.00126 -0.00040
Mn4 -0.00101 -0.00153 -0.00278
Ni1 0.01020 0.01618 -0.00558
Ni2 -0.00020 -0.00048 0.00014
Ni3 -0.00054 0.00021 0.00020
Ni4 0.00004 0.00019 0.00025
Cu1 0.00101 -0.00214 0.00018
Cu2 -0.00015 -0.00161 -0.00071
Cu3 0.00044 -0.00076 0.00040
Cu4 0.00019 0.00022 0.00045
Zn1 -0.01057 0.02580 -0.00324
Zn2 0.00148 -0.00027 -0.00295
Zn3 0.00121 0.00577 0.00025
Zn4 -0.00005 0.00005 -0.00019
Zn5 0.00002 -0.00011 0.00002
Zn6 -0.00230 -0.00272 -0.00241

Cl5 moved by -0.00289 -0.01472 -0.00005; energy -124500.433060
Cl1 0.00313 0.00479 0.00590
Cl2 0.00008 0.00022 -0.00043
Cl3 -0.00982 -0.01534 0.00933
Cl4 0.00299 0.00349 -0.00206
Cl5 0.01007 0.07730 -0.00617
Cl6 -0.00008 0.00016 -0.00034
Cl7 -0.00028 -0.00082 -0.00021
Cl8 -0.00001 -0.00029 0.00009
Cl9 0.00000 -0.00028 -0.00024
Cl10 -0.00042 0.00099 0.00002
Cl11 0.00011 -0.00007 -0.00008
Cl12 0.00007 -0.00113 -0.00013
Cl13 0.00013 -0.00045 -0.00069
Cl14 0.00137 -0.01271 -0.00770
Cl15 0.00023 0.00046 -0.00016
Cl16 -0.00002 -0.00050 -0.00026
Cl17 0.00016 -0.00093 -0.00034
Cl18 -0.00468 -0.00104 -0.00271
Cl19 0.00012 0.00016 -0.00046
Cl20 -0.00214 -0.00199 -0.00168
Cl21 0.00003 0.00020 -0.00030
Cl22 0.00001 0.00037 -0.00021
Cl23 -0.00011 0.00019 -0.00043
Cl24 -0.00057 -0.01128 -0.00667
Cl25 -0.00010 -0.00018 -0.00013
Cl26 0.00004 -0.00074 0.00000
Cl27 0.00012 -0.00085 -0.00005
Cl28 -0.00002 0.00006 -0.00037
Cl29 0.00027 -0.00065 -0.00001
Cl30 -0.00003 -0.00016 0.00036
Cl31 0.00074 -0.00056 0.00125
Cl32 0.00000 0.00002 -0.00029
Cl33 -0.00032 0.00017 0.00026
Cl34 -0.00026 -0.00211 0.00083
Cl35 0.00009 -0.00062 -0.00012
Cl36 0.00010 0.00004 -0.00045
Mn1 -0.00022 -0.00016 0.00045
Mn2 0.00016 0.00012 0.00032
Mn3 0.00009 0.00116 0.00053
Mn4 0.00107 0.00159 0.00233
Ni1 -0.00911 -0.01590 0.00447
Ni2 0.00006 0.00058 0.00007
Ni3 -0.00038 -0.00036 -0.00007
Ni4 -0.00029 -0.00045 0.00058
Cu1 -0.00096 0.00244 -0.00078
Cu2 -0.00027 0.00091 -0.00029
Cu3 0.00054 0.00128 0.00035
Cu4 0.00028 0.00061 -0.00049
Zn1 0.00977 -0.02414 0.00296
Zn2 -0.00133 0.00042 0.00279
Zn3 -0.00148 -0.00566 -0.00150
Zn4 -0.00012 -0.00023 0.00086
Zn5 -0.00007 -0.00032 0.00091
Zn6 0.00125 0.00218 0.00114

Cl5 moved by 0.00150 0.00339 0.01454; energy -124500.433056
Cl1 0.00937 -0.00917 0.00456
Cl2 0.00005 0.00031 0.00063
Cl3 -0.00051 -0.00353 -0.00178
Cl4 -0.01079 0.00105 0.01772
Cl5 -0.00721 -0.00980 -0.07785
Cl6 0.00000 0.00007 0.00037
Cl7 0.00004 0.00062 -0.00063
Cl8 -0.00011 0.00009 0.00010
Cl9 -0.00005 0.00001 0.00017
Cl10 -0.00015 0.00015 -0.00086
Cl11 0.00014 -0.00022 0.00036
Cl12 0.00009 0.00059 0.00025
Cl13 -0.00013 0.00066 0.00062
Cl14 -0.00133 0.01001 0.00399
Cl15 -0.00030 0.00018 -0.00061
Cl16 0.00000 0.00017 0.00032
Cl17 -0.00006 0.00043 0.00013
Cl18 0.00329 0.00220 -0.00072
Cl19 0.00006 0.00028 0.00041
Cl20 0.00186 0.00322 -0.00156
Cl21 0.00006 0.00032 0.00044
Cl22 0.00000 0.00033 0.00032
Cl23 -0.00011 0.00033 0.00036
Cl24 -0.00014 0.00955 0.00300
Cl25 -0.00004 -0.00008 0.00030
Cl26 0.00026 0.00073 0.00066
Cl27 -0.00023 -0.00021 -0.00047
Cl28 0.00001 0.00009 0.00026
Cl29 0.00033 0.00059 0.00018
Cl30 -0.00003 0.00017 0.00055
Cl31 0.00111 -0.00129 0.00141
Cl32 0.00003 0.00005 0.00003
Cl33 -0.00128 -0.00039 0.00243
Cl34 -0.00012 -0.00073 0.00004
Cl35 0.00019 -0.00046 0.00024
Cl36 0.00010 0.00013 0.00026
Mn1 -0.00015 -0.00005 -0.00094
Mn2 0.00025 0.00021 -0.00040
Mn3 0.00015 -0.00069 -0.00034
Mn4 -0.00069 -0.00119 -0.00148
Ni1 -0.00965 0.00038 0.01802
Ni2 -0.00017 0.00014 -0.00036
Ni3 -0.00003 -0.00005 -0.00070
Ni4 -0.00027 -0.00053 -0.00067
Cu1 0.00115 -0.00156 0.00098
Cu2 -0.00033 -0.00057 -0.00018
Cu3 0.00055 0.00045 0.00053
Cu4 0.00014 0.00092 -0.00048
Zn1 0.00386 -0.00666 0.00739
Zn2 0.00176 -0.00250 -0.00005
Zn3 0.01027 0.00867 0.02343
Zn4 -0.00016 -0.00061 -0.00100
Zn5 0.00002 -0.00057 -0.00084
Zn6 -0.00111 -0.00221 0.00148

Cl5 moved by -0.00150 -0.00339 -0.01454; energy -124500.433032
Cl1 -0.01010 0.00880 -0.00432
Cl2 0.00011 -0.00004 -0.00091
Cl3 0.00109 0.00375 0.00253
Cl4 0.01084 -0.00114 -0.01803
Cl5 0.00794 0.01078 0.08115
Cl6 -0.00013 0.00004 -0.00085
Cl7 -0.00024 0.00006 0.00063
Cl8 -0.00001 0.00002 -0.00019
Cl9 0.00001 -0.00008 -0.00053
Cl10 0.00009 0.00078 0.00119
Cl11 -0.00002 0.00022 -0.00074
Cl12 0.00013 -0.00041 -0.00014
Cl13 -0.00005 -0.00082 -0.00051
Cl14 0.00124 -0.01043 -0.00369
Cl15 0.00068 -0.00021 0.00066
Cl16 -0.00003 -0.00028 -0.00032
Cl17 0.00009 -0.00053 0.00007
Cl18 -0.00332 -0.00221 0.00112
Cl19 0.00014 -0.00017 -0.00076
Cl20 -0.00140 -0.00335 0.00177
Cl21 0.00003 -0.00001 -0.00066
Cl22 0.00003 0.00008 -0.00039
Cl23 -0.00011 -0.00013 -0.00078
Cl24 -0.00025 -0.00977 -0.00337
Cl25 -0.00016 -0.00008 -0.00052
Cl26 0.00006 -0.00027 0.00003
Cl27 0.00019 -0.00047 0.00023
Cl28 -0.00002 0.00001 -0.00081
Cl29 0.00023 -0.00048 0.00008
Cl30 -0.00001 0.00003 0.00029
Cl31 -0.00091 0.00140 -0.00087
Cl32 0.00001 -0.00006 -0.00056
Cl33 0.00077 0.00034 -0.00268
Cl34 -0.00019 0.00010 -0.00002
Cl35 0.00000 -0.00040 -0.00052
Cl36 0.00020 -0.00026 -0.00101
Mn1 -0.00018 0.00001 0.00152
Mn2 -0.00003 -0.00014 0.00127
Mn3 -0.00008 0.00059 0.00046
Mn4 0.00074 0.00124 0.00101
Ni1 0.01058 -0.00014 -0.01893
Ni2 0.00004 -0.00004 0.00056
Ni3 -0.00087 -0.00010 0.00083
Ni4 0.00001 0.00028 0.00150
Cu1 -0.00110 0.00186 -0.00158
Cu2 -0.00008 -0.00013 -0.00081
Cu3 0.00043 0.00008 0.00023
Cu4 0.00032 -0.00008 0.00045
Zn1 -0.00342 0.00636 -0.00720
Zn2 -0.00162 0.00268 -0.00015
Zn3 -0.01166 -0.00952 -0.02645
Zn4 -0.00002 0.00042 0.00166
Zn5 -0.00007 0.00014 0.00177
Zn6 0.00008 0.00166 -0.00272

Cl6 moved by 0.01500 -0.00001 0.00002; energy -124500.433154
Cl1 -0.00019 -0.00032 -0.00010
Cl2 0.01714 -0.00016 -0.00020
Cl3 0.00030 0.00020 0.00035
Cl4 0.00080 -0.00065 0.00172
Cl5 -0.00011 -0.00003 0.00046
Cl6 -0.06555 0.00048 0.00239
Cl7 -0.00012 0.00038 0.00002
Cl8 -0.00052 -0.00017 -0.00046
Cl9 0.00032 -0.00041 -0.00040
Cl10 -0.00002 0.00048 0.00014
Cl11 0.01261 0.00109 0.00097
Cl12 0.00010 0.00017 0.00004
Cl13 -0.00011 -0.00006 -0.00004
Cl14 -0.00013 -0.00020 0.00015
Cl15 0.00060 0.00148 -0.00109
Cl16 0.00000 0.00004 0.00013
Cl17 0.00004 0.00002 0.00006
Cl18 0.00012 -0.00011 0.00024
Cl19 -0.00013 -0.00004 -0.00060
Cl20 0.00024 -0.00005 0.00014
Cl21 -0.00131 -0.00223 -0.00665
Cl22 -0.00001 -0.00002 -0.00004
Cl23 -0.00071 0.00137 0.00032
Cl24 -0.00020 -0.00012 -0.00017
Cl25 -0.00106 0.00566 -0.00122
Cl26 0.00018 0.00029 0.00047
Cl27 0.00000 -0.00036 -0.00013
Cl28 0.00958 -0.00573 0.00870
Cl29 0.00027 0.00016 0.00001
Cl30 -0.00003 0.00010 0.00054
Cl31 0.00009 0.00003 0.00026
Cl32 0.00004 0.00007 -0.00027
Cl33 -0.00022 -0.00009 -0.00017
Cl34 -0.00014 -0.00035 0.00003
Cl35 0.00010 -0.00053 -0.00009
Cl36 0.00006 -0.00001 -0.00034
Mn1 0.01732 0.00745 -0.01078
Mn2 0.00646 -0.00961 0.00321
Mn3 0.00012 0.00002 0.00019
Mn4 0.00011 -0.00008 -0.00025
Ni1 0.00020 -0.00010 -0.00063
Ni2 -0.00037 -0.00016 -0.00077
Ni3 -0.00058 0.00004 0.00002
Ni4 -0.00009 -0.00010 0.00026
Cu1 -0.00004 0.00008 -0.00037
Cu2 -0.00015 -0.00048 -0.00056
Cu3 0.00047 0.00031 0.00026
Cu4 0.00027 0.00048 0.00002
Zn1 0.00024 -0.00011 0.00003
Zn2 -0.00016 0.00042 0.00002
Zn3 0.00018 0.00022 -0.00040
Zn4 -0.00043 0.00094 -0.00052
Zn5 0.00493 0.00061 0.00572
Zn6 -0.00050 -0.00033 -0.00064

Cl6 moved by -0.01500 0.00001 -0.00002; energy -124500.433163
Cl1 -0.00037 -0.00023 0.00038
Cl2 -0.01703 0.00019 -0.00025
Cl3 0.00034 0.00011 0.00033
Cl4 -0.00108 0.00055 -0.00145
Cl5 -0.00002 -0.00008 0.00033
Cl6 0.06400 -0.00128 -0.00120
Cl7 -0.00009 0.00029 -0.00004
Cl8 0.00038 0.00025 0.00033
Cl9 -0.00034 0.00033 0.00003
Cl10 -0.00005 0.00043 0.00017
Cl11 -0.01248 -0.00088 -0.00124
Cl12 0.00012 0.00002 0.00007
Cl13 -0.00007 -0.00009 0.00014
Cl14 0.00000 -0.00003 0.00020
Cl15 -0.00023 -0.00156 0.00109
Cl16 -0.00002 -0.00015 -0.00014
Cl17 -0.00001 -0.00014 0.00014
Cl18 -0.00012 0.00007 0.00013
Cl19 0.00033 0.00015 0.00024
Cl20 0.00018 -0.00009 0.00014
Cl21 0.00131 0.00256 0.00645
Cl22 0.00004 0.00045 -0.00005
Cl23 0.00049 -0.00110 -0.00071
Cl24 -0.00020 -0.00018 -0.00018
Cl25 0.00080 -0.00584 0.00101
Cl26 0.00013 0.00023 0.00028
Cl27 -0.00001 -0.00041 -0.00013
Cl28 -0.00963 0.00592 -0.00939
Cl29 0.00026 0.00000 0.00026
Cl30 -0.00003 0.00019 0.00034
Cl31 0.00010 0.00009 0.00025
Cl32 0.00004 -0.00004 -0.00022
Cl33 -0.00021 0.00001 -0.00020
Cl34 -0.00015 -0.00036 -0.00006
Cl35 0.00010 -0.00033 -0.00018
Cl36 0.00025 -0.00015 -0.00042
Mn1 -0.01597 -0.00680 0.01027
Mn2 -0.00625 0.01006 -0.00238
Mn3 -0.00005 -0.00011 -0.00006
Mn4 -0.00006 0.00014 -0.00023
Ni1 0.00045 0.00028 -0.00023
Ni2 0.00025 0.00023 0.00100
Ni3 -0.00035 -0.00020 0.00014
Ni4 -0.00016 -0.00016 0.00059
Cu1 0.00010 0.00024 -0.00029
Cu2 -0.00026 -0.00022 -0.00045
Cu3 0.00051 0.00021 0.00051
Cu4 0.00016 0.00033 -0.00001
Zn1 0.00014 -0.00005 0.00002
Zn2 0.00031 -0.00022 -0.00021
Zn3 -0.00024 -0.00003 -0.00045
Zn4 0.00028 -0.00113 0.00123
Zn5 -0.00505 -0.00124 -0.00522
Zn6 -0.00052 -0.00024 -0.00067

Cl6 moved by 0.00289 0.01472 0.00005; energy -124500.433095
Cl1 -0.00030 -0.00056 0.00028
Cl2 0.00650 0.00146 0.00271
Cl3 0.00035 -0.00003 0.00063
Cl4 -0.00048 -0.00024 -0.00063
Cl5 -0.00001 -0.00017 0.00044
Cl6 -0.01132 -0.07278 0.01021
Cl7 -0.00008 0.00036 0.00017
Cl8 0.00082 0.00698 0.00409
Cl9 -0.00029 0.00141 -0.00001
Cl10 -0.00003 0.00042 0.00043
Cl11 0.00072 0.00153 0.00179
Cl12 0.00016 0.00103 0.00050
Cl13 -0.00009 0.00079 -0.00001
Cl14 -0.00020 0.00019 0.00014
Cl15 0.00188 0.00343 -0.00285
Cl16 0.00004 0.00135 0.00020
Cl17 0.00005 0.00120 0.00030
Cl18 -0.00002 -0.00006 -0.00003
Cl19 0.00002 -0.00035 -0.00001
Cl20 0.00024 -0.00019 0.00032
Cl21 -0.00278 -0.00344 0.00162
Cl22 -0.00021 0.00056 0.00061
Cl23 -0.00103 0.01071 0.00702
Cl24 -0.00020 -0.00023 0.00005
Cl25 0.00539 0.01020 -0.00516
Cl26 0.00017 0.00021 0.00038
Cl27 -0.00001 -0.00033 -0.00008
Cl28 -0.00260 -0.00435 -0.00513
Cl29 0.00029 -0.00004 0.00041
Cl30 -0.00010 0.00023 0.00034
Cl31 0.00007 0.00033 0.00031
Cl32 0.00010 0.00100 0.00011
Cl33 -0.00016 0.00034 0.00007
Cl34 -0.00012 -0.00023 0.00003
Cl35 0.00002 -0.00015 -0.00030
Cl36 0.00008 0.00075 0.00002
Mn1 0.01378 0.01310 -0.00648
Mn2 -0.00999 0.03050 -0.00314
Mn3 0.00054 -0.00321 -0.00048
Mn4 0.00006 -0.00201 -0.00040
Ni1 0.00042 0.00062 -0.00038
Ni2 -0.00127 -0.00238 -0.00130
Ni3 -0.00053 -0.00112 -0.00033
Ni4 -0.00124 -0.00129 -0.00198
Cu1 0.00005 0.00017 -0.00060
Cu2 -0.00020 -0.00026 -0.00057
Cu3 0.00049 0.00020 0.00052
Cu4 0.00008 -0.00011 -0.00005
Zn1 0.00032 0.00020 -0.00041
Zn2 -0.00047 -0.00065 0.00048
Zn3 0.00008 0.00037 0.00026
Zn4 0.00117 -0.00059 -0.00281
Zn5 0.00036 0.00535 -0.00006
Zn6 -0.00053 -0.00024 -0.00123

Cl6 moved by -0.00289 -0.01472 -0.00005; energy -124500.433102
Cl1 -0.00026 0.00001 0.00001
Cl2 -0.00649 -0.00118 -0.00303
Cl3 0.00029 0.00035 0.00006
Cl4 0.00017 0.00016 0.00084
Cl5 -0.00012 0.00005 0.00034
Cl6 0.01194 0.07114 -0.00975
Cl7 -0.00014 0.00031 -0.00019
Cl8 -0.00094 -0.00671 -0.00410
Cl9 0.00027 -0.00151 -0.00036
Cl10 -0.00005 0.00049 -0.00012
Cl11 -0.00054 -0.00155 -0.00214
Cl12 0.00005 -0.00085 -0.00040
Cl13 -0.00010 -0.00094 0.00010
Cl14 0.00008 -0.00042 0.00021
Cl15 -0.00159 -0.00361 0.00295
Cl16 -0.00006 -0.00145 -0.00021
Cl17 -0.00002 -0.00132 -0.00010
Cl18 0.00002 0.00003 0.00040
Cl19 0.00017 0.00047 -0.00033
Cl20 0.00018 0.00006 -0.00003
Cl21 0.00282 0.00381 -0.00173
Cl22 0.00024 -0.00013 -0.00070
Cl23 0.00085 -0.01076 -0.00763
Cl24 -0.00020 -0.00007 -0.00040
Cl25 -0.00546 -0.01013 0.00478
Cl26 0.00014 0.00032 0.00037
Cl27 -0.00001 -0.00044 -0.00017
Cl28 0.00263 0.00437 0.00461
Cl29 0.00024 0.00020 -0.00014
Cl30 0.00004 0.00005 0.00055
Cl31 0.00012 -0.00021 0.00020
Cl32 -0.00002 -0.00099 -0.00061
Cl33 -0.00027 -0.00043 -0.00045
Cl34 -0.00018 -0.00047 -0.00006
Cl35 0.00018 -0.00071 0.00003
Cl36 0.00024 -0.00090 -0.00077
Mn1 -0.01366 -0.01317 0.00680
Mn2 0.00919 -0.02853 0.00372
Mn3 -0.00045 0.00311 0.00061
Mn4 -0.00002 0.00208 -0.00008
Ni1 0.00023 -0.00043 -0.00047
Ni2 0.00112 0.00249 0.00151
Ni3 -0.00039 0.00096 0.00049
Ni4 0.00101 0.00102 0.00286
Cu1 0.00001 0.00015 -0.00007
Cu2 -0.00021 -0.00044 -0.00044
Cu3 0.00049 0.00033 0.00025
Cu4 0.00035 0.00092 0.00007
Zn1 0.00006 -0.00036 0.00046
Zn2 0.00065 0.00084 -0.00067
Zn3 -0.00015 -0.00018 -0.00111
Zn4 -0.00135 0.00036 0.00350
Zn5 -0.00060 -0.00586 0.00059
Zn6 -0.00050 -0.00033 -0.00008

Cl6 moved by 0.00150 0.00339 0.01454; energy -124500.433110
Cl1 -0.00055 -0.00019 0.00178
Cl2 0.00461 0.00249 -0.00115
Cl3 0.00031 0.00046 0.00095
Cl4 0.00139 -0.00126 0.00262
Cl5 -0.00004 0.00001 0.00100
Cl6 -0.00409 -0.00619 -0.07102
Cl7 -0.00003 0.00052 0.00055
Cl8 0.00042 0.00659 0.00192
Cl9 -0.00024 0.00060 -0.00093
Cl10 -0.00004 0.00081 0.00082
Cl11 0.00037 0.00282 -0.00128
Cl12 0.00012 0.00061 0.00012
Cl13 -0.00018 0.00008 -0.00037
Cl14 -0.00011 -0.00031 0.00040
Cl15 -0.00053 -0.00176 0.00085
Cl16 0.00014 0.00051 -0.00059
Cl17 -0.00007 0.00020 0.00035
Cl18 0.00023 -0.00015 0.00076
Cl19 -0.00027 0.00029 -0.00078
Cl20 0.00015 0.00025 0.00094
Cl21 -0.00847 0.00167 0.01469
Cl22 -0.00004 0.00098 0.00048
Cl23 -0.00105 0.00916 0.00350
Cl24 -0.00026 0.00013 0.00033
Cl25 0.00019 -0.00203 -0.00253
Cl26 0.00022 0.00027 0.00072
Cl27 -0.00002 -0.00033 0.00017
Cl28 0.00930 -0.00906 0.00471
Cl29 0.00023 0.00014 0.00099
Cl30 0.00004 0.00002 0.00074
Cl31 0.00006 0.00019 0.00054
Cl32 0.00004 0.00054 0.00002
Cl33 -0.00020 0.00020 0.00007
Cl34 -0.00009 -0.00028 0.00027
Cl35 0.00005 -0.00037 -0.00001
Cl36 0.00012 0.00037 -0.00032
Mn1 -0.01442 -0.00170 0.01565
Mn2 0.00312 -0.00517 0.00731
Mn3 0.00071 -0.00208 0.00078
Mn4 -0.00026 -0.00004 0.00001
Ni1 0.00056 -0.00024 -0.00171
Ni2 -0.00067 -0.00209 0.00185
Ni3 -0.00035 -0.00074 -0.00028
Ni4 -0.00081 -0.00112 -0.00072
Cu1 0.00007 -0.00016 -0.00126
Cu2 -0.00026 -0.00030 -0.00125
Cu3 0.00052 0.00034 -0.00010
Cu4 0.00015 0.00036 -0.00041
Zn1 0.00003 -0.00081 -0.00162
Zn2 0.00033 0.00088 -0.00018
Zn3 0.00007 0.00082 -0.00160
Zn4 0.00171 -0.00291 0.00021
Zn5 0.00843 0.00801 0.02418
Zn6 -0.00061 -0.00103 -0.00214

Cl6 moved by -0.00150 -0.00339 -0.01454; energy -124500.433103
Cl1 -0.00003 -0.00035 -0.00143
Cl2 -0.00452 -0.00221 0.00091
Cl3 0.00033 -0.00014 -0.00026
Cl4 -0.00163 0.00113 -0.00232
Cl5 -0.00009 -0.00013 -0.00021
Cl6 0.00484 0.00742 0.07295
Cl7 -0.00018 0.00015 -0.00056
Cl8 -0.00056 -0.00637 -0.00201
Cl9 0.00021 -0.00069 0.00056
Cl10 -0.00003 0.00010 -0.00050
Cl11 -0.00023 -0.00283 0.00086
Cl12 0.00009 -0.00043 -0.00002
Cl13 0.00000 -0.00024 0.00045
Cl14 -0.00001 0.00007 -0.00004
Cl15 0.00088 0.00167 -0.00086
Cl16 -0.00016 -0.00062 0.00056
Cl17 0.00011 -0.00032 -0.00014
Cl18 -0.00023 0.00011 -0.00038
Cl19 0.00049 -0.00016 0.00047
Cl20 0.00027 -0.00038 -0.00065
Cl21 0.00883 -0.00134 -0.01535
Cl22 0.00007 -0.00055 -0.00057
Cl23 0.00088 -0.00914 -0.00398
Cl24 -0.00014 -0.00042 -0.00068
Cl25 -0.00042 0.00178 0.00234
Cl26 0.00009 0.00026 0.00003
Cl27 0.00000 -0.00044 -0.00042
Cl28 -0.00949 0.00934 -0.00535
Cl29 0.00030 0.00002 -0.00072
Cl30 -0.00010 0.00027 0.00014
Cl31 0.00012 -0.00006 -0.00003
Cl32 0.00004 -0.00052 -0.00052
Cl33 -0.00023 -0.00028 -0.00044
Cl34 -0.00020 -0.00042 -0.00031
Cl35 0.00015 -0.00049 -0.00025
Cl36 0.00020 -0.00051 -0.00043
Mn1 0.01430 0.00175 -0.01498
Mn2 -0.00284 0.00505 -0.00632
Mn3 -0.00062 0.00198 -0.00064
Mn4 0.00030 0.00012 -0.00048
Ni1 0.00010 0.00042 0.00084
Ni2 0.00054 0.00220 -0.00160
Ni3 -0.00058 0.00058 0.00043
Ni4 0.00058 0.00085 0.00158
Cu1 -0.00001 0.00048 0.00060
Cu2 -0.00016 -0.00040 0.00024
Cu3 0.00046 0.00018 0.00086
Cu4 0.00028 0.00045 0.00042
Zn1 0.00034 0.00064 0.00166
Zn2 -0.00016 -0.00068 0.00000
Zn3 -0.00014 -0.00062 0.00074
Zn4 -0.00190 0.00273 0.00045
Zn5 -0.00971 -0.00946 -0.02547
Zn6 -0.00041 0.00046 0.00083

Cl7 moved by 0.01500 -0.00001 0.00002; energy -124500.433218
Cl1 -0.00037 -0.00036 0.00006
Cl2 0.00008 0.00016 -0.00010
Cl3 -0.00025 0.00005 -0.00006
Cl4 -0.00016 -0.00005 0.00011
Cl5 -0.00008 0.00013 0.00049
Cl6 -0.00008 0.00009 -0.00017
Cl7 -0.05657 0.01280 -0.02205
Cl8 -0.00009 0.00012 -0.00003
Cl9 -0.00003 0.00000 -0.00008
Cl10 0.01762 -0.00131 -0.00005
Cl11 0.00006 0.00004 -0.00016
Cl12 0.00010 -0.00002 -0.00015
Cl13 -0.00004 -0.00016 0.00017
Cl14 0.00002 0.00060 -0.00017
Cl15 0.00017 -0.00011 -0.00002
Cl16 0.00000 -0.00003 0.00008
Cl17 0.00096 -0.00080 0.00135
Cl18 -0.00006 -0.00001 0.00009
Cl19 0.00016 0.00000 -0.00007
Cl20 -0.00003 0.00033 0.00000
Cl21 -0.00003 0.00016 0.00004
Cl22 0.00000 0.00020 -0.00007
Cl23 -0.00007 0.00009 -0.00015
Cl24 0.00108 0.00666 -0.00256
Cl25 -0.00010 -0.00006 0.00000
Cl26 0.00189 -0.00118 -0.00615
Cl27 0.01692 -0.00278 -0.00113
Cl28 0.00004 0.00010 -0.00037
Cl29 0.00785 -0.00603 0.01316
Cl30 -0.00144 0.00032 0.00027
Cl31 0.00004 0.00008 0.00018
Cl32 0.00008 0.00015 -0.00019
Cl33 -0.00027 0.00011 -0.00012
Cl34 -0.00208 0.00218 -0.00078
Cl35 -0.00008 -0.00062 -0.00015
Cl36 0.00013 -0.00008 -0.00035
Mn1 -0.00027 -0.00007 0.00016
Mn2 0.00018 -0.00001 0.00039
Mn3 0.00013 -0.00015 -0.00015
Mn4 0.00002 0.00025 -0.00046
Ni1 0.00045 0.00005 -0.00043
Ni2 -0.00014 -0.00006 -0.00009
Ni3 -0.00053 -0.00003 0.00004
Ni4 -0.00010 -0.00018 0.00040
Cu1 -0.00332 0.00021 0.00007
Cu2 0.01239 0.00151 0.01786
Cu3 0.00066 0.00130 0.00007
Cu4 0.00028 -0.00008 -0.00024
Zn1 -0.00025 0.00034 -0.00115
Zn2 0.00011 0.00037 -0.00005
Zn3 -0.00008 0.00016 -0.00043
Zn4 -0.00010 -0.00001 0.00019
Zn5 0.00008 -0.00031 0.00036
Zn6 0.00512 -0.01402 0.00256

Cl7 moved by -0.01500 0.00001 -0.00002; energy -124500.433219
Cl1 -0.00019 -0.00019 0.00022
Cl2 0.00007 0.00010 -0.00018
Cl3 0.00092 0.00032 0.00079
Cl4 -0.00013 -0.00004 0.00012
Cl5 -0.00006 -0.00024 0.00029
Cl6 -0.00005 0.00002 -0.00031
Cl7 0.05695 -0.01164 0.02100
Cl8 -0.00004 0.00000 -0.00008
Cl9 -0.00001 -0.00008 -0.00028
Cl10 -0.01764 0.00192 0.00020
Cl11 0.00004 -0.00005 -0.00021
Cl12 0.00011 0.00021 0.00026
Cl13 -0.00015 0.00001 -0.00008
Cl14 -0.00015 -0.00083 0.00053
Cl15 0.00019 0.00004 0.00001
Cl16 -0.00002 -0.00007 -0.00009
Cl17 -0.00095 0.00072 -0.00119
Cl18 0.00006 -0.00002 0.00028
Cl19 0.00003 0.00010 -0.00029
Cl20 0.00045 -0.00047 0.00029
Cl21 0.00012 0.00016 -0.00026
Cl22 0.00003 0.00022 -0.00003
Cl23 -0.00013 0.00012 -0.00028
Cl24 -0.00142 -0.00701 0.00222
Cl25 -0.00009 -0.00011 -0.00022
Cl26 -0.00154 0.00173 0.00699
Cl27 -0.01704 0.00229 0.00105
Cl28 -0.00005 0.00000 -0.00018
Cl29 -0.00738 0.00616 -0.01276
Cl30 0.00138 0.00001 0.00068
Cl31 0.00015 0.00005 0.00033
Cl32 0.00000 -0.00012 -0.00031
Cl33 -0.00016 -0.00020 -0.00026
Cl34 0.00180 -0.00299 0.00070
Cl35 0.00029 -0.00023 -0.00012
Cl36 0.00018 -0.00007 -0.00040
Mn1 -0.00006 0.00005 0.00043
Mn2 0.00005 0.00008 0.00049
Mn3 -0.00005 0.00005 0.00029
Mn4 0.00002 -0.00019 -0.00001
Ni1 0.00021 0.00014 -0.00043
Ni2 0.00000 0.00015 0.00030
Ni3 -0.00040 -0.00013 0.00011
Ni4 -0.00014 -0.00008 0.00045
Cu1 0.00297 -0.00005 -0.00046
Cu2 -0.01286 -0.00209 -0.01844
Cu3 0.00032 -0.00078 0.00068
Cu4 0.00015 0.00088 0.00027
Zn1 0.00062 -0.00047 0.00118
Zn2 0.00005 -0.00019 -0.00014
Zn3 0.00001 0.00003 -0.00042
Zn4 -0.00007 -0.00018 0.00049
Zn5 -0.00013 -0.00012 0.00058
Zn6 -0.00625 0.01307 -0.00382

Cl7 moved by 0.00289 0.01472 0.00005; energy -124500.433033
Cl1 -0.00024 0.00043 0.00024
Cl2 0.00009 0.00020 -0.00009
Cl3 0.00229 0.01196 0.00762
Cl4 -0.00006 0.00134 0.00029
Cl5 0.00007 0.00110 0.00042
Cl6 -0.00002 0.00008 -0.00005
Cl7 0.00026 -0.08299 -0.00472
Cl8 -0.00005 -0.00014 0.00026
Cl9 0.00001 -0.00014 0.00007
Cl10 -0.00203 0.00228 0.00189
Cl11 0.00005 -0.00007 0.00011
Cl12 -0.00004 -0.00020 0.00037
Cl13 -0.00011 -0.00002 -0.00005
Cl14 0.00094 0.00295 -0.00161
Cl15 0.00006 0.00027 -0.00001
Cl16 0.00001 -0.00015 0.00007
Cl17 -0.00043 -0.00007 -0.00065
Cl18 -0.00008 0.00058 0.00010
Cl19 0.00008 0.00031 -0.00031
Cl20 0.00078 -0.00094 -0.00011
Cl21 0.00011 0.00018 -0.00014
Cl22 -0.00001 0.00057 -0.00009
Cl23 -0.00012 0.00036 -0.00014
Cl24 0.00727 0.01026 -0.00668
Cl25 -0.00011 -0.00016 0.00023
Cl26 -0.00083 -0.00164 -0.00061
Cl27 0.00413 0.00018 0.00216
Cl28 0.00005 -0.00007 -0.00008
Cl29 -0.00595 -0.00529 -0.01333
Cl30 0.00000 -0.00137 0.00084
Cl31 0.00008 0.00048 0.00022
Cl32 0.00024 0.00059 0.00012
Cl33 -0.00052 0.00104 0.00013
Cl34 -0.00069 0.01293 0.00831
Cl35 -0.00016 -0.00037 0.00010
Cl36 0.00012 0.00025 -0.00025
Mn1 -0.00016 0.00007 -0.00010
Mn2 0.00019 0.00012 -0.00014
Mn3 0.00013 0.00043 -0.00001
Mn4 0.00006 0.00019 0.00028
Ni1 0.00136 -0.00242 0.00016
Ni2 0.00001 0.00027 -0.00036
Ni3 -0.00048 -0.00085 -0.00021
Ni4 -0.00015 -0.00106 0.00024
Cu1 0.00180 0.00585 -0.00040
Cu2 0.00443 0.01517 0.01275
Cu3 0.00101 0.00054 -0.00082
Cu4 -0.00046 -0.00046 -0.00229
Zn1 -0.00175 -0.00244 -0.00050
Zn2 -0.00032 -0.00075 0.00028
Zn3 0.00006 -0.00174 -0.00051
Zn4 -0.00019 -0.00046 0.00038
Zn5 -0.00002 -0.00024 0.00041
Zn6 -0.01072 0.03304 -0.00385

Cl7 moved by -0.00289 -0.01472 -0.00005; energy -124500.433013
Cl1 -0.00032 -0.00097 0.00005
Cl2 0.00006 0.00006 -0.00020
Cl3 -0.00170 -0.01192 -0.00714
Cl4 -0.00023 -0.00143 -0.00006
Cl5 -0.00021 -0.00122 0.00037
Cl6 -0.00010 0.00003 -0.00043
Cl7 -0.00169 0.08622 0.00331
Cl8 -0.00008 0.00026 -0.00037
Cl9 -0.00004 0.00006 -0.00043
Cl10 0.00188 -0.00134 -0.00160
Cl11 0.00005 0.00006 -0.00048
Cl12 0.00025 0.00039 -0.00026
Cl13 -0.00008 -0.00014 0.00014
Cl14 -0.00102 -0.00308 0.00189
Cl15 0.00030 -0.00034 0.00000
Cl16 -0.00003 0.00005 -0.00009
Cl17 0.00048 -0.00005 0.00086
Cl18 0.00008 -0.00061 0.00027
Cl19 0.00011 -0.00020 -0.00004
Cl20 -0.00038 0.00086 0.00039
Cl21 -0.00002 0.00015 -0.00009
Cl22 0.00004 -0.00014 0.00000
Cl23 -0.00008 -0.00015 -0.00029
Cl24 -0.00789 -0.01084 0.00653
Cl25 -0.00009 -0.00001 -0.00045
Cl26 0.00121 0.00216 0.00127
Cl27 -0.00407 -0.00099 -0.00240
Cl28 -0.00007 0.00017 -0.00047
Cl29 0.00649 0.00553 0.01359
Cl30 -0.00002 0.00165 0.00013
Cl31 0.00011 -0.00036 0.00028
Cl32 -0.00016 -0.00056 -0.00062
Cl33 0.00009 -0.00112 -0.00050
Cl34 0.00041 -0.01338 -0.00810
Cl35 0.00035 -0.00049 -0.00038
Cl36 0.00019 -0.00040 -0.00050
Mn1 -0.00016 -0.00010 0.00069
Mn2 0.00004 -0.00005 0.00103
Mn3 -0.00006 -0.00053 0.00014
Mn4 -0.00002 -0.00013 -0.00076
Ni1 -0.00073 0.00261 -0.00105
Ni2 -0.00015 -0.00018 0.00057
Ni3 -0.00045 0.00069 0.00037
Ni4 -0.00009 0.00079 0.00061
Cu1 -0.00190 -0.00554 -0.00017
Cu2 -0.00468 -0.01569 -0.01320
Cu3 -0.00003 0.00000 0.00160
Cu4 0.00088 0.00128 0.00229
Zn1 0.00216 0.00227 0.00056
Zn2 0.00047 0.00094 -0.00047
Zn3 -0.00011 0.00192 -0.00034
Zn4 0.00002 0.00027 0.00030
Zn5 -0.00002 -0.00019 0.00053
Zn6 0.01101 -0.03627 0.00310

Cl7 moved by 0.00150 0.00339 0.01454; energy -124500.432894
Cl1 -0.00025 0.00026 0.00008
Cl2 0.00008 0.00023 0.00034
Cl3 0.00134 0.00995 0.00385
Cl4 -0.00024 0.00050 0.00030
Cl5 0.00015 0.00040 -0.00028
Cl6 -0.00003 0.00023 0.00032
Cl7 -0.02475 -0.01900 -0.09720
Cl8 -0.00006 0.00021 0.00048
Cl9 -0.00010 0.00014 0.00060
Cl10 -0.00178 0.00325 -0.00126
Cl11 0.00002 0.00027 0.00040
Cl12 -0.00045 0.00023 0.00302
Cl13 0.00007 -0.00021 0.00055
Cl14 -0.00016 -0.00112 0.00041
Cl15 0.00016 -0.00013 0.00017
Cl16 0.00003 -0.00005 0.00049
Cl17 0.00138 -0.00143 0.00182
Cl18 -0.00016 0.00014 -0.00023
Cl19 0.00018 0.00006 0.00023
Cl20 0.00008 -0.00015 -0.00095
Cl21 0.00003 0.00017 0.00033
Cl22 0.00001 0.00037 0.00009
Cl23 -0.00005 0.00020 0.00019
Cl24 -0.00060 -0.00268 -0.00170
Cl25 -0.00007 0.00013 0.00053
Cl26 -0.00607 0.00049 0.00849
Cl27 0.00307 0.00151 -0.00085
Cl28 0.00001 0.00013 0.00042
Cl29 0.01098 -0.01249 0.00976
Cl30 -0.00009 0.00023 -0.00133
Cl31 0.00007 0.00039 0.00022
Cl32 0.00018 0.00050 0.00015
Cl33 -0.00036 0.00061 0.00015
Cl34 -0.00258 0.01406 0.00356
Cl35 0.00002 -0.00021 0.00014
Cl36 0.00012 0.00007 -0.00004
Mn1 -0.00014 -0.00033 -0.00087
Mn2 0.00011 -0.00047 -0.00083
Mn3 0.00041 -0.00005 -0.00122
Mn4 0.00002 0.00084 -0.00124
Ni1 0.00137 -0.00186 0.00084
Ni2 -0.00040 -0.00044 -0.00128
Ni3 -0.00047 -0.00060 -0.00027
Ni4 -0.00016 -0.00050 -0.00010
Cu1 -0.00548 0.00051 0.00613
Cu2 0.02167 0.01622 0.05908
Cu3 0.00141 -0.00050 0.00068
Cu4 -0.00018 -0.00067 -0.00135
Zn1 -0.00087 -0.00207 0.00232
Zn2 0.00022 0.00062 -0.00004
Zn3 -0.00034 -0.00012 -0.00005
Zn4 -0.00005 -0.00009 -0.00044
Zn5 0.00001 -0.00029 -0.00055
Zn6 0.00269 -0.00744 0.00591

Cl7 moved by -0.00150 -0.00339 -0.01454; energy -124500.432918
Cl1 -0.00031 -0.00080 0.00021
Cl2 0.00008 0.00004 -0.00062
Cl3 -0.00069 -0.00978 -0.00317
Cl4 -0.00005 -0.00059 -0.00007
Cl5 -0.00028 -0.00051 0.00107
Cl6 -0.00010 -0.00013 -0.00080
Cl7 0.02263 0.01784 0.09258
Cl8 -0.00007 -0.00010 -0.00058
Cl9 0.00008 -0.00023 -0.00097
Cl10 0.00166 -0.00232 0.00164
Cl11 0.00009 -0.00029 -0.00077
Cl12 0.00070 -0.00006 -0.00304
Cl13 -0.00026 0.00006 -0.00047
Cl14 0.00004 0.00090 -0.00005
Cl15 0.00019 0.00007 -0.00017
Cl16 -0.00006 -0.00005 -0.00051
Cl17 -0.00138 0.00137 -0.00166
Cl18 0.00016 -0.00017 0.00061
Cl19 0.00001 0.00005 -0.00059
Cl20 0.00035 0.00002 0.00125
Cl21 0.00006 0.00015 -0.00057
Cl22 0.00002 0.00006 -0.00019
Cl23 -0.00015 0.00001 -0.00063
Cl24 0.00024 0.00244 0.00131
Cl25 -0.00013 -0.00030 -0.00075
Cl26 0.00628 0.00003 -0.00757
Cl27 -0.00309 -0.00230 0.00056
Cl28 -0.00002 -0.00004 -0.00098
Cl29 -0.01028 0.01244 -0.00938
Cl30 0.00009 0.00012 0.00230
Cl31 0.00013 -0.00027 0.00028
Cl32 -0.00010 -0.00047 -0.00064
Cl33 -0.00007 -0.00070 -0.00052
Cl34 0.00224 -0.01452 -0.00358
Cl35 0.00018 -0.00065 -0.00042
Cl36 0.00019 -0.00022 -0.00072
Mn1 -0.00019 0.00030 0.00147
Mn2 0.00011 0.00055 0.00172
Mn3 -0.00034 -0.00004 0.00136
Mn4 0.00002 -0.00079 0.00077
Ni1 -0.00073 0.00205 -0.00172
Ni2 0.00027 0.00054 0.00150
Ni3 -0.00046 0.00044 0.00043
Ni4 -0.00008 0.00024 0.00096
Cu1 0.00545 -0.00023 -0.00684
Cu2 -0.02008 -0.01531 -0.05557
Cu3 -0.00044 0.00105 0.00011
Cu4 0.00062 0.00147 0.00137
Zn1 0.00125 0.00189 -0.00230
Zn2 -0.00006 -0.00045 -0.00015
Zn3 0.00028 0.00030 -0.00080
Zn4 -0.00012 -0.00009 0.00112
Zn5 -0.00005 -0.00014 0.00150
Zn6 -0.00380 0.00711 -0.00734

Cl8 moved by 0.01500 -0.00001 0.00002; energy -124500.433114
Cl1 0.00004 0.00074 -0.00048
Cl2 0.00009 0.00011 -0.00019
Cl3 0.00145 -0.00071 0.00220
Cl4 -0.00017 -0.00006 0.00007
Cl5 -0.00012 -0.00010 0.00036
Cl6 -0.00052 0.00106 0.00009
Cl7 -0.00013 0.00036 0.00001
Cl8 -0.07095 0.00158 -0.00122
Cl9 0.00800 -0.00318 0.00546
Cl10 0.00006 0.00039 -0.00030
Cl11 0.01651 -0.00364 -0.00230
Cl12 0.01647 0.00325 0.00187
Cl13 0.00025 -0.00043 -0.00013
Cl14 -0.00005 -0.00007 0.00018
Cl15 0.00017 0.00005 0.00014
Cl16 -0.00163 0.00620 -0.00138
Cl17 -0.00045 -0.00077 -0.00053
Cl18 0.00005 0.00000 0.00014
Cl19 0.00010 0.00008 -0.00018
Cl20 0.00036 -0.00017 0.00019
Cl21 0.00003 0.00006 -0.00011
Cl22 0.00000 0.00018 -0.00007
Cl23 -0.00008 0.00019 -0.00023
Cl24 -0.00025 -0.00013 -0.00013
Cl25 -0.00177 -0.00214 -0.00608
Cl26 0.00015 0.00023 0.00035
Cl27 0.00000 -0.00038 -0.00015
Cl28 0.00036 0.00039 -0.00007
Cl29 0.00030 0.00006 0.00009
Cl30 -0.00006 0.00015 0.00031
Cl31 0.00008 0.00008 0.00024
Cl32 0.00009 -0.00001 -0.00017
Cl33 -0.00020 -0.00005 -0.00018
Cl34 -0.00015 -0.00031 0.00001
Cl35 0.00009 -0.00042 -0.00016
Cl36 0.00011 -0.00008 -0.00043
Mn1 -0.00038 0.00090 0.00025
Mn2 0.00708 0.00296 0.01093
Mn3 0.00728 -0.01152 0.00313
Mn4 -0.00024 -0.00038 -0.00107
Ni1 0.00011 0.00038 -0.00030
Ni2 0.01813 0.00561 -0.00991
Ni3 -0.00045 -0.00004 0.00005
Ni4 -0.00011 -0.00010 0.00048
Cu1 0.00012 0.00019 -0.00026
Cu2 -0.00019 -0.00033 -0.00047
Cu3 0.00046 0.00028 0.00041
Cu4 0.00023 0.00030 0.00000
Zn1 0.00039 -0.00006 0.00013
Zn2 0.00007 0.00029 -0.00003
Zn3 0.00010 -0.00004 -0.00045
Zn4 -0.00015 -0.00007 0.00036
Zn5 0.00000 -0.00043 0.00035
Zn6 -0.00068 -0.00045 -0.00082

Cl8 moved by -0.01500 0.00001 -0.00002; energy -124500.433126
Cl1 -0.00059 -0.00129 0.00077
Cl2 0.00007 0.00015 -0.00010
Cl3 -0.00079 0.00101 -0.00147
Cl4 -0.00012 -0.00003 0.00016
Cl5 -0.00001 -0.00001 0.00042
Cl6 0.00039 -0.00092 -0.00055
Cl7 -0.00008 0.00031 -0.00001
Cl8 0.06889 -0.00249 0.00296
Cl9 -0.00810 0.00319 -0.00597
Cl10 -0.00012 0.00053 0.00064
Cl11 -0.01628 0.00340 0.00177
Cl12 -0.01616 -0.00282 -0.00165
Cl13 -0.00042 0.00027 0.00022
Cl14 -0.00007 -0.00016 0.00018
Cl15 0.00018 -0.00012 -0.00014
Cl16 0.00150 -0.00636 0.00140
Cl17 0.00048 0.00063 0.00071
Cl18 -0.00005 -0.00003 0.00023
Cl19 0.00009 0.00002 -0.00018
Cl20 0.00007 0.00003 0.00008
Cl21 0.00006 0.00026 -0.00012
Cl22 0.00003 0.00023 -0.00001
Cl23 -0.00013 0.00002 -0.00019
Cl24 -0.00013 -0.00020 -0.00023
Cl25 0.00147 0.00198 0.00592
Cl26 0.00016 0.00026 0.00036
Cl27 -0.00003 -0.00035 -0.00010
Cl28 -0.00037 -0.00029 -0.00048
Cl29 0.00024 0.00008 0.00018
Cl30 0.00001 0.00010 0.00055
Cl31 0.00010 0.00006 0.00027
Cl32 -0.00003 0.00001 -0.00035
Cl33 -0.00024 -0.00001 -0.00019
Cl34 -0.00015 -0.00036 -0.00002
Cl35 0.00010 -0.00044 -0.00012
Cl36 0.00020 -0.00007 -0.00033
Mn1 0.00007 -0.00093 0.00037
Mn2 -0.00693 -0.00309 -0.01050
Mn3 -0.00727 0.01191 -0.00307
Mn4 0.00030 0.00042 0.00061
Ni1 0.00054 -0.00018 -0.00055
Ni2 -0.01620 -0.00479 0.00883
Ni3 -0.00047 -0.00012 0.00010
Ni4 -0.00014 -0.00016 0.00036
Cu1 -0.00008 0.00012 -0.00038
Cu2 -0.00022 -0.00037 -0.00053
Cu3 0.00052 0.00025 0.00034
Cu4 0.00022 0.00052 -0.00001
Zn1 0.00000 -0.00010 -0.00007
Zn2 0.00009 -0.00010 -0.00016
Zn3 -0.00016 0.00023 -0.00039
Zn4 -0.00002 -0.00011 0.00032
Zn5 -0.00005 0.00000 0.00058
Zn6 -0.00036 -0.00012 -0.00047

Cl8 moved by 0.00289 0.01472 0.00005; energy -124500.433082
Cl1 0.00068 0.00193 -0.00140
Cl2 0.00022 0.00094 0.00014
Cl3 -0.00036 0.00025 -0.00087
Cl4 -0.00014 0.00065 0.00018
Cl5 -0.00013 0.00029 0.00034
Cl6 -0.00036 0.00705 0.00474
Cl7 -0.00004 0.00014 0.00021
Cl8 -0.01127 -0.07469 0.00715
Cl9 -0.00157 -0.00442 -0.00383
Cl10 -0.00009 0.00024 0.00012
Cl11 0.00197 0.00036 0.00230
Cl12 0.00354 0.00189 0.00220
Cl13 -0.00040 0.00138 0.00034
Cl14 -0.00014 0.00073 0.00058
Cl15 0.00033 0.00126 0.00020
Cl16 0.00747 0.01294 -0.00769
Cl17 0.00047 0.00688 0.00408
Cl18 0.00008 0.00115 0.00042
Cl19 0.00007 0.00047 -0.00007
Cl20 0.00012 0.00005 -0.00004
Cl21 -0.00013 0.00065 0.00051
Cl22 -0.00003 0.00041 -0.00006
Cl23 -0.00010 0.00129 -0.00006
Cl24 -0.00013 -0.00024 -0.00020
Cl25 -0.00288 -0.00344 0.00115
Cl26 0.00017 0.00018 0.00048
Cl27 0.00003 -0.00043 0.00007
Cl28 0.00048 0.00046 0.00071
Cl29 0.00032 -0.00004 0.00026
Cl30 0.00002 0.00003 0.00057
Cl31 0.00007 0.00009 0.00028
Cl32 -0.00005 0.00002 -0.00036
Cl33 -0.00023 0.00006 -0.00020
Cl34 -0.00015 -0.00031 0.00011
Cl35 0.00010 -0.00049 -0.00012
Cl36 0.00008 0.00024 -0.00053
Mn1 0.00055 -0.00058 -0.00184
Mn2 0.00316 0.00674 0.00546
Mn3 -0.01218 0.02951 -0.00402
Mn4 -0.00115 -0.00217 -0.00192
Ni1 -0.00006 -0.00064 -0.00014
Ni2 0.01221 0.01661 -0.00641
Ni3 -0.00046 -0.00010 0.00023
Ni4 -0.00025 -0.00056 0.00055
Cu1 0.00011 0.00039 -0.00049
Cu2 -0.00022 -0.00034 -0.00083
Cu3 0.00048 0.00030 0.00016
Cu4 0.00030 0.00054 -0.00007
Zn1 0.00023 -0.00002 0.00071
Zn2 0.00060 -0.00292 -0.00049
Zn3 -0.00002 -0.00175 -0.00060
Zn4 -0.00013 -0.00122 0.00007
Zn5 -0.00079 -0.00198 -0.00167
Zn6 -0.00042 0.00023 -0.00045

Cl8 moved by -0.00289 -0.01472 -0.00005; energy -124500.433090
Cl1 -0.00129 -0.00255 0.00175
Cl2 -0.00007 -0.00068 -0.00043
Cl3 0.00100 0.00008 0.00155
Cl4 -0.00015 -0.00074 0.00005
Cl5 0.00000 -0.00040 0.00043
Cl6 0.00023 -0.00709 -0.00536
Cl7 -0.00015 0.00054 -0.00020
Cl8 0.01175 0.07280 -0.00619
Cl9 0.00155 0.00429 0.00349
Cl10 0.00003 0.00070 0.00023
Cl11 -0.00195 -0.00032 -0.00270
Cl12 -0.00320 -0.00173 -0.00209
Cl13 0.00022 -0.00156 -0.00024
Cl14 0.00002 -0.00096 -0.00023
Cl15 0.00002 -0.00133 -0.00020
Cl16 -0.00732 -0.01273 0.00744
Cl17 -0.00044 -0.00685 -0.00380
Cl18 -0.00008 -0.00118 -0.00005
Cl19 0.00013 -0.00037 -0.00029
Cl20 0.00030 -0.00018 0.00032
Cl21 0.00022 -0.00032 -0.00074
Cl22 0.00006 -0.00001 -0.00002
Cl23 -0.00011 -0.00109 -0.00038
Cl24 -0.00024 -0.00011 -0.00016
Cl25 0.00264 0.00332 -0.00125
Cl26 0.00015 0.00029 0.00021
Cl27 -0.00007 -0.00026 -0.00030
Cl28 -0.00049 -0.00035 -0.00125
Cl29 0.00024 0.00016 0.00000
Cl30 -0.00005 0.00018 0.00028
Cl31 0.00009 0.00006 0.00024
Cl32 0.00009 -0.00003 -0.00017
Cl33 -0.00023 -0.00010 -0.00015
Cl34 -0.00016 -0.00032 -0.00010
Cl35 0.00009 -0.00037 -0.00016
Cl36 0.00022 -0.00038 -0.00023
Mn1 -0.00089 0.00051 0.00245
Mn2 -0.00312 -0.00672 -0.00493
Mn3 0.01117 -0.02789 0.00382
Mn4 0.00118 0.00227 0.00145
Ni1 0.00072 0.00083 -0.00071
Ni2 -0.01183 -0.01644 0.00629
Ni3 -0.00045 -0.00005 -0.00010
Ni4 0.00001 0.00032 0.00029
Cu1 -0.00008 -0.00009 -0.00014
Cu2 -0.00019 -0.00036 -0.00017
Cu3 0.00049 0.00023 0.00059
Cu4 0.00017 0.00029 0.00003
Zn1 0.00016 -0.00014 -0.00065
Zn2 -0.00043 0.00311 0.00032
Zn3 -0.00005 0.00196 -0.00025
Zn4 -0.00004 0.00104 0.00061
Zn5 0.00076 0.00154 0.00263
Zn6 -0.00062 -0.00082 -0.00083

Cl8 moved by 0.00150 0.00339 0.01454; energy -124500.433062
Cl1 -0.00061 -0.00117 0.00057
Cl2 0.00012 0.00070 -0.00013
Cl3 0.00205 -0.00128 0.00298
Cl4 -0.00016 0.00004 -0.00018
Cl5 -0.00009 -0.00011 0.00055
Cl6 -0.00053 0.00580 0.00196
Cl7 -0.00006 0.00060 0.00050
Cl8 -0.00813 -0.00905 -0.07679
Cl9 0.00550 -0.00588 0.00127
Cl10 -0.00032 0.00065 0.00201
Cl11 0.00135 0.00187 -0.00145
Cl12 0.00243 0.00333 -0.00139
Cl13 -0.00037 0.00048 -0.00067
Cl14 -0.00021 0.00036 0.00019
Cl15 0.00038 0.00045 -0.00059
Cl16 -0.00023 -0.00343 -0.00193
Cl17 0.00013 0.00628 0.00186
Cl18 -0.00001 0.00038 0.00039
Cl19 0.00011 0.00037 0.00010
Cl20 0.00043 -0.00023 0.00061
Cl21 -0.00004 0.00082 0.00035
Cl22 0.00000 0.00032 0.00025
Cl23 -0.00012 0.00062 0.00002
Cl24 -0.00020 -0.00008 0.00022
Cl25 -0.00808 0.00073 0.01429
Cl26 0.00021 0.00045 0.00071
Cl27 -0.00005 -0.00009 0.00025
Cl28 0.00032 0.00110 0.00044
Cl29 0.00017 0.00028 0.00067
Cl30 0.00004 0.00024 0.00098
Cl31 0.00007 0.00013 0.00059
Cl32 0.00005 0.00000 0.00006
Cl33 -0.00023 0.00002 0.00005
Cl34 -0.00014 -0.00015 0.00032
Cl35 0.00017 -0.00037 0.00032
Cl36 0.00013 0.00002 -0.00024
Mn1 0.00083 -0.00237 0.00054
Mn2 0.01360 0.01081 0.03054
Mn3 0.00323 -0.00522 0.00644
Mn4 -0.00046 -0.00180 0.00153
Ni1 0.00050 0.00060 -0.00031
Ni2 -0.01146 -0.00036 0.01932
Ni3 -0.00035 -0.00004 -0.00048
Ni4 -0.00019 -0.00022 0.00005
Cu1 -0.00023 -0.00043 -0.00137
Cu2 -0.00030 -0.00085 -0.00141
Cu3 0.00045 -0.00010 -0.00046
Cu4 0.00023 0.00033 -0.00077
Zn1 0.00032 0.00041 -0.00091
Zn2 0.00078 -0.00187 0.00078
Zn3 -0.00029 -0.00002 -0.00013
Zn4 -0.00001 -0.00076 -0.00004
Zn5 -0.00039 -0.00168 -0.00054
Zn6 -0.00033 -0.00064 -0.00196

Cl8 moved by -0.00150 -0.00339 -0.01454; energy -124500.433050
Cl1 0.00004 0.00062 -0.00027
Cl2 0.00003 -0.00043 -0.00016
Cl3 -0.00135 0.00154 -0.00223
Cl4 -0.00013 -0.00014 0.00040
Cl5 -0.00004 0.00000 0.00022
Cl6 0.00041 -0.00578 -0.00248
Cl7 -0.00013 0.00008 -0.00049
Cl8 0.00878 0.01027 0.07908
Cl9 -0.00562 0.00590 -0.00165
Cl10 0.00024 0.00029 -0.00159
Cl11 -0.00127 -0.00183 0.00110
Cl12 -0.00216 -0.00314 0.00143
Cl13 0.00019 -0.00065 0.00076
Cl14 0.00009 -0.00059 0.00015
Cl15 -0.00002 -0.00052 0.00058
Cl16 0.00016 0.00322 0.00197
Cl17 -0.00011 -0.00629 -0.00166
Cl18 0.00001 -0.00040 -0.00002
Cl19 0.00009 -0.00026 -0.00045
Cl20 0.00000 0.00010 -0.00034
Cl21 0.00013 -0.00050 -0.00057
Cl22 0.00004 0.00008 -0.00032
Cl23 -0.00010 -0.00042 -0.00045
Cl24 -0.00016 -0.00028 -0.00058
Cl25 0.00810 -0.00088 -0.01493
Cl26 0.00011 0.00002 -0.00001
Cl27 0.00001 -0.00059 -0.00048
Cl28 -0.00033 -0.00099 -0.00097
Cl29 0.00039 -0.00016 -0.00040
Cl30 -0.00008 -0.00003 -0.00014
Cl31 0.00010 0.00002 -0.00006
Cl32 -0.00001 -0.00001 -0.00060
Cl33 -0.00023 -0.00005 -0.00040
Cl34 -0.00017 -0.00048 -0.00030
Cl35 0.00002 -0.00049 -0.00060
Cl36 0.00017 -0.00016 -0.00052
Mn1 -0.00117 0.00233 0.00002
Mn2 -0.01471 -0.01176 -0.03183
Mn3 -0.00308 0.00493 -0.00619
Mn4 0.00049 0.00188 -0.00196
Ni1 0.00016 -0.00040 -0.00053
Ni2 0.01167 0.00055 -0.01917
Ni3 -0.00056 -0.00011 0.00060
Ni4 -0.00006 -0.00003 0.00078
Cu1 0.00025 0.00072 0.00073
Cu2 -0.00010 0.00015 0.00041
Cu3 0.00052 0.00062 0.00121
Cu4 0.00024 0.00050 0.00073
Zn1 0.00007 -0.00056 0.00097
Zn2 -0.00062 0.00206 -0.00094
Zn3 0.00023 0.00023 -0.00070
Zn4 -0.00016 0.00058 0.00071
Zn5 0.00034 0.00125 0.00148
Zn6 -0.00070 0.00006 0.00067

Cl9 moved by 0.01500 -0.00001 0.00002; energy -124500.433123
Cl1 -0.00032 -0.00028 0.00010
Cl2 0.00007 0.00022 -0.00001
Cl3 0.00041 0.00011 0.00048
Cl4 -0.00012 0.00004 0.00010
Cl5 -0.00008 -0.00007 0.00036
Cl6 0.00027 -0.00030 -0.00042
Cl7 -0.00011 0.00036 -0.00010
Cl8 0.00802 -0.00318 0.00571
Cl9 -0.06915 0.00231 -0.00296
Cl10 -0.00006 0.00047 0.00014
Cl11 -0.00151 0.00623 -0.00155
Cl12 -0.00151 -0.00195 -0.00591
Cl13 -0.00055 0.00093 0.00038
Cl14 -0.00008 -0.00021 0.00019
Cl15 0.00019 -0.00005 -0.00005
Cl16 0.01645 -0.00359 -0.00208
Cl17 0.00039 0.00031 0.00031
Cl18 0.00001 0.00002 0.00019
Cl19 0.00015 0.00007 -0.00022
Cl20 0.00025 -0.00008 0.00016
Cl21 0.00006 0.00021 -0.00012
Cl22 -0.00004 0.00017 -0.00007
Cl23 -0.00013 0.00009 -0.00026
Cl24 -0.00020 -0.00015 -0.00019
Cl25 0.01618 0.00296 0.00161
Cl26 0.00018 0.00023 0.00034
Cl27 -0.00002 -0.00039 -0.00013
Cl28 -0.00045 -0.00065 -0.00089
Cl29 0.00026 0.00009 0.00013
Cl30 -0.00008 0.00017 0.00041
Cl31 0.00004 0.00010 0.00028
Cl32 0.00104 -0.00061 0.00136
Cl33 -0.00013 -0.00011 -0.00017
Cl34 -0.00010 -0.00031 -0.00002
Cl35 0.00015 -0.00057 -0.00086
Cl36 0.00048 0.00094 -0.00099
Mn1 -0.00044 -0.00042 -0.00054
Mn2 0.00743 -0.01189 0.00361
Mn3 0.00717 0.00314 0.01121
Mn4 -0.00020 0.00094 -0.00030
Ni1 0.00034 0.00013 -0.00037
Ni2 0.01617 0.00491 -0.00869
Ni3 -0.00031 -0.00006 0.00016
Ni4 -0.00032 0.00009 0.00052
Cu1 0.00000 0.00018 -0.00029
Cu2 -0.00019 -0.00035 -0.00048
Cu3 0.00061 0.00033 0.00046
Cu4 0.00011 0.00017 -0.00011
Zn1 0.00022 -0.00005 -0.00001
Zn2 0.00011 -0.00013 -0.00022
Zn3 -0.00009 0.00012 -0.00041
Zn4 0.00004 -0.00023 0.00031
Zn5 -0.00003 -0.00003 0.00054
Zn6 -0.00052 -0.00039 -0.00065

Cl9 moved by -0.01500 0.00001 -0.00002; energy -124500.433114
Cl1 -0.00025 -0.00026 0.00019
Cl2 0.00009 0.00005 -0.00028
Cl3 0.00024 0.00020 0.00020
Cl4 -0.00017 -0.00013 0.00013
Cl5 -0.00005 -0.00004 0.00041
Cl6 -0.00040 0.00041 -0.00006
Cl7 -0.00009 0.00031 0.00010
Cl8 -0.00808 0.00321 -0.00566
Cl9 0.07105 -0.00135 0.00074
Cl10 -0.00001 0.00045 0.00019
Cl11 0.00171 -0.00618 0.00115
Cl12 0.00182 0.00213 0.00595
Cl13 0.00037 -0.00112 -0.00030
Cl14 -0.00004 -0.00002 0.00017
Cl15 0.00017 -0.00001 0.00005
Cl16 -0.01660 0.00371 0.00223
Cl17 -0.00035 -0.00042 -0.00011
Cl18 -0.00001 -0.00005 0.00018
Cl19 0.00005 0.00003 -0.00014
Cl20 0.00017 -0.00005 0.00012
Cl21 0.00003 0.00011 -0.00011
Cl22 0.00007 0.00024 -0.00001
Cl23 -0.00008 0.00011 -0.00017
Cl24 -0.00018 -0.00018 -0.00017
Cl25 -0.01649 -0.00338 -0.00194
Cl26 0.00014 0.00027 0.00038
Cl27 -0.00001 -0.00033 -0.00011
Cl28 0.00045 0.00077 0.00036
Cl29 0.00029 0.00005 0.00014
Cl30 0.00003 0.00007 0.00045
Cl31 0.00014 0.00004 0.00024
Cl32 -0.00100 0.00063 -0.00192
Cl33 -0.00031 0.00005 -0.00019
Cl34 -0.00020 -0.00035 0.00001
Cl35 0.00004 -0.00029 0.00058
Cl36 -0.00018 -0.00108 0.00023
Mn1 0.00009 0.00041 0.00111
Mn2 -0.00713 0.01146 -0.00265
Mn3 -0.00701 -0.00304 -0.01063
Mn4 0.00023 -0.00087 -0.00021
Ni1 0.00031 0.00006 -0.00048
Ni2 -0.01837 -0.00555 0.01021
Ni3 -0.00061 -0.00009 -0.00002
Ni4 0.00008 -0.00034 0.00032
Cu1 0.00005 0.00014 -0.00035
Cu2 -0.00022 -0.00035 -0.00052
Cu3 0.00037 0.00020 0.00030
Cu4 0.00035 0.00066 0.00010
Zn1 0.00016 -0.00011 0.00007
Zn2 0.00005 0.00032 0.00004
Zn3 0.00003 0.00008 -0.00043
Zn4 -0.00021 0.00005 0.00037
Zn5 -0.00001 -0.00041 0.00040
Zn6 -0.00051 -0.00018 -0.00064

Cl9 moved by 0.00289 0.01472 0.00005; energy -124500.433091
Cl1 -0.00036 0.00004 -0.00002
Cl2 0.00023 0.00142 0.00006
Cl3 0.00027 0.00020 0.00021
Cl4 -0.00015 0.00115 0.00030
Cl5 -0.00012 0.00020 0.00037
Cl6 -0.00036 0.00153 0.00006
Cl7 -0.00006 0.00024 0.00019
Cl8 -0.00163 -0.00427 -0.00374
Cl9 -0.01206 -0.07253 0.00565
Cl10 -0.00002 0.00039 0.00020
Cl11 0.00730 0.01271 -0.00761
Cl12 -0.00261 -0.00332 0.00117
Cl13 -0.00039 0.00706 0.00516
Cl14 -0.00024 0.00037 0.00081
Cl15 0.00032 0.00078 0.00028
Cl16 0.00184 0.00023 0.00253
Cl17 0.00050 0.00034 0.00106
Cl18 -0.00003 0.00041 0.00030
Cl19 0.00018 0.00119 0.00004
Cl20 0.00020 0.00003 0.00011
Cl21 -0.00002 0.00101 0.00028
Cl22 -0.00003 0.00049 -0.00008
Cl23 -0.00010 0.00079 -0.00016
Cl24 -0.00017 -0.00016 -0.00017
Cl25 0.00331 0.00181 0.00203
Cl26 0.00021 0.00015 0.00053
Cl27 -0.00001 -0.00043 0.00000
Cl28 0.00045 0.00670 0.00358
Cl29 0.00029 0.00002 0.00027
Cl30 0.00006 -0.00012 0.00058
Cl31 0.00009 0.00002 0.00025
Cl32 -0.00058 -0.00005 -0.00129
Cl33 -0.00026 0.00005 -0.00030
Cl34 -0.00015 -0.00038 0.00008
Cl35 -0.00002 -0.00067 -0.00017
Cl36 0.00122 0.00221 -0.00197
Mn1 -0.00132 -0.00227 -0.00141
Mn2 -0.01099 0.02770 -0.00324
Mn3 0.00341 0.00680 0.00565
Mn4 0.00074 -0.00048 -0.00238
Ni1 0.00021 -0.00039 -0.00032
Ni2 0.01171 0.01656 -0.00614
Ni3 -0.00040 -0.00001 0.00066
Ni4 -0.00055 -0.00075 0.00074
Cu1 0.00003 0.00022 -0.00055
Cu2 -0.00021 -0.00028 -0.00079
Cu3 0.00056 0.00048 0.00024
Cu4 0.00035 0.00093 0.00011
Zn1 0.00018 -0.00014 0.00024
Zn2 -0.00071 -0.00166 -0.00226
Zn3 -0.00008 -0.00104 -0.00070
Zn4 -0.00006 -0.00192 0.00018
Zn5 0.00048 -0.00320 0.00006
Zn6 -0.00047 -0.00014 -0.00069

Cl9 moved by -0.00289 -0.01472 -0.00005; energy -124500.433083
Cl1 -0.00021 -0.00058 0.00032
Cl2 -0.00007 -0.00115 -0.00035
Cl3 0.00037 0.00012 0.00047
Cl4 -0.00015 -0.00123 -0.00006
Cl5 -0.00001 -0.00031 0.00040
Cl6 0.00023 -0.00140 -0.00054
Cl7 -0.00014 0.00044 -0.00019
Cl8 0.00148 0.00444 0.00361
Cl9 0.01143 0.07445 -0.00708
Cl10 -0.00004 0.00054 0.00015
Cl11 -0.00736 -0.01303 0.00747
Cl12 0.00286 0.00346 -0.00119
Cl13 0.00021 -0.00706 -0.00493
Cl14 0.00012 -0.00060 -0.00045
Cl15 0.00003 -0.00084 -0.00028
Cl16 -0.00178 -0.00039 -0.00251
Cl17 -0.00047 -0.00046 -0.00087
Cl18 0.00003 -0.00044 0.00007
Cl19 0.00003 -0.00108 -0.00040
Cl20 0.00022 -0.00016 0.00016
Cl21 0.00011 -0.00068 -0.00050
Cl22 0.00006 -0.00009 0.00001
Cl23 -0.00011 -0.00059 -0.00027
Cl24 -0.00019 -0.00019 -0.00021
Cl25 -0.00364 -0.00196 -0.00226
Cl26 0.00011 0.00032 0.00016
Cl27 -0.00003 -0.00026 -0.00024
Cl28 -0.00046 -0.00674 -0.00421
Cl29 0.00027 0.00010 0.00000
Cl30 -0.00009 0.00032 0.00027
Cl31 0.00007 0.00012 0.00027
Cl32 0.00062 0.00002 0.00076
Cl33 -0.00020 -0.00009 -0.00005
Cl34 -0.00016 -0.00025 -0.00006
Cl35 0.00020 -0.00019 -0.00011
Cl36 -0.00087 -0.00227 0.00114
Mn1 0.00099 0.00221 0.00200
Mn2 0.01231 -0.02935 0.00443
Mn3 -0.00314 -0.00685 -0.00517
Mn4 -0.00069 0.00058 0.00189
Ni1 0.00045 0.00057 -0.00054
Ni2 -0.01237 -0.01655 0.00669
Ni3 -0.00052 -0.00014 -0.00052
Ni4 0.00029 0.00051 0.00010
Cu1 0.00000 0.00008 -0.00007
Cu2 -0.00019 -0.00042 -0.00021
Cu3 0.00041 0.00005 0.00052
Cu4 0.00012 -0.00009 -0.00014
Zn1 0.00021 -0.00003 -0.00017
Zn2 0.00085 0.00185 0.00205
Zn3 0.00001 0.00123 -0.00014
Zn4 -0.00011 0.00173 0.00050
Zn5 -0.00053 0.00277 0.00086
Zn6 -0.00057 -0.00044 -0.00059

Cl9 moved by 0.00150 0.00339 0.01454; energy -124500.433040
Cl1 -0.00031 -0.00019 0.00031
Cl2 0.00027 0.00060 -0.00073
Cl3 0.00036 0.00008 0.00080
Cl4 -0.00016 0.00047 0.00037
Cl5 -0.00009 0.00006 0.00071
Cl6 -0.00032 0.00060 -0.00095
Cl7 0.00000 0.00054 0.00077
Cl8 0.00558 -0.00587 0.00141
Cl9 -0.00871 -0.01055 -0.08010
Cl10 0.00003 0.00056 0.00067
Cl11 -0.00013 -0.00328 -0.00213
Cl12 -0.00800 0.00087 0.01486
Cl13 -0.00057 0.00577 0.00232
Cl14 -0.00015 0.00054 0.00068
Cl15 0.00022 0.00054 0.00003
Cl16 0.00122 0.00179 -0.00129
Cl17 0.00034 0.00101 0.00082
Cl18 0.00001 0.00030 0.00048
Cl19 0.00008 0.00045 0.00000
Cl20 0.00026 -0.00002 0.00050
Cl21 -0.00008 0.00063 -0.00013
Cl22 0.00001 0.00016 0.00008
Cl23 -0.00012 0.00021 -0.00051
Cl24 -0.00021 -0.00006 0.00020
Cl25 0.00230 0.00315 -0.00149
Cl26 0.00012 0.00051 0.00071
Cl27 0.00004 -0.00011 0.00026
Cl28 0.00013 0.00602 0.00145
Cl29 0.00028 0.00020 0.00051
Cl30 -0.00008 0.00035 0.00068
Cl31 0.00009 0.00007 0.00056
Cl32 0.00146 -0.00091 0.00195
Cl33 -0.00015 -0.00013 0.00008
Cl34 -0.00023 -0.00004 0.00048
Cl35 -0.00019 -0.00021 0.00235
Cl36 -0.00020 -0.00091 0.00002
Mn1 -0.00062 -0.00182 0.00203
Mn2 0.00322 -0.00484 0.00662
Mn3 0.01520 0.01193 0.03264
Mn4 0.00102 -0.00232 -0.00002
Ni1 0.00024 0.00004 -0.00084
Ni2 -0.01196 -0.00056 0.01943
Ni3 -0.00040 0.00039 -0.00064
Ni4 0.00008 0.00022 0.00057
Cu1 0.00001 -0.00025 -0.00119
Cu2 -0.00031 -0.00089 -0.00143
Cu3 0.00016 -0.00031 -0.00066
Cu4 0.00039 -0.00003 -0.00089
Zn1 0.00033 -0.00006 -0.00069
Zn2 -0.00029 -0.00137 -0.00116
Zn3 0.00005 -0.00056 -0.00084
Zn4 -0.00033 -0.00025 0.00066
Zn5 0.00064 -0.00212 0.00135
Zn6 -0.00053 -0.00039 -0.00170

Cl9 moved by -0.00150 -0.00339 -0.01454; energy -124500.433059
Cl1 -0.00025 -0.00035 -0.00002
Cl2 -0.00012 -0.00033 0.00045
Cl3 0.00028 0.00023 -0.00013
Cl4 -0.00013 -0.00055 -0.00015
Cl5 -0.00004 -0.00017 0.00005
Cl6 0.00019 -0.00047 0.00048
Cl7 -0.00020 0.00014 -0.00076
Cl8 -0.00561 0.00589 -0.00150
Cl9 0.00786 0.00938 0.07734
Cl10 -0.00009 0.00037 -0.00032
Cl11 0.00028 0.00337 0.00171
Cl12 0.00800 -0.00071 -0.01434
Cl13 0.00038 -0.00584 -0.00219
Cl14 0.00003 -0.00076 -0.00033
Cl15 0.00013 -0.00061 -0.00003
Cl16 -0.00122 -0.00194 0.00125
Cl17 -0.00031 -0.00113 -0.00064
Cl18 -0.00001 -0.00033 -0.00011
Cl19 0.00012 -0.00034 -0.00036
Cl20 0.00016 -0.00011 -0.00024
Cl21 0.00018 -0.00031 -0.00009
Cl22 0.00003 0.00025 -0.00015
Cl23 -0.00009 0.00000 0.00009
Cl24 -0.00015 -0.00030 -0.00057
Cl25 -0.00255 -0.00332 0.00133
Cl26 0.00020 -0.00004 -0.00002
Cl27 -0.00007 -0.00058 -0.00050
Cl28 -0.00013 -0.00602 -0.00201
Cl29 0.00028 -0.00009 -0.00025
Cl30 0.00005 -0.00015 0.00017
Cl31 0.00007 0.00008 -0.00004
Cl32 -0.00147 0.00094 -0.00256
Cl33 -0.00031 0.00010 -0.00043
Cl34 -0.00008 -0.00059 -0.00047
Cl35 0.00040 -0.00066 -0.00273
Cl36 0.00050 0.00079 -0.00079
Mn1 0.00029 0.00178 -0.00148
Mn2 -0.00307 0.00510 -0.00585
Mn3 -0.01376 -0.01101 -0.03033
Mn4 -0.00098 0.00240 -0.00044
Ni1 0.00041 0.00015 0.00000
Ni2 0.01148 0.00056 -0.01914
Ni3 -0.00052 -0.00055 0.00078
Ni4 -0.00034 -0.00047 0.00026
Cu1 0.00002 0.00055 0.00057
Cu2 -0.00010 0.00019 0.00043
Cu3 0.00083 0.00085 0.00142
Cu4 0.00008 0.00087 0.00086
Zn1 0.00006 -0.00010 0.00077
Zn2 0.00044 0.00157 0.00097
Zn3 -0.00011 0.00075 0.00000
Zn4 0.00016 0.00006 0.00001
Zn5 -0.00070 0.00170 -0.00043
Zn6 -0.00051 -0.00019 0.00043

Cl10 moved by 0.01500 -0.00001 0.00002; energy -124500.433194
Cl1 -0.00100 -0.00056 -0.00038
Cl2 0.00006 0.00015 -0.00009
Cl3 0.01703 0.00004 0.00067
Cl4 -0.00019 0.00000 0.00013
Cl5 -0.00037 0.00041 0.00019
Cl6 -0.00005 0.00006 -0.00025
Cl7 0.01743 -0.00494 -0.00225
Cl8 0.00002 -0.00002 -0.00033
Cl9 -0.00004 -0.00002 -0.00012
Cl10 -0.05983 0.00807 -0.01529
Cl11 0.00003 0.00003 -0.00017
Cl12 0.00095 -0.00045 0.00132
Cl13 -0.00011 -0.00011 0.00003
Cl14 -0.00012 -0.00004 0.00011
Cl15 0.00018 0.00003 0.00001
Cl16 0.00004 -0.00012 0.00005
Cl17 0.00013 0.00079 -0.00032
Cl18 0.00001 0.00019 0.00036
Cl19 0.00004 0.00006 -0.00008
Cl20 -0.00003 0.00858 -0.00235
Cl21 0.00013 0.00022 -0.00024
Cl22 0.00010 0.00015 0.00008
Cl23 -0.00010 0.00013 -0.00020
Cl24 0.00994 -0.00692 0.01328
Cl25 -0.00009 -0.00006 -0.00008
Cl26 -0.00117 0.00024 -0.00037
Cl27 -0.00214 0.00321 -0.00074
Cl28 -0.00003 0.00005 -0.00017
Cl29 0.00169 -0.00195 -0.00769
Cl30 -0.00024 -0.00010 0.00038
Cl31 0.00000 0.00035 0.00034
Cl32 -0.00002 -0.00003 -0.00028
Cl33 -0.00020 -0.00006 -0.00024
Cl34 -0.00017 -0.00038 -0.00009
Cl35 0.00014 -0.00023 -0.00006
Cl36 0.00020 -0.00009 -0.00033
Mn1 -0.00010 -0.00003 0.00029
Mn2 0.00010 -0.00001 0.00034
Mn3 0.00013 0.00006 0.00000
Mn4 -0.00004 0.00021 -0.00019
Ni1 -0.00001 0.00020 -0.00171
Ni2 -0.00007 -0.00010 -0.00006
Ni3 -0.00047 -0.00015 0.00009
Ni4 -0.00012 -0.00004 0.00035
Cu1 0.01307 0.00134 0.01565
Cu2 0.00009 0.00098 -0.00051
Cu3 0.00046 -0.00034 -0.00010
Cu4 0.00017 0.00047 0.00001
Zn1 0.00594 -0.00932 0.00218
Zn2 0.00010 -0.00004 -0.00014
Zn3 0.00002 0.00000 -0.00049
Zn4 0.00000 -0.00021 0.00027
Zn5 -0.00015 -0.00025 0.00040
Zn6 -0.00132 0.00054 -0.00125

Cl10 moved by -0.01500 0.00001 -0.00002; energy -124500.433190
Cl1 0.00046 0.00007 0.00071
Cl2 0.00010 0.00012 -0.00020
Cl3 -0.01638 0.00000 -0.00013
Cl4 -0.00011 -0.00009 0.00009
Cl5 0.00024 -0.00052 0.00060
Cl6 -0.00008 0.00005 -0.00023
Cl7 -0.01784 0.00594 0.00239
Cl8 -0.00016 0.00014 0.00023
Cl9 0.00001 -0.00006 -0.00024
Cl10 0.06069 -0.00652 0.01408
Cl11 0.00008 -0.00005 -0.00020
Cl12 -0.00076 0.00066 -0.00126
Cl13 -0.00007 -0.00004 0.00006
Cl14 0.00000 -0.00020 0.00025
Cl15 0.00018 -0.00010 -0.00002
Cl16 -0.00007 0.00002 -0.00006
Cl17 -0.00010 -0.00091 0.00052
Cl18 -0.00001 -0.00022 0.00001
Cl19 0.00015 0.00004 -0.00027
Cl20 0.00055 -0.00875 0.00265
Cl21 -0.00004 0.00011 0.00001
Cl22 -0.00007 0.00027 -0.00017
Cl23 -0.00010 0.00007 -0.00023
Cl24 -0.01031 0.00657 -0.01343
Cl25 -0.00011 -0.00011 -0.00014
Cl26 0.00147 0.00033 0.00119
Cl27 0.00214 -0.00409 0.00044
Cl28 0.00001 0.00005 -0.00038
Cl29 -0.00110 0.00212 0.00802
Cl30 0.00018 0.00039 0.00050
Cl31 0.00019 -0.00022 0.00017
Cl32 0.00010 0.00005 -0.00023
Cl33 -0.00023 -0.00003 -0.00014
Cl34 -0.00012 -0.00032 0.00005
Cl35 0.00005 -0.00062 -0.00021
Cl36 0.00012 -0.00007 -0.00042
Mn1 -0.00023 0.00000 0.00030
Mn2 0.00012 0.00008 0.00054
Mn3 -0.00006 -0.00016 0.00012
Mn4 0.00009 -0.00016 -0.00028
Ni1 0.00065 0.00003 0.00083
Ni2 -0.00006 0.00019 0.00028
Ni3 -0.00046 -0.00001 0.00007
Ni4 -0.00012 -0.00022 0.00050
Cu1 -0.01288 -0.00083 -0.01575
Cu2 -0.00053 -0.00168 -0.00052
Cu3 0.00053 0.00086 0.00088
Cu4 0.00026 0.00033 0.00000
Zn1 -0.00557 0.00871 -0.00209
Zn2 0.00005 0.00023 -0.00005
Zn3 -0.00008 0.00019 -0.00036
Zn4 -0.00017 0.00002 0.00041
Zn5 0.00011 -0.00018 0.00054
Zn6 -0.00072 -0.00148 0.00056

Cl10 moved by 0.00289 0.01472 0.00005; energy -124500.433063
Cl1 0.00122 0.01059 0.00701
Cl2 0.00012 0.00014 0.00008
Cl3 0.00072 0.00192 0.00225
Cl4 -0.00008 0.00081 0.00037
Cl5 0.00039 -0.00060 0.00013
Cl6 -0.00004 0.00001 0.00012
Cl7 0.00173 0.00137 0.00204
Cl8 -0.00012 -0.00017 0.00014
Cl9 -0.00001 -0.00011 -0.00005
Cl10 -0.00500 -0.07812 -0.00233
Cl11 0.00008 -0.00019 0.00016
Cl12 -0.00019 -0.00007 -0.00044
Cl13 -0.00017 0.00025 0.00004
Cl14 -0.00008 0.00055 0.00008
Cl15 0.00027 0.00135 0.00033
Cl16 -0.00001 -0.00002 -0.00002
Cl17 0.00089 0.00271 -0.00157
Cl18 0.00014 0.00126 0.00031
Cl19 0.00012 0.00004 -0.00014
Cl20 0.00824 0.01451 -0.00779
Cl21 0.00009 0.00003 0.00013
Cl22 0.00001 0.00045 -0.00018
Cl23 -0.00009 0.00016 -0.00015
Cl24 -0.00580 -0.00651 -0.01084
Cl25 -0.00006 -0.00016 0.00015
Cl26 0.00020 -0.00121 0.00026
Cl27 -0.00058 0.01334 0.00745
Cl28 -0.00002 -0.00006 0.00011
Cl29 -0.00085 -0.00276 -0.00049
Cl30 -0.00022 0.00031 0.00065
Cl31 -0.00019 0.00138 0.00045
Cl32 0.00002 0.00029 -0.00015
Cl33 -0.00026 0.00038 -0.00023
Cl34 -0.00013 0.00018 0.00015
Cl35 0.00027 0.00017 0.00028
Cl36 0.00015 0.00017 -0.00030
Mn1 -0.00009 0.00006 -0.00034
Mn2 0.00020 0.00028 -0.00017
Mn3 0.00013 0.00008 0.00047
Mn4 -0.00028 -0.00070 0.00012
Ni1 -0.00151 -0.00219 -0.00163
Ni2 0.00001 0.00043 -0.00004
Ni3 -0.00050 -0.00102 -0.00001
Ni4 -0.00025 -0.00041 0.00045
Cu1 0.00415 0.01391 0.01066
Cu2 0.00025 -0.00047 -0.00217
Cu3 -0.00017 -0.00103 -0.00196
Cu4 0.00018 -0.00048 -0.00035
Zn1 -0.00731 0.02553 -0.00116
Zn2 0.00004 -0.00184 -0.00023
Zn3 0.00095 -0.00302 -0.00017
Zn4 -0.00004 -0.00007 0.00026
Zn5 -0.00004 -0.00010 0.00001
Zn6 0.00352 0.00866 -0.00176

Cl10 moved by -0.00289 -0.01472 -0.00005; energy -124500.433041
Cl1 -0.00182 -0.01140 -0.00692
Cl2 0.00004 0.00013 -0.00037
Cl3 -0.00017 -0.00160 -0.00158
Cl4 -0.00022 -0.00089 -0.00014
Cl5 -0.00055 0.00053 0.00065
Cl6 -0.00009 0.00010 -0.00061
Cl7 -0.00188 -0.00077 -0.00204
Cl8 -0.00001 0.00029 -0.00024
Cl9 -0.00002 0.00004 -0.00031
Cl10 0.00403 0.08107 0.00135
Cl11 0.00002 0.00018 -0.00052
Cl12 0.00042 0.00025 0.00056
Cl13 -0.00001 -0.00040 0.00005
Cl14 -0.00005 -0.00078 0.00028
Cl15 0.00009 -0.00142 -0.00034
Cl16 -0.00002 -0.00009 0.00001
Cl17 -0.00081 -0.00273 0.00170
Cl18 -0.00014 -0.00129 0.00007
Cl19 0.00007 0.00007 -0.00021
Cl20 -0.00806 -0.01504 0.00833
Cl21 0.00000 0.00029 -0.00036
Cl22 0.00002 -0.00002 0.00009
Cl23 -0.00011 0.00005 -0.00028
Cl24 0.00539 0.00629 0.01046
Cl25 -0.00014 -0.00001 -0.00037
Cl26 0.00016 0.00174 0.00059
Cl27 0.00060 -0.01385 -0.00747
Cl28 0.00001 0.00016 -0.00067
Cl29 0.00145 0.00290 0.00064
Cl30 0.00016 -0.00002 0.00023
Cl31 0.00037 -0.00125 0.00006
Cl32 0.00006 -0.00027 -0.00035
Cl33 -0.00017 -0.00047 -0.00014
Cl34 -0.00016 -0.00089 -0.00020
Cl35 -0.00006 -0.00102 -0.00054
Cl36 0.00016 -0.00032 -0.00045
Mn1 -0.00024 -0.00009 0.00093
Mn2 0.00003 -0.00021 0.00105
Mn3 -0.00004 -0.00018 -0.00034
Mn4 0.00031 0.00077 -0.00059
Ni1 0.00219 0.00238 0.00077
Ni2 -0.00015 -0.00034 0.00025
Ni3 -0.00043 0.00086 0.00016
Ni4 0.00001 0.00015 0.00041
Cu1 -0.00384 -0.01333 -0.01074
Cu2 -0.00068 -0.00020 0.00117
Cu3 0.00114 0.00156 0.00271
Cu4 0.00025 0.00128 0.00037
Zn1 0.00881 -0.02774 0.00155
Zn2 0.00013 0.00202 0.00005
Zn3 -0.00103 0.00322 -0.00070
Zn4 -0.00013 -0.00012 0.00042
Zn5 -0.00001 -0.00033 0.00093
Zn6 -0.00486 -0.00925 0.00063

Cl10 moved by 0.00150 0.00339 0.01454; energy -124500.432951
Cl1 0.00058 0.00956 0.00379
Cl2 0.00012 0.00028 0.00041
Cl3 0.00012 0.00331 -0.00065
Cl4 -0.00020 0.00061 0.00009
Cl5 -0.00018 0.00003 -0.00072
Cl6 -0.00007 0.00031 0.00044
Cl7 0.00116 0.00200 -0.00152
Cl8 -0.00052 0.00003 0.00178
Cl9 -0.00004 -0.00003 0.00034
Cl10 -0.01943 -0.01707 -0.09047
Cl11 0.00004 0.00017 0.00038
Cl12 0.00140 -0.00100 0.00200
Cl13 -0.00007 -0.00011 0.00023
Cl14 -0.00009 0.00013 -0.00023
Cl15 0.00015 0.00071 0.00033
Cl16 0.00009 -0.00021 0.00041
Cl17 -0.00016 -0.00101 0.00036
Cl18 0.00023 0.00065 -0.00045
Cl19 0.00009 0.00007 0.00022
Cl20 -0.00021 -0.00293 -0.00197
Cl21 0.00000 0.00019 0.00066
Cl22 0.00009 0.00022 0.00029
Cl23 -0.00010 0.00015 0.00022
Cl24 0.01159 -0.01188 0.00718
Cl25 -0.00013 0.00013 0.00064
Cl26 0.00032 0.00017 -0.00199
Cl27 -0.00216 0.01332 0.00273
Cl28 -0.00002 0.00022 0.00037
Cl29 -0.00672 0.00110 0.01130
Cl30 -0.00010 0.00055 0.00068
Cl31 -0.00001 0.00077 0.00050
Cl32 0.00003 0.00018 0.00003
Cl33 -0.00021 0.00015 -0.00009
Cl34 -0.00021 -0.00002 0.00003
Cl35 0.00022 0.00004 0.00029
Cl36 0.00020 0.00003 -0.00002
Mn1 -0.00019 -0.00053 -0.00103
Mn2 -0.00004 -0.00041 -0.00108
Mn3 0.00011 0.00066 -0.00090
Mn4 0.00018 0.00041 -0.00015
Ni1 -0.00056 -0.00216 0.00143
Ni2 0.00025 -0.00005 -0.00104
Ni3 -0.00054 -0.00046 -0.00035
Ni4 -0.00007 -0.00016 -0.00012
Cu1 0.01904 0.01481 0.04995
Cu2 0.00099 -0.00170 -0.00011
Cu3 0.00007 -0.00088 -0.00100
Cu4 0.00023 -0.00024 -0.00028
Zn1 0.00327 -0.00653 0.00677
Zn2 -0.00028 -0.00032 0.00024
Zn3 0.00099 -0.00249 0.00071
Zn4 -0.00010 -0.00009 -0.00063
Zn5 0.00005 -0.00044 -0.00073
Zn6 -0.00924 -0.00026 0.01074

Cl10 moved by -0.00150 -0.00339 -0.01454; energy -124500.432964
Cl1 -0.00114 -0.01028 -0.00352
Cl2 0.00004 -0.00002 -0.00070
Cl3 0.00049 -0.00299 0.00140
Cl4 -0.00009 -0.00069 0.00015
Cl5 0.00005 -0.00015 0.00151
Cl6 -0.00006 -0.00021 -0.00092
Cl7 -0.00139 -0.00138 0.00148
Cl8 0.00042 0.00008 -0.00196
Cl9 0.00001 -0.00005 -0.00071
Cl10 0.01764 0.01635 0.08699
Cl11 0.00007 -0.00018 -0.00075
Cl12 -0.00124 0.00123 -0.00195
Cl13 -0.00011 -0.00004 -0.00014
Cl14 -0.00004 -0.00035 0.00059
Cl15 0.00021 -0.00077 -0.00034
Cl16 -0.00012 0.00011 -0.00043
Cl17 0.00019 0.00091 -0.00016
Cl18 -0.00023 -0.00068 0.00084
Cl19 0.00009 0.00003 -0.00058
Cl20 0.00067 0.00290 0.00220
Cl21 0.00009 0.00013 -0.00089
Cl22 -0.00007 0.00020 -0.00039
Cl23 -0.00010 0.00005 -0.00065
Cl24 -0.01181 0.01139 -0.00744
Cl25 -0.00007 -0.00031 -0.00087
Cl26 0.00006 0.00043 0.00282
Cl27 0.00211 -0.01387 -0.00298
Cl28 0.00001 -0.00012 -0.00093
Cl29 0.00712 -0.00094 -0.01078
Cl30 0.00004 -0.00027 0.00019
Cl31 0.00020 -0.00064 0.00001
Cl32 0.00005 -0.00016 -0.00053
Cl33 -0.00022 -0.00024 -0.00028
Cl34 -0.00008 -0.00069 -0.00007
Cl35 -0.00002 -0.00089 -0.00056
Cl36 0.00012 -0.00018 -0.00073
Mn1 -0.00014 0.00050 0.00162
Mn2 0.00027 0.00049 0.00197
Mn3 -0.00003 -0.00077 0.00104
Mn4 -0.00015 -0.00036 -0.00033
Ni1 0.00122 0.00234 -0.00233
Ni2 -0.00040 0.00014 0.00127
Ni3 -0.00038 0.00029 0.00052
Ni4 -0.00017 -0.00009 0.00098
Cu1 -0.01710 -0.01300 -0.04695
Cu2 -0.00142 0.00102 -0.00087
Cu3 0.00092 0.00139 0.00178
Cu4 0.00020 0.00104 0.00030
Zn1 -0.00295 0.00656 -0.00683
Zn2 0.00045 0.00049 -0.00043
Zn3 -0.00107 0.00269 -0.00158
Zn4 -0.00007 -0.00009 0.00132
Zn5 -0.00010 0.00002 0.00168
Zn6 0.00804 -0.00036 -0.01210

Cl11 moved by 0.01500 -0.00001 0.00002; energy -124500.433121
Cl1 0.00074 -0.00105 0.00182
Cl2 -0.00036 0.00074 0.00001
Cl3 0.00047 0.00012 -0.00016
Cl4 0.00002 0.00095 -0.00046
Cl5 0.00007 -0.00014 0.00047
Cl6 0.01250 -0.00186 -0.00088
Cl7 -0.00009 0.00034 -0.00003
Cl8 0.01631 -0.00102 -0.00005
Cl9 -0.00168 0.00773 -0.00203
Cl10 -0.00005 0.00050 0.00016
Cl11 -0.07016 0.00000 0.00133
Cl12 -0.00068 -0.00004 -0.00063
Cl13 -0.00009 -0.00003 0.00019
Cl14 -0.00003 -0.00011 0.00013
Cl15 0.00015 -0.00011 -0.00008
Cl16 -0.00041 -0.00110 -0.00024
Cl17 0.00001 -0.00011 0.00005
Cl18 -0.00007 -0.00010 0.00015
Cl19 0.00010 -0.00012 -0.00020
Cl20 0.00014 -0.00002 0.00019
Cl21 0.00048 0.00051 0.00009
Cl22 0.00002 0.00022 -0.00002
Cl23 -0.00015 0.00012 -0.00025
Cl24 -0.00016 -0.00018 -0.00023
Cl25 0.00840 -0.00512 0.00784
Cl26 0.00013 0.00028 0.00023
Cl27 -0.00003 -0.00032 -0.00010
Cl28 -0.00101 -0.00216 -0.00555
Cl29 0.00028 0.00007 0.00013
Cl30 0.00001 0.00011 0.00048
Cl31 0.00010 0.00005 0.00028
Cl32 -0.00001 -0.00006 -0.00027
Cl33 -0.00024 -0.00004 -0.00019
Cl34 -0.00016 -0.00032 0.00000
Cl35 0.00012 -0.00044 -0.00004
Cl36 0.00019 -0.00003 -0.00041
Mn1 0.00584 0.00287 0.00941
Mn2 0.01922 0.00612 -0.01245
Mn3 -0.00053 -0.00020 -0.00092
Mn4 0.00012 0.00032 -0.00002
Ni1 0.00050 0.00012 -0.00040
Ni2 0.01090 -0.00730 0.00332
Ni3 -0.00040 -0.00003 0.00011
Ni4 -0.00022 -0.00005 0.00040
Cu1 0.00004 0.00017 -0.00027
Cu2 -0.00025 -0.00038 -0.00050
Cu3 0.00053 0.00016 0.00035
Cu4 0.00023 0.00049 -0.00008
Zn1 0.00003 -0.00029 -0.00017
Zn2 0.00016 0.00009 -0.00012
Zn3 -0.00019 0.00042 -0.00035
Zn4 0.00003 -0.00024 0.00027
Zn5 -0.00038 0.00080 0.00024
Zn6 -0.00046 -0.00031 -0.00058

Cl11 moved by -0.01500 0.00001 -0.00002; energy -124500.433126
Cl1 -0.00129 0.00049 -0.00148
Cl2 0.00051 -0.00044 -0.00028
Cl3 0.00017 0.00020 0.00084
Cl4 -0.00031 -0.00104 0.00069
Cl5 -0.00019 0.00002 0.00030
Cl6 -0.01260 0.00177 0.00026
Cl7 -0.00011 0.00034 0.00004
Cl8 -0.01651 0.00141 0.00007
Cl9 0.00157 -0.00782 0.00167
Cl10 0.00000 0.00043 0.00020
Cl11 0.06893 -0.00109 -0.00001
Cl12 0.00089 0.00015 0.00070
Cl13 -0.00010 -0.00013 -0.00009
Cl14 -0.00009 -0.00012 0.00022
Cl15 0.00020 0.00005 0.00008
Cl16 0.00040 0.00099 0.00023
Cl17 0.00003 0.00000 0.00015
Cl18 0.00007 0.00008 0.00022
Cl19 0.00010 0.00023 -0.00015
Cl20 0.00028 -0.00011 0.00008
Cl21 -0.00038 -0.00019 -0.00031
Cl22 0.00002 0.00019 -0.00006
Cl23 -0.00006 0.00007 -0.00019
Cl24 -0.00021 -0.00018 -0.00013
Cl25 -0.00863 0.00504 -0.00818
Cl26 0.00019 0.00020 0.00046
Cl27 -0.00001 -0.00037 -0.00013
Cl28 0.00094 0.00226 0.00500
Cl29 0.00028 0.00005 0.00013
Cl30 -0.00005 0.00009 0.00037
Cl31 0.00007 0.00010 0.00024
Cl32 0.00005 0.00005 -0.00027
Cl33 -0.00022 0.00000 -0.00016
Cl34 -0.00015 -0.00031 0.00002
Cl35 0.00006 -0.00042 -0.00025
Cl36 0.00012 -0.00010 -0.00036
Mn1 -0.00619 -0.00307 -0.00919
Mn2 -0.01729 -0.00547 0.01214
Mn3 0.00062 0.00007 0.00106
Mn4 -0.00008 -0.00025 -0.00046
Ni1 0.00016 0.00007 -0.00045
Ni2 -0.01122 0.00795 -0.00320
Ni3 -0.00051 -0.00011 0.00002
Ni4 -0.00002 -0.00020 0.00044
Cu1 -0.00001 0.00013 -0.00036
Cu2 -0.00016 -0.00033 -0.00050
Cu3 0.00045 0.00037 0.00040
Cu4 0.00024 0.00034 0.00005
Zn1 0.00035 0.00012 0.00023
Zn2 0.00001 0.00010 -0.00006
Zn3 0.00012 -0.00022 -0.00050
Zn4 -0.00021 0.00006 0.00040
Zn5 0.00035 -0.00122 0.00073
Zn6 -0.00058 -0.00026 -0.00070

Cl11 moved by 0.00289 0.01472 0.00005; energy -124500.433082
Cl1 -0.00088 -0.00023 -0.00093
Cl2 -0.00048 0.00643 0.00439
Cl3 0.00028 -0.00011 0.00037
Cl4 0.00094 0.00274 -0.00182
Cl5 -0.00015 0.00002 0.00017
Cl6 0.00327 0.00106 0.00208
Cl7 -0.00006 0.00027 0.00029
Cl8 -0.00032 0.00083 0.00192
Cl9 0.00583 0.01329 -0.00737
Cl10 0.00000 0.00028 0.00039
Cl11 -0.01241 -0.07435 0.00662
Cl12 0.00072 0.01010 0.00588
Cl13 0.00000 0.00131 0.00032
Cl14 0.00001 0.00113 0.00040
Cl15 0.00020 0.00080 0.00000
Cl16 -0.00113 0.00137 0.00029
Cl17 -0.00001 0.00086 0.00054
Cl18 -0.00011 0.00030 0.00013
Cl19 -0.00008 0.00052 0.00043
Cl20 0.00027 -0.00018 0.00011
Cl21 0.00060 0.00064 0.00086
Cl22 -0.00002 0.00062 0.00008
Cl23 -0.00012 0.00102 0.00012
Cl24 -0.00016 -0.00027 -0.00005
Cl25 -0.00252 -0.00409 -0.00461
Cl26 0.00020 0.00017 0.00052
Cl27 -0.00001 -0.00036 -0.00002
Cl28 -0.00225 -0.00273 0.00118
Cl29 0.00030 -0.00006 0.00035
Cl30 0.00001 0.00002 0.00044
Cl31 0.00008 0.00018 0.00025
Cl32 -0.00005 0.00020 -0.00038
Cl33 -0.00026 0.00022 -0.00015
Cl34 -0.00015 -0.00028 0.00004
Cl35 0.00001 -0.00040 -0.00032
Cl36 0.00016 0.00107 -0.00022
Mn1 0.00280 0.00712 0.00616
Mn2 0.01365 0.01141 -0.00642
Mn3 -0.00106 -0.00240 -0.00164
Mn4 0.00050 -0.00320 -0.00085
Ni1 0.00036 0.00022 0.00018
Ni2 -0.00725 0.03058 -0.00426
Ni3 -0.00057 -0.00056 0.00018
Ni4 -0.00022 -0.00111 0.00012
Cu1 0.00001 0.00017 -0.00069
Cu2 -0.00022 -0.00030 -0.00075
Cu3 0.00053 0.00038 0.00038
Cu4 0.00025 0.00040 0.00013
Zn1 0.00033 0.00048 0.00019
Zn2 0.00012 -0.00188 -0.00029
Zn3 -0.00045 -0.00082 0.00002
Zn4 -0.00079 -0.00191 -0.00173
Zn5 0.00069 -0.00102 -0.00205
Zn6 -0.00042 0.00005 -0.00098

Cl11 moved by -0.00289 -0.01472 -0.00005; energy -124500.433093
Cl1 0.00031 -0.00030 0.00122
Cl2 0.00064 -0.00630 -0.00480
Cl3 0.00036 0.00043 0.00030
Cl4 -0.00128 -0.00293 0.00213
Cl5 0.00002 -0.00013 0.00060
Cl6 -0.00350 -0.00093 -0.00260
Cl7 -0.00014 0.00041 -0.00029
Cl8 0.00028 -0.00077 -0.00202
Cl9 -0.00574 -0.01303 0.00678
Cl10 -0.00007 0.00065 -0.00004
Cl11 0.01338 0.07203 -0.00598
Cl12 -0.00051 -0.00969 -0.00563
Cl13 -0.00018 -0.00148 -0.00022
Cl14 -0.00013 -0.00136 -0.00004
Cl15 0.00016 -0.00086 0.00000
Cl16 0.00107 -0.00151 -0.00029
Cl17 0.00005 -0.00098 -0.00035
Cl18 0.00011 -0.00033 0.00024
Cl19 0.00028 -0.00041 -0.00080
Cl20 0.00015 0.00005 0.00017
Cl21 -0.00051 -0.00031 -0.00108
Cl22 0.00005 -0.00021 -0.00016
Cl23 -0.00009 -0.00082 -0.00055
Cl24 -0.00022 -0.00007 -0.00031
Cl25 0.00236 0.00387 0.00444
Cl26 0.00012 0.00031 0.00018
Cl27 -0.00002 -0.00034 -0.00022
Cl28 0.00222 0.00287 -0.00166
Cl29 0.00026 0.00018 -0.00009
Cl30 -0.00005 0.00020 0.00042
Cl31 0.00009 -0.00004 0.00027
Cl32 0.00010 -0.00021 -0.00015
Cl33 -0.00020 -0.00027 -0.00021
Cl34 -0.00016 -0.00036 -0.00004
Cl35 0.00018 -0.00046 0.00004
Cl36 0.00015 -0.00122 -0.00055
Mn1 -0.00330 -0.00722 -0.00596
Mn2 -0.01309 -0.01145 0.00709
Mn3 0.00114 0.00234 0.00176
Mn4 -0.00045 0.00327 0.00038
Ni1 0.00029 -0.00004 -0.00104
Ni2 0.00601 -0.02827 0.00406
Ni3 -0.00035 0.00041 -0.00004
Ni4 -0.00003 0.00087 0.00073
Cu1 0.00002 0.00014 0.00006
Cu2 -0.00019 -0.00040 -0.00025
Cu3 0.00045 0.00014 0.00038
Cu4 0.00021 0.00043 -0.00015
Zn1 0.00006 -0.00064 -0.00013
Zn2 0.00003 0.00209 0.00010
Zn3 0.00040 0.00101 -0.00087
Zn4 0.00063 0.00173 0.00243
Zn5 -0.00074 0.00056 0.00301
Zn6 -0.00061 -0.00063 -0.00031

Cl11 moved by 0.00150 0.00339 0.01454; energy -124500.433047
Cl1 0.00123 -0.00162 0.00245
Cl2 -0.00061 0.00522 0.00165
Cl3 -0.00017 0.00031 0.00248
Cl4 -0.00044 -0.00116 0.00059
Cl5 0.00016 -0.00020 0.00091
Cl6 0.00246 0.00193 -0.00131
Cl7 -0.00006 0.00061 0.00058
Cl8 -0.00118 0.00303 -0.00137
Cl9 -0.00010 -0.00380 -0.00200
Cl10 -0.00001 0.00076 0.00071
Cl11 -0.00556 -0.00998 -0.07867
Cl12 0.00003 0.00955 0.00292
Cl13 0.00006 0.00042 -0.00051
Cl14 -0.00014 0.00022 0.00041
Cl15 0.00012 0.00014 -0.00035
Cl16 -0.00051 0.00056 -0.00167
Cl17 -0.00007 0.00048 0.00018
Cl18 -0.00002 -0.00012 0.00034
Cl19 0.00008 0.00080 0.00028
Cl20 0.00025 0.00001 0.00063
Cl21 0.00041 0.00124 0.00051
Cl22 0.00002 0.00053 0.00022
Cl23 -0.00010 0.00065 -0.00019
Cl24 -0.00035 0.00012 0.00045
Cl25 0.00795 -0.00851 0.00437
Cl26 0.00023 0.00037 0.00090
Cl27 -0.00002 -0.00021 0.00018
Cl28 -0.00583 0.00174 0.01002
Cl29 0.00026 0.00022 0.00057
Cl30 0.00004 0.00008 0.00074
Cl31 0.00011 0.00008 0.00053
Cl32 -0.00003 0.00010 -0.00017
Cl33 -0.00028 0.00012 0.00004
Cl34 -0.00015 -0.00023 0.00029
Cl35 0.00015 -0.00048 0.00021
Cl36 0.00014 0.00045 -0.00020
Mn1 0.01165 0.01230 0.03157
Mn2 -0.01456 -0.00128 0.01604
Mn3 -0.00046 -0.00209 0.00183
Mn4 0.00071 -0.00207 0.00046
Ni1 0.00040 0.00063 -0.00125
Ni2 0.00398 -0.00462 0.01178
Ni3 -0.00049 -0.00017 -0.00029
Ni4 -0.00005 -0.00076 0.00014
Cu1 -0.00005 -0.00038 -0.00127
Cu2 -0.00024 -0.00060 -0.00128
Cu3 0.00046 0.00019 -0.00031
Cu4 0.00031 0.00047 -0.00050
Zn1 0.00046 -0.00041 -0.00134
Zn2 -0.00018 -0.00003 0.00017
Zn3 0.00010 0.00069 -0.00041
Zn4 -0.00043 -0.00164 -0.00055
Zn5 0.00105 -0.00275 0.00056
Zn6 -0.00073 -0.00092 -0.00210

Cl11 moved by -0.00150 -0.00339 -0.01454; energy -124500.433040
Cl1 -0.00175 0.00104 -0.00210
Cl2 0.00077 -0.00503 -0.00196
Cl3 0.00078 0.00001 -0.00172
Cl4 0.00015 0.00106 -0.00036
Cl5 -0.00029 0.00008 -0.00013
Cl6 -0.00263 -0.00180 0.00085
Cl7 -0.00013 0.00007 -0.00057
Cl8 0.00109 -0.00292 0.00120
Cl9 0.00003 0.00365 0.00168
Cl10 -0.00005 0.00018 -0.00036
Cl11 0.00663 0.01102 0.08057
Cl12 0.00018 -0.00920 -0.00280
Cl13 -0.00024 -0.00059 0.00060
Cl14 0.00002 -0.00045 -0.00005
Cl15 0.00023 -0.00020 0.00035
Cl16 0.00049 -0.00068 0.00166
Cl17 0.00010 -0.00060 0.00002
Cl18 0.00002 0.00009 0.00003
Cl19 0.00012 -0.00070 -0.00064
Cl20 0.00017 -0.00014 -0.00036
Cl21 -0.00031 -0.00091 -0.00072
Cl22 0.00001 -0.00013 -0.00030
Cl23 -0.00012 -0.00045 -0.00024
Cl24 -0.00001 -0.00047 -0.00081
Cl25 -0.00830 0.00849 -0.00466
Cl26 0.00009 0.00010 -0.00021
Cl27 -0.00002 -0.00048 -0.00041
Cl28 0.00598 -0.00166 -0.01084
Cl29 0.00030 -0.00010 -0.00031
Cl30 -0.00008 0.00012 0.00010
Cl31 0.00006 0.00007 0.00000
Cl32 0.00007 -0.00012 -0.00037
Cl33 -0.00018 -0.00015 -0.00039
Cl34 -0.00016 -0.00040 -0.00027
Cl35 0.00003 -0.00038 -0.00049
Cl36 0.00016 -0.00059 -0.00056
Mn1 -0.01322 -0.01347 -0.03328
Mn2 0.01506 0.00143 -0.01509
Mn3 0.00054 0.00201 -0.00167
Mn4 -0.00066 0.00213 -0.00092
Ni1 0.00025 -0.00043 0.00039
Ni2 -0.00411 0.00462 -0.01144
Ni3 -0.00042 0.00002 0.00042
Ni4 -0.00020 0.00052 0.00069
Cu1 0.00008 0.00068 0.00064
Cu2 -0.00017 -0.00011 0.00028
Cu3 0.00052 0.00033 0.00106
Cu4 0.00015 0.00036 0.00046
Zn1 -0.00006 0.00024 0.00140
Zn2 0.00034 0.00023 -0.00035
Zn3 -0.00016 -0.00049 -0.00043
Zn4 0.00026 0.00146 0.00123
Zn5 -0.00110 0.00232 0.00036
Zn6 -0.00031 0.00033 0.00081

Cl12 moved by 0.01500 -0.00001 0.00002; energy -124500.433128
Cl1 -0.00031 -0.00029 0.00007
Cl2 0.00011 0.00022 -0.00019
Cl3 0.00054 0.00117 -0.00025
Cl4 -0.00015 0.00009 0.00027
Cl5 -0.00005 -0.00002 0.00036
Cl6 -0.00007 0.00011 -0.00025
Cl7 -0.00010 0.00020 -0.00056
Cl8 0.01624 0.00016 0.00049
Cl9 -0.00173 -0.00246 -0.00767
Cl10 0.00084 -0.00002 0.00159
Cl11 -0.00074 0.00081 -0.00035
Cl12 -0.06929 -0.00056 0.00177
Cl13 -0.00106 0.00559 -0.00084
Cl14 -0.00049 -0.00049 -0.00023
Cl15 0.00059 -0.00039 -0.00021
Cl16 0.00846 -0.00419 0.00843
Cl17 0.01251 0.00107 0.00122
Cl18 -0.00004 0.00001 0.00012
Cl19 0.00009 0.00003 -0.00019
Cl20 0.00017 -0.00012 0.00012
Cl21 0.00005 0.00022 -0.00007
Cl22 0.00005 0.00021 0.00002
Cl23 -0.00014 0.00006 -0.00021
Cl24 -0.00008 -0.00026 -0.00012
Cl25 -0.00042 0.00069 0.00064
Cl26 0.00020 0.00028 0.00036
Cl27 -0.00008 -0.00028 -0.00012
Cl28 -0.00001 -0.00004 -0.00025
Cl29 0.00024 0.00009 0.00018
Cl30 -0.00002 0.00009 0.00045
Cl31 0.00007 0.00011 0.00028
Cl32 -0.00001 0.00001 -0.00026
Cl33 -0.00024 0.00001 -0.00017
Cl34 -0.00014 -0.00032 0.00000
Cl35 0.00009 -0.00040 -0.00021
Cl36 0.00025 -0.00012 -0.00023
Mn1 -0.00004 -0.00039 0.00019
Mn2 -0.00041 0.00095 0.00011
Mn3 0.01894 0.00767 -0.01173
Mn4 0.00612 -0.00982 0.00213
Ni1 0.00040 0.00002 -0.00047
Ni2 0.01048 0.00067 0.00714
Ni3 -0.00045 -0.00020 0.00003
Ni4 -0.00011 -0.00010 0.00031
Cu1 -0.00006 -0.00011 -0.00048
Cu2 -0.00013 -0.00033 -0.00049
Cu3 0.00051 0.00023 0.00036
Cu4 0.00020 0.00041 -0.00003
Zn1 0.00005 0.00019 0.00013
Zn2 -0.00031 -0.00021 -0.00107
Zn3 0.00005 0.00021 -0.00033
Zn4 -0.00004 -0.00004 0.00036
Zn5 -0.00014 -0.00018 0.00045
Zn6 -0.00038 -0.00022 -0.00061

Cl12 moved by -0.01500 0.00001 -0.00002; energy -124500.433131
Cl1 -0.00026 -0.00025 0.00023
Cl2 0.00005 0.00004 -0.00010
Cl3 0.00011 -0.00086 0.00093
Cl4 -0.00014 -0.00019 -0.00004
Cl5 -0.00008 -0.00009 0.00041
Cl6 -0.00005 0.00000 -0.00024
Cl7 -0.00010 0.00048 0.00056
Cl8 -0.01642 -0.00030 -0.00076
Cl9 0.00162 0.00240 0.00732
Cl10 -0.00087 0.00094 -0.00120
Cl11 0.00084 -0.00075 0.00000
Cl12 0.06817 -0.00015 0.00013
Cl13 0.00081 -0.00575 0.00094
Cl14 0.00035 0.00024 0.00056
Cl15 -0.00023 0.00032 0.00021
Cl16 -0.00852 0.00414 -0.00856
Cl17 -0.01246 -0.00097 -0.00093
Cl18 0.00005 -0.00003 0.00025
Cl19 0.00011 0.00008 -0.00017
Cl20 0.00025 -0.00001 0.00015
Cl21 0.00005 0.00010 -0.00015
Cl22 -0.00002 0.00020 -0.00010
Cl23 -0.00007 0.00014 -0.00022
Cl24 -0.00028 -0.00010 -0.00024
Cl25 0.00024 -0.00084 -0.00087
Cl26 0.00013 0.00020 0.00033
Cl27 0.00004 -0.00041 -0.00011
Cl28 0.00000 0.00014 -0.00030
Cl29 0.00032 0.00003 0.00009
Cl30 -0.00002 0.00011 0.00039
Cl31 0.00009 0.00004 0.00024
Cl32 0.00005 -0.00003 -0.00028
Cl33 -0.00021 -0.00005 -0.00019
Cl34 -0.00017 -0.00031 0.00001
Cl35 0.00010 -0.00046 -0.00007
Cl36 0.00005 -0.00002 -0.00053
Mn1 -0.00029 0.00036 0.00039
Mn2 0.00065 -0.00088 0.00080
Mn3 -0.01717 -0.00706 0.01073
Mn4 -0.00608 0.01028 -0.00265
Ni1 0.00025 0.00016 -0.00038
Ni2 -0.01082 -0.00080 -0.00745
Ni3 -0.00047 0.00005 0.00011
Ni4 -0.00014 -0.00015 0.00053
Cu1 0.00009 0.00041 -0.00014
Cu2 -0.00027 -0.00037 -0.00051
Cu3 0.00046 0.00029 0.00039
Cu4 0.00027 0.00042 0.00000
Zn1 0.00033 -0.00035 -0.00006
Zn2 0.00048 0.00037 0.00090
Zn3 -0.00012 -0.00002 -0.00052
Zn4 -0.00013 -0.00014 0.00031
Zn5 0.00009 -0.00024 0.00049
Zn6 -0.00066 -0.00036 -0.00066

Cl12 moved by 0.00289 0.01472 0.00005; energy -124500.433067
Cl1 -0.00029 0.00044 0.00015
Cl2 0.00014 0.00127 -0.00010
Cl3 0.00140 0.00294 -0.00156
Cl4 -0.00005 0.00129 0.00038
Cl5 -0.00002 0.00115 0.00060
Cl6 0.00001 0.00099 0.00006
Cl7 -0.00021 0.00004 0.00012
Cl8 0.00600 0.00133 0.00272
Cl9 -0.00238 -0.00348 0.00019
Cl10 -0.00041 0.00033 -0.00062
Cl11 -0.00020 0.00994 0.00686
Cl12 -0.01294 -0.07638 0.00840
Cl13 0.00545 0.01017 -0.00481
Cl14 0.00067 0.00604 0.00384
Cl15 -0.00014 0.00140 0.00033
Cl16 -0.00330 -0.00388 -0.00571
Cl17 0.00070 0.00141 0.00213
Cl18 -0.00003 0.00085 0.00053
Cl19 0.00006 0.00028 -0.00019
Cl20 0.00011 0.00027 0.00012
Cl21 0.00004 0.00069 0.00011
Cl22 0.00001 0.00029 -0.00006
Cl23 -0.00015 0.00042 -0.00037
Cl24 -0.00021 -0.00010 -0.00033
Cl25 0.00058 -0.00020 0.00147
Cl26 0.00017 0.00019 0.00045
Cl27 0.00006 -0.00053 0.00005
Cl28 -0.00015 0.00059 0.00036
Cl29 0.00031 0.00003 0.00019
Cl30 -0.00001 0.00004 0.00060
Cl31 0.00008 0.00004 0.00039
Cl32 0.00003 -0.00005 -0.00022
Cl33 -0.00024 -0.00002 -0.00016
Cl34 -0.00011 -0.00038 0.00022
Cl35 0.00014 -0.00050 0.00010
Cl36 0.00010 0.00000 -0.00047
Mn1 -0.00088 -0.00203 -0.00186
Mn2 0.00075 -0.00063 -0.00194
Mn3 0.01482 0.01305 -0.00735
Mn4 -0.01062 0.03158 -0.00384
Ni1 0.00039 -0.00151 -0.00067
Ni2 0.00181 0.01007 0.00209
Ni3 -0.00040 0.00006 -0.00002
Ni4 -0.00014 -0.00015 0.00058
Cu1 0.00012 0.00063 -0.00020
Cu2 -0.00014 -0.00020 -0.00071
Cu3 0.00046 0.00028 0.00002
Cu4 0.00026 0.00047 -0.00032
Zn1 -0.00022 -0.00088 0.00048
Zn2 -0.00118 -0.00251 -0.00184
Zn3 0.00050 -0.00288 -0.00092
Zn4 -0.00016 -0.00068 0.00051
Zn5 -0.00014 -0.00141 0.00020
Zn6 -0.00044 -0.00018 0.00001

Cl12 moved by -0.00289 -0.01472 -0.00005; energy -124500.433071
Cl1 -0.00027 -0.00098 0.00014
Cl2 0.00002 -0.00101 -0.00019
Cl3 -0.00081 -0.00272 0.00232
Cl4 -0.00024 -0.00138 -0.00015
Cl5 -0.00011 -0.00127 0.00017
Cl6 -0.00014 -0.00088 -0.00054
Cl7 0.00002 0.00064 -0.00012
Cl8 -0.00625 -0.00121 -0.00287
Cl9 0.00231 0.00345 -0.00043
Cl10 0.00035 0.00062 0.00096
Cl11 0.00030 -0.01019 -0.00745
Cl12 0.01399 0.07486 -0.00720
Cl13 -0.00550 -0.01009 0.00476
Cl14 -0.00079 -0.00614 -0.00341
Cl15 0.00050 -0.00148 -0.00033
Cl16 0.00330 0.00370 0.00576
Cl17 -0.00060 -0.00153 -0.00192
Cl18 0.00003 -0.00088 -0.00017
Cl19 0.00014 -0.00018 -0.00017
Cl20 0.00032 -0.00040 0.00015
Cl21 0.00005 -0.00038 -0.00033
Cl22 0.00002 0.00012 -0.00002
Cl23 -0.00006 -0.00022 -0.00006
Cl24 -0.00016 -0.00025 -0.00003
Cl25 -0.00079 0.00007 -0.00170
Cl26 0.00015 0.00029 0.00025
Cl27 -0.00009 -0.00016 -0.00029
Cl28 0.00014 -0.00048 -0.00091
Cl29 0.00025 0.00009 0.00008
Cl30 -0.00003 0.00017 0.00025
Cl31 0.00009 0.00011 0.00014
Cl32 0.00002 0.00004 -0.00032
Cl33 -0.00022 -0.00002 -0.00020
Cl34 -0.00020 -0.00025 -0.00020
Cl35 0.00005 -0.00036 -0.00038
Cl36 0.00020 -0.00014 -0.00029
Mn1 0.00056 0.00200 0.00247
Mn2 -0.00052 0.00066 0.00283
Mn3 -0.01428 -0.01318 0.00721
Mn4 0.00961 -0.02956 0.00308
Ni1 0.00026 0.00170 -0.00018
Ni2 -0.00220 -0.01018 -0.00235
Ni3 -0.00051 -0.00021 0.00015
Ni4 -0.00010 -0.00010 0.00026
Cu1 -0.00009 -0.00033 -0.00043
Cu2 -0.00027 -0.00051 -0.00029
Cu3 0.00051 0.00024 0.00073
Cu4 0.00021 0.00036 0.00028
Zn1 0.00062 0.00071 -0.00041
Zn2 0.00132 0.00271 0.00165
Zn3 -0.00056 0.00307 0.00008
Zn4 -0.00001 0.00050 0.00017
Zn5 0.00010 0.00098 0.00074
Zn6 -0.00060 -0.00040 -0.00129

Cl12 moved by 0.00150 0.00339 0.01454; energy -124500.433076
Cl1 -0.00032 -0.00015 -0.00020
Cl2 0.00006 0.00067 0.00005
Cl3 -0.00005 -0.00093 0.00075
Cl4 0.00006 0.00044 -0.00046
Cl5 -0.00010 0.00041 0.00059
Cl6 -0.00006 0.00072 -0.00020
Cl7 -0.00034 0.00061 0.00303
Cl8 0.00394 0.00217 -0.00132
Cl9 -0.00632 0.00127 0.01391
Cl10 0.00120 -0.00035 0.00211
Cl11 -0.00068 0.00809 0.00301
Cl12 -0.00538 -0.00892 -0.07509
Cl13 0.00003 -0.00215 -0.00233
Cl14 0.00023 0.00560 0.00175
Cl15 -0.00011 0.00054 -0.00071
Cl16 0.00736 -0.00709 0.00425
Cl17 0.00037 0.00276 -0.00088
Cl18 0.00001 0.00054 0.00020
Cl19 0.00007 0.00017 0.00015
Cl20 0.00018 -0.00012 0.00026
Cl21 0.00003 0.00054 0.00026
Cl22 0.00006 0.00027 0.00032
Cl23 -0.00013 0.00017 -0.00004
Cl24 -0.00005 -0.00027 0.00020
Cl25 0.00077 0.00134 0.00058
Cl26 0.00007 0.00053 0.00085
Cl27 -0.00006 -0.00010 0.00018
Cl28 -0.00004 0.00080 0.00027
Cl29 0.00032 0.00003 0.00051
Cl30 0.00003 0.00037 0.00086
Cl31 0.00008 0.00023 0.00063
Cl32 0.00009 0.00013 0.00017
Cl33 -0.00027 0.00009 0.00015
Cl34 -0.00020 -0.00001 0.00039
Cl35 0.00019 -0.00023 0.00061
Cl36 0.00021 -0.00016 0.00009
Mn1 -0.00047 -0.00180 -0.00084
Mn2 0.00098 -0.00244 0.00052
Mn3 -0.01359 -0.00181 0.01416
Mn4 0.00247 -0.00430 0.00568
Ni1 0.00006 -0.00010 -0.00014
Ni2 0.00949 0.00872 0.03046
Ni3 -0.00044 -0.00019 -0.00084
Ni4 0.00000 -0.00010 -0.00019
Cu1 0.00022 -0.00028 -0.00125
Cu2 -0.00059 -0.00102 -0.00165
Cu3 0.00038 -0.00031 -0.00060
Cu4 0.00022 -0.00003 -0.00095
Zn1 0.00038 0.00036 0.00011
Zn2 -0.00037 -0.00206 0.00176
Zn3 0.00063 -0.00188 0.00043
Zn4 -0.00015 -0.00017 -0.00018
Zn5 0.00003 -0.00093 0.00003
Zn6 -0.00047 0.00035 -0.00145

Cl12 moved by -0.00150 -0.00339 -0.01454; energy -124500.433059
Cl1 -0.00024 -0.00040 0.00049
Cl2 0.00009 -0.00041 -0.00033
Cl3 0.00069 0.00122 -0.00007
Cl4 -0.00035 -0.00053 0.00068
Cl5 -0.00003 -0.00052 0.00018
Cl6 -0.00007 -0.00061 -0.00028
Cl7 0.00011 0.00008 -0.00291
Cl8 -0.00409 -0.00203 0.00127
Cl9 0.00645 -0.00135 -0.01467
Cl10 -0.00122 0.00125 -0.00172
Cl11 0.00080 -0.00822 -0.00342
Cl12 0.00670 0.01039 0.07795
Cl13 -0.00024 0.00192 0.00245
Cl14 -0.00036 -0.00574 -0.00139
Cl15 0.00046 -0.00062 0.00069
Cl16 -0.00751 0.00709 -0.00432
Cl17 -0.00031 -0.00286 0.00102
Cl18 -0.00001 -0.00057 0.00016
Cl19 0.00013 -0.00006 -0.00050
Cl20 0.00024 -0.00002 0.00002
Cl21 0.00006 -0.00022 -0.00048
Cl22 -0.00003 0.00015 -0.00040
Cl23 -0.00008 0.00003 -0.00039
Cl24 -0.00032 -0.00007 -0.00056
Cl25 -0.00098 -0.00151 -0.00078
Cl26 0.00025 -0.00004 -0.00013
Cl27 0.00003 -0.00061 -0.00042
Cl28 0.00003 -0.00070 -0.00082
Cl29 0.00023 0.00010 -0.00024
Cl30 -0.00008 -0.00014 0.00000
Cl31 0.00009 -0.00009 -0.00011
Cl32 -0.00003 -0.00013 -0.00069
Cl33 -0.00018 -0.00014 -0.00050
Cl34 -0.00011 -0.00064 -0.00039
Cl35 0.00000 -0.00063 -0.00088
Cl36 0.00010 0.00002 -0.00084
Mn1 0.00014 0.00176 0.00142
Mn2 -0.00075 0.00249 0.00034
Mn3 0.01384 0.00179 -0.01392
Mn4 -0.00236 0.00415 -0.00605
Ni1 0.00059 0.00030 -0.00071
Ni2 -0.01101 -0.00975 -0.03294
Ni3 -0.00048 0.00003 0.00098
Ni4 -0.00025 -0.00015 0.00102
Cu1 -0.00017 0.00057 0.00061
Cu2 0.00017 0.00030 0.00063
Cu3 0.00059 0.00083 0.00135
Cu4 0.00024 0.00085 0.00093
Zn1 0.00001 -0.00051 -0.00005
Zn2 0.00053 0.00226 -0.00190
Zn3 -0.00068 0.00208 -0.00126
Zn4 -0.00002 -0.00001 0.00084
Zn5 -0.00007 0.00050 0.00090
Zn6 -0.00057 -0.00091 0.00015

Cl13 moved by 0.01500 -0.00001 0.00002; energy -124500.433161
Cl1 -0.00037 -0.00020 0.00020
Cl2 0.00050 0.00166 -0.00124
Cl3 0.00033 0.00023 0.00035
Cl4 -0.00079 0.00121 0.00064
Cl5 -0.00009 -0.00028 0.00040
Cl6 -0.00008 0.00006 -0.00033
Cl7 -0.00005 0.00031 0.00016
Cl8 0.00027 -0.00032 -0.00028
Cl9 -0.00047 -0.00023 -0.00056
Cl10 -0.00006 0.00038 0.00020
Cl11 0.00006 0.00008 -0.00005
Cl12 -0.00080 0.00585 -0.00106
Cl13 -0.06417 0.00174 0.00078
Cl14 -0.00131 -0.00247 -0.00631
Cl15 0.01747 -0.00021 0.00003
Cl16 0.01245 0.00081 0.00105
Cl17 0.00962 -0.00603 0.00923
Cl18 -0.00022 -0.00010 -0.00022
Cl19 0.00022 -0.00004 -0.00012
Cl20 0.00021 -0.00010 0.00018
Cl21 -0.00002 0.00008 -0.00014
Cl22 -0.00003 0.00023 0.00001
Cl23 0.00086 -0.00050 0.00139
Cl24 -0.00020 -0.00019 -0.00018
Cl25 -0.00011 -0.00001 -0.00013
Cl26 0.00016 0.00028 0.00038
Cl27 0.00003 -0.00035 -0.00004
Cl28 0.00002 0.00013 -0.00032
Cl29 0.00029 0.00006 0.00020
Cl30 -0.00004 0.00019 0.00047
Cl31 0.00009 0.00009 0.00026
Cl32 0.00002 0.00004 -0.00024
Cl33 -0.00019 -0.00003 -0.00019
Cl34 -0.00018 -0.00029 -0.00011
Cl35 0.00012 -0.00041 -0.00014
Cl36 0.00024 -0.00012 -0.00061
Mn1 -0.00008 -0.00012 0.00028
Mn2 0.00020 0.00011 0.00057
Mn3 0.00649 -0.01038 0.00286
Mn4 0.01559 0.00681 -0.01015
Ni1 0.00037 0.00009 -0.00062
Ni2 -0.00039 -0.00013 -0.00078
Ni3 -0.00042 -0.00010 0.00008
Ni4 -0.00024 -0.00032 0.00024
Cu1 0.00002 0.00022 -0.00046
Cu2 -0.00017 -0.00051 -0.00059
Cu3 0.00043 0.00019 0.00034
Cu4 0.00023 0.00038 0.00001
Zn1 0.00008 0.00006 -0.00004
Zn2 0.00512 0.00109 0.00562
Zn3 -0.00038 0.00112 -0.00132
Zn4 0.00012 0.00003 0.00037
Zn5 -0.00025 0.00011 0.00059
Zn6 -0.00046 -0.00019 -0.00066

Cl13 moved by -0.01500 0.00001 -0.00002; energy -124500.433156
Cl1 -0.00020 -0.00034 0.00009
Cl2 -0.00036 -0.00138 0.00095
Cl3 0.00031 0.00008 0.00033
Cl4 0.00051 -0.00137 -0.00044
Cl5 -0.00004 0.00016 0.00038
Cl6 -0.00004 0.00004 -0.00015
Cl7 -0.00017 0.00036 -0.00019
Cl8 -0.00040 0.00045 0.00019
Cl9 0.00045 0.00019 0.00023
Cl10 -0.00002 0.00053 0.00011
Cl11 0.00005 -0.00010 -0.00032
Cl12 0.00107 -0.00566 0.00116
Cl13 0.06540 -0.00099 -0.00236
Cl14 0.00128 0.00223 0.00664
Cl15 -0.01707 0.00039 0.00012
Cl16 -0.01250 -0.00113 -0.00115
Cl17 -0.00955 0.00583 -0.00889
Cl18 0.00022 0.00006 0.00060
Cl19 -0.00003 0.00014 -0.00023
Cl20 0.00021 -0.00004 0.00010
Cl21 0.00011 0.00025 -0.00009
Cl22 0.00006 0.00019 -0.00011
Cl23 -0.00108 0.00072 -0.00187
Cl24 -0.00020 -0.00011 -0.00017
Cl25 -0.00009 -0.00016 -0.00010
Cl26 0.00016 0.00025 0.00037
Cl27 -0.00004 -0.00041 -0.00022
Cl28 -0.00003 -0.00003 -0.00024
Cl29 0.00024 0.00010 0.00007
Cl30 -0.00001 0.00010 0.00041
Cl31 0.00010 0.00003 0.00025
Cl32 0.00006 -0.00002 -0.00026
Cl33 -0.00024 -0.00006 -0.00019
Cl34 -0.00011 -0.00041 0.00007
Cl35 0.00009 -0.00045 -0.00013
Cl36 0.00007 -0.00003 -0.00014
Mn1 -0.00025 0.00009 0.00030
Mn2 0.00003 -0.00004 0.00031
Mn3 -0.00640 0.00989 -0.00269
Mn4 -0.01720 -0.00743 0.01077
Ni1 0.00029 0.00010 -0.00023
Ni2 0.00024 0.00025 0.00098
Ni3 -0.00051 -0.00005 0.00007
Ni4 0.00000 0.00007 0.00062
Cu1 0.00004 0.00010 -0.00020
Cu2 -0.00025 -0.00019 -0.00042
Cu3 0.00055 0.00034 0.00043
Cu4 0.00020 0.00043 0.00000
Zn1 0.00030 -0.00021 0.00009
Zn2 -0.00488 -0.00070 -0.00536
Zn3 0.00029 -0.00093 0.00043
Zn4 -0.00030 -0.00021 0.00030
Zn5 0.00021 -0.00054 0.00035
Zn6 -0.00056 -0.00038 -0.00064

Cl13 moved by 0.00289 0.01472 0.00005; energy -124500.433097
Cl1 -0.00036 0.00059 0.00056
Cl2 0.00185 0.00368 -0.00310
Cl3 0.00034 0.00143 0.00066
Cl4 -0.00112 0.01086 0.00765
Cl5 -0.00028 0.00031 0.00107
Cl6 -0.00005 0.00092 -0.00030
Cl7 -0.00018 0.00041 -0.00012
Cl8 -0.00035 0.00153 0.00015
Cl9 0.00090 0.00671 0.00388
Cl10 -0.00008 0.00077 0.00005
Cl11 0.00010 0.00140 0.00002
Cl12 0.00543 0.01012 -0.00483
Cl13 -0.01164 -0.07181 0.00962
Cl14 -0.00279 -0.00372 0.00179
Cl15 0.00666 0.00122 0.00286
Cl16 0.00058 0.00148 0.00196
Cl17 -0.00266 -0.00443 -0.00481
Cl18 -0.00006 -0.00046 0.00033
Cl19 0.00008 0.00001 -0.00040
Cl20 0.00027 0.00040 0.00045
Cl21 -0.00009 0.00047 -0.00015
Cl22 0.00007 0.00012 -0.00001
Cl23 -0.00043 -0.00010 -0.00096
Cl24 -0.00027 0.00015 -0.00014
Cl25 -0.00004 0.00086 0.00034
Cl26 0.00016 0.00032 0.00042
Cl27 0.00001 -0.00044 -0.00012
Cl28 0.00003 0.00130 -0.00008
Cl29 0.00025 0.00024 0.00013
Cl30 -0.00003 0.00015 0.00055
Cl31 0.00011 -0.00004 0.00045
Cl32 0.00008 -0.00009 -0.00005
Cl33 -0.00022 -0.00015 -0.00009
Cl34 -0.00010 -0.00042 0.00018
Cl35 0.00014 -0.00046 0.00014
Cl36 0.00015 -0.00035 -0.00025
Mn1 -0.00012 -0.00206 0.00014
Mn2 0.00060 -0.00313 -0.00012
Mn3 -0.00930 0.02908 -0.00319
Mn4 0.01347 0.01324 -0.00676
Ni1 -0.00083 -0.00106 -0.00288
Ni2 -0.00125 -0.00240 -0.00129
Ni3 -0.00036 0.00015 -0.00025
Ni4 0.00000 0.00036 0.00049
Cu1 0.00005 0.00010 -0.00022
Cu2 -0.00018 -0.00025 -0.00053
Cu3 0.00048 0.00028 0.00012
Cu4 0.00019 0.00040 -0.00039
Zn1 0.00013 -0.00133 -0.00045
Zn2 0.00062 0.00575 -0.00033
Zn3 0.00126 -0.00031 -0.00360
Zn4 0.00003 0.00018 0.00102
Zn5 -0.00059 -0.00096 0.00105
Zn6 -0.00064 -0.00102 -0.00068

Cl13 moved by -0.00289 -0.01472 -0.00005; energy -124500.433091
Cl1 -0.00021 -0.00114 -0.00027
Cl2 -0.00163 -0.00330 0.00271
Cl3 0.00030 -0.00111 0.00003
Cl4 0.00081 -0.01070 -0.00724
Cl5 0.00014 -0.00043 -0.00028
Cl6 -0.00007 -0.00081 -0.00018
Cl7 -0.00004 0.00027 0.00010
Cl8 0.00021 -0.00139 -0.00025
Cl9 -0.00094 -0.00694 -0.00434
Cl10 0.00000 0.00014 0.00026
Cl11 0.00001 -0.00141 -0.00039
Cl12 -0.00535 -0.01017 0.00509
Cl13 0.01069 0.07343 -0.01047
Cl14 0.00272 0.00345 -0.00154
Cl15 -0.00616 -0.00130 -0.00284
Cl16 -0.00067 -0.00158 -0.00198
Cl17 0.00266 0.00440 0.00497
Cl18 0.00006 0.00041 0.00003
Cl19 0.00011 0.00009 0.00005
Cl20 0.00015 -0.00053 -0.00017
Cl21 0.00018 -0.00015 -0.00007
Cl22 -0.00004 0.00030 -0.00008
Cl23 0.00024 0.00029 0.00054
Cl24 -0.00013 -0.00044 -0.00021
Cl25 -0.00016 -0.00103 -0.00056
Cl26 0.00015 0.00021 0.00032
Cl27 -0.00002 -0.00033 -0.00014
Cl28 -0.00004 -0.00119 -0.00048
Cl29 0.00028 -0.00008 0.00013
Cl30 -0.00003 0.00014 0.00033
Cl31 0.00008 0.00016 0.00006
Cl32 0.00000 0.00011 -0.00044
Cl33 -0.00021 0.00006 -0.00029
Cl34 -0.00019 -0.00028 -0.00023
Cl35 0.00006 -0.00040 -0.00042
Cl36 0.00017 0.00019 -0.00049
Mn1 -0.00020 0.00202 0.00045
Mn2 -0.00038 0.00320 0.00100
Mn3 0.01043 -0.03111 0.00361
Mn4 -0.01388 -0.01314 0.00655
Ni1 0.00147 0.00127 0.00200
Ni2 0.00113 0.00248 0.00151
Ni3 -0.00057 -0.00031 0.00041
Ni4 -0.00024 -0.00061 0.00036
Cu1 0.00001 0.00022 -0.00044
Cu2 -0.00024 -0.00046 -0.00047
Cu3 0.00050 0.00024 0.00065
Cu4 0.00024 0.00041 0.00041
Zn1 0.00025 0.00117 0.00049
Zn2 -0.00027 -0.00548 0.00054
Zn3 -0.00132 0.00055 0.00273
Zn4 -0.00020 -0.00036 -0.00034
Zn5 0.00053 0.00053 -0.00011
Zn6 -0.00039 0.00044 -0.00063

Cl13 moved by 0.00150 0.00339 0.01454; energy -124500.433102
Cl1 -0.00034 0.00018 0.00021
Cl2 -0.00064 -0.00156 0.00071
Cl3 0.00032 0.00082 0.00064
Cl4 -0.00116 0.00930 0.00396
Cl5 -0.00013 0.00075 0.00094
Cl6 -0.00015 0.00022 -0.00065
Cl7 0.00000 0.00023 0.00050
Cl8 -0.00028 0.00071 -0.00079
Cl9 0.00051 0.00637 0.00181
Cl10 -0.00006 0.00052 0.00032
Cl11 0.00020 0.00056 -0.00074
Cl12 0.00044 -0.00176 -0.00240
Cl13 -0.00510 -0.00745 -0.07283
Cl14 -0.00877 0.00136 0.01544
Cl15 0.00470 0.00231 -0.00106
Cl16 0.00026 0.00276 -0.00103
Cl17 0.00949 -0.00948 0.00516
Cl18 -0.00041 0.00018 -0.00046
Cl19 0.00031 -0.00005 0.00040
Cl20 0.00024 0.00024 0.00051
Cl21 0.00000 -0.00002 0.00009
Cl22 0.00001 0.00032 0.00050
Cl23 0.00143 -0.00105 0.00230
Cl24 -0.00026 0.00002 0.00012
Cl25 -0.00008 0.00043 -0.00004
Cl26 0.00015 0.00037 0.00068
Cl27 0.00005 -0.00038 0.00022
Cl28 -0.00010 0.00030 -0.00004
Cl29 0.00031 0.00011 0.00049
Cl30 -0.00003 0.00030 0.00078
Cl31 0.00009 0.00027 0.00071
Cl32 0.00007 0.00034 0.00023
Cl33 -0.00035 0.00027 0.00037
Cl34 -0.00006 -0.00020 0.00067
Cl35 0.00012 -0.00014 0.00044
Cl36 -0.00009 -0.00001 0.00111
Mn1 -0.00044 -0.00010 0.00055
Mn2 0.00077 -0.00199 0.00113
Mn3 0.00291 -0.00495 0.00669
Mn4 -0.01436 -0.00175 0.01496
Ni1 -0.00040 -0.00090 -0.00164
Ni2 -0.00066 -0.00210 0.00180
Ni3 -0.00064 -0.00070 -0.00119
Ni4 0.00014 -0.00059 -0.00084
Cu1 0.00013 0.00025 -0.00087
Cu2 -0.00025 -0.00044 -0.00131
Cu3 0.00047 -0.00007 -0.00049
Cu4 0.00011 -0.00023 -0.00106
Zn1 0.00033 -0.00088 -0.00041
Zn2 0.00979 0.00926 0.02563
Zn3 0.00180 -0.00267 -0.00056
Zn4 0.00001 0.00058 -0.00083
Zn5 0.00022 0.00054 0.00038
Zn6 -0.00061 -0.00040 -0.00123

Cl13 moved by -0.00150 -0.00339 -0.01454; energy -124500.433115
Cl1 -0.00023 -0.00073 0.00008
Cl2 0.00080 0.00185 -0.00100
Cl3 0.00032 -0.00051 0.00004
Cl4 0.00084 -0.00920 -0.00368
Cl5 0.00000 -0.00086 -0.00016
Cl6 0.00002 -0.00011 0.00017
Cl7 -0.00021 0.00044 -0.00052
Cl8 0.00015 -0.00058 0.00070
Cl9 -0.00053 -0.00655 -0.00219
Cl10 -0.00001 0.00039 -0.00001
Cl11 -0.00009 -0.00057 0.00039
Cl12 -0.00020 0.00203 0.00248
Cl13 0.00405 0.00619 0.07053
Cl14 0.00838 -0.00160 -0.01464
Cl15 -0.00427 -0.00238 0.00101
Cl16 -0.00031 -0.00287 0.00107
Cl17 -0.00927 0.00918 -0.00488
Cl18 0.00038 -0.00025 0.00078
Cl19 -0.00013 0.00016 -0.00075
Cl20 0.00018 -0.00037 -0.00023
Cl21 0.00009 0.00035 -0.00031
Cl22 0.00002 0.00010 -0.00060
Cl23 -0.00169 0.00130 -0.00280
Cl24 -0.00014 -0.00032 -0.00048
Cl25 -0.00011 -0.00060 -0.00018
Cl26 0.00016 0.00016 0.00006
Cl27 -0.00007 -0.00039 -0.00048
Cl28 0.00009 -0.00020 -0.00052
Cl29 0.00022 0.00005 -0.00023
Cl30 -0.00003 -0.00001 0.00010
Cl31 0.00009 -0.00015 -0.00020
Cl32 0.00001 -0.00032 -0.00073
Cl33 -0.00007 -0.00036 -0.00075
Cl34 -0.00023 -0.00051 -0.00071
Cl35 0.00008 -0.00072 -0.00071
Cl36 0.00042 -0.00015 -0.00191
Mn1 0.00012 0.00006 0.00003
Mn2 -0.00055 0.00205 -0.00027
Mn3 -0.00290 0.00504 -0.00667
Mn4 0.01419 0.00174 -0.01552
Ni1 0.00104 0.00111 0.00078
Ni2 0.00053 0.00218 -0.00162
Ni3 -0.00028 0.00055 0.00136
Ni4 -0.00038 0.00034 0.00170
Cu1 -0.00007 0.00008 0.00021
Cu2 -0.00017 -0.00026 0.00031
Cu3 0.00052 0.00060 0.00126
Cu4 0.00032 0.00103 0.00108
Zn1 0.00005 0.00072 0.00047
Zn2 -0.00839 -0.00806 -0.02360
Zn3 -0.00185 0.00287 -0.00027
Zn4 -0.00019 -0.00077 0.00151
Zn5 -0.00027 -0.00099 0.00055
Zn6 -0.00042 -0.00017 -0.00006

Cl14 moved by 0.01500 -0.00001 0.00002; energy -124500.433174
Cl1 -0.00056 0.00015 -0.00011
Cl2 0.00021 0.00007 0.00009
Cl3 0.00029 0.00023 0.00061
Cl4 -0.00196 0.00913 -0.00241
Cl5 -0.00086 -0.00137 -0.00058
Cl6 -0.00013 -0.00008 -0.00026
Cl7 -0.00002 0.00132 -0.00035
Cl8 -0.00005 -0.00003 -0.00019
Cl9 -0.00004 -0.00022 -0.00023
Cl10 -0.00010 0.00045 0.00013
Cl11 0.00008 0.00006 -0.00028
Cl12 -0.00031 0.00093 0.00021
Cl13 -0.00143 -0.00260 -0.00807
Cl14 -0.06282 -0.00074 -0.00276
Cl15 0.00831 -0.00433 0.00938
Cl16 0.00043 0.00043 0.00020
Cl17 0.01739 -0.00432 -0.00201
Cl18 0.01964 0.00218 0.00160
Cl19 0.00007 0.00007 -0.00017
Cl20 0.00017 -0.00006 0.00017
Cl21 0.00010 0.00013 -0.00007
Cl22 0.00001 0.00022 -0.00004
Cl23 -0.00015 0.00015 -0.00022
Cl24 -0.00016 -0.00023 -0.00017
Cl25 -0.00010 -0.00009 -0.00013
Cl26 0.00019 0.00028 0.00041
Cl27 0.00077 -0.00110 0.00095
Cl28 -0.00002 -0.00001 -0.00031
Cl29 0.00020 0.00008 0.00012
Cl30 -0.00006 0.00021 0.00047
Cl31 0.00003 0.00010 0.00018
Cl32 0.00001 -0.00002 -0.00027
Cl33 -0.00016 -0.00009 -0.00021
Cl34 -0.00014 -0.00048 -0.00130
Cl35 0.00016 -0.00039 -0.00015
Cl36 0.00018 -0.00003 -0.00044
Mn1 -0.00011 0.00013 0.00040
Mn2 0.00001 0.00020 0.00055
Mn3 -0.00025 0.00100 0.00014
Mn4 0.00686 0.00221 0.01011
Ni1 0.00023 0.00018 -0.00161
Ni2 0.00002 -0.00014 0.00012
Ni3 -0.00045 -0.00008 0.00011
Ni4 -0.00018 -0.00013 0.00046
Cu1 0.00000 0.00033 -0.00029
Cu2 -0.00013 -0.00042 -0.00053
Cu3 0.00046 0.00007 0.00029
Cu4 0.00034 0.00051 0.00010
Zn1 0.00012 0.00021 -0.00009
Zn2 0.00839 0.00295 -0.00595
Zn3 0.00605 -0.00624 0.00254
Zn4 -0.00010 -0.00023 0.00028
Zn5 0.00002 -0.00015 0.00034
Zn6 -0.00043 -0.00041 -0.00079

Cl14 moved by -0.01500 0.00001 -0.00002; energy -124500.433183
Cl1 0.00000 -0.00070 0.00039
Cl2 -0.00005 0.00020 -0.00037
Cl3 0.00035 0.00008 0.00008
Cl4 0.00155 -0.00922 0.00264
Cl5 0.00072 0.00119 0.00132
Cl6 0.00000 0.00018 -0.00022
Cl7 -0.00019 -0.00064 0.00032
Cl8 -0.00008 0.00014 0.00008
Cl9 0.00001 0.00014 -0.00013
Cl10 0.00002 0.00046 0.00017
Cl11 0.00003 -0.00007 -0.00008
Cl12 0.00052 -0.00071 -0.00009
Cl13 0.00116 0.00245 0.00815
Cl14 0.06135 -0.00042 0.00474
Cl15 -0.00805 0.00433 -0.00954
Cl16 -0.00045 -0.00053 -0.00021
Cl17 -0.01723 0.00391 0.00205
Cl18 -0.01958 -0.00192 -0.00106
Cl19 0.00012 0.00004 -0.00018
Cl20 0.00025 -0.00007 0.00011
Cl21 -0.00001 0.00020 -0.00015
Cl22 0.00002 0.00020 -0.00005
Cl23 -0.00005 0.00005 -0.00021
Cl24 -0.00024 -0.00007 -0.00018
Cl25 -0.00010 -0.00008 -0.00009
Cl26 0.00013 0.00025 0.00034
Cl27 -0.00076 0.00031 -0.00118
Cl28 0.00000 0.00011 -0.00024
Cl29 0.00033 0.00008 0.00015
Cl30 0.00000 0.00007 0.00042
Cl31 0.00016 0.00002 0.00033
Cl32 0.00006 0.00004 -0.00023
Cl33 -0.00027 0.00000 -0.00016
Cl34 -0.00014 -0.00023 0.00126
Cl35 0.00004 -0.00046 -0.00012
Cl36 0.00014 -0.00012 -0.00030
Mn1 -0.00022 -0.00016 0.00019
Mn2 0.00022 -0.00013 0.00034
Mn3 0.00035 -0.00109 0.00002
Mn4 -0.00688 -0.00235 -0.01101
Ni1 0.00045 -0.00002 0.00077
Ni2 -0.00016 0.00024 0.00009
Ni3 -0.00048 -0.00008 0.00004
Ni4 -0.00007 -0.00013 0.00040
Cu1 0.00006 0.00000 -0.00036
Cu2 -0.00028 -0.00028 -0.00048
Cu3 0.00052 0.00045 0.00047
Cu4 0.00009 0.00030 -0.00009
Zn1 0.00025 -0.00036 0.00015
Zn2 -0.00669 -0.00220 0.00473
Zn3 -0.00622 0.00702 -0.00345
Zn4 -0.00007 0.00004 0.00039
Zn5 -0.00006 -0.00028 0.00059
Zn6 -0.00059 -0.00016 -0.00051

Cl14 moved by 0.00289 0.01472 0.00005; energy -124500.433082
Cl1 0.00004 -0.00039 0.00018
Cl2 -0.00001 0.00013 -0.00033
Cl3 0.00050 0.00159 0.00063
Cl4 0.00846 0.01748 -0.00932
Cl5 0.00094 0.01205 0.00771
Cl6 -0.00016 0.00035 -0.00050
Cl7 0.00060 0.00335 -0.00181
Cl8 -0.00002 0.00088 0.00020
Cl9 -0.00011 0.00043 0.00036
Cl10 0.00003 0.00110 0.00023
Cl11 0.00006 0.00125 -0.00016
Cl12 -0.00033 0.00635 0.00437
Cl13 -0.00269 -0.00367 0.00106
Cl14 -0.01188 -0.07426 0.00546
Cl15 -0.00383 -0.00430 -0.00532
Cl16 0.00041 0.00045 0.00100
Cl17 0.00273 0.00077 0.00245
Cl18 0.00240 0.00216 0.00264
Cl19 0.00013 0.00004 -0.00014
Cl20 0.00029 0.00087 0.00052
Cl21 0.00003 0.00025 -0.00015
Cl22 0.00003 0.00017 0.00013
Cl23 -0.00008 -0.00003 -0.00014
Cl24 -0.00020 0.00133 0.00014
Cl25 -0.00004 0.00044 0.00013
Cl26 0.00020 0.00037 0.00032
Cl27 -0.00050 -0.00011 -0.00097
Cl28 -0.00006 0.00032 -0.00029
Cl29 0.00015 0.00051 0.00005
Cl30 -0.00003 0.00013 0.00045
Cl31 0.00017 -0.00025 0.00046
Cl32 0.00002 -0.00007 -0.00010
Cl33 -0.00019 -0.00023 0.00001
Cl34 -0.00024 -0.00074 -0.00041
Cl35 0.00015 -0.00053 -0.00006
Cl36 0.00018 -0.00021 -0.00018
Mn1 -0.00025 -0.00067 0.00057
Mn2 -0.00002 -0.00116 0.00022
Mn3 0.00064 -0.00084 -0.00236
Mn4 0.00320 0.00696 0.00514
Ni1 -0.00160 -0.00228 -0.00208
Ni2 -0.00073 -0.00148 -0.00175
Ni3 -0.00042 0.00007 -0.00031
Ni4 -0.00008 -0.00003 0.00012
Cu1 -0.00015 -0.00068 -0.00007
Cu2 -0.00015 -0.00027 0.00017
Cu3 0.00045 0.00072 0.00054
Cu4 0.00034 0.00078 -0.00008
Zn1 0.00120 -0.00360 0.00000
Zn2 0.01026 0.01218 -0.00517
Zn3 -0.00926 0.02505 -0.00356
Zn4 -0.00003 0.00009 0.00027
Zn5 -0.00004 -0.00022 0.00073
Zn6 -0.00051 -0.00256 -0.00098

Cl14 moved by -0.00289 -0.01472 -0.00005; energy -124500.433096
Cl1 -0.00059 -0.00021 0.00010
Cl2 0.00017 0.00014 0.00006
Cl3 0.00014 -0.00129 0.00005
Cl4 -0.00851 -0.01713 0.00924
Cl5 -0.00106 -0.01188 -0.00672
Cl6 0.00003 -0.00025 0.00002
Cl7 -0.00085 -0.00279 0.00186
Cl8 -0.00011 -0.00076 -0.00030
Cl9 0.00009 -0.00050 -0.00073
Cl10 -0.00011 -0.00019 0.00008
Cl11 0.00005 -0.00126 -0.00021
Cl12 0.00054 -0.00629 -0.00438
Cl13 0.00247 0.00356 -0.00085
Cl14 0.01242 0.07187 -0.00409
Cl15 0.00421 0.00418 0.00534
Cl16 -0.00043 -0.00054 -0.00100
Cl17 -0.00281 -0.00082 -0.00227
Cl18 -0.00229 -0.00221 -0.00225
Cl19 0.00006 0.00007 -0.00021
Cl20 0.00013 -0.00101 -0.00025
Cl21 0.00007 0.00007 -0.00007
Cl22 0.00000 0.00025 -0.00022
Cl23 -0.00012 0.00023 -0.00029
Cl24 -0.00020 -0.00164 -0.00049
Cl25 -0.00016 -0.00061 -0.00035
Cl26 0.00012 0.00016 0.00042
Cl27 0.00048 -0.00065 0.00072
Cl28 0.00005 -0.00022 -0.00026
Cl29 0.00038 -0.00035 0.00022
Cl30 -0.00002 0.00016 0.00043
Cl31 0.00002 0.00038 0.00005
Cl32 0.00006 0.00009 -0.00040
Cl33 -0.00023 0.00015 -0.00038
Cl34 -0.00004 0.00004 0.00035
Cl35 0.00005 -0.00032 -0.00021
Cl36 0.00013 0.00006 -0.00057
Mn1 -0.00008 0.00065 0.00002
Mn2 0.00024 0.00123 0.00067
Mn3 -0.00057 0.00071 0.00250
Mn4 -0.00334 -0.00696 -0.00601
Ni1 0.00223 0.00250 0.00122
Ni2 0.00061 0.00157 0.00198
Ni3 -0.00051 -0.00023 0.00046
Ni4 -0.00016 -0.00023 0.00073
Cu1 0.00022 0.00100 -0.00059
Cu2 -0.00028 -0.00043 -0.00118
Cu3 0.00053 -0.00020 0.00022
Cu4 0.00009 0.00002 0.00009
Zn1 -0.00081 0.00345 0.00008
Zn2 -0.00969 -0.01203 0.00471
Zn3 0.00807 -0.02308 0.00235
Zn4 -0.00014 -0.00028 0.00040
Zn5 -0.00001 -0.00021 0.00020
Zn6 -0.00053 0.00201 -0.00032

Cl14 moved by 0.00150 0.00339 0.01454; energy -124500.433038
Cl1 -0.00042 -0.00019 -0.00094
Cl2 0.00009 -0.00003 0.00045
Cl3 0.00057 0.00067 -0.00035
Cl4 -0.00062 -0.00429 -0.00209
Cl5 0.00046 0.01030 0.00404
Cl6 -0.00011 0.00008 -0.00007
Cl7 -0.00028 -0.00057 0.00020
Cl8 -0.00005 0.00064 -0.00007
Cl9 -0.00003 0.00068 0.00030
Cl10 -0.00010 0.00052 -0.00021
Cl11 0.00001 0.00051 0.00000
Cl12 -0.00040 0.00521 0.00181
Cl13 -0.00695 0.00177 0.01463
Cl14 -0.00937 -0.01077 -0.07971
Cl15 0.00809 -0.00657 0.00352
Cl16 0.00030 0.00102 0.00067
Cl17 0.00155 0.00198 -0.00125
Cl18 0.00079 0.00324 -0.00097
Cl19 0.00011 0.00016 0.00035
Cl20 0.00015 0.00050 0.00008
Cl21 0.00009 0.00014 0.00031
Cl22 0.00003 0.00040 0.00046
Cl23 -0.00005 0.00010 0.00038
Cl24 -0.00025 0.00058 0.00007
Cl25 -0.00005 0.00025 0.00028
Cl26 0.00019 0.00028 0.00064
Cl27 0.00086 -0.00141 0.00099
Cl28 -0.00004 0.00009 0.00011
Cl29 0.00029 0.00014 0.00030
Cl30 0.00001 0.00009 0.00065
Cl31 0.00004 0.00014 0.00052
Cl32 0.00010 0.00032 0.00021
Cl33 -0.00036 0.00025 0.00025
Cl34 -0.00090 -0.00043 0.00401
Cl35 0.00003 -0.00024 0.00048
Cl36 0.00015 0.00008 0.00033
Mn1 -0.00022 -0.00003 -0.00025
Mn2 0.00017 -0.00061 0.00003
Mn3 0.00110 -0.00284 0.00038
Mn4 0.01325 0.01229 0.03131
Ni1 -0.00043 -0.00191 0.00165
Ni2 -0.00041 -0.00125 -0.00073
Ni3 -0.00049 -0.00060 -0.00100
Ni4 -0.00006 -0.00058 -0.00068
Cu1 0.00028 0.00039 -0.00009
Cu2 -0.00027 0.00012 -0.00092
Cu3 0.00072 0.00022 -0.00027
Cu4 -0.00010 -0.00014 -0.00105
Zn1 0.00122 -0.00250 0.00120
Zn2 -0.01158 -0.00058 0.01442
Zn3 0.00363 -0.00680 0.00731
Zn4 -0.00010 -0.00014 -0.00093
Zn5 0.00013 -0.00002 -0.00038
Zn6 -0.00075 -0.00067 -0.00038

Cl14 moved by -0.00150 -0.00339 -0.01454; energy -124500.433021
Cl1 -0.00015 -0.00036 0.00121
Cl2 0.00007 0.00030 -0.00073
Cl3 0.00008 -0.00037 0.00102
Cl4 0.00027 0.00408 0.00239
Cl5 -0.00060 -0.01025 -0.00324
Cl6 -0.00001 0.00002 -0.00040
Cl7 0.00007 0.00123 -0.00023
Cl8 -0.00008 -0.00052 -0.00003
Cl9 0.00000 -0.00075 -0.00066
Cl10 0.00002 0.00039 0.00052
Cl11 0.00009 -0.00053 -0.00036
Cl12 0.00061 -0.00509 -0.00173
Cl13 0.00696 -0.00194 -0.01494
Cl14 0.01022 0.01159 0.08236
Cl15 -0.00784 0.00662 -0.00357
Cl16 -0.00032 -0.00111 -0.00067
Cl17 -0.00155 -0.00205 0.00148
Cl18 -0.00076 -0.00329 0.00127
Cl19 0.00008 -0.00005 -0.00070
Cl20 0.00027 -0.00065 0.00019
Cl21 0.00000 0.00018 -0.00053
Cl22 0.00000 0.00002 -0.00055
Cl23 -0.00015 0.00011 -0.00081
Cl24 -0.00015 -0.00088 -0.00043
Cl25 -0.00015 -0.00042 -0.00050
Cl26 0.00012 0.00025 0.00011
Cl27 -0.00085 0.00061 -0.00122
Cl28 0.00003 0.00001 -0.00066
Cl29 0.00024 0.00001 -0.00003
Cl30 -0.00006 0.00020 0.00023
Cl31 0.00015 -0.00001 -0.00002
Cl32 -0.00002 -0.00029 -0.00070
Cl33 -0.00007 -0.00033 -0.00062
Cl34 0.00057 -0.00028 -0.00389
Cl35 0.00017 -0.00061 -0.00074
Cl36 0.00016 -0.00023 -0.00108
Mn1 -0.00011 0.00000 0.00083
Mn2 0.00006 0.00068 0.00085
Mn3 -0.00103 0.00274 -0.00027
Mn4 -0.01453 -0.01334 -0.03402
Ni1 0.00109 0.00213 -0.00247
Ni2 0.00028 0.00134 0.00094
Ni3 -0.00044 0.00043 0.00115
Ni4 -0.00019 0.00032 0.00153
Cu1 -0.00022 -0.00006 -0.00056
Cu2 -0.00015 -0.00082 -0.00009
Cu3 0.00027 0.00030 0.00103
Cu4 0.00052 0.00093 0.00106
Zn1 -0.00083 0.00235 -0.00113
Zn2 0.01205 0.00086 -0.01458
Zn3 -0.00367 0.00689 -0.00804
Zn4 -0.00007 -0.00005 0.00160
Zn5 -0.00018 -0.00041 0.00131
Zn6 -0.00028 0.00012 -0.00091

Cl15 moved by 0.01500 -0.00001 0.00002; energy -124500.433187
Cl1 -0.00107 0.00124 0.00076
Cl2 0.00115 -0.00051 0.00169
Cl3 0.00028 0.00011 0.00031
Cl4 0.01909 -0.00258 -0.00118
Cl5 -0.00030 -0.00006 -0.00009
Cl6 0.00035 0.00174 -0.00141
Cl7 -0.00012 0.00021 0.00000
Cl8 -0.00007 0.00022 0.00012
Cl9 0.00000 0.00010 -0.00017
Cl10 -0.00004 0.00055 0.00010
Cl11 0.00003 0.00002 -0.00025
Cl12 0.00051 -0.00031 -0.00019
Cl13 0.01713 0.00291 0.00208
Cl14 0.00816 -0.00589 0.00897
Cl15 -0.06099 0.00491 -0.00221
Cl16 -0.00045 -0.00049 -0.00055
Cl17 -0.00114 0.00834 -0.00203
Cl18 -0.00177 -0.00266 -0.00882
Cl19 0.00004 0.00006 -0.00012
Cl20 0.00017 -0.00028 0.00020
Cl21 0.00018 0.00004 -0.00008
Cl22 0.00003 0.00021 -0.00008
Cl23 0.00000 0.00004 -0.00042
Cl24 -0.00021 -0.00021 -0.00018
Cl25 -0.00007 -0.00003 -0.00014
Cl26 0.00016 0.00027 0.00041
Cl27 -0.00001 -0.00044 -0.00003
Cl28 -0.00007 0.00001 -0.00032
Cl29 0.00026 0.00003 0.00012
Cl30 -0.00002 0.00016 0.00043
Cl31 0.00011 0.00015 0.00010
Cl32 0.00006 0.00002 -0.00027
Cl33 -0.00023 -0.00002 -0.00019
Cl34 -0.00011 -0.00031 0.00006
Cl35 0.00008 -0.00039 -0.00011
Cl36 0.00014 -0.00004 -0.00037
Mn1 -0.00041 0.00022 0.00042
Mn2 0.00023 -0.00018 0.00040
Mn3 -0.00034 -0.00057 -0.00088
Mn4 0.00702 -0.01108 0.00339
Ni1 0.00023 0.00106 -0.00105
Ni2 -0.00001 0.00010 0.00021
Ni3 -0.00045 -0.00010 0.00011
Ni4 -0.00006 -0.00014 0.00045
Cu1 0.00009 0.00026 -0.00026
Cu2 -0.00022 -0.00029 -0.00061
Cu3 0.00055 0.00012 0.00035
Cu4 0.00013 0.00032 -0.00002
Zn1 0.00017 -0.00013 -0.00020
Zn2 0.00674 0.00294 -0.00441
Zn3 0.00574 0.00074 0.00589
Zn4 -0.00023 -0.00023 0.00014
Zn5 0.00018 -0.00009 0.00059
Zn6 -0.00063 -0.00011 -0.00065

Cl15 moved by -0.01500 0.00001 -0.00002; energy -124500.433175
Cl1 0.00051 -0.00186 -0.00051
Cl2 -0.00101 0.00079 -0.00202
Cl3 0.00036 0.00021 0.00038
Cl4 -0.01946 0.00279 0.00157
Cl5 0.00017 -0.00005 0.00087
Cl6 -0.00049 -0.00163 0.00092
Cl7 -0.00010 0.00046 -0.00002
Cl8 -0.00006 -0.00010 -0.00022
Cl9 -0.00003 -0.00019 -0.00020
Cl10 -0.00004 0.00036 0.00021
Cl11 0.00008 -0.00003 -0.00012
Cl12 -0.00030 0.00050 0.00030
Cl13 -0.01741 -0.00336 -0.00215
Cl14 -0.00819 0.00557 -0.00848
Cl15 0.06268 -0.00410 0.00062
Cl16 0.00043 0.00042 0.00056
Cl17 0.00126 -0.00847 0.00224
Cl18 0.00189 0.00263 0.00919
Cl19 0.00015 0.00004 -0.00024
Cl20 0.00025 0.00014 0.00008
Cl21 -0.00009 0.00029 -0.00014
Cl22 0.00000 0.00022 -0.00002
Cl23 -0.00021 0.00016 -0.00001
Cl24 -0.00019 -0.00009 -0.00017
Cl25 -0.00013 -0.00014 -0.00008
Cl26 0.00015 0.00026 0.00033
Cl27 -0.00001 -0.00033 -0.00023
Cl28 0.00006 0.00010 -0.00023
Cl29 0.00027 0.00013 0.00015
Cl30 -0.00003 0.00013 0.00045
Cl31 0.00008 -0.00003 0.00041
Cl32 0.00002 0.00000 -0.00023
Cl33 -0.00020 -0.00007 -0.00019
Cl34 -0.00018 -0.00039 -0.00010
Cl35 0.00012 -0.00046 -0.00016
Cl36 0.00018 -0.00011 -0.00038
Mn1 0.00008 -0.00026 0.00017
Mn2 0.00000 0.00025 0.00048
Mn3 0.00039 0.00051 0.00099
Mn4 -0.00694 0.01068 -0.00382
Ni1 0.00040 -0.00087 0.00015
Ni2 -0.00012 -0.00001 0.00001
Ni3 -0.00048 -0.00006 0.00005
Ni4 -0.00019 -0.00012 0.00041
Cu1 -0.00002 0.00006 -0.00039
Cu2 -0.00019 -0.00041 -0.00040
Cu3 0.00043 0.00040 0.00042
Cu4 0.00030 0.00048 0.00004
Zn1 0.00022 -0.00003 0.00026
Zn2 -0.00811 -0.00333 0.00523
Zn3 -0.00570 -0.00030 -0.00624
Zn4 0.00006 0.00004 0.00054
Zn5 -0.00023 -0.00034 0.00034
Zn6 -0.00040 -0.00046 -0.00065

Cl15 moved by 0.00289 0.01472 0.00005; energy -124500.433082
Cl1 -0.00124 0.01193 0.00835
Cl2 -0.00034 -0.00008 -0.00095
Cl3 0.00033 0.00098 0.00076
Cl4 0.00465 0.00099 0.00267
Cl5 -0.00011 -0.00055 0.00060
Cl6 0.00155 0.00366 -0.00316
Cl7 -0.00018 0.00063 -0.00018
Cl8 0.00002 0.00137 0.00016
Cl9 -0.00004 0.00081 0.00021
Cl10 0.00002 0.00185 0.00057
Cl11 -0.00003 0.00084 -0.00021
Cl12 -0.00017 0.00153 0.00027
Cl13 0.00287 0.00185 0.00254
Cl14 -0.00273 -0.00459 -0.00360
Cl15 -0.00773 -0.07459 0.00763
Cl16 0.00048 0.00611 0.00358
Cl17 0.00654 0.01389 -0.00708
Cl18 -0.00299 -0.00382 0.00141
Cl19 0.00016 -0.00004 -0.00015
Cl20 -0.00005 0.00034 0.00094
Cl21 0.00001 0.00015 -0.00028
Cl22 0.00004 0.00014 0.00014
Cl23 -0.00011 -0.00017 -0.00009
Cl24 -0.00027 0.00023 -0.00007
Cl25 0.00000 0.00105 0.00016
Cl26 0.00019 0.00036 0.00041
Cl27 -0.00010 -0.00030 -0.00025
Cl28 -0.00012 0.00036 -0.00031
Cl29 0.00021 0.00037 0.00014
Cl30 -0.00002 0.00018 0.00048
Cl31 0.00014 -0.00005 0.00050
Cl32 0.00005 0.00000 -0.00004
Cl33 -0.00022 -0.00011 -0.00002
Cl34 -0.00012 -0.00042 0.00000
Cl35 0.00012 -0.00042 0.00002
Cl36 0.00020 -0.00028 -0.00015
Mn1 -0.00063 -0.00080 0.00072
Mn2 0.00017 -0.00189 0.00030
Mn3 -0.00118 -0.00263 -0.00185
Mn4 -0.01059 0.02942 -0.00339
Ni1 0.00161 -0.00029 -0.00313
Ni2 0.00044 -0.00259 -0.00018
Ni3 -0.00046 -0.00006 -0.00035
Ni4 -0.00001 0.00007 0.00010
Cu1 -0.00012 -0.00028 -0.00035
Cu2 -0.00022 -0.00036 -0.00034
Cu3 0.00052 0.00037 0.00033
Cu4 0.00022 0.00043 -0.00024
Zn1 -0.00105 -0.00181 -0.00289
Zn2 0.00932 0.01180 -0.00409
Zn3 0.00138 0.00553 0.00000
Zn4 0.00001 0.00042 0.00036
Zn5 0.00011 0.00006 0.00110
Zn6 -0.00053 -0.00159 -0.00114

Cl15 moved by -0.00289 -0.01472 -0.00005; energy -124500.433074
Cl1 0.00066 -0.01219 -0.00786
Cl2 0.00051 0.00033 0.00068
Cl3 0.00031 -0.00067 -0.00007
Cl4 -0.00480 -0.00112 -0.00242
Cl5 -0.00003 0.00042 0.00017
Cl6 -0.00161 -0.00344 0.00257
Cl7 -0.00003 0.00004 0.00016
Cl8 -0.00015 -0.00125 -0.00026
Cl9 0.00001 -0.00088 -0.00058
Cl10 -0.00010 -0.00093 -0.00025
Cl11 0.00014 -0.00086 -0.00015
Cl12 0.00037 -0.00133 -0.00017
Cl13 -0.00318 -0.00200 -0.00246
Cl14 0.00256 0.00443 0.00392
Cl15 0.00732 0.07633 -0.00863
Cl16 -0.00050 -0.00634 -0.00368
Cl17 -0.00666 -0.01435 0.00751
Cl18 0.00303 0.00374 -0.00119
Cl19 0.00003 0.00015 -0.00021
Cl20 0.00046 -0.00048 -0.00065
Cl21 0.00008 0.00017 0.00005
Cl22 -0.00001 0.00029 -0.00023
Cl23 -0.00009 0.00038 -0.00034
Cl24 -0.00013 -0.00053 -0.00029
Cl25 -0.00019 -0.00122 -0.00038
Cl26 0.00013 0.00017 0.00033
Cl27 0.00008 -0.00046 -0.00001
Cl28 0.00010 -0.00027 -0.00025
Cl29 0.00032 -0.00021 0.00013
Cl30 -0.00004 0.00011 0.00040
Cl31 0.00005 0.00017 0.00000
Cl32 0.00003 0.00002 -0.00046
Cl33 -0.00021 0.00002 -0.00035
Cl34 -0.00017 -0.00028 -0.00004
Cl35 0.00008 -0.00044 -0.00029
Cl36 0.00011 0.00013 -0.00060
Mn1 0.00029 0.00077 -0.00013
Mn2 0.00007 0.00195 0.00058
Mn3 0.00128 0.00252 0.00198
Mn4 0.01172 -0.03119 0.00320
Ni1 -0.00094 0.00052 0.00225
Ni2 -0.00059 0.00268 0.00038
Ni3 -0.00047 -0.00010 0.00051
Ni4 -0.00023 -0.00032 0.00076
Cu1 0.00017 0.00060 -0.00031
Cu2 -0.00019 -0.00035 -0.00067
Cu3 0.00046 0.00015 0.00044
Cu4 0.00021 0.00038 0.00026
Zn1 0.00141 0.00166 0.00291
Zn2 -0.00960 -0.01158 0.00416
Zn3 -0.00124 -0.00528 -0.00046
Zn4 -0.00018 -0.00061 0.00032
Zn5 -0.00015 -0.00048 -0.00016
Zn6 -0.00050 0.00103 -0.00017

Cl15 moved by 0.00150 0.00339 0.01454; energy -124500.433065
Cl1 -0.00129 0.01001 0.00435
Cl2 0.00179 -0.00107 0.00285
Cl3 0.00022 0.00072 0.00040
Cl4 0.00258 0.00233 -0.00100
Cl5 -0.00047 0.00005 -0.00026
Cl6 -0.00073 -0.00168 0.00062
Cl7 -0.00014 0.00039 0.00012
Cl8 0.00009 0.00055 -0.00062
Cl9 -0.00006 0.00045 -0.00011
Cl10 -0.00001 0.00110 0.00050
Cl11 -0.00004 0.00021 -0.00053
Cl12 -0.00014 0.00077 -0.00067
Cl13 0.00151 0.00337 -0.00091
Cl14 0.00901 -0.00862 0.00408
Cl15 -0.00667 -0.00924 -0.07739
Cl16 0.00021 0.00584 0.00155
Cl17 0.00008 -0.00341 -0.00244
Cl18 -0.00947 0.00187 0.01915
Cl19 0.00008 0.00017 0.00043
Cl20 0.00010 0.00070 0.00066
Cl21 0.00028 -0.00007 0.00045
Cl22 -0.00004 0.00049 0.00065
Cl23 -0.00030 0.00017 0.00117
Cl24 -0.00022 0.00012 0.00006
Cl25 -0.00012 0.00023 0.00013
Cl26 0.00021 0.00033 0.00064
Cl27 0.00007 -0.00048 0.00013
Cl28 -0.00004 -0.00012 -0.00002
Cl29 0.00023 0.00025 0.00044
Cl30 -0.00004 0.00019 0.00074
Cl31 0.00008 0.00010 0.00108
Cl32 0.00002 0.00033 0.00027
Cl33 -0.00025 0.00021 0.00025
Cl34 -0.00008 -0.00037 0.00032
Cl35 0.00016 -0.00025 0.00035
Cl36 0.00016 0.00020 0.00020
Mn1 0.00003 0.00066 0.00020
Mn2 -0.00016 0.00000 0.00072
Mn3 -0.00034 -0.00239 0.00197
Mn4 0.00298 -0.00527 0.00631
Ni1 0.00207 -0.00235 -0.00034
Ni2 0.00060 -0.00178 0.00095
Ni3 -0.00057 -0.00070 -0.00111
Ni4 -0.00026 -0.00076 -0.00087
Cu1 -0.00007 0.00015 -0.00073
Cu2 -0.00017 -0.00025 -0.00094
Cu3 0.00043 0.00031 -0.00037
Cu4 0.00028 0.00008 -0.00091
Zn1 -0.00058 -0.00140 -0.00142
Zn2 -0.01209 -0.00061 0.01517
Zn3 0.01126 0.00963 0.02686
Zn4 0.00004 -0.00043 -0.00131
Zn5 0.00013 0.00044 -0.00072
Zn6 -0.00036 -0.00113 -0.00112

Cl15 moved by -0.00150 -0.00339 -0.01454; energy -124500.433079
Cl1 0.00070 -0.01035 -0.00401
Cl2 -0.00170 0.00139 -0.00322
Cl3 0.00042 -0.00042 0.00028
Cl4 -0.00282 -0.00244 0.00119
Cl5 0.00031 -0.00019 0.00100
Cl6 0.00061 0.00182 -0.00110
Cl7 -0.00008 0.00027 -0.00015
Cl8 -0.00022 -0.00042 0.00053
Cl9 0.00004 -0.00052 -0.00024
Cl10 -0.00007 -0.00019 -0.00019
Cl11 0.00015 -0.00022 0.00017
Cl12 0.00035 -0.00058 0.00078
Cl13 -0.00172 -0.00352 0.00108
Cl14 -0.00898 0.00823 -0.00365
Cl15 0.00624 0.00799 0.07481
Cl16 -0.00023 -0.00604 -0.00157
Cl17 -0.00001 0.00340 0.00259
Cl18 0.00916 -0.00189 -0.01823
Cl19 0.00010 -0.00007 -0.00079
Cl20 0.00032 -0.00083 -0.00038
Cl21 -0.00019 0.00041 -0.00068
Cl22 0.00007 -0.00007 -0.00075
Cl23 0.00011 0.00003 -0.00165
Cl24 -0.00018 -0.00042 -0.00041
Cl25 -0.00008 -0.00040 -0.00035
Cl26 0.00010 0.00020 0.00010
Cl27 -0.00008 -0.00029 -0.00039
Cl28 0.00002 0.00022 -0.00053
Cl29 0.00030 -0.00009 -0.00018
Cl30 -0.00002 0.00010 0.00014
Cl31 0.00010 0.00002 -0.00057
Cl32 0.00006 -0.00031 -0.00077
Cl33 -0.00017 -0.00030 -0.00062
Cl34 -0.00021 -0.00034 -0.00036
Cl35 0.00005 -0.00061 -0.00062
Cl36 0.00015 -0.00035 -0.00095
Mn1 -0.00037 -0.00071 0.00039
Mn2 0.00039 0.00005 0.00016
Mn3 0.00042 0.00228 -0.00188
Mn4 -0.00302 0.00555 -0.00690
Ni1 -0.00139 0.00254 -0.00050
Ni2 -0.00075 0.00188 -0.00075
Ni3 -0.00036 0.00055 0.00126
Ni4 0.00002 0.00052 0.00174
Cu1 0.00013 0.00018 0.00007
Cu2 -0.00025 -0.00045 -0.00006
Cu3 0.00055 0.00022 0.00114
Cu4 0.00015 0.00073 0.00093
Zn1 0.00095 0.00126 0.00147
Zn2 0.01195 0.00069 -0.01537
Zn3 -0.00997 -0.00844 -0.02547
Zn4 -0.00022 0.00025 0.00200
Zn5 -0.00018 -0.00088 0.00167
Zn6 -0.00067 0.00057 -0.00017

Cl16 moved by 0.01500 -0.00001 0.00002; energy -124500.433124
Cl1 -0.00026 -0.00024 0.00011
Cl2 0.00005 0.00005 -0.00022
Cl3 0.00027 0.00010 0.00032
Cl4 -0.00019 -0.00003 0.00008
Cl5 -0.00006 -0.00005 0.00040
Cl6 -0.00006 0.00010 -0.00010
Cl7 -0.00009 0.00036 0.00005
Cl8 -0.00160 0.00789 -0.00192
Cl9 0.01656 -0.00157 -0.00037
Cl10 0.00002 0.00046 0.00028
Cl11 -0.00036 -0.00106 -0.00042
Cl12 0.00861 -0.00501 0.00810
Cl13 0.01238 -0.00179 -0.00046
Cl14 0.00037 0.00022 0.00037
Cl15 -0.00025 0.00054 0.00013
Cl16 -0.06912 0.00107 0.00026
Cl17 -0.00090 -0.00225 -0.00521
Cl18 -0.00001 -0.00019 0.00016
Cl19 0.00003 -0.00003 -0.00021
Cl20 0.00020 -0.00009 0.00011
Cl21 0.00008 0.00017 -0.00015
Cl22 0.00012 0.00014 0.00004
Cl23 0.00006 0.00116 -0.00082
Cl24 -0.00016 -0.00020 -0.00016
Cl25 -0.00088 -0.00013 -0.00074
Cl26 0.00015 0.00026 0.00036
Cl27 -0.00005 -0.00030 -0.00023
Cl28 -0.00001 -0.00001 -0.00032
Cl29 0.00028 0.00007 0.00012
Cl30 -0.00001 0.00011 0.00039
Cl31 0.00011 0.00010 0.00025
Cl32 0.00013 -0.00005 -0.00065
Cl33 -0.00027 0.00001 -0.00013
Cl34 -0.00015 -0.00031 0.00001
Cl35 0.00006 -0.00040 -0.00018
Cl36 0.00114 -0.00082 0.00123
Mn1 -0.00006 0.00026 0.00051
Mn2 -0.00048 -0.00008 -0.00058
Mn3 0.01774 0.00549 -0.01171
Mn4 0.00596 0.00295 0.00898
Ni1 0.00022 0.00017 -0.00044
Ni2 0.01107 -0.00783 0.00338
Ni3 -0.00058 -0.00030 -0.00009
Ni4 0.00004 -0.00009 0.00044
Cu1 0.00004 0.00003 -0.00033
Cu2 -0.00025 -0.00037 -0.00049
Cu3 0.00052 0.00027 0.00042
Cu4 0.00029 0.00040 0.00002
Zn1 0.00024 -0.00002 0.00008
Zn2 -0.00029 0.00112 -0.00035
Zn3 0.00009 -0.00005 -0.00048
Zn4 -0.00024 0.00023 0.00040
Zn5 0.00005 -0.00023 0.00043
Zn6 -0.00052 -0.00022 -0.00071

Cl16 moved by -0.01500 0.00001 -0.00002; energy -124500.433118
Cl1 -0.00031 -0.00030 0.00018
Cl2 0.00010 0.00021 -0.00007
Cl3 0.00037 0.00021 0.00036
Cl4 -0.00010 -0.00006 0.00015
Cl5 -0.00007 -0.00007 0.00037
Cl6 -0.00007 0.00001 -0.00039
Cl7 -0.00011 0.00032 -0.00004
Cl8 0.00155 -0.00776 0.00181
Cl9 -0.01652 0.00122 -0.00012
Cl10 -0.00008 0.00047 0.00007
Cl11 0.00045 0.00105 0.00004
Cl12 -0.00836 0.00511 -0.00788
Cl13 -0.01258 0.00183 0.00069
Cl14 -0.00050 -0.00046 -0.00002
Cl15 0.00062 -0.00064 -0.00014
Cl16 0.07045 -0.00010 -0.00196
Cl17 0.00099 0.00214 0.00540
Cl18 0.00001 0.00017 0.00021
Cl19 0.00017 0.00014 -0.00015
Cl20 0.00022 -0.00004 0.00016
Cl21 0.00002 0.00015 -0.00007
Cl22 -0.00010 0.00026 -0.00012
Cl23 -0.00028 -0.00095 0.00039
Cl24 -0.00021 -0.00015 -0.00021
Cl25 0.00069 0.00004 0.00056
Cl26 0.00017 0.00021 0.00033
Cl27 0.00002 -0.00039 0.00000
Cl28 0.00000 0.00011 -0.00023
Cl29 0.00028 0.00005 0.00014
Cl30 -0.00003 0.00010 0.00045
Cl31 0.00006 0.00005 0.00028
Cl32 -0.00009 0.00003 0.00011
Cl33 -0.00018 -0.00005 -0.00022
Cl34 -0.00016 -0.00032 0.00001
Cl35 0.00013 -0.00046 -0.00011
Cl36 -0.00086 0.00070 -0.00204
Mn1 -0.00026 -0.00030 0.00008
Mn2 0.00069 0.00017 0.00145
Mn3 -0.01938 -0.00618 0.01303
Mn4 -0.00589 -0.00271 -0.00910
Ni1 0.00043 0.00002 -0.00041
Ni2 -0.01103 0.00737 -0.00307
Ni3 -0.00033 0.00015 0.00023
Ni4 -0.00030 -0.00016 0.00040
Cu1 -0.00001 0.00027 -0.00030
Cu2 -0.00015 -0.00034 -0.00051
Cu3 0.00046 0.00026 0.00033
Cu4 0.00018 0.00043 -0.00005
Zn1 0.00015 -0.00014 -0.00001
Zn2 0.00043 -0.00093 0.00013
Zn3 -0.00015 0.00024 -0.00036
Zn4 0.00008 -0.00042 0.00027
Zn5 -0.00010 -0.00020 0.00050
Zn6 -0.00052 -0.00036 -0.00057

Cl16 moved by 0.00289 0.01472 0.00005; energy -124500.433092
Cl1 -0.00029 0.00091 0.00031
Cl2 0.00010 0.00096 -0.00014
Cl3 0.00025 0.00047 0.00015
Cl4 -0.00015 0.00086 0.00046
Cl5 -0.00010 0.00040 0.00052
Cl6 0.00003 0.00145 0.00003
Cl7 -0.00008 0.00024 0.00003
Cl8 0.00574 0.01301 -0.00701
Cl9 -0.00047 0.00074 0.00181
Cl10 -0.00009 0.00051 0.00002
Cl11 -0.00102 0.00145 0.00012
Cl12 -0.00234 -0.00384 -0.00449
Cl13 0.00331 0.00090 0.00239
Cl14 0.00049 0.00035 0.00115
Cl15 -0.00036 0.00646 0.00468
Cl16 -0.01335 -0.07211 0.00618
Cl17 -0.00219 -0.00289 0.00144
Cl18 -0.00019 0.00044 0.00079
Cl19 -0.00001 0.00037 -0.00024
Cl20 0.00015 0.00021 0.00015
Cl21 0.00012 0.00141 0.00010
Cl22 -0.00003 0.00025 -0.00026
Cl23 0.00108 0.00309 -0.00230
Cl24 -0.00019 -0.00006 -0.00023
Cl25 0.00051 0.00971 0.00556
Cl26 0.00017 0.00026 0.00046
Cl27 0.00002 -0.00043 0.00005
Cl28 -0.00004 0.00095 0.00018
Cl29 0.00028 0.00011 0.00018
Cl30 0.00002 0.00004 0.00065
Cl31 0.00009 -0.00005 0.00035
Cl32 -0.00003 -0.00017 -0.00025
Cl33 -0.00020 -0.00012 -0.00022
Cl34 -0.00014 -0.00038 0.00016
Cl35 0.00015 -0.00059 0.00011
Cl36 -0.00042 -0.00004 -0.00142
Mn1 0.00031 -0.00325 -0.00034
Mn2 -0.00100 -0.00234 -0.00128
Mn3 0.01338 0.01142 -0.00661
Mn4 0.00301 0.00710 0.00570
Ni1 0.00025 -0.00093 -0.00073
Ni2 -0.00613 0.02841 -0.00388
Ni3 -0.00034 0.00046 0.00022
Ni4 -0.00008 0.00000 0.00107
Cu1 0.00008 0.00030 -0.00035
Cu2 -0.00020 -0.00033 -0.00074
Cu3 0.00046 0.00027 0.00001
Cu4 0.00032 0.00066 -0.00025
Zn1 0.00006 -0.00069 0.00019
Zn2 0.00080 -0.00066 -0.00264
Zn3 -0.00075 -0.00171 -0.00253
Zn4 -0.00052 -0.00099 0.00081
Zn5 0.00003 -0.00220 0.00028
Zn6 -0.00052 -0.00036 -0.00043

Cl16 moved by -0.00289 -0.01472 -0.00005; energy -124500.433083
Cl1 -0.00027 -0.00144 -0.00001
Cl2 0.00006 -0.00069 -0.00015
Cl3 0.00039 -0.00015 0.00053
Cl4 -0.00014 -0.00095 -0.00023
Cl5 -0.00003 -0.00051 0.00025
Cl6 -0.00016 -0.00133 -0.00051
Cl7 -0.00012 0.00044 -0.00003
Cl8 -0.00600 -0.01322 0.00713
Cl9 0.00034 -0.00077 -0.00217
Cl10 0.00003 0.00042 0.00032
Cl11 0.00116 -0.00143 -0.00049
Cl12 0.00252 0.00408 0.00455
Cl13 -0.00340 -0.00108 -0.00226
Cl14 -0.00061 -0.00058 -0.00081
Cl15 0.00071 -0.00639 -0.00456
Cl16 0.01246 0.07432 -0.00719
Cl17 0.00224 0.00274 -0.00131
Cl18 0.00018 -0.00048 -0.00042
Cl19 0.00020 -0.00026 -0.00012
Cl20 0.00027 -0.00034 0.00012
Cl21 -0.00003 -0.00109 -0.00033
Cl22 0.00007 0.00016 0.00018
Cl23 -0.00124 -0.00279 0.00179
Cl24 -0.00018 -0.00028 -0.00014
Cl25 -0.00071 -0.01011 -0.00593
Cl26 0.00015 0.00023 0.00024
Cl27 -0.00006 -0.00027 -0.00029
Cl28 0.00003 -0.00085 -0.00073
Cl29 0.00027 0.00002 0.00008
Cl30 -0.00006 0.00019 0.00020
Cl31 0.00008 0.00020 0.00017
Cl32 0.00007 0.00016 -0.00028
Cl33 -0.00026 0.00007 -0.00014
Cl34 -0.00017 -0.00026 -0.00016
Cl35 0.00004 -0.00027 -0.00039
Cl36 0.00073 -0.00012 0.00066
Mn1 -0.00065 0.00321 0.00092
Mn2 0.00123 0.00238 0.00216
Mn3 -0.01363 -0.01141 0.00695
Mn4 -0.00280 -0.00696 -0.00580
Ni1 0.00040 0.00111 -0.00013
Ni2 0.00710 -0.03054 0.00451
Ni3 -0.00058 -0.00061 -0.00007
Ni4 -0.00016 -0.00025 -0.00023
Cu1 -0.00004 0.00001 -0.00028
Cu2 -0.00021 -0.00037 -0.00025
Cu3 0.00052 0.00026 0.00075
Cu4 0.00014 0.00017 0.00023
Zn1 0.00032 0.00053 -0.00012
Zn2 -0.00063 0.00088 0.00243
Zn3 0.00067 0.00191 0.00166
Zn4 0.00033 0.00081 -0.00013
Zn5 -0.00007 0.00176 0.00066
Zn6 -0.00052 -0.00022 -0.00085

Cl16 moved by 0.00150 0.00339 0.01454; energy -124500.433045
Cl1 -0.00031 0.00025 0.00034
Cl2 0.00002 0.00030 -0.00050
Cl3 0.00027 0.00026 0.00047
Cl4 -0.00013 0.00049 0.00015
Cl5 -0.00007 0.00030 0.00067
Cl6 0.00009 0.00056 -0.00080
Cl7 -0.00001 0.00038 0.00049
Cl8 -0.00012 -0.00365 -0.00194
Cl9 -0.00130 0.00296 -0.00143
Cl10 0.00002 0.00045 0.00056
Cl11 -0.00045 0.00061 -0.00185
Cl12 0.00831 -0.00847 0.00463
Cl13 0.00246 0.00178 -0.00102
Cl14 0.00029 0.00095 0.00083
Cl15 -0.00051 0.00520 0.00184
Cl16 -0.00617 -0.01078 -0.07983
Cl17 -0.00598 0.00162 0.01067
Cl18 -0.00002 0.00074 0.00065
Cl19 0.00008 -0.00004 -0.00002
Cl20 0.00018 0.00007 0.00044
Cl21 -0.00003 0.00050 0.00011
Cl22 0.00021 0.00015 0.00043
Cl23 -0.00042 -0.00105 0.00029
Cl24 -0.00016 -0.00013 0.00010
Cl25 -0.00017 0.00921 0.00271
Cl26 0.00017 0.00041 0.00065
Cl27 0.00004 -0.00020 0.00044
Cl28 -0.00009 0.00059 -0.00020
Cl29 0.00028 0.00013 0.00050
Cl30 -0.00005 0.00033 0.00080
Cl31 -0.00001 0.00030 0.00076
Cl32 -0.00023 0.00022 0.00132
Cl33 -0.00029 0.00007 0.00013
Cl34 -0.00011 -0.00010 0.00039
Cl35 0.00013 -0.00019 0.00032
Cl36 0.00164 -0.00136 0.00182
Mn1 0.00052 -0.00211 0.00099
Mn2 -0.00039 -0.00201 0.00218
Mn3 -0.01491 -0.00143 0.01552
Mn4 0.01274 0.01311 0.03275
Ni1 0.00040 -0.00054 -0.00073
Ni2 0.00394 -0.00448 0.01166
Ni3 -0.00025 -0.00044 -0.00095
Ni4 0.00000 0.00030 -0.00040
Cu1 0.00001 0.00007 -0.00104
Cu2 -0.00023 -0.00071 -0.00134
Cu3 0.00038 -0.00025 -0.00054
Cu4 0.00001 -0.00013 -0.00104
Zn1 0.00015 -0.00023 -0.00043
Zn2 0.00117 -0.00245 -0.00002
Zn3 -0.00038 -0.00144 -0.00134
Zn4 0.00004 0.00046 0.00033
Zn5 -0.00029 -0.00035 0.00074
Zn6 -0.00043 -0.00025 -0.00131

Cl16 moved by -0.00150 -0.00339 -0.01454; energy -124500.433058
Cl1 -0.00026 -0.00079 -0.00005
Cl2 0.00014 -0.00003 0.00021
Cl3 0.00037 0.00005 0.00020
Cl4 -0.00016 -0.00059 0.00008
Cl5 -0.00006 -0.00041 0.00009
Cl6 -0.00022 -0.00045 0.00032
Cl7 -0.00018 0.00030 -0.00049
Cl8 0.00003 0.00385 0.00179
Cl9 0.00123 -0.00303 0.00113
Cl10 -0.00007 0.00049 -0.00022
Cl11 0.00056 -0.00060 0.00148
Cl12 -0.00794 0.00850 -0.00446
Cl13 -0.00260 -0.00196 0.00110
Cl14 -0.00042 -0.00119 -0.00050
Cl15 0.00086 -0.00520 -0.00182
Cl16 0.00521 0.00965 0.07757
Cl17 0.00586 -0.00171 -0.01020
Cl18 0.00002 -0.00076 -0.00028
Cl19 0.00013 0.00015 -0.00034
Cl20 0.00024 -0.00020 -0.00018
Cl21 0.00012 -0.00018 -0.00033
Cl22 -0.00018 0.00025 -0.00052
Cl23 0.00021 0.00127 -0.00072
Cl24 -0.00021 -0.00023 -0.00047
Cl25 -0.00002 -0.00955 -0.00296
Cl26 0.00015 0.00006 0.00003
Cl27 -0.00007 -0.00049 -0.00067
Cl28 0.00008 -0.00048 -0.00035
Cl29 0.00029 -0.00001 -0.00024
Cl30 0.00001 -0.00014 0.00004
Cl31 0.00017 -0.00015 -0.00024
Cl32 0.00029 -0.00024 -0.00193
Cl33 -0.00017 -0.00010 -0.00049
Cl34 -0.00020 -0.00053 -0.00037
Cl35 0.00006 -0.00067 -0.00060
Cl36 -0.00138 0.00127 -0.00264
Mn1 -0.00086 0.00207 -0.00042
Mn2 0.00062 0.00206 -0.00133
Mn3 0.01471 0.00125 -0.01546
Mn4 -0.01148 -0.01192 -0.03096
Ni1 0.00026 0.00072 -0.00012
Ni2 -0.00409 0.00467 -0.01157
Ni3 -0.00067 0.00030 0.00110
Ni4 -0.00025 -0.00056 0.00124
Cu1 0.00002 0.00023 0.00042
Cu2 -0.00017 0.00001 0.00035
Cu3 0.00059 0.00077 0.00130
Cu4 0.00047 0.00097 0.00102
Zn1 0.00023 0.00007 0.00051
Zn2 -0.00100 0.00265 -0.00015
Zn3 0.00032 0.00163 0.00050
Zn4 -0.00021 -0.00065 0.00034
Zn5 0.00024 -0.00009 0.00019
Zn6 -0.00060 -0.00033 0.00004

Cl17 moved by 0.01500 -0.00001 0.00002; energy -124500.433151
Cl1 -0.00030 -0.00016 0.00038
Cl2 0.00001 0.00003 -0.00014
Cl3 0.00030 0.00011 0.00034
Cl4 -0.00040 0.00035 -0.00003
Cl5 -0.00015 -0.00018 0.00035
Cl6 -0.00004 0.00008 -0.00034
Cl7 0.00086 -0.00033 0.00149
Cl8 -0.00054 0.00063 -0.00001
Cl9 0.00036 0.00039 0.00003
Cl10 0.00008 0.00129 -0.00023
Cl11 0.00004 -0.00004 -0.00026
Cl12 0.01260 -0.00178 -0.00053
Cl13 0.00947 -0.00466 0.00976
Cl14 0.01722 -0.00055 0.00019
Cl15 -0.00107 0.00691 -0.00145
Cl16 -0.00099 -0.00211 -0.00553
Cl17 -0.06600 -0.00175 0.00129
Cl18 -0.00064 -0.00105 -0.00055
Cl19 0.00014 0.00004 -0.00012
Cl20 0.00022 -0.00012 0.00013
Cl21 0.00004 0.00011 -0.00014
Cl22 0.00000 0.00022 -0.00004
Cl23 0.00001 0.00003 -0.00002
Cl24 -0.00026 -0.00020 -0.00019
Cl25 -0.00010 -0.00023 -0.00011
Cl26 0.00012 0.00031 0.00040
Cl27 0.00002 -0.00050 -0.00125
Cl28 -0.00001 0.00004 -0.00028
Cl29 0.00036 0.00001 0.00024
Cl30 0.00001 0.00021 0.00045
Cl31 0.00012 0.00006 0.00024
Cl32 0.00005 0.00005 -0.00029
Cl33 -0.00022 -0.00002 -0.00017
Cl34 -0.00022 -0.00027 -0.00007
Cl35 0.00009 -0.00044 -0.00015
Cl36 0.00012 -0.00004 -0.00035
Mn1 -0.00026 0.00011 0.00035
Mn2 0.00022 -0.00016 0.00045
Mn3 0.00635 0.00244 0.00935
Mn4 0.01787 0.00562 -0.01263
Ni1 0.00034 0.00029 -0.00055
Ni2 -0.00035 0.00090 -0.00014
Ni3 -0.00051 -0.00010 0.00008
Ni4 -0.00011 -0.00024 0.00037
Cu1 0.00013 0.00016 -0.00036
Cu2 -0.00025 -0.00068 -0.00071
Cu3 0.00059 0.00031 0.00044
Cu4 0.00023 0.00037 0.00002
Zn1 0.00024 -0.00009 -0.00010
Zn2 0.00530 -0.00569 0.00211
Zn3 -0.00043 0.00040 -0.00182
Zn4 -0.00005 -0.00001 0.00021
Zn5 0.00004 -0.00006 0.00052
Zn6 -0.00062 0.00001 -0.00066

Cl17 moved by -0.01500 0.00001 -0.00002; energy -124500.433158
Cl1 -0.00026 -0.00040 -0.00010
Cl2 0.00014 0.00023 -0.00014
Cl3 0.00034 0.00020 0.00035
Cl4 0.00011 -0.00044 0.00024
Cl5 0.00002 0.00008 0.00043
Cl6 -0.00009 0.00002 -0.00013
Cl7 -0.00105 0.00098 -0.00147
Cl8 0.00040 -0.00047 -0.00007
Cl9 -0.00038 -0.00046 -0.00038
Cl10 -0.00015 -0.00038 0.00054
Cl11 0.00006 0.00002 -0.00011
Cl12 -0.01236 0.00178 0.00050
Cl13 -0.00969 0.00458 -0.00980
Cl14 -0.01740 0.00059 0.00029
Cl15 0.00133 -0.00699 0.00146
Cl16 0.00090 0.00200 0.00552
Cl17 0.06459 0.00068 0.00059
Cl18 0.00063 0.00095 0.00088
Cl19 0.00005 0.00007 -0.00023
Cl20 0.00020 -0.00001 0.00015
Cl21 0.00005 0.00022 -0.00009
Cl22 0.00003 0.00020 -0.00005
Cl23 -0.00021 0.00017 -0.00041
Cl24 -0.00014 -0.00010 -0.00016
Cl25 -0.00010 0.00006 -0.00011
Cl26 0.00019 0.00022 0.00034
Cl27 -0.00003 -0.00027 0.00099
Cl28 0.00000 0.00006 -0.00027
Cl29 0.00017 0.00015 0.00003
Cl30 -0.00007 0.00008 0.00043
Cl31 0.00007 0.00007 0.00027
Cl32 0.00003 -0.00003 -0.00020
Cl33 -0.00020 -0.00007 -0.00021
Cl34 -0.00007 -0.00043 0.00003
Cl35 0.00012 -0.00042 -0.00012
Cl36 0.00020 -0.00011 -0.00039
Mn1 -0.00007 -0.00014 0.00024
Mn2 0.00000 0.00023 0.00043
Mn3 -0.00630 -0.00271 -0.00958
Mn4 -0.01612 -0.00498 0.01098
Ni1 0.00030 -0.00009 -0.00031
Ni2 0.00023 -0.00080 0.00039
Ni3 -0.00042 -0.00006 0.00007
Ni4 -0.00013 -0.00001 0.00048
Cu1 -0.00007 0.00017 -0.00030
Cu2 -0.00017 -0.00003 -0.00031
Cu3 0.00039 0.00021 0.00033
Cu4 0.00019 0.00043 -0.00001
Zn1 0.00015 -0.00007 0.00015
Zn2 -0.00520 0.00637 -0.00236
Zn3 0.00039 -0.00024 0.00099
Zn4 -0.00012 -0.00017 0.00047
Zn5 -0.00009 -0.00037 0.00041
Zn6 -0.00041 -0.00057 -0.00065

Cl17 moved by 0.00289 0.01472 0.00005; energy -124500.433118
Cl1 -0.00016 0.00118 0.00041
Cl2 0.00002 0.00044 -0.00038
Cl3 0.00024 0.00100 0.00028
Cl4 0.00018 -0.00013 0.00029
Cl5 -0.00002 0.00077 0.00066
Cl6 0.00002 0.00130 -0.00030
Cl7 -0.00067 0.00035 -0.00109
Cl8 -0.00084 0.00709 0.00470
Cl9 0.00041 0.00038 0.00084
Cl10 0.00080 0.00312 -0.00154
Cl11 0.00000 0.00092 0.00014
Cl12 0.00346 0.00104 0.00238
Cl13 -0.00403 -0.00427 -0.00614
Cl14 -0.00074 0.00135 0.00225
Cl15 0.00832 0.01398 -0.00763
Cl16 -0.00238 -0.00282 0.00147
Cl17 -0.01343 -0.06922 0.00693
Cl18 0.00115 0.01100 0.00666
Cl19 0.00008 0.00013 -0.00023
Cl20 0.00026 0.00136 0.00044
Cl21 -0.00001 0.00044 -0.00013
Cl22 0.00004 0.00020 -0.00001
Cl23 -0.00016 0.00015 -0.00040
Cl24 -0.00032 0.00026 -0.00023
Cl25 -0.00020 0.00045 0.00054
Cl26 0.00018 0.00025 0.00038
Cl27 -0.00013 -0.00076 -0.00035
Cl28 -0.00002 0.00062 -0.00006
Cl29 0.00022 0.00029 -0.00002
Cl30 -0.00001 0.00002 0.00048
Cl31 0.00013 -0.00014 0.00053
Cl32 0.00005 -0.00005 -0.00007
Cl33 -0.00023 -0.00010 -0.00009
Cl34 -0.00005 -0.00062 0.00015
Cl35 0.00011 -0.00052 0.00006
Cl36 0.00019 -0.00020 -0.00032
Mn1 -0.00030 -0.00134 0.00000
Mn2 -0.00054 -0.00199 -0.00156
Mn3 0.00257 0.00712 0.00507
Mn4 0.01394 0.01222 -0.00745
Ni1 0.00132 -0.00274 -0.00030
Ni2 0.00075 -0.00062 -0.00232
Ni3 -0.00043 0.00004 -0.00025
Ni4 -0.00006 0.00005 0.00040
Cu1 0.00011 0.00022 0.00033
Cu2 -0.00019 0.00023 -0.00021
Cu3 0.00058 0.00062 0.00027
Cu4 0.00024 0.00051 -0.00035
Zn1 0.00014 -0.00223 -0.00024
Zn2 -0.00740 0.02383 -0.00291
Zn3 -0.00214 -0.00276 -0.00217
Zn4 -0.00012 -0.00012 0.00062
Zn5 -0.00010 -0.00085 0.00074
Zn6 -0.00084 -0.00141 -0.00027

Cl17 moved by -0.00289 -0.01472 -0.00005; energy -124500.433128
Cl1 -0.00041 -0.00173 -0.00013
Cl2 0.00013 -0.00018 0.00010
Cl3 0.00040 -0.00069 0.00041
Cl4 -0.00046 0.00000 -0.00007
Cl5 -0.00011 -0.00089 0.00012
Cl6 -0.00015 -0.00120 -0.00019
Cl7 0.00045 0.00033 0.00107
Cl8 0.00072 -0.00712 -0.00493
Cl9 -0.00044 -0.00045 -0.00119
Cl10 -0.00092 -0.00231 0.00192
Cl11 0.00011 -0.00093 -0.00050
Cl12 -0.00335 -0.00082 -0.00231
Cl13 0.00386 0.00405 0.00625
Cl14 0.00069 -0.00161 -0.00189
Cl15 -0.00774 -0.01370 0.00738
Cl16 0.00233 0.00276 -0.00140
Cl17 0.01416 0.06714 -0.00573
Cl18 -0.00113 -0.01077 -0.00611
Cl19 0.00010 -0.00003 -0.00012
Cl20 0.00015 -0.00150 -0.00015
Cl21 0.00010 -0.00012 -0.00009
Cl22 -0.00001 0.00022 -0.00008
Cl23 -0.00004 0.00005 -0.00003
Cl24 -0.00008 -0.00056 -0.00012
Cl25 0.00000 -0.00062 -0.00077
Cl26 0.00014 0.00028 0.00036
Cl27 0.00012 0.00000 0.00007
Cl28 0.00000 -0.00052 -0.00049
Cl29 0.00031 -0.00013 0.00029
Cl30 -0.00004 0.00028 0.00040
Cl31 0.00006 0.00027 -0.00002
Cl32 0.00003 0.00008 -0.00042
Cl33 -0.00020 0.00001 -0.00028
Cl34 -0.00024 -0.00009 -0.00019
Cl35 0.00009 -0.00033 -0.00032
Cl36 0.00013 0.00005 -0.00043
Mn1 -0.00003 0.00131 0.00060
Mn2 0.00078 0.00205 0.00247
Mn3 -0.00267 -0.00729 -0.00534
Mn4 -0.01355 -0.01224 0.00674
Ni1 -0.00065 0.00294 -0.00054
Ni2 -0.00089 0.00069 0.00255
Ni3 -0.00050 -0.00020 0.00040
Ni4 -0.00018 -0.00030 0.00045
Cu1 -0.00005 0.00010 -0.00099
Cu2 -0.00023 -0.00093 -0.00081
Cu3 0.00040 -0.00010 0.00050
Cu4 0.00019 0.00029 0.00037
Zn1 0.00023 0.00209 0.00030
Zn2 0.00650 -0.02179 0.00238
Zn3 0.00205 0.00298 0.00132
Zn4 -0.00006 -0.00006 0.00005
Zn5 0.00006 0.00042 0.00020
Zn6 -0.00018 0.00084 -0.00104

Cl17 moved by 0.00150 0.00339 0.01454; energy -124500.433059
Cl1 -0.00009 0.00016 -0.00052
Cl2 0.00001 0.00018 0.00007
Cl3 0.00021 0.00039 -0.00005
Cl4 -0.00025 0.00001 -0.00089
Cl5 -0.00004 0.00055 0.00037
Cl6 -0.00008 0.00054 -0.00005
Cl7 0.00106 -0.00071 0.00168
Cl8 -0.00087 0.00569 0.00193
Cl9 0.00031 0.00100 0.00056
Cl10 -0.00024 -0.00042 0.00039
Cl11 0.00000 0.00065 -0.00013
Cl12 0.00261 0.00202 -0.00090
Cl13 0.00822 -0.00778 0.00478
Cl14 -0.00120 0.00291 -0.00118
Cl15 -0.00014 -0.00331 -0.00250
Cl16 -0.00568 0.00152 0.01029
Cl17 -0.00587 -0.00888 -0.07753
Cl18 0.00062 0.00930 0.00327
Cl19 0.00014 0.00010 0.00024
Cl20 0.00013 0.00053 0.00033
Cl21 0.00000 0.00023 0.00026
Cl22 0.00003 0.00034 0.00043
Cl23 -0.00004 -0.00001 0.00033
Cl24 -0.00019 -0.00013 -0.00008
Cl25 -0.00010 0.00064 0.00044
Cl26 0.00019 0.00027 0.00059
Cl27 -0.00061 -0.00035 0.00400
Cl28 -0.00001 0.00039 0.00015
Cl29 0.00037 0.00000 0.00057
Cl30 -0.00015 0.00036 0.00093
Cl31 0.00001 0.00033 0.00069
Cl32 0.00007 0.00026 0.00034
Cl33 -0.00026 0.00017 0.00018
Cl34 -0.00017 -0.00017 0.00026
Cl35 0.00022 -0.00014 0.00043
Cl36 0.00021 -0.00005 0.00016
Mn1 -0.00011 -0.00072 -0.00021
Mn2 -0.00020 -0.00159 -0.00059
Mn3 0.01178 0.01180 0.03124
Mn4 -0.01451 -0.00114 0.01535
Ni1 0.00132 -0.00188 0.00073
Ni2 0.00091 -0.00222 0.00002
Ni3 -0.00045 -0.00054 -0.00098
Ni4 -0.00008 -0.00031 -0.00056
Cu1 0.00003 0.00070 -0.00084
Cu2 0.00003 -0.00065 -0.00132
Cu3 0.00008 -0.00032 -0.00065
Cu4 0.00017 -0.00015 -0.00097
Zn1 -0.00005 -0.00043 0.00038
Zn2 0.00389 -0.00677 0.00774
Zn3 -0.00084 -0.00218 0.00199
Zn4 0.00000 0.00002 -0.00051
Zn5 -0.00005 -0.00023 -0.00012
Zn6 -0.00033 0.00002 -0.00055

Cl17 moved by -0.00150 -0.00339 -0.01454; energy -124500.433044
Cl1 -0.00048 -0.00072 0.00079
Cl2 0.00014 0.00009 -0.00035
Cl3 0.00043 -0.00008 0.00073
Cl4 -0.00005 -0.00010 0.00110
Cl5 -0.00010 -0.00067 0.00040
Cl6 -0.00005 -0.00044 -0.00042
Cl7 -0.00124 0.00134 -0.00167
Cl8 0.00075 -0.00565 -0.00206
Cl9 -0.00033 -0.00107 -0.00091
Cl10 0.00016 0.00132 -0.00008
Cl11 0.00011 -0.00066 -0.00023
Cl12 -0.00243 -0.00181 0.00103
Cl13 -0.00854 0.00777 -0.00474
Cl14 0.00113 -0.00315 0.00147
Cl15 0.00044 0.00314 0.00255
Cl16 0.00581 -0.00164 -0.01058
Cl17 0.00689 0.00984 0.07994
Cl18 -0.00063 -0.00919 -0.00288
Cl19 0.00005 0.00001 -0.00058
Cl20 0.00029 -0.00067 -0.00005
Cl21 0.00009 0.00010 -0.00048
Cl22 0.00000 0.00009 -0.00052
Cl23 -0.00016 0.00021 -0.00075
Cl24 -0.00021 -0.00017 -0.00027
Cl25 -0.00010 -0.00081 -0.00065
Cl26 0.00012 0.00026 0.00016
Cl27 0.00055 -0.00042 -0.00409
Cl28 0.00000 -0.00029 -0.00070
Cl29 0.00016 0.00015 -0.00029
Cl30 0.00009 -0.00007 -0.00004
Cl31 0.00018 -0.00020 -0.00018
Cl32 0.00001 -0.00023 -0.00084
Cl33 -0.00017 -0.00025 -0.00056
Cl34 -0.00013 -0.00053 -0.00030
Cl35 -0.00001 -0.00071 -0.00070
Cl36 0.00011 -0.00010 -0.00090
Mn1 -0.00022 0.00070 0.00079
Mn2 0.00043 0.00166 0.00147
Mn3 -0.01293 -0.01303 -0.03341
Mn4 0.01481 0.00128 -0.01577
Ni1 -0.00065 0.00208 -0.00157
Ni2 -0.00105 0.00231 0.00019
Ni3 -0.00048 0.00038 0.00113
Ni4 -0.00017 0.00005 0.00140
Cu1 0.00003 -0.00037 0.00018
Cu2 -0.00044 -0.00006 0.00030
Cu3 0.00089 0.00083 0.00141
Cu4 0.00026 0.00095 0.00098
Zn1 0.00043 0.00028 -0.00032
Zn2 -0.00371 0.00687 -0.00782
Zn3 0.00077 0.00240 -0.00280
Zn4 -0.00018 -0.00021 0.00117
Zn5 0.00001 -0.00020 0.00104
Zn6 -0.00069 -0.00057 -0.00075

Cl18 moved by 0.01500 -0.00001 0.00002; energy -124500.433150
Cl1 -0.00176 0.01027 -0.00286
Cl2 0.00002 0.00021 -0.00017
Cl3 -0.00003 -0.00094 -0.00010
Cl4 0.00869 -0.00689 0.00968
Cl5 0.01691 0.00148 0.00180
Cl6 0.00006 0.00001 -0.00001
Cl7 -0.00016 0.00027 -0.00014
Cl8 -0.00001 0.00013 -0.00008
Cl9 -0.00001 -0.00007 -0.00016
Cl10 -0.00002 0.00061 0.00038
Cl11 -0.00002 -0.00010 -0.00019
Cl12 0.00006 0.00006 0.00007
Cl13 -0.00031 -0.00009 -0.00033
Cl14 0.01955 -0.00172 -0.00079
Cl15 -0.00171 -0.00271 -0.00877
Cl16 -0.00002 -0.00024 0.00002
Cl17 -0.00062 0.00127 0.00052
Cl18 -0.06608 0.00271 0.00053
Cl19 0.00009 0.00007 -0.00017
Cl20 -0.00080 -0.00039 -0.00077
Cl21 0.00002 0.00020 -0.00010
Cl22 0.00004 0.00019 -0.00007
Cl23 -0.00010 0.00015 -0.00028
Cl24 -0.00022 -0.00017 -0.00028
Cl25 -0.00011 -0.00012 -0.00012
Cl26 0.00015 0.00021 0.00033
Cl27 0.00000 0.00013 -0.00025
Cl28 0.00004 0.00003 -0.00022
Cl29 0.00029 0.00001 0.00013
Cl30 0.00000 0.00010 0.00045
Cl31 0.00020 -0.00002 -0.00132
Cl32 0.00008 0.00001 -0.00030
Cl33 -0.00030 0.00001 -0.00023
Cl34 0.00052 -0.00098 0.00092
Cl35 0.00005 -0.00040 -0.00015
Cl36 0.00014 -0.00008 -0.00039
Mn1 -0.00012 0.00002 0.00012
Mn2 0.00015 0.00014 0.00048
Mn3 0.00004 -0.00009 -0.00014
Mn4 -0.00019 0.00104 -0.00087
Ni1 0.01226 -0.00768 0.00383
Ni2 -0.00019 0.00017 0.00008
Ni3 -0.00032 0.00004 0.00016
Ni4 -0.00012 -0.00013 0.00044
Cu1 0.00001 0.00012 -0.00036
Cu2 -0.00020 -0.00016 -0.00038
Cu3 0.00055 0.00022 0.00036
Cu4 0.00021 0.00028 -0.00009
Zn1 -0.00027 -0.00052 -0.00110
Zn2 0.00537 0.00103 0.00598
Zn3 0.00872 0.00294 -0.00550
Zn4 -0.00013 -0.00013 0.00037
Zn5 -0.00004 -0.00038 0.00040
Zn6 -0.00036 -0.00009 -0.00037

Cl18 moved by -0.01500 0.00001 -0.00002; energy -124500.433156
Cl1 0.00110 -0.01080 0.00315
Cl2 0.00013 0.00005 -0.00012
Cl3 0.00069 0.00127 0.00077
Cl4 -0.00908 0.00693 -0.00960
Cl5 -0.01699 -0.00128 -0.00088
Cl6 -0.00019 0.00010 -0.00048
Cl7 -0.00004 0.00041 0.00015
Cl8 -0.00011 -0.00001 -0.00002
Cl9 -0.00003 0.00000 -0.00020
Cl10 -0.00003 0.00032 -0.00003
Cl11 0.00013 0.00010 -0.00020
Cl12 0.00015 0.00011 0.00003
Cl13 0.00013 -0.00006 0.00043
Cl14 -0.01967 0.00119 0.00098
Cl15 0.00195 0.00264 0.00877
Cl16 -0.00001 0.00013 -0.00002
Cl17 0.00065 -0.00131 -0.00030
Cl18 0.06502 -0.00376 0.00152
Cl19 0.00011 0.00003 -0.00018
Cl20 0.00121 0.00019 0.00101
Cl21 0.00007 0.00012 -0.00012
Cl22 -0.00001 0.00022 0.00000
Cl23 -0.00012 0.00005 -0.00015
Cl24 -0.00014 -0.00018 -0.00009
Cl25 -0.00009 -0.00004 -0.00009
Cl26 0.00017 0.00026 0.00036
Cl27 -0.00003 -0.00081 0.00001
Cl28 -0.00005 0.00007 -0.00033
Cl29 0.00027 0.00011 0.00013
Cl30 -0.00004 0.00011 0.00040
Cl31 -0.00002 0.00017 0.00184
Cl32 -0.00003 -0.00002 -0.00024
Cl33 -0.00016 -0.00005 -0.00012
Cl34 -0.00081 0.00032 -0.00088
Cl35 0.00013 -0.00046 -0.00013
Cl36 0.00016 -0.00006 -0.00037
Mn1 -0.00021 -0.00005 0.00047
Mn2 0.00008 -0.00007 0.00040
Mn3 0.00003 -0.00001 0.00025
Mn4 0.00026 -0.00097 0.00043
Ni1 -0.01185 0.00849 -0.00478
Ni2 0.00006 -0.00008 0.00013
Ni3 -0.00059 -0.00018 -0.00002
Ni4 -0.00013 -0.00012 0.00039
Cu1 0.00002 0.00018 -0.00026
Cu2 -0.00021 -0.00053 -0.00062
Cu3 0.00043 0.00031 0.00039
Cu4 0.00025 0.00055 0.00006
Zn1 0.00068 0.00032 0.00119
Zn2 -0.00530 -0.00107 -0.00665
Zn3 -0.00721 -0.00221 0.00365
Zn4 -0.00004 -0.00005 0.00030
Zn5 0.00000 -0.00005 0.00053
Zn6 -0.00069 -0.00048 -0.00091

Cl18 moved by 0.00289 0.01472 0.00005; energy -124500.433039
Cl1 0.00617 0.01693 -0.00825
Cl2 0.00008 0.00004 -0.00002
Cl3 -0.00090 0.00140 0.00076
Cl4 -0.00286 -0.00465 -0.00371
Cl5 0.00256 0.00138 0.00268
Cl6 -0.00013 0.00002 -0.00031
Cl7 -0.00011 0.00092 -0.00001
Cl8 -0.00003 0.00123 0.00006
Cl9 0.00001 0.00038 0.00004
Cl10 0.00017 0.00173 0.00058
Cl11 -0.00005 0.00031 -0.00036
Cl12 0.00012 0.00094 0.00041
Cl13 -0.00021 -0.00049 0.00030
Cl14 0.00564 0.00142 0.00267
Cl15 -0.00282 -0.00379 0.00137
Cl16 -0.00019 0.00041 0.00066
Cl17 -0.00108 0.01113 0.00698
Cl18 -0.00906 -0.08092 0.00686
Cl19 0.00011 0.00004 0.00001
Cl20 0.00062 0.00992 0.00575
Cl21 0.00006 0.00015 -0.00003
Cl22 0.00001 0.00011 0.00022
Cl23 -0.00010 0.00001 0.00002
Cl24 -0.00026 0.00064 0.00012
Cl25 -0.00013 0.00014 -0.00006
Cl26 0.00018 0.00043 0.00039
Cl27 0.00014 0.00160 -0.00105
Cl28 -0.00001 0.00012 -0.00025
Cl29 0.00027 0.00115 0.00038
Cl30 -0.00001 0.00025 0.00042
Cl31 0.00010 -0.00031 -0.00030
Cl32 0.00006 -0.00006 -0.00019
Cl33 -0.00018 -0.00024 -0.00004
Cl34 -0.00062 -0.00009 -0.00077
Cl35 0.00011 -0.00044 -0.00010
Cl36 0.00016 -0.00014 -0.00019
Mn1 -0.00015 -0.00004 0.00040
Mn2 -0.00002 -0.00050 0.00060
Mn3 -0.00090 -0.00166 -0.00236
Mn4 0.00126 -0.00055 -0.00302
Ni1 -0.00767 0.03235 -0.00500
Ni2 -0.00016 -0.00093 -0.00020
Ni3 -0.00031 0.00021 -0.00011
Ni4 -0.00007 -0.00005 0.00003
Cu1 0.00004 -0.00126 -0.00061
Cu2 -0.00028 -0.00090 -0.00026
Cu3 0.00049 0.00018 0.00076
Cu4 0.00016 0.00074 0.00011
Zn1 -0.00108 -0.00252 -0.00202
Zn2 0.00168 0.00587 0.00167
Zn3 0.00920 0.01089 -0.00414
Zn4 -0.00007 -0.00002 -0.00011
Zn5 0.00003 -0.00008 0.00028
Zn6 0.00006 -0.00338 -0.00111

Cl18 moved by -0.00289 -0.01472 -0.00005; energy -124500.433050
Cl1 -0.00658 -0.01703 0.00827
Cl2 0.00008 0.00022 -0.00026
Cl3 0.00151 -0.00111 -0.00008
Cl4 0.00263 0.00448 0.00400
Cl5 -0.00257 -0.00152 -0.00189
Cl6 0.00000 0.00008 -0.00017
Cl7 -0.00009 -0.00024 0.00001
Cl8 -0.00009 -0.00112 -0.00017
Cl9 -0.00005 -0.00045 -0.00041
Cl10 -0.00023 -0.00080 -0.00023
Cl11 0.00016 -0.00032 -0.00001
Cl12 0.00010 -0.00076 -0.00031
Cl13 0.00003 0.00035 -0.00020
Cl14 -0.00593 -0.00161 -0.00234
Cl15 0.00314 0.00378 -0.00124
Cl16 0.00017 -0.00051 -0.00067
Cl17 0.00113 -0.01152 -0.00697
Cl18 0.00991 0.07853 -0.00542
Cl19 0.00009 0.00007 -0.00037
Cl20 -0.00021 -0.00982 -0.00533
Cl21 0.00003 0.00017 -0.00020
Cl22 0.00002 0.00029 -0.00029
Cl23 -0.00012 0.00019 -0.00045
Cl24 -0.00011 -0.00100 -0.00049
Cl25 -0.00008 -0.00031 -0.00016
Cl26 0.00014 0.00005 0.00031
Cl27 -0.00019 -0.00238 0.00086
Cl28 0.00000 -0.00003 -0.00030
Cl29 0.00028 -0.00103 -0.00011
Cl30 -0.00003 -0.00003 0.00043
Cl31 0.00007 0.00046 0.00080
Cl32 -0.00002 0.00006 -0.00034
Cl33 -0.00027 0.00020 -0.00032
Cl34 0.00031 -0.00054 0.00078
Cl35 0.00008 -0.00042 -0.00018
Cl36 0.00015 0.00001 -0.00057
Mn1 -0.00018 0.00002 0.00019
Mn2 0.00025 0.00058 0.00029
Mn3 0.00100 0.00156 0.00251
Mn4 -0.00123 0.00058 0.00256
Ni1 0.00719 -0.02995 0.00376
Ni2 0.00002 0.00103 0.00042
Ni3 -0.00061 -0.00037 0.00024
Ni4 -0.00017 -0.00020 0.00081
Cu1 -0.00001 0.00157 -0.00001
Cu2 -0.00012 0.00020 -0.00074
Cu3 0.00048 0.00035 -0.00001
Cu4 0.00030 0.00009 -0.00014
Zn1 0.00147 0.00239 0.00209
Zn2 -0.00172 -0.00574 -0.00226
Zn3 -0.00888 -0.01075 0.00307
Zn4 -0.00010 -0.00016 0.00078
Zn5 -0.00008 -0.00035 0.00064
Zn6 -0.00109 0.00281 -0.00016

Cl18 moved by 0.00150 0.00339 0.01454; energy -124500.433023
Cl1 -0.00064 -0.00478 -0.00189
Cl2 0.00013 0.00014 0.00048
Cl3 -0.00035 0.00083 -0.00147
Cl4 0.01012 -0.01003 0.00515
Cl5 0.00103 0.00329 -0.00061
Cl6 -0.00002 -0.00018 0.00037
Cl7 -0.00019 0.00040 -0.00041
Cl8 -0.00010 0.00057 0.00013
Cl9 0.00000 0.00017 0.00014
Cl10 0.00019 0.00085 -0.00041
Cl11 0.00000 0.00002 -0.00006
Cl12 0.00005 0.00064 0.00008
Cl13 -0.00052 0.00006 -0.00052
Cl14 0.00363 0.00233 -0.00103
Cl15 -0.00920 0.00187 0.01843
Cl16 -0.00008 0.00064 0.00048
Cl17 -0.00095 0.00897 0.00335
Cl18 -0.00572 -0.01127 -0.08200
Cl19 0.00011 0.00025 0.00034
Cl20 -0.00008 0.00956 0.00278
Cl21 0.00006 0.00020 0.00041
Cl22 -0.00002 0.00045 0.00050
Cl23 -0.00013 0.00027 0.00051
Cl24 -0.00017 0.00044 -0.00015
Cl25 -0.00012 -0.00004 0.00024
Cl26 0.00019 0.00028 0.00046
Cl27 -0.00001 -0.00085 -0.00008
Cl28 0.00005 0.00000 0.00015
Cl29 0.00024 0.00073 0.00040
Cl30 -0.00001 0.00001 0.00065
Cl31 -0.00117 -0.00035 0.00480
Cl32 -0.00006 0.00024 0.00031
Cl33 -0.00032 0.00013 0.00005
Cl34 0.00055 -0.00121 0.00095
Cl35 0.00017 -0.00043 0.00022
Cl36 0.00017 0.00018 0.00014
Mn1 0.00001 0.00020 -0.00050
Mn2 -0.00001 0.00014 -0.00006
Mn3 -0.00057 -0.00126 -0.00114
Mn4 0.00171 -0.00277 -0.00010
Ni1 0.00433 -0.00408 0.01127
Ni2 0.00003 -0.00047 -0.00022
Ni3 -0.00075 -0.00058 -0.00105
Ni4 -0.00016 -0.00068 -0.00065
Cu1 -0.00012 -0.00010 -0.00005
Cu2 -0.00007 -0.00005 -0.00016
Cu3 0.00038 0.00087 -0.00005
Cu4 0.00060 0.00038 -0.00073
Zn1 -0.00022 -0.00230 0.00198
Zn2 0.01005 0.00998 0.02581
Zn3 -0.01223 -0.00036 0.01424
Zn4 -0.00006 -0.00050 -0.00096
Zn5 -0.00002 -0.00024 -0.00081
Zn6 0.00029 -0.00255 0.00025

Cl18 moved by -0.00150 -0.00339 -0.01454; energy -124500.433004
Cl1 0.00004 0.00413 0.00224
Cl2 0.00002 0.00012 -0.00077
Cl3 0.00099 -0.00052 0.00213
Cl4 -0.01059 0.01012 -0.00501
Cl5 -0.00114 -0.00340 0.00131
Cl6 -0.00011 0.00029 -0.00085
Cl7 -0.00001 0.00027 0.00041
Cl8 -0.00003 -0.00046 -0.00023
Cl9 -0.00003 -0.00024 -0.00050
Cl10 -0.00024 0.00008 0.00075
Cl11 0.00012 -0.00002 -0.00032
Cl12 0.00017 -0.00046 0.00002
Cl13 0.00036 -0.00019 0.00067
Cl14 -0.00379 -0.00254 0.00142
Cl15 0.00986 -0.00195 -0.01898
Cl16 0.00005 -0.00076 -0.00048
Cl17 0.00100 -0.00925 -0.00320
Cl18 0.00672 0.01230 0.08486
Cl19 0.00009 -0.00014 -0.00070
Cl20 0.00047 -0.00951 -0.00249
Cl21 0.00003 0.00012 -0.00063
Cl22 0.00006 -0.00004 -0.00057
Cl23 -0.00008 -0.00007 -0.00094
Cl24 -0.00019 -0.00079 -0.00022
Cl25 -0.00008 -0.00012 -0.00045
Cl26 0.00013 0.00019 0.00023
Cl27 -0.00002 0.00015 -0.00016
Cl28 -0.00006 0.00010 -0.00070
Cl29 0.00032 -0.00061 -0.00014
Cl30 -0.00003 0.00019 0.00019
Cl31 0.00127 0.00048 -0.00411
Cl32 0.00010 -0.00025 -0.00084
Cl33 -0.00014 -0.00017 -0.00040
Cl34 -0.00084 0.00056 -0.00092
Cl35 0.00001 -0.00043 -0.00050
Cl36 0.00013 -0.00031 -0.00090
Mn1 -0.00034 -0.00023 0.00108
Mn2 0.00023 -0.00007 0.00094
Mn3 0.00066 0.00115 0.00126
Mn4 -0.00169 0.00283 -0.00040
Ni1 -0.00365 0.00413 -0.01199
Ni2 -0.00017 0.00056 0.00042
Ni3 -0.00017 0.00042 0.00118
Ni4 -0.00009 0.00043 0.00148
Cu1 0.00015 0.00041 -0.00057
Cu2 -0.00033 -0.00064 -0.00083
Cu3 0.00060 -0.00033 0.00080
Cu4 -0.00012 0.00045 0.00070
Zn1 0.00061 0.00215 -0.00187
Zn2 -0.01123 -0.01088 -0.02827
Zn3 0.01245 0.00065 -0.01506
Zn4 -0.00011 0.00032 0.00163
Zn5 -0.00003 -0.00019 0.00174
Zn6 -0.00132 0.00197 -0.00151

Cl19 moved by 0.01500 -0.00001 0.00002; energy -124500.433162
Cl1 -0.00028 -0.00027 0.00014
Cl2 -0.00154 -0.00252 -0.00882
Cl3 0.00037 0.00014 0.00025
Cl4 -0.00014 0.00000 0.00005
Cl5 -0.00005 -0.00008 0.00035
Cl6 -0.00030 0.00002 -0.00060
Cl7 -0.00003 0.00031 0.00009
Cl8 -0.00006 0.00002 -0.00004
Cl9 0.00003 0.00003 -0.00023
Cl10 -0.00008 0.00051 0.00017
Cl11 0.00005 -0.00018 -0.00017
Cl12 0.00010 0.00005 0.00003
Cl13 0.00003 -0.00012 0.00028
Cl14 -0.00009 -0.00007 0.00019
Cl15 0.00012 0.00005 -0.00002
Cl16 -0.00009 -0.00015 0.00001
Cl17 0.00006 -0.00007 0.00015
Cl18 -0.00001 0.00000 0.00019
Cl19 -0.06424 0.00476 -0.00272
Cl20 0.00017 -0.00007 0.00009
Cl21 0.01928 -0.00065 -0.00061
Cl22 0.01709 0.00161 0.00134
Cl23 0.00862 -0.00676 0.00936
Cl24 0.00007 -0.00017 -0.00164
Cl25 -0.00015 -0.00009 -0.00008
Cl26 0.00023 0.00063 0.00023
Cl27 -0.00004 -0.00035 -0.00012
Cl28 -0.00059 0.00116 0.00009
Cl29 0.00110 -0.00089 0.00113
Cl30 -0.00005 0.00001 0.00029
Cl31 0.00006 0.00011 0.00023
Cl32 -0.00046 -0.00107 -0.00060
Cl33 -0.00119 -0.00039 -0.00116
Cl34 -0.00016 -0.00039 -0.00002
Cl35 0.00009 -0.00034 0.00004
Cl36 -0.00110 0.01026 -0.00359
Mn1 -0.00044 0.00097 -0.00045
Mn2 0.00012 0.00000 0.00026
Mn3 0.00008 0.00005 0.00011
Mn4 0.00006 0.00007 -0.00041
Ni1 0.00033 0.00012 -0.00040
Ni2 -0.00020 0.00017 0.00009
Ni3 -0.00079 -0.00032 -0.00091
Ni4 0.01242 -0.00935 0.00491
Cu1 0.00010 0.00008 -0.00033
Cu2 -0.00022 -0.00006 -0.00033
Cu3 0.00049 0.00022 0.00032
Cu4 0.00038 0.00055 0.00020
Zn1 0.00032 0.00001 0.00014
Zn2 0.00006 -0.00006 -0.00015
Zn3 -0.00007 0.00007 -0.00038
Zn4 0.00591 0.00185 -0.00314
Zn5 0.00527 0.00101 0.00691
Zn6 -0.00064 -0.00039 -0.00074

Cl19 moved by -0.01500 0.00001 -0.00002; energy -124500.433154
Cl1 -0.00028 -0.00027 0.00015
Cl2 0.00181 0.00279 0.00853
Cl3 0.00027 0.00018 0.00043
Cl4 -0.00016 -0.00009 0.00018
Cl5 -0.00008 -0.00003 0.00042
Cl6 0.00016 0.00008 0.00012
Cl7 -0.00017 0.00037 -0.00008
Cl8 -0.00007 0.00009 -0.00006
Cl9 -0.00007 -0.00010 -0.00014
Cl10 0.00003 0.00043 0.00018
Cl11 0.00006 0.00018 -0.00021
Cl12 0.00012 0.00013 0.00007
Cl13 -0.00021 -0.00003 -0.00018
Cl14 -0.00003 -0.00015 0.00017
Cl15 0.00023 -0.00011 0.00002
Cl16 0.00006 0.00004 -0.00001
Cl17 -0.00003 -0.00004 0.00005
Cl18 0.00001 -0.00003 0.00018
Cl19 0.06546 -0.00362 0.00075
Cl20 0.00025 -0.00006 0.00018
Cl21 -0.01917 0.00126 0.00055
Cl22 -0.01712 -0.00152 -0.00157
Cl23 -0.00874 0.00684 -0.00964
Cl24 -0.00045 -0.00019 0.00126
Cl25 -0.00006 -0.00007 -0.00013
Cl26 0.00009 -0.00017 0.00046
Cl27 0.00000 -0.00033 -0.00012
Cl28 0.00059 -0.00113 -0.00066
Cl29 -0.00056 0.00104 -0.00090
Cl30 0.00001 0.00020 0.00055
Cl31 0.00011 0.00004 0.00029
Cl32 0.00047 0.00104 0.00007
Cl33 0.00074 0.00042 0.00083
Cl34 -0.00015 -0.00023 0.00004
Cl35 0.00010 -0.00052 -0.00033
Cl36 0.00149 -0.01041 0.00283
Mn1 0.00009 -0.00100 0.00100
Mn2 0.00011 0.00007 0.00063
Mn3 0.00000 -0.00015 0.00001
Mn4 -0.00002 0.00000 -0.00007
Ni1 0.00033 0.00007 -0.00045
Ni2 0.00006 -0.00007 0.00013
Ni3 -0.00014 0.00021 0.00103
Ni4 -0.01243 0.00846 -0.00396
Cu1 -0.00007 0.00022 -0.00030
Cu2 -0.00018 -0.00065 -0.00067
Cu3 0.00048 0.00030 0.00043
Cu4 0.00009 0.00028 -0.00023
Zn1 0.00007 -0.00018 -0.00007
Zn2 0.00010 0.00025 -0.00003
Zn3 0.00001 0.00013 -0.00046
Zn4 -0.00757 -0.00254 0.00476
Zn5 -0.00524 -0.00122 -0.00551
Zn6 -0.00040 -0.00019 -0.00053

Cl19 moved by 0.00289 0.01472 0.00005; energy -124500.433047
Cl1 -0.00027 -0.00033 0.00038
Cl2 -0.00283 -0.00356 0.00113
Cl3 0.00040 0.00009 0.00044
Cl4 -0.00013 -0.00013 0.00036
Cl5 -0.00006 -0.00017 0.00063
Cl6 -0.00020 -0.00035 0.00001
Cl7 -0.00014 0.00060 -0.00003
Cl8 -0.00003 0.00046 0.00018
Cl9 0.00001 0.00111 -0.00005
Cl10 -0.00003 0.00046 0.00020
Cl11 -0.00012 0.00046 0.00048
Cl12 0.00008 0.00031 0.00011
Cl13 -0.00016 -0.00010 0.00000
Cl14 -0.00005 -0.00012 0.00028
Cl15 0.00018 -0.00011 0.00014
Cl16 -0.00011 0.00026 -0.00016
Cl17 0.00001 0.00002 0.00014
Cl18 0.00002 -0.00003 0.00038
Cl19 -0.00877 -0.07915 0.00609
Cl20 0.00021 -0.00028 0.00032
Cl21 0.00627 0.00182 0.00247
Cl22 0.00263 0.00178 0.00217
Cl23 -0.00275 -0.00441 -0.00409
Cl24 -0.00010 -0.00047 -0.00078
Cl25 -0.00010 0.00077 0.00026
Cl26 0.00026 0.00201 -0.00044
Cl27 -0.00001 -0.00005 -0.00003
Cl28 -0.00118 0.01141 0.00675
Cl29 -0.00036 0.00068 -0.00083
Cl30 -0.00016 0.00079 0.00044
Cl31 0.00008 0.00079 0.00062
Cl32 -0.00103 0.00088 0.00005
Cl33 -0.00008 0.00940 0.00468
Cl34 -0.00003 0.00057 0.00038
Cl35 0.00017 0.00062 0.00016
Cl36 0.00644 0.01614 -0.00851
Mn1 0.00107 -0.00062 -0.00253
Mn2 -0.00084 -0.00158 -0.00198
Mn3 -0.00009 -0.00059 0.00019
Mn4 0.00003 -0.00001 -0.00017
Ni1 0.00035 0.00016 -0.00084
Ni2 -0.00015 -0.00092 -0.00022
Ni3 -0.00152 -0.00216 -0.00161
Ni4 -0.00787 0.03138 -0.00424
Cu1 -0.00002 -0.00003 0.00012
Cu2 -0.00031 -0.00139 -0.00058
Cu3 0.00058 -0.00108 0.00006
Cu4 0.00092 -0.00201 -0.00020
Zn1 0.00036 0.00025 -0.00017
Zn2 0.00014 0.00022 -0.00030
Zn3 -0.00001 0.00017 -0.00087
Zn4 0.00826 0.01055 -0.00295
Zn5 0.00160 0.00546 0.00242
Zn6 -0.00055 0.00002 -0.00049

Cl19 moved by -0.00289 -0.01472 -0.00005; energy -124500.433034
Cl1 -0.00030 -0.00022 -0.00009
Cl2 0.00303 0.00377 -0.00155
Cl3 0.00024 0.00022 0.00024
Cl4 -0.00016 0.00004 -0.00013
Cl5 -0.00007 0.00005 0.00014
Cl6 0.00007 0.00044 -0.00050
Cl7 -0.00006 0.00008 0.00004
Cl8 -0.00009 -0.00035 -0.00028
Cl9 -0.00005 -0.00117 -0.00030
Cl10 -0.00003 0.00047 0.00015
Cl11 0.00023 -0.00047 -0.00085
Cl12 0.00013 -0.00014 -0.00001
Cl13 -0.00003 -0.00005 0.00010
Cl14 -0.00007 -0.00010 0.00007
Cl15 0.00018 0.00005 -0.00014
Cl16 0.00009 -0.00037 0.00016
Cl17 0.00003 -0.00013 0.00006
Cl18 -0.00002 0.00000 -0.00002
Cl19 0.00808 0.08167 -0.00757
Cl20 0.00021 0.00015 -0.00005
Cl21 -0.00600 -0.00153 -0.00267
Cl22 -0.00272 -0.00136 -0.00226
Cl23 0.00247 0.00469 0.00360
Cl24 -0.00027 0.00011 0.00041
Cl25 -0.00011 -0.00093 -0.00047
Cl26 0.00008 -0.00146 0.00109
Cl27 -0.00003 -0.00064 -0.00021
Cl28 0.00114 -0.01103 -0.00712
Cl29 0.00092 -0.00056 0.00108
Cl30 0.00012 -0.00058 0.00041
Cl31 0.00009 -0.00063 -0.00010
Cl32 0.00109 -0.00087 -0.00058
Cl33 -0.00036 -0.00967 -0.00517
Cl34 -0.00028 -0.00120 -0.00037
Cl35 0.00001 -0.00148 -0.00044
Cl36 -0.00629 -0.01670 0.00801
Mn1 -0.00139 0.00063 0.00309
Mn2 0.00105 0.00165 0.00284
Mn3 0.00017 0.00048 -0.00007
Mn4 0.00001 0.00007 -0.00031
Ni1 0.00031 0.00003 -0.00001
Ni2 0.00002 0.00101 0.00043
Ni3 0.00060 0.00198 0.00175
Ni4 0.00881 -0.03391 0.00551
Cu1 0.00006 0.00033 -0.00074
Cu2 -0.00010 0.00069 -0.00042
Cu3 0.00041 0.00160 0.00069
Cu4 -0.00046 0.00284 0.00016
Zn1 0.00003 -0.00041 0.00025
Zn2 0.00002 -0.00003 0.00012
Zn3 -0.00006 0.00003 0.00003
Zn4 -0.00880 -0.01068 0.00384
Zn5 -0.00146 -0.00582 -0.00109
Zn6 -0.00049 -0.00060 -0.00079

Cl19 moved by 0.00150 0.00339 0.01454; energy -124500.433022
Cl1 -0.00029 -0.00004 0.00069
Cl2 -0.00955 0.00203 0.01846
Cl3 0.00024 0.00041 0.00110
Cl4 -0.00017 0.00011 0.00084
Cl5 -0.00009 0.00020 0.00096
Cl6 -0.00052 0.00018 -0.00087
Cl7 0.00000 0.00025 0.00044
Cl8 -0.00005 0.00026 0.00025
Cl9 -0.00005 0.00046 -0.00003
Cl10 0.00006 0.00048 0.00057
Cl11 -0.00001 0.00071 0.00028
Cl12 0.00010 0.00013 0.00039
Cl13 -0.00005 -0.00032 0.00067
Cl14 -0.00005 -0.00008 0.00072
Cl15 0.00023 -0.00003 0.00063
Cl16 -0.00007 -0.00004 0.00014
Cl17 0.00007 -0.00011 0.00053
Cl18 0.00001 0.00017 0.00070
Cl19 -0.00751 -0.01147 -0.08251
Cl20 0.00018 0.00007 0.00057
Cl21 0.00407 0.00268 -0.00127
Cl22 0.00129 0.00344 -0.00104
Cl23 0.01029 -0.01021 0.00500
Cl24 -0.00148 -0.00066 0.00339
Cl25 -0.00017 0.00048 -0.00009
Cl26 0.00017 -0.00015 0.00037
Cl27 -0.00003 -0.00030 0.00001
Cl28 -0.00106 0.00923 0.00304
Cl29 0.00118 -0.00122 0.00118
Cl30 -0.00022 0.00027 0.00011
Cl31 0.00003 0.00051 0.00030
Cl32 -0.00056 0.00044 -0.00198
Cl33 -0.00079 0.00878 0.00194
Cl34 -0.00007 0.00012 0.00033
Cl35 0.00016 -0.00006 -0.00068
Cl36 -0.00011 -0.00442 -0.00220
Mn1 0.00154 -0.00285 0.00041
Mn2 -0.00051 -0.00117 -0.00073
Mn3 -0.00007 0.00007 -0.00043
Mn4 0.00019 0.00026 -0.00105
Ni1 0.00026 -0.00042 -0.00152
Ni2 0.00002 -0.00046 -0.00020
Ni3 -0.00071 -0.00202 0.00157
Ni4 0.00367 -0.00415 0.01213
Cu1 -0.00008 0.00074 -0.00078
Cu2 -0.00018 -0.00008 -0.00038
Cu3 0.00038 0.00006 0.00063
Cu4 0.00128 -0.00132 0.00080
Zn1 0.00001 -0.00060 -0.00137
Zn2 0.00009 0.00008 -0.00139
Zn3 -0.00001 -0.00027 -0.00171
Zn4 -0.01179 -0.00039 0.01462
Zn5 0.01079 0.01052 0.02812
Zn6 -0.00007 -0.00025 -0.00170

Cl19 moved by -0.00150 -0.00339 -0.01454; energy -124500.433041
Cl1 -0.00027 -0.00050 -0.00040
Cl2 0.00940 -0.00176 -0.01822
Cl3 0.00041 -0.00010 -0.00043
Cl4 -0.00012 -0.00020 -0.00061
Cl5 -0.00004 -0.00031 -0.00019
Cl6 0.00037 -0.00010 0.00034
Cl7 -0.00020 0.00044 -0.00043
Cl8 -0.00007 -0.00015 -0.00035
Cl9 0.00001 -0.00053 -0.00034
Cl10 -0.00012 0.00046 -0.00022
Cl11 0.00012 -0.00071 -0.00067
Cl12 0.00012 0.00005 -0.00030
Cl13 -0.00014 0.00016 -0.00058
Cl14 -0.00007 -0.00014 -0.00037
Cl15 0.00012 -0.00003 -0.00063
Cl16 0.00004 -0.00007 -0.00014
Cl17 -0.00003 0.00000 -0.00033
Cl18 -0.00001 -0.00020 -0.00034
Cl19 0.00675 0.01049 0.07959
Cl20 0.00024 -0.00020 -0.00030
Cl21 -0.00393 -0.00239 0.00101
Cl22 -0.00128 -0.00303 0.00103
Cl23 -0.01033 0.01023 -0.00534
Cl24 0.00118 0.00033 -0.00389
Cl25 -0.00004 -0.00064 -0.00013
Cl26 0.00015 0.00063 0.00031
Cl27 -0.00001 -0.00038 -0.00024
Cl28 0.00102 -0.00897 -0.00356
Cl29 -0.00064 0.00137 -0.00094
Cl30 0.00019 -0.00007 0.00074
Cl31 0.00014 -0.00035 0.00022
Cl32 0.00061 -0.00045 0.00146
Cl33 0.00036 -0.00897 -0.00229
Cl34 -0.00025 -0.00075 -0.00031
Cl35 0.00002 -0.00079 0.00040
Cl36 0.00044 0.00440 0.00137
Mn1 -0.00185 0.00282 0.00020
Mn2 0.00073 0.00125 0.00162
Mn3 0.00015 -0.00016 0.00056
Mn4 -0.00015 -0.00019 0.00058
Ni1 0.00039 0.00061 0.00067
Ni2 -0.00016 0.00056 0.00042
Ni3 -0.00020 0.00185 -0.00147
Ni4 -0.00395 0.00404 -0.01143
Cu1 0.00011 -0.00045 0.00016
Cu2 -0.00023 -0.00063 -0.00062
Cu3 0.00059 0.00045 0.00012
Cu4 -0.00083 0.00215 -0.00086
Zn1 0.00039 0.00044 0.00146
Zn2 0.00007 0.00011 0.00121
Zn3 -0.00006 0.00047 0.00087
Zn4 0.01134 0.00012 -0.01396
Zn5 -0.00952 -0.00986 -0.02491
Zn6 -0.00099 -0.00033 0.00043

Cl20 moved by 0.01500 -0.00001 0.00002; energy -124500.433172
Cl1 -0.00142 -0.00318 -0.01058
Cl2 0.00007 0.00014 -0.00013
Cl3 0.01011 -0.00443 0.01277
Cl4 -0.00049 0.00092 0.00088
Cl5 0.01732 -0.00115 0.00040
Cl6 -0.00004 0.00008 -0.00032
Cl7 -0.00034 0.00098 -0.00027
Cl8 0.00008 -0.00006 0.00018
Cl9 0.00002 -0.00005 -0.00013
Cl10 -0.00037 0.00883 -0.00220
Cl11 -0.00001 0.00007 -0.00016
Cl12 0.00007 -0.00001 0.00004
Cl13 -0.00010 -0.00001 0.00007
Cl14 -0.00010 -0.00002 0.00009
Cl15 0.00013 -0.00028 -0.00005
Cl16 -0.00003 -0.00011 -0.00002
Cl17 0.00003 0.00000 0.00000
Cl18 -0.00101 0.00064 -0.00012
Cl19 0.00006 0.00006 -0.00021
Cl20 -0.06337 0.00007 -0.00688
Cl21 0.00008 0.00014 -0.00015
Cl22 0.00029 0.00023 -0.00127
Cl23 -0.00005 0.00010 -0.00029
Cl24 0.01661 0.00308 0.00186
Cl25 -0.00012 -0.00006 -0.00008
Cl26 0.00010 0.00031 0.00033
Cl27 -0.00014 -0.00019 0.00007
Cl28 -0.00002 0.00007 -0.00024
Cl29 -0.00029 -0.00180 -0.00154
Cl30 -0.00002 0.00000 0.00040
Cl31 0.00012 0.00046 0.00019
Cl32 0.00008 0.00000 -0.00020
Cl33 0.00059 -0.00093 0.00090
Cl34 -0.00017 -0.00031 -0.00002
Cl35 0.00008 -0.00043 -0.00011
Cl36 0.00010 -0.00002 -0.00035
Mn1 -0.00021 -0.00005 0.00027
Mn2 0.00011 -0.00011 0.00038
Mn3 0.00009 0.00008 0.00016
Mn4 -0.00013 0.00016 -0.00019
Ni1 0.01257 0.00087 0.00933
Ni2 -0.00003 0.00011 -0.00003
Ni3 -0.00034 -0.00018 0.00001
Ni4 -0.00028 -0.00028 0.00028
Cu1 0.00007 -0.00007 -0.00130
Cu2 -0.00031 -0.00024 -0.00066
Cu3 0.00054 0.00018 0.00026
Cu4 0.00014 0.00067 0.00006
Zn1 0.00527 0.00146 -0.00302
Zn2 0.00033 -0.00026 -0.00006
Zn3 -0.00060 0.00121 -0.00081
Zn4 0.00004 -0.00004 0.00041
Zn5 -0.00002 -0.00020 0.00048
Zn6 0.00491 -0.00640 0.00151

Cl20 moved by -0.01500 0.00001 -0.00002; energy -124500.433171
Cl1 0.00077 0.00264 0.01085
Cl2 0.00008 0.00013 -0.00016
Cl3 -0.00955 0.00482 -0.01228
Cl4 0.00022 -0.00101 -0.00067
Cl5 -0.01743 0.00075 0.00018
Cl6 -0.00009 0.00003 -0.00017
Cl7 0.00014 -0.00030 0.00027
Cl8 -0.00020 0.00017 -0.00028
Cl9 -0.00006 -0.00002 -0.00024
Cl10 0.00022 -0.00787 0.00254
Cl11 0.00012 -0.00007 -0.00022
Cl12 0.00015 0.00019 0.00006
Cl13 -0.00009 -0.00015 0.00004
Cl14 -0.00002 -0.00021 0.00025
Cl15 0.00022 0.00022 0.00005
Cl16 0.00000 0.00000 0.00002
Cl17 0.00001 -0.00011 0.00020
Cl18 0.00100 -0.00060 0.00053
Cl19 0.00014 0.00005 -0.00015
Cl20 0.06277 -0.00098 0.00882
Cl21 0.00002 0.00018 -0.00008
Cl22 -0.00025 0.00018 0.00120
Cl23 -0.00016 0.00010 -0.00014
Cl24 -0.01688 -0.00314 -0.00206
Cl25 -0.00008 -0.00010 -0.00013
Cl26 0.00022 0.00017 0.00036
Cl27 0.00010 -0.00050 -0.00031
Cl28 0.00001 0.00003 -0.00031
Cl29 0.00085 0.00184 0.00176
Cl30 -0.00002 0.00020 0.00044
Cl31 0.00005 -0.00031 0.00033
Cl32 -0.00003 -0.00002 -0.00034
Cl33 -0.00103 0.00087 -0.00122
Cl34 -0.00014 -0.00032 0.00003
Cl35 0.00010 -0.00043 -0.00018
Cl36 0.00020 -0.00012 -0.00041
Mn1 -0.00012 0.00002 0.00032
Mn2 0.00011 0.00018 0.00051
Mn3 -0.00001 -0.00018 -0.00004
Mn4 0.00018 -0.00010 -0.00029
Ni1 -0.01212 -0.00092 -0.01075
Ni2 -0.00010 -0.00001 0.00025
Ni3 -0.00057 0.00003 0.00013
Ni4 0.00003 0.00003 0.00055
Cu1 -0.00002 0.00034 0.00069
Cu2 -0.00010 -0.00046 -0.00034
Cu3 0.00044 0.00034 0.00050
Cu4 0.00032 0.00017 -0.00009
Zn1 -0.00352 -0.00115 0.00223
Zn2 -0.00017 0.00045 -0.00013
Zn3 0.00055 -0.00101 0.00000
Zn4 -0.00020 -0.00014 0.00027
Zn5 -0.00002 -0.00023 0.00045
Zn6 -0.00602 0.00634 -0.00284

Cl20 moved by 0.00289 0.01472 0.00005; energy -124500.433060
Cl1 -0.00246 -0.00395 0.00022
Cl2 0.00010 0.00006 0.00015
Cl3 -0.00578 -0.00419 -0.00793
Cl4 0.00068 -0.00016 0.00174
Cl5 0.00472 0.00139 0.00317
Cl6 -0.00004 -0.00007 0.00010
Cl7 0.00025 -0.00055 0.00004
Cl8 -0.00013 0.00017 -0.00019
Cl9 -0.00003 0.00006 -0.00015
Cl10 0.00855 0.01537 -0.00730
Cl11 0.00008 -0.00011 -0.00008
Cl12 0.00004 0.00041 -0.00008
Cl13 -0.00012 0.00041 0.00026
Cl14 -0.00007 0.00084 0.00053
Cl15 -0.00004 0.00038 0.00068
Cl16 -0.00004 0.00021 0.00007
Cl17 -0.00003 0.00140 0.00036
Cl18 -0.00049 0.00990 0.00739
Cl19 0.00009 -0.00016 0.00000
Cl20 -0.01107 -0.07749 0.00173
Cl21 0.00001 -0.00004 0.00022
Cl22 0.00008 0.00001 -0.00058
Cl23 -0.00004 -0.00003 -0.00014
Cl24 0.00331 0.00221 0.00210
Cl25 -0.00008 -0.00009 -0.00001
Cl26 0.00019 0.00084 0.00050
Cl27 0.00003 0.00065 0.00009
Cl28 0.00001 -0.00001 -0.00004
Cl29 0.00046 0.01172 0.00776
Cl30 0.00007 0.00113 0.00074
Cl31 0.00017 0.00192 -0.00043
Cl32 0.00004 0.00020 -0.00027
Cl33 -0.00089 0.00068 -0.00110
Cl34 -0.00027 0.00025 -0.00006
Cl35 0.00010 -0.00009 -0.00007
Cl36 0.00015 -0.00007 -0.00039
Mn1 -0.00012 0.00012 -0.00021
Mn2 0.00016 0.00020 0.00026
Mn3 -0.00005 -0.00077 0.00011
Mn4 -0.00002 -0.00119 -0.00067
Ni1 0.00373 0.01124 0.00476
Ni2 -0.00013 -0.00002 0.00020
Ni3 -0.00055 -0.00043 0.00058
Ni4 -0.00017 0.00017 0.00055
Cu1 -0.00146 -0.00188 -0.00186
Cu2 0.00068 -0.00255 0.00022
Cu3 0.00059 -0.00131 0.00003
Cu4 0.00016 -0.00076 0.00004
Zn1 0.00899 0.01074 -0.00410
Zn2 -0.00073 -0.00184 -0.00244
Zn3 0.00064 -0.00054 -0.00298
Zn4 0.00007 0.00033 0.00010
Zn5 0.00005 -0.00003 -0.00013
Zn6 -0.00942 0.02529 -0.00350

Cl20 moved by -0.00289 -0.01472 -0.00005; energy -124500.433070
Cl1 0.00186 0.00345 0.00023
Cl2 0.00005 0.00021 -0.00044
Cl3 0.00645 0.00443 0.00864
Cl4 -0.00098 0.00010 -0.00152
Cl5 -0.00499 -0.00147 -0.00244
Cl6 -0.00009 0.00018 -0.00058
Cl7 -0.00044 0.00117 -0.00004
Cl8 0.00001 -0.00006 0.00009
Cl9 -0.00001 -0.00013 -0.00021
Cl10 -0.00837 -0.01405 0.00739
Cl11 0.00003 0.00010 -0.00030
Cl12 0.00017 -0.00024 0.00018
Cl13 -0.00006 -0.00056 -0.00015
Cl14 -0.00006 -0.00107 -0.00017
Cl15 0.00039 -0.00043 -0.00069
Cl16 0.00002 -0.00033 -0.00008
Cl17 0.00007 -0.00151 -0.00017
Cl18 0.00049 -0.01018 -0.00723
Cl19 0.00011 0.00026 -0.00036
Cl20 0.01229 0.07545 -0.00028
Cl21 0.00008 0.00036 -0.00044
Cl22 -0.00004 0.00039 0.00049
Cl23 -0.00018 0.00023 -0.00028
Cl24 -0.00356 -0.00257 -0.00245
Cl25 -0.00012 -0.00007 -0.00021
Cl26 0.00013 -0.00037 0.00019
Cl27 -0.00006 -0.00135 -0.00033
Cl28 -0.00002 0.00011 -0.00051
Cl29 0.00009 -0.01134 -0.00729
Cl30 -0.00011 -0.00092 0.00011
Cl31 -0.00002 -0.00184 0.00099
Cl32 0.00001 -0.00021 -0.00026
Cl33 0.00043 -0.00071 0.00075
Cl34 -0.00004 -0.00089 0.00007
Cl35 0.00008 -0.00077 -0.00022
Cl36 0.00015 -0.00006 -0.00037
Mn1 -0.00021 -0.00015 0.00079
Mn2 0.00007 -0.00013 0.00062
Mn3 0.00013 0.00067 0.00002
Mn4 0.00006 0.00125 0.00019
Ni1 -0.00336 -0.01127 -0.00617
Ni2 -0.00001 0.00012 0.00001
Ni3 -0.00037 0.00028 -0.00045
Ni4 -0.00007 -0.00042 0.00029
Cu1 0.00148 0.00220 0.00123
Cu2 -0.00108 0.00185 -0.00119
Cu3 0.00037 0.00185 0.00072
Cu4 0.00031 0.00159 -0.00006
Zn1 -0.00823 -0.01092 0.00394
Zn2 0.00091 0.00202 0.00228
Zn3 -0.00071 0.00070 0.00215
Zn4 -0.00025 -0.00052 0.00057
Zn5 -0.00010 -0.00040 0.00106
Zn6 0.00729 -0.02401 0.00188

Cl20 moved by 0.00150 0.00339 0.01454; energy -124500.432989
Cl1 -0.00730 0.00183 0.01666
Cl2 0.00008 0.00035 0.00050
Cl3 0.00965 -0.00732 0.00594
Cl4 0.00071 0.00152 0.00045
Cl5 0.00261 0.00192 -0.00104
Cl6 -0.00006 0.00020 0.00059
Cl7 -0.00017 -0.00004 -0.00105
Cl8 -0.00002 -0.00011 0.00045
Cl9 0.00000 -0.00005 0.00020
Cl10 -0.00055 -0.00321 -0.00172
Cl11 0.00011 -0.00006 0.00034
Cl12 0.00007 0.00015 0.00015
Cl13 -0.00006 0.00033 0.00040
Cl14 -0.00004 0.00049 0.00011
Cl15 0.00018 0.00082 0.00049
Cl16 -0.00004 0.00002 0.00033
Cl17 0.00000 0.00057 0.00028
Cl18 -0.00102 0.00791 0.00326
Cl19 0.00005 0.00020 0.00026
Cl20 -0.01285 -0.01423 -0.08515
Cl21 -0.00001 0.00039 0.00054
Cl22 -0.00122 -0.00011 0.00302
Cl23 -0.00019 0.00031 0.00054
Cl24 0.00208 0.00332 -0.00110
Cl25 -0.00009 -0.00003 0.00039
Cl26 0.00019 0.00060 0.00039
Cl27 0.00012 -0.00014 -0.00051
Cl28 0.00002 0.00020 0.00030
Cl29 0.00006 0.01010 0.00396
Cl30 0.00006 0.00067 0.00071
Cl31 0.00016 -0.00023 0.00025
Cl32 0.00014 -0.00003 0.00005
Cl33 0.00078 -0.00130 0.00096
Cl34 -0.00038 -0.00012 -0.00037
Cl35 0.00008 -0.00043 0.00003
Cl36 0.00018 -0.00008 0.00001
Mn1 -0.00011 -0.00033 -0.00100
Mn2 0.00013 0.00007 -0.00074
Mn3 -0.00004 -0.00013 -0.00042
Mn4 0.00011 -0.00076 -0.00057
Ni1 0.01257 0.01086 0.03547
Ni2 0.00005 0.00023 -0.00053
Ni3 -0.00051 0.00048 -0.00046
Ni4 0.00037 -0.00010 -0.00040
Cu1 -0.00033 -0.00159 0.00127
Cu2 0.00074 -0.00205 0.00097
Cu3 0.00036 -0.00003 0.00056
Cu4 0.00016 0.00053 0.00023
Zn1 -0.00949 0.00000 0.01218
Zn2 -0.00032 -0.00164 -0.00099
Zn3 0.00104 -0.00251 0.00006
Zn4 -0.00029 -0.00052 -0.00114
Zn5 -0.00004 -0.00074 -0.00096
Zn6 0.00225 -0.00618 0.00585

Cl20 moved by -0.00150 -0.00339 -0.01454; energy -124500.432967
Cl1 0.00693 -0.00241 -0.01685
Cl2 0.00008 -0.00008 -0.00078
Cl3 -0.00913 0.00775 -0.00532
Cl4 -0.00101 -0.00161 -0.00020
Cl5 -0.00275 -0.00200 0.00185
Cl6 -0.00007 -0.00009 -0.00107
Cl7 -0.00003 0.00071 0.00103
Cl8 -0.00011 0.00023 -0.00054
Cl9 -0.00004 -0.00002 -0.00056
Cl10 0.00044 0.00404 0.00211
Cl11 0.00000 0.00006 -0.00071
Cl12 0.00014 0.00003 -0.00004
Cl13 -0.00012 -0.00049 -0.00029
Cl14 -0.00008 -0.00071 0.00025
Cl15 0.00017 -0.00088 -0.00049
Cl16 0.00002 -0.00014 -0.00033
Cl17 0.00004 -0.00069 -0.00007
Cl18 0.00103 -0.00805 -0.00291
Cl19 0.00014 -0.00009 -0.00061
Cl20 0.01456 0.01547 0.08863
Cl21 0.00010 -0.00006 -0.00076
Cl22 0.00119 0.00051 -0.00298
Cl23 -0.00003 -0.00011 -0.00095
Cl24 -0.00242 -0.00366 0.00066
Cl25 -0.00011 -0.00013 -0.00060
Cl26 0.00013 -0.00012 0.00031
Cl27 -0.00015 -0.00058 0.00027
Cl28 -0.00003 -0.00010 -0.00085
Cl29 0.00047 -0.00983 -0.00369
Cl30 -0.00010 -0.00044 0.00014
Cl31 0.00001 0.00036 0.00026
Cl32 -0.00009 0.00002 -0.00057
Cl33 -0.00120 0.00121 -0.00129
Cl34 0.00007 -0.00052 0.00036
Cl35 0.00010 -0.00043 -0.00031
Cl36 0.00012 -0.00006 -0.00077
Mn1 -0.00022 0.00030 0.00158
Mn2 0.00010 0.00000 0.00162
Mn3 0.00012 0.00003 0.00053
Mn4 -0.00007 0.00082 0.00009
Ni1 -0.01348 -0.01197 -0.03934
Ni2 -0.00019 -0.00014 0.00074
Ni3 -0.00041 -0.00062 0.00059
Ni4 -0.00060 -0.00015 0.00123
Cu1 0.00038 0.00192 -0.00188
Cu2 -0.00114 0.00135 -0.00194
Cu3 0.00062 0.00057 0.00020
Cu4 0.00030 0.00031 -0.00025
Zn1 0.01008 -0.00009 -0.01205
Zn2 0.00048 0.00182 0.00080
Zn3 -0.00111 0.00270 -0.00092
Zn4 0.00011 0.00033 0.00180
Zn5 0.00000 0.00031 0.00189
Zn6 -0.00324 0.00545 -0.00702

Cl21 moved by 0.01500 -0.00001 0.00002; energy -124500.433178
Cl1 -0.00027 -0.00023 0.00007
Cl2 0.00844 -0.00431 0.00956
Cl3 0.00032 0.00016 0.00034
Cl4 -0.00020 0.00001 0.00011
Cl5 -0.00007 -0.00004 0.00040
Cl6 -0.00133 -0.00251 -0.00841
Cl7 -0.00018 0.00042 -0.00004
Cl8 -0.00008 -0.00012 -0.00009
Cl9 0.00000 -0.00011 -0.00030
Cl10 0.00004 0.00049 0.00009
Cl11 0.00048 0.00048 0.00003
Cl12 0.00011 0.00009 0.00004
Cl13 -0.00016 -0.00020 0.00003
Cl14 0.00000 -0.00015 0.00022
Cl15 0.00031 -0.00010 0.00024
Cl16 0.00002 0.00002 -0.00011
Cl17 0.00001 -0.00011 0.00007
Cl18 -0.00003 0.00000 0.00020
Cl19 0.01928 0.00238 0.00131
Cl20 0.00024 -0.00011 0.00010
Cl21 -0.06195 -0.00017 -0.00421
Cl22 -0.00081 -0.00114 -0.00107
Cl23 -0.00174 0.00923 -0.00274
Cl24 -0.00027 -0.00012 -0.00026
Cl25 -0.00051 0.00072 0.00003
Cl26 0.00090 -0.00043 0.00140
Cl27 0.00002 -0.00036 -0.00010
Cl28 0.01746 -0.00379 -0.00210
Cl29 0.00046 0.00007 -0.00184
Cl30 -0.00001 0.00069 0.00032
Cl31 0.00012 -0.00004 0.00026
Cl32 0.00002 0.00006 -0.00002
Cl33 -0.00026 -0.00003 -0.00017
Cl34 -0.00017 -0.00035 -0.00001
Cl35 0.00006 -0.00044 -0.00015
Cl36 -0.00012 0.00038 -0.00064
Mn1 0.00677 0.00246 0.01126
Mn2 -0.00021 0.00106 0.00044
Mn3 -0.00007 0.00011 0.00016
Mn4 0.00007 0.00018 -0.00014
Ni1 0.00027 0.00007 -0.00041
Ni2 0.00003 -0.00015 0.00011
Ni3 -0.00052 0.00011 -0.00002
Ni4 -0.00019 -0.00013 -0.00076
Cu1 -0.00004 -0.00004 -0.00041
Cu2 -0.00012 -0.00050 -0.00056
Cu3 0.00046 0.00043 0.00041
Cu4 0.00025 0.00034 -0.00010
Zn1 0.00020 -0.00007 0.00008
Zn2 0.00012 0.00016 -0.00022
Zn3 -0.00005 -0.00005 -0.00049
Zn4 0.00592 -0.00640 0.00322
Zn5 0.00734 0.00227 -0.00468
Zn6 -0.00037 -0.00018 -0.00046

Cl21 moved by -0.01500 0.00001 -0.00002; energy -124500.433170
Cl1 -0.00030 -0.00032 0.00021
Cl2 -0.00819 0.00451 -0.00969
Cl3 0.00032 0.00016 0.00035
Cl4 -0.00010 -0.00010 0.00011
Cl5 -0.00006 -0.00007 0.00038
Cl6 0.00129 0.00262 0.00794
Cl7 -0.00003 0.00026 0.00002
Cl8 -0.00005 0.00023 -0.00001
Cl9 -0.00003 0.00004 -0.00006
Cl10 -0.00012 0.00042 0.00022
Cl11 -0.00038 -0.00049 -0.00040
Cl12 0.00011 0.00009 0.00007
Cl13 -0.00003 0.00005 0.00006
Cl14 -0.00012 -0.00009 0.00013
Cl15 0.00005 0.00003 -0.00025
Cl16 -0.00004 -0.00012 0.00009
Cl17 0.00003 0.00000 0.00013
Cl18 0.00003 -0.00004 0.00017
Cl19 -0.01916 -0.00258 -0.00183
Cl20 0.00018 -0.00002 0.00019
Cl21 0.06343 0.00142 0.00235
Cl22 0.00084 0.00163 0.00102
Cl23 0.00165 -0.00903 0.00231
Cl24 -0.00013 -0.00018 -0.00010
Cl25 0.00032 -0.00093 -0.00027
Cl26 -0.00061 0.00098 -0.00069
Cl27 -0.00004 -0.00041 -0.00016
Cl28 -0.01759 0.00419 0.00172
Cl29 0.00006 0.00009 0.00210
Cl30 -0.00005 -0.00041 0.00056
Cl31 0.00007 0.00017 0.00026
Cl32 0.00006 -0.00004 -0.00048
Cl33 -0.00017 -0.00006 -0.00020
Cl34 -0.00012 -0.00035 -0.00003
Cl35 0.00014 -0.00042 -0.00012
Cl36 0.00043 -0.00053 -0.00010
Mn1 -0.00704 -0.00228 -0.01025
Mn2 0.00042 -0.00100 0.00040
Mn3 0.00014 -0.00021 -0.00003
Mn4 -0.00003 -0.00012 -0.00033
Ni1 0.00038 0.00012 -0.00045
Ni2 -0.00016 0.00025 0.00010
Ni3 -0.00040 -0.00028 0.00018
Ni4 -0.00007 -0.00010 0.00159
Cu1 0.00010 0.00037 -0.00025
Cu2 -0.00030 -0.00020 -0.00046
Cu3 0.00052 0.00009 0.00035
Cu4 0.00017 0.00047 0.00011
Zn1 0.00018 -0.00008 -0.00002
Zn2 0.00004 0.00004 0.00004
Zn3 -0.00002 0.00024 -0.00035
Zn4 -0.00598 0.00564 -0.00248
Zn5 -0.00897 -0.00327 0.00668
Zn6 -0.00065 -0.00039 -0.00084

Cl21 moved by 0.00289 0.01472 0.00005; energy -124500.433109
Cl1 -0.00026 -0.00041 0.00037
Cl2 -0.00408 -0.00408 -0.00562
Cl3 0.00034 0.00007 0.00057
Cl4 -0.00013 -0.00017 0.00019
Cl5 -0.00004 -0.00010 0.00057
Cl6 -0.00267 -0.00363 0.00068
Cl7 -0.00012 0.00036 0.00000
Cl8 -0.00017 0.00053 0.00051
Cl9 0.00004 0.00078 0.00008
Cl10 0.00003 0.00032 0.00020
Cl11 0.00048 0.00049 0.00081
Cl12 0.00016 0.00062 0.00031
Cl13 -0.00019 0.00023 -0.00021
Cl14 -0.00008 -0.00003 0.00015
Cl15 0.00008 -0.00003 -0.00019
Cl16 0.00000 0.00121 0.00003
Cl17 -0.00004 0.00023 0.00010
Cl18 0.00003 -0.00003 0.00023
Cl19 0.00280 0.00240 0.00234
Cl20 0.00020 -0.00027 0.00041
Cl21 -0.01315 -0.07006 0.00357
Cl22 0.00099 0.01181 0.00696
Cl23 0.00808 0.01713 -0.00919
Cl24 -0.00015 -0.00049 -0.00001
Cl25 -0.00055 0.00632 0.00434
Cl26 -0.00037 0.00061 -0.00049
Cl27 0.00001 -0.00019 -0.00013
Cl28 0.00304 0.00087 0.00211
Cl29 0.00033 -0.00037 -0.00069
Cl30 0.00016 0.00242 -0.00070
Cl31 0.00010 0.00127 0.00052
Cl32 0.00033 0.00116 0.00014
Cl33 -0.00020 0.00080 0.00014
Cl34 -0.00013 -0.00009 0.00002
Cl35 0.00004 0.00023 -0.00018
Cl36 0.00053 -0.00025 -0.00027
Mn1 0.00329 0.00712 0.00635
Mn2 0.00074 -0.00074 -0.00201
Mn3 -0.00008 -0.00126 -0.00018
Mn4 -0.00007 -0.00064 0.00001
Ni1 0.00035 0.00019 -0.00076
Ni2 -0.00075 -0.00148 -0.00179
Ni3 0.00047 -0.00288 0.00021
Ni4 -0.00203 -0.00266 -0.00128
Cu1 -0.00009 0.00057 -0.00013
Cu2 -0.00020 -0.00053 -0.00003
Cu3 0.00039 -0.00059 0.00057
Cu4 0.00023 -0.00133 -0.00036
Zn1 0.00026 0.00014 -0.00044
Zn2 0.00006 0.00008 0.00016
Zn3 0.00002 0.00028 -0.00049
Zn4 -0.00766 0.02196 -0.00220
Zn5 0.00994 0.01194 -0.00450
Zn6 -0.00034 0.00018 -0.00076

Cl21 moved by -0.00289 -0.01472 -0.00005; energy -124500.433094
Cl1 -0.00030 -0.00014 -0.00009
Cl2 0.00421 0.00440 0.00532
Cl3 0.00030 0.00024 0.00012
Cl4 -0.00017 0.00008 0.00003
Cl5 -0.00009 -0.00001 0.00021
Cl6 0.00257 0.00368 -0.00128
Cl7 -0.00009 0.00031 -0.00002
Cl8 0.00003 -0.00042 -0.00061
Cl9 -0.00007 -0.00086 -0.00044
Cl10 -0.00011 0.00059 0.00011
Cl11 -0.00037 -0.00051 -0.00119
Cl12 0.00005 -0.00043 -0.00020
Cl13 0.00000 -0.00038 0.00030
Cl14 -0.00004 -0.00020 0.00021
Cl15 0.00027 -0.00003 0.00018
Cl16 -0.00003 -0.00131 -0.00004
Cl17 0.00007 -0.00034 0.00010
Cl18 -0.00003 -0.00001 0.00014
Cl19 -0.00272 -0.00228 -0.00271
Cl20 0.00022 0.00013 -0.00013
Cl21 0.01263 0.07253 -0.00483
Cl22 -0.00097 -0.01166 -0.00726
Cl23 -0.00852 -0.01737 0.00907
Cl24 -0.00025 0.00019 -0.00034
Cl25 0.00035 -0.00636 -0.00445
Cl26 0.00069 -0.00009 0.00123
Cl27 -0.00002 -0.00058 -0.00013
Cl28 -0.00293 -0.00082 -0.00264
Cl29 0.00020 0.00052 0.00097
Cl30 -0.00020 -0.00205 0.00153
Cl31 0.00009 -0.00115 -0.00001
Cl32 -0.00025 -0.00114 -0.00063
Cl33 -0.00023 -0.00088 -0.00051
Cl34 -0.00016 -0.00061 -0.00006
Cl35 0.00016 -0.00108 -0.00008
Cl36 -0.00023 0.00014 -0.00047
Mn1 -0.00343 -0.00708 -0.00536
Mn2 -0.00051 0.00084 0.00288
Mn3 0.00016 0.00116 0.00031
Mn4 0.00011 0.00070 -0.00049
Ni1 0.00030 0.00000 -0.00009
Ni2 0.00060 0.00158 0.00199
Ni3 -0.00141 0.00271 -0.00007
Ni4 0.00181 0.00238 0.00213
Cu1 0.00015 -0.00024 -0.00053
Cu2 -0.00022 -0.00017 -0.00097
Cu3 0.00058 0.00111 0.00020
Cu4 0.00020 0.00213 0.00037
Zn1 0.00012 -0.00029 0.00050
Zn2 0.00009 0.00011 -0.00034
Zn3 -0.00009 -0.00009 -0.00034
Zn4 0.00858 -0.02387 0.00323
Zn5 -0.01041 -0.01233 0.00572
Zn6 -0.00069 -0.00074 -0.00053

Cl21 moved by 0.00150 0.00339 0.01454; energy -124500.433012
Cl1 -0.00029 -0.00012 0.00088
Cl2 0.00815 -0.00656 0.00338
Cl3 0.00031 0.00040 0.00092
Cl4 -0.00010 -0.00008 0.00068
Cl5 -0.00004 0.00011 0.00094
Cl6 -0.00720 0.00193 0.01473
Cl7 0.00003 0.00030 0.00043
Cl8 -0.00009 0.00077 0.00039
Cl9 0.00000 0.00053 -0.00024
Cl10 -0.00014 0.00069 0.00088
Cl11 0.00036 0.00105 0.00043
Cl12 0.00016 0.00042 0.00043
Cl13 -0.00014 -0.00005 0.00020
Cl14 -0.00002 -0.00015 0.00060
Cl15 0.00019 -0.00021 0.00057
Cl16 -0.00005 0.00046 0.00016
Cl17 -0.00002 -0.00001 0.00047
Cl18 0.00002 0.00006 0.00069
Cl19 0.00122 0.00338 -0.00117
Cl20 0.00018 0.00021 0.00077
Cl21 -0.01000 -0.01183 -0.08367
Cl22 0.00057 0.01008 0.00350
Cl23 -0.00049 -0.00393 -0.00244
Cl24 -0.00031 -0.00001 0.00014
Cl25 -0.00061 0.00508 0.00165
Cl26 0.00096 -0.00070 0.00145
Cl27 0.00001 -0.00045 0.00011
Cl28 0.00166 0.00200 -0.00174
Cl29 -0.00115 -0.00041 0.00500
Cl30 -0.00005 -0.00038 0.00050
Cl31 0.00002 0.00064 0.00045
Cl32 0.00023 0.00041 -0.00073
Cl33 -0.00023 0.00045 -0.00022
Cl34 -0.00012 -0.00031 0.00010
Cl35 -0.00008 -0.00019 -0.00053
Cl36 0.00011 -0.00003 -0.00133
Mn1 0.01463 0.01370 0.03474
Mn2 0.00119 -0.00272 0.00086
Mn3 0.00011 -0.00069 -0.00031
Mn4 -0.00004 0.00002 -0.00076
Ni1 0.00036 -0.00024 -0.00152
Ni2 -0.00043 -0.00124 -0.00069
Ni3 0.00055 -0.00202 0.00114
Ni4 -0.00092 -0.00219 0.00241
Cu1 0.00039 0.00016 -0.00106
Cu2 -0.00034 0.00028 -0.00091
Cu3 0.00062 0.00045 0.00064
Cu4 0.00011 0.00010 0.00018
Zn1 0.00018 -0.00069 -0.00134
Zn2 0.00023 0.00031 -0.00091
Zn3 -0.00005 0.00010 -0.00165
Zn4 0.00351 -0.00692 0.00791
Zn5 -0.01239 -0.00113 0.01505
Zn6 -0.00079 -0.00082 -0.00217

Cl21 moved by -0.00150 -0.00339 -0.01454; energy -124500.433026
Cl1 -0.00028 -0.00043 -0.00059
Cl2 -0.00789 0.00671 -0.00363
Cl3 0.00033 -0.00009 -0.00023
Cl4 -0.00020 -0.00001 -0.00046
Cl5 -0.00009 -0.00023 -0.00016
Cl6 0.00687 -0.00181 -0.01481
Cl7 -0.00025 0.00038 -0.00046
Cl8 -0.00004 -0.00065 -0.00050
Cl9 -0.00003 -0.00061 -0.00013
Cl10 0.00007 0.00022 -0.00058
Cl11 -0.00026 -0.00107 -0.00082
Cl12 0.00005 -0.00024 -0.00033
Cl13 -0.00004 -0.00010 -0.00011
Cl14 -0.00010 -0.00009 -0.00025
Cl15 0.00016 0.00014 -0.00058
Cl16 0.00002 -0.00056 -0.00018
Cl17 0.00006 -0.00010 -0.00027
Cl18 -0.00002 -0.00010 -0.00033
Cl19 -0.00107 -0.00327 0.00090
Cl20 0.00025 -0.00035 -0.00049
Cl21 0.00909 0.01108 0.08115
Cl22 -0.00052 -0.00982 -0.00361
Cl23 0.00034 0.00426 0.00195
Cl24 -0.00009 -0.00030 -0.00049
Cl25 0.00041 -0.00518 -0.00185
Cl26 -0.00067 0.00126 -0.00073
Cl27 -0.00002 -0.00031 -0.00037
Cl28 -0.00164 -0.00194 0.00115
Cl29 0.00175 0.00059 -0.00492
Cl30 -0.00001 0.00067 0.00038
Cl31 0.00016 -0.00051 0.00006
Cl32 -0.00015 -0.00038 0.00024
Cl33 -0.00020 -0.00053 -0.00015
Cl34 -0.00017 -0.00040 -0.00014
Cl35 0.00028 -0.00066 0.00027
Cl36 0.00021 -0.00013 0.00059
Mn1 -0.01363 -0.01260 -0.03189
Mn2 -0.00096 0.00278 0.00004
Mn3 -0.00003 0.00059 0.00044
Mn4 0.00008 0.00004 0.00029
Ni1 0.00029 0.00044 0.00066
Ni2 0.00029 0.00133 0.00091
Ni3 -0.00149 0.00186 -0.00100
Ni4 0.00067 0.00191 -0.00160
Cu1 -0.00034 0.00016 0.00040
Cu2 -0.00008 -0.00099 -0.00010
Cu3 0.00036 0.00007 0.00012
Cu4 0.00032 0.00070 -0.00017
Zn1 0.00020 0.00054 0.00140
Zn2 -0.00007 -0.00011 0.00073
Zn3 -0.00002 0.00010 0.00081
Zn4 -0.00372 0.00684 -0.00735
Zn5 0.01204 0.00061 -0.01414
Zn6 -0.00023 0.00027 0.00088

Cl22 moved by 0.01500 -0.00001 0.00002; energy -124500.433147
Cl1 -0.00024 -0.00029 0.00006
Cl2 -0.00020 0.00000 -0.00058
Cl3 0.00027 0.00019 0.00036
Cl4 -0.00016 -0.00005 0.00011
Cl5 -0.00009 -0.00005 0.00037
Cl6 -0.00009 -0.00017 -0.00024
Cl7 -0.00012 0.00031 0.00001
Cl8 -0.00008 0.00002 -0.00006
Cl9 -0.00007 -0.00007 -0.00018
Cl10 0.00006 0.00045 0.00026
Cl11 0.00005 -0.00003 -0.00018
Cl12 0.00014 0.00008 0.00010
Cl13 -0.00014 -0.00001 0.00004
Cl14 -0.00007 -0.00009 0.00018
Cl15 0.00019 -0.00001 -0.00007
Cl16 0.00010 -0.00013 0.00020
Cl17 0.00000 -0.00003 0.00011
Cl18 0.00002 -0.00003 0.00014
Cl19 0.01722 -0.00045 -0.00040
Cl20 0.00048 -0.00005 -0.00114
Cl21 -0.00077 0.00129 0.00025
Cl22 -0.06611 0.00374 -0.00431
Cl23 -0.00133 -0.00198 -0.00681
Cl24 0.00063 -0.00115 0.00082
Cl25 -0.00008 -0.00003 -0.00013
Cl26 0.00013 0.00014 0.00021
Cl27 -0.00002 -0.00045 -0.00017
Cl28 -0.00011 0.00009 -0.00021
Cl29 0.00033 0.00038 0.00005
Cl30 -0.00012 0.00027 0.00054
Cl31 -0.00068 -0.00068 -0.00116
Cl32 -0.00046 0.00820 -0.00263
Cl33 0.01396 0.00160 0.00085
Cl34 -0.00019 -0.00029 -0.00006
Cl35 -0.00052 -0.00125 -0.00047
Cl36 0.01106 -0.00675 0.00878
Mn1 -0.00014 -0.00002 0.00007
Mn2 0.00002 0.00014 0.00038
Mn3 0.00009 -0.00002 -0.00008
Mn4 0.00000 -0.00010 -0.00028
Ni1 0.00047 0.00017 -0.00036
Ni2 -0.00004 0.00015 0.00013
Ni3 0.01126 -0.00951 0.00426
Ni4 0.00972 0.00288 -0.00471
Cu1 -0.00005 0.00047 -0.00013
Cu2 -0.00018 -0.00040 -0.00055
Cu3 0.00054 0.00045 0.00057
Cu4 0.00003 0.00005 -0.00086
Zn1 0.00004 -0.00020 -0.00010
Zn2 0.00005 0.00007 -0.00006
Zn3 -0.00005 0.00011 -0.00040
Zn4 0.00601 0.00271 0.00852
Zn5 -0.00035 0.00072 -0.00039
Zn6 -0.00039 -0.00035 -0.00068

Cl22 moved by -0.01500 0.00001 -0.00002; energy -124500.433140
Cl1 -0.00033 -0.00025 0.00023
Cl2 0.00035 0.00026 0.00029
Cl3 0.00037 0.00013 0.00032
Cl4 -0.00013 -0.00004 0.00012
Cl5 -0.00004 -0.00007 0.00040
Cl6 -0.00004 0.00027 -0.00024
Cl7 -0.00008 0.00037 0.00000
Cl8 -0.00004 0.00010 -0.00004
Cl9 0.00003 0.00000 -0.00019
Cl10 -0.00012 0.00049 0.00009
Cl11 0.00006 0.00003 -0.00021
Cl12 0.00008 0.00010 0.00001
Cl13 -0.00005 -0.00014 0.00006
Cl14 -0.00005 -0.00013 0.00017
Cl15 0.00017 -0.00006 0.00007
Cl16 -0.00012 0.00002 -0.00021
Cl17 0.00004 -0.00008 0.00009
Cl18 -0.00002 0.00000 0.00022
Cl19 -0.01699 0.00080 0.00019
Cl20 -0.00007 -0.00008 0.00140
Cl21 0.00088 -0.00104 -0.00051
Cl22 0.06750 -0.00229 0.00247
Cl23 0.00123 0.00218 0.00633
Cl24 -0.00102 0.00083 -0.00122
Cl25 -0.00012 -0.00013 -0.00009
Cl26 0.00019 0.00034 0.00048
Cl27 -0.00001 -0.00024 -0.00006
Cl28 0.00009 0.00002 -0.00034
Cl29 0.00024 -0.00026 0.00022
Cl30 0.00008 -0.00006 0.00030
Cl31 0.00084 0.00090 0.00171
Cl32 0.00059 -0.00817 0.00208
Cl33 -0.01447 -0.00190 -0.00131
Cl34 -0.00012 -0.00034 0.00007
Cl35 0.00068 0.00038 0.00018
Cl36 -0.01069 0.00648 -0.00936
Mn1 -0.00018 -0.00001 0.00052
Mn2 0.00020 -0.00007 0.00051
Mn3 -0.00001 -0.00008 0.00021
Mn4 0.00004 0.00016 -0.00020
Ni1 0.00018 0.00002 -0.00049
Ni2 -0.00010 -0.00005 0.00009
Ni3 -0.01193 0.00874 -0.00400
Ni4 -0.01181 -0.00370 0.00663
Cu1 0.00009 -0.00018 -0.00050
Cu2 -0.00023 -0.00030 -0.00045
Cu3 0.00044 0.00007 0.00018
Cu4 0.00043 0.00080 0.00081
Zn1 0.00035 0.00004 0.00017
Zn2 0.00011 0.00012 -0.00013
Zn3 -0.00001 0.00009 -0.00044
Zn4 -0.00611 -0.00267 -0.00736
Zn5 0.00028 -0.00115 0.00129
Zn6 -0.00065 -0.00023 -0.00060

Cl22 moved by 0.00289 0.01472 0.00005; energy -124500.433034
Cl1 -0.00022 -0.00034 0.00025
Cl2 -0.00001 -0.00036 -0.00009
Cl3 0.00034 0.00016 0.00036
Cl4 -0.00014 -0.00011 0.00033
Cl5 -0.00005 -0.00023 0.00055
Cl6 -0.00030 0.00040 0.00047
Cl7 -0.00011 0.00069 0.00008
Cl8 -0.00008 0.00027 0.00002
Cl9 -0.00006 0.00026 -0.00030
Cl10 -0.00007 0.00071 0.00016
Cl11 0.00007 0.00041 0.00004
Cl12 0.00012 0.00017 0.00010
Cl13 -0.00008 -0.00016 0.00017
Cl14 -0.00006 -0.00015 0.00038
Cl15 0.00018 -0.00010 0.00028
Cl16 -0.00005 -0.00001 -0.00001
Cl17 0.00003 -0.00007 0.00023
Cl18 -0.00001 -0.00010 0.00045
Cl19 0.00498 0.00117 0.00262
Cl20 0.00028 -0.00026 -0.00037
Cl21 -0.00149 0.01255 0.00750
Cl22 -0.01028 -0.08079 0.00344
Cl23 -0.00304 -0.00327 0.00169
Cl24 -0.00086 0.00052 -0.00114
Cl25 -0.00009 0.00100 0.00009
Cl26 0.00004 0.00092 0.00040
Cl27 0.00009 0.00056 0.00023
Cl28 -0.00015 0.00090 0.00010
Cl29 0.00035 0.00165 -0.00048
Cl30 -0.00007 0.00099 0.00062
Cl31 -0.00020 0.00957 0.00562
Cl32 0.00827 0.01530 -0.00817
Cl33 0.00252 0.00151 0.00122
Cl34 -0.00017 0.00018 0.00022
Cl35 -0.00120 0.00063 0.00003
Cl36 -0.00186 -0.00505 -0.00455
Mn1 -0.00122 -0.00148 -0.00217
Mn2 0.00009 -0.00107 0.00004
Mn3 0.00004 -0.00011 0.00011
Mn4 0.00006 0.00015 -0.00047
Ni1 0.00048 0.00036 -0.00060
Ni2 -0.00021 -0.00039 0.00009
Ni3 -0.00770 0.02884 -0.00432
Ni4 0.00782 0.01438 -0.00331
Cu1 -0.00010 -0.00085 -0.00038
Cu2 -0.00009 -0.00173 -0.00083
Cu3 0.00106 -0.00193 0.00044
Cu4 -0.00059 -0.00125 -0.00146
Zn1 0.00016 0.00018 0.00015
Zn2 0.00012 0.00018 -0.00055
Zn3 -0.00001 0.00021 -0.00093
Zn4 0.00265 0.00619 0.00407
Zn5 0.00139 -0.00054 -0.00227
Zn6 -0.00056 -0.00059 -0.00018

Cl22 moved by -0.00289 -0.01472 -0.00005; energy -124500.433017
Cl1 -0.00035 -0.00020 0.00004
Cl2 0.00017 0.00061 -0.00020
Cl3 0.00030 0.00016 0.00032
Cl4 -0.00015 0.00002 -0.00010
Cl5 -0.00008 0.00011 0.00022
Cl6 0.00017 -0.00030 -0.00095
Cl7 -0.00008 -0.00001 -0.00007
Cl8 -0.00004 -0.00015 -0.00012
Cl9 0.00003 -0.00032 -0.00007
Cl10 0.00002 0.00023 0.00020
Cl11 0.00004 -0.00041 -0.00043
Cl12 0.00010 0.00001 0.00000
Cl13 -0.00010 0.00000 -0.00008
Cl14 -0.00007 -0.00008 -0.00003
Cl15 0.00018 0.00004 -0.00029
Cl16 0.00002 -0.00009 0.00001
Cl17 0.00001 -0.00005 -0.00003
Cl18 0.00001 0.00007 -0.00008
Cl19 -0.00462 -0.00107 -0.00296
Cl20 0.00013 0.00012 0.00064
Cl21 0.00155 -0.01192 -0.00752
Cl22 0.00955 0.08357 -0.00468
Cl23 0.00288 0.00343 -0.00224
Cl24 0.00049 -0.00089 0.00076
Cl25 -0.00012 -0.00115 -0.00030
Cl26 0.00028 -0.00046 0.00029
Cl27 -0.00012 -0.00123 -0.00046
Cl28 0.00013 -0.00080 -0.00064
Cl29 0.00023 -0.00148 0.00072
Cl30 0.00004 -0.00079 0.00022
Cl31 0.00039 -0.00964 -0.00524
Cl32 -0.00845 -0.01575 0.00791
Cl33 -0.00310 -0.00152 -0.00158
Cl34 -0.00014 -0.00079 -0.00020
Cl35 0.00141 -0.00148 -0.00031
Cl36 0.00209 0.00502 0.00374
Mn1 0.00088 0.00145 0.00272
Mn2 0.00014 0.00114 0.00084
Mn3 0.00004 0.00000 0.00002
Mn4 -0.00002 -0.00008 0.00000
Ni1 0.00017 -0.00016 -0.00025
Ni2 0.00007 0.00047 0.00012
Ni3 0.00791 -0.03113 0.00484
Ni4 -0.00845 -0.01471 0.00437
Cu1 0.00012 0.00115 -0.00024
Cu2 -0.00030 0.00102 -0.00017
Cu3 -0.00009 0.00245 0.00030
Cu4 0.00106 0.00206 0.00143
Zn1 0.00022 -0.00035 -0.00008
Zn2 0.00004 0.00002 0.00037
Zn3 -0.00005 -0.00001 0.00009
Zn4 -0.00261 -0.00631 -0.00296
Zn5 -0.00142 0.00015 0.00318
Zn6 -0.00048 0.00001 -0.00109

Cl22 moved by 0.00150 0.00339 0.01454; energy -124500.432996
Cl1 -0.00032 -0.00004 0.00086
Cl2 -0.00051 0.00015 -0.00096
Cl3 0.00040 0.00018 0.00073
Cl4 -0.00014 0.00018 0.00064
Cl5 -0.00010 0.00007 0.00074
Cl6 -0.00011 0.00077 0.00029
Cl7 -0.00012 0.00038 0.00018
Cl8 -0.00010 0.00009 0.00025
Cl9 -0.00006 -0.00001 -0.00008
Cl10 0.00009 0.00037 0.00054
Cl11 0.00008 0.00021 0.00009
Cl12 0.00017 0.00007 0.00042
Cl13 -0.00003 -0.00007 0.00061
Cl14 -0.00005 0.00004 0.00069
Cl15 0.00015 0.00014 0.00072
Cl16 0.00006 -0.00028 0.00053
Cl17 0.00003 -0.00003 0.00059
Cl18 -0.00003 0.00022 0.00072
Cl19 0.00359 0.00219 -0.00120
Cl20 -0.00093 -0.00040 0.00309
Cl21 -0.00137 0.01034 0.00364
Cl22 -0.00968 -0.01424 -0.08545
Cl23 -0.01115 0.00110 0.01756
Cl24 0.00074 -0.00149 0.00093
Cl25 -0.00012 0.00040 0.00006
Cl26 -0.00006 0.00047 0.00004
Cl27 0.00006 0.00014 0.00016
Cl28 -0.00009 0.00052 -0.00026
Cl29 0.00034 -0.00027 0.00010
Cl30 0.00007 0.00029 0.00006
Cl31 -0.00091 0.00919 0.00272
Cl32 -0.00045 -0.00378 -0.00174
Cl33 0.00200 0.00313 -0.00160
Cl34 -0.00016 -0.00003 0.00008
Cl35 -0.00044 -0.00020 -0.00206
Cl36 0.01046 -0.01069 0.00450
Mn1 -0.00090 -0.00115 -0.00094
Mn2 0.00023 -0.00059 0.00011
Mn3 0.00019 0.00014 -0.00069
Mn4 0.00003 0.00002 -0.00139
Ni1 0.00011 -0.00033 -0.00149
Ni2 -0.00019 0.00015 -0.00029
Ni3 0.00340 -0.00359 0.01125
Ni4 -0.00991 0.00029 0.01814
Cu1 -0.00003 0.00038 -0.00014
Cu2 -0.00033 -0.00057 -0.00036
Cu3 0.00128 -0.00143 0.00147
Cu4 0.00006 -0.00106 0.00118
Zn1 0.00064 -0.00003 -0.00099
Zn2 0.00012 -0.00024 -0.00130
Zn3 -0.00010 -0.00042 -0.00165
Zn4 0.01297 0.01172 0.02960
Zn5 0.00170 -0.00271 0.00052
Zn6 -0.00057 0.00031 -0.00125

Cl22 moved by -0.00150 -0.00339 -0.01454; energy -124500.433011
Cl1 -0.00024 -0.00050 -0.00058
Cl2 0.00063 0.00008 0.00063
Cl3 0.00024 0.00013 -0.00005
Cl4 -0.00015 -0.00027 -0.00042
Cl5 -0.00003 -0.00019 0.00003
Cl6 -0.00001 -0.00066 -0.00078
Cl7 -0.00007 0.00031 -0.00016
Cl8 -0.00002 0.00002 -0.00036
Cl9 0.00002 -0.00006 -0.00029
Cl10 -0.00014 0.00057 -0.00019
Cl11 0.00004 -0.00021 -0.00048
Cl12 0.00005 0.00010 -0.00033
Cl13 -0.00015 -0.00009 -0.00052
Cl14 -0.00007 -0.00027 -0.00034
Cl15 0.00021 -0.00020 -0.00073
Cl16 -0.00009 0.00017 -0.00053
Cl17 0.00001 -0.00009 -0.00040
Cl18 0.00003 -0.00025 -0.00035
Cl19 -0.00335 -0.00210 0.00081
Cl20 0.00141 0.00029 -0.00293
Cl21 0.00144 -0.00984 -0.00382
Cl22 0.00870 0.01349 0.08267
Cl23 0.01058 -0.00091 -0.01744
Cl24 -0.00112 0.00116 -0.00132
Cl25 -0.00008 -0.00056 -0.00028
Cl26 0.00039 -0.00001 0.00065
Cl27 -0.00010 -0.00082 -0.00039
Cl28 0.00007 -0.00043 -0.00029
Cl29 0.00022 0.00039 0.00017
Cl30 -0.00011 -0.00009 0.00078
Cl31 0.00111 -0.00919 -0.00221
Cl32 0.00053 0.00386 0.00115
Cl33 -0.00248 -0.00316 0.00129
Cl34 -0.00015 -0.00058 -0.00006
Cl35 0.00063 -0.00065 0.00178
Cl36 -0.00997 0.01035 -0.00519
Mn1 0.00056 0.00114 0.00152
Mn2 -0.00001 0.00066 0.00078
Mn3 -0.00011 -0.00024 0.00082
Mn4 0.00001 0.00005 0.00091
Ni1 0.00055 0.00052 0.00065
Ni2 0.00005 -0.00006 0.00051
Ni3 -0.00433 0.00357 -0.01124
Ni4 0.00938 -0.00060 -0.01724
Cu1 0.00006 -0.00009 -0.00048
Cu2 -0.00007 -0.00015 -0.00065
Cu3 -0.00032 0.00196 -0.00075
Cu4 0.00041 0.00189 -0.00124
Zn1 -0.00026 -0.00014 0.00107
Zn2 0.00004 0.00044 0.00112
Zn3 0.00004 0.00062 0.00082
Zn4 -0.01171 -0.01075 -0.02656
Zn5 -0.00173 0.00228 0.00043
Zn6 -0.00047 -0.00090 -0.00002

Cl23 moved by 0.01500 -0.00001 0.00002; energy -124500.433163
Cl1 -0.00027 -0.00028 0.00010
Cl2 0.01940 0.00122 0.00043
Cl3 0.00030 0.00018 0.00037
Cl4 -0.00016 0.00000 0.00010
Cl5 -0.00007 -0.00005 0.00038
Cl6 -0.00067 -0.00081 -0.00101
Cl7 -0.00007 0.00031 0.00006
Cl8 -0.00003 0.00006 -0.00007
Cl9 -0.00005 -0.00003 -0.00020
Cl10 -0.00003 0.00048 0.00017
Cl11 0.00001 -0.00001 -0.00017
Cl12 0.00007 0.00004 0.00003
Cl13 0.00089 -0.00063 0.00171
Cl14 -0.00011 -0.00008 0.00023
Cl15 0.00028 -0.00006 -0.00022
Cl16 0.00016 0.00108 -0.00061
Cl17 0.00013 -0.00014 0.00017
Cl18 0.00001 -0.00001 0.00015
Cl19 0.00874 -0.00431 0.01052
Cl20 0.00027 0.00000 0.00004
Cl21 -0.00171 0.00893 -0.00241
Cl22 -0.00130 -0.00252 -0.01045
Cl23 -0.06426 -0.00032 -0.00542
Cl24 -0.00022 -0.00015 -0.00010
Cl25 -0.00010 0.00001 0.00007
Cl26 0.00020 0.00017 0.00032
Cl27 -0.00003 -0.00037 -0.00014
Cl28 -0.00027 0.00042 -0.00044
Cl29 0.00033 -0.00007 0.00024
Cl30 -0.00008 0.00019 0.00035
Cl31 0.00009 -0.00012 0.00028
Cl32 -0.00093 0.00103 -0.00043
Cl33 -0.00071 0.00081 0.00054
Cl34 -0.00015 -0.00025 0.00003
Cl35 0.00007 -0.00043 -0.00020
Cl36 0.01714 -0.00217 -0.00095
Mn1 -0.00042 0.00007 -0.00091
Mn2 0.00007 0.00021 0.00032
Mn3 -0.00011 0.00018 0.00009
Mn4 0.00018 0.00008 -0.00021
Ni1 0.00035 0.00010 -0.00039
Ni2 0.00004 -0.00003 0.00000
Ni3 -0.00079 0.00086 -0.00022
Ni4 0.01225 0.00081 0.01012
Cu1 0.00001 0.00024 -0.00039
Cu2 -0.00017 -0.00027 -0.00040
Cu3 0.00039 0.00035 0.00038
Cu4 0.00041 0.00015 0.00001
Zn1 0.00011 -0.00013 0.00002
Zn2 -0.00003 -0.00010 -0.00029
Zn3 0.00000 0.00007 -0.00038
Zn4 0.00599 0.00191 -0.00337
Zn5 0.00531 -0.00622 0.00278
Zn6 -0.00045 -0.00039 -0.00069

Cl23 moved by -0.01500 0.00001 -0.00002; energy -124500.433171
Cl1 -0.00029 -0.00026 0.00019
Cl2 -0.01926 -0.00066 -0.00055
Cl3 0.00034 0.00014 0.00031
Cl4 -0.00013 -0.00009 0.00013
Cl5 -0.00006 -0.00006 0.00038
Cl6 0.00053 0.00086 0.00048
Cl7 -0.00013 0.00037 -0.00005
Cl8 -0.00009 0.00005 -0.00004
Cl9 0.00001 -0.00005 -0.00017
Cl10 -0.00003 0.00046 0.00018
Cl11 0.00010 0.00001 -0.00021
Cl12 0.00014 0.00013 0.00007
Cl13 -0.00105 0.00045 -0.00156
Cl14 -0.00001 -0.00014 0.00013
Cl15 0.00007 0.00000 0.00022
Cl16 -0.00018 -0.00120 0.00061
Cl17 -0.00009 0.00003 0.00003
Cl18 -0.00001 -0.00002 0.00021
Cl19 -0.00863 0.00448 -0.01105
Cl20 0.00015 -0.00012 0.00024
Cl21 0.00169 -0.00861 0.00219
Cl22 0.00125 0.00292 0.01035
Cl23 0.06311 -0.00028 0.00665
Cl24 -0.00014 -0.00021 -0.00027
Cl25 -0.00010 -0.00017 -0.00029
Cl26 0.00012 0.00030 0.00037
Cl27 0.00000 -0.00032 -0.00009
Cl28 0.00027 -0.00033 -0.00012
Cl29 0.00023 0.00019 0.00003
Cl30 0.00004 0.00001 0.00050
Cl31 0.00008 0.00027 0.00024
Cl32 0.00097 -0.00098 -0.00007
Cl33 0.00028 -0.00085 -0.00091
Cl34 -0.00016 -0.00037 -0.00002
Cl35 0.00011 -0.00044 -0.00009
Cl36 -0.01678 0.00175 0.00000
Mn1 0.00011 -0.00013 0.00152
Mn2 0.00015 -0.00014 0.00056
Mn3 0.00018 -0.00027 0.00003
Mn4 -0.00013 -0.00001 -0.00026
Ni1 0.00030 0.00009 -0.00047
Ni2 -0.00017 0.00012 0.00021
Ni3 -0.00011 -0.00101 0.00039
Ni4 -0.01272 -0.00130 -0.00988
Cu1 0.00002 0.00006 -0.00023
Cu2 -0.00024 -0.00043 -0.00060
Cu3 0.00059 0.00018 0.00037
Cu4 0.00005 0.00068 -0.00004
Zn1 0.00028 -0.00003 0.00005
Zn2 0.00019 0.00029 0.00009
Zn3 -0.00006 0.00012 -0.00046
Zn4 -0.00477 -0.00158 0.00317
Zn5 -0.00543 0.00630 -0.00190
Zn6 -0.00059 -0.00019 -0.00059

Cl23 moved by 0.00289 0.01472 0.00005; energy -124500.433061
Cl1 -0.00027 -0.00035 0.00043
Cl2 0.00107 0.00194 0.00228
Cl3 0.00036 0.00018 0.00051
Cl4 -0.00010 -0.00028 0.00038
Cl5 -0.00006 -0.00014 0.00064
Cl6 0.00105 0.01052 0.00641
Cl7 -0.00011 0.00059 0.00005
Cl8 0.00003 0.00123 0.00019
Cl9 -0.00003 0.00066 -0.00024
Cl10 0.00000 0.00052 0.00021
Cl11 0.00007 0.00091 0.00015
Cl12 0.00006 0.00041 0.00005
Cl13 -0.00050 -0.00026 -0.00075
Cl14 -0.00002 -0.00024 0.00021
Cl15 0.00014 -0.00030 0.00011
Cl16 0.00103 0.00285 -0.00199
Cl17 -0.00003 -0.00001 -0.00001
Cl18 0.00005 -0.00011 0.00037
Cl19 -0.00485 -0.00406 -0.00697
Cl20 0.00022 -0.00018 0.00036
Cl21 0.00882 0.01757 -0.00940
Cl22 -0.00231 -0.00324 0.00001
Cl23 -0.01205 -0.07736 0.00322
Cl24 -0.00014 -0.00023 -0.00018
Cl25 0.00003 0.00124 0.00012
Cl26 0.00010 0.00056 0.00022
Cl27 -0.00001 -0.00007 -0.00005
Cl28 0.00034 -0.00001 -0.00027
Cl29 0.00021 0.00029 -0.00017
Cl30 -0.00022 0.00131 0.00054
Cl31 0.00001 0.00044 0.00070
Cl32 0.00012 0.00891 0.00674
Cl33 0.00045 -0.00034 0.00129
Cl34 -0.00001 0.00007 0.00026
Cl35 0.00011 0.00026 0.00013
Cl36 0.00402 0.00102 0.00221
Mn1 -0.00213 -0.00268 -0.00153
Mn2 0.00093 -0.00306 0.00043
Mn3 -0.00030 -0.00086 0.00050
Mn4 0.00008 0.00017 0.00037
Ni1 0.00037 0.00014 -0.00087
Ni2 -0.00003 -0.00161 -0.00009
Ni3 0.00003 -0.00078 -0.00212
Ni4 0.00355 0.01083 0.00553
Cu1 -0.00010 -0.00003 -0.00017
Cu2 -0.00023 -0.00118 -0.00059
Cu3 0.00044 -0.00064 0.00004
Cu4 -0.00078 -0.00094 -0.00199
Zn1 0.00022 0.00000 -0.00031
Zn2 0.00021 0.00063 -0.00004
Zn3 0.00006 0.00042 -0.00087
Zn4 0.00881 0.01131 -0.00355
Zn5 -0.00823 0.02425 -0.00193
Zn6 -0.00048 -0.00024 -0.00060

Cl23 moved by -0.00289 -0.01472 -0.00005; energy -124500.433067
Cl1 -0.00029 -0.00020 -0.00014
Cl2 -0.00081 -0.00169 -0.00255
Cl3 0.00028 0.00014 0.00018
Cl4 -0.00019 0.00019 -0.00015
Cl5 -0.00007 0.00003 0.00013
Cl6 -0.00116 -0.01016 -0.00671
Cl7 -0.00009 0.00008 -0.00004
Cl8 -0.00015 -0.00112 -0.00029
Cl9 -0.00001 -0.00073 -0.00013
Cl10 -0.00006 0.00041 0.00014
Cl11 0.00004 -0.00092 -0.00054
Cl12 0.00016 -0.00023 0.00005
Cl13 0.00031 0.00011 0.00083
Cl14 -0.00010 0.00002 0.00015
Cl15 0.00022 0.00024 -0.00010
Cl16 -0.00111 -0.00307 0.00208
Cl17 0.00006 -0.00010 0.00021
Cl18 -0.00005 0.00009 0.00000
Cl19 0.00508 0.00411 0.00665
Cl20 0.00020 0.00005 -0.00009
Cl21 -0.00848 -0.01680 0.00887
Cl22 0.00231 0.00369 0.00006
Cl23 0.01262 0.07563 -0.00248
Cl24 -0.00022 -0.00012 -0.00018
Cl25 -0.00023 -0.00140 -0.00034
Cl26 0.00022 -0.00009 0.00047
Cl27 -0.00003 -0.00062 -0.00018
Cl28 -0.00034 0.00007 -0.00028
Cl29 0.00036 -0.00018 0.00043
Cl30 0.00018 -0.00111 0.00030
Cl31 0.00016 -0.00028 -0.00018
Cl32 -0.00010 -0.00914 -0.00747
Cl33 -0.00092 0.00033 -0.00166
Cl34 -0.00030 -0.00070 -0.00025
Cl35 0.00007 -0.00112 -0.00041
Cl36 -0.00385 -0.00111 -0.00301
Mn1 0.00178 0.00268 0.00211
Mn2 -0.00069 0.00313 0.00047
Mn3 0.00039 0.00076 -0.00038
Mn4 -0.00004 -0.00011 -0.00086
Ni1 0.00028 0.00005 0.00001
Ni2 -0.00012 0.00171 0.00031
Ni3 -0.00095 0.00060 0.00226
Ni4 -0.00409 -0.01128 -0.00523
Cu1 0.00013 0.00034 -0.00046
Cu2 -0.00018 0.00049 -0.00041
Cu3 0.00053 0.00116 0.00071
Cu4 0.00127 0.00175 0.00198
Zn1 0.00017 -0.00016 0.00037
Zn2 -0.00005 -0.00044 -0.00014
Zn3 -0.00012 -0.00023 0.00002
Zn4 -0.00859 -0.01150 0.00398
Zn5 0.00711 -0.02288 0.00255
Zn6 -0.00056 -0.00033 -0.00069

Cl23 moved by 0.00150 0.00339 0.01454; energy -124500.432991
Cl1 -0.00030 0.00000 0.00079
Cl2 0.00004 0.00335 -0.00126
Cl3 0.00035 0.00034 0.00086
Cl4 -0.00015 0.00016 0.00074
Cl5 -0.00007 0.00013 0.00096
Cl6 0.00065 0.00960 0.00326
Cl7 -0.00003 0.00046 0.00041
Cl8 -0.00006 0.00049 0.00021
Cl9 -0.00006 0.00018 -0.00051
Cl10 -0.00001 0.00054 0.00060
Cl11 0.00003 0.00054 -0.00016
Cl12 0.00010 0.00000 0.00026
Cl13 0.00147 -0.00123 0.00263
Cl14 -0.00006 -0.00007 0.00077
Cl15 -0.00003 0.00007 0.00143
Cl16 -0.00034 -0.00122 0.00050
Cl17 0.00020 -0.00027 0.00065
Cl18 -0.00005 0.00021 0.00091
Cl19 0.00857 -0.00669 0.00434
Cl20 0.00015 -0.00001 0.00092
Cl21 -0.00053 -0.00398 -0.00227
Cl22 -0.00687 0.00236 0.01652
Cl23 -0.01163 -0.01264 -0.08501
Cl24 -0.00017 -0.00023 0.00017
Cl25 0.00007 0.00045 -0.00069
Cl26 0.00013 0.00035 0.00040
Cl27 -0.00001 -0.00018 0.00013
Cl28 -0.00009 0.00028 -0.00133
Cl29 0.00036 -0.00003 0.00037
Cl30 -0.00010 0.00058 0.00056
Cl31 0.00006 0.00077 0.00057
Cl32 -0.00059 0.00737 0.00299
Cl33 0.00058 0.00121 0.00005
Cl34 -0.00005 0.00001 0.00032
Cl35 0.00002 0.00007 -0.00020
Cl36 0.00240 0.00186 -0.00167
Mn1 -0.00096 -0.00225 0.00252
Mn2 0.00094 -0.00221 0.00144
Mn3 0.00018 0.00045 0.00000
Mn4 0.00014 0.00064 -0.00131
Ni1 0.00028 -0.00040 -0.00157
Ni2 -0.00037 -0.00014 0.00035
Ni3 0.00051 -0.00225 0.00041
Ni4 0.01228 0.01071 0.03662
Cu1 0.00001 0.00020 -0.00075
Cu2 -0.00028 -0.00058 -0.00087
Cu3 0.00056 -0.00035 0.00017
Cu4 -0.00012 -0.00073 -0.00087
Zn1 0.00030 -0.00037 -0.00117
Zn2 0.00026 -0.00010 -0.00162
Zn3 -0.00019 -0.00037 -0.00196
Zn4 -0.01017 -0.00031 0.01339
Zn5 0.00320 -0.00646 0.00760
Zn6 -0.00052 -0.00029 -0.00161

Cl23 moved by -0.00150 -0.00339 -0.01454; energy -124500.432979
Cl1 -0.00026 -0.00054 -0.00050
Cl2 0.00014 -0.00310 0.00089
Cl3 0.00029 -0.00002 -0.00017
Cl4 -0.00014 -0.00024 -0.00050
Cl5 -0.00006 -0.00024 -0.00019
Cl6 -0.00079 -0.00932 -0.00372
Cl7 -0.00016 0.00022 -0.00040
Cl8 -0.00006 -0.00038 -0.00031
Cl9 0.00002 -0.00026 0.00014
Cl10 -0.00005 0.00039 -0.00025
Cl11 0.00008 -0.00055 -0.00022
Cl12 0.00011 0.00017 -0.00016
Cl13 -0.00160 0.00103 -0.00245
Cl14 -0.00006 -0.00016 -0.00041
Cl15 0.00037 -0.00012 -0.00138
Cl16 0.00032 0.00109 -0.00050
Cl17 -0.00016 0.00015 -0.00044
Cl18 0.00005 -0.00023 -0.00053
Cl19 -0.00848 0.00690 -0.00476
Cl20 0.00027 -0.00012 -0.00064
Cl21 0.00058 0.00419 0.00210
Cl22 0.00711 -0.00199 -0.01708
Cl23 0.01263 0.01419 0.08775
Cl24 -0.00020 -0.00012 -0.00053
Cl25 -0.00027 -0.00061 0.00046
Cl26 0.00019 0.00013 0.00030
Cl27 -0.00003 -0.00052 -0.00036
Cl28 0.00007 -0.00018 0.00077
Cl29 0.00019 0.00016 -0.00010
Cl30 0.00006 -0.00037 0.00030
Cl31 0.00011 -0.00063 -0.00005
Cl32 0.00065 -0.00751 -0.00355
Cl33 -0.00104 -0.00125 -0.00039
Cl34 -0.00026 -0.00064 -0.00031
Cl35 0.00017 -0.00092 -0.00008
Cl36 -0.00211 -0.00197 0.00095
Mn1 0.00063 0.00224 -0.00189
Mn2 -0.00070 0.00227 -0.00053
Mn3 -0.00010 -0.00053 0.00013
Mn4 -0.00010 -0.00057 0.00082
Ni1 0.00038 0.00058 0.00071
Ni2 0.00023 0.00025 -0.00012
Ni3 -0.00142 0.00209 -0.00029
Ni4 -0.01411 -0.01221 -0.03878
Cu1 0.00003 0.00010 0.00011
Cu2 -0.00013 -0.00012 -0.00013
Cu3 0.00042 0.00088 0.00058
Cu4 0.00059 0.00155 0.00084
Zn1 0.00009 0.00021 0.00122
Zn2 -0.00009 0.00029 0.00141
Zn3 0.00012 0.00056 0.00110
Zn4 0.01022 0.00020 -0.01265
Zn5 -0.00318 0.00587 -0.00654
Zn6 -0.00052 -0.00029 0.00032

Cl24 moved by 0.01500 -0.00001 0.00002; energy -124500.433183
Cl1 -0.00062 -0.00037 -0.00034
Cl2 0.00011 0.00014 -0.00027
Cl3 0.00009 -0.00249 -0.00880
Cl4 -0.00014 -0.00029 0.00010
Cl5 -0.00078 0.00051 0.00040
Cl6 -0.00007 0.00005 -0.00030
Cl7 0.00111 0.00783 -0.00232
Cl8 -0.00013 0.00013 -0.00008
Cl9 -0.00003 -0.00003 -0.00021
Cl10 0.01007 -0.00720 0.01293
Cl11 0.00008 0.00002 -0.00036
Cl12 0.00021 0.00005 0.00019
Cl13 -0.00010 -0.00015 0.00000
Cl14 -0.00002 -0.00012 0.00012
Cl15 0.00017 -0.00010 -0.00001
Cl16 0.00001 -0.00006 0.00002
Cl17 -0.00004 -0.00017 0.00014
Cl18 -0.00004 -0.00009 0.00021
Cl19 0.00036 0.00009 -0.00157
Cl20 0.01694 0.00001 0.00061
Cl21 -0.00003 0.00023 -0.00023
Cl22 0.00085 -0.00066 0.00105
Cl23 -0.00014 0.00015 -0.00020
Cl24 -0.06151 0.00660 -0.01406
Cl25 -0.00011 -0.00008 -0.00014
Cl26 -0.00201 -0.00135 -0.00322
Cl27 -0.00137 0.00057 -0.00043
Cl28 0.00003 0.00005 -0.00045
Cl29 0.01862 0.00555 0.00394
Cl30 -0.00007 0.00021 0.00047
Cl31 0.00013 -0.00013 0.00012
Cl32 0.00005 -0.00001 -0.00024
Cl33 -0.00019 0.00005 -0.00017
Cl34 -0.00037 -0.00021 0.00017
Cl35 0.00003 -0.00070 -0.00022
Cl36 0.00022 -0.00013 -0.00031
Mn1 -0.00019 0.00002 0.00046
Mn2 0.00007 0.00003 0.00060
Mn3 0.00005 0.00000 -0.00007
Mn4 0.00010 0.00014 -0.00014
Ni1 -0.00011 0.00115 -0.00136
Ni2 -0.00005 -0.00008 0.00014
Ni3 -0.00049 0.00028 0.00019
Ni4 -0.00004 -0.00015 0.00034
Cu1 0.01269 -0.01305 0.00693
Cu2 0.00020 -0.00103 -0.00164
Cu3 0.00038 0.00098 0.00051
Cu4 0.00021 0.00043 -0.00008
Zn1 0.00644 0.00338 0.00974
Zn2 -0.00009 0.00033 -0.00009
Zn3 0.00014 0.00017 -0.00045
Zn4 -0.00019 -0.00026 0.00022
Zn5 0.00009 -0.00025 0.00060
Zn6 -0.00054 0.00000 -0.00243

Cl24 moved by -0.01500 0.00001 -0.00002; energy -124500.433193
Cl1 0.00006 -0.00017 0.00062
Cl2 0.00005 0.00013 -0.00002
Cl3 0.00045 0.00279 0.00944
Cl4 -0.00016 0.00020 0.00012
Cl5 0.00062 -0.00055 0.00040
Cl6 -0.00006 0.00005 -0.00018
Cl7 -0.00139 -0.00711 0.00228
Cl8 0.00000 -0.00001 -0.00002
Cl9 0.00000 -0.00005 -0.00015
Cl10 -0.01018 0.00826 -0.01277
Cl11 0.00003 -0.00003 0.00000
Cl12 0.00001 0.00013 -0.00008
Cl13 -0.00009 -0.00001 0.00010
Cl14 -0.00010 -0.00011 0.00023
Cl15 0.00019 0.00003 0.00000
Cl16 -0.00004 -0.00004 -0.00003
Cl17 0.00008 0.00005 0.00006
Cl18 0.00004 0.00005 0.00015
Cl19 -0.00016 0.00002 0.00123
Cl20 -0.01654 -0.00041 -0.00048
Cl21 0.00012 0.00010 0.00001
Cl22 -0.00080 0.00105 -0.00110
Cl23 -0.00007 0.00005 -0.00022
Cl24 0.06020 -0.00785 0.01506
Cl25 -0.00008 -0.00009 -0.00007
Cl26 0.00231 0.00178 0.00389
Cl27 0.00136 -0.00124 0.00017
Cl28 -0.00005 0.00005 -0.00010
Cl29 -0.01787 -0.00508 -0.00347
Cl30 0.00001 0.00008 0.00041
Cl31 0.00006 0.00025 0.00040
Cl32 0.00003 0.00003 -0.00026
Cl33 -0.00024 -0.00013 -0.00020
Cl34 0.00008 -0.00049 -0.00021
Cl35 0.00017 -0.00016 -0.00005
Cl36 0.00010 -0.00002 -0.00044
Mn1 -0.00014 -0.00005 0.00013
Mn2 0.00016 0.00003 0.00028
Mn3 0.00003 -0.00009 0.00019
Mn4 -0.00006 -0.00007 -0.00034
Ni1 0.00077 -0.00096 0.00053
Ni2 -0.00009 0.00017 0.00007
Ni3 -0.00044 -0.00043 -0.00004
Ni4 -0.00020 -0.00011 0.00052
Cu1 -0.01278 0.01396 -0.00773
Cu2 -0.00060 0.00032 0.00065
Cu3 0.00059 -0.00044 0.00024
Cu4 0.00022 0.00037 0.00009
Zn1 -0.00603 -0.00375 -0.01010
Zn2 0.00025 -0.00014 -0.00009
Zn3 -0.00021 0.00002 -0.00040
Zn4 0.00001 0.00007 0.00045
Zn5 -0.00013 -0.00019 0.00033
Zn6 0.00051 -0.00026 0.00049

Cl24 moved by 0.00289 0.01472 0.00005; energy -124500.433025
Cl1 -0.00049 -0.00103 0.00016
Cl2 0.00017 0.00001 -0.00006
Cl3 -0.00226 -0.00310 0.00169
Cl4 -0.00036 0.00038 0.00089
Cl5 -0.00162 0.01141 0.00755
Cl6 -0.00004 -0.00003 0.00004
Cl7 0.00691 0.01113 -0.00598
Cl8 -0.00004 0.00000 0.00006
Cl9 0.00000 -0.00002 -0.00007
Cl10 -0.00464 -0.00620 -0.00724
Cl11 0.00006 -0.00010 0.00011
Cl12 0.00005 0.00017 -0.00003
Cl13 -0.00013 0.00021 0.00014
Cl14 -0.00013 0.00138 0.00056
Cl15 0.00012 0.00035 0.00018
Cl16 -0.00003 0.00005 0.00003
Cl17 -0.00005 0.00033 0.00004
Cl18 -0.00001 0.00079 0.00062
Cl19 0.00016 -0.00023 -0.00087
Cl20 0.00640 0.00178 0.00303
Cl21 0.00006 -0.00016 0.00009
Cl22 -0.00079 0.00095 -0.00128
Cl23 -0.00008 0.00006 -0.00025
Cl24 -0.00428 -0.08357 -0.00076
Cl25 -0.00007 -0.00011 0.00011
Cl26 0.00121 0.01308 0.01061
Cl27 -0.00045 -0.00228 0.00026
Cl28 -0.00002 -0.00013 0.00008
Cl29 0.00490 0.00254 0.00322
Cl30 -0.00001 0.00074 0.00066
Cl31 -0.00010 0.00107 0.00032
Cl32 0.00007 0.00040 -0.00015
Cl33 -0.00015 0.00106 -0.00051
Cl34 -0.00010 0.00044 0.00014
Cl35 0.00025 0.00059 0.00029
Cl36 0.00005 0.00021 -0.00045
Mn1 -0.00010 0.00016 -0.00025
Mn2 0.00015 0.00012 -0.00005
Mn3 0.00001 -0.00022 0.00010
Mn4 -0.00012 -0.00063 -0.00029
Ni1 0.00162 -0.00040 -0.00328
Ni2 -0.00003 0.00014 -0.00007
Ni3 -0.00061 -0.00134 0.00006
Ni4 -0.00025 -0.00051 0.00091
Cu1 -0.01258 0.04145 -0.00733
Cu2 -0.00124 -0.00193 -0.00166
Cu3 0.00116 -0.00243 0.00056
Cu4 0.00028 -0.00107 -0.00027
Zn1 0.00271 0.00737 0.00451
Zn2 0.00011 -0.00113 -0.00061
Zn3 -0.00119 -0.00147 -0.00314
Zn4 -0.00008 0.00035 0.00062
Zn5 0.00015 0.00026 0.00026
Zn6 0.00544 0.00912 -0.00331

Cl24 moved by -0.00289 -0.01472 -0.00005; energy -124500.433044
Cl1 -0.00007 0.00051 0.00013
Cl2 -0.00002 0.00026 -0.00022
Cl3 0.00286 0.00346 -0.00090
Cl4 0.00007 -0.00046 -0.00067
Cl5 0.00153 -0.01180 -0.00696
Cl6 -0.00009 0.00014 -0.00052
Cl7 -0.00701 -0.01022 0.00580
Cl8 -0.00009 0.00012 -0.00016
Cl9 -0.00003 -0.00006 -0.00029
Cl10 0.00461 0.00698 0.00760
Cl11 0.00005 0.00009 -0.00047
Cl12 0.00017 0.00001 0.00014
Cl13 -0.00005 -0.00037 -0.00005
Cl14 0.00001 -0.00162 -0.00022
Cl15 0.00023 -0.00041 -0.00019
Cl16 0.00001 -0.00016 -0.00004
Cl17 0.00008 -0.00045 0.00016
Cl18 0.00000 -0.00082 -0.00025
Cl19 0.00004 0.00034 0.00052
Cl20 -0.00615 -0.00189 -0.00279
Cl21 0.00003 0.00050 -0.00031
Cl22 0.00083 -0.00052 0.00120
Cl23 -0.00012 0.00015 -0.00017
Cl24 0.00511 0.08045 0.00151
Cl25 -0.00012 -0.00006 -0.00033
Cl26 -0.00093 -0.01228 -0.00965
Cl27 0.00035 0.00161 -0.00053
Cl28 0.00000 0.00024 -0.00063
Cl29 -0.00418 -0.00238 -0.00294
Cl30 -0.00005 -0.00047 0.00022
Cl31 0.00029 -0.00094 0.00020
Cl32 0.00000 -0.00038 -0.00035
Cl33 -0.00029 -0.00118 0.00015
Cl34 -0.00019 -0.00115 -0.00018
Cl35 -0.00005 -0.00146 -0.00055
Cl36 0.00026 -0.00036 -0.00029
Mn1 -0.00023 -0.00020 0.00084
Mn2 0.00008 -0.00005 0.00093
Mn3 0.00007 0.00013 0.00003
Mn4 0.00017 0.00070 -0.00019
Ni1 -0.00098 0.00056 0.00245
Ni2 -0.00010 -0.00005 0.00028
Ni3 -0.00032 0.00117 0.00009
Ni4 0.00000 0.00025 -0.00007
Cu1 0.01125 -0.03845 0.00618
Cu2 0.00084 0.00128 0.00064
Cu3 -0.00018 0.00296 0.00020
Cu4 0.00014 0.00189 0.00028
Zn1 -0.00254 -0.00759 -0.00496
Zn2 0.00004 0.00132 0.00043
Zn3 0.00115 0.00166 0.00233
Zn4 -0.00009 -0.00054 0.00005
Zn5 -0.00020 -0.00070 0.00067
Zn6 -0.00619 -0.00974 0.00184

Cl24 moved by 0.00150 0.00339 0.01454; energy -124500.432976
Cl1 -0.00093 -0.00063 -0.00085
Cl2 -0.00001 0.00036 0.00062
Cl3 -0.00860 0.00167 0.01580
Cl4 -0.00022 0.00060 0.00055
Cl5 -0.00156 0.00927 0.00377
Cl6 -0.00005 0.00025 0.00027
Cl7 -0.00078 -0.00290 -0.00132
Cl8 -0.00002 0.00002 0.00038
Cl9 -0.00003 -0.00001 0.00022
Cl10 0.01224 -0.01443 0.00811
Cl11 0.00001 0.00011 0.00048
Cl12 0.00015 -0.00005 0.00045
Cl13 -0.00011 0.00002 0.00036
Cl14 -0.00007 0.00054 0.00044
Cl15 0.00016 0.00016 0.00025
Cl16 0.00001 -0.00008 0.00030
Cl17 -0.00002 -0.00003 0.00020
Cl18 -0.00010 0.00049 0.00025
Cl19 -0.00132 -0.00034 0.00351
Cl20 0.00446 0.00225 -0.00066
Cl21 -0.00003 0.00027 0.00021
Cl22 0.00088 -0.00082 0.00103
Cl23 -0.00001 0.00008 0.00012
Cl24 -0.01809 -0.01612 -0.08554
Cl25 -0.00007 0.00006 0.00034
Cl26 -0.00074 0.01107 0.00404
Cl27 -0.00031 -0.00046 -0.00195
Cl28 -0.00003 0.00028 0.00025
Cl29 0.00382 0.00389 -0.00005
Cl30 -0.00008 0.00044 0.00053
Cl31 -0.00009 0.00051 0.00009
Cl32 0.00001 0.00002 -0.00014
Cl33 -0.00016 -0.00012 -0.00020
Cl34 -0.00004 -0.00016 -0.00032
Cl35 0.00025 0.00003 0.00023
Cl36 0.00023 -0.00024 -0.00009
Mn1 -0.00018 -0.00051 -0.00081
Mn2 0.00017 -0.00025 -0.00061
Mn3 0.00016 0.00012 -0.00057
Mn4 -0.00010 0.00002 -0.00068
Ni1 0.00190 -0.00199 -0.00057
Ni2 -0.00007 0.00008 -0.00075
Ni3 -0.00050 -0.00003 0.00011
Ni4 -0.00019 0.00040 -0.00004
Cu1 0.00544 -0.00292 0.01262
Cu2 -0.00017 -0.00191 0.00076
Cu3 0.00117 -0.00165 0.00118
Cu4 0.00010 0.00010 0.00020
Zn1 0.01165 0.01418 0.03114
Zn2 0.00023 -0.00058 -0.00047
Zn3 -0.00077 -0.00095 -0.00169
Zn4 0.00042 0.00003 -0.00058
Zn5 -0.00026 -0.00064 -0.00081
Zn6 -0.00777 0.00051 0.00990

Cl24 moved by -0.00150 -0.00339 -0.01454; energy -124500.432967
Cl1 0.00040 0.00012 0.00119
Cl2 0.00017 -0.00009 -0.00089
Cl3 0.00953 -0.00137 -0.01556
Cl4 -0.00008 -0.00068 -0.00033
Cl5 0.00145 -0.00954 -0.00303
Cl6 -0.00007 -0.00014 -0.00075
Cl7 0.00052 0.00349 0.00135
Cl8 -0.00011 0.00010 -0.00048
Cl9 0.00000 -0.00006 -0.00058
Cl10 -0.01257 0.01561 -0.00794
Cl11 0.00010 -0.00012 -0.00084
Cl12 0.00006 0.00024 -0.00034
Cl13 -0.00008 -0.00018 -0.00026
Cl14 -0.00005 -0.00077 -0.00009
Cl15 0.00020 -0.00022 -0.00025
Cl16 -0.00004 -0.00003 -0.00031
Cl17 0.00005 -0.00009 0.00000
Cl18 0.00010 -0.00051 0.00012
Cl19 0.00144 0.00043 -0.00373
Cl20 -0.00408 -0.00237 0.00097
Cl21 0.00012 0.00006 -0.00043
Cl22 -0.00082 0.00121 -0.00110
Cl23 -0.00019 0.00013 -0.00055
Cl24 0.01886 0.01707 0.08813
Cl25 -0.00013 -0.00023 -0.00056
Cl26 0.00100 -0.01036 -0.00330
Cl27 0.00028 -0.00025 0.00167
Cl28 0.00002 -0.00017 -0.00080
Cl29 -0.00323 -0.00373 0.00024
Cl30 0.00002 -0.00016 0.00035
Cl31 0.00027 -0.00038 0.00042
Cl32 0.00007 0.00000 -0.00036
Cl33 -0.00026 0.00003 -0.00017
Cl34 -0.00025 -0.00054 0.00028
Cl35 -0.00004 -0.00089 -0.00049
Cl36 0.00008 0.00008 -0.00065
Mn1 -0.00014 0.00047 0.00139
Mn2 0.00005 0.00032 0.00149
Mn3 -0.00008 -0.00021 0.00069
Mn4 0.00014 0.00004 0.00019
Ni1 -0.00126 0.00218 -0.00030
Ni2 -0.00007 0.00001 0.00096
Ni3 -0.00043 -0.00013 0.00005
Ni4 -0.00005 -0.00065 0.00088
Cu1 -0.00532 0.00305 -0.01309
Cu2 -0.00024 0.00123 -0.00175
Cu3 -0.00018 0.00216 -0.00041
Cu4 0.00033 0.00071 -0.00018
Zn1 -0.01270 -0.01570 -0.03378
Zn2 -0.00007 0.00077 0.00028
Zn3 0.00071 0.00113 0.00085
Zn4 -0.00058 -0.00022 0.00124
Zn5 0.00020 0.00020 0.00174
Zn6 0.00696 -0.00101 -0.01120

Cl25 moved by 0.01500 -0.00001 0.00002; energy -124500.433127
Cl1 -0.00019 -0.00032 0.00030
Cl2 0.00049 -0.00022 -0.00036
Cl3 0.00028 0.00021 0.00035
Cl4 -0.00018 -0.00008 0.00012
Cl5 -0.00002 -0.00006 0.00044
Cl6 -0.00096 0.00575 -0.00116
Cl7 -0.00011 0.00033 0.00004
Cl8 -0.00166 -0.00241 -0.00764
Cl9 0.01636 0.00043 0.00063
Cl10 -0.00002 0.00050 0.00013
Cl11 0.00858 -0.00422 0.00837
Cl12 -0.00023 0.00085 0.00082
Cl13 -0.00010 -0.00002 0.00005
Cl14 -0.00006 -0.00005 0.00022
Cl15 0.00021 0.00006 -0.00005
Cl16 -0.00079 0.00069 -0.00020
Cl17 0.00001 -0.00016 0.00013
Cl18 -0.00001 -0.00004 0.00017
Cl19 0.00006 0.00006 -0.00025
Cl20 0.00019 -0.00004 0.00015
Cl21 -0.00036 -0.00020 -0.00050
Cl22 0.00004 0.00021 -0.00006
Cl23 -0.00011 0.00024 -0.00007
Cl24 -0.00020 -0.00015 -0.00016
Cl25 -0.06869 -0.00029 0.00008
Cl26 0.00010 0.00030 0.00034
Cl27 0.00002 -0.00030 -0.00009
Cl28 0.01235 0.00094 0.00075
Cl29 0.00030 0.00006 0.00013
Cl30 -0.00003 -0.00004 -0.00025
Cl31 0.00015 -0.00001 0.00030
Cl32 0.00024 0.00091 -0.00080
Cl33 -0.00026 -0.00006 -0.00019
Cl34 -0.00019 -0.00028 0.00004
Cl35 0.00096 -0.00095 0.00123
Cl36 0.00012 -0.00007 -0.00046
Mn1 0.00587 -0.00994 0.00268
Mn2 0.01788 0.00722 -0.01046
Mn3 -0.00051 0.00088 -0.00032
Mn4 0.00015 -0.00035 -0.00034
Ni1 0.00034 0.00011 -0.00053
Ni2 0.01074 0.00093 0.00773
Ni3 -0.00056 0.00016 0.00016
Ni4 -0.00007 -0.00018 0.00037
Cu1 0.00004 0.00012 -0.00034
Cu2 -0.00014 -0.00031 -0.00049
Cu3 0.00046 0.00003 0.00020
Cu4 0.00034 0.00046 0.00001
Zn1 0.00020 -0.00020 -0.00002
Zn2 -0.00004 0.00013 -0.00012
Zn3 0.00002 0.00014 -0.00039
Zn4 0.00001 0.00002 0.00044
Zn5 -0.00043 -0.00049 -0.00054
Zn6 -0.00056 -0.00030 -0.00066

Cl25 moved by -0.01500 0.00001 -0.00002; energy -124500.433123
Cl1 -0.00038 -0.00022 -0.00001
Cl2 -0.00034 0.00049 0.00007
Cl3 0.00036 0.00011 0.00034
Cl4 -0.00011 -0.00001 0.00011
Cl5 -0.00011 -0.00005 0.00033
Cl6 0.00090 -0.00564 0.00067
Cl7 -0.00009 0.00035 -0.00003
Cl8 0.00161 0.00252 0.00752
Cl9 -0.01634 -0.00025 -0.00082
Cl10 -0.00004 0.00043 0.00022
Cl11 -0.00844 0.00415 -0.00862
Cl12 0.00043 -0.00068 -0.00071
Cl13 -0.00008 -0.00014 0.00005
Cl14 -0.00006 -0.00017 0.00013
Cl15 0.00015 -0.00012 0.00005
Cl16 0.00077 -0.00086 0.00016
Cl17 0.00002 0.00005 0.00007
Cl18 0.00001 0.00001 0.00019
Cl19 0.00014 0.00004 -0.00011
Cl20 0.00023 -0.00009 0.00012
Cl21 0.00047 0.00055 0.00030
Cl22 -0.00001 0.00019 -0.00002
Cl23 -0.00011 -0.00003 -0.00036
Cl24 -0.00017 -0.00021 -0.00021
Cl25 0.06985 0.00102 -0.00212
Cl26 0.00022 0.00018 0.00035
Cl27 -0.00005 -0.00039 -0.00015
Cl28 -0.01237 -0.00105 -0.00140
Cl29 0.00026 0.00006 0.00013
Cl30 -0.00001 0.00024 0.00111
Cl31 0.00002 0.00016 0.00022
Cl32 -0.00021 -0.00092 0.00026
Cl33 -0.00020 0.00002 -0.00016
Cl34 -0.00012 -0.00035 -0.00003
Cl35 -0.00079 0.00010 -0.00156
Cl36 0.00018 -0.00006 -0.00030
Mn1 -0.00620 0.00953 -0.00205
Mn2 -0.01938 -0.00787 0.01247
Mn3 0.00057 -0.00098 0.00041
Mn4 -0.00011 0.00042 -0.00014
Ni1 0.00032 0.00007 -0.00032
Ni2 -0.01068 -0.00062 -0.00698
Ni3 -0.00035 -0.00032 -0.00002
Ni4 -0.00018 -0.00006 0.00046
Cu1 -0.00001 0.00019 -0.00028
Cu2 -0.00027 -0.00039 -0.00051
Cu3 0.00052 0.00050 0.00056
Cu4 0.00012 0.00037 -0.00004
Zn1 0.00019 0.00003 0.00009
Zn2 0.00020 0.00007 -0.00007
Zn3 -0.00008 0.00005 -0.00045
Zn4 -0.00017 -0.00020 0.00024
Zn5 0.00037 0.00009 0.00146
Zn6 -0.00048 -0.00027 -0.00062

Cl25 moved by 0.00289 0.01472 0.00005; energy -124500.433076
Cl1 -0.00034 -0.00022 0.00004
Cl2 -0.00025 0.00158 0.00019
Cl3 0.00033 0.00006 0.00042
Cl4 -0.00019 0.00027 -0.00004
Cl5 -0.00008 0.00004 0.00037
Cl6 0.00534 0.01009 -0.00497
Cl7 -0.00007 0.00026 0.00025
Cl8 -0.00241 -0.00342 0.00020
Cl9 0.00631 0.00130 0.00264
Cl10 0.00000 0.00039 0.00041
Cl11 -0.00328 -0.00378 -0.00595
Cl12 0.00080 -0.00006 0.00165
Cl13 -0.00002 0.00086 0.00035
Cl14 -0.00006 0.00042 0.00040
Cl15 0.00024 0.00112 0.00005
Cl16 -0.00025 0.01015 0.00726
Cl17 -0.00012 0.00048 0.00072
Cl18 -0.00005 0.00022 0.00018
Cl19 0.00008 0.00091 0.00018
Cl20 0.00023 -0.00007 0.00019
Cl21 0.00077 0.00621 0.00345
Cl22 0.00007 0.00127 0.00019
Cl23 -0.00001 0.00143 0.00004
Cl24 -0.00018 -0.00019 -0.00003
Cl25 -0.01451 -0.07410 0.00702
Cl26 0.00023 0.00006 0.00051
Cl27 -0.00001 -0.00043 -0.00004
Cl28 0.00059 0.00154 0.00174
Cl29 0.00031 -0.00009 0.00041
Cl30 -0.00014 -0.00020 0.00048
Cl31 0.00006 0.00017 0.00018
Cl32 0.00101 0.00243 -0.00198
Cl33 -0.00026 0.00026 -0.00016
Cl34 -0.00014 -0.00032 0.00004
Cl35 -0.00032 -0.00055 -0.00095
Cl36 0.00014 0.00060 -0.00036
Mn1 -0.00944 0.02901 -0.00300
Mn2 0.01470 0.01323 -0.00677
Mn3 0.00069 -0.00069 -0.00232
Mn4 -0.00071 -0.00198 -0.00241
Ni1 0.00030 0.00008 -0.00028
Ni2 0.00207 0.01029 0.00267
Ni3 -0.00083 -0.00066 0.00037
Ni4 -0.00012 -0.00166 0.00017
Cu1 0.00003 0.00019 -0.00069
Cu2 -0.00015 -0.00010 -0.00068
Cu3 0.00053 0.00068 0.00053
Cu4 0.00034 0.00052 0.00051
Zn1 0.00025 0.00006 -0.00008
Zn2 -0.00004 -0.00110 -0.00037
Zn3 -0.00011 -0.00050 -0.00026
Zn4 0.00045 -0.00305 -0.00015
Zn5 -0.00127 -0.00283 -0.00127
Zn6 -0.00050 -0.00018 -0.00106

Cl25 moved by -0.00289 -0.01472 -0.00005; energy -124500.433071
Cl1 -0.00023 -0.00032 0.00025
Cl2 0.00040 -0.00130 -0.00047
Cl3 0.00031 0.00025 0.00026
Cl4 -0.00010 -0.00036 0.00027
Cl5 -0.00005 -0.00015 0.00039
Cl6 -0.00560 -0.01022 0.00464
Cl7 -0.00012 0.00042 -0.00024
Cl8 0.00232 0.00350 -0.00043
Cl9 -0.00622 -0.00138 -0.00295
Cl10 -0.00006 0.00054 -0.00006
Cl11 0.00336 0.00384 0.00553
Cl12 -0.00058 0.00020 -0.00153
Cl13 -0.00016 -0.00103 -0.00025
Cl14 -0.00006 -0.00065 -0.00005
Cl15 0.00011 -0.00118 -0.00004
Cl16 0.00023 -0.01001 -0.00706
Cl17 0.00016 -0.00060 -0.00052
Cl18 0.00005 -0.00024 0.00019
Cl19 0.00012 -0.00080 -0.00053
Cl20 0.00019 -0.00006 0.00008
Cl21 -0.00068 -0.00602 -0.00375
Cl22 -0.00004 -0.00087 -0.00027
Cl23 -0.00020 -0.00123 -0.00046
Cl24 -0.00018 -0.00016 -0.00034
Cl25 0.01350 0.07562 -0.00836
Cl26 0.00009 0.00041 0.00018
Cl27 -0.00003 -0.00027 -0.00019
Cl28 -0.00067 -0.00143 -0.00230
Cl29 0.00025 0.00021 -0.00015
Cl30 0.00009 0.00041 0.00038
Cl31 0.00011 -0.00002 0.00034
Cl32 -0.00092 -0.00236 0.00137
Cl33 -0.00020 -0.00030 -0.00019
Cl34 -0.00017 -0.00031 -0.00003
Cl35 0.00052 -0.00032 0.00068
Cl36 0.00017 -0.00074 -0.00040
Mn1 0.01015 -0.03096 0.00387
Mn2 -0.01495 -0.01313 0.00792
Mn3 -0.00061 0.00063 0.00243
Mn4 0.00074 0.00206 0.00191
Ni1 0.00035 0.00010 -0.00057
Ni2 -0.00195 -0.00998 -0.00198
Ni3 -0.00010 0.00052 -0.00023
Ni4 -0.00012 0.00141 0.00067
Cu1 0.00001 0.00011 0.00007
Cu2 -0.00026 -0.00060 -0.00032
Cu3 0.00045 -0.00016 0.00022
Cu4 0.00013 0.00032 -0.00054
Zn1 0.00013 -0.00023 0.00016
Zn2 0.00020 0.00129 0.00018
Zn3 0.00005 0.00068 -0.00058
Zn4 -0.00063 0.00287 0.00082
Zn5 0.00124 0.00239 0.00221
Zn6 -0.00054 -0.00040 -0.00021

Cl25 moved by 0.00150 0.00339 0.01454; energy -124500.433054
Cl1 -0.00022 -0.00038 0.00064
Cl2 -0.00021 0.00071 -0.00084
Cl3 0.00036 0.00020 0.00089
Cl4 -0.00017 0.00001 0.00029
Cl5 -0.00002 -0.00002 0.00079
Cl6 0.00008 -0.00194 -0.00264
Cl7 0.00001 0.00063 0.00061
Cl8 -0.00660 0.00140 0.01445
Cl9 0.00406 0.00207 -0.00151
Cl10 0.00000 0.00069 0.00091
Cl11 0.00756 -0.00716 0.00410
Cl12 0.00098 0.00152 0.00072
Cl13 -0.00009 0.00059 0.00008
Cl14 -0.00008 0.00025 0.00056
Cl15 0.00016 0.00051 0.00019
Cl16 -0.00074 0.00816 0.00320
Cl17 -0.00002 0.00071 0.00064
Cl18 -0.00003 0.00009 0.00051
Cl19 0.00011 0.00061 -0.00016
Cl20 0.00024 0.00003 0.00062
Cl21 0.00034 0.00581 0.00142
Cl22 0.00001 0.00065 0.00013
Cl23 0.00009 0.00061 -0.00078
Cl24 -0.00022 0.00005 0.00025
Cl25 -0.00658 -0.01040 -0.07861
Cl26 0.00013 0.00046 0.00062
Cl27 -0.00011 -0.00011 0.00035
Cl28 0.00029 0.00283 -0.00117
Cl29 0.00018 0.00034 0.00058
Cl30 -0.00029 0.00022 0.00356
Cl31 0.00015 -0.00007 0.00056
Cl32 -0.00032 -0.00088 0.00010
Cl33 -0.00026 -0.00004 -0.00013
Cl34 -0.00013 -0.00032 0.00024
Cl35 0.00121 -0.00122 0.00162
Cl36 0.00014 0.00009 -0.00070
Mn1 0.00228 -0.00423 0.00616
Mn2 -0.01389 -0.00182 0.01443
Mn3 0.00091 -0.00252 0.00019
Mn4 -0.00029 -0.00175 -0.00137
Ni1 0.00042 0.00021 -0.00104
Ni2 0.01096 0.00995 0.03347
Ni3 -0.00023 0.00027 0.00021
Ni4 -0.00037 -0.00034 0.00075
Cu1 -0.00004 -0.00040 -0.00130
Cu2 -0.00057 -0.00091 -0.00154
Cu3 0.00068 -0.00008 -0.00047
Cu4 0.00027 0.00097 -0.00060
Zn1 0.00024 -0.00021 -0.00113
Zn2 0.00013 -0.00062 -0.00053
Zn3 -0.00010 0.00005 -0.00093
Zn4 0.00057 -0.00208 0.00119
Zn5 -0.00048 -0.00237 0.00230
Zn6 -0.00050 -0.00078 -0.00192

Cl25 moved by -0.00150 -0.00339 -0.01454; energy -124500.433073
Cl1 -0.00034 -0.00016 -0.00036
Cl2 0.00037 -0.00044 0.00057
Cl3 0.00028 0.00011 -0.00021
Cl4 -0.00012 -0.00010 -0.00006
Cl5 -0.00011 -0.00009 -0.00002
Cl6 -0.00018 0.00212 0.00213
Cl7 -0.00021 0.00004 -0.00062
Cl8 0.00630 -0.00128 -0.01415
Cl9 -0.00406 -0.00217 0.00109
Cl10 -0.00007 0.00023 -0.00058
Cl11 -0.00733 0.00705 -0.00442
Cl12 -0.00075 -0.00134 -0.00064
Cl13 -0.00009 -0.00075 0.00001
Cl14 -0.00004 -0.00048 -0.00021
Cl15 0.00019 -0.00057 -0.00019
Cl16 0.00070 -0.00814 -0.00318
Cl17 0.00005 -0.00082 -0.00044
Cl18 0.00003 -0.00012 -0.00015
Cl19 0.00008 -0.00049 -0.00019
Cl20 0.00018 -0.00016 -0.00035
Cl21 -0.00024 -0.00558 -0.00165
Cl22 0.00002 -0.00024 -0.00022
Cl23 -0.00031 -0.00040 0.00036
Cl24 -0.00015 -0.00039 -0.00062
Cl25 0.00526 0.00894 0.07564
Cl26 0.00019 0.00002 0.00009
Cl27 0.00008 -0.00060 -0.00060
Cl28 -0.00033 -0.00274 0.00068
Cl29 0.00037 -0.00022 -0.00031
Cl30 0.00028 0.00001 -0.00284
Cl31 0.00003 0.00022 -0.00005
Cl32 0.00037 0.00089 -0.00062
Cl33 -0.00019 -0.00001 -0.00024
Cl34 -0.00018 -0.00033 -0.00025
Cl35 -0.00106 0.00039 -0.00195
Cl36 0.00017 -0.00023 -0.00006
Mn1 -0.00268 0.00440 -0.00568
Mn2 0.01395 0.00182 -0.01367
Mn3 -0.00084 0.00244 -0.00004
Mn4 0.00033 0.00182 0.00090
Ni1 0.00023 -0.00002 0.00020
Ni2 -0.00970 -0.00873 -0.03053
Ni3 -0.00069 -0.00044 -0.00008
Ni4 0.00013 0.00008 0.00008
Cu1 0.00008 0.00072 0.00067
Cu2 0.00017 0.00022 0.00055
Cu3 0.00029 0.00061 0.00124
Cu4 0.00019 -0.00015 0.00059
Zn1 0.00015 0.00005 0.00120
Zn2 0.00002 0.00081 0.00035
Zn3 0.00004 0.00015 0.00009
Zn4 -0.00075 0.00190 -0.00054
Zn5 0.00044 0.00193 -0.00140
Zn6 -0.00053 0.00021 0.00065

Cl26 moved by 0.01500 -0.00001 0.00002; energy -124500.433209
Cl1 -0.00028 -0.00013 0.00022
Cl2 0.00008 0.00003 -0.00004
Cl3 0.00022 0.00000 0.00038
Cl4 -0.00016 -0.00002 0.00014
Cl5 -0.00005 0.00006 0.00046
Cl6 -0.00004 0.00006 -0.00018
Cl7 0.00159 -0.00102 -0.00627
Cl8 -0.00007 0.00007 0.00000
Cl9 0.00000 0.00001 -0.00023
Cl10 -0.00137 0.00072 0.00032
Cl11 0.00002 0.00004 -0.00012
Cl12 0.00014 0.00010 -0.00005
Cl13 -0.00009 -0.00007 0.00004
Cl14 -0.00003 -0.00008 0.00021
Cl15 0.00019 0.00000 0.00005
Cl16 -0.00002 -0.00004 0.00000
Cl17 -0.00002 -0.00003 0.00013
Cl18 -0.00001 0.00000 0.00021
Cl19 0.00016 0.00013 -0.00019
Cl20 0.00015 -0.00002 0.00016
Cl21 0.00082 -0.00054 0.00084
Cl22 -0.00001 0.00009 -0.00025
Cl23 -0.00006 0.00004 -0.00023
Cl24 -0.00238 0.00142 -0.00119
Cl25 -0.00016 0.00000 -0.00016
Cl26 -0.05831 0.01263 -0.02520
Cl27 0.00709 -0.00762 0.01260
Cl28 0.00001 -0.00007 -0.00100
Cl29 0.01742 -0.00125 0.00036
Cl30 0.01481 0.00193 0.00221
Cl31 -0.00132 -0.00002 0.00001
Cl32 0.00002 0.00004 -0.00031
Cl33 -0.00044 0.00006 -0.00008
Cl34 0.00152 0.00579 -0.00194
Cl35 -0.00193 -0.00064 -0.00243
Cl36 0.00010 -0.00025 -0.00040
Mn1 -0.00001 -0.00011 0.00011
Mn2 0.00004 -0.00013 0.00028
Mn3 -0.00002 -0.00006 0.00006
Mn4 0.00008 -0.00005 -0.00020
Ni1 0.00023 0.00007 -0.00053
Ni2 -0.00003 0.00003 0.00014
Ni3 -0.00036 0.00030 0.00032
Ni4 -0.00024 0.00005 0.00046
Cu1 0.01236 0.00373 0.01848
Cu2 -0.00209 0.00007 -0.00144
Cu3 0.01235 -0.01623 0.00688
Cu4 0.00040 0.00017 -0.00106
Zn1 0.00030 -0.00051 -0.00033
Zn2 0.00003 0.00008 -0.00018
Zn3 0.00003 -0.00003 -0.00045
Zn4 0.00005 0.00024 0.00042
Zn5 -0.00014 0.00003 0.00022
Zn6 -0.00053 0.00093 -0.00126

Cl26 moved by -0.01500 0.00001 -0.00002; energy -124500.433207
Cl1 -0.00029 -0.00043 0.00006
Cl2 0.00008 0.00023 -0.00024
Cl3 0.00042 0.00031 0.00031
Cl4 -0.00014 -0.00007 0.00009
Cl5 -0.00008 -0.00018 0.00032
Cl6 -0.00009 0.00005 -0.00030
Cl7 -0.00184 0.00169 0.00618
Cl8 -0.00006 0.00005 -0.00010
Cl9 -0.00003 -0.00008 -0.00013
Cl10 0.00128 0.00016 -0.00009
Cl11 0.00009 -0.00005 -0.00025
Cl12 0.00007 0.00009 0.00015
Cl13 -0.00009 -0.00009 0.00005
Cl14 -0.00009 -0.00015 0.00015
Cl15 0.00017 -0.00006 -0.00005
Cl16 0.00000 -0.00006 -0.00001
Cl17 0.00006 -0.00008 0.00007
Cl18 0.00001 -0.00004 0.00016
Cl19 0.00003 -0.00002 -0.00016
Cl20 0.00027 -0.00012 0.00012
Cl21 -0.00070 0.00084 -0.00102
Cl22 0.00005 0.00033 0.00015
Cl23 -0.00014 0.00017 -0.00020
Cl24 0.00194 -0.00163 0.00087
Cl25 -0.00004 -0.00017 -0.00006
Cl26 0.05797 -0.01261 0.02695
Cl27 -0.00702 0.00689 -0.01295
Cl28 -0.00001 0.00017 0.00044
Cl29 -0.01688 0.00110 -0.00025
Cl30 -0.01478 -0.00138 -0.00118
Cl31 0.00151 0.00021 0.00049
Cl32 0.00006 -0.00002 -0.00019
Cl33 0.00002 -0.00015 -0.00029
Cl34 -0.00184 -0.00641 0.00187
Cl35 0.00210 -0.00030 0.00209
Cl36 0.00022 0.00010 -0.00034
Mn1 -0.00032 0.00008 0.00047
Mn2 0.00019 0.00019 0.00061
Mn3 0.00010 -0.00004 0.00007
Mn4 -0.00004 0.00011 -0.00028
Ni1 0.00043 0.00012 -0.00032
Ni2 -0.00011 0.00006 0.00007
Ni3 -0.00057 -0.00046 -0.00016
Ni4 0.00000 -0.00031 0.00040
Cu1 -0.01217 -0.00352 -0.01950
Cu2 0.00204 -0.00062 0.00016
Cu3 -0.01127 0.01715 -0.00620
Cu4 0.00003 0.00062 0.00109
Zn1 0.00008 0.00036 0.00037
Zn2 0.00013 0.00012 -0.00001
Zn3 -0.00009 0.00023 -0.00039
Zn4 -0.00023 -0.00041 0.00025
Zn5 0.00010 -0.00046 0.00071
Zn6 -0.00048 -0.00150 -0.00003

Cl26 moved by 0.00289 0.01472 0.00005; energy -124500.432957
Cl1 -0.00034 0.00000 0.00023
Cl2 0.00002 0.00022 -0.00022
Cl3 0.00005 0.00038 0.00085
Cl4 -0.00018 0.00016 0.00022
Cl5 -0.00018 0.00096 0.00069
Cl6 -0.00003 0.00000 -0.00021
Cl7 -0.00126 -0.00154 -0.00038
Cl8 -0.00008 0.00001 0.00019
Cl9 -0.00004 -0.00011 0.00011
Cl10 -0.00038 -0.00097 0.00035
Cl11 0.00009 -0.00007 -0.00002
Cl12 0.00015 0.00004 0.00033
Cl13 -0.00008 -0.00002 0.00014
Cl14 -0.00004 -0.00001 0.00017
Cl15 0.00018 0.00007 0.00005
Cl16 0.00001 -0.00004 0.00017
Cl17 0.00006 -0.00008 0.00012
Cl18 -0.00003 0.00018 0.00019
Cl19 0.00049 0.00169 -0.00098
Cl20 0.00026 0.00054 0.00037
Cl21 -0.00050 0.00052 -0.00097
Cl22 -0.00009 0.00090 0.00001
Cl23 -0.00016 0.00043 -0.00017
Cl24 -0.00215 0.01300 0.00750
Cl25 -0.00005 -0.00025 0.00014
Cl26 0.00202 -0.09464 -0.00743
Cl27 -0.00555 -0.00733 -0.01277
Cl28 -0.00012 -0.00035 -0.00036
Cl29 0.00615 0.00140 0.00246
Cl30 0.00118 0.00189 0.00233
Cl31 -0.00016 -0.00131 0.00047
Cl32 -0.00003 0.00046 -0.00009
Cl33 -0.00014 0.00060 -0.00015
Cl34 0.00616 0.00743 -0.00461
Cl35 0.00236 0.01195 0.01060
Cl36 0.00024 0.00095 -0.00015
Mn1 -0.00009 0.00038 0.00037
Mn2 0.00019 0.00033 0.00007
Mn3 0.00006 -0.00001 -0.00035
Mn4 0.00000 0.00005 -0.00041
Ni1 0.00033 -0.00059 -0.00075
Ni2 0.00000 0.00007 -0.00036
Ni3 0.00009 -0.00236 0.00015
Ni4 -0.00007 -0.00141 0.00026
Cu1 0.00624 0.01617 0.01454
Cu2 0.00209 0.00401 -0.00120
Cu3 -0.01528 0.05030 -0.00708
Cu4 -0.00071 -0.00050 -0.00057
Zn1 -0.00062 -0.00142 -0.00211
Zn2 0.00004 -0.00008 -0.00014
Zn3 -0.00010 -0.00040 -0.00053
Zn4 -0.00027 -0.00100 0.00054
Zn5 -0.00009 -0.00026 0.00095
Zn6 0.00032 -0.00030 -0.00256

Cl26 moved by -0.00289 -0.01472 -0.00005; energy -124500.432963
Cl1 -0.00023 -0.00055 0.00005
Cl2 0.00014 0.00005 -0.00006
Cl3 0.00059 -0.00006 -0.00017
Cl4 -0.00012 -0.00026 0.00001
Cl5 0.00005 -0.00108 0.00009
Cl6 -0.00010 0.00011 -0.00027
Cl7 0.00098 0.00222 0.00045
Cl8 -0.00005 0.00011 -0.00030
Cl9 0.00001 0.00003 -0.00047
Cl10 0.00024 0.00186 -0.00014
Cl11 0.00002 0.00006 -0.00035
Cl12 0.00006 0.00015 -0.00023
Cl13 -0.00010 -0.00013 -0.00004
Cl14 -0.00008 -0.00023 0.00018
Cl15 0.00017 -0.00013 -0.00006
Cl16 -0.00004 -0.00006 -0.00018
Cl17 -0.00002 -0.00004 0.00009
Cl18 0.00003 -0.00022 0.00018
Cl19 -0.00032 -0.00166 0.00067
Cl20 0.00015 -0.00067 -0.00008
Cl21 0.00059 -0.00018 0.00074
Cl22 0.00012 -0.00047 -0.00010
Cl23 -0.00004 -0.00022 -0.00025
Cl24 0.00177 -0.01357 -0.00810
Cl25 -0.00014 0.00009 -0.00036
Cl26 -0.00015 0.09181 0.00963
Cl27 0.00554 0.00646 0.01256
Cl28 0.00011 0.00045 -0.00022
Cl29 -0.00572 -0.00119 -0.00222
Cl30 -0.00109 -0.00160 -0.00144
Cl31 0.00027 0.00153 0.00003
Cl32 0.00010 -0.00045 -0.00042
Cl33 -0.00029 -0.00069 -0.00022
Cl34 -0.00636 -0.00795 0.00446
Cl35 -0.00214 -0.01253 -0.01062
Cl36 0.00007 -0.00111 -0.00060
Mn1 -0.00024 -0.00041 0.00022
Mn2 0.00003 -0.00026 0.00081
Mn3 0.00002 -0.00009 0.00048
Mn4 0.00004 0.00001 -0.00007
Ni1 0.00033 0.00079 -0.00010
Ni2 -0.00014 0.00002 0.00057
Ni3 -0.00102 0.00221 -0.00001
Ni4 -0.00018 0.00116 0.00060
Cu1 -0.00633 -0.01602 -0.01581
Cu2 -0.00238 -0.00476 0.00012
Cu3 0.01473 -0.04636 0.00721
Cu4 0.00116 0.00134 0.00057
Zn1 0.00100 0.00128 0.00216
Zn2 0.00012 0.00028 -0.00005
Zn3 0.00004 0.00060 -0.00031
Zn4 0.00010 0.00082 0.00014
Zn5 0.00004 -0.00017 -0.00001
Zn6 -0.00133 -0.00030 0.00124

Cl26 moved by 0.00150 0.00339 0.01454; energy -124500.432860
Cl1 -0.00030 0.00001 0.00035
Cl2 0.00016 0.00002 0.00014
Cl3 0.00022 0.00055 0.00078
Cl4 -0.00019 0.00005 0.00037
Cl5 -0.00012 0.00053 0.00070
Cl6 0.00004 0.00003 0.00011
Cl7 -0.00661 0.00013 0.00808
Cl8 -0.00007 0.00018 0.00034
Cl9 -0.00004 0.00014 0.00021
Cl10 -0.00098 0.00010 -0.00216
Cl11 -0.00006 0.00017 0.00038
Cl12 0.00014 0.00017 0.00058
Cl13 -0.00009 -0.00001 0.00037
Cl14 -0.00002 -0.00015 0.00045
Cl15 0.00022 0.00002 0.00027
Cl16 0.00000 0.00006 0.00032
Cl17 0.00006 -0.00005 0.00032
Cl18 -0.00002 0.00007 0.00029
Cl19 0.00008 -0.00029 -0.00016
Cl20 0.00021 0.00023 0.00020
Cl21 0.00099 -0.00086 0.00098
Cl22 -0.00014 0.00045 -0.00035
Cl23 -0.00014 0.00006 -0.00013
Cl24 -0.00417 0.01355 0.00309
Cl25 -0.00009 0.00005 0.00018
Cl26 -0.02699 -0.02274 -0.09943
Cl27 0.01142 -0.01759 0.01055
Cl28 -0.00127 -0.00012 0.00425
Cl29 0.00415 0.00200 -0.00084
Cl30 0.00100 0.00305 -0.00009
Cl31 -0.00022 0.00009 -0.00171
Cl32 0.00002 0.00024 -0.00020
Cl33 -0.00002 0.00019 -0.00044
Cl34 -0.00046 -0.00238 -0.00054
Cl35 -0.00016 0.01041 0.00379
Cl36 0.00015 0.00037 -0.00021
Mn1 0.00032 0.00002 -0.00051
Mn2 -0.00017 -0.00041 -0.00068
Mn3 0.00008 -0.00023 -0.00071
Mn4 0.00000 0.00001 -0.00094
Ni1 0.00041 -0.00038 -0.00073
Ni2 -0.00008 -0.00028 -0.00066
Ni3 0.00012 -0.00173 0.00085
Ni4 -0.00032 -0.00034 0.00062
Cu1 0.02238 0.01963 0.05657
Cu2 -0.00465 0.00004 0.00462
Cu3 0.00497 -0.00254 0.01272
Cu4 -0.00016 -0.00085 0.00110
Zn1 -0.00042 -0.00122 -0.00144
Zn2 0.00015 0.00010 -0.00061
Zn3 -0.00012 -0.00008 -0.00086
Zn4 -0.00002 0.00022 0.00045
Zn5 -0.00011 0.00044 -0.00006
Zn6 0.00095 -0.00108 -0.00058

Cl26 moved by -0.00150 -0.00339 -0.01454; energy -124500.432821
Cl1 -0.00026 -0.00056 -0.00006
Cl2 0.00000 0.00024 -0.00042
Cl3 0.00042 -0.00023 -0.00009
Cl4 -0.00011 -0.00015 -0.00014
Cl5 -0.00001 -0.00065 0.00008
Cl6 -0.00017 0.00008 -0.00059
Cl7 0.00646 0.00056 -0.00825
Cl8 -0.00006 -0.00006 -0.00044
Cl9 0.00001 -0.00021 -0.00057
Cl10 0.00082 0.00074 0.00238
Cl11 0.00016 -0.00018 -0.00074
Cl12 0.00008 0.00001 -0.00047
Cl13 -0.00010 -0.00014 -0.00027
Cl14 -0.00010 -0.00009 -0.00009
Cl15 0.00014 -0.00009 -0.00028
Cl16 -0.00003 -0.00016 -0.00033
Cl17 -0.00002 -0.00006 -0.00011
Cl18 0.00002 -0.00011 0.00008
Cl19 0.00011 0.00039 -0.00020
Cl20 0.00021 -0.00036 0.00009
Cl21 -0.00087 0.00116 -0.00118
Cl22 0.00017 -0.00002 0.00026
Cl23 -0.00007 0.00014 -0.00030
Cl24 0.00386 -0.01409 -0.00346
Cl25 -0.00010 -0.00021 -0.00040
Cl26 0.02928 0.02517 0.10492
Cl27 -0.01166 0.01710 -0.01097
Cl28 0.00119 0.00021 -0.00461
Cl29 -0.00357 -0.00180 0.00113
Cl30 -0.00100 -0.00278 0.00089
Cl31 0.00037 0.00010 0.00221
Cl32 0.00005 -0.00023 -0.00031
Cl33 -0.00041 -0.00027 0.00007
Cl34 0.00014 0.00163 0.00054
Cl35 0.00034 -0.01106 -0.00405
Cl36 0.00017 -0.00052 -0.00054
Mn1 -0.00064 -0.00005 0.00110
Mn2 0.00039 0.00047 0.00155
Mn3 0.00000 0.00013 0.00083
Mn4 0.00004 0.00006 0.00045
Ni1 0.00025 0.00058 -0.00014
Ni2 -0.00006 0.00036 0.00087
Ni3 -0.00104 0.00156 -0.00069
Ni4 0.00007 0.00010 0.00023
Cu1 -0.02434 -0.02116 -0.06193
Cu2 0.00432 -0.00068 -0.00556
Cu3 -0.00386 0.00279 -0.01177
Cu4 0.00060 0.00168 -0.00108
Zn1 0.00079 0.00108 0.00148
Zn2 0.00001 0.00010 0.00042
Zn3 0.00005 0.00028 0.00001
Zn4 -0.00015 -0.00040 0.00023
Zn5 0.00006 -0.00086 0.00100
Zn6 -0.00195 0.00047 -0.00076

Cl27 moved by 0.01500 -0.00001 0.00002; energy -124500.433213
Cl1 -0.00033 -0.00048 0.00012
Cl2 0.00009 0.00015 -0.00011
Cl3 0.00027 0.00008 0.00027
Cl4 -0.00011 -0.00012 0.00009
Cl5 -0.00011 -0.00019 0.00021
Cl6 -0.00006 0.00005 -0.00025
Cl7 0.01686 0.00104 0.00114
Cl8 -0.00005 0.00010 -0.00009
Cl9 -0.00002 -0.00002 -0.00013
Cl10 -0.00216 0.00032 -0.00177
Cl11 0.00005 0.00000 -0.00018
Cl12 0.00005 0.00018 -0.00001
Cl13 -0.00006 -0.00007 0.00010
Cl14 0.00070 -0.00076 0.00111
Cl15 0.00018 -0.00012 0.00009
Cl16 -0.00005 -0.00001 0.00004
Cl17 0.00004 -0.00019 -0.00046
Cl18 0.00001 0.00015 0.00015
Cl19 0.00008 0.00007 -0.00018
Cl20 0.00009 0.00000 0.00027
Cl21 0.00008 0.00017 -0.00010
Cl22 0.00001 0.00032 0.00001
Cl23 -0.00012 0.00012 -0.00020
Cl24 -0.00155 -0.00033 -0.00031
Cl25 -0.00006 -0.00008 -0.00021
Cl26 0.00716 -0.00685 0.01327
Cl27 -0.05736 0.01464 -0.02531
Cl28 -0.00004 0.00005 -0.00023
Cl29 0.00182 0.00637 -0.00194
Cl30 0.00183 -0.00127 -0.00544
Cl31 -0.00196 0.00174 -0.00095
Cl32 -0.00018 -0.00014 -0.00027
Cl33 -0.00027 -0.00001 -0.00024
Cl34 0.01466 -0.00215 -0.00007
Cl35 -0.00129 -0.00012 -0.00003
Cl36 0.00017 0.00007 -0.00032
Mn1 -0.00010 -0.00007 0.00034
Mn2 0.00004 0.00004 0.00043
Mn3 -0.00005 -0.00021 -0.00010
Mn4 0.00018 -0.00008 -0.00040
Ni1 0.00022 0.00035 -0.00040
Ni2 -0.00001 0.00003 0.00016
Ni3 -0.00030 -0.00049 -0.00011
Ni4 -0.00020 -0.00012 0.00038
Cu1 0.01228 -0.01739 0.00626
Cu2 -0.00252 -0.00006 -0.00108
Cu3 0.01198 0.00342 0.01862
Cu4 0.00041 0.00144 -0.00038
Zn1 0.00024 0.00044 0.00019
Zn2 -0.00005 0.00034 -0.00034
Zn3 0.00012 0.00042 -0.00036
Zn4 -0.00004 -0.00020 0.00034
Zn5 -0.00007 -0.00019 0.00042
Zn6 -0.00051 -0.00037 -0.00203

Cl27 moved by -0.01500 0.00001 -0.00002; energy -124500.433210
Cl1 -0.00023 -0.00007 0.00016
Cl2 0.00007 0.00012 -0.00018
Cl3 0.00037 0.00023 0.00041
Cl4 -0.00019 0.00003 0.00013
Cl5 -0.00002 0.00008 0.00057
Cl6 -0.00007 0.00005 -0.00023
Cl7 -0.01711 -0.00065 -0.00133
Cl8 -0.00008 0.00001 -0.00001
Cl9 -0.00001 -0.00005 -0.00024
Cl10 0.00212 0.00067 0.00213
Cl11 0.00006 -0.00001 -0.00019
Cl12 0.00017 0.00001 0.00011
Cl13 -0.00012 -0.00009 -0.00001
Cl14 -0.00084 0.00055 -0.00080
Cl15 0.00017 0.00006 -0.00010
Cl16 0.00002 -0.00010 -0.00006
Cl17 -0.00001 0.00007 0.00068
Cl18 -0.00002 -0.00019 0.00022
Cl19 0.00011 0.00004 -0.00016
Cl20 0.00033 -0.00013 0.00001
Cl21 0.00002 0.00015 -0.00013
Cl22 0.00002 0.00010 -0.00010
Cl23 -0.00009 0.00009 -0.00022
Cl24 0.00118 -0.00006 -0.00004
Cl25 -0.00013 -0.00009 -0.00001
Cl26 -0.00694 0.00732 -0.01244
Cl27 0.05799 -0.01479 0.02411
Cl28 0.00002 0.00005 -0.00032
Cl29 -0.00124 -0.00628 0.00224
Cl30 -0.00186 0.00157 0.00640
Cl31 0.00218 -0.00171 0.00143
Cl32 0.00026 0.00016 -0.00023
Cl33 -0.00016 -0.00008 -0.00013
Cl34 -0.01501 0.00172 0.00018
Cl35 0.00150 -0.00072 -0.00017
Cl36 0.00014 -0.00022 -0.00043
Mn1 -0.00023 0.00004 0.00025
Mn2 0.00018 0.00003 0.00045
Mn3 0.00013 0.00012 0.00022
Mn4 -0.00013 0.00015 -0.00007
Ni1 0.00043 -0.00015 -0.00045
Ni2 -0.00012 0.00006 0.00006
Ni3 -0.00063 0.00033 0.00027
Ni4 -0.00004 -0.00014 0.00047
Cu1 -0.01233 0.01732 -0.00681
Cu2 0.00173 -0.00079 0.00034
Cu3 -0.01112 -0.00278 -0.01751
Cu4 0.00001 -0.00063 0.00038
Zn1 0.00015 -0.00060 -0.00013
Zn2 0.00020 -0.00014 0.00016
Zn3 -0.00018 -0.00024 -0.00048
Zn4 -0.00013 0.00001 0.00033
Zn5 0.00002 -0.00024 0.00052
Zn6 -0.00054 -0.00019 0.00072

Cl27 moved by 0.00289 0.01472 0.00005; energy -124500.432953
Cl1 -0.00022 0.00087 0.00036
Cl2 0.00007 0.00029 -0.00010
Cl3 0.00030 0.00075 0.00045
Cl4 -0.00020 0.00025 0.00012
Cl5 -0.00009 0.00043 0.00037
Cl6 -0.00004 0.00010 -0.00020
Cl7 0.00058 0.00158 0.00217
Cl8 -0.00008 -0.00002 0.00021
Cl9 -0.00004 -0.00011 0.00009
Cl10 0.00312 0.01317 0.01009
Cl11 0.00008 -0.00001 -0.00005
Cl12 0.00015 -0.00009 0.00034
Cl13 -0.00005 -0.00014 0.00008
Cl14 -0.00060 0.00016 -0.00068
Cl15 0.00012 0.00004 -0.00009
Cl16 0.00003 -0.00013 0.00016
Cl17 -0.00010 -0.00044 0.00015
Cl18 0.00048 0.00195 -0.00084
Cl19 0.00008 0.00035 -0.00020
Cl20 0.00034 0.00092 0.00015
Cl21 0.00007 0.00036 -0.00023
Cl22 -0.00009 0.00115 0.00025
Cl23 -0.00013 0.00038 -0.00011
Cl24 0.00050 -0.00239 0.00009
Cl25 -0.00005 -0.00017 0.00014
Cl26 -0.00557 -0.00657 -0.01271
Cl27 0.00242 -0.09352 -0.00742
Cl28 0.00005 0.00002 -0.00035
Cl29 0.00725 0.00821 -0.00506
Cl30 -0.00105 -0.00165 -0.00015
Cl31 -0.00137 0.01405 0.00792
Cl32 -0.00025 0.00016 0.00002
Cl33 -0.00021 0.00047 -0.00007
Cl34 0.00424 0.00074 0.00240
Cl35 0.00004 -0.00185 0.00037
Cl36 0.00023 0.00038 -0.00010
Mn1 -0.00018 0.00003 0.00025
Mn2 0.00014 0.00015 0.00009
Mn3 0.00012 0.00024 -0.00032
Mn4 0.00010 0.00046 -0.00017
Ni1 0.00035 -0.00118 -0.00055
Ni2 0.00001 0.00009 -0.00035
Ni3 -0.00107 -0.00117 -0.00190
Ni4 -0.00017 -0.00092 0.00008
Cu1 -0.01657 0.04872 -0.00670
Cu2 0.00225 0.00428 -0.00127
Cu3 0.00557 0.01556 0.01479
Cu4 0.00100 0.00055 -0.00150
Zn1 0.00097 -0.00284 0.00024
Zn2 0.00002 0.00009 0.00041
Zn3 -0.00020 -0.00075 -0.00013
Zn4 -0.00012 -0.00083 0.00026
Zn5 -0.00011 -0.00049 0.00052
Zn6 -0.00211 -0.00170 -0.00129

Cl27 moved by -0.00289 -0.01472 -0.00005; energy -124500.432948
Cl1 -0.00034 -0.00141 -0.00008
Cl2 0.00009 -0.00002 -0.00018
Cl3 0.00035 -0.00043 0.00023
Cl4 -0.00009 -0.00034 0.00010
Cl5 -0.00004 -0.00055 0.00040
Cl6 -0.00009 0.00001 -0.00028
Cl7 -0.00097 -0.00089 -0.00218
Cl8 -0.00005 0.00013 -0.00032
Cl9 0.00001 0.00004 -0.00045
Cl10 -0.00322 -0.01254 -0.00999
Cl11 0.00003 0.00001 -0.00032
Cl12 0.00006 0.00027 -0.00023
Cl13 -0.00013 -0.00002 0.00001
Cl14 0.00048 -0.00040 0.00103
Cl15 0.00023 -0.00011 0.00009
Cl16 -0.00005 0.00002 -0.00018
Cl17 0.00013 0.00033 0.00007
Cl18 -0.00045 -0.00191 0.00116
Cl19 0.00011 -0.00024 -0.00015
Cl20 0.00008 -0.00105 0.00013
Cl21 0.00002 -0.00003 0.00000
Cl22 0.00012 -0.00072 -0.00033
Cl23 -0.00007 -0.00018 -0.00032
Cl24 -0.00077 0.00193 -0.00045
Cl25 -0.00015 0.00000 -0.00036
Cl26 0.00587 0.00718 0.01339
Cl27 -0.00403 0.09627 0.00568
Cl28 -0.00006 0.00008 -0.00020
Cl29 -0.00677 -0.00822 0.00545
Cl30 0.00105 0.00190 0.00095
Cl31 0.00154 -0.01361 -0.00716
Cl32 0.00031 -0.00015 -0.00053
Cl33 -0.00023 -0.00055 -0.00030
Cl34 -0.00445 -0.00147 -0.00240
Cl35 0.00020 0.00099 -0.00055
Cl36 0.00009 -0.00053 -0.00064
Mn1 -0.00015 -0.00006 0.00035
Mn2 0.00008 -0.00008 0.00080
Mn3 -0.00004 -0.00034 0.00045
Mn4 -0.00006 -0.00039 -0.00030
Ni1 0.00031 0.00136 -0.00031
Ni2 -0.00014 0.00000 0.00057
Ni3 0.00014 0.00101 0.00205
Ni4 -0.00007 0.00066 0.00077
Cu1 0.01819 -0.05195 0.00675
Cu2 -0.00280 -0.00492 0.00035
Cu3 -0.00444 -0.01485 -0.01345
Cu4 -0.00057 0.00028 0.00151
Zn1 -0.00058 0.00267 -0.00016
Zn2 0.00014 0.00010 -0.00059
Zn3 0.00013 0.00095 -0.00071
Zn4 -0.00006 0.00064 0.00041
Zn5 0.00007 0.00006 0.00042
Zn6 0.00104 0.00106 0.00000

Cl27 moved by 0.00150 0.00339 0.01454; energy -124500.432852
Cl1 -0.00029 0.00023 0.00033
Cl2 0.00010 0.00023 0.00012
Cl3 0.00027 0.00056 0.00035
Cl4 -0.00018 -0.00009 0.00018
Cl5 -0.00013 0.00000 0.00005
Cl6 -0.00006 0.00011 0.00005
Cl7 -0.00007 0.00313 -0.00057
Cl8 -0.00009 0.00023 0.00033
Cl9 -0.00003 0.00006 0.00024
Cl10 0.00001 0.01078 0.00352
Cl11 0.00007 0.00008 0.00012
Cl12 0.00011 0.00022 0.00037
Cl13 0.00001 -0.00010 0.00040
Cl14 0.00087 -0.00111 0.00126
Cl15 0.00026 -0.00015 0.00026
Cl16 -0.00012 0.00012 0.00055
Cl17 -0.00106 -0.00015 0.00414
Cl18 -0.00002 -0.00048 0.00022
Cl19 0.00009 0.00021 -0.00008
Cl20 0.00042 0.00034 -0.00030
Cl21 0.00008 0.00020 0.00010
Cl22 -0.00006 0.00078 0.00022
Cl23 -0.00013 0.00024 0.00004
Cl24 -0.00039 -0.00023 -0.00200
Cl25 -0.00005 -0.00004 0.00040
Cl26 0.01168 -0.01679 0.01114
Cl27 -0.02724 -0.02387 -0.10134
Cl28 0.00004 0.00005 -0.00012
Cl29 -0.00018 -0.00192 -0.00052
Cl30 -0.00592 0.00020 0.00800
Cl31 -0.00311 0.01406 0.00273
Cl32 -0.00007 0.00022 -0.00003
Cl33 -0.00016 0.00024 -0.00014
Cl34 0.00321 0.00130 -0.00053
Cl35 -0.00008 -0.00038 -0.00179
Cl36 0.00019 0.00036 -0.00008
Mn1 -0.00018 -0.00002 -0.00030
Mn2 0.00016 -0.00008 -0.00029
Mn3 -0.00023 -0.00048 -0.00108
Mn4 0.00048 0.00007 -0.00105
Ni1 0.00010 -0.00011 -0.00015
Ni2 -0.00006 -0.00026 -0.00066
Ni3 -0.00079 -0.00113 -0.00104
Ni4 -0.00011 -0.00066 0.00011
Cu1 0.00420 -0.00229 0.01198
Cu2 -0.00448 0.00009 0.00441
Cu3 0.02193 0.01974 0.05971
Cu4 0.00111 -0.00020 0.00021
Zn1 0.00082 -0.00184 0.00081
Zn2 0.00000 0.00077 -0.00062
Zn3 0.00006 0.00044 -0.00026
Zn4 -0.00013 -0.00044 -0.00007
Zn5 0.00001 -0.00028 0.00002
Zn6 -0.00087 -0.00194 0.00066

Cl27 moved by -0.00150 -0.00339 -0.01454; energy -124500.432883
Cl1 -0.00028 -0.00078 -0.00004
Cl2 0.00005 0.00004 -0.00041
Cl3 0.00038 -0.00024 0.00033
Cl4 -0.00011 0.00001 0.00004
Cl5 -0.00001 -0.00011 0.00073
Cl6 -0.00007 0.00000 -0.00053
Cl7 -0.00020 -0.00245 0.00063
Cl8 -0.00004 -0.00011 -0.00043
Cl9 0.00000 -0.00014 -0.00060
Cl10 -0.00007 -0.01006 -0.00322
Cl11 0.00003 -0.00010 -0.00049
Cl12 0.00010 -0.00004 -0.00027
Cl13 -0.00019 -0.00005 -0.00031
Cl14 -0.00102 0.00091 -0.00093
Cl15 0.00010 0.00009 -0.00027
Cl16 0.00010 -0.00023 -0.00057
Cl17 0.00116 0.00005 -0.00412
Cl18 0.00001 0.00045 0.00015
Cl19 0.00010 -0.00011 -0.00027
Cl20 0.00000 -0.00047 0.00058
Cl21 0.00001 0.00012 -0.00033
Cl22 0.00009 -0.00036 -0.00032
Cl23 -0.00007 -0.00003 -0.00047
Cl24 0.00004 -0.00013 0.00166
Cl25 -0.00014 -0.00013 -0.00062
Cl26 -0.01116 0.01707 -0.01022
Cl27 0.02537 0.02123 0.09653
Cl28 -0.00005 0.00005 -0.00044
Cl29 0.00075 0.00214 0.00076
Cl30 0.00577 0.00009 -0.00696
Cl31 0.00324 -0.01372 -0.00223
Cl32 0.00015 -0.00020 -0.00047
Cl33 -0.00027 -0.00033 -0.00024
Cl34 -0.00351 -0.00203 0.00047
Cl35 0.00035 -0.00041 0.00161
Cl36 0.00012 -0.00051 -0.00067
Mn1 -0.00015 0.00000 0.00090
Mn2 0.00007 0.00015 0.00118
Mn3 0.00032 0.00040 0.00121
Mn4 -0.00046 -0.00001 0.00058
Ni1 0.00056 0.00030 -0.00071
Ni2 -0.00007 0.00036 0.00088
Ni3 -0.00013 0.00096 0.00121
Ni4 -0.00014 0.00040 0.00075
Cu1 -0.00429 0.00290 -0.01282
Cu2 0.00398 -0.00083 -0.00548
Cu3 -0.01904 -0.01744 -0.05442
Cu4 -0.00070 0.00102 -0.00016
Zn1 -0.00045 0.00170 -0.00076
Zn2 0.00016 -0.00059 0.00044
Zn3 -0.00012 -0.00026 -0.00059
Zn4 -0.00004 0.00024 0.00076
Zn5 -0.00005 -0.00016 0.00093
Zn6 -0.00017 0.00135 -0.00199

Cl28 moved by 0.01500 -0.00001 0.00002; energy -124500.433160
Cl1 -0.00032 -0.00024 0.00017
Cl2 -0.00115 0.00707 -0.00159
Cl3 0.00034 0.00019 0.00028
Cl4 -0.00004 -0.00012 0.00030
Cl5 -0.00008 -0.00004 0.00040
Cl6 0.00956 -0.00457 0.00962
Cl7 -0.00006 0.00039 -0.00001
Cl8 0.00030 0.00048 0.00015
Cl9 -0.00046 0.00049 -0.00015
Cl10 -0.00006 0.00044 0.00014
Cl11 -0.00089 -0.00207 -0.00568
Cl12 0.00010 -0.00005 0.00005
Cl13 -0.00007 -0.00005 -0.00006
Cl14 -0.00007 -0.00017 0.00015
Cl15 0.00011 -0.00014 0.00000
Cl16 -0.00002 -0.00008 -0.00009
Cl17 0.00002 -0.00007 0.00010
Cl18 0.00005 -0.00004 0.00024
Cl19 -0.00049 -0.00098 -0.00092
Cl20 0.00020 -0.00005 0.00016
Cl21 0.01760 -0.00036 -0.00018
Cl22 -0.00009 0.00009 -0.00009
Cl23 -0.00037 0.00050 -0.00036
Cl24 -0.00016 -0.00017 -0.00020
Cl25 0.01224 -0.00177 -0.00058
Cl26 0.00016 0.00015 -0.00087
Cl27 -0.00004 -0.00032 -0.00009
Cl28 -0.06439 -0.00102 -0.00033
Cl29 0.00019 0.00015 0.00005
Cl30 0.00070 -0.00053 0.00148
Cl31 0.00005 0.00003 0.00025
Cl32 -0.00003 -0.00002 -0.00029
Cl33 -0.00019 -0.00014 -0.00020
Cl34 -0.00012 -0.00035 0.00003
Cl35 0.00013 0.00048 -0.00049
Cl36 0.00013 0.00003 -0.00016
Mn1 0.01597 0.00494 -0.01101
Mn2 0.00649 0.00274 0.01014
Mn3 0.00015 -0.00024 0.00008
Mn4 -0.00008 0.00016 -0.00018
Ni1 0.00034 -0.00001 -0.00049
Ni2 -0.00037 0.00089 -0.00016
Ni3 -0.00042 -0.00010 -0.00004
Ni4 -0.00010 0.00008 0.00032
Cu1 0.00013 0.00023 -0.00028
Cu2 -0.00022 -0.00057 -0.00063
Cu3 0.00057 0.00024 0.00033
Cu4 0.00020 0.00064 0.00006
Zn1 0.00014 -0.00010 0.00003
Zn2 0.00014 0.00025 -0.00003
Zn3 0.00000 0.00018 -0.00056
Zn4 -0.00049 0.00025 -0.00104
Zn5 0.00527 -0.00643 0.00283
Zn6 -0.00049 -0.00032 -0.00062

Cl28 moved by -0.01500 0.00001 -0.00002; energy -124500.433153
Cl1 -0.00025 -0.00031 0.00012
Cl2 0.00140 -0.00678 0.00130
Cl3 0.00030 0.00012 0.00040
Cl4 -0.00026 0.00003 -0.00008
Cl5 -0.00005 -0.00007 0.00038
Cl6 -0.00965 0.00460 -0.00995
Cl7 -0.00015 0.00028 -0.00001
Cl8 -0.00043 -0.00037 -0.00026
Cl9 0.00044 -0.00061 -0.00023
Cl10 -0.00002 0.00047 0.00017
Cl11 0.00106 0.00206 0.00531
Cl12 0.00011 0.00023 0.00006
Cl13 -0.00011 -0.00010 0.00015
Cl14 -0.00005 -0.00006 0.00020
Cl15 0.00024 0.00007 0.00000
Cl16 0.00000 -0.00002 0.00008
Cl17 0.00002 -0.00005 0.00010
Cl18 -0.00005 0.00000 0.00013
Cl19 0.00069 0.00115 0.00061
Cl20 0.00022 -0.00009 0.00012
Cl21 -0.01745 0.00042 -0.00016
Cl22 0.00012 0.00033 0.00000
Cl23 0.00017 -0.00030 -0.00006
Cl24 -0.00024 -0.00014 -0.00015
Cl25 -0.01247 0.00178 0.00049
Cl26 0.00014 0.00038 0.00162
Cl27 0.00002 -0.00044 -0.00016
Cl28 0.06582 0.00209 -0.00192
Cl29 0.00034 0.00001 0.00022
Cl30 -0.00078 0.00084 -0.00063
Cl31 0.00014 0.00009 0.00026
Cl32 0.00011 0.00004 -0.00021
Cl33 -0.00024 0.00005 -0.00018
Cl34 -0.00018 -0.00035 -0.00007
Cl35 0.00007 -0.00135 0.00022
Cl36 0.00018 -0.00018 -0.00059
Mn1 -0.01801 -0.00555 0.01277
Mn2 -0.00624 -0.00250 -0.00889
Mn3 -0.00007 0.00015 0.00004
Mn4 0.00012 -0.00010 -0.00030
Ni1 0.00031 0.00021 -0.00037
Ni2 0.00022 -0.00080 0.00034
Ni3 -0.00051 -0.00006 0.00020
Ni4 -0.00014 -0.00034 0.00053
Cu1 -0.00007 0.00010 -0.00038
Cu2 -0.00019 -0.00012 -0.00038
Cu3 0.00041 0.00029 0.00043
Cu4 0.00023 0.00016 -0.00005
Zn1 0.00024 -0.00006 0.00002
Zn2 0.00002 -0.00006 -0.00015
Zn3 -0.00007 0.00002 -0.00029
Zn4 0.00030 -0.00040 0.00170
Zn5 -0.00525 0.00550 -0.00182
Zn6 -0.00053 -0.00025 -0.00068

Cl28 moved by 0.00289 0.01472 0.00005; energy -124500.433125
Cl1 -0.00026 -0.00041 0.00020
Cl2 0.00803 0.01396 -0.00761
Cl3 0.00033 0.00003 0.00059
Cl4 -0.00021 0.00000 -0.00007
Cl5 -0.00004 -0.00007 0.00043
Cl6 -0.00391 -0.00403 -0.00633
Cl7 -0.00005 0.00022 0.00010
Cl8 0.00034 0.00048 0.00093
Cl9 -0.00081 0.00699 0.00447
Cl10 -0.00005 0.00034 0.00035
Cl11 -0.00231 -0.00280 0.00125
Cl12 0.00001 0.00062 0.00069
Cl13 -0.00001 0.00116 -0.00001
Cl14 -0.00012 0.00016 0.00016
Cl15 0.00012 0.00027 -0.00025
Cl16 -0.00007 0.00085 0.00031
Cl17 0.00001 0.00052 0.00031
Cl18 -0.00001 0.00006 0.00013
Cl19 0.00110 0.01072 0.00613
Cl20 0.00023 -0.00012 0.00031
Cl21 -0.00054 0.00172 0.00190
Cl22 0.00003 0.00104 0.00023
Cl23 0.00020 0.00010 -0.00002
Cl24 -0.00019 -0.00034 0.00009
Cl25 0.00330 0.00085 0.00222
Cl26 0.00003 -0.00014 0.00009
Cl27 -0.00002 -0.00040 -0.00012
Cl28 -0.01444 -0.06756 0.00576
Cl29 0.00034 -0.00025 0.00038
Cl30 -0.00048 0.00037 -0.00038
Cl31 0.00003 0.00042 0.00025
Cl32 0.00001 0.00060 -0.00019
Cl33 -0.00019 0.00119 0.00006
Cl34 -0.00011 -0.00025 -0.00007
Cl35 0.00077 0.00288 -0.00215
Cl36 0.00029 0.00131 -0.00010
Mn1 0.01340 0.01215 -0.00672
Mn2 0.00293 0.00730 0.00612
Mn3 -0.00061 -0.00204 -0.00191
Mn4 -0.00012 -0.00128 -0.00053
Ni1 0.00037 0.00029 -0.00047
Ni2 0.00073 -0.00061 -0.00231
Ni3 -0.00038 -0.00191 -0.00025
Ni4 0.00081 -0.00293 0.00050
Cu1 0.00016 0.00052 -0.00045
Cu2 -0.00025 0.00014 -0.00036
Cu3 0.00057 0.00034 0.00105
Cu4 0.00000 -0.00044 0.00023
Zn1 0.00025 0.00007 -0.00037
Zn2 0.00000 -0.00053 0.00018
Zn3 -0.00006 0.00008 -0.00014
Zn4 -0.00214 -0.00302 -0.00146
Zn5 -0.00656 0.02152 -0.00199
Zn6 -0.00048 -0.00011 -0.00117

Cl28 moved by -0.00289 -0.01472 -0.00005; energy -124500.433114
Cl1 -0.00030 -0.00014 0.00009
Cl2 -0.00811 -0.01404 0.00758
Cl3 0.00031 0.00028 0.00009
Cl4 -0.00009 -0.00009 0.00029
Cl5 -0.00009 -0.00004 0.00035
Cl6 0.00377 0.00420 0.00583
Cl7 -0.00017 0.00045 -0.00013
Cl8 -0.00047 -0.00037 -0.00104
Cl9 0.00077 -0.00692 -0.00471
Cl10 -0.00003 0.00056 -0.00004
Cl11 0.00244 0.00274 -0.00170
Cl12 0.00020 -0.00044 -0.00059
Cl13 -0.00018 -0.00131 0.00011
Cl14 0.00000 -0.00039 0.00020
Cl15 0.00023 -0.00034 0.00024
Cl16 0.00005 -0.00096 -0.00033
Cl17 0.00003 -0.00063 -0.00011
Cl18 0.00001 -0.00009 0.00024
Cl19 -0.00093 -0.01087 -0.00667
Cl20 0.00019 -0.00001 -0.00003
Cl21 0.00056 -0.00136 -0.00213
Cl22 0.00000 -0.00060 -0.00032
Cl23 -0.00042 0.00016 -0.00040
Cl24 -0.00021 0.00004 -0.00045
Cl25 -0.00341 -0.00105 -0.00241
Cl26 0.00027 0.00066 0.00068
Cl27 0.00000 -0.00037 -0.00014
Cl28 0.01373 0.06959 -0.00731
Cl29 0.00019 0.00041 -0.00011
Cl30 0.00043 -0.00009 0.00126
Cl31 0.00016 -0.00030 0.00026
Cl32 0.00007 -0.00058 -0.00030
Cl33 -0.00023 -0.00127 -0.00044
Cl34 -0.00018 -0.00046 0.00003
Cl35 -0.00053 -0.00362 0.00180
Cl36 0.00002 -0.00146 -0.00064
Mn1 -0.01407 -0.01209 0.00754
Mn2 -0.00252 -0.00716 -0.00482
Mn3 0.00067 0.00195 0.00202
Mn4 0.00016 0.00134 0.00005
Ni1 0.00028 -0.00010 -0.00038
Ni2 -0.00085 0.00073 0.00250
Ni3 -0.00054 0.00174 0.00040
Ni4 -0.00106 0.00267 0.00033
Cu1 -0.00010 -0.00020 -0.00021
Cu2 -0.00017 -0.00084 -0.00065
Cu3 0.00041 0.00019 -0.00028
Cu4 0.00042 0.00125 -0.00021
Zn1 0.00013 -0.00022 0.00043
Zn2 0.00016 0.00072 -0.00037
Zn3 0.00000 0.00011 -0.00070
Zn4 0.00199 0.00281 0.00214
Zn5 0.00757 -0.02377 0.00327
Zn6 -0.00054 -0.00045 -0.00012

Cl28 moved by 0.00150 0.00339 0.01454; energy -124500.433042
Cl1 -0.00024 -0.00025 0.00071
Cl2 -0.00019 -0.00310 -0.00273
Cl3 0.00030 0.00035 0.00110
Cl4 -0.00009 -0.00018 0.00064
Cl5 -0.00004 0.00003 0.00091
Cl6 0.00840 -0.00776 0.00458
Cl7 -0.00018 0.00052 0.00067
Cl8 0.00024 0.00110 0.00065
Cl9 -0.00083 0.00559 0.00176
Cl10 0.00006 0.00079 0.00075
Cl11 -0.00574 0.00162 0.01039
Cl12 0.00011 0.00082 0.00060
Cl13 -0.00011 0.00042 0.00022
Cl14 -0.00011 -0.00006 0.00056
Cl15 0.00012 0.00001 0.00020
Cl16 -0.00007 0.00061 0.00003
Cl17 0.00001 0.00029 0.00052
Cl18 0.00005 0.00001 0.00059
Cl19 0.00066 0.00917 0.00293
Cl20 0.00025 0.00015 0.00070
Cl21 -0.00098 0.00321 -0.00150
Cl22 0.00007 0.00075 -0.00006
Cl23 -0.00020 0.00016 -0.00122
Cl24 -0.00037 0.00019 0.00034
Cl25 0.00242 0.00182 -0.00107
Cl26 -0.00055 0.00022 0.00463
Cl27 0.00003 -0.00047 0.00005
Cl28 -0.00651 -0.00984 -0.08015
Cl29 0.00020 0.00016 0.00043
Cl30 0.00077 -0.00084 0.00151
Cl31 0.00008 0.00007 0.00037
Cl32 -0.00012 0.00016 -0.00059
Cl33 -0.00028 0.00049 -0.00006
Cl34 -0.00011 -0.00037 0.00025
Cl35 -0.00007 -0.00137 0.00008
Cl36 0.00037 0.00036 -0.00100
Mn1 -0.01505 -0.00126 0.01600
Mn2 0.01317 0.01320 0.03395
Mn3 -0.00027 -0.00169 -0.00094
Mn4 0.00007 -0.00068 -0.00074
Ni1 0.00034 0.00002 -0.00142
Ni2 0.00090 -0.00225 0.00004
Ni3 -0.00067 -0.00036 0.00037
Ni4 0.00080 -0.00203 0.00159
Cu1 -0.00034 -0.00039 -0.00140
Cu2 0.00002 -0.00034 -0.00116
Cu3 0.00043 0.00078 -0.00004
Cu4 0.00048 0.00068 0.00018
Zn1 0.00024 -0.00060 -0.00133
Zn2 0.00005 0.00009 -0.00067
Zn3 0.00006 0.00025 -0.00126
Zn4 -0.00087 -0.00238 0.00273
Zn5 0.00382 -0.00698 0.00831
Zn6 -0.00055 -0.00090 -0.00200

Cl28 moved by -0.00150 -0.00339 -0.01454; energy -124500.433062
Cl1 -0.00033 -0.00030 -0.00043
Cl2 0.00040 0.00347 0.00240
Cl3 0.00035 -0.00004 -0.00042
Cl4 -0.00021 0.00009 -0.00042
Cl5 -0.00009 -0.00015 -0.00013
Cl6 -0.00839 0.00772 -0.00501
Cl7 -0.00003 0.00015 -0.00070
Cl8 -0.00038 -0.00099 -0.00077
Cl9 0.00079 -0.00559 -0.00210
Cl10 -0.00014 0.00011 -0.00045
Cl11 0.00570 -0.00162 -0.01047
Cl12 0.00010 -0.00064 -0.00050
Cl13 -0.00007 -0.00056 -0.00013
Cl14 -0.00002 -0.00017 -0.00021
Cl15 0.00024 -0.00007 -0.00021
Cl16 0.00005 -0.00072 -0.00005
Cl17 0.00002 -0.00040 -0.00032
Cl18 -0.00005 -0.00005 -0.00023
Cl19 -0.00046 -0.00921 -0.00329
Cl20 0.00018 -0.00028 -0.00042
Cl21 0.00102 -0.00287 0.00134
Cl22 -0.00004 -0.00032 -0.00003
Cl23 0.00000 0.00005 0.00080
Cl24 -0.00003 -0.00050 -0.00069
Cl25 -0.00258 -0.00201 0.00083
Cl26 0.00091 0.00031 -0.00407
Cl27 -0.00004 -0.00030 -0.00030
Cl28 0.00551 0.00886 0.07739
Cl29 0.00033 0.00000 -0.00015
Cl30 -0.00085 0.00116 -0.00065
Cl31 0.00011 0.00005 0.00014
Cl32 0.00020 -0.00014 0.00010
Cl33 -0.00015 -0.00057 -0.00032
Cl34 -0.00018 -0.00033 -0.00029
Cl35 0.00027 0.00052 -0.00034
Cl36 -0.00006 -0.00050 0.00025
Mn1 0.01445 0.00115 -0.01547
Mn2 -0.01171 -0.01198 -0.03078
Mn3 0.00035 0.00159 0.00107
Mn4 -0.00003 0.00074 0.00027
Ni1 0.00032 0.00018 0.00057
Ni2 -0.00103 0.00234 0.00019
Ni3 -0.00026 0.00019 -0.00022
Ni4 -0.00105 0.00176 -0.00076
Cu1 0.00041 0.00072 0.00074
Cu2 -0.00045 -0.00036 0.00015
Cu3 0.00055 -0.00026 0.00081
Cu4 -0.00005 0.00012 -0.00017
Zn1 0.00014 0.00045 0.00139
Zn2 0.00011 0.00010 0.00050
Zn3 -0.00013 -0.00006 0.00042
Zn4 0.00069 0.00217 -0.00210
Zn5 -0.00389 0.00663 -0.00749
Zn6 -0.00048 0.00034 0.00070

Cl29 moved by 0.01500 -0.00001 0.00002; energy -124500.433213
Cl1 -0.00029 -0.00046 0.00008
Cl2 0.00007 0.00017 -0.00011
Cl3 0.00002 0.00002 -0.00012
Cl4 -0.00017 -0.00010 0.00013
Cl5 -0.00016 -0.00003 0.00044
Cl6 -0.00006 0.00008 -0.00028
Cl7 0.00753 -0.00750 0.01199
Cl8 -0.00004 0.00009 -0.00017
Cl9 -0.00003 -0.00002 -0.00019
Cl10 0.00133 -0.00096 -0.00680
Cl11 0.00005 0.00002 -0.00021
Cl12 0.00007 0.00013 0.00010
Cl13 -0.00007 -0.00010 0.00010
Cl14 -0.00012 -0.00022 0.00023
Cl15 0.00018 -0.00009 -0.00002
Cl16 -0.00001 -0.00005 -0.00001
Cl17 0.00011 -0.00013 0.00021
Cl18 0.00001 -0.00003 0.00014
Cl19 0.00094 -0.00078 0.00089
Cl20 -0.00037 0.00027 -0.00008
Cl21 0.00025 0.00020 -0.00163
Cl22 0.00006 0.00026 0.00000
Cl23 -0.00005 0.00002 -0.00011
Cl24 0.01801 0.00074 0.00124
Cl25 -0.00008 -0.00006 -0.00021
Cl26 0.01737 0.00309 0.00203
Cl27 0.00150 0.00650 -0.00237
Cl28 -0.00008 0.00014 -0.00036
Cl29 -0.05793 0.01051 -0.02098
Cl30 -0.00196 -0.00088 -0.00235
Cl31 -0.00010 0.00016 0.00043
Cl32 -0.00004 -0.00023 -0.00030
Cl33 -0.00018 -0.00022 -0.00031
Cl34 -0.00157 -0.00011 -0.00024
Cl35 0.00006 -0.00043 -0.00016
Cl36 0.00017 -0.00015 -0.00037
Mn1 -0.00015 -0.00012 0.00029
Mn2 0.00011 0.00001 0.00053
Mn3 0.00008 -0.00014 0.00007
Mn4 0.00001 0.00012 -0.00041
Ni1 0.00053 0.00015 -0.00041
Ni2 -0.00013 0.00002 0.00015
Ni3 -0.00054 0.00011 0.00002
Ni4 -0.00005 0.00023 0.00050
Cu1 -0.00273 -0.00005 -0.00063
Cu2 0.01262 -0.01628 0.00731
Cu3 0.00065 0.00003 -0.00074
Cu4 0.00025 0.00093 0.00021
Zn1 -0.00024 0.00067 -0.00097
Zn2 0.00016 0.00021 -0.00006
Zn3 -0.00017 0.00027 -0.00047
Zn4 -0.00009 0.00001 0.00007
Zn5 -0.00001 -0.00037 0.00029
Zn6 0.00526 0.00434 0.01358

Cl29 moved by -0.01500 0.00001 -0.00002; energy -124500.433207
Cl1 -0.00028 -0.00008 0.00021
Cl2 0.00009 0.00009 -0.00018
Cl3 0.00062 0.00030 0.00080
Cl4 -0.00013 0.00002 0.00010
Cl5 0.00003 -0.00009 0.00033
Cl6 -0.00007 0.00003 -0.00020
Cl7 -0.00770 0.00826 -0.01210
Cl8 -0.00009 0.00003 0.00007
Cl9 0.00000 -0.00005 -0.00017
Cl10 -0.00146 0.00188 0.00707
Cl11 0.00006 -0.00003 -0.00016
Cl12 0.00014 0.00005 0.00001
Cl13 -0.00011 -0.00006 -0.00001
Cl14 0.00000 -0.00001 0.00012
Cl15 0.00018 0.00002 0.00002
Cl16 -0.00001 -0.00006 0.00000
Cl17 -0.00007 0.00001 -0.00001
Cl18 -0.00001 -0.00001 0.00023
Cl19 -0.00073 0.00086 -0.00120
Cl20 0.00076 -0.00033 0.00038
Cl21 -0.00015 0.00013 0.00141
Cl22 -0.00003 0.00016 -0.00009
Cl23 -0.00015 0.00019 -0.00031
Cl24 -0.01848 -0.00136 -0.00178
Cl25 -0.00012 -0.00011 -0.00001
Cl26 -0.01693 -0.00228 -0.00115
Cl27 -0.00156 -0.00716 0.00208
Cl28 0.00007 -0.00004 -0.00020
Cl29 0.05785 -0.01100 0.02223
Cl30 0.00189 0.00107 0.00316
Cl31 0.00029 -0.00003 0.00008
Cl32 0.00012 0.00025 -0.00020
Cl33 -0.00024 0.00013 -0.00006
Cl34 0.00127 -0.00051 0.00020
Cl35 0.00014 -0.00043 -0.00011
Cl36 0.00014 -0.00001 -0.00038
Mn1 -0.00018 0.00008 0.00030
Mn2 0.00012 0.00006 0.00035
Mn3 0.00000 0.00005 0.00006
Mn4 0.00003 -0.00005 -0.00007
Ni1 0.00012 0.00004 -0.00045
Ni2 -0.00001 0.00008 0.00006
Ni3 -0.00038 -0.00027 0.00014
Ni4 -0.00020 -0.00048 0.00035
Cu1 0.00321 0.00052 -0.00031
Cu2 -0.01300 0.01604 -0.00846
Cu3 0.00033 0.00048 0.00151
Cu4 0.00017 -0.00012 -0.00021
Zn1 0.00064 -0.00083 0.00106
Zn2 -0.00001 -0.00001 -0.00012
Zn3 0.00011 -0.00008 -0.00038
Zn4 -0.00008 -0.00020 0.00060
Zn5 -0.00005 -0.00006 0.00064
Zn6 -0.00616 -0.00507 -0.01523

Cl29 moved by 0.00289 0.01472 0.00005; energy -124500.432994
Cl1 -0.00052 -0.00002 0.00080
Cl2 0.00012 0.00007 -0.00021
Cl3 0.00009 -0.00074 0.00012
Cl4 -0.00008 0.00033 0.00038
Cl5 -0.00016 0.00066 0.00078
Cl6 0.00002 -0.00008 -0.00016
Cl7 -0.00456 -0.00551 -0.00866
Cl8 -0.00007 -0.00003 0.00017
Cl9 0.00000 -0.00008 -0.00003
Cl10 -0.00181 -0.00224 0.00070
Cl11 0.00007 -0.00012 0.00000
Cl12 0.00013 0.00007 0.00003
Cl13 -0.00011 0.00009 0.00005
Cl14 -0.00007 0.00029 0.00015
Cl15 0.00013 0.00026 0.00010
Cl16 -0.00001 -0.00001 0.00006
Cl17 -0.00003 0.00015 0.00000
Cl18 -0.00005 0.00108 0.00059
Cl19 -0.00068 0.00071 -0.00137
Cl20 -0.00167 0.01173 0.00752
Cl21 0.00007 -0.00027 -0.00080
Cl22 0.00033 0.00169 -0.00073
Cl23 -0.00022 0.00035 -0.00033
Cl24 0.00844 0.00151 0.00308
Cl25 -0.00010 -0.00023 0.00019
Cl26 0.00239 0.00230 0.00237
Cl27 0.00655 0.00802 -0.00495
Cl28 0.00005 -0.00028 -0.00013
Cl29 0.00034 -0.08909 -0.00220
Cl30 0.00125 0.01374 0.01083
Cl31 0.00016 0.00086 0.00025
Cl32 0.00030 0.00113 0.00014
Cl33 -0.00041 0.00090 -0.00002
Cl34 -0.00048 -0.00175 0.00025
Cl35 0.00009 0.00003 0.00009
Cl36 0.00012 0.00038 -0.00033
Mn1 -0.00003 0.00046 0.00012
Mn2 0.00017 0.00026 0.00000
Mn3 0.00003 -0.00002 -0.00004
Mn4 -0.00002 -0.00025 -0.00016
Ni1 -0.00091 -0.00073 -0.00286
Ni2 -0.00002 0.00013 -0.00020
Ni3 -0.00041 -0.00159 -0.00011
Ni4 -0.00035 -0.00141 0.00042
Cu1 0.00336 0.00570 -0.00132
Cu2 -0.01589 0.04873 -0.00963
Cu3 -0.00039 -0.00070 -0.00034
Cu4 0.00082 -0.00226 0.00023
Zn1 0.00167 -0.00014 -0.00300
Zn2 -0.00006 -0.00065 -0.00023
Zn3 0.00001 -0.00100 -0.00090
Zn4 -0.00017 -0.00042 0.00105
Zn5 0.00002 0.00025 0.00081
Zn6 0.00254 0.00775 0.00740

Cl29 moved by -0.00289 -0.01472 -0.00005; energy -124500.433006
Cl1 -0.00004 -0.00053 -0.00052
Cl2 0.00003 0.00020 -0.00007
Cl3 0.00055 0.00107 0.00057
Cl4 -0.00022 -0.00042 -0.00016
Cl5 0.00003 -0.00078 -0.00001
Cl6 -0.00014 0.00018 -0.00032
Cl7 0.00438 0.00602 0.00869
Cl8 -0.00006 0.00015 -0.00027
Cl9 -0.00003 0.00000 -0.00033
Cl10 0.00170 0.00318 -0.00031
Cl11 0.00004 0.00011 -0.00037
Cl12 0.00009 0.00012 0.00007
Cl13 -0.00007 -0.00024 0.00004
Cl14 -0.00005 -0.00052 0.00020
Cl15 0.00022 -0.00033 -0.00011
Cl16 -0.00002 -0.00010 -0.00007
Cl17 0.00007 -0.00027 0.00020
Cl18 0.00005 -0.00112 -0.00023
Cl19 0.00088 -0.00059 0.00103
Cl20 0.00213 -0.01213 -0.00743
Cl21 0.00003 0.00060 0.00056
Cl22 -0.00032 -0.00133 0.00067
Cl23 0.00001 -0.00014 -0.00009
Cl24 -0.00902 -0.00178 -0.00348
Cl25 -0.00010 0.00005 -0.00041
Cl26 -0.00190 -0.00178 -0.00161
Cl27 -0.00647 -0.00860 0.00457
Cl28 -0.00006 0.00038 -0.00042
Cl29 0.00171 0.08584 0.00373
Cl30 -0.00132 -0.01314 -0.00971
Cl31 0.00003 -0.00074 0.00026
Cl32 -0.00022 -0.00112 -0.00064
Cl33 -0.00003 -0.00098 -0.00035
Cl34 0.00012 0.00114 -0.00031
Cl35 0.00011 -0.00090 -0.00036
Cl36 0.00019 -0.00053 -0.00042
Mn1 -0.00030 -0.00049 0.00047
Mn2 0.00005 -0.00019 0.00088
Mn3 0.00005 -0.00008 0.00016
Mn4 0.00006 0.00032 -0.00032
Ni1 0.00158 0.00091 0.00203
Ni2 -0.00011 -0.00004 0.00041
Ni3 -0.00052 0.00144 0.00027
Ni4 0.00012 0.00115 0.00043
Cu1 -0.00315 -0.00544 0.00058
Cu2 0.01391 -0.04614 0.00790
Cu3 0.00138 0.00126 0.00110
Cu4 -0.00039 0.00307 -0.00021
Zn1 -0.00130 -0.00005 0.00307
Zn2 0.00022 0.00085 0.00005
Zn3 -0.00007 0.00120 0.00006
Zn4 0.00000 0.00023 -0.00039
Zn5 -0.00006 -0.00069 0.00012
Zn6 -0.00372 -0.00830 -0.00922

Cl29 moved by 0.00150 0.00339 0.01454; energy -124500.432928
Cl1 -0.00036 0.00020 0.00062
Cl2 0.00020 0.00012 0.00023
Cl3 -0.00047 -0.00046 -0.00096
Cl4 -0.00012 0.00009 0.00040
Cl5 -0.00013 0.00026 0.00051
Cl6 -0.00016 0.00032 0.00058
Cl7 0.01169 -0.01704 0.01051
Cl8 -0.00011 0.00017 0.00051
Cl9 -0.00002 0.00009 0.00020
Cl10 -0.00787 0.00065 0.01134
Cl11 0.00005 0.00018 0.00025
Cl12 0.00015 0.00013 0.00041
Cl13 -0.00003 -0.00005 0.00041
Cl14 -0.00008 -0.00011 0.00036
Cl15 0.00015 0.00004 0.00033
Cl16 -0.00002 0.00001 0.00037
Cl17 0.00012 -0.00018 0.00054
Cl18 -0.00001 0.00048 0.00049
Cl19 0.00095 -0.00099 0.00084
Cl20 -0.00183 0.01034 0.00401
Cl21 -0.00190 -0.00041 0.00500
Cl22 0.00001 -0.00002 -0.00010
Cl23 -0.00002 -0.00017 0.00007
Cl24 0.00638 0.00262 -0.00037
Cl25 -0.00010 0.00016 0.00034
Cl26 0.00193 0.00313 -0.00066
Cl27 -0.00047 -0.00291 -0.00065
Cl28 -0.00008 0.00024 -0.00001
Cl29 -0.02318 -0.01730 -0.09165
Cl30 -0.00096 0.01108 0.00353
Cl31 0.00030 0.00024 -0.00011
Cl32 0.00024 0.00042 0.00003
Cl33 -0.00037 0.00026 -0.00032
Cl34 -0.00057 -0.00036 -0.00203
Cl35 0.00004 -0.00037 -0.00011
Cl36 0.00011 -0.00012 -0.00028
Mn1 -0.00048 -0.00056 -0.00098
Mn2 0.00010 -0.00045 -0.00053
Mn3 0.00002 -0.00010 -0.00086
Mn4 0.00014 0.00010 -0.00095
Ni1 -0.00044 -0.00042 -0.00170
Ni2 -0.00002 -0.00019 -0.00070
Ni3 -0.00064 -0.00020 0.00031
Ni4 -0.00009 0.00006 0.00048
Cu1 -0.00460 0.00129 0.00614
Cu2 0.00531 -0.00358 0.01385
Cu3 0.00037 -0.00070 0.00156
Cu4 0.00085 -0.00131 0.00111
Zn1 0.00177 -0.00173 -0.00063
Zn2 -0.00003 0.00009 -0.00065
Zn3 0.00007 -0.00041 -0.00085
Zn4 -0.00024 0.00069 -0.00021
Zn5 0.00071 -0.00006 -0.00048
Zn6 0.01377 0.01674 0.04044

Cl29 moved by -0.00150 -0.00339 -0.01454; energy -124500.432902
Cl1 -0.00020 -0.00074 -0.00033
Cl2 -0.00004 0.00015 -0.00050
Cl3 0.00115 0.00082 0.00170
Cl4 -0.00017 -0.00017 -0.00017
Cl5 0.00000 -0.00037 0.00027
Cl6 0.00004 -0.00021 -0.00105
Cl7 -0.01215 0.01804 -0.01073
Cl8 -0.00002 -0.00006 -0.00061
Cl9 -0.00001 -0.00016 -0.00056
Cl10 0.00802 0.00027 -0.01134
Cl11 0.00005 -0.00019 -0.00061
Cl12 0.00006 0.00005 -0.00030
Cl13 -0.00015 -0.00010 -0.00031
Cl14 -0.00004 -0.00012 0.00000
Cl15 0.00021 -0.00011 -0.00033
Cl16 0.00000 -0.00011 -0.00038
Cl17 -0.00008 0.00007 -0.00034
Cl18 0.00001 -0.00051 -0.00012
Cl19 -0.00075 0.00107 -0.00117
Cl20 0.00229 -0.01064 -0.00376
Cl21 0.00190 0.00071 -0.00503
Cl22 0.00002 0.00044 0.00000
Cl23 -0.00018 0.00037 -0.00049
Cl24 -0.00685 -0.00293 0.00006
Cl25 -0.00010 -0.00033 -0.00055
Cl26 -0.00156 -0.00262 0.00133
Cl27 0.00042 0.00208 0.00043
Cl28 0.00006 -0.00013 -0.00054
Cl29 0.02523 0.01892 0.09562
Cl30 0.00086 -0.01061 -0.00268
Cl31 -0.00010 -0.00013 0.00061
Cl32 -0.00016 -0.00040 -0.00052
Cl33 -0.00006 -0.00034 -0.00006
Cl34 0.00025 -0.00031 0.00196
Cl35 0.00016 -0.00049 -0.00016
Cl36 0.00020 -0.00004 -0.00047
Mn1 0.00014 0.00052 0.00155
Mn2 0.00013 0.00051 0.00140
Mn3 0.00006 0.00000 0.00098
Mn4 -0.00010 -0.00003 0.00046
Ni1 0.00110 0.00059 0.00084
Ni2 -0.00011 0.00028 0.00091
Ni3 -0.00028 0.00004 -0.00015
Ni4 -0.00015 -0.00032 0.00037
Cu1 0.00479 -0.00092 -0.00680
Cu2 -0.00564 0.00266 -0.01468
Cu3 0.00063 0.00124 -0.00078
Cu4 -0.00041 0.00211 -0.00108
Zn1 -0.00141 0.00156 0.00067
Zn2 0.00019 0.00009 0.00046
Zn3 -0.00014 0.00060 0.00000
Zn4 0.00006 -0.00086 0.00088
Zn5 -0.00073 -0.00037 0.00141
Zn6 -0.01642 -0.01888 -0.04533

Cl30 moved by 0.01500 -0.00001 0.00002; energy -124500.433215
Cl1 -0.00030 -0.00027 0.00014
Cl2 0.00012 0.00005 -0.00017
Cl3 0.00034 0.00029 0.00040
Cl4 -0.00014 -0.00004 0.00014
Cl5 -0.00009 -0.00004 0.00038
Cl6 -0.00006 -0.00002 -0.00015
Cl7 -0.00152 0.00061 -0.00006
Cl8 -0.00010 0.00010 0.00001
Cl9 -0.00007 0.00005 -0.00026
Cl10 -0.00025 0.00030 0.00014
Cl11 0.00008 0.00002 -0.00013
Cl12 0.00011 0.00010 0.00011
Cl13 -0.00011 -0.00007 0.00005
Cl14 -0.00009 -0.00011 0.00022
Cl15 0.00018 -0.00002 -0.00002
Cl16 0.00000 -0.00001 -0.00005
Cl17 0.00006 -0.00005 -0.00003
Cl18 0.00002 -0.00001 0.00020
Cl19 0.00006 -0.00008 -0.00035
Cl20 0.00021 0.00002 0.00020
Cl21 0.00007 0.00034 -0.00018
Cl22 -0.00008 0.00018 0.00007
Cl23 -0.00016 -0.00009 -0.00024
Cl24 -0.00024 -0.00012 -0.00023
Cl25 -0.00011 -0.00020 -0.00038
Cl26 0.01498 -0.00161 0.00021
Cl27 0.00183 -0.00180 -0.00604
Cl28 0.00074 -0.00057 0.00064
Cl29 -0.00168 0.00182 -0.00099
Cl30 -0.05727 0.01391 -0.02353
Cl31 0.00152 0.00632 -0.00200
Cl32 -0.00221 -0.00006 -0.00215
Cl33 -0.00181 -0.00020 -0.00022
Cl34 0.00680 -0.00735 0.01255
Cl35 0.01697 0.00039 0.00105
Cl36 0.00012 -0.00009 -0.00040
Mn1 -0.00026 0.00022 0.00002
Mn2 0.00027 -0.00007 0.00029
Mn3 0.00010 -0.00006 0.00013
Mn4 -0.00006 0.00004 -0.00024
Ni1 0.00037 0.00002 -0.00041
Ni2 -0.00017 -0.00010 -0.00004
Ni3 -0.00027 -0.00004 -0.00112
Ni4 -0.00005 0.00026 0.00058
Cu1 0.00020 0.00119 -0.00071
Cu2 0.01122 0.00273 0.01724
Cu3 -0.00160 0.00057 -0.00033
Cu4 0.01257 -0.01609 0.00627
Zn1 0.00011 -0.00007 -0.00003
Zn2 0.00016 0.00004 -0.00006
Zn3 -0.00007 0.00012 -0.00048
Zn4 -0.00019 0.00018 0.00039
Zn5 0.00012 0.00010 0.00052
Zn6 -0.00040 -0.00072 -0.00094

Cl30 moved by -0.01500 0.00001 -0.00002; energy -124500.433219
Cl1 -0.00027 -0.00028 0.00014
Cl2 0.00004 0.00022 -0.00012
Cl3 0.00030 0.00002 0.00029
Cl4 -0.00016 -0.00005 0.00009
Cl5 -0.00004 -0.00007 0.00040
Cl6 -0.00006 0.00012 -0.00033
Cl7 0.00130 0.00004 -0.00003
Cl8 -0.00003 0.00002 -0.00011
Cl9 0.00004 -0.00012 -0.00010
Cl10 0.00017 0.00061 0.00017
Cl11 0.00002 -0.00003 -0.00024
Cl12 0.00011 0.00008 0.00000
Cl13 -0.00008 -0.00008 0.00005
Cl14 -0.00003 -0.00012 0.00014
Cl15 0.00017 -0.00004 0.00001
Cl16 -0.00002 -0.00009 0.00003
Cl17 -0.00002 -0.00007 0.00023
Cl18 -0.00002 -0.00002 0.00018
Cl19 0.00012 0.00019 0.00001
Cl20 0.00021 -0.00016 0.00008
Cl21 0.00002 -0.00001 -0.00005
Cl22 0.00011 0.00024 -0.00016
Cl23 -0.00004 0.00030 -0.00019
Cl24 -0.00016 -0.00018 -0.00012
Cl25 -0.00009 0.00003 0.00015
Cl26 -0.01461 0.00187 0.00039
Cl27 -0.00187 0.00103 0.00572
Cl28 -0.00073 0.00065 -0.00116
Cl29 0.00218 -0.00156 0.00129
Cl30 0.05659 -0.01422 0.02533
Cl31 -0.00138 -0.00612 0.00248
Cl32 0.00225 0.00000 0.00159
Cl33 0.00135 0.00021 -0.00017
Cl34 -0.00700 0.00670 -0.01267
Cl35 -0.01674 -0.00096 -0.00116
Cl36 0.00019 -0.00006 -0.00034
Mn1 -0.00007 -0.00025 0.00057
Mn2 -0.00005 0.00013 0.00059
Mn3 -0.00002 -0.00004 0.00000
Mn4 0.00009 0.00002 -0.00024
Ni1 0.00028 0.00018 -0.00045
Ni2 0.00004 0.00019 0.00026
Ni3 -0.00064 -0.00013 0.00129
Ni4 -0.00020 -0.00052 0.00026
Cu1 -0.00014 -0.00087 0.00007
Cu2 -0.01152 -0.00355 -0.01857
Cu3 0.00292 0.00009 0.00085
Cu4 -0.01202 0.01727 -0.00636
Zn1 0.00027 -0.00009 0.00009
Zn2 0.00000 0.00015 -0.00013
Zn3 0.00001 0.00007 -0.00037
Zn4 0.00002 -0.00037 0.00029
Zn5 -0.00018 -0.00053 0.00041
Zn6 -0.00063 0.00016 -0.00037

Cl30 moved by 0.00289 0.01472 0.00005; energy -124500.432957
Cl1 -0.00032 -0.00002 0.00021
Cl2 0.00000 0.00045 -0.00015
Cl3 0.00025 0.00045 0.00043
Cl4 -0.00017 0.00009 0.00015
Cl5 -0.00010 0.00021 0.00040
Cl6 -0.00010 0.00014 -0.00036
Cl7 -0.00025 -0.00115 0.00033
Cl8 -0.00004 -0.00001 0.00011
Cl9 0.00002 -0.00025 0.00010
Cl10 -0.00031 0.00064 0.00055
Cl11 0.00007 -0.00009 -0.00017
Cl12 0.00010 0.00003 0.00034
Cl13 -0.00005 -0.00008 0.00020
Cl14 0.00000 -0.00015 0.00013
Cl15 0.00019 0.00000 0.00003
Cl16 -0.00001 -0.00012 0.00024
Cl17 0.00009 -0.00020 0.00032
Cl18 0.00000 0.00012 0.00007
Cl19 0.00000 0.00073 -0.00019
Cl20 0.00011 0.00099 0.00048
Cl21 0.00058 0.00228 -0.00118
Cl22 0.00016 0.00106 -0.00005
Cl23 -0.00002 0.00125 -0.00002
Cl24 -0.00014 0.00045 -0.00002
Cl25 -0.00024 -0.00038 0.00003
Cl26 0.00459 0.00137 0.00278
Cl27 -0.00109 -0.00214 -0.00065
Cl28 -0.00053 0.00030 -0.00112
Cl29 -0.00107 0.01390 0.00771
Cl30 0.00348 -0.09480 -0.00501
Cl31 0.00743 0.00836 -0.00518
Cl32 0.00379 0.01295 0.00959
Cl33 0.00094 -0.00258 -0.00008
Cl34 -0.00569 -0.00745 -0.01316
Cl35 0.00062 0.00076 0.00200
Cl36 0.00021 0.00049 -0.00022
Mn1 -0.00020 0.00000 0.00086
Mn2 0.00019 0.00049 0.00055
Mn3 0.00009 0.00002 -0.00044
Mn4 0.00005 0.00014 -0.00059
Ni1 0.00025 -0.00040 -0.00052
Ni2 0.00002 0.00027 -0.00020
Ni3 -0.00220 -0.00123 -0.00038
Ni4 0.00067 -0.00250 0.00067
Cu1 0.00078 0.00028 -0.00185
Cu2 0.00452 0.01450 0.01278
Cu3 0.00300 0.00483 -0.00046
Cu4 -0.01836 0.05134 -0.00637
Zn1 0.00020 -0.00100 -0.00042
Zn2 0.00006 0.00017 -0.00014
Zn3 -0.00011 -0.00013 -0.00037
Zn4 -0.00003 -0.00168 0.00028
Zn5 -0.00026 -0.00112 0.00077
Zn6 -0.00113 -0.00157 -0.00282

Cl30 moved by -0.00289 -0.01472 -0.00005; energy -124500.432969
Cl1 -0.00024 -0.00053 0.00007
Cl2 0.00016 -0.00018 -0.00013
Cl3 0.00039 -0.00014 0.00025
Cl4 -0.00013 -0.00018 0.00008
Cl5 -0.00003 -0.00033 0.00038
Cl6 -0.00002 -0.00003 -0.00012
Cl7 0.00000 0.00183 -0.00044
Cl8 -0.00009 0.00013 -0.00022
Cl9 -0.00005 0.00017 -0.00047
Cl10 0.00025 0.00028 -0.00023
Cl11 0.00004 0.00009 -0.00019
Cl12 0.00012 0.00015 -0.00024
Cl13 -0.00013 -0.00008 -0.00010
Cl14 -0.00012 -0.00008 0.00023
Cl15 0.00016 -0.00006 -0.00003
Cl16 -0.00002 0.00001 -0.00026
Cl17 -0.00005 0.00009 -0.00012
Cl18 0.00000 -0.00016 0.00031
Cl19 0.00019 -0.00062 -0.00016
Cl20 0.00031 -0.00113 -0.00020
Cl21 -0.00052 -0.00205 0.00101
Cl22 -0.00013 -0.00065 -0.00004
Cl23 -0.00018 -0.00105 -0.00040
Cl24 -0.00025 -0.00076 -0.00033
Cl25 0.00005 0.00021 -0.00026
Cl26 -0.00435 -0.00082 -0.00208
Cl27 0.00102 0.00141 0.00047
Cl28 0.00052 -0.00019 0.00057
Cl29 0.00161 -0.01405 -0.00769
Cl30 -0.00198 0.09159 0.00737
Cl31 -0.00721 -0.00807 0.00558
Cl32 -0.00369 -0.01265 -0.00988
Cl33 -0.00152 0.00266 -0.00029
Cl34 0.00541 0.00668 0.01319
Cl35 -0.00024 -0.00163 -0.00229
Cl36 0.00010 -0.00065 -0.00053
Mn1 -0.00013 -0.00003 -0.00028
Mn2 0.00004 -0.00042 0.00034
Mn3 -0.00001 -0.00012 0.00057
Mn4 -0.00001 -0.00008 0.00011
Ni1 0.00040 0.00060 -0.00033
Ni2 -0.00016 -0.00018 0.00042
Ni3 0.00132 0.00114 0.00053
Ni4 -0.00092 0.00225 0.00016
Cu1 -0.00072 0.00002 0.00119
Cu2 -0.00508 -0.01539 -0.01435
Cu3 -0.00189 -0.00437 0.00114
Cu4 0.01730 -0.04702 0.00565
Zn1 0.00018 0.00084 0.00047
Zn2 0.00010 0.00002 -0.00005
Zn3 0.00005 0.00033 -0.00047
Zn4 -0.00014 0.00151 0.00040
Zn5 0.00022 0.00069 0.00016
Zn6 0.00010 0.00101 0.00152

Cl30 moved by 0.00150 0.00339 0.01454; energy -124500.432902
Cl1 -0.00030 -0.00014 0.00038
Cl2 0.00007 0.00006 -0.00005
Cl3 0.00030 0.00049 0.00056
Cl4 -0.00013 0.00002 0.00036
Cl5 -0.00007 0.00007 0.00051
Cl6 0.00002 -0.00005 0.00006
Cl7 -0.00044 0.00037 -0.00185
Cl8 -0.00017 0.00021 0.00052
Cl9 -0.00003 0.00007 0.00010
Cl10 -0.00017 0.00071 0.00045
Cl11 0.00012 -0.00003 0.00014
Cl12 0.00013 0.00024 0.00051
Cl13 -0.00005 0.00002 0.00040
Cl14 -0.00003 -0.00012 0.00038
Cl15 0.00017 0.00001 0.00030
Cl16 -0.00004 0.00016 0.00038
Cl17 0.00005 -0.00005 0.00063
Cl18 0.00002 0.00001 0.00039
Cl19 -0.00005 0.00025 -0.00050
Cl20 0.00017 0.00050 0.00044
Cl21 0.00005 -0.00041 -0.00004
Cl22 0.00016 0.00058 -0.00046
Cl23 -0.00016 0.00049 -0.00006
Cl24 -0.00016 0.00020 -0.00011
Cl25 -0.00082 0.00001 0.00321
Cl26 0.00366 0.00197 -0.00008
Cl27 -0.00585 -0.00030 0.00727
Cl28 0.00094 -0.00095 0.00080
Cl29 -0.00278 0.01393 0.00274
Cl30 -0.02522 -0.02084 -0.09430
Cl31 -0.00033 -0.00200 -0.00020
Cl32 0.00024 0.00998 0.00275
Cl33 -0.00031 -0.00011 -0.00198
Cl34 0.01107 -0.01718 0.01045
Cl35 0.00000 0.00227 -0.00087
Cl36 0.00010 0.00023 -0.00040
Mn1 -0.00022 0.00066 -0.00031
Mn2 0.00051 0.00010 -0.00040
Mn3 0.00004 -0.00042 -0.00082
Mn4 0.00008 -0.00013 -0.00101
Ni1 0.00028 -0.00010 -0.00077
Ni2 -0.00041 -0.00038 -0.00090
Ni3 -0.00097 -0.00152 0.00126
Ni4 0.00062 -0.00164 0.00111
Cu1 0.00098 -0.00048 -0.00021
Cu2 0.01891 0.01700 0.05383
Cu3 -0.00363 0.00074 0.00536
Cu4 0.00450 -0.00235 0.01287
Zn1 0.00022 -0.00069 -0.00038
Zn2 0.00005 0.00012 -0.00073
Zn3 -0.00001 0.00007 -0.00089
Zn4 -0.00030 -0.00028 0.00061
Zn5 0.00005 0.00016 0.00057
Zn6 -0.00088 -0.00153 -0.00201

Cl30 moved by -0.00150 -0.00339 -0.01454; energy -124500.432864
Cl1 -0.00026 -0.00041 -0.00010
Cl2 0.00009 0.00020 -0.00023
Cl3 0.00034 -0.00019 0.00013
Cl4 -0.00017 -0.00011 -0.00013
Cl5 -0.00006 -0.00018 0.00028
Cl6 -0.00015 0.00016 -0.00053
Cl7 0.00017 0.00023 0.00174
Cl8 0.00004 -0.00009 -0.00062
Cl9 0.00000 -0.00015 -0.00046
Cl10 0.00009 0.00021 -0.00013
Cl11 -0.00001 0.00002 -0.00050
Cl12 0.00008 -0.00005 -0.00041
Cl13 -0.00013 -0.00017 -0.00030
Cl14 -0.00010 -0.00011 -0.00001
Cl15 0.00018 -0.00008 -0.00030
Cl16 0.00001 -0.00026 -0.00039
Cl17 -0.00001 -0.00006 -0.00042
Cl18 -0.00002 -0.00004 -0.00001
Cl19 0.00024 -0.00014 0.00014
Cl20 0.00025 -0.00063 -0.00015
Cl21 0.00004 0.00073 -0.00018
Cl22 -0.00013 -0.00015 0.00036
Cl23 -0.00005 -0.00028 -0.00036
Cl24 -0.00024 -0.00050 -0.00024
Cl25 0.00057 -0.00018 -0.00328
Cl26 -0.00333 -0.00142 0.00085
Cl27 0.00592 -0.00046 -0.00769
Cl28 -0.00093 0.00102 -0.00133
Cl29 0.00337 -0.01398 -0.00246
Cl30 0.02699 0.02297 0.09977
Cl31 0.00048 0.00207 0.00074
Cl32 -0.00018 -0.00978 -0.00325
Cl33 -0.00016 0.00009 0.00160
Cl34 -0.01157 0.01672 -0.01067
Cl35 0.00026 -0.00314 0.00052
Cl36 0.00021 -0.00039 -0.00035
Mn1 -0.00012 -0.00068 0.00090
Mn2 -0.00027 -0.00003 0.00127
Mn3 0.00004 0.00031 0.00094
Mn4 -0.00004 0.00018 0.00052
Ni1 0.00037 0.00030 -0.00010
Ni2 0.00026 0.00047 0.00111
Ni3 0.00005 0.00138 -0.00108
Ni4 -0.00086 0.00137 -0.00025
Cu1 -0.00091 0.00078 -0.00048
Cu2 -0.02121 -0.01946 -0.05935
Cu3 0.00470 -0.00017 -0.00453
Cu4 -0.00392 0.00287 -0.01267
Zn1 0.00016 0.00053 0.00042
Zn2 0.00011 0.00007 0.00053
Zn3 -0.00006 0.00013 0.00004
Zn4 0.00013 0.00011 0.00007
Zn5 -0.00009 -0.00058 0.00036
Zn6 -0.00016 0.00097 0.00069

Cl31 moved by 0.01500 -0.00001 0.00002; energy -124500.433191
Cl1 -0.00021 -0.00035 0.00028
Cl2 0.00008 0.00021 -0.00011
Cl3 0.00034 0.00008 0.00035
Cl4 -0.00016 0.00002 0.00016
Cl5 0.00079 -0.00088 0.00151
Cl6 -0.00007 0.00003 -0.00027
Cl7 -0.00015 0.00033 -0.00002
Cl8 -0.00007 0.00005 -0.00006
Cl9 -0.00007 -0.00002 -0.00017
Cl10 -0.00012 0.00020 0.00014
Cl11 0.00007 -0.00001 -0.00016
Cl12 0.00010 0.00008 0.00004
Cl13 -0.00010 -0.00006 0.00005
Cl14 -0.00013 -0.00002 0.00010
Cl15 0.00019 0.00001 -0.00002
Cl16 0.00001 -0.00006 -0.00010
Cl17 0.00004 -0.00003 0.00000
Cl18 0.00010 -0.00002 -0.00108
Cl19 0.00008 0.00005 -0.00023
Cl20 0.00025 0.00002 0.00019
Cl21 0.00007 0.00016 -0.00019
Cl22 -0.00073 0.00002 -0.00097
Cl23 -0.00010 0.00003 -0.00023
Cl24 -0.00015 -0.00039 -0.00033
Cl25 -0.00004 -0.00012 -0.00004
Cl26 -0.00126 0.00027 0.00016
Cl27 -0.00208 -0.00137 -0.00291
Cl28 -0.00005 -0.00001 -0.00027
Cl29 0.00009 0.00016 0.00033
Cl30 0.00145 0.00722 -0.00180
Cl31 -0.06044 0.00986 -0.02294
Cl32 0.00100 -0.00168 -0.00857
Cl33 0.01609 0.00119 0.00228
Cl34 0.01684 0.00226 0.00158
Cl35 0.00717 -0.00597 0.01154
Cl36 -0.00052 0.00074 0.00052
Mn1 -0.00009 -0.00001 0.00040
Mn2 0.00010 0.00010 0.00034
Mn3 0.00000 -0.00003 0.00011
Mn4 0.00002 0.00002 -0.00017
Ni1 0.00032 0.00015 -0.00066
Ni2 -0.00002 0.00001 0.00013
Ni3 0.01130 0.00398 0.01576
Ni4 -0.00053 0.00048 -0.00021
Cu1 0.00007 0.00073 -0.00009
Cu2 -0.00004 -0.00055 -0.00174
Cu3 0.01315 -0.01641 0.00762
Cu4 -0.00239 -0.00013 0.00015
Zn1 0.00026 0.00033 0.00005
Zn2 0.00010 -0.00002 -0.00012
Zn3 -0.00001 -0.00010 -0.00062
Zn4 0.00021 -0.00035 0.00052
Zn5 -0.00017 -0.00016 0.00049
Zn6 -0.00060 -0.00005 -0.00074

Cl31 moved by -0.01500 0.00001 -0.00002; energy -124500.433186
Cl1 -0.00036 -0.00019 0.00001
Cl2 0.00008 0.00005 -0.00017
Cl3 0.00030 0.00024 0.00033
Cl4 -0.00013 -0.00011 0.00006
Cl5 -0.00095 0.00080 -0.00079
Cl6 -0.00006 0.00007 -0.00021
Cl7 -0.00005 0.00035 0.00003
Cl8 -0.00005 0.00006 -0.00004
Cl9 0.00003 -0.00005 -0.00020
Cl10 0.00007 0.00074 0.00021
Cl11 0.00004 0.00001 -0.00022
Cl12 0.00012 0.00009 0.00006
Cl13 -0.00009 -0.00009 0.00005
Cl14 0.00001 -0.00021 0.00025
Cl15 0.00016 -0.00008 0.00002
Cl16 -0.00004 -0.00006 0.00010
Cl17 -0.00001 -0.00009 0.00020
Cl18 -0.00011 -0.00002 0.00145
Cl19 0.00013 0.00006 -0.00013
Cl20 0.00017 -0.00015 0.00008
Cl21 0.00002 0.00016 -0.00003
Cl22 0.00080 0.00032 0.00089
Cl23 -0.00011 0.00017 -0.00020
Cl24 -0.00022 0.00003 -0.00004
Cl25 -0.00017 -0.00004 -0.00018
Cl26 0.00158 0.00012 0.00053
Cl27 0.00206 0.00078 0.00274
Cl28 0.00004 0.00011 -0.00028
Cl29 0.00047 -0.00005 -0.00007
Cl30 -0.00144 -0.00715 0.00267
Cl31 0.06114 -0.00907 0.02237
Cl32 -0.00093 0.00165 0.00809
Cl33 -0.01650 -0.00092 -0.00244
Cl34 -0.01727 -0.00316 -0.00169
Cl35 -0.00703 0.00503 -0.01173
Cl36 0.00081 -0.00088 -0.00128
Mn1 -0.00024 -0.00002 0.00019
Mn2 0.00013 -0.00004 0.00054
Mn3 0.00007 -0.00007 0.00002
Mn4 0.00002 0.00005 -0.00030
Ni1 0.00033 0.00004 -0.00019
Ni2 -0.00012 0.00008 0.00009
Ni3 -0.01224 -0.00395 -0.01522
Ni4 0.00027 -0.00072 0.00101
Cu1 -0.00003 -0.00043 -0.00052
Cu2 -0.00037 -0.00014 0.00074
Cu3 -0.01221 0.01645 -0.00672
Cu4 0.00242 0.00082 0.00012
Zn1 0.00014 -0.00051 0.00002
Zn2 0.00006 0.00022 -0.00007
Zn3 -0.00005 0.00030 -0.00021
Zn4 -0.00038 0.00017 0.00015
Zn5 0.00012 -0.00027 0.00044
Zn6 -0.00044 -0.00052 -0.00054

Cl31 moved by 0.00289 0.01472 0.00005; energy -124500.432963
Cl1 -0.00041 -0.00001 -0.00001
Cl2 0.00003 0.00053 -0.00001
Cl3 0.00023 0.00060 0.00038
Cl4 -0.00012 -0.00010 0.00004
Cl5 -0.00087 0.00061 -0.00085
Cl6 -0.00009 0.00033 -0.00018
Cl7 -0.00009 0.00076 0.00024
Cl8 -0.00006 0.00007 0.00000
Cl9 0.00000 -0.00009 -0.00018
Cl10 0.00024 0.00168 0.00056
Cl11 0.00003 0.00011 -0.00020
Cl12 0.00014 0.00004 0.00022
Cl13 -0.00007 -0.00018 0.00029
Cl14 -0.00003 -0.00042 0.00031
Cl15 0.00026 -0.00015 0.00006
Cl16 0.00001 -0.00019 0.00023
Cl17 0.00002 -0.00025 0.00040
Cl18 -0.00008 -0.00038 -0.00036
Cl19 0.00013 0.00076 0.00008
Cl20 0.00060 0.00180 -0.00063
Cl21 -0.00005 0.00140 0.00019
Cl22 -0.00092 0.01003 0.00698
Cl23 -0.00030 0.00048 0.00042
Cl24 -0.00036 0.00082 0.00001
Cl25 -0.00017 0.00002 -0.00026
Cl26 -0.00018 -0.00122 0.00063
Cl27 0.00128 0.01280 0.00999
Cl28 -0.00004 0.00041 -0.00035
Cl29 0.00034 0.00087 0.00017
Cl30 0.00632 0.00841 -0.00427
Cl31 -0.00325 -0.09149 -0.00631
Cl32 -0.00165 -0.00235 -0.00078
Cl33 0.00767 0.00162 0.00320
Cl34 0.00201 0.00160 0.00200
Cl35 -0.00527 -0.00502 -0.01021
Cl36 0.00071 -0.00067 0.00121
Mn1 -0.00027 -0.00066 0.00029
Mn2 0.00007 -0.00017 0.00057
Mn3 0.00008 0.00009 -0.00032
Mn4 0.00010 0.00024 -0.00068
Ni1 0.00024 -0.00018 0.00018
Ni2 -0.00006 0.00015 0.00005
Ni3 0.00517 0.01341 0.01223
Ni4 0.00072 -0.00047 -0.00168
Cu1 0.00060 -0.00233 -0.00019
Cu2 -0.00108 -0.00119 -0.00125
Cu3 -0.01431 0.04776 -0.00831
Cu4 0.00388 0.00563 -0.00113
Zn1 -0.00003 -0.00156 0.00008
Zn2 0.00021 0.00057 -0.00023
Zn3 0.00002 0.00055 -0.00008
Zn4 -0.00095 -0.00169 -0.00177
Zn5 0.00002 -0.00132 0.00011
Zn6 -0.00041 -0.00203 -0.00088

Cl31 moved by -0.00289 -0.01472 -0.00005; energy -124500.432946
Cl1 -0.00015 -0.00054 0.00030
Cl2 0.00012 -0.00026 -0.00028
Cl3 0.00041 -0.00029 0.00030
Cl4 -0.00017 0.00001 0.00019
Cl5 0.00073 -0.00073 0.00160
Cl6 -0.00003 -0.00022 -0.00030
Cl7 -0.00010 -0.00007 -0.00023
Cl8 -0.00007 0.00004 -0.00010
Cl9 -0.00004 0.00002 -0.00019
Cl10 -0.00029 -0.00074 -0.00021
Cl11 0.00008 -0.00011 -0.00018
Cl12 0.00008 0.00013 -0.00012
Cl13 -0.00012 0.00002 -0.00019
Cl14 -0.00009 0.00019 0.00004
Cl15 0.00009 0.00009 -0.00006
Cl16 -0.00004 0.00007 -0.00024
Cl17 0.00002 0.00014 -0.00020
Cl18 0.00007 0.00035 0.00075
Cl19 0.00007 -0.00065 -0.00043
Cl20 -0.00016 -0.00186 0.00087
Cl21 0.00014 -0.00107 -0.00040
Cl22 0.00094 -0.00939 -0.00687
Cl23 0.00008 -0.00029 -0.00085
Cl24 0.00000 -0.00118 -0.00038
Cl25 -0.00003 -0.00018 0.00004
Cl26 0.00058 0.00160 0.00007
Cl27 -0.00130 -0.01380 -0.01047
Cl28 0.00003 -0.00030 -0.00020
Cl29 0.00022 -0.00074 0.00010
Cl30 -0.00646 -0.00840 0.00524
Cl31 0.00179 0.09501 0.00541
Cl32 0.00172 0.00232 0.00015
Cl33 -0.00797 -0.00167 -0.00350
Cl34 -0.00248 -0.00222 -0.00199
Cl35 0.00543 0.00428 0.00989
Cl36 -0.00040 0.00051 -0.00196
Mn1 -0.00006 0.00062 0.00030
Mn2 0.00016 0.00024 0.00031
Mn3 0.00000 -0.00018 0.00044
Mn4 -0.00005 -0.00018 0.00021
Ni1 0.00042 0.00037 -0.00102
Ni2 -0.00008 -0.00006 0.00017
Ni3 -0.00588 -0.01342 -0.01147
Ni4 -0.00096 0.00025 0.00251
Cu1 -0.00057 0.00262 -0.00043
Cu2 0.00066 0.00045 0.00025
Cu3 0.01689 -0.05057 0.00979
Cu4 -0.00357 -0.00474 0.00119
Zn1 0.00041 0.00140 0.00000
Zn2 -0.00005 -0.00037 0.00005
Zn3 -0.00009 -0.00035 -0.00076
Zn4 0.00077 0.00151 0.00242
Zn5 -0.00006 0.00089 0.00082
Zn6 -0.00062 0.00144 -0.00040

Cl31 moved by 0.00150 0.00339 0.01454; energy -124500.432867
Cl1 -0.00017 -0.00045 0.00044
Cl2 0.00007 0.00048 0.00013
Cl3 0.00028 0.00011 0.00045
Cl4 -0.00004 -0.00007 0.00042
Cl5 0.00087 -0.00112 0.00146
Cl6 -0.00007 0.00017 0.00004
Cl7 -0.00017 0.00042 0.00003
Cl8 -0.00008 0.00008 0.00028
Cl9 0.00000 -0.00006 0.00012
Cl10 0.00010 0.00091 0.00045
Cl11 0.00007 0.00001 0.00007
Cl12 0.00013 0.00020 0.00043
Cl13 -0.00008 0.00009 0.00051
Cl14 -0.00013 0.00003 0.00043
Cl15 0.00005 0.00021 0.00078
Cl16 -0.00002 0.00001 0.00052
Cl17 0.00000 0.00017 0.00053
Cl18 -0.00151 -0.00034 0.00456
Cl19 0.00008 0.00058 -0.00016
Cl20 0.00023 -0.00033 0.00013
Cl21 0.00003 0.00071 0.00008
Cl22 -0.00163 0.00812 0.00282
Cl23 -0.00013 0.00062 0.00013
Cl24 -0.00036 0.00013 -0.00032
Cl25 -0.00007 -0.00015 0.00018
Cl26 -0.00023 0.00017 -0.00158
Cl27 -0.00096 0.01022 0.00289
Cl28 -0.00002 0.00012 -0.00018
Cl29 0.00044 0.00022 -0.00021
Cl30 -0.00063 -0.00241 0.00009
Cl31 -0.02654 -0.02293 -0.09998
Cl32 -0.00657 0.00066 0.01108
Cl33 0.00533 0.00215 -0.00033
Cl34 0.00160 0.00249 -0.00091
Cl35 0.00973 -0.01315 0.00908
Cl36 0.00073 0.00105 0.00012
Mn1 -0.00021 -0.00016 -0.00009
Mn2 0.00018 0.00012 -0.00009
Mn3 0.00008 -0.00024 -0.00083
Mn4 0.00004 -0.00041 -0.00118
Ni1 0.00022 0.00067 -0.00086
Ni2 -0.00006 0.00008 -0.00056
Ni3 0.01815 0.01840 0.05213
Ni4 0.00058 -0.00151 0.00039
Cu1 0.00067 -0.00144 0.00063
Cu2 -0.00033 -0.00127 0.00053
Cu3 0.00505 -0.00182 0.01305
Cu4 -0.00420 0.00143 0.00565
Zn1 0.00019 0.00008 0.00005
Zn2 -0.00026 -0.00040 -0.00133
Zn3 0.00055 0.00017 -0.00127
Zn4 -0.00036 -0.00151 -0.00053
Zn5 0.00001 -0.00089 0.00012
Zn6 -0.00066 -0.00042 -0.00043

Cl31 moved by -0.00150 -0.00339 -0.01454; energy -124500.432882
Cl1 -0.00039 -0.00009 -0.00016
Cl2 0.00009 -0.00023 -0.00042
Cl3 0.00036 0.00020 0.00023
Cl4 -0.00026 -0.00002 -0.00020
Cl5 -0.00102 0.00104 -0.00071
Cl6 -0.00006 -0.00007 -0.00053
Cl7 -0.00003 0.00026 -0.00004
Cl8 -0.00005 0.00003 -0.00039
Cl9 -0.00004 -0.00001 -0.00049
Cl10 -0.00017 0.00002 -0.00012
Cl11 0.00004 -0.00001 -0.00045
Cl12 0.00008 -0.00002 -0.00033
Cl13 -0.00010 -0.00024 -0.00042
Cl14 0.00001 -0.00027 -0.00007
Cl15 0.00031 -0.00028 -0.00080
Cl16 -0.00001 -0.00012 -0.00054
Cl17 0.00003 -0.00029 -0.00034
Cl18 0.00159 0.00034 -0.00438
Cl19 0.00012 -0.00048 -0.00019
Cl20 0.00019 0.00020 0.00015
Cl21 0.00006 -0.00039 -0.00031
Cl22 0.00163 -0.00760 -0.00291
Cl23 -0.00008 -0.00042 -0.00057
Cl24 -0.00002 -0.00047 -0.00004
Cl25 -0.00013 -0.00001 -0.00040
Cl26 0.00057 0.00028 0.00231
Cl27 0.00098 -0.01112 -0.00312
Cl28 0.00001 -0.00002 -0.00038
Cl29 0.00010 -0.00008 0.00049
Cl30 0.00061 0.00271 0.00075
Cl31 0.02506 0.02134 0.09636
Cl32 0.00646 -0.00064 -0.01127
Cl33 -0.00575 -0.00223 -0.00010
Cl34 -0.00195 -0.00314 0.00097
Cl35 -0.00936 0.01211 -0.00919
Cl36 -0.00042 -0.00118 -0.00092
Mn1 -0.00012 0.00013 0.00068
Mn2 0.00004 -0.00005 0.00099
Mn3 0.00000 0.00015 0.00096
Mn4 0.00000 0.00048 0.00071
Ni1 0.00044 -0.00049 0.00001
Ni2 -0.00008 0.00002 0.00079
Ni3 -0.01728 -0.01689 -0.04789
Ni4 -0.00083 0.00127 0.00048
Cu1 -0.00063 0.00176 -0.00129
Cu2 -0.00009 0.00055 -0.00155
Cu3 -0.00418 0.00262 -0.01247
Cu4 0.00454 -0.00066 -0.00570
Zn1 0.00019 -0.00025 0.00001
Zn2 0.00043 0.00061 0.00116
Zn3 -0.00063 0.00002 0.00043
Zn4 0.00019 0.00134 0.00122
Zn5 -0.00006 0.00047 0.00082
Zn6 -0.00037 -0.00016 -0.00086

Cl32 moved by 0.01500 -0.00001 0.00002; energy -124500.433115
Cl1 -0.00029 -0.00024 0.00015
Cl2 0.00003 0.00017 -0.00022
Cl3 0.00036 0.00020 0.00039
Cl4 -0.00016 -0.00002 0.00013
Cl5 -0.00010 -0.00003 0.00039
Cl6 -0.00007 0.00012 -0.00026
Cl7 -0.00006 0.00053 0.00010
Cl8 0.00000 -0.00003 -0.00001
Cl9 0.00101 -0.00087 0.00144
Cl10 -0.00008 0.00046 0.00018
Cl11 0.00002 -0.00007 -0.00023
Cl12 0.00008 0.00010 0.00011
Cl13 -0.00011 -0.00003 0.00007
Cl14 -0.00009 -0.00012 0.00024
Cl15 0.00019 -0.00002 -0.00002
Cl16 0.00010 -0.00013 -0.00026
Cl17 0.00003 -0.00005 0.00012
Cl18 0.00005 0.00002 0.00008
Cl19 -0.00036 -0.00094 -0.00051
Cl20 0.00026 -0.00006 0.00025
Cl21 0.00002 0.00046 0.00001
Cl22 -0.00055 0.00877 -0.00248
Cl23 -0.00106 0.00038 -0.00085
Cl24 -0.00017 -0.00015 -0.00022
Cl25 0.00013 0.00085 -0.00070
Cl26 0.00014 0.00017 0.00034
Cl27 -0.00024 -0.00058 -0.00015
Cl28 -0.00007 0.00003 -0.00043
Cl29 0.00020 0.00034 0.00029
Cl30 -0.00226 0.00444 -0.00010
Cl31 0.00101 -0.00181 -0.00610
Cl32 -0.07080 0.00762 -0.01120
Cl33 0.01118 -0.00737 0.01018
Cl34 -0.00171 -0.00071 -0.00122
Cl35 0.01595 -0.00528 -0.00246
Cl36 0.01424 -0.00039 0.00013
Mn1 -0.00017 -0.00009 0.00036
Mn2 0.00001 0.00032 0.00057
Mn3 0.00000 -0.00016 -0.00014
Mn4 0.00002 -0.00001 -0.00032
Ni1 0.00037 -0.00002 -0.00044
Ni2 0.00004 0.00018 0.00009
Ni3 0.00798 0.00296 -0.00444
Ni4 0.01204 -0.01144 0.00383
Cu1 -0.00001 0.00021 -0.00037
Cu2 -0.00029 -0.00079 -0.00107
Cu3 0.00087 0.00167 0.00027
Cu4 0.01313 0.00253 0.01580
Zn1 0.00020 -0.00009 -0.00002
Zn2 0.00013 0.00009 -0.00008
Zn3 -0.00011 0.00008 -0.00043
Zn4 -0.00065 -0.00046 -0.00079
Zn5 0.00017 -0.00028 0.00069
Zn6 -0.00054 -0.00044 -0.00071

Cl32 moved by -0.01500 0.00001 -0.00002; energy -124500.433121
Cl1 -0.00027 -0.00031 0.00015
Cl2 0.00012 0.00010 -0.00007
Cl3 0.00028 0.00011 0.00029
Cl4 -0.00013 -0.00007 0.00010
Cl5 -0.00003 -0.00008 0.00037
Cl6 -0.00006 -0.00001 -0.00023
Cl7 -0.00014 0.00015 -0.00009
Cl8 -0.00012 0.00014 -0.00009
Cl9 -0.00102 0.00077 -0.00176
Cl10 0.00003 0.00048 0.00018
Cl11 0.00009 0.00007 -0.00016
Cl12 0.00014 0.00008 -0.00001
Cl13 -0.00007 -0.00013 0.00003
Cl14 -0.00004 -0.00010 0.00011
Cl15 0.00016 -0.00004 0.00002
Cl16 -0.00012 0.00002 0.00026
Cl17 0.00001 -0.00007 0.00007
Cl18 -0.00005 -0.00005 0.00028
Cl19 0.00060 0.00107 0.00014
Cl20 0.00016 -0.00007 0.00003
Cl21 0.00007 -0.00014 -0.00024
Cl22 0.00050 -0.00841 0.00242
Cl23 0.00084 -0.00024 0.00040
Cl24 -0.00020 -0.00021 -0.00015
Cl25 -0.00032 -0.00101 0.00048
Cl26 0.00018 0.00030 0.00035
Cl27 0.00020 -0.00010 -0.00008
Cl28 0.00006 0.00007 -0.00012
Cl29 0.00036 -0.00023 -0.00002
Cl30 0.00222 -0.00413 0.00099
Cl31 -0.00092 0.00196 0.00663
Cl32 0.06956 -0.00855 0.01249
Cl33 -0.01167 0.00743 -0.01075
Cl34 0.00140 0.00003 0.00114
Cl35 -0.01560 0.00418 0.00205
Cl36 -0.01398 0.00053 -0.00078
Mn1 -0.00015 0.00006 0.00023
Mn2 0.00021 -0.00024 0.00031
Mn3 0.00008 0.00006 0.00026
Mn4 0.00003 0.00007 -0.00016
Ni1 0.00028 0.00021 -0.00042
Ni2 -0.00017 -0.00009 0.00013
Ni3 -0.00726 -0.00260 0.00368
Ni4 -0.01243 0.01176 -0.00309
Cu1 0.00004 0.00010 -0.00026
Cu2 -0.00013 0.00010 0.00006
Cu3 0.00012 -0.00115 0.00049
Cu4 -0.01286 -0.00188 -0.01643
Zn1 0.00019 -0.00008 0.00009
Zn2 0.00003 0.00010 -0.00010
Zn3 0.00005 0.00011 -0.00042
Zn4 0.00049 0.00025 0.00148
Zn5 -0.00022 -0.00015 0.00025
Zn6 -0.00050 -0.00013 -0.00057

Cl32 moved by 0.00289 0.01472 0.00005; energy -124500.432977
Cl1 -0.00027 -0.00021 0.00023
Cl2 0.00004 0.00079 0.00014
Cl3 0.00032 0.00036 0.00042
Cl4 -0.00013 -0.00004 0.00032
Cl5 -0.00004 -0.00008 0.00045
Cl6 -0.00001 0.00105 0.00006
Cl7 0.00004 0.00092 0.00037
Cl8 -0.00006 0.00006 -0.00004
Cl9 -0.00043 -0.00010 -0.00077
Cl10 -0.00008 0.00076 0.00029
Cl11 0.00000 0.00020 -0.00013
Cl12 0.00013 0.00004 0.00021
Cl13 -0.00007 -0.00018 0.00041
Cl14 -0.00010 -0.00019 0.00052
Cl15 0.00019 -0.00004 0.00032
Cl16 -0.00003 -0.00023 0.00022
Cl17 0.00005 -0.00013 0.00037
Cl18 0.00003 -0.00007 0.00043
Cl19 -0.00105 0.00092 0.00006
Cl20 0.00023 0.00014 0.00008
Cl21 0.00009 0.00136 0.00004
Cl22 0.00807 0.01600 -0.00860
Cl23 0.00069 0.00911 0.00512
Cl24 -0.00019 0.00022 -0.00027
Cl25 0.00082 0.00227 -0.00169
Cl26 0.00018 0.00067 0.00047
Cl27 -0.00021 -0.00020 0.00006
Cl28 -0.00005 0.00064 -0.00029
Cl29 0.00003 0.00129 0.00033
Cl30 -0.00051 0.01364 0.00725
Cl31 -0.00143 -0.00230 0.00044
Cl32 -0.00513 -0.09014 -0.00035
Cl33 -0.00276 -0.00653 -0.00727
Cl34 -0.00021 -0.00199 -0.00055
Cl35 0.00071 0.00049 0.00196
Cl36 0.00126 0.00073 0.00102
Mn1 -0.00020 -0.00147 0.00011
Mn2 -0.00018 -0.00051 0.00062
Mn3 0.00009 0.00025 -0.00023
Mn4 0.00008 0.00019 -0.00082
Ni1 0.00037 0.00011 -0.00053
Ni2 0.00003 0.00018 0.00030
Ni3 0.00545 0.01236 -0.00215
Ni4 -0.00950 0.03401 -0.00356
Cu1 -0.00001 -0.00062 -0.00058
Cu2 -0.00084 -0.00151 -0.00267
Cu3 0.00101 0.00024 -0.00092
Cu4 0.00461 0.01353 0.01196
Zn1 0.00011 -0.00034 0.00005
Zn2 0.00013 0.00012 -0.00073
Zn3 -0.00003 0.00017 -0.00087
Zn4 -0.00122 -0.00193 -0.00113
Zn5 0.00054 -0.00278 0.00022
Zn6 -0.00057 -0.00122 -0.00073

Cl32 moved by -0.00289 -0.01472 -0.00005; energy -124500.432988
Cl1 -0.00030 -0.00033 0.00006
Cl2 0.00011 -0.00054 -0.00043
Cl3 0.00032 -0.00005 0.00026
Cl4 -0.00016 -0.00005 -0.00009
Cl5 -0.00009 -0.00003 0.00033
Cl6 -0.00012 -0.00095 -0.00054
Cl7 -0.00024 -0.00024 -0.00036
Cl8 -0.00007 0.00005 -0.00006
Cl9 0.00039 0.00005 0.00039
Cl10 0.00002 0.00018 0.00006
Cl11 0.00012 -0.00020 -0.00025
Cl12 0.00010 0.00013 -0.00011
Cl13 -0.00012 0.00002 -0.00032
Cl14 -0.00003 -0.00004 -0.00016
Cl15 0.00016 -0.00002 -0.00033
Cl16 0.00000 0.00011 -0.00023
Cl17 -0.00002 0.00001 -0.00017
Cl18 -0.00003 0.00004 -0.00006
Cl19 0.00124 -0.00083 -0.00043
Cl20 0.00019 -0.00027 0.00019
Cl21 0.00001 -0.00104 -0.00027
Cl22 -0.00785 -0.01519 0.00825
Cl23 -0.00091 -0.00869 -0.00540
Cl24 -0.00017 -0.00057 -0.00009
Cl25 -0.00107 -0.00252 0.00155
Cl26 0.00013 -0.00020 0.00022
Cl27 0.00017 -0.00048 -0.00029
Cl28 0.00003 -0.00054 -0.00027
Cl29 0.00053 -0.00118 -0.00006
Cl30 0.00044 -0.01371 -0.00664
Cl31 0.00153 0.00247 0.00020
Cl32 0.00615 0.08763 0.00120
Cl33 0.00237 0.00642 0.00699
Cl34 -0.00014 0.00136 0.00045
Cl35 -0.00055 -0.00130 -0.00226
Cl36 -0.00085 -0.00088 -0.00178
Mn1 -0.00014 0.00145 0.00048
Mn2 0.00041 0.00058 0.00026
Mn3 -0.00001 -0.00035 0.00035
Mn4 -0.00004 -0.00013 0.00034
Ni1 0.00028 0.00008 -0.00032
Ni2 -0.00017 -0.00009 -0.00009
Ni3 -0.00601 -0.01239 0.00209
Ni4 0.00806 -0.03186 0.00401
Cu1 0.00004 0.00092 -0.00004
Cu2 0.00044 0.00081 0.00168
Cu3 -0.00002 0.00027 0.00166
Cu4 -0.00443 -0.01296 -0.01256
Zn1 0.00028 0.00017 0.00002
Zn2 0.00002 0.00007 0.00055
Zn3 -0.00003 0.00003 0.00002
Zn4 0.00105 0.00177 0.00181
Zn5 -0.00058 0.00236 0.00073
Zn6 -0.00047 0.00065 -0.00055

Cl32 moved by 0.00150 0.00339 0.01454; energy -124500.432940
Cl1 -0.00028 -0.00021 0.00051
Cl2 0.00004 0.00071 -0.00009
Cl3 0.00037 0.00029 0.00066
Cl4 -0.00011 0.00007 0.00054
Cl5 -0.00005 -0.00005 0.00069
Cl6 -0.00007 0.00065 0.00002
Cl7 -0.00001 0.00083 0.00040
Cl8 0.00004 -0.00006 0.00031
Cl9 0.00155 -0.00145 0.00220
Cl10 -0.00006 0.00064 0.00046
Cl11 0.00004 -0.00008 -0.00005
Cl12 0.00012 0.00012 0.00051
Cl13 -0.00008 0.00009 0.00056
Cl14 -0.00009 0.00001 0.00068
Cl15 0.00016 0.00017 0.00055
Cl16 -0.00039 -0.00001 0.00172
Cl17 -0.00002 0.00011 0.00072
Cl18 -0.00002 0.00006 0.00080
Cl19 -0.00051 0.00058 -0.00197
Cl20 0.00028 -0.00004 0.00044
Cl21 0.00028 0.00079 -0.00067
Cl22 -0.00049 -0.00326 -0.00156
Cl23 -0.00018 0.00934 0.00261
Cl24 -0.00017 0.00001 -0.00012
Cl25 -0.00039 -0.00104 0.00026
Cl26 0.00010 0.00050 0.00039
Cl27 -0.00010 -0.00004 0.00009
Cl28 -0.00006 0.00024 -0.00066
Cl29 0.00017 0.00075 0.00038
Cl30 -0.00206 0.01339 0.00285
Cl31 -0.00821 0.00049 0.01157
Cl32 -0.01572 -0.01746 -0.09028
Cl33 0.01118 -0.01207 0.00556
Cl34 0.00001 -0.00068 -0.00272
Cl35 0.00132 0.00088 -0.00123
Cl36 0.00047 0.00295 -0.00159
Mn1 -0.00044 -0.00033 0.00061
Mn2 0.00025 0.00044 0.00053
Mn3 0.00023 -0.00020 -0.00110
Mn4 -0.00010 -0.00036 -0.00149
Ni1 0.00032 0.00007 -0.00107
Ni2 0.00001 0.00054 -0.00063
Ni3 -0.00854 0.00075 0.01557
Ni4 0.00332 -0.00344 0.01051
Cu1 0.00004 -0.00040 -0.00057
Cu2 -0.00062 -0.00132 -0.00182
Cu3 0.00162 -0.00070 0.00075
Cu4 0.01706 0.01368 0.04510
Zn1 0.00024 -0.00014 -0.00050
Zn2 0.00004 -0.00030 -0.00123
Zn3 0.00003 -0.00009 -0.00137
Zn4 -0.00066 -0.00225 0.00190
Zn5 0.00074 -0.00246 0.00134
Zn6 -0.00061 -0.00072 -0.00111

Cl32 moved by -0.00150 -0.00339 -0.01454; energy -124500.432927
Cl1 -0.00029 -0.00033 -0.00021
Cl2 0.00011 -0.00044 -0.00020
Cl3 0.00027 0.00003 0.00003
Cl4 -0.00018 -0.00016 -0.00031
Cl5 -0.00008 -0.00007 0.00009
Cl6 -0.00005 -0.00054 -0.00050
Cl7 -0.00019 -0.00016 -0.00039
Cl8 -0.00016 0.00017 -0.00040
Cl9 -0.00153 0.00133 -0.00250
Cl10 0.00001 0.00030 -0.00010
Cl11 0.00007 0.00007 -0.00033
Cl12 0.00010 0.00005 -0.00040
Cl13 -0.00011 -0.00024 -0.00046
Cl14 -0.00003 -0.00024 -0.00032
Cl15 0.00019 -0.00023 -0.00055
Cl16 0.00034 -0.00009 -0.00165
Cl17 0.00005 -0.00022 -0.00051
Cl18 0.00002 -0.00008 -0.00042
Cl19 0.00072 -0.00047 0.00158
Cl20 0.00014 -0.00010 -0.00016
Cl21 -0.00018 -0.00047 0.00043
Cl22 0.00049 0.00356 0.00152
Cl23 -0.00006 -0.00895 -0.00301
Cl24 -0.00019 -0.00037 -0.00024
Cl25 0.00019 0.00086 -0.00048
Cl26 0.00022 -0.00003 0.00030
Cl27 0.00006 -0.00064 -0.00031
Cl28 0.00005 -0.00014 0.00010
Cl29 0.00039 -0.00063 -0.00011
Cl30 0.00204 -0.01337 -0.00201
Cl31 0.00854 -0.00034 -0.01134
Cl32 0.01743 0.01909 0.09342
Cl33 -0.01180 0.01218 -0.00600
Cl34 -0.00041 -0.00004 0.00262
Cl35 -0.00109 -0.00170 0.00096
Cl36 -0.00015 -0.00307 0.00078
Mn1 0.00010 0.00031 -0.00002
Mn2 -0.00002 -0.00036 0.00036
Mn3 -0.00014 0.00009 0.00121
Mn4 0.00013 0.00042 0.00100
Ni1 0.00033 0.00012 0.00021
Ni2 -0.00015 -0.00043 0.00083
Ni3 0.00780 -0.00086 -0.01545
Ni4 -0.00351 0.00300 -0.00955
Cu1 -0.00001 0.00070 -0.00007
Cu2 0.00020 0.00064 0.00081
Cu3 -0.00062 0.00120 -0.00004
Cu4 -0.01850 -0.01432 -0.04857
Zn1 0.00015 -0.00003 0.00055
Zn2 0.00011 0.00048 0.00104
Zn3 -0.00009 0.00028 0.00052
Zn4 0.00049 0.00207 -0.00118
Zn5 -0.00077 0.00202 -0.00038
Zn6 -0.00043 0.00015 -0.00018

Cl33 moved by 0.01500 -0.00001 0.00002; energy -124500.433121
Cl1 -0.00031 -0.00022 0.00017
Cl2 0.00005 -0.00012 -0.00025
Cl3 0.00040 0.00011 0.00043
Cl4 -0.00011 -0.00002 0.00002
Cl5 0.00019 -0.00001 -0.00071
Cl6 -0.00007 0.00012 -0.00024
Cl7 -0.00016 0.00004 -0.00007
Cl8 -0.00004 0.00005 -0.00005
Cl9 0.00007 -0.00008 -0.00010
Cl10 -0.00001 0.00042 0.00019
Cl11 0.00005 -0.00003 -0.00023
Cl12 0.00010 0.00008 0.00001
Cl13 -0.00006 -0.00009 -0.00010
Cl14 -0.00001 -0.00010 0.00002
Cl15 0.00016 -0.00004 -0.00004
Cl16 -0.00006 -0.00002 -0.00006
Cl17 0.00001 -0.00007 0.00006
Cl18 -0.00007 0.00004 0.00009
Cl19 -0.00086 0.00035 -0.00077
Cl20 0.00101 -0.00089 0.00126
Cl21 0.00000 0.00019 -0.00013
Cl22 0.01425 0.00038 0.00086
Cl23 -0.00063 0.00090 0.00051
Cl24 -0.00016 -0.00012 -0.00015
Cl25 -0.00013 -0.00010 -0.00013
Cl26 -0.00007 0.00036 0.00054
Cl27 -0.00008 -0.00032 -0.00006
Cl28 0.00002 0.00006 -0.00035
Cl29 0.00031 -0.00014 0.00002
Cl30 -0.00162 0.00165 0.00015
Cl31 0.01628 0.00472 0.00312
Cl32 0.01146 -0.00497 0.01166
Cl33 -0.06937 0.00466 -0.01427
Cl34 -0.00243 -0.00226 -0.00403
Cl35 0.00084 0.00575 -0.00177
Cl36 -0.00028 -0.00250 -0.00895
Mn1 -0.00031 0.00008 0.00031
Mn2 0.00016 0.00006 0.00058
Mn3 0.00004 -0.00012 0.00017
Mn4 0.00000 0.00007 -0.00009
Ni1 0.00022 -0.00012 -0.00058
Ni2 -0.00007 0.00006 0.00010
Ni3 0.00625 0.00152 -0.00402
Ni4 0.01235 0.00333 0.01270
Cu1 0.00003 0.00022 -0.00041
Cu2 -0.00037 0.00037 -0.00055
Cu3 0.00096 -0.00029 -0.00090
Cu4 0.01266 -0.01378 0.00652
Zn1 0.00031 -0.00011 -0.00009
Zn2 0.00005 0.00012 0.00006
Zn3 0.00006 0.00004 -0.00030
Zn4 -0.00071 0.00103 -0.00012
Zn5 0.00027 -0.00041 0.00058
Zn6 -0.00058 0.00015 -0.00061

Cl33 moved by -0.01500 0.00001 -0.00002; energy -124500.433121
Cl1 -0.00025 -0.00032 0.00012
Cl2 0.00010 0.00038 -0.00004
Cl3 0.00024 0.00021 0.00025
Cl4 -0.00018 -0.00007 0.00021
Cl5 -0.00032 -0.00010 0.00147
Cl6 -0.00006 -0.00001 -0.00025
Cl7 -0.00004 0.00065 0.00008
Cl8 -0.00009 0.00006 -0.00005
Cl9 -0.00011 0.00002 -0.00027
Cl10 -0.00004 0.00052 0.00016
Cl11 0.00007 0.00003 -0.00015
Cl12 0.00012 0.00009 0.00010
Cl13 -0.00012 -0.00007 0.00019
Cl14 -0.00012 -0.00013 0.00033
Cl15 0.00019 -0.00003 0.00004
Cl16 0.00003 -0.00009 0.00006
Cl17 0.00003 -0.00005 0.00014
Cl18 0.00007 -0.00007 0.00028
Cl19 0.00108 -0.00030 0.00039
Cl20 -0.00061 0.00078 -0.00102
Cl21 0.00009 0.00014 -0.00009
Cl22 -0.01418 0.00025 -0.00078
Cl23 0.00039 -0.00070 -0.00092
Cl24 -0.00021 -0.00024 -0.00022
Cl25 -0.00007 -0.00005 -0.00008
Cl26 0.00039 0.00011 0.00015
Cl27 0.00004 -0.00037 -0.00018
Cl28 -0.00003 0.00004 -0.00020
Cl29 0.00025 0.00025 0.00025
Cl30 0.00158 -0.00155 0.00070
Cl31 -0.01631 -0.00482 -0.00274
Cl32 -0.01139 0.00482 -0.01200
Cl33 0.07015 -0.00362 0.01217
Cl34 0.00211 0.00173 0.00410
Cl35 -0.00057 -0.00660 0.00147
Cl36 0.00066 0.00235 0.00816
Mn1 -0.00003 -0.00011 0.00027
Mn2 0.00007 0.00000 0.00031
Mn3 0.00004 0.00002 -0.00004
Mn4 0.00004 -0.00001 -0.00038
Ni1 0.00044 0.00031 -0.00027
Ni2 -0.00007 0.00003 0.00011
Ni3 -0.00878 -0.00216 0.00506
Ni4 -0.01245 -0.00337 -0.01134
Cu1 0.00000 0.00008 -0.00021
Cu2 -0.00002 -0.00108 -0.00043
Cu3 0.00000 0.00081 0.00164
Cu4 -0.01196 0.01402 -0.00639
Zn1 0.00007 -0.00005 0.00016
Zn2 0.00011 0.00008 -0.00024
Zn3 -0.00012 0.00016 -0.00054
Zn4 0.00053 -0.00121 0.00077
Zn5 -0.00032 -0.00002 0.00036
Zn6 -0.00045 -0.00074 -0.00067

Cl33 moved by 0.00289 0.01472 0.00005; energy -124500.433003
Cl1 -0.00026 -0.00026 0.00013
Cl2 -0.00012 0.00052 0.00047
Cl3 0.00022 0.00043 0.00025
Cl4 -0.00008 -0.00017 0.00017
Cl5 0.00000 -0.00024 -0.00014
Cl6 -0.00011 0.00046 -0.00009
Cl7 0.00004 0.00135 0.00039
Cl8 -0.00008 0.00014 -0.00003
Cl9 -0.00007 0.00005 -0.00030
Cl10 -0.00004 0.00089 0.00028
Cl11 0.00003 0.00024 -0.00012
Cl12 0.00013 0.00008 0.00015
Cl13 -0.00007 -0.00019 0.00037
Cl14 -0.00010 -0.00030 0.00049
Cl15 0.00020 -0.00011 0.00026
Cl16 0.00001 -0.00015 0.00009
Cl17 0.00004 -0.00012 0.00032
Cl18 0.00001 -0.00023 0.00037
Cl19 -0.00048 0.00986 0.00662
Cl20 -0.00051 0.00064 -0.00103
Cl21 0.00005 0.00100 0.00019
Cl22 0.00451 0.00140 0.00288
Cl23 0.00061 -0.00028 0.00123
Cl24 -0.00009 0.00096 -0.00052
Cl25 -0.00015 0.00021 -0.00020
Cl26 0.00022 0.00089 0.00047
Cl27 0.00001 0.00017 0.00006
Cl28 -0.00009 0.00131 -0.00003
Cl29 0.00012 0.00099 0.00020
Cl30 -0.00046 -0.00228 0.00087
Cl31 0.00416 0.00244 0.00258
Cl32 -0.00504 -0.00594 -0.00836
Cl33 -0.01024 -0.08463 -0.00358
Cl34 0.00082 0.01148 0.00982
Cl35 0.00821 0.00995 -0.00636
Cl36 -0.00221 -0.00313 0.00050
Mn1 -0.00017 -0.00109 -0.00008
Mn2 0.00003 -0.00057 0.00045
Mn3 0.00008 0.00010 -0.00012
Mn4 0.00007 0.00016 -0.00070
Ni1 0.00030 0.00044 -0.00021
Ni2 -0.00012 -0.00003 0.00016
Ni3 0.00709 0.01371 -0.00376
Ni4 0.00440 0.01160 0.00841
Cu1 0.00008 -0.00115 -0.00056
Cu2 0.00043 -0.00275 -0.00026
Cu3 -0.00052 -0.00098 -0.00058
Cu4 -0.01044 0.03718 -0.00630
Zn1 0.00007 -0.00055 0.00052
Zn2 0.00014 0.00028 -0.00063
Zn3 0.00011 0.00050 -0.00061
Zn4 0.00064 -0.00070 -0.00188
Zn5 -0.00081 -0.00190 -0.00167
Zn6 -0.00061 -0.00165 -0.00062

Cl33 moved by -0.00289 -0.01472 -0.00005; energy -124500.432994
Cl1 -0.00030 -0.00028 0.00016
Cl2 0.00027 -0.00026 -0.00075
Cl3 0.00042 -0.00011 0.00043
Cl4 -0.00021 0.00008 0.00006
Cl5 -0.00014 0.00012 0.00092
Cl6 -0.00001 -0.00035 -0.00040
Cl7 -0.00024 -0.00066 -0.00039
Cl8 -0.00004 -0.00003 -0.00007
Cl9 0.00003 -0.00011 -0.00008
Cl10 -0.00002 0.00006 0.00008
Cl11 0.00008 -0.00024 -0.00027
Cl12 0.00009 0.00009 -0.00005
Cl13 -0.00012 0.00003 -0.00027
Cl14 -0.00003 0.00006 -0.00014
Cl15 0.00015 0.00004 -0.00026
Cl16 -0.00004 0.00004 -0.00009
Cl17 0.00000 0.00001 -0.00012
Cl18 -0.00001 0.00020 0.00000
Cl19 0.00068 -0.00950 -0.00679
Cl20 0.00093 -0.00078 0.00129
Cl21 0.00004 -0.00067 -0.00041
Cl22 -0.00434 -0.00100 -0.00292
Cl23 -0.00082 0.00046 -0.00164
Cl24 -0.00027 -0.00128 0.00014
Cl25 -0.00006 -0.00036 -0.00002
Cl26 0.00010 -0.00042 0.00022
Cl27 -0.00004 -0.00084 -0.00029
Cl28 0.00008 -0.00120 -0.00052
Cl29 0.00044 -0.00087 0.00006
Cl30 0.00051 0.00238 -0.00002
Cl31 -0.00419 -0.00230 -0.00207
Cl32 0.00503 0.00604 0.00778
Cl33 0.00863 0.08721 0.00198
Cl34 -0.00110 -0.01237 -0.01003
Cl35 -0.00817 -0.01106 0.00626
Cl36 0.00255 0.00295 -0.00139
Mn1 -0.00016 0.00105 0.00066
Mn2 0.00020 0.00064 0.00043
Mn3 0.00000 -0.00020 0.00025
Mn4 -0.00003 -0.00010 0.00023
Ni1 0.00035 -0.00025 -0.00063
Ni2 -0.00002 0.00012 0.00005
Ni3 -0.00836 -0.01394 0.00412
Ni4 -0.00435 -0.01162 -0.00697
Cu1 -0.00005 0.00143 -0.00006
Cu2 -0.00083 0.00204 -0.00073
Cu3 0.00147 0.00146 0.00133
Cu4 0.01224 -0.03881 0.00670
Zn1 0.00032 0.00038 -0.00044
Zn2 0.00002 -0.00008 0.00045
Zn3 -0.00018 -0.00030 -0.00023
Zn4 -0.00081 0.00054 0.00253
Zn5 0.00075 0.00147 0.00257
Zn6 -0.00044 0.00106 -0.00066

Cl33 moved by 0.00150 0.00339 0.01454; energy -124500.432916
Cl1 -0.00024 -0.00026 0.00044
Cl2 0.00009 0.00082 0.00024
Cl3 0.00041 0.00013 0.00062
Cl4 -0.00022 0.00012 0.00066
Cl5 -0.00106 -0.00033 0.00287
Cl6 -0.00006 0.00041 -0.00001
Cl7 0.00000 0.00085 0.00035
Cl8 -0.00006 0.00005 0.00018
Cl9 -0.00002 -0.00014 0.00008
Cl10 -0.00008 0.00053 0.00031
Cl11 0.00003 0.00008 0.00003
Cl12 0.00012 0.00010 0.00039
Cl13 -0.00009 -0.00001 0.00065
Cl14 -0.00009 0.00004 0.00063
Cl15 0.00018 0.00011 0.00045
Cl16 0.00003 -0.00013 0.00033
Cl17 0.00004 0.00002 0.00049
Cl18 -0.00006 0.00009 0.00042
Cl19 -0.00106 0.00739 0.00237
Cl20 0.00110 -0.00105 0.00120
Cl21 0.00006 0.00067 -0.00016
Cl22 0.00287 0.00165 -0.00118
Cl23 0.00075 0.00141 -0.00005
Cl24 -0.00014 -0.00024 -0.00020
Cl25 -0.00013 0.00000 -0.00008
Cl26 0.00027 0.00040 0.00011
Cl27 -0.00007 -0.00010 -0.00004
Cl28 -0.00004 0.00059 -0.00015
Cl29 0.00013 0.00044 -0.00002
Cl30 -0.00023 -0.00027 -0.00130
Cl31 0.00420 0.00375 -0.00006
Cl32 0.00969 -0.01077 0.00542
Cl33 -0.01963 -0.02025 -0.09389
Cl34 -0.00111 0.00981 0.00369
Cl35 -0.00081 -0.00321 -0.00104
Cl36 -0.00851 0.00137 0.01625
Mn1 -0.00008 -0.00072 0.00008
Mn2 0.00004 -0.00008 0.00015
Mn3 0.00005 0.00004 -0.00074
Mn4 0.00008 -0.00013 -0.00113
Ni1 0.00073 0.00009 -0.00097
Ni2 0.00002 0.00017 -0.00028
Ni3 -0.00706 0.00085 0.01373
Ni4 0.01443 0.01420 0.03980
Cu1 -0.00008 -0.00015 -0.00021
Cu2 0.00042 -0.00210 0.00020
Cu3 0.00046 -0.00098 0.00140
Cu4 0.00485 -0.00104 0.01110
Zn1 0.00012 0.00032 -0.00040
Zn2 0.00006 -0.00026 -0.00109
Zn3 -0.00020 -0.00023 -0.00146
Zn4 0.00080 -0.00211 0.00079
Zn5 -0.00037 -0.00162 -0.00027
Zn6 -0.00054 -0.00033 -0.00068

Cl33 moved by -0.00150 -0.00339 -0.01454; energy -124500.432941
Cl1 -0.00033 -0.00028 -0.00015
Cl2 0.00006 -0.00056 -0.00053
Cl3 0.00023 0.00019 0.00006
Cl4 -0.00007 -0.00022 -0.00044
Cl5 0.00098 0.00023 -0.00220
Cl6 -0.00007 -0.00030 -0.00047
Cl7 -0.00020 -0.00017 -0.00034
Cl8 -0.00006 0.00006 -0.00029
Cl9 -0.00002 0.00008 -0.00045
Cl10 0.00003 0.00041 0.00005
Cl11 0.00008 -0.00008 -0.00041
Cl12 0.00010 0.00007 -0.00029
Cl13 -0.00009 -0.00015 -0.00056
Cl14 -0.00003 -0.00027 -0.00028
Cl15 0.00017 -0.00018 -0.00046
Cl16 -0.00006 0.00001 -0.00034
Cl17 -0.00001 -0.00013 -0.00030
Cl18 0.00006 -0.00012 -0.00005
Cl19 0.00125 -0.00718 -0.00271
Cl20 -0.00071 0.00095 -0.00095
Cl21 0.00003 -0.00036 -0.00006
Cl22 -0.00284 -0.00128 0.00106
Cl23 -0.00094 -0.00120 -0.00041
Cl24 -0.00022 -0.00011 -0.00017
Cl25 -0.00008 -0.00016 -0.00014
Cl26 0.00005 0.00006 0.00057
Cl27 0.00003 -0.00058 -0.00019
Cl28 0.00002 -0.00049 -0.00040
Cl29 0.00044 -0.00033 0.00028
Cl30 0.00022 0.00041 0.00217
Cl31 -0.00410 -0.00361 0.00064
Cl32 -0.00950 0.01061 -0.00588
Cl33 0.01789 0.01880 0.09021
Cl34 0.00085 -0.01062 -0.00367
Cl35 0.00103 0.00243 0.00072
Cl36 0.00857 -0.00148 -0.01650
Mn1 -0.00025 0.00069 0.00052
Mn2 0.00018 0.00015 0.00074
Mn3 0.00003 -0.00014 0.00087
Mn4 -0.00004 0.00020 0.00066
Ni1 -0.00009 0.00010 0.00013
Ni2 -0.00015 -0.00008 0.00050
Ni3 0.00596 -0.00104 -0.01357
Ni4 -0.01309 -0.01305 -0.03592
Cu1 0.00011 0.00044 -0.00041
Cu2 -0.00083 0.00141 -0.00121
Cu3 0.00050 0.00150 -0.00067
Cu4 -0.00446 0.00210 -0.01131
Zn1 0.00027 -0.00050 0.00048
Zn2 0.00010 0.00046 0.00092
Zn3 0.00015 0.00044 0.00063
Zn4 -0.00098 0.00195 -0.00010
Zn5 0.00032 0.00121 0.00121
Zn6 -0.00050 -0.00026 -0.00059

Cl34 moved by 0.01500 -0.00001 0.00002; energy -124500.433209
Cl1 -0.00024 -0.00034 0.00014
Cl2 0.00007 0.00016 -0.00012
Cl3 0.00025 -0.00002 0.00033
Cl4 -0.00015 -0.00016 0.00020
Cl5 0.00000 0.00003 0.00040
Cl6 -0.00006 0.00008 -0.00019
Cl7 -0.00203 0.00020 -0.00223
Cl8 -0.00007 0.00007 -0.00004
Cl9 0.00003 -0.00004 -0.00026
Cl10 -0.00007 0.00048 0.00008
Cl11 0.00005 0.00000 -0.00018
Cl12 0.00012 0.00013 0.00000
Cl13 -0.00012 -0.00002 0.00013
Cl14 -0.00007 -0.00022 -0.00055
Cl15 0.00021 -0.00001 0.00006
Cl16 -0.00001 -0.00004 0.00004
Cl17 -0.00005 0.00005 0.00006
Cl18 0.00066 -0.00061 0.00096
Cl19 0.00009 0.00018 -0.00011
Cl20 0.00020 -0.00018 -0.00006
Cl21 0.00002 0.00019 -0.00009
Cl22 -0.00002 0.00021 -0.00004
Cl23 -0.00009 0.00025 -0.00014
Cl24 -0.00043 -0.00006 -0.00007
Cl25 -0.00014 -0.00006 -0.00009
Cl26 0.00185 0.00627 -0.00151
Cl27 0.01479 0.00101 0.00138
Cl28 0.00002 0.00008 -0.00025
Cl29 -0.00115 0.00002 -0.00013
Cl30 0.00683 -0.00693 0.01313
Cl31 0.01714 -0.00084 0.00065
Cl32 -0.00149 0.00031 0.00012
Cl33 -0.00245 0.00133 -0.00132
Cl34 -0.05773 0.01218 -0.02624
Cl35 0.00179 -0.00167 -0.00644
Cl36 0.00007 -0.00017 -0.00028
Mn1 -0.00020 -0.00002 0.00020
Mn2 0.00016 -0.00003 0.00048
Mn3 0.00007 -0.00009 0.00008
Mn4 -0.00005 -0.00013 -0.00040
Ni1 0.00048 0.00037 -0.00034
Ni2 -0.00012 0.00005 0.00011
Ni3 -0.00034 0.00094 -0.00056
Ni4 0.00004 -0.00051 0.00020
Cu1 0.00021 -0.00004 -0.00141
Cu2 0.01136 -0.01728 0.00612
Cu3 -0.00181 0.00051 -0.00021
Cu4 0.01279 0.00417 0.01906
Zn1 0.00005 0.00016 0.00005
Zn2 0.00028 0.00002 -0.00029
Zn3 -0.00016 0.00031 -0.00071
Zn4 -0.00017 -0.00014 0.00024
Zn5 0.00004 -0.00035 0.00043
Zn6 -0.00044 0.00020 -0.00041

Cl34 moved by -0.01500 0.00001 -0.00002; energy -124500.433211
Cl1 -0.00032 -0.00021 0.00015
Cl2 0.00009 0.00011 -0.00016
Cl3 0.00039 0.00034 0.00035
Cl4 -0.00014 0.00007 0.00003
Cl5 -0.00013 -0.00015 0.00038
Cl6 -0.00007 0.00003 -0.00029
Cl7 0.00185 0.00055 0.00227
Cl8 -0.00006 0.00005 -0.00006
Cl9 -0.00006 -0.00004 -0.00010
Cl10 -0.00001 0.00043 0.00023
Cl11 0.00006 -0.00001 -0.00018
Cl12 0.00009 0.00005 0.00011
Cl13 -0.00006 -0.00013 -0.00003
Cl14 -0.00006 -0.00002 0.00091
Cl15 0.00014 -0.00005 -0.00006
Cl16 -0.00001 -0.00007 -0.00005
Cl17 0.00009 -0.00017 0.00014
Cl18 -0.00068 0.00060 -0.00063
Cl19 0.00010 -0.00007 -0.00024
Cl20 0.00023 0.00004 0.00034
Cl21 0.00007 0.00014 -0.00014
Cl22 0.00005 0.00022 -0.00005
Cl23 -0.00011 -0.00004 -0.00029
Cl24 0.00003 -0.00024 -0.00028
Cl25 -0.00006 -0.00011 -0.00013
Cl26 -0.00151 -0.00582 0.00228
Cl27 -0.01488 -0.00203 -0.00179
Cl28 -0.00004 0.00002 -0.00031
Cl29 0.00169 0.00007 0.00041
Cl30 -0.00697 0.00719 -0.01216
Cl31 -0.01696 0.00126 0.00002
Cl32 0.00159 -0.00025 -0.00054
Cl33 0.00207 -0.00150 0.00091
Cl34 0.05807 -0.01237 0.02520
Cl35 -0.00155 0.00082 0.00624
Cl36 0.00025 0.00002 -0.00047
Mn1 -0.00013 -0.00001 0.00040
Mn2 0.00006 0.00010 0.00040
Mn3 0.00001 -0.00001 0.00004
Mn4 0.00009 0.00019 -0.00008
Ni1 0.00018 -0.00019 -0.00052
Ni2 -0.00001 0.00004 0.00010
Ni3 -0.00060 -0.00111 0.00070
Ni4 -0.00027 0.00024 0.00066
Cu1 -0.00015 0.00037 0.00075
Cu2 -0.01188 0.01620 -0.00705
Cu3 0.00245 -0.00013 0.00123
Cu4 -0.01249 -0.00326 -0.01867
Zn1 0.00032 -0.00032 0.00000
Zn2 -0.00011 0.00018 0.00011
Zn3 0.00009 -0.00012 -0.00014
Zn4 0.00000 -0.00005 0.00044
Zn5 -0.00008 -0.00009 0.00050
Zn6 -0.00058 -0.00077 -0.00089

Cl34 moved by 0.00289 0.01472 0.00005; energy -124500.432968
Cl1 -0.00033 0.00004 0.00013
Cl2 0.00005 0.00036 -0.00005
Cl3 0.00041 0.00123 0.00056
Cl4 -0.00022 0.00004 0.00006
Cl5 0.00040 0.00167 -0.00049
Cl6 -0.00006 0.00018 -0.00019
Cl7 0.00205 0.01282 0.01072
Cl8 -0.00004 0.00006 0.00012
Cl9 0.00001 -0.00011 0.00010
Cl10 -0.00007 0.00101 0.00036
Cl11 0.00005 0.00004 -0.00011
Cl12 0.00011 0.00003 0.00038
Cl13 -0.00004 -0.00015 0.00024
Cl14 -0.00019 -0.00050 0.00009
Cl15 0.00022 -0.00010 0.00001
Cl16 -0.00001 -0.00011 0.00023
Cl17 0.00008 -0.00032 0.00033
Cl18 -0.00050 0.00022 -0.00057
Cl19 0.00001 0.00098 0.00007
Cl20 0.00021 0.00048 0.00017
Cl21 0.00004 0.00042 -0.00012
Cl22 0.00003 0.00069 0.00012
Cl23 -0.00004 0.00051 0.00004
Cl24 -0.00010 0.00063 -0.00016
Cl25 -0.00008 -0.00009 -0.00010
Cl26 0.00643 0.00785 -0.00411
Cl27 0.00087 0.00140 0.00171
Cl28 0.00000 0.00016 -0.00032
Cl29 0.00024 -0.00148 0.00038
Cl30 -0.00555 -0.00690 -0.01227
Cl31 0.00609 0.00123 0.00258
Cl32 -0.00058 -0.00151 -0.00004
Cl33 -0.00262 0.01265 0.00739
Cl34 -0.00013 -0.09098 -0.00922
Cl35 -0.00110 -0.00214 -0.00064
Cl36 -0.00005 0.00016 0.00011
Mn1 -0.00020 -0.00022 0.00028
Mn2 0.00010 0.00005 0.00030
Mn3 0.00010 0.00002 -0.00046
Mn4 0.00010 0.00035 -0.00061
Ni1 0.00012 -0.00056 -0.00024
Ni2 -0.00005 0.00007 -0.00025
Ni3 0.00061 0.00002 -0.00164
Ni4 -0.00100 -0.00121 -0.00144
Cu1 -0.00098 -0.00085 -0.00086
Cu2 -0.01430 0.04584 -0.00743
Cu3 0.00263 0.00464 -0.00025
Cu4 0.00710 0.01715 0.01528
Zn1 0.00020 -0.00165 -0.00012
Zn2 0.00018 0.00055 0.00000
Zn3 -0.00008 0.00009 0.00006
Zn4 -0.00011 -0.00097 0.00003
Zn5 -0.00007 -0.00080 0.00038
Zn6 0.00006 -0.00298 -0.00058

Cl34 moved by -0.00289 -0.01472 -0.00005; energy -124500.432964
Cl1 -0.00023 -0.00059 0.00015
Cl2 0.00011 -0.00009 -0.00024
Cl3 0.00024 -0.00090 0.00012
Cl4 -0.00007 -0.00013 0.00017
Cl5 -0.00051 -0.00171 0.00122
Cl6 -0.00007 -0.00007 -0.00029
Cl7 -0.00227 -0.01242 -0.01098
Cl8 -0.00008 0.00005 -0.00022
Cl9 -0.00005 0.00004 -0.00046
Cl10 0.00000 -0.00009 -0.00005
Cl11 0.00006 -0.00005 -0.00026
Cl12 0.00011 0.00015 -0.00027
Cl13 -0.00015 0.00000 -0.00014
Cl14 0.00006 0.00027 0.00029
Cl15 0.00013 0.00004 -0.00002
Cl16 -0.00002 0.00000 -0.00024
Cl17 -0.00004 0.00020 -0.00013
Cl18 0.00050 -0.00026 0.00094
Cl19 0.00018 -0.00086 -0.00042
Cl20 0.00021 -0.00062 0.00011
Cl21 0.00005 -0.00010 -0.00010
Cl22 0.00000 -0.00027 -0.00022
Cl23 -0.00016 -0.00030 -0.00046
Cl24 -0.00030 -0.00093 -0.00020
Cl25 -0.00012 -0.00008 -0.00012
Cl26 -0.00621 -0.00751 0.00495
Cl27 -0.00104 -0.00215 -0.00198
Cl28 -0.00002 -0.00006 -0.00024
Cl29 0.00039 0.00151 -0.00011
Cl30 0.00549 0.00725 0.01309
Cl31 -0.00580 -0.00115 -0.00203
Cl32 0.00072 0.00154 -0.00037
Cl33 0.00215 -0.01246 -0.00753
Cl34 -0.00172 0.09368 0.00774
Cl35 0.00137 0.00128 0.00028
Cl36 0.00036 -0.00031 -0.00085
Mn1 -0.00013 0.00018 0.00031
Mn2 0.00012 0.00002 0.00059
Mn3 -0.00002 -0.00012 0.00058
Mn4 -0.00006 -0.00028 0.00013
Ni1 0.00052 0.00075 -0.00062
Ni2 -0.00009 0.00002 0.00046
Ni3 -0.00155 -0.00015 0.00180
Ni4 0.00075 0.00095 0.00228
Cu1 0.00101 0.00113 0.00022
Cu2 0.01541 -0.04995 0.00707
Cu3 -0.00178 -0.00406 0.00109
Cu4 -0.00652 -0.01616 -0.01467
Zn1 0.00019 0.00147 0.00017
Zn2 -0.00002 -0.00035 -0.00019
Zn3 0.00002 0.00010 -0.00091
Zn4 -0.00006 0.00078 0.00064
Zn5 0.00003 0.00036 0.00055
Zn6 -0.00107 0.00239 -0.00070

Cl34 moved by 0.00150 0.00339 0.01454; energy -124500.432832
Cl1 -0.00028 -0.00030 0.00022
Cl2 0.00004 0.00025 0.00014
Cl3 0.00031 0.00065 0.00054
Cl4 -0.00008 -0.00026 0.00034
Cl5 -0.00009 -0.00043 0.00042
Cl6 -0.00002 0.00012 0.00005
Cl7 -0.00041 0.01136 0.00409
Cl8 -0.00005 0.00016 0.00028
Cl9 -0.00002 0.00001 0.00033
Cl10 -0.00011 0.00078 0.00022
Cl11 0.00004 0.00005 0.00011
Cl12 0.00010 0.00028 0.00047
Cl13 -0.00017 0.00013 0.00074
Cl14 -0.00130 -0.00035 0.00413
Cl15 0.00027 -0.00004 0.00034
Cl16 -0.00001 0.00008 0.00039
Cl17 -0.00002 0.00007 0.00039
Cl18 0.00078 -0.00092 0.00110
Cl19 0.00004 0.00064 0.00012
Cl20 0.00018 0.00000 -0.00021
Cl21 0.00005 0.00026 0.00000
Cl22 -0.00005 0.00054 0.00002
Cl23 -0.00006 0.00045 0.00010
Cl24 0.00000 0.00015 -0.00051
Cl25 -0.00006 -0.00005 0.00012
Cl26 -0.00012 -0.00173 -0.00019
Cl27 0.00088 0.00252 -0.00062
Cl28 0.00004 0.00002 -0.00001
Cl29 -0.00002 0.00002 -0.00187
Cl30 0.01138 -0.01746 0.01120
Cl31 0.00398 0.00192 -0.00070
Cl32 -0.00126 -0.00053 -0.00261
Cl33 -0.00484 0.01357 0.00310
Cl34 -0.02898 -0.02509 -0.10375
Cl35 -0.00660 -0.00064 0.00826
Cl36 0.00003 0.00022 -0.00003
Mn1 -0.00010 -0.00004 -0.00022
Mn2 0.00009 0.00002 -0.00025
Mn3 0.00003 -0.00043 -0.00082
Mn4 -0.00023 -0.00040 -0.00137
Ni1 0.00046 0.00042 -0.00019
Ni2 -0.00002 -0.00011 -0.00057
Ni3 0.00113 -0.00059 0.00016
Ni4 -0.00067 -0.00105 -0.00084
Cu1 -0.00034 -0.00114 0.00074
Cu2 0.00425 -0.00331 0.01163
Cu3 -0.00402 0.00056 0.00546
Cu4 0.02553 0.02214 0.06099
Zn1 -0.00007 -0.00035 0.00030
Zn2 0.00059 0.00022 -0.00095
Zn3 -0.00012 0.00077 -0.00097
Zn4 -0.00003 -0.00068 -0.00004
Zn5 -0.00009 -0.00044 0.00001
Zn6 0.00007 -0.00205 0.00020

Cl34 moved by -0.00150 -0.00339 -0.01454; energy -124500.432862
Cl1 -0.00028 -0.00025 0.00007
Cl2 0.00011 0.00002 -0.00043
Cl3 0.00033 -0.00033 0.00015
Cl4 -0.00021 0.00018 -0.00011
Cl5 -0.00004 0.00032 0.00036
Cl6 -0.00011 -0.00001 -0.00053
Cl7 0.00023 -0.01090 -0.00411
Cl8 -0.00008 -0.00005 -0.00038
Cl9 -0.00001 -0.00009 -0.00070
Cl10 0.00004 0.00015 0.00010
Cl11 0.00007 -0.00006 -0.00048
Cl12 0.00011 -0.00011 -0.00037
Cl13 -0.00001 -0.00028 -0.00065
Cl14 0.00124 0.00013 -0.00395
Cl15 0.00008 -0.00002 -0.00035
Cl16 -0.00001 -0.00020 -0.00041
Cl17 0.00006 -0.00019 -0.00019
Cl18 -0.00080 0.00091 -0.00076
Cl19 0.00015 -0.00053 -0.00047
Cl20 0.00024 -0.00013 0.00049
Cl21 0.00004 0.00007 -0.00023
Cl22 0.00008 -0.00012 -0.00011
Cl23 -0.00014 -0.00024 -0.00053
Cl24 -0.00040 -0.00046 0.00016
Cl25 -0.00013 -0.00012 -0.00035
Cl26 0.00047 0.00230 0.00089
Cl27 -0.00096 -0.00326 0.00044
Cl28 -0.00006 0.00009 -0.00055
Cl29 0.00059 0.00007 0.00215
Cl30 -0.01122 0.01745 -0.01015
Cl31 -0.00384 -0.00184 0.00119
Cl32 0.00143 0.00063 0.00220
Cl33 0.00432 -0.01341 -0.00346
Cl34 0.02671 0.02249 0.09895
Cl35 0.00675 -0.00022 -0.00838
Cl36 0.00028 -0.00038 -0.00073
Mn1 -0.00023 0.00000 0.00082
Mn2 0.00013 0.00005 0.00115
Mn3 0.00005 0.00034 0.00095
Mn4 0.00028 0.00047 0.00090
Ni1 0.00019 -0.00024 -0.00068
Ni2 -0.00012 0.00021 0.00079
Ni3 -0.00208 0.00047 0.00003
Ni4 0.00044 0.00077 0.00170
Cu1 0.00039 0.00144 -0.00141
Cu2 -0.00479 0.00288 -0.01283
Cu3 0.00492 -0.00010 -0.00477
Cu4 -0.02308 -0.01949 -0.05628
Zn1 0.00045 0.00018 -0.00025
Zn2 -0.00044 -0.00003 0.00078
Zn3 0.00006 -0.00059 0.00013
Zn4 -0.00014 0.00049 0.00073
Zn5 0.00005 0.00000 0.00093
Zn6 -0.00111 0.00149 -0.00150

Cl35 moved by 0.01500 -0.00001 0.00002; energy -124500.433196
Cl1 -0.00025 -0.00026 0.00022
Cl2 0.00006 0.00015 -0.00015
Cl3 0.00029 0.00015 0.00037
Cl4 -0.00014 -0.00001 0.00014
Cl5 -0.00001 -0.00006 0.00048
Cl6 -0.00006 -0.00003 -0.00027
Cl7 -0.00028 0.00011 -0.00001
Cl8 -0.00006 0.00007 0.00003
Cl9 0.00004 -0.00015 -0.00046
Cl10 0.00002 0.00063 0.00026
Cl11 0.00009 -0.00009 -0.00011
Cl12 0.00010 0.00013 0.00014
Cl13 -0.00008 -0.00004 0.00006
Cl14 0.00000 -0.00007 0.00008
Cl15 0.00016 0.00000 0.00005
Cl16 -0.00005 0.00001 0.00003
Cl17 0.00000 -0.00004 0.00022
Cl18 -0.00004 0.00001 0.00027
Cl19 0.00010 0.00014 -0.00013
Cl20 0.00020 -0.00005 0.00012
Cl21 0.00001 0.00010 -0.00029
Cl22 -0.00060 -0.00098 -0.00026
Cl23 -0.00013 0.00012 -0.00030
Cl24 -0.00025 -0.00001 -0.00007
Cl25 0.00079 -0.00069 0.00114
Cl26 -0.00187 0.00299 -0.00032
Cl27 -0.00142 -0.00017 -0.00028
Cl28 0.00003 0.00071 -0.00061
Cl29 0.00024 0.00005 0.00008
Cl30 0.01690 -0.00290 -0.00087
Cl31 0.00721 -0.00681 0.01097
Cl32 0.01576 -0.00229 -0.00002
Cl33 0.00045 0.00819 -0.00312
Cl34 0.00150 -0.00189 -0.00673
Cl35 -0.05992 0.01301 -0.02032
Cl36 -0.00065 0.00069 -0.00081
Mn1 -0.00012 0.00026 0.00040
Mn2 0.00013 0.00027 0.00023
Mn3 -0.00001 -0.00015 -0.00014
Mn4 0.00008 -0.00002 -0.00028
Ni1 0.00030 0.00012 -0.00054
Ni2 0.00002 -0.00007 -0.00011
Ni3 0.01133 -0.01433 0.00458
Ni4 -0.00054 0.00006 -0.00043
Cu1 0.00010 -0.00033 -0.00062
Cu2 -0.00002 0.00075 -0.00081
Cu3 0.01298 0.00276 0.01813
Cu4 -0.00206 0.00062 0.00025
Zn1 0.00021 -0.00019 -0.00004
Zn2 -0.00003 0.00005 -0.00018
Zn3 0.00004 -0.00002 -0.00049
Zn4 0.00014 -0.00012 0.00067
Zn5 -0.00009 -0.00015 0.00055
Zn6 -0.00058 -0.00023 -0.00072

Cl35 moved by -0.01500 0.00001 -0.00002; energy -124500.433196
Cl1 -0.00031 -0.00029 0.00008
Cl2 0.00009 0.00011 -0.00014
Cl3 0.00035 0.00017 0.00031
Cl4 -0.00015 -0.00008 0.00009
Cl5 -0.00012 -0.00005 0.00029
Cl6 -0.00006 0.00013 -0.00021
Cl7 0.00009 0.00057 0.00002
Cl8 -0.00006 0.00005 -0.00013
Cl9 -0.00007 0.00009 0.00009
Cl10 -0.00007 0.00031 0.00010
Cl11 0.00003 0.00009 -0.00027
Cl12 0.00012 0.00004 -0.00003
Cl13 -0.00011 -0.00011 0.00004
Cl14 -0.00012 -0.00016 0.00027
Cl15 0.00020 -0.00006 -0.00005
Cl16 0.00002 -0.00012 -0.00003
Cl17 0.00003 -0.00007 -0.00002
Cl18 0.00004 -0.00004 0.00010
Cl19 0.00011 -0.00002 -0.00024
Cl20 0.00022 -0.00008 0.00015
Cl21 0.00008 0.00022 0.00006
Cl22 0.00066 0.00140 0.00017
Cl23 -0.00009 0.00008 -0.00013
Cl24 -0.00011 -0.00035 -0.00030
Cl25 -0.00097 0.00052 -0.00131
Cl26 0.00217 -0.00242 0.00104
Cl27 0.00138 -0.00054 -0.00001
Cl28 -0.00004 -0.00060 0.00005
Cl29 0.00033 0.00005 0.00019
Cl30 -0.01682 0.00282 0.00154
Cl31 -0.00700 0.00700 -0.01057
Cl32 -0.01579 0.00261 -0.00039
Cl33 -0.00095 -0.00819 0.00274
Cl34 -0.00184 0.00125 0.00665
Cl35 0.05954 -0.01448 0.02112
Cl36 0.00093 -0.00087 0.00001
Mn1 -0.00022 -0.00028 0.00019
Mn2 0.00011 -0.00020 0.00066
Mn3 0.00009 0.00005 0.00026
Mn4 -0.00004 0.00008 -0.00019
Ni1 0.00035 0.00007 -0.00031
Ni2 -0.00017 0.00016 0.00032
Ni3 -0.01222 0.01460 -0.00452
Ni4 0.00029 -0.00034 0.00129
Cu1 -0.00008 0.00064 -0.00001
Cu2 -0.00038 -0.00145 -0.00017
Cu3 -0.01196 -0.00235 -0.01783
Cu4 0.00296 0.00039 -0.00056
Zn1 0.00018 0.00002 0.00011
Zn2 0.00019 0.00014 -0.00001
Zn3 -0.00010 0.00021 -0.00036
Zn4 -0.00032 -0.00006 0.00001
Zn5 0.00005 -0.00029 0.00038
Zn6 -0.00046 -0.00035 -0.00055

Cl35 moved by 0.00289 0.01472 0.00005; energy -124500.432959
Cl1 -0.00029 -0.00007 0.00020
Cl2 0.00021 0.00134 0.00013
Cl3 0.00026 0.00042 0.00043
Cl4 -0.00015 0.00000 0.00018
Cl5 -0.00006 0.00013 0.00033
Cl6 -0.00016 0.00033 -0.00025
Cl7 -0.00033 0.00040 0.00022
Cl8 -0.00005 -0.00001 0.00004
Cl9 -0.00015 -0.00027 0.00006
Cl10 0.00016 0.00105 0.00051
Cl11 0.00005 0.00001 -0.00022
Cl12 0.00013 0.00003 0.00028
Cl13 -0.00007 -0.00011 0.00035
Cl14 -0.00002 -0.00022 0.00037
Cl15 0.00021 -0.00002 0.00019
Cl16 0.00001 -0.00021 0.00028
Cl17 0.00001 -0.00014 0.00043
Cl18 0.00002 -0.00003 0.00020
Cl19 0.00019 0.00110 -0.00005
Cl20 0.00021 0.00028 0.00006
Cl21 0.00003 0.00080 -0.00006
Cl22 -0.00089 0.00120 -0.00006
Cl23 -0.00010 0.00079 0.00011
Cl24 -0.00046 0.00094 0.00009
Cl25 -0.00045 -0.00021 -0.00064
Cl26 -0.00041 0.01293 0.00815
Cl27 -0.00001 -0.00180 0.00013
Cl28 0.00088 0.00318 -0.00206
Cl29 0.00027 0.00053 0.00008
Cl30 0.00384 0.00065 0.00261
Cl31 -0.00389 -0.00487 -0.00902
Cl32 -0.00155 0.00134 0.00113
Cl33 0.00606 0.01099 -0.00648
Cl34 -0.00109 -0.00210 -0.00097
Cl35 0.00263 -0.09374 -0.00471
Cl36 0.00152 0.00981 0.00539
Mn1 -0.00053 -0.00067 0.00056
Mn2 0.00020 0.00020 0.00086
Mn3 0.00010 0.00014 -0.00047
Mn4 0.00008 0.00009 -0.00078
Ni1 0.00026 -0.00009 -0.00040
Ni2 0.00004 0.00041 0.00001
Ni3 -0.01330 0.04392 -0.00617
Ni4 -0.00115 -0.00170 -0.00040
Cu1 -0.00062 -0.00077 -0.00241
Cu2 0.00031 -0.00017 -0.00161
Cu3 0.00591 0.01544 0.01487
Cu4 0.00193 0.00538 0.00014
Zn1 0.00014 -0.00098 -0.00009
Zn2 0.00007 0.00019 -0.00049
Zn3 -0.00001 0.00011 -0.00052
Zn4 0.00047 -0.00281 0.00006
Zn5 0.00010 -0.00199 0.00027
Zn6 -0.00055 -0.00115 -0.00087

Cl35 moved by -0.00289 -0.01472 -0.00005; energy -124500.432984
Cl1 -0.00028 -0.00048 0.00009
Cl2 -0.00006 -0.00108 -0.00042
Cl3 0.00038 -0.00011 0.00025
Cl4 -0.00015 -0.00009 0.00005
Cl5 -0.00007 -0.00025 0.00044
Cl6 0.00003 -0.00023 -0.00024
Cl7 0.00013 0.00028 -0.00021
Cl8 -0.00007 0.00012 -0.00014
Cl9 0.00011 0.00020 -0.00043
Cl10 -0.00023 -0.00013 -0.00017
Cl11 0.00006 -0.00001 -0.00015
Cl12 0.00008 0.00015 -0.00018
Cl13 -0.00012 -0.00005 -0.00025
Cl14 -0.00011 -0.00001 -0.00002
Cl15 0.00015 -0.00004 -0.00019
Cl16 -0.00004 0.00010 -0.00029
Cl17 0.00003 0.00003 -0.00023
Cl18 -0.00002 0.00000 0.00017
Cl19 0.00001 -0.00100 -0.00031
Cl20 0.00021 -0.00041 0.00022
Cl21 0.00006 -0.00049 -0.00017
Cl22 0.00091 -0.00082 -0.00002
Cl23 -0.00011 -0.00060 -0.00054
Cl24 0.00009 -0.00128 -0.00045
Cl25 0.00024 0.00005 0.00041
Cl26 0.00071 -0.01269 -0.00768
Cl27 -0.00006 0.00109 -0.00046
Cl28 -0.00094 -0.00321 0.00159
Cl29 0.00028 -0.00040 0.00019
Cl30 -0.00397 -0.00037 -0.00177
Cl31 0.00410 0.00494 0.00961
Cl32 0.00169 -0.00138 -0.00164
Cl33 -0.00636 -0.01074 0.00593
Cl34 0.00074 0.00145 0.00104
Cl35 -0.00107 0.08986 0.00588
Cl36 -0.00119 -0.00971 -0.00599
Mn1 0.00021 0.00063 0.00003
Mn2 0.00002 -0.00014 0.00002
Mn3 -0.00002 -0.00024 0.00059
Mn4 -0.00005 -0.00003 0.00031
Ni1 0.00040 0.00028 -0.00046
Ni2 -0.00017 -0.00031 0.00020
Ni3 0.01098 -0.04093 0.00567
Ni4 0.00090 0.00147 0.00123
Cu1 0.00067 0.00107 0.00178
Cu2 -0.00071 -0.00054 0.00060
Cu3 -0.00510 -0.01508 -0.01468
Cu4 -0.00132 -0.00458 -0.00024
Zn1 0.00025 0.00083 0.00015
Zn2 0.00009 0.00000 0.00030
Zn3 -0.00005 0.00009 -0.00033
Zn4 -0.00064 0.00264 0.00062
Zn5 -0.00016 0.00157 0.00068
Zn6 -0.00048 0.00058 -0.00042

Cl35 moved by 0.00150 0.00339 0.01454; energy -124500.432895
Cl1 -0.00023 -0.00016 0.00052
Cl2 0.00004 0.00067 0.00013
Cl3 0.00028 0.00030 0.00067
Cl4 -0.00015 0.00001 0.00052
Cl5 0.00002 -0.00006 0.00076
Cl6 -0.00004 -0.00006 -0.00009
Cl7 -0.00018 0.00058 0.00029
Cl8 -0.00008 0.00007 0.00043
Cl9 -0.00077 0.00001 0.00250
Cl10 0.00009 0.00099 0.00059
Cl11 0.00016 -0.00020 0.00020
Cl12 0.00005 0.00032 0.00081
Cl13 -0.00009 0.00019 0.00063
Cl14 -0.00006 -0.00006 0.00081
Cl15 0.00021 0.00012 0.00050
Cl16 -0.00004 0.00016 0.00048
Cl17 0.00000 0.00012 0.00071
Cl18 0.00000 0.00003 0.00054
Cl19 0.00030 0.00056 -0.00077
Cl20 0.00024 0.00008 0.00027
Cl21 0.00002 0.00025 -0.00050
Cl22 -0.00054 0.00059 -0.00198
Cl23 -0.00016 0.00054 -0.00027
Cl24 -0.00033 0.00052 0.00015
Cl25 0.00124 -0.00124 0.00176
Cl26 -0.00225 0.01413 0.00373
Cl27 -0.00005 -0.00027 -0.00193
Cl28 -0.00014 -0.00107 -0.00003
Cl29 0.00025 0.00039 0.00009
Cl30 0.00288 0.00199 -0.00037
Cl31 0.01070 -0.01349 0.00947
Cl32 -0.00164 0.00266 -0.00142
Cl33 -0.00035 -0.00299 -0.00109
Cl34 -0.00636 -0.00008 0.00810
Cl35 -0.02179 -0.02090 -0.09491
Cl36 0.00029 0.00938 0.00223
Mn1 0.00000 0.00052 0.00039
Mn2 0.00015 0.00087 -0.00055
Mn3 -0.00020 -0.00058 -0.00141
Mn4 0.00003 -0.00047 -0.00141
Ni1 0.00037 0.00009 -0.00097
Ni2 0.00036 -0.00005 -0.00098
Ni3 0.00289 -0.00371 0.01103
Ni4 -0.00085 -0.00177 0.00192
Cu1 -0.00034 -0.00095 -0.00159
Cu2 0.00071 -0.00110 -0.00020
Cu3 0.02067 0.01636 0.05591
Cu4 -0.00539 0.00067 0.00626
Zn1 0.00014 -0.00048 -0.00055
Zn2 0.00010 -0.00013 -0.00117
Zn3 -0.00003 0.00005 -0.00132
Zn4 0.00080 -0.00216 0.00133
Zn5 -0.00040 -0.00034 0.00081
Zn6 -0.00052 -0.00089 -0.00102

Cl35 moved by -0.00150 -0.00339 -0.01454; energy -124500.432876
Cl1 -0.00034 -0.00038 -0.00022
Cl2 0.00012 -0.00041 -0.00042
Cl3 0.00037 0.00001 0.00001
Cl4 -0.00014 -0.00010 -0.00028
Cl5 -0.00015 -0.00006 0.00001
Cl6 -0.00009 0.00016 -0.00039
Cl7 -0.00002 0.00010 -0.00027
Cl8 -0.00004 0.00004 -0.00053
Cl9 0.00069 -0.00007 -0.00276
Cl10 -0.00015 -0.00007 -0.00024
Cl11 -0.00005 0.00020 -0.00057
Cl12 0.00017 -0.00015 -0.00070
Cl13 -0.00009 -0.00035 -0.00053
Cl14 -0.00006 -0.00017 -0.00045
Cl15 0.00015 -0.00018 -0.00049
Cl16 0.00002 -0.00027 -0.00048
Cl17 0.00003 -0.00022 -0.00050
Cl18 0.00001 -0.00005 -0.00017
Cl19 -0.00010 -0.00046 0.00040
Cl20 0.00018 -0.00021 0.00001
Cl21 0.00007 0.00006 0.00028
Cl22 0.00057 -0.00019 0.00188
Cl23 -0.00005 -0.00034 -0.00017
Cl24 -0.00003 -0.00087 -0.00052
Cl25 -0.00140 0.00104 -0.00193
Cl26 0.00261 -0.01389 -0.00305
Cl27 -0.00004 -0.00049 0.00161
Cl28 0.00013 0.00116 -0.00052
Cl29 0.00031 -0.00027 0.00018
Cl30 -0.00292 -0.00175 0.00125
Cl31 -0.01071 0.01384 -0.00909
Cl32 0.00171 -0.00269 0.00081
Cl33 -0.00014 0.00289 0.00077
Cl34 0.00616 -0.00054 -0.00826
Cl35 0.02394 0.02190 0.09929
Cl36 -0.00001 -0.00933 -0.00298
Mn1 -0.00033 -0.00054 0.00020
Mn2 0.00008 -0.00079 0.00142
Mn3 0.00027 0.00047 0.00152
Mn4 0.00001 0.00053 0.00093
Ni1 0.00028 0.00010 0.00011
Ni2 -0.00049 0.00015 0.00118
Ni3 -0.00371 0.00331 -0.01077
Ni4 0.00060 0.00154 -0.00106
Cu1 0.00036 0.00126 0.00096
Cu2 -0.00110 0.00037 -0.00083
Cu3 -0.02175 -0.01749 -0.05969
Cu4 0.00596 0.00021 -0.00624
Zn1 0.00025 0.00033 0.00061
Zn2 0.00005 0.00032 0.00098
Zn3 -0.00003 0.00014 0.00046
Zn4 -0.00096 0.00198 -0.00063
Zn5 0.00035 -0.00007 0.00014
Zn6 -0.00052 0.00031 -0.00027

Cl36 moved by 0.01500 -0.00001 0.00002; energy -124500.433144
Cl1 -0.00029 -0.00026 0.00017
Cl2 -0.00078 -0.00080 -0.00097
Cl3 0.00031 0.00017 0.00035
Cl4 -0.00013 -0.00004 0.00009
Cl5 -0.00003 -0.00001 0.00032
Cl6 -0.00016 -0.00001 -0.00026
Cl7 -0.00013 0.00031 -0.00002
Cl8 -0.00010 -0.00001 -0.00005
Cl9 0.00031 0.00096 -0.00081
Cl10 0.00001 0.00045 0.00022
Cl11 0.00009 0.00000 -0.00021
Cl12 0.00021 0.00002 0.00012
Cl13 0.00000 -0.00011 -0.00021
Cl14 -0.00004 -0.00009 0.00016
Cl15 0.00016 0.00002 0.00000
Cl16 0.00100 -0.00086 0.00167
Cl17 -0.00002 -0.00002 0.00015
Cl18 -0.00001 -0.00001 0.00020
Cl19 -0.00125 0.00675 -0.00188
Cl20 0.00016 -0.00005 0.00017
Cl21 -0.00023 0.00061 -0.00024
Cl22 0.01086 -0.00394 0.01026
Cl23 0.01684 0.00091 0.00027
Cl24 -0.00012 -0.00030 -0.00008
Cl25 -0.00013 -0.00009 -0.00012
Cl26 0.00010 0.00033 0.00032
Cl27 0.00000 -0.00028 -0.00010
Cl28 -0.00003 0.00019 -0.00009
Cl29 0.00030 0.00002 0.00009
Cl30 -0.00005 0.00017 0.00036
Cl31 -0.00053 0.00076 0.00076
Cl32 0.01415 -0.00182 -0.00112
Cl33 -0.00074 -0.00231 -0.00835
Cl34 -0.00025 -0.00051 -0.00007
Cl35 -0.00069 0.00113 -0.00024
Cl36 -0.06708 0.00013 -0.00516
Mn1 -0.00021 0.00019 0.00016
Mn2 0.00019 0.00001 0.00037
Mn3 0.00025 0.00000 0.00005
Mn4 -0.00009 -0.00015 -0.00043
Ni1 0.00027 0.00007 -0.00044
Ni2 -0.00025 0.00035 0.00018
Ni3 0.01131 0.00153 0.01035
Ni4 0.01119 0.00313 -0.00564
Cu1 0.00002 0.00021 -0.00023
Cu2 -0.00027 -0.00026 -0.00049
Cu3 0.00057 0.00002 0.00035
Cu4 0.00002 0.00130 -0.00014
Zn1 0.00023 -0.00016 -0.00002
Zn2 0.00011 0.00006 -0.00007
Zn3 -0.00001 0.00009 -0.00040
Zn4 0.00576 -0.00754 0.00214
Zn5 -0.00029 -0.00006 -0.00074
Zn6 -0.00049 -0.00020 -0.00070

Cl36 moved by -0.01500 0.00001 -0.00002; energy -124500.433147
Cl1 -0.00028 -0.00028 0.00012
Cl2 0.00091 0.00100 0.00064
Cl3 0.00033 0.00015 0.00034
Cl4 -0.00016 -0.00005 0.00014
Cl5 -0.00010 -0.00010 0.00045
Cl6 0.00003 0.00012 -0.00023
Cl7 -0.00007 0.00037 0.00003
Cl8 -0.00002 0.00012 -0.00005
Cl9 -0.00034 -0.00104 0.00044
Cl10 -0.00007 0.00048 0.00014
Cl11 0.00002 0.00000 -0.00017
Cl12 0.00001 0.00016 -0.00001
Cl13 -0.00018 -0.00005 0.00031
Cl14 -0.00008 -0.00014 0.00019
Cl15 0.00020 -0.00008 0.00001
Cl16 -0.00100 0.00072 -0.00162
Cl17 0.00006 -0.00009 0.00005
Cl18 0.00001 -0.00002 0.00016
Cl19 0.00134 -0.00669 0.00155
Cl20 0.00026 -0.00008 0.00010
Cl21 0.00032 -0.00029 0.00001
Cl22 -0.01089 0.00443 -0.01055
Cl23 -0.01708 -0.00045 -0.00057
Cl24 -0.00024 -0.00006 -0.00029
Cl25 -0.00007 -0.00007 -0.00010
Cl26 0.00022 0.00014 0.00038
Cl27 -0.00003 -0.00041 -0.00014
Cl28 0.00002 -0.00009 -0.00046
Cl29 0.00027 0.00010 0.00017
Cl30 0.00001 0.00003 0.00049
Cl31 0.00074 -0.00062 -0.00025
Cl32 -0.01406 0.00158 0.00041
Cl33 0.00019 0.00228 0.00804
Cl34 -0.00006 -0.00012 0.00009
Cl35 0.00088 -0.00193 0.00001
Cl36 0.06602 -0.00117 0.00620
Mn1 -0.00013 -0.00021 0.00043
Mn2 0.00004 0.00006 0.00051
Mn3 -0.00016 -0.00010 0.00007
Mn4 0.00012 0.00021 -0.00006
Ni1 0.00039 0.00011 -0.00041
Ni2 0.00011 -0.00025 0.00004
Ni3 -0.01246 -0.00190 -0.01081
Ni4 -0.00962 -0.00277 0.00544
Cu1 0.00002 0.00009 -0.00039
Cu2 -0.00013 -0.00044 -0.00051
Cu3 0.00040 0.00051 0.00039
Cu4 0.00045 -0.00047 0.00014
Zn1 0.00016 -0.00001 0.00009
Zn2 0.00005 0.00013 -0.00012
Zn3 -0.00005 0.00011 -0.00045
Zn4 -0.00600 0.00787 -0.00154
Zn5 0.00027 -0.00040 0.00170
Zn6 -0.00054 -0.00038 -0.00058

Cl36 moved by 0.00289 0.01472 0.00005; energy -124500.433035
Cl1 -0.00025 -0.00025 0.00031
Cl2 0.00150 0.01180 0.00731
Cl3 0.00035 0.00022 0.00037
Cl4 -0.00014 -0.00013 0.00039
Cl5 -0.00005 -0.00016 0.00060
Cl6 -0.00002 0.00085 0.00000
Cl7 -0.00011 0.00066 0.00007
Cl8 -0.00008 0.00036 -0.00003
Cl9 0.00101 0.00216 -0.00171
Cl10 -0.00003 0.00071 0.00023
Cl11 0.00010 0.00114 0.00006
Cl12 0.00008 0.00015 -0.00004
Cl13 -0.00012 -0.00035 0.00014
Cl14 -0.00002 -0.00025 0.00036
Cl15 0.00021 -0.00024 0.00033
Cl16 -0.00057 -0.00001 -0.00098
Cl17 0.00004 -0.00018 0.00016
Cl18 -0.00001 -0.00008 0.00045
Cl19 0.01016 0.01601 -0.00956
Cl20 0.00025 -0.00008 0.00013
Cl21 0.00045 -0.00006 -0.00008
Cl22 -0.00434 -0.00437 -0.00711
Cl23 0.00129 0.00167 0.00166
Cl24 -0.00022 0.00009 -0.00039
Cl25 -0.00011 0.00059 -0.00011
Cl26 -0.00002 0.00132 0.00056
Cl27 0.00012 0.00009 0.00021
Cl28 0.00010 0.00144 -0.00014
Cl29 0.00022 0.00052 -0.00002
Cl30 -0.00004 0.00069 0.00059
Cl31 0.00074 -0.00053 0.00160
Cl32 0.00223 0.00057 0.00245
Cl33 -0.00275 -0.00301 0.00066
Cl34 -0.00027 -0.00009 0.00025
Cl35 0.00069 0.00936 0.00691
Cl36 -0.01172 -0.08085 0.00201
Mn1 0.00075 -0.00303 0.00036
Mn2 0.00008 -0.00176 0.00025
Mn3 0.00005 0.00002 0.00062
Mn4 0.00010 0.00054 -0.00024
Ni1 0.00036 0.00016 -0.00070
Ni2 -0.00044 -0.00066 0.00039
Ni3 0.00303 0.01074 0.00574
Ni4 0.00913 0.01515 -0.00425
Cu1 -0.00003 -0.00068 -0.00041
Cu2 -0.00022 -0.00127 -0.00082
Cu3 -0.00026 -0.00066 -0.00175
Cu4 0.00061 -0.00009 -0.00163
Zn1 0.00022 -0.00006 0.00004
Zn2 0.00020 0.00043 -0.00054
Zn3 0.00000 0.00019 -0.00099
Zn4 -0.00956 0.02444 -0.00225
Zn5 -0.00203 -0.00261 -0.00101
Zn6 -0.00065 -0.00060 -0.00046

Cl36 moved by -0.00289 -0.01472 -0.00005; energy -124500.433045
Cl1 -0.00031 -0.00029 -0.00002
Cl2 -0.00133 -0.01126 -0.00739
Cl3 0.00029 0.00010 0.00032
Cl4 -0.00015 0.00004 -0.00016
Cl5 -0.00008 0.00005 0.00017
Cl6 -0.00011 -0.00075 -0.00049
Cl7 -0.00009 0.00002 -0.00006
Cl8 -0.00005 -0.00024 -0.00007
Cl9 -0.00110 -0.00231 0.00141
Cl10 -0.00003 0.00022 0.00012
Cl11 0.00001 -0.00114 -0.00044
Cl12 0.00014 0.00002 0.00015
Cl13 -0.00006 0.00019 -0.00004
Cl14 -0.00011 0.00003 0.00000
Cl15 0.00015 0.00017 -0.00032
Cl16 0.00053 -0.00009 0.00097
Cl17 -0.00001 0.00007 0.00004
Cl18 0.00001 0.00006 -0.00009
Cl19 -0.00967 -0.01547 0.00888
Cl20 0.00017 -0.00005 0.00014
Cl21 -0.00034 0.00033 -0.00015
Cl22 0.00440 0.00468 0.00707
Cl23 -0.00139 -0.00149 -0.00208
Cl24 -0.00014 -0.00046 0.00002
Cl25 -0.00009 -0.00075 -0.00011
Cl26 0.00034 -0.00086 0.00012
Cl27 -0.00016 -0.00077 -0.00045
Cl28 -0.00011 -0.00134 -0.00042
Cl29 0.00035 -0.00041 0.00028
Cl30 0.00000 -0.00049 0.00025
Cl31 -0.00058 0.00071 -0.00109
Cl32 -0.00230 -0.00057 -0.00301
Cl33 0.00224 0.00301 -0.00087
Cl34 -0.00004 -0.00052 -0.00023
Cl35 -0.00053 -0.01046 -0.00739
Cl36 0.01273 0.07871 -0.00156
Mn1 -0.00106 0.00300 0.00025
Mn2 0.00014 0.00184 0.00064
Mn3 0.00003 -0.00013 -0.00050
Mn4 -0.00006 -0.00047 -0.00024
Ni1 0.00030 0.00003 -0.00015
Ni2 0.00032 0.00075 -0.00018
Ni3 -0.00424 -0.01111 -0.00615
Ni4 -0.00893 -0.01528 0.00482
Cu1 0.00006 0.00098 -0.00021
Cu2 -0.00019 0.00057 -0.00017
Cu3 0.00125 0.00117 0.00252
Cu4 -0.00014 0.00090 0.00160
Zn1 0.00017 -0.00010 0.00003
Zn2 -0.00004 -0.00024 0.00036
Zn3 -0.00007 0.00000 0.00014
Zn4 0.00828 -0.02284 0.00261
Zn5 0.00197 0.00220 0.00195
Zn6 -0.00039 0.00003 -0.00081

Cl36 moved by 0.00150 0.00339 0.01454; energy -124500.432974
Cl1 -0.00026 -0.00012 0.00064
Cl2 0.00094 0.01053 0.00378
Cl3 0.00034 0.00024 0.00075
Cl4 -0.00017 0.00018 0.00071
Cl5 -0.00010 0.00000 0.00105
Cl6 -0.00002 0.00062 -0.00022
Cl7 -0.00008 0.00053 0.00033
Cl8 -0.00011 -0.00002 0.00013
Cl9 -0.00036 -0.00089 0.00022
Cl10 0.00002 0.00059 0.00053
Cl11 0.00004 0.00042 0.00001
Cl12 0.00026 -0.00002 0.00052
Cl13 -0.00034 0.00002 0.00158
Cl14 -0.00012 0.00006 0.00088
Cl15 0.00019 0.00015 0.00060
Cl16 0.00152 -0.00146 0.00228
Cl17 0.00004 -0.00004 0.00064
Cl18 -0.00001 0.00016 0.00072
Cl19 -0.00083 -0.00354 -0.00207
Cl20 0.00025 -0.00008 0.00053
Cl21 -0.00014 0.00030 -0.00108
Cl22 0.00832 -0.00685 0.00417
Cl23 0.00073 0.00318 -0.00172
Cl24 -0.00012 -0.00022 0.00008
Cl25 -0.00018 0.00011 -0.00043
Cl26 0.00009 0.00071 0.00050
Cl27 0.00007 0.00003 0.00019
Cl28 0.00023 0.00060 -0.00094
Cl29 0.00027 0.00020 0.00018
Cl30 -0.00005 0.00039 0.00040
Cl31 0.00107 0.00138 0.00067
Cl32 0.00176 0.00134 -0.00119
Cl33 -0.00902 0.00166 0.01595
Cl34 -0.00009 0.00019 0.00030
Cl35 -0.00021 0.00756 0.00279
Cl36 -0.01121 -0.01464 -0.08677
Mn1 0.00070 -0.00219 0.00133
Mn2 -0.00011 -0.00026 0.00071
Mn3 0.00013 0.00050 -0.00093
Mn4 0.00021 -0.00010 -0.00151
Ni1 0.00039 -0.00013 -0.00134
Ni2 0.00010 0.00048 0.00015
Ni3 0.01189 0.01039 0.03504
Ni4 -0.00859 0.00041 0.01703
Cu1 -0.00006 -0.00011 -0.00064
Cu2 -0.00017 -0.00098 -0.00077
Cu3 0.00019 -0.00067 -0.00044
Cu4 0.00101 -0.00136 0.00034
Zn1 0.00022 -0.00011 -0.00087
Zn2 -0.00007 -0.00032 -0.00156
Zn3 -0.00007 -0.00036 -0.00171
Zn4 0.00303 -0.00589 0.00692
Zn5 -0.00097 -0.00229 0.00275
Zn6 -0.00051 -0.00031 -0.00123

Cl36 moved by -0.00150 -0.00339 -0.01454; energy -124500.432968
Cl1 -0.00031 -0.00042 -0.00034
Cl2 -0.00080 -0.01008 -0.00404
Cl3 0.00031 0.00008 -0.00007
Cl4 -0.00012 -0.00027 -0.00048
Cl5 -0.00003 -0.00011 -0.00028
Cl6 -0.00011 -0.00051 -0.00026
Cl7 -0.00012 0.00016 -0.00032
Cl8 -0.00001 0.00013 -0.00023
Cl9 0.00031 0.00081 -0.00058
Cl10 -0.00008 0.00035 -0.00017
Cl11 0.00007 -0.00043 -0.00040
Cl12 -0.00003 0.00019 -0.00041
Cl13 0.00013 -0.00017 -0.00143
Cl14 -0.00001 -0.00029 -0.00052
Cl15 0.00017 -0.00021 -0.00060
Cl16 -0.00149 0.00129 -0.00221
Cl17 0.00000 -0.00008 -0.00043
Cl18 0.00001 -0.00019 -0.00035
Cl19 0.00099 0.00356 0.00176
Cl20 0.00017 -0.00005 -0.00025
Cl21 0.00023 0.00003 0.00085
Cl22 -0.00840 0.00736 -0.00429
Cl23 -0.00092 -0.00298 0.00124
Cl24 -0.00024 -0.00015 -0.00044
Cl25 -0.00002 -0.00028 0.00021
Cl26 0.00024 -0.00025 0.00018
Cl27 -0.00011 -0.00070 -0.00042
Cl28 -0.00024 -0.00051 0.00038
Cl29 0.00029 -0.00009 0.00009
Cl30 0.00001 -0.00020 0.00044
Cl31 -0.00093 -0.00124 -0.00013
Cl32 -0.00173 -0.00133 0.00069
Cl33 0.00882 -0.00172 -0.01680
Cl34 -0.00022 -0.00081 -0.00027
Cl35 0.00040 -0.00854 -0.00310
Cl36 0.01266 0.01585 0.08915
Mn1 -0.00102 0.00215 -0.00072
Mn2 0.00033 0.00034 0.00018
Mn3 -0.00005 -0.00059 0.00103
Mn4 -0.00017 0.00016 0.00101
Ni1 0.00026 0.00031 0.00048
Ni2 -0.00023 -0.00037 0.00007
Ni3 -0.01435 -0.01179 -0.03781
Ni4 0.00855 -0.00062 -0.01622
Cu1 0.00009 0.00041 0.00001
Cu2 -0.00024 0.00028 -0.00023
Cu3 0.00079 0.00118 0.00119
Cu4 -0.00053 0.00219 -0.00039
Zn1 0.00017 -0.00007 0.00093
Zn2 0.00022 0.00051 0.00136
Zn3 0.00001 0.00055 0.00086
Zn4 -0.00314 0.00554 -0.00612
Zn5 0.00093 0.00187 -0.00177
Zn6 -0.00053 -0.00028 -0.00006

Mn1 moved by 0.01500 -0.00001 0.00002; energy -124500.432948
Cl1 -0.00037 -0.00017 0.00033
Cl2 0.00703 -0.01265 0.00518
Cl3 0.00036 0.00026 0.00018
Cl4 0.00001 -0.00002 0.00022
Cl5 -0.00008 0.00000 0.00039
Cl6 0.01573 0.01048 -0.01871
Cl7 -0.00021 0.00035 0.00002
Cl8 -0.00030 0.00082 0.00082
Cl9 -0.00028 -0.00117 -0.00036
Cl10 0.00002 0.00052 0.00011
Cl11 0.00608 0.00196 0.01174
Cl12 0.00023 -0.00066 -0.00010
Cl13 -0.00001 -0.00005 -0.00026
Cl14 -0.00001 -0.00021 0.00013
Cl15 -0.00007 -0.00045 0.00032
Cl16 0.00008 0.00042 0.00058
Cl17 -0.00008 -0.00017 0.00019
Cl18 0.00004 -0.00002 0.00036
Cl19 -0.00018 0.00136 0.00130
Cl20 0.00016 -0.00001 0.00019
Cl21 0.00693 0.00211 0.01314
Cl22 0.00004 -0.00086 -0.00055
Cl23 -0.00037 -0.00183 -0.00054
Cl24 -0.00023 -0.00008 -0.00021
Cl25 0.00594 -0.01115 0.00444
Cl26 0.00031 0.00031 0.00084
Cl27 0.00006 -0.00041 -0.00015
Cl28 0.01787 0.01107 -0.02034
Cl29 0.00028 0.00022 -0.00022
Cl30 -0.00012 0.00013 0.00040
Cl31 0.00017 -0.00006 0.00023
Cl32 0.00003 -0.00002 -0.00052
Cl33 -0.00035 -0.00002 -0.00009
Cl34 -0.00019 -0.00038 0.00006
Cl35 0.00015 -0.00081 0.00012
Cl36 0.00012 0.00085 0.00030
Mn1 -0.09265 0.00097 -0.00003
Mn2 0.02244 -0.00260 0.00507
Mn3 0.00105 -0.00021 0.00024
Mn4 -0.00062 0.00052 -0.00050
Ni1 0.00051 -0.00019 -0.00047
Ni2 -0.00502 0.00238 -0.00399
Ni3 -0.00122 0.00041 -0.00025
Ni4 0.00122 -0.00039 0.00084
Cu1 -0.00027 -0.00002 -0.00051
Cu2 0.00005 -0.00055 -0.00049
Cu3 0.00029 0.00051 0.00002
Cu4 0.00057 0.00052 0.00020
Zn1 -0.00005 -0.00024 -0.00005
Zn2 0.00052 0.00033 0.00001
Zn3 -0.00020 0.00021 -0.00092
Zn4 -0.00610 0.00244 -0.00410
Zn5 0.02097 -0.00343 0.00575
Zn6 -0.00031 -0.00027 -0.00038

Mn1 moved by -0.01500 0.00001 -0.00002; energy -124500.432953
Cl1 -0.00019 -0.00038 -0.00004
Cl2 -0.00685 0.01256 -0.00544
Cl3 0.00028 0.00006 0.00051
Cl4 -0.00031 -0.00007 0.00000
Cl5 -0.00005 -0.00011 0.00039
Cl6 -0.01759 -0.01106 0.01936
Cl7 0.00000 0.00032 -0.00004
Cl8 0.00016 -0.00072 -0.00093
Cl9 0.00025 0.00108 -0.00001
Cl10 -0.00010 0.00039 0.00020
Cl11 -0.00596 -0.00183 -0.01185
Cl12 -0.00002 0.00085 0.00021
Cl13 -0.00018 -0.00010 0.00035
Cl14 -0.00011 -0.00002 0.00022
Cl15 0.00043 0.00039 -0.00033
Cl16 -0.00011 -0.00052 -0.00059
Cl17 0.00012 0.00006 0.00001
Cl18 -0.00004 -0.00002 0.00001
Cl19 0.00036 -0.00124 -0.00165
Cl20 0.00026 -0.00012 0.00010
Cl21 -0.00687 -0.00195 -0.01370
Cl22 -0.00001 0.00128 0.00046
Cl23 0.00017 0.00204 0.00013
Cl24 -0.00017 -0.00022 -0.00014
Cl25 -0.00613 0.01125 -0.00467
Cl26 0.00000 0.00022 -0.00009
Cl27 -0.00008 -0.00036 -0.00011
Cl28 -0.01613 -0.01036 0.01859
Cl29 0.00025 -0.00006 0.00049
Cl30 0.00007 0.00016 0.00048
Cl31 0.00002 0.00018 0.00028
Cl32 0.00005 0.00004 0.00002
Cl33 -0.00008 -0.00006 -0.00028
Cl34 -0.00011 -0.00032 -0.00010
Cl35 0.00005 -0.00005 -0.00039
Cl36 0.00020 -0.00101 -0.00105
Mn1 0.09229 -0.00085 0.00072
Mn2 -0.02222 0.00293 -0.00404
Mn3 -0.00097 0.00011 -0.00012
Mn4 0.00066 -0.00046 0.00002
Ni1 0.00014 0.00038 -0.00039
Ni2 0.00488 -0.00233 0.00418
Ni3 0.00029 -0.00057 0.00041
Ni4 -0.00146 0.00013 0.00002
Cu1 0.00033 0.00034 -0.00015
Cu2 -0.00047 -0.00015 -0.00052
Cu3 0.00069 0.00002 0.00074
Cu4 -0.00014 0.00029 -0.00019
Zn1 0.00043 0.00008 0.00010
Zn2 -0.00036 -0.00014 -0.00019
Zn3 0.00013 -0.00002 0.00008
Zn4 0.00592 -0.00258 0.00480
Zn5 -0.02101 0.00279 -0.00493
Zn6 -0.00071 -0.00030 -0.00092

Mn1 moved by 0.00289 0.01472 0.00005; energy -124500.432920
Cl1 -0.00047 0.00031 -0.00008
Cl2 -0.00851 0.02874 -0.01074
Cl3 0.00032 0.00048 -0.00030
Cl4 -0.00008 0.00008 0.00072
Cl5 -0.00020 0.00013 0.00033
Cl6 0.00992 0.01392 -0.00896
Cl7 -0.00019 0.00044 -0.00034
Cl8 0.00079 -0.00051 -0.00219
Cl9 -0.00048 -0.00241 -0.00150
Cl10 -0.00004 0.00054 -0.00040
Cl11 0.00423 0.00696 0.01359
Cl12 -0.00024 -0.00200 -0.00129
Cl13 -0.00018 -0.00209 0.00039
Cl14 0.00010 -0.00083 0.00030
Cl15 0.00037 -0.00095 0.00092
Cl16 0.00029 -0.00324 -0.00127
Cl17 0.00012 -0.00143 -0.00030
Cl18 0.00004 -0.00005 0.00044
Cl19 0.00100 -0.00052 -0.00267
Cl20 0.00017 0.00008 -0.00020
Cl21 0.00364 0.00716 0.01388
Cl22 0.00001 -0.00146 -0.00097
Cl23 -0.00006 -0.00297 -0.00192
Cl24 -0.00017 0.00004 -0.00073
Cl25 -0.00896 0.03059 -0.01020
Cl26 0.00009 0.00069 0.00040
Cl27 -0.00005 -0.00034 -0.00015
Cl28 0.00851 0.01318 -0.00838
Cl29 0.00017 0.00060 -0.00059
Cl30 0.00018 0.00011 0.00110
Cl31 0.00012 -0.00060 0.00025
Cl32 -0.00003 -0.00144 -0.00028
Cl33 -0.00015 -0.00113 -0.00064
Cl34 -0.00016 -0.00056 0.00002
Cl35 0.00037 -0.00120 0.00059
Cl36 0.00035 -0.00295 -0.00175
Mn1 -0.01704 -0.09499 -0.01434
Mn2 0.00164 -0.00845 0.00624
Mn3 0.00002 0.00428 0.00226
Mn4 0.00038 0.00361 0.00044
Ni1 0.00011 -0.00074 -0.00043
Ni2 0.00138 0.00966 0.00928
Ni3 -0.00007 0.00267 0.00085
Ni4 -0.00007 0.00354 0.00278
Cu1 -0.00014 -0.00013 0.00018
Cu2 -0.00030 -0.00115 -0.00067
Cu3 0.00056 0.00005 -0.00035
Cu4 0.00032 0.00169 -0.00041
Zn1 -0.00004 -0.00043 0.00095
Zn2 0.00035 0.00155 -0.00109
Zn3 0.00006 -0.00024 -0.00147
Zn4 0.00117 0.01055 0.01075
Zn5 0.00128 -0.00843 0.00730
Zn6 -0.00043 -0.00038 0.00062

Mn1 moved by -0.00289 -0.01472 -0.00005; energy -124500.432921
Cl1 -0.00010 -0.00086 0.00037
Cl2 0.00969 -0.03027 0.01076
Cl3 0.00032 -0.00016 0.00098
Cl4 -0.00022 -0.00018 -0.00049
Cl5 0.00007 -0.00024 0.00045
Cl6 -0.01042 -0.01376 0.00869
Cl7 -0.00003 0.00023 0.00032
Cl8 -0.00091 0.00064 0.00207
Cl9 0.00044 0.00234 0.00112
Cl10 -0.00004 0.00037 0.00070
Cl11 -0.00395 -0.00693 -0.01354
Cl12 0.00045 0.00219 0.00139
Cl13 -0.00001 0.00194 -0.00030
Cl14 -0.00022 0.00059 0.00006
Cl15 -0.00001 0.00088 -0.00093
Cl16 -0.00031 0.00314 0.00125
Cl17 -0.00009 0.00132 0.00050
Cl18 -0.00004 0.00002 -0.00007
Cl19 -0.00083 0.00061 0.00233
Cl20 0.00026 -0.00022 0.00049
Cl21 -0.00372 -0.00686 -0.01452
Cl22 0.00002 0.00188 0.00088
Cl23 -0.00014 0.00317 0.00151
Cl24 -0.00023 -0.00034 0.00038
Cl25 0.00777 -0.02885 0.00966
Cl26 0.00022 -0.00016 0.00034
Cl27 0.00003 -0.00043 -0.00010
Cl28 -0.00827 -0.01317 0.00769
Cl29 0.00036 -0.00044 0.00086
Cl30 -0.00024 0.00018 -0.00021
Cl31 0.00007 0.00073 0.00026
Cl32 0.00011 0.00146 -0.00021
Cl33 -0.00028 0.00104 0.00026
Cl34 -0.00013 -0.00015 -0.00006
Cl35 -0.00017 0.00035 -0.00086
Cl36 -0.00003 0.00280 0.00100
Mn1 0.01678 0.09494 0.01487
Mn2 -0.00139 0.00842 -0.00533
Mn3 0.00007 -0.00438 -0.00212
Mn4 -0.00034 -0.00355 -0.00091
Ni1 0.00055 0.00094 -0.00043
Ni2 -0.00150 -0.00951 -0.00896
Ni3 -0.00085 -0.00283 -0.00070
Ni4 -0.00017 -0.00379 -0.00194
Cu1 0.00020 0.00046 -0.00084
Cu2 -0.00012 0.00045 -0.00034
Cu3 0.00042 0.00047 0.00111
Cu4 0.00011 -0.00089 0.00042
Zn1 0.00042 0.00027 -0.00091
Zn2 -0.00019 -0.00135 0.00091
Zn3 -0.00013 0.00044 0.00063
Zn4 -0.00135 -0.01080 -0.01019
Zn5 -0.00132 0.00809 -0.00640
Zn6 -0.00059 -0.00018 -0.00192

Mn1 moved by 0.00150 0.00339 0.01454; energy -124500.433010
Cl1 -0.00050 -0.00009 -0.00123
Cl2 0.00170 0.00262 0.00482
Cl3 0.00037 -0.00025 -0.00118
Cl4 -0.00009 0.00065 -0.00093
Cl5 -0.00017 -0.00015 -0.00082
Cl6 -0.00704 -0.00079 0.01404
Cl7 -0.00026 0.00000 -0.00116
Cl8 0.00007 -0.00214 0.00027
Cl9 -0.00094 -0.00218 0.00171
Cl10 -0.00004 -0.00014 -0.00116
Cl11 0.01092 0.00637 0.03527
Cl12 -0.00007 -0.00254 -0.00089
Cl13 -0.00012 -0.00070 0.00041
Cl14 0.00008 -0.00003 -0.00041
Cl15 0.00033 0.00013 0.00003
Cl16 0.00027 -0.00142 0.00057
Cl17 0.00009 -0.00069 -0.00042
Cl18 -0.00016 0.00012 -0.00055
Cl19 -0.00041 -0.00264 0.00012
Cl20 0.00018 -0.00052 -0.00111
Cl21 0.01103 0.00502 0.03413
Cl22 -0.00020 -0.00259 -0.00094
Cl23 -0.00128 -0.00228 0.00205
Cl24 -0.00003 -0.00067 -0.00129
Cl25 0.00065 0.00214 0.00447
Cl26 -0.00002 0.00047 -0.00040
Cl27 0.00003 -0.00043 -0.00073
Cl28 -0.00858 -0.00112 0.01488
Cl29 0.00024 0.00004 -0.00127
Cl30 -0.00025 0.00075 -0.00013
Cl31 0.00020 -0.00012 -0.00014
Cl32 0.00008 -0.00052 0.00008
Cl33 -0.00019 -0.00066 -0.00042
Cl34 -0.00025 -0.00040 -0.00051
Cl35 0.00027 -0.00039 0.00007
Cl36 0.00007 -0.00062 0.00036
Mn1 -0.00952 -0.03598 -0.07820
Mn2 0.00613 0.00295 -0.01302
Mn3 0.00033 0.00312 -0.00006
Mn4 -0.00018 0.00161 -0.00012
Ni1 0.00035 0.00010 0.00185
Ni2 -0.00414 0.01234 -0.00237
Ni3 -0.00081 0.00134 -0.00015
Ni4 0.00027 0.00277 0.00004
Cu1 -0.00011 0.00078 0.00161
Cu2 -0.00005 -0.00058 0.00108
Cu3 0.00029 -0.00025 0.00099
Cu4 0.00031 0.00003 0.00020
Zn1 0.00004 0.00099 0.00296
Zn2 0.00032 -0.00058 0.00041
Zn3 -0.00053 -0.00080 0.00098
Zn4 -0.00445 0.01347 -0.00274
Zn5 0.00599 0.00344 -0.01352
Zn6 -0.00019 0.00105 0.00247

Mn1 moved by -0.00150 -0.00339 -0.01454; energy -124500.433002
Cl1 -0.00007 -0.00045 0.00151
Cl2 -0.00167 -0.00208 -0.00518
Cl3 0.00027 0.00056 0.00186
Cl4 -0.00020 -0.00073 0.00115
Cl5 0.00004 0.00004 0.00159
Cl6 0.00683 0.00086 -0.01464
Cl7 0.00005 0.00067 0.00114
Cl8 -0.00019 0.00225 -0.00036
Cl9 0.00090 0.00210 -0.00205
Cl10 -0.00004 0.00105 0.00146
Cl11 -0.00961 -0.00531 -0.03332
Cl12 0.00028 0.00272 0.00100
Cl13 -0.00007 0.00054 -0.00031
Cl14 -0.00020 -0.00020 0.00076
Cl15 0.00003 -0.00020 -0.00003
Cl16 -0.00029 0.00132 -0.00058
Cl17 -0.00006 0.00057 0.00062
Cl18 0.00016 -0.00015 0.00093
Cl19 0.00060 0.00275 -0.00049
Cl20 0.00025 0.00038 0.00139
Cl21 -0.01222 -0.00575 -0.03664
Cl22 0.00023 0.00303 0.00085
Cl23 0.00109 0.00250 -0.00250
Cl24 -0.00037 0.00037 0.00094
Cl25 -0.00074 -0.00257 -0.00463
Cl26 0.00034 0.00005 0.00115
Cl27 -0.00004 -0.00034 0.00047
Cl28 0.00873 0.00129 -0.01534
Cl29 0.00029 0.00012 0.00155
Cl30 0.00020 -0.00047 0.00102
Cl31 -0.00002 0.00024 0.00065
Cl32 0.00000 0.00054 -0.00058
Cl33 -0.00024 0.00057 0.00004
Cl34 -0.00004 -0.00030 0.00048
Cl35 -0.00006 -0.00047 -0.00035
Cl36 0.00025 0.00045 -0.00112
Mn1 0.00921 0.03592 0.07883
Mn2 -0.00579 -0.00291 0.01377
Mn3 -0.00025 -0.00320 0.00018
Mn4 0.00022 -0.00153 -0.00036
Ni1 0.00030 0.00009 -0.00270
Ni2 0.00395 -0.01215 0.00252
Ni3 -0.00011 -0.00150 0.00031
Ni4 -0.00052 -0.00304 0.00082
Cu1 0.00017 -0.00045 -0.00227
Cu2 -0.00037 -0.00011 -0.00210
Cu3 0.00070 0.00077 -0.00021
Cu4 0.00012 0.00078 -0.00018
Zn1 0.00034 -0.00115 -0.00291
Zn2 -0.00016 0.00076 -0.00061
Zn3 0.00046 0.00098 -0.00183
Zn4 0.00433 -0.01376 0.00348
Zn5 -0.00616 -0.00385 0.01459
Zn6 -0.00083 -0.00161 -0.00378

Mn2 moved by 0.01500 -0.00001 0.00002; energy -124500.432936
Cl1 -0.00010 -0.00029 0.00022
Cl2 -0.00029 -0.00104 -0.00019
Cl3 0.00021 0.00027 0.00055
Cl4 -0.00029 -0.00035 0.00033
Cl5 0.00000 -0.00011 0.00054
Cl6 0.00629 -0.01113 0.00477
Cl7 -0.00004 0.00040 -0.00003
Cl8 0.00697 0.00194 0.01363
Cl9 0.00723 -0.01315 0.00541
Cl10 -0.00005 0.00054 -0.00002
Cl11 0.01744 0.00979 -0.01908
Cl12 -0.00043 0.00083 0.00083
Cl13 -0.00001 0.00041 0.00061
Cl14 -0.00016 -0.00023 0.00027
Cl15 0.00029 0.00000 -0.00031
Cl16 -0.00060 -0.00108 -0.00023
Cl17 0.00013 -0.00075 -0.00007
Cl18 0.00003 -0.00016 0.00009
Cl19 0.00010 -0.00092 -0.00059
Cl20 0.00021 -0.00002 0.00014
Cl21 -0.00027 0.00086 0.00087
Cl22 -0.00007 0.00021 0.00008
Cl23 -0.00014 0.00093 0.00044
Cl24 -0.00024 -0.00011 -0.00012
Cl25 0.01944 0.01178 -0.01965
Cl26 0.00008 0.00036 0.00007
Cl27 -0.00008 -0.00034 -0.00008
Cl28 0.00635 0.00148 0.01145
Cl29 0.00026 0.00014 0.00010
Cl30 0.00013 0.00019 0.00082
Cl31 0.00008 0.00002 0.00034
Cl32 -0.00006 -0.00027 -0.00004
Cl33 -0.00017 -0.00014 -0.00024
Cl34 -0.00010 -0.00037 -0.00004
Cl35 0.00011 -0.00034 -0.00012
Cl36 0.00024 -0.00013 -0.00059
Mn1 0.02217 -0.00298 0.00472
Mn2 -0.09455 0.00095 0.00077
Mn3 -0.00567 0.00235 -0.00413
Mn4 0.00103 -0.00018 0.00002
Ni1 0.00016 0.00025 -0.00082
Ni2 0.01967 -0.00254 0.00461
Ni3 -0.00009 0.00000 0.00025
Ni4 -0.00084 0.00029 0.00011
Cu1 0.00022 0.00021 -0.00011
Cu2 -0.00047 -0.00052 -0.00064
Cu3 0.00070 0.00001 0.00037
Cu4 0.00003 0.00065 -0.00034
Zn1 0.00036 -0.00035 0.00000
Zn2 -0.00062 0.00057 -0.00035
Zn3 0.00034 0.00035 -0.00024
Zn4 0.00107 -0.00025 0.00050
Zn5 -0.00528 0.00240 -0.00414
Zn6 -0.00075 -0.00043 -0.00072

Mn2 moved by -0.01500 0.00001 -0.00002; energy -124500.432933
Cl1 -0.00047 -0.00025 0.00006
Cl2 0.00044 0.00131 -0.00008
Cl3 0.00043 0.00005 0.00014
Cl4 0.00000 0.00026 -0.00010
Cl5 -0.00013 0.00000 0.00024
Cl6 -0.00642 0.01096 -0.00524
Cl7 -0.00017 0.00027 0.00001
Cl8 -0.00703 -0.00164 -0.01334
Cl9 -0.00732 0.01351 -0.00582
Cl10 -0.00003 0.00037 0.00033
Cl11 -0.01910 -0.01041 0.01993
Cl12 0.00064 -0.00066 -0.00073
Cl13 -0.00018 -0.00056 -0.00052
Cl14 0.00004 -0.00001 0.00008
Cl15 0.00006 -0.00006 0.00030
Cl16 0.00058 0.00096 0.00021
Cl17 -0.00009 0.00064 0.00028
Cl18 -0.00003 0.00012 0.00028
Cl19 0.00009 0.00102 0.00024
Cl20 0.00021 -0.00011 0.00014
Cl21 0.00036 -0.00052 -0.00110
Cl22 0.00010 0.00021 -0.00018
Cl23 -0.00006 -0.00073 -0.00087
Cl24 -0.00016 -0.00019 -0.00023
Cl25 -0.01784 -0.01123 0.01826
Cl26 0.00023 0.00017 0.00068
Cl27 0.00006 -0.00043 -0.00017
Cl28 -0.00638 -0.00152 -0.01225
Cl29 0.00027 0.00002 0.00017
Cl30 -0.00019 0.00010 0.00007
Cl31 0.00011 0.00010 0.00017
Cl32 0.00014 0.00029 -0.00046
Cl33 -0.00026 0.00005 -0.00013
Cl34 -0.00020 -0.00033 0.00000
Cl35 0.00009 -0.00052 -0.00015
Cl36 0.00008 -0.00003 -0.00016
Mn1 -0.02249 0.00269 -0.00428
Mn2 0.09473 -0.00111 -0.00001
Mn3 0.00575 -0.00250 0.00423
Mn4 -0.00099 0.00025 -0.00049
Ni1 0.00050 -0.00006 -0.00003
Ni2 -0.01981 0.00283 -0.00428
Ni3 -0.00084 -0.00016 -0.00009
Ni4 0.00059 -0.00055 0.00074
Cu1 -0.00016 0.00011 -0.00055
Cu2 0.00005 -0.00018 -0.00037
Cu3 0.00028 0.00051 0.00040
Cu4 0.00040 0.00016 0.00035
Zn1 0.00002 0.00019 0.00005
Zn2 0.00078 -0.00038 0.00016
Zn3 -0.00041 -0.00016 -0.00060
Zn4 -0.00124 0.00006 0.00017
Zn5 0.00524 -0.00279 0.00511
Zn6 -0.00028 -0.00013 -0.00058

Mn2 moved by 0.00289 0.01472 0.00005; energy -124500.432922
Cl1 -0.00018 -0.00016 0.00072
Cl2 -0.00054 -0.00257 -0.00186
Cl3 0.00016 0.00069 0.00009
Cl4 0.00004 -0.00095 0.00081
Cl5 0.00001 -0.00016 0.00061
Cl6 -0.00797 0.02841 -0.01060
Cl7 -0.00014 0.00044 -0.00055
Cl8 0.00436 0.00653 0.01250
Cl9 -0.01056 0.02904 -0.01028
Cl10 -0.00008 0.00073 -0.00039
Cl11 0.00910 0.01230 -0.00817
Cl12 0.00091 -0.00058 -0.00220
Cl13 0.00000 -0.00316 -0.00116
Cl14 0.00008 -0.00137 -0.00019
Cl15 -0.00001 -0.00190 0.00037
Cl16 -0.00027 -0.00258 -0.00155
Cl17 -0.00015 -0.00217 -0.00110
Cl18 0.00011 -0.00060 0.00039
Cl19 0.00006 -0.00175 -0.00111
Cl20 0.00007 0.00014 0.00014
Cl21 0.00099 -0.00070 -0.00257
Cl22 0.00010 -0.00091 -0.00040
Cl23 0.00006 -0.00286 -0.00164
Cl24 -0.00021 -0.00006 -0.00048
Cl25 0.01106 0.01382 -0.00916
Cl26 -0.00001 0.00061 -0.00020
Cl27 -0.00002 -0.00026 -0.00027
Cl28 0.00372 0.00702 0.01280
Cl29 0.00024 0.00032 -0.00041
Cl30 -0.00009 0.00063 0.00048
Cl31 0.00016 -0.00016 0.00040
Cl32 0.00030 -0.00065 0.00031
Cl33 -0.00018 -0.00067 -0.00018
Cl34 -0.00020 -0.00033 -0.00004
Cl35 0.00033 -0.00029 0.00066
Cl36 0.00014 -0.00188 -0.00030
Mn1 0.00140 -0.00841 0.00619
Mn2 -0.01712 -0.09486 -0.01269
Mn3 0.00130 0.01171 0.01061
Mn4 0.00007 0.00434 0.00200
Ni1 0.00048 -0.00027 -0.00122
Ni2 0.00096 -0.00712 0.00644
Ni3 -0.00024 0.00122 -0.00052
Ni4 0.00026 0.00261 0.00118
Cu1 0.00013 0.00019 0.00054
Cu2 -0.00033 -0.00069 -0.00007
Cu3 0.00031 -0.00053 0.00011
Cu4 0.00018 0.00016 -0.00069
Zn1 -0.00012 -0.00093 0.00003
Zn2 0.00050 0.00339 0.00040
Zn3 0.00015 0.00148 -0.00140
Zn4 -0.00015 0.00417 0.00276
Zn5 0.00145 0.01024 0.01061
Zn6 -0.00064 -0.00063 0.00024

Mn2 moved by -0.00289 -0.01472 -0.00005; energy -124500.432919
Cl1 -0.00039 -0.00039 -0.00044
Cl2 0.00071 0.00284 0.00159
Cl3 0.00048 -0.00038 0.00060
Cl4 -0.00034 0.00085 -0.00059
Cl5 -0.00015 0.00005 0.00017
Cl6 0.00882 -0.03019 0.01046
Cl7 -0.00007 0.00023 0.00053
Cl8 -0.00432 -0.00639 -0.01225
Cl9 0.00950 -0.02742 0.00960
Cl10 0.00001 0.00018 0.00070
Cl11 -0.00925 -0.01222 0.00795
Cl12 -0.00069 0.00077 0.00229
Cl13 -0.00018 0.00300 0.00125
Cl14 -0.00021 0.00113 0.00054
Cl15 0.00037 0.00184 -0.00038
Cl16 0.00023 0.00248 0.00153
Cl17 0.00019 0.00206 0.00130
Cl18 -0.00011 0.00057 -0.00002
Cl19 0.00013 0.00184 0.00076
Cl20 0.00035 -0.00027 0.00014
Cl21 -0.00091 0.00101 0.00236
Cl22 -0.00007 0.00134 0.00031
Cl23 -0.00026 0.00307 0.00122
Cl24 -0.00019 -0.00024 0.00013
Cl25 -0.01086 -0.01405 0.00872
Cl26 0.00033 -0.00008 0.00094
Cl27 0.00000 -0.00051 0.00001
Cl28 -0.00390 -0.00696 -0.01377
Cl29 0.00029 -0.00016 0.00068
Cl30 0.00004 -0.00034 0.00041
Cl31 0.00003 0.00029 0.00011
Cl32 -0.00022 0.00067 -0.00080
Cl33 -0.00025 0.00059 -0.00020
Cl34 -0.00009 -0.00038 0.00001
Cl35 -0.00013 -0.00057 -0.00092
Cl36 0.00017 0.00173 -0.00044
Mn1 -0.00176 0.00848 -0.00563
Mn2 0.01729 0.09508 0.01366
Mn3 -0.00122 -0.01170 -0.01035
Mn4 -0.00003 -0.00427 -0.00246
Ni1 0.00017 0.00047 0.00037
Ni2 -0.00110 0.00714 -0.00620
Ni3 -0.00069 -0.00139 0.00067
Ni4 -0.00051 -0.00287 -0.00033
Cu1 -0.00007 0.00014 -0.00120
Cu2 -0.00008 -0.00001 -0.00094
Cu3 0.00067 0.00105 0.00066
Cu4 0.00025 0.00064 0.00070
Zn1 0.00050 0.00078 0.00002
Zn2 -0.00034 -0.00320 -0.00058
Zn3 -0.00021 -0.00129 0.00056
Zn4 -0.00002 -0.00435 -0.00210
Zn5 -0.00151 -0.01073 -0.00978
Zn6 -0.00039 0.00006 -0.00155

Mn2 moved by 0.00150 0.00339 0.01454; energy -124500.433021
Cl1 -0.00028 0.00032 -0.00092
Cl2 -0.00099 -0.00225 0.00191
Cl3 0.00013 0.00023 -0.00108
Cl4 -0.00008 0.00020 0.00011
Cl5 -0.00021 0.00007 -0.00041
Cl6 0.00100 0.00238 0.00503
Cl7 -0.00016 -0.00020 -0.00128
Cl8 0.01232 0.00514 0.03405
Cl9 0.00117 0.00118 0.00482
Cl10 -0.00014 -0.00006 -0.00136
Cl11 -0.00882 -0.00105 0.01464
Cl12 -0.00006 -0.00232 0.00024
Cl13 0.00006 -0.00134 0.00063
Cl14 0.00007 -0.00065 -0.00026
Cl15 0.00010 -0.00060 0.00038
Cl16 -0.00109 -0.00221 0.00184
Cl17 0.00000 -0.00258 -0.00075
Cl18 0.00006 -0.00001 -0.00031
Cl19 -0.00009 -0.00275 -0.00102
Cl20 0.00012 -0.00018 -0.00099
Cl21 0.00026 -0.00241 0.00033
Cl22 -0.00003 -0.00042 -0.00036
Cl23 -0.00018 -0.00054 0.00048
Cl24 -0.00005 -0.00064 -0.00119
Cl25 -0.00762 -0.00134 0.01322
Cl26 -0.00004 0.00002 -0.00080
Cl27 -0.00002 -0.00070 -0.00081
Cl28 0.00983 0.00472 0.03286
Cl29 0.00035 -0.00031 -0.00086
Cl30 -0.00017 0.00039 -0.00038
Cl31 0.00001 0.00015 -0.00027
Cl32 0.00022 0.00000 -0.00008
Cl33 -0.00008 -0.00021 -0.00049
Cl34 -0.00012 -0.00050 -0.00070
Cl35 -0.00005 0.00006 -0.00101
Cl36 0.00009 -0.00067 -0.00006
Mn1 0.00581 0.00278 -0.01300
Mn2 -0.00871 -0.03458 -0.07721
Mn3 -0.00403 0.01404 -0.00176
Mn4 0.00027 0.00317 -0.00032
Ni1 -0.00016 -0.00064 0.00066
Ni2 0.00579 0.00374 -0.01219
Ni3 -0.00024 -0.00046 0.00028
Ni4 -0.00042 0.00127 0.00015
Cu1 0.00037 0.00132 0.00195
Cu2 -0.00024 0.00024 0.00129
Cu3 0.00067 0.00035 0.00214
Cu4 -0.00022 -0.00015 0.00079
Zn1 0.00011 0.00012 0.00281
Zn2 -0.00011 0.00143 -0.00015
Zn3 0.00023 -0.00059 0.00000
Zn4 0.00033 0.00317 -0.00008
Zn5 -0.00438 0.01304 -0.00270
Zn6 -0.00055 0.00080 0.00220

Mn2 moved by -0.00150 -0.00339 -0.01454; energy -124500.433008
Cl1 -0.00029 -0.00085 0.00120
Cl2 0.00115 0.00253 -0.00221
Cl3 0.00051 0.00009 0.00176
Cl4 -0.00021 -0.00029 0.00012
Cl5 0.00007 -0.00018 0.00119
Cl6 -0.00124 -0.00201 -0.00558
Cl7 -0.00006 0.00087 0.00126
Cl8 -0.01117 -0.00408 -0.03196
Cl9 -0.00107 -0.00153 -0.00510
Cl10 0.00007 0.00097 0.00167
Cl11 0.00876 0.00097 -0.01509
Cl12 0.00028 0.00249 -0.00012
Cl13 -0.00024 0.00118 -0.00052
Cl14 -0.00019 0.00042 0.00062
Cl15 0.00026 0.00053 -0.00038
Cl16 0.00105 0.00209 -0.00184
Cl17 0.00004 0.00245 0.00095
Cl18 -0.00006 -0.00002 0.00068
Cl19 0.00028 0.00287 0.00067
Cl20 0.00031 0.00004 0.00128
Cl21 -0.00018 0.00275 -0.00058
Cl22 0.00006 0.00085 0.00026
Cl23 -0.00002 0.00073 -0.00092
Cl24 -0.00035 0.00034 0.00083
Cl25 0.00751 0.00120 -0.01332
Cl26 0.00036 0.00051 0.00155
Cl27 0.00001 -0.00007 0.00056
Cl28 -0.01103 -0.00569 -0.03573
Cl29 0.00018 0.00047 0.00113
Cl30 0.00012 -0.00011 0.00127
Cl31 0.00018 -0.00003 0.00078
Cl32 -0.00014 0.00002 -0.00042
Cl33 -0.00036 0.00012 0.00012
Cl34 -0.00018 -0.00021 0.00066
Cl35 0.00025 -0.00093 0.00075
Cl36 0.00023 0.00052 -0.00069
Mn1 -0.00625 -0.00278 0.01373
Mn2 0.00891 0.03478 0.07817
Mn3 0.00407 -0.01401 0.00183
Mn4 -0.00023 -0.00309 -0.00018
Ni1 0.00080 0.00083 -0.00153
Ni2 -0.00582 -0.00366 0.01228
Ni3 -0.00069 0.00030 -0.00011
Ni4 0.00018 -0.00153 0.00072
Cu1 -0.00031 -0.00100 -0.00261
Cu2 -0.00018 -0.00094 -0.00230
Cu3 0.00031 0.00018 -0.00138
Cu4 0.00066 0.00096 -0.00077
Zn1 0.00027 -0.00029 -0.00276
Zn2 0.00027 -0.00124 -0.00004
Zn3 -0.00029 0.00077 -0.00085
Zn4 -0.00050 -0.00337 0.00077
Zn5 0.00438 -0.01358 0.00371
Zn6 -0.00048 -0.00137 -0.00351

Mn3 moved by 0.01500 -0.00001 0.00002; energy -124500.432937
Cl1 -0.00023 -0.00035 -0.00010
Cl2 0.00020 0.00016 -0.00044
Cl3 0.00017 -0.00015 0.00056
Cl4 -0.00018 0.00078 0.00078
Cl5 -0.00016 -0.00009 0.00052
Cl6 0.00002 0.00054 0.00032
Cl7 -0.00002 0.00041 0.00034
Cl8 0.00723 -0.01350 0.00560
Cl9 0.00703 0.00177 0.01341
Cl10 0.00005 0.00053 0.00020
Cl11 -0.00053 -0.00101 -0.00040
Cl12 0.01729 0.01107 -0.01802
Cl13 0.00635 -0.01129 0.00503
Cl14 -0.00037 0.00055 0.00115
Cl15 -0.00019 -0.00122 -0.00008
Cl16 0.01946 0.01044 -0.02018
Cl17 0.00635 0.00141 0.01202
Cl18 0.00001 -0.00099 -0.00022
Cl19 0.00013 -0.00009 -0.00026
Cl20 0.00026 -0.00017 0.00008
Cl21 -0.00006 0.00006 -0.00001
Cl22 0.00007 0.00020 0.00010
Cl23 -0.00025 -0.00022 0.00002
Cl24 -0.00019 -0.00018 -0.00004
Cl25 -0.00064 0.00068 0.00068
Cl26 0.00010 0.00030 0.00041
Cl27 -0.00009 -0.00028 -0.00043
Cl28 0.00010 -0.00062 -0.00045
Cl29 0.00031 0.00007 0.00011
Cl30 0.00003 0.00019 0.00042
Cl31 0.00006 0.00011 0.00029
Cl32 0.00000 0.00007 -0.00007
Cl33 -0.00022 -0.00001 -0.00019
Cl34 -0.00012 -0.00030 -0.00004
Cl35 0.00005 -0.00036 -0.00039
Cl36 0.00036 -0.00011 -0.00029
Mn1 0.00084 -0.00024 0.00054
Mn2 -0.00560 0.00248 -0.00371
Mn3 -0.09443 0.00152 0.00018
Mn4 0.02232 -0.00269 0.00432
Ni1 -0.00044 0.00052 -0.00077
Ni2 0.01968 -0.00278 0.00445
Ni3 -0.00031 -0.00037 0.00007
Ni4 -0.00027 0.00003 0.00001
Cu1 0.00021 -0.00013 -0.00035
Cu2 -0.00048 -0.00047 -0.00063
Cu3 0.00070 0.00033 0.00062
Cu4 -0.00001 0.00030 -0.00005
Zn1 0.00057 0.00007 0.00019
Zn2 -0.00518 0.00272 -0.00470
Zn3 0.00113 -0.00004 -0.00025
Zn4 0.00029 0.00016 0.00049
Zn5 -0.00072 0.00025 0.00021
Zn6 -0.00070 -0.00005 -0.00107

Mn3 moved by -0.01500 0.00001 -0.00002; energy -124500.432935
Cl1 -0.00034 -0.00020 0.00038
Cl2 -0.00004 0.00010 0.00016
Cl3 0.00047 0.00046 0.00013
Cl4 -0.00012 -0.00086 -0.00055
Cl5 0.00002 -0.00002 0.00026
Cl6 -0.00015 -0.00044 -0.00081
Cl7 -0.00020 0.00026 -0.00037
Cl8 -0.00730 0.01319 -0.00566
Cl9 -0.00714 -0.00204 -0.01417
Cl10 -0.00013 0.00039 0.00010
Cl11 0.00063 0.00101 0.00004
Cl12 -0.01884 -0.01160 0.01928
Cl13 -0.00653 0.01141 -0.00495
Cl14 0.00024 -0.00080 -0.00080
Cl15 0.00055 0.00114 0.00006
Cl16 -0.01769 -0.00992 0.01894
Cl17 -0.00630 -0.00138 -0.01157
Cl18 0.00000 0.00096 0.00059
Cl19 0.00006 0.00019 -0.00009
Cl20 0.00016 0.00004 0.00020
Cl21 0.00015 0.00027 -0.00022
Cl22 -0.00003 0.00023 -0.00020
Cl23 0.00004 0.00043 -0.00045
Cl24 -0.00021 -0.00012 -0.00031
Cl25 0.00045 -0.00084 -0.00089
Cl26 0.00022 0.00023 0.00033
Cl27 0.00008 -0.00049 0.00017
Cl28 -0.00012 0.00072 -0.00010
Cl29 0.00022 0.00010 0.00016
Cl30 -0.00009 0.00010 0.00046
Cl31 0.00013 0.00001 0.00022
Cl32 0.00008 -0.00005 -0.00043
Cl33 -0.00021 -0.00008 -0.00019
Cl34 -0.00018 -0.00041 0.00000
Cl35 0.00015 -0.00050 0.00012
Cl36 -0.00004 -0.00005 -0.00045
Mn1 -0.00117 0.00021 0.00004
Mn2 0.00583 -0.00236 0.00463
Mn3 0.09448 -0.00140 0.00009
Mn4 -0.02229 0.00301 -0.00465
Ni1 0.00109 -0.00034 -0.00009
Ni2 -0.01982 0.00268 -0.00435
Ni3 -0.00062 0.00021 0.00009
Ni4 0.00003 -0.00028 0.00084
Cu1 -0.00015 0.00046 -0.00031
Cu2 0.00006 -0.00023 -0.00038
Cu3 0.00028 0.00020 0.00015
Cu4 0.00043 0.00051 0.00006
Zn1 -0.00019 -0.00023 -0.00014
Zn2 0.00534 -0.00258 0.00449
Zn3 -0.00120 0.00024 -0.00060
Zn4 -0.00046 -0.00034 0.00018
Zn5 0.00067 -0.00068 0.00073
Zn6 -0.00032 -0.00052 -0.00023

Mn3 moved by 0.00289 0.01472 0.00005; energy -124500.432916
Cl1 -0.00028 -0.00214 0.00024
Cl2 -0.00011 -0.00173 0.00023
Cl3 0.00055 -0.00084 0.00110
Cl4 0.00002 -0.00301 -0.00136
Cl5 0.00003 -0.00129 0.00004
Cl6 0.00002 -0.00303 -0.00145
Cl7 -0.00019 0.00085 -0.00006
Cl8 -0.00962 0.02762 -0.00997
Cl9 0.00432 0.00652 0.01223
Cl10 0.00009 0.00058 0.00085
Cl11 -0.00020 -0.00255 -0.00173
Cl12 0.01059 0.01400 -0.00868
Cl13 -0.00927 0.03076 -0.01065
Cl14 0.00091 -0.00095 -0.00234
Cl15 -0.00043 -0.00273 -0.00176
Cl16 0.00940 0.01215 -0.00813
Cl17 0.00386 0.00692 0.01340
Cl18 -0.00004 -0.00181 -0.00074
Cl19 0.00020 -0.00053 0.00004
Cl20 0.00035 -0.00083 0.00021
Cl21 0.00019 -0.00110 -0.00047
Cl22 0.00005 0.00015 0.00018
Cl23 0.00009 -0.00081 0.00050
Cl24 -0.00015 -0.00034 0.00005
Cl25 0.00070 -0.00078 -0.00236
Cl26 0.00014 0.00031 0.00019
Cl27 -0.00018 -0.00004 -0.00070
Cl28 -0.00018 -0.00204 -0.00149
Cl29 0.00018 0.00013 0.00008
Cl30 -0.00003 0.00022 0.00005
Cl31 0.00010 0.00020 0.00003
Cl32 -0.00007 0.00034 -0.00043
Cl33 -0.00028 0.00013 -0.00013
Cl34 -0.00018 -0.00026 -0.00043
Cl35 -0.00001 -0.00020 -0.00076
Cl36 0.00024 -0.00001 0.00017
Mn1 -0.00013 0.00430 0.00254
Mn2 0.00138 0.01169 0.01091
Mn3 -0.01667 -0.09564 -0.01314
Mn4 0.00152 -0.00854 0.00575
Ni1 0.00068 0.00298 0.00035
Ni2 0.00090 -0.00702 0.00641
Ni3 -0.00075 -0.00087 0.00006
Ni4 0.00002 -0.00047 -0.00041
Cu1 -0.00021 -0.00067 -0.00048
Cu2 -0.00036 -0.00051 -0.00001
Cu3 0.00066 0.00033 0.00124
Cu4 0.00009 0.00022 0.00064
Zn1 0.00049 0.00150 -0.00077
Zn2 0.00164 0.01053 0.01023
Zn3 -0.00010 0.00435 0.00205
Zn4 0.00008 0.00130 -0.00067
Zn5 0.00040 0.00308 0.00095
Zn6 -0.00044 -0.00043 -0.00161

Mn3 moved by -0.00289 -0.01472 -0.00005; energy -124500.432918
Cl1 -0.00029 0.00159 0.00004
Cl2 0.00027 0.00200 -0.00051
Cl3 0.00009 0.00115 -0.00042
Cl4 -0.00031 0.00292 0.00158
Cl5 -0.00016 0.00118 0.00074
Cl6 -0.00014 0.00313 0.00098
Cl7 -0.00002 -0.00018 0.00004
Cl8 0.01052 -0.02921 0.01019
Cl9 -0.00452 -0.00662 -0.01295
Cl10 -0.00016 0.00033 -0.00054
Cl11 0.00032 0.00253 0.00138
Cl12 -0.01077 -0.01376 0.00900
Cl13 0.00809 -0.02900 0.01042
Cl14 -0.00102 0.00073 0.00268
Cl15 0.00078 0.00267 0.00173
Cl16 -0.00916 -0.01235 0.00798
Cl17 -0.00366 -0.00700 -0.01280
Cl18 0.00004 0.00178 0.00110
Cl19 -0.00001 0.00063 -0.00039
Cl20 0.00007 0.00070 0.00007
Cl21 -0.00009 0.00142 0.00025
Cl22 -0.00002 0.00028 -0.00028
Cl23 -0.00029 0.00102 -0.00093
Cl24 -0.00025 0.00004 -0.00041
Cl25 -0.00091 0.00060 0.00216
Cl26 0.00017 0.00022 0.00056
Cl27 0.00017 -0.00073 0.00044
Cl28 0.00016 0.00214 0.00094
Cl29 0.00035 0.00003 0.00019
Cl30 -0.00003 0.00007 0.00083
Cl31 0.00008 -0.00008 0.00048
Cl32 0.00015 -0.00032 -0.00007
Cl33 -0.00015 -0.00021 -0.00025
Cl34 -0.00011 -0.00044 0.00039
Cl35 0.00021 -0.00066 0.00049
Cl36 0.00007 -0.00014 -0.00092
Mn1 -0.00020 -0.00433 -0.00196
Mn2 -0.00116 -0.01172 -0.01016
Mn3 0.01682 0.09537 0.01319
Mn4 -0.00146 0.00851 -0.00620
Ni1 -0.00002 -0.00279 -0.00120
Ni2 -0.00104 0.00719 -0.00623
Ni3 -0.00018 0.00071 0.00009
Ni4 -0.00026 0.00021 0.00127
Cu1 0.00027 0.00100 -0.00017
Cu2 -0.00006 -0.00019 -0.00100
Cu3 0.00032 0.00019 -0.00047
Cu4 0.00034 0.00058 -0.00063
Zn1 -0.00010 -0.00165 0.00083
Zn2 -0.00147 -0.01028 -0.01030
Zn3 0.00003 -0.00416 -0.00288
Zn4 -0.00026 -0.00149 0.00134
Zn5 -0.00045 -0.00351 -0.00002
Zn6 -0.00059 -0.00013 0.00031

Mn3 moved by 0.00150 0.00339 0.01454; energy -124500.433013
Cl1 -0.00033 -0.00085 0.00046
Cl2 0.00000 -0.00043 0.00025
Cl3 0.00047 0.00017 0.00048
Cl4 -0.00022 -0.00068 0.00079
Cl5 -0.00006 -0.00080 0.00003
Cl6 0.00008 -0.00119 0.00034
Cl7 -0.00033 0.00043 -0.00126
Cl8 0.00095 0.00151 0.00494
Cl9 0.01130 0.00430 0.03203
Cl10 -0.00006 0.00091 -0.00074
Cl11 -0.00099 -0.00213 0.00163
Cl12 -0.00737 -0.00120 0.01327
Cl13 0.00101 0.00213 0.00524
Cl14 0.00020 -0.00269 0.00055
Cl15 -0.00090 -0.00245 0.00202
Cl16 -0.00876 -0.00103 0.01484
Cl17 0.01097 0.00541 0.03553
Cl18 -0.00020 -0.00285 -0.00067
Cl19 0.00017 0.00003 -0.00066
Cl20 0.00035 -0.00022 -0.00034
Cl21 0.00017 -0.00039 -0.00051
Cl22 -0.00011 0.00027 -0.00074
Cl23 -0.00003 0.00030 -0.00021
Cl24 -0.00032 -0.00013 -0.00074
Cl25 -0.00029 -0.00248 0.00008
Cl26 0.00014 -0.00013 -0.00034
Cl27 -0.00020 -0.00065 -0.00133
Cl28 -0.00002 -0.00240 -0.00112
Cl29 0.00025 -0.00001 -0.00078
Cl30 0.00004 -0.00034 -0.00042
Cl31 0.00014 -0.00029 -0.00061
Cl32 -0.00018 -0.00016 -0.00135
Cl33 -0.00013 -0.00020 -0.00094
Cl34 -0.00013 -0.00084 -0.00088
Cl35 -0.00012 -0.00085 -0.00162
Cl36 0.00018 0.00049 -0.00135
Mn1 0.00008 0.00309 0.00020
Mn2 -0.00392 0.01394 -0.00132
Mn3 -0.00896 -0.03480 -0.07787
Mn4 0.00607 0.00289 -0.01352
Ni1 0.00000 0.00155 -0.00063
Ni2 0.00567 0.00374 -0.01210
Ni3 -0.00046 0.00010 0.00224
Ni4 -0.00067 -0.00064 0.00146
Cu1 0.00012 0.00023 0.00150
Cu2 -0.00023 0.00053 0.00146
Cu3 0.00093 0.00143 0.00261
Cu4 0.00023 0.00139 0.00206
Zn1 0.00043 -0.00042 0.00036
Zn2 -0.00429 0.01354 -0.00317
Zn3 0.00040 0.00338 -0.00078
Zn4 0.00017 -0.00071 0.00074
Zn5 -0.00020 0.00112 0.00038
Zn6 -0.00099 -0.00090 0.00050

Mn3 moved by -0.00150 -0.00339 -0.01454; energy -124500.433012
Cl1 -0.00023 0.00030 -0.00017
Cl2 0.00015 0.00069 -0.00054
Cl3 0.00017 0.00015 0.00021
Cl4 -0.00007 0.00060 -0.00055
Cl5 -0.00007 0.00068 0.00076
Cl6 -0.00021 0.00130 -0.00083
Cl7 0.00012 0.00024 0.00124
Cl8 -0.00120 -0.00112 -0.00512
Cl9 -0.01263 -0.00534 -0.03459
Cl10 -0.00001 0.00002 0.00105
Cl11 0.00111 0.00213 -0.00202
Cl12 0.00750 0.00135 -0.01328
Cl13 -0.00107 -0.00255 -0.00508
Cl14 -0.00032 0.00245 -0.00017
Cl15 0.00124 0.00237 -0.00201
Cl16 0.00890 0.00099 -0.01476
Cl17 -0.00975 -0.00447 -0.03301
Cl18 0.00020 0.00280 0.00104
Cl19 0.00002 0.00007 0.00030
Cl20 0.00008 0.00009 0.00062
Cl21 -0.00007 0.00072 0.00028
Cl22 0.00014 0.00016 0.00065
Cl23 -0.00017 -0.00010 -0.00023
Cl24 -0.00009 -0.00017 0.00039
Cl25 0.00009 0.00231 -0.00032
Cl26 0.00017 0.00066 0.00108
Cl27 0.00019 -0.00012 0.00106
Cl28 0.00001 0.00251 0.00056
Cl29 0.00028 0.00017 0.00105
Cl30 -0.00009 0.00063 0.00130
Cl31 0.00005 0.00041 0.00112
Cl32 0.00026 0.00018 0.00086
Cl33 -0.00030 0.00011 0.00056
Cl34 -0.00016 0.00014 0.00084
Cl35 0.00032 0.00000 0.00136
Cl36 0.00013 -0.00065 0.00060
Mn1 -0.00041 -0.00313 0.00040
Mn2 0.00419 -0.01400 0.00225
Mn3 0.00909 0.03461 0.07796
Mn4 -0.00591 -0.00285 0.01291
Ni1 0.00065 -0.00135 -0.00024
Ni2 -0.00592 -0.00363 0.01244
Ni3 -0.00047 -0.00026 -0.00209
Ni4 0.00044 0.00039 -0.00061
Cu1 -0.00006 0.00009 -0.00216
Cu2 -0.00019 -0.00123 -0.00246
Cu3 0.00006 -0.00090 -0.00185
Cu4 0.00021 -0.00059 -0.00205
Zn1 -0.00004 0.00025 -0.00032
Zn2 0.00440 -0.01324 0.00292
Zn3 -0.00046 -0.00317 -0.00008
Zn4 -0.00035 0.00053 -0.00005
Zn5 0.00016 -0.00156 0.00056
Zn6 -0.00004 0.00033 -0.00181

Mn4 moved by 0.01500 -0.00001 0.00002; energy -124500.432953
Cl1 -0.00028 0.00066 0.00085
Cl2 -0.00017 -0.00028 0.00019
Cl3 0.00034 0.00013 0.00006
Cl4 -0.00042 -0.00198 -0.00021
Cl5 -0.00003 -0.00112 -0.00010
Cl6 0.00002 0.00008 -0.00054
Cl7 -0.00011 0.00038 -0.00002
Cl8 -0.00034 -0.00107 -0.00024
Cl9 -0.00023 0.00074 0.00070
Cl10 -0.00010 0.00017 0.00040
Cl11 0.00015 0.00046 0.00040
Cl12 0.00620 -0.01158 0.00462
Cl13 0.01717 0.01104 -0.01944
Cl14 0.00682 0.00191 0.01353
Cl15 0.00714 -0.01262 0.00535
Cl16 0.00591 0.00165 0.01136
Cl17 0.01614 0.01036 -0.01867
Cl18 -0.00023 0.00128 0.00166
Cl19 0.00013 0.00005 0.00000
Cl20 0.00006 -0.00008 0.00025
Cl21 0.00010 0.00006 -0.00016
Cl22 0.00000 0.00025 -0.00005
Cl23 0.00006 0.00013 -0.00011
Cl24 -0.00012 -0.00031 -0.00027
Cl25 0.00003 -0.00085 -0.00026
Cl26 0.00021 0.00024 0.00035
Cl27 0.00015 -0.00034 0.00033
Cl28 -0.00010 -0.00007 -0.00019
Cl29 0.00025 0.00004 0.00027
Cl30 -0.00010 0.00019 0.00050
Cl31 0.00009 0.00014 0.00026
Cl32 0.00003 0.00008 -0.00038
Cl33 -0.00023 0.00001 -0.00013
Cl34 -0.00021 -0.00025 -0.00030
Cl35 0.00016 -0.00037 -0.00014
Cl36 0.00005 0.00003 -0.00020
Mn1 -0.00080 0.00048 0.00004
Mn2 0.00113 -0.00012 0.00063
Mn3 0.02235 -0.00303 0.00452
Mn4 -0.09216 0.00169 -0.00043
Ni1 0.00171 -0.00020 -0.00002
Ni2 -0.00501 0.00242 -0.00396
Ni3 -0.00069 -0.00021 0.00000
Ni4 0.00004 -0.00040 0.00039
Cu1 -0.00018 0.00044 -0.00069
Cu2 0.00003 -0.00059 -0.00053
Cu3 0.00022 0.00008 0.00020
Cu4 0.00040 0.00043 0.00020
Zn1 -0.00061 0.00044 -0.00034
Zn2 0.02105 -0.00306 0.00523
Zn3 -0.00607 0.00259 -0.00487
Zn4 -0.00025 0.00002 -0.00016
Zn5 0.00042 0.00003 0.00057
Zn6 -0.00011 -0.00014 -0.00045

Mn4 moved by -0.01500 0.00001 -0.00002; energy -124500.432952
Cl1 -0.00029 -0.00120 -0.00056
Cl2 0.00032 0.00054 -0.00047
Cl3 0.00030 0.00018 0.00062
Cl4 0.00012 0.00189 0.00043
Cl5 -0.00010 0.00101 0.00088
Cl6 -0.00015 0.00003 0.00007
Cl7 -0.00011 0.00029 0.00000
Cl8 0.00021 0.00120 0.00015
Cl9 0.00020 -0.00080 -0.00106
Cl10 0.00003 0.00074 -0.00009
Cl11 -0.00004 -0.00047 -0.00077
Cl12 -0.00600 0.01149 -0.00450
Cl13 -0.01564 -0.01051 0.01841
Cl14 -0.00691 -0.00197 -0.01285
Cl15 -0.00681 0.01291 -0.00538
Cl16 -0.00595 -0.00189 -0.01163
Cl17 -0.01787 -0.01108 0.02006
Cl18 0.00023 -0.00133 -0.00129
Cl19 0.00005 0.00005 -0.00035
Cl20 0.00036 -0.00006 0.00003
Cl21 -0.00001 0.00026 -0.00007
Cl22 0.00003 0.00017 -0.00005
Cl23 -0.00026 0.00007 -0.00032
Cl24 -0.00028 0.00001 -0.00008
Cl25 -0.00023 0.00067 0.00004
Cl26 0.00010 0.00029 0.00039
Cl27 -0.00016 -0.00043 -0.00059
Cl28 0.00009 0.00017 -0.00037
Cl29 0.00028 0.00012 0.00000
Cl30 0.00005 0.00010 0.00038
Cl31 0.00010 -0.00001 0.00025
Cl32 0.00004 -0.00006 -0.00012
Cl33 -0.00020 -0.00010 -0.00024
Cl34 -0.00008 -0.00045 0.00026
Cl35 0.00004 -0.00048 -0.00013
Cl36 0.00026 -0.00018 -0.00055
Mn1 0.00047 -0.00050 0.00055
Mn2 -0.00090 0.00019 0.00026
Mn3 -0.02226 0.00267 -0.00455
Mn4 0.09224 -0.00176 -0.00014
Ni1 -0.00106 0.00039 -0.00084
Ni2 0.00487 -0.00229 0.00420
Ni3 -0.00024 0.00005 0.00016
Ni4 -0.00028 0.00015 0.00047
Cu1 0.00024 -0.00012 0.00003
Cu2 -0.00045 -0.00011 -0.00048
Cu3 0.00077 0.00044 0.00057
Cu4 0.00003 0.00037 -0.00018
Zn1 0.00099 -0.00060 0.00039
Zn2 -0.02089 0.00346 -0.00530
Zn3 0.00601 -0.00244 0.00400
Zn4 0.00008 -0.00021 0.00083
Zn5 -0.00046 -0.00045 0.00037
Zn6 -0.00092 -0.00043 -0.00086

Mn4 moved by 0.00289 0.01472 0.00005; energy -124500.432916
Cl1 -0.00011 -0.00327 -0.00129
Cl2 0.00027 -0.00077 0.00079
Cl3 0.00026 -0.00173 0.00047
Cl4 -0.00014 -0.00307 -0.00161
Cl5 -0.00011 -0.00181 -0.00057
Cl6 -0.00015 -0.00197 0.00011
Cl7 0.00011 0.00046 0.00075
Cl8 -0.00051 -0.00231 -0.00140
Cl9 0.00083 -0.00059 -0.00232
Cl10 0.00013 -0.00037 0.00075
Cl11 0.00035 -0.00320 -0.00145
Cl12 -0.00805 0.02943 -0.00974
Cl13 0.01021 0.01380 -0.00889
Cl14 0.00361 0.00678 0.01424
Cl15 -0.00964 0.03084 -0.01105
Cl16 0.00384 0.00673 0.01296
Cl17 0.00833 0.01326 -0.00788
Cl18 0.00095 -0.00052 -0.00230
Cl19 0.00013 0.00001 0.00009
Cl20 0.00031 -0.00132 -0.00036
Cl21 0.00020 -0.00056 0.00002
Cl22 -0.00012 0.00036 -0.00008
Cl23 -0.00003 0.00024 0.00038
Cl24 -0.00008 -0.00087 -0.00005
Cl25 -0.00044 -0.00219 -0.00145
Cl26 0.00009 0.00029 0.00034
Cl27 -0.00009 0.00007 -0.00009
Cl28 0.00010 -0.00131 -0.00068
Cl29 0.00034 -0.00023 0.00029
Cl30 -0.00004 0.00026 0.00027
Cl31 0.00008 0.00029 -0.00025
Cl32 0.00000 0.00019 -0.00071
Cl33 -0.00018 0.00009 -0.00038
Cl34 -0.00032 0.00001 -0.00058
Cl35 0.00007 -0.00035 -0.00066
Cl36 -0.00004 0.00048 -0.00058
Mn1 0.00020 0.00357 0.00097
Mn2 0.00010 0.00435 0.00265
Mn3 0.00152 -0.00852 0.00594
Mn4 -0.01607 -0.09580 -0.01411
Ni1 0.00034 0.00376 0.00186
Ni2 0.00137 0.00958 0.00923
Ni3 -0.00065 -0.00035 0.00079
Ni4 -0.00039 -0.00091 0.00040
Cu1 0.00006 -0.00011 -0.00103
Cu2 -0.00040 -0.00113 -0.00078
Cu3 0.00039 -0.00004 0.00087
Cu4 0.00031 0.00040 0.00089
Zn1 0.00063 0.00330 0.00088
Zn2 0.00128 -0.00832 0.00678
Zn3 0.00125 0.01081 0.01013
Zn4 0.00001 -0.00042 -0.00071
Zn5 0.00025 0.00124 -0.00054
Zn6 -0.00037 0.00143 -0.00131

Mn4 moved by -0.00289 -0.01472 -0.00005; energy -124500.432915
Cl1 -0.00046 0.00272 0.00157
Cl2 -0.00011 0.00104 -0.00107
Cl3 0.00038 0.00205 0.00021
Cl4 -0.00016 0.00299 0.00182
Cl5 -0.00002 0.00171 0.00135
Cl6 0.00003 0.00207 -0.00058
Cl7 -0.00032 0.00021 -0.00078
Cl8 0.00039 0.00242 0.00131
Cl9 -0.00087 0.00051 0.00197
Cl10 -0.00021 0.00128 -0.00045
Cl11 -0.00025 0.00319 0.00109
Cl12 0.00927 -0.03118 0.01016
Cl13 -0.01002 -0.01400 0.00878
Cl14 -0.00355 -0.00697 -0.01348
Cl15 0.00896 -0.02909 0.01072
Cl16 -0.00403 -0.00687 -0.01338
Cl17 -0.00855 -0.01328 0.00822
Cl18 -0.00094 0.00050 0.00265
Cl19 0.00005 0.00010 -0.00044
Cl20 0.00011 0.00118 0.00064
Cl21 -0.00011 0.00089 -0.00024
Cl22 0.00015 0.00007 -0.00001
Cl23 -0.00018 -0.00003 -0.00081
Cl24 -0.00032 0.00057 -0.00030
Cl25 0.00025 0.00201 0.00124
Cl26 0.00023 0.00023 0.00040
Cl27 0.00007 -0.00084 -0.00016
Cl28 -0.00011 0.00141 0.00013
Cl29 0.00019 0.00039 -0.00002
Cl30 -0.00002 0.00003 0.00062
Cl31 0.00011 -0.00017 0.00076
Cl32 0.00008 -0.00017 0.00021
Cl33 -0.00025 -0.00017 0.00000
Cl34 0.00003 -0.00072 0.00054
Cl35 0.00014 -0.00051 0.00039
Cl36 0.00036 -0.00064 -0.00017
Mn1 -0.00052 -0.00360 -0.00039
Mn2 0.00013 -0.00428 -0.00178
Mn3 -0.00147 0.00852 -0.00584
Mn4 0.01604 0.09590 0.01368
Ni1 0.00031 -0.00357 -0.00271
Ni2 -0.00153 -0.00955 -0.00912
Ni3 -0.00028 0.00019 -0.00063
Ni4 0.00014 0.00065 0.00045
Cu1 0.00000 0.00043 0.00037
Cu2 -0.00001 0.00043 -0.00023
Cu3 0.00059 0.00056 -0.00010
Cu4 0.00012 0.00041 -0.00087
Zn1 -0.00025 -0.00345 -0.00082
Zn2 -0.00113 0.00841 -0.00694
Zn3 -0.00131 -0.01055 -0.01086
Zn4 -0.00018 0.00023 0.00139
Zn5 -0.00030 -0.00167 0.00147
Zn6 -0.00065 -0.00199 0.00002

Mn4 moved by 0.00150 0.00339 0.01454; energy -124500.433014
Cl1 -0.00032 -0.00083 0.00095
Cl2 0.00023 0.00028 -0.00012
Cl3 0.00028 -0.00051 0.00077
Cl4 -0.00137 -0.00243 0.00243
Cl5 -0.00023 -0.00302 -0.00051
Cl6 -0.00009 -0.00057 0.00010
Cl7 -0.00027 0.00094 -0.00095
Cl8 -0.00100 -0.00205 0.00179
Cl9 0.00012 -0.00222 0.00007
Cl10 0.00004 0.00059 0.00031
Cl11 0.00033 -0.00137 0.00037
Cl12 0.00071 0.00267 0.00451
Cl13 -0.00695 -0.00090 0.01438
Cl14 0.01199 0.00551 0.03602
Cl15 0.00197 0.00206 0.00499
Cl16 0.00937 0.00497 0.03255
Cl17 -0.00862 -0.00125 0.01497
Cl18 -0.00043 -0.00270 0.00054
Cl19 -0.00005 0.00015 -0.00093
Cl20 0.00027 -0.00079 -0.00020
Cl21 0.00018 0.00022 -0.00068
Cl22 -0.00005 0.00003 -0.00115
Cl23 -0.00005 0.00073 -0.00128
Cl24 -0.00007 -0.00039 -0.00058
Cl25 -0.00027 -0.00271 -0.00106
Cl26 0.00018 0.00010 -0.00029
Cl27 -0.00018 -0.00018 -0.00092
Cl28 0.00007 -0.00057 -0.00081
Cl29 0.00012 0.00012 -0.00054
Cl30 -0.00003 -0.00017 -0.00028
Cl31 0.00016 -0.00033 -0.00070
Cl32 -0.00005 -0.00050 -0.00147
Cl33 -0.00006 -0.00050 -0.00103
Cl34 -0.00034 -0.00059 -0.00121
Cl35 0.00005 -0.00093 -0.00130
Cl36 -0.00007 0.00010 -0.00166
Mn1 -0.00037 0.00155 0.00042
Mn2 0.00041 0.00317 0.00037
Mn3 0.00593 0.00294 -0.01310
Mn4 -0.00893 -0.03541 -0.07737
Ni1 0.00069 0.00303 -0.00079
Ni2 -0.00409 0.01222 -0.00226
Ni3 -0.00055 0.00088 0.00236
Ni4 -0.00017 0.00010 0.00269
Cu1 -0.00037 -0.00040 0.00040
Cu2 -0.00006 -0.00021 0.00126
Cu3 0.00048 0.00092 0.00221
Cu4 0.00054 0.00157 0.00227
Zn1 -0.00016 0.00164 -0.00025
Zn2 0.00613 0.00369 -0.01418
Zn3 -0.00442 0.01379 -0.00358
Zn4 -0.00057 -0.00089 0.00177
Zn5 0.00022 -0.00084 0.00100
Zn6 -0.00027 -0.00070 -0.00033

Mn4 moved by -0.00150 -0.00339 -0.01454; energy -124500.433021
Cl1 -0.00025 0.00030 -0.00065
Cl2 -0.00008 -0.00002 -0.00017
Cl3 0.00036 0.00082 -0.00008
Cl4 0.00106 0.00232 -0.00218
Cl5 0.00010 0.00289 0.00129
Cl6 -0.00003 0.00068 -0.00059
Cl7 0.00006 -0.00025 0.00092
Cl8 0.00088 0.00218 -0.00192
Cl9 -0.00015 0.00215 -0.00045
Cl10 -0.00012 0.00032 0.00000
Cl11 -0.00023 0.00136 -0.00074
Cl12 -0.00060 -0.00222 -0.00447
Cl13 0.00685 0.00078 -0.01417
Cl14 -0.01084 -0.00470 -0.03342
Cl15 -0.00149 -0.00240 -0.00492
Cl16 -0.01057 -0.00612 -0.03486
Cl17 0.00850 0.00108 -0.01486
Cl18 0.00043 0.00266 -0.00015
Cl19 0.00024 -0.00004 0.00058
Cl20 0.00015 0.00065 0.00049
Cl21 -0.00009 0.00010 0.00045
Cl22 0.00008 0.00040 0.00106
Cl23 -0.00015 -0.00054 0.00086
Cl24 -0.00033 0.00009 0.00023
Cl25 0.00008 0.00255 0.00084
Cl26 0.00013 0.00043 0.00104
Cl27 0.00016 -0.00059 0.00066
Cl28 -0.00008 0.00067 0.00025
Cl29 0.00041 0.00004 0.00081
Cl30 -0.00002 0.00046 0.00117
Cl31 0.00003 0.00045 0.00122
Cl32 0.00013 0.00052 0.00097
Cl33 -0.00037 0.00041 0.00065
Cl34 0.00005 -0.00011 0.00116
Cl35 0.00015 0.00008 0.00103
Cl36 0.00039 -0.00025 0.00091
Mn1 0.00004 -0.00159 0.00018
Mn2 -0.00019 -0.00311 0.00053
Mn3 -0.00596 -0.00300 0.01337
Mn4 0.00893 0.03549 0.07687
Ni1 -0.00003 -0.00283 -0.00008
Ni2 0.00400 -0.01223 0.00253
Ni3 -0.00038 -0.00104 -0.00221
Ni4 -0.00007 -0.00035 -0.00184
Cu1 0.00043 0.00072 -0.00107
Cu2 -0.00036 -0.00049 -0.00227
Cu3 0.00050 -0.00040 -0.00145
Cu4 -0.00011 -0.00076 -0.00226
Zn1 0.00054 -0.00179 0.00029
Zn2 -0.00585 -0.00352 0.01387
Zn3 0.00431 -0.01348 0.00267
Zn4 0.00040 0.00071 -0.00109
Zn5 -0.00027 0.00042 -0.00005
Zn6 -0.00075 0.00013 -0.00098

Ni1 moved by 0.01500 -0.00001 0.00002; energy -124500.432896
Cl1 0.01145 0.00716 -0.01331
Cl2 0.00014 0.00022 -0.00034
Cl3 0.01273 -0.01047 0.00578
Cl4 0.01162 0.00054 0.01065
Cl5 0.01052 0.00726 -0.01244
Cl6 -0.00019 0.00018 -0.00002
Cl7 0.00001 0.00138 0.00082
Cl8 -0.00028 -0.00030 0.00023
Cl9 0.00000 -0.00016 -0.00024
Cl10 -0.00037 -0.00136 -0.00031
Cl11 0.00023 0.00000 -0.00012
Cl12 0.00018 0.00015 -0.00024
Cl13 -0.00006 -0.00126 -0.00042
Cl14 -0.00017 -0.00204 -0.00014
Cl15 0.00009 0.00128 0.00149
Cl16 -0.00011 -0.00011 0.00009
Cl17 0.00004 0.00094 0.00088
Cl18 0.01214 -0.01027 0.00544
Cl19 0.00009 0.00007 -0.00025
Cl20 0.01265 0.00119 0.01231
Cl21 -0.00001 0.00020 -0.00008
Cl22 0.00016 0.00034 -0.00032
Cl23 -0.00007 0.00014 -0.00028
Cl24 -0.00064 0.00125 0.00117
Cl25 -0.00009 -0.00011 0.00000
Cl26 0.00006 0.00028 0.00046
Cl27 -0.00011 -0.00034 -0.00036
Cl28 0.00001 0.00010 -0.00028
Cl29 0.00047 -0.00123 -0.00038
Cl30 0.00002 0.00006 0.00041
Cl31 0.00009 -0.00003 0.00016
Cl32 0.00008 0.00005 -0.00027
Cl33 -0.00033 -0.00005 0.00024
Cl34 0.00000 -0.00059 0.00015
Cl35 0.00008 -0.00049 -0.00007
Cl36 0.00010 -0.00004 -0.00031
Mn1 0.00002 -0.00028 0.00037
Mn2 -0.00005 0.00023 -0.00008
Mn3 -0.00073 0.00046 -0.00031
Mn4 0.00140 -0.00022 0.00005
Ni1 -0.10008 0.00675 -0.01151
Ni2 0.00037 0.00021 0.00026
Ni3 -0.00011 -0.00023 0.00010
Ni4 -0.00047 -0.00032 0.00031
Cu1 0.00119 -0.00018 0.00012
Cu2 -0.00086 0.00015 -0.00100
Cu3 0.00072 0.00040 0.00063
Cu4 0.00004 0.00064 -0.00034
Zn1 0.02009 -0.00307 0.00558
Zn2 -0.00582 0.00264 -0.00463
Zn3 0.01990 -0.00286 0.00454
Zn4 0.00010 -0.00010 0.00062
Zn5 -0.00028 -0.00034 0.00043
Zn6 -0.00596 0.00219 -0.00526

Ni1 moved by -0.01500 0.00001 -0.00002; energy -124500.432886
Cl1 -0.01008 -0.00710 0.01253
Cl2 0.00001 0.00005 0.00005
Cl3 -0.01225 0.01133 -0.00517
Cl4 -0.01212 -0.00085 -0.01093
Cl5 -0.01265 -0.00798 0.01433
Cl6 0.00006 -0.00007 -0.00046
Cl7 -0.00023 -0.00071 -0.00084
Cl8 0.00015 0.00041 -0.00033
Cl9 -0.00003 0.00009 -0.00012
Cl10 0.00029 0.00227 0.00061
Cl11 -0.00012 -0.00001 -0.00024
Cl12 0.00003 0.00004 0.00035
Cl13 -0.00013 0.00110 0.00052
Cl14 0.00005 0.00182 0.00050
Cl15 0.00026 -0.00134 -0.00149
Cl16 0.00009 0.00000 -0.00010
Cl17 0.00000 -0.00105 -0.00068
Cl18 -0.01194 0.00968 -0.00499
Cl19 0.00009 0.00003 -0.00010
Cl20 -0.01207 -0.00111 -0.01152
Cl21 0.00010 0.00013 -0.00015
Cl22 -0.00013 0.00008 0.00022
Cl23 -0.00013 0.00006 -0.00015
Cl24 0.00024 -0.00156 -0.00153
Cl25 -0.00011 -0.00006 -0.00021
Cl26 0.00026 0.00024 0.00028
Cl27 0.00010 -0.00042 0.00010
Cl28 -0.00002 0.00001 -0.00027
Cl29 0.00006 0.00139 0.00065
Cl30 -0.00008 0.00023 0.00048
Cl31 0.00010 0.00015 0.00035
Cl32 0.00000 -0.00003 -0.00024
Cl33 -0.00010 -0.00004 -0.00062
Cl34 -0.00030 -0.00012 -0.00019
Cl35 0.00012 -0.00036 -0.00020
Cl36 0.00022 -0.00012 -0.00044
Mn1 -0.00035 0.00024 0.00022
Mn2 0.00028 -0.00016 0.00096
Mn3 0.00081 -0.00056 0.00044
Mn4 -0.00136 0.00029 -0.00052
Ni1 0.10079 -0.00654 0.01062
Ni2 -0.00051 -0.00011 -0.00005
Ni3 -0.00082 0.00007 0.00005
Ni4 0.00022 0.00006 0.00055
Cu1 -0.00113 0.00050 -0.00078
Cu2 0.00044 -0.00086 -0.00002
Cu3 0.00026 0.00012 0.00014
Cu4 0.00039 0.00016 0.00035
Zn1 -0.01971 0.00306 -0.00544
Zn2 0.00598 -0.00242 0.00446
Zn3 -0.01996 0.00290 -0.00547
Zn4 -0.00027 -0.00008 0.00006
Zn5 0.00024 -0.00009 0.00050
Zn6 0.00493 -0.00279 0.00394

Ni1 moved by 0.00289 0.01472 0.00005; energy -124500.432777
Cl1 0.00523 0.01623 -0.00596
Cl2 0.00009 0.00037 -0.00081
Cl3 -0.00694 0.03379 -0.01006
Cl4 0.00255 0.01046 0.01010
Cl5 0.00553 0.01670 -0.00569
Cl6 -0.00027 0.00064 -0.00065
Cl7 -0.00012 -0.00196 -0.00124
Cl8 0.00017 -0.00080 0.00067
Cl9 0.00003 -0.00055 -0.00014
Cl10 -0.00003 -0.00220 -0.00169
Cl11 0.00011 0.00012 0.00033
Cl12 0.00005 -0.00149 0.00017
Cl13 -0.00009 -0.00148 -0.00079
Cl14 0.00002 -0.00289 -0.00136
Cl15 0.00110 -0.00038 -0.00215
Cl16 0.00004 -0.00110 -0.00039
Cl17 0.00021 -0.00274 -0.00110
Cl18 -0.00499 0.02966 -0.00957
Cl19 0.00012 0.00012 -0.00073
Cl20 0.00362 0.01130 0.01168
Cl21 0.00001 0.00027 -0.00048
Cl22 0.00012 0.00048 -0.00060
Cl23 -0.00009 0.00016 -0.00073
Cl24 0.00075 -0.00056 -0.00198
Cl25 -0.00008 -0.00011 0.00003
Cl26 0.00011 -0.00042 0.00006
Cl27 0.00022 -0.00169 -0.00010
Cl28 -0.00011 0.00027 -0.00040
Cl29 0.00035 -0.00101 -0.00029
Cl30 -0.00010 -0.00035 0.00035
Cl31 0.00015 -0.00024 0.00088
Cl32 -0.00007 0.00006 -0.00028
Cl33 -0.00045 0.00034 -0.00018
Cl34 0.00016 -0.00110 0.00049
Cl35 0.00012 -0.00063 -0.00009
Cl36 0.00013 0.00000 -0.00060
Mn1 -0.00041 -0.00085 0.00053
Mn2 0.00023 -0.00033 -0.00032
Mn3 0.00031 0.00285 0.00076
Mn4 0.00000 0.00371 0.00194
Ni1 -0.01251 -0.11557 -0.01461
Ni2 0.00021 0.00109 -0.00049
Ni3 -0.00053 -0.00065 -0.00006
Ni4 -0.00038 -0.00038 0.00094
Cu1 0.00012 0.00301 0.00158
Cu2 -0.00005 0.00152 0.00020
Cu3 0.00053 0.00157 0.00020
Cu4 0.00051 0.00045 -0.00060
Zn1 0.00150 -0.00759 0.00618
Zn2 0.00128 0.01009 0.00944
Zn3 0.00098 -0.00779 0.00548
Zn4 -0.00002 -0.00011 0.00151
Zn5 -0.00017 -0.00045 0.00146
Zn6 0.00075 0.01019 0.00912

Ni1 moved by -0.00289 -0.01472 -0.00005; energy -124500.432773
Cl1 -0.00538 -0.01667 0.00602
Cl2 0.00006 -0.00010 0.00052
Cl3 0.00637 -0.03106 0.01035
Cl4 -0.00310 -0.01069 -0.01036
Cl5 -0.00607 -0.01691 0.00669
Cl6 0.00015 -0.00053 0.00017
Cl7 -0.00009 0.00264 0.00122
Cl8 -0.00029 0.00092 -0.00077
Cl9 -0.00006 0.00047 -0.00022
Cl10 -0.00006 0.00310 0.00198
Cl11 -0.00001 -0.00013 -0.00069
Cl12 0.00016 0.00168 -0.00007
Cl13 -0.00010 0.00132 0.00089
Cl14 -0.00013 0.00267 0.00173
Cl15 -0.00076 0.00031 0.00215
Cl16 -0.00007 0.00099 0.00038
Cl17 -0.00017 0.00262 0.00130
Cl18 0.00616 -0.03196 0.01031
Cl19 0.00007 -0.00001 0.00038
Cl20 -0.00294 -0.01129 -0.01087
Cl21 0.00008 0.00006 0.00025
Cl22 -0.00008 -0.00006 0.00050
Cl23 -0.00011 0.00005 0.00031
Cl24 -0.00114 0.00026 0.00162
Cl25 -0.00012 -0.00006 -0.00025
Cl26 0.00020 0.00095 0.00068
Cl27 -0.00023 0.00093 -0.00016
Cl28 0.00010 -0.00017 -0.00015
Cl29 0.00018 0.00117 0.00056
Cl30 0.00005 0.00064 0.00053
Cl31 0.00004 0.00037 -0.00038
Cl32 0.00015 -0.00004 -0.00022
Cl33 0.00002 -0.00043 -0.00019
Cl34 -0.00045 0.00040 -0.00053
Cl35 0.00008 -0.00023 -0.00019
Cl36 0.00019 -0.00015 -0.00015
Mn1 0.00008 0.00082 0.00006
Mn2 0.00000 0.00040 0.00121
Mn3 -0.00023 -0.00295 -0.00064
Mn4 0.00004 -0.00365 -0.00243
Ni1 0.01320 0.11559 0.01373
Ni2 -0.00035 -0.00100 0.00070
Ni3 -0.00040 0.00049 0.00022
Ni4 0.00014 0.00013 -0.00009
Cu1 -0.00006 -0.00269 -0.00223
Cu2 -0.00037 -0.00223 -0.00121
Cu3 0.00045 -0.00105 0.00057
Cu4 -0.00008 0.00036 0.00061
Zn1 -0.00110 0.00740 -0.00612
Zn2 -0.00111 -0.01000 -0.00971
Zn3 -0.00107 0.00802 -0.00634
Zn4 -0.00015 -0.00008 -0.00083
Zn5 0.00013 0.00002 -0.00053
Zn6 -0.00180 -0.01065 -0.01034

Ni1 moved by 0.00150 0.00339 0.01454; energy -124500.432804
Cl1 -0.00418 0.00061 0.01789
Cl2 0.00011 -0.00015 -0.00154
Cl3 0.00391 0.00148 0.01101
Cl4 0.00887 0.00400 0.03511
Cl5 -0.00447 0.00042 0.01825
Cl6 -0.00031 0.00028 -0.00159
Cl7 -0.00011 0.00046 0.00089
Cl8 0.00010 0.00010 0.00017
Cl9 0.00005 -0.00006 -0.00063
Cl10 -0.00129 -0.00121 0.00194
Cl11 0.00010 0.00062 -0.00102
Cl12 0.00005 -0.00050 0.00041
Cl13 -0.00028 -0.00283 -0.00081
Cl14 -0.00120 -0.00227 0.00231
Cl15 -0.00020 -0.00258 0.00031
Cl16 -0.00002 -0.00059 -0.00033
Cl17 -0.00006 -0.00048 0.00100
Cl18 0.00350 0.00145 0.01055
Cl19 0.00013 -0.00034 -0.00131
Cl20 0.01217 0.00667 0.04054
Cl21 0.00005 -0.00014 -0.00121
Cl22 0.00011 0.00010 -0.00123
Cl23 -0.00006 -0.00032 -0.00138
Cl24 -0.00092 -0.00282 0.00006
Cl25 -0.00019 0.00007 -0.00072
Cl26 0.00004 -0.00019 0.00009
Cl27 0.00006 -0.00081 0.00017
Cl28 -0.00008 0.00008 -0.00129
Cl29 0.00032 -0.00266 -0.00070
Cl30 -0.00002 -0.00007 0.00010
Cl31 -0.00012 0.00063 -0.00017
Cl32 0.00001 -0.00008 -0.00087
Cl33 -0.00042 0.00028 -0.00076
Cl34 0.00002 -0.00037 0.00030
Cl35 -0.00001 -0.00043 -0.00066
Cl36 0.00013 -0.00032 -0.00127
Mn1 -0.00026 -0.00022 0.00263
Mn2 -0.00025 -0.00075 0.00154
Mn3 -0.00026 0.00148 -0.00015
Mn4 0.00050 0.00304 -0.00062
Ni1 -0.01891 -0.03780 -0.10462
Ni2 0.00019 -0.00036 0.00031
Ni3 -0.00047 -0.00033 0.00158
Ni4 -0.00038 0.00034 0.00224
Cu1 0.00019 0.00251 -0.00060
Cu2 -0.00057 0.00082 -0.00101
Cu3 0.00076 0.00012 0.00049
Cu4 0.00018 -0.00006 0.00041
Zn1 0.00625 0.00302 -0.01248
Zn2 -0.00406 0.01306 -0.00291
Zn3 0.00595 0.00313 -0.01320
Zn4 0.00017 0.00084 0.00301
Zn5 -0.00010 0.00048 0.00308
Zn6 -0.00472 0.01266 -0.00334

Ni1 moved by -0.00150 -0.00339 -0.01454; energy -124500.432815
Cl1 0.00382 -0.00111 -0.01767
Cl2 0.00004 0.00042 0.00126
Cl3 -0.00319 -0.00138 -0.01028
Cl4 -0.01071 -0.00535 -0.03780
Cl5 0.00412 -0.00058 -0.01740
Cl6 0.00018 -0.00017 0.00111
Cl7 -0.00011 0.00021 -0.00091
Cl8 -0.00022 0.00002 -0.00027
Cl9 -0.00008 -0.00001 0.00026
Cl10 0.00121 0.00211 -0.00162
Cl11 0.00001 -0.00064 0.00066
Cl12 0.00016 0.00069 -0.00031
Cl13 0.00009 0.00268 0.00090
Cl14 0.00109 0.00204 -0.00196
Cl15 0.00055 0.00252 -0.00032
Cl16 -0.00001 0.00049 0.00031
Cl17 0.00009 0.00037 -0.00080
Cl18 -0.00357 -0.00128 -0.01023
Cl19 0.00006 0.00045 0.00096
Cl20 -0.01014 -0.00543 -0.03716
Cl21 0.00004 0.00047 0.00098
Cl22 -0.00008 0.00032 0.00113
Cl23 -0.00014 0.00053 0.00096
Cl24 0.00053 0.00251 -0.00041
Cl25 -0.00001 -0.00024 0.00050
Cl26 0.00027 0.00072 0.00065
Cl27 -0.00008 0.00004 -0.00043
Cl28 0.00007 0.00003 0.00074
Cl29 0.00021 0.00282 0.00097
Cl30 -0.00003 0.00036 0.00078
Cl31 0.00031 -0.00050 0.00067
Cl32 0.00007 0.00010 0.00037
Cl33 -0.00001 -0.00037 0.00038
Cl34 -0.00031 -0.00033 -0.00034
Cl35 0.00021 -0.00043 0.00039
Cl36 0.00018 0.00017 0.00052
Mn1 -0.00008 0.00019 -0.00204
Mn2 0.00048 0.00082 -0.00065
Mn3 0.00034 -0.00158 0.00028
Mn4 -0.00045 -0.00298 0.00015
Ni1 0.01950 0.03790 0.10357
Ni2 -0.00033 0.00046 -0.00009
Ni3 -0.00046 0.00017 -0.00142
Ni4 0.00014 -0.00060 -0.00138
Cu1 -0.00013 -0.00218 -0.00006
Cu2 0.00015 -0.00152 0.00000
Cu3 0.00022 0.00040 0.00027
Cu4 0.00024 0.00087 -0.00040
Zn1 -0.00580 -0.00319 0.01249
Zn2 0.00422 -0.01295 0.00273
Zn3 -0.00608 -0.00293 0.01240
Zn4 -0.00034 -0.00102 -0.00233
Zn5 0.00005 -0.00091 -0.00215
Zn6 0.00369 -0.01314 0.00204

Ni2 moved by 0.01500 -0.00001 0.00002; energy -124500.432836
Cl1 -0.00044 -0.00062 0.00045
Cl2 0.00013 0.00064 0.00043
Cl3 0.00047 0.00018 0.00044
Cl4 -0.00004 -0.00003 -0.00020
Cl5 -0.00004 -0.00019 0.00031
Cl6 -0.00037 -0.00110 -0.00056
Cl7 -0.00017 0.00043 -0.00037
Cl8 0.01605 0.00862 -0.01517
Cl9 0.01833 0.00925 -0.01677
Cl10 -0.00004 0.00054 0.00047
Cl11 0.01118 -0.00920 0.00499
Cl12 0.01084 0.00011 0.00979
Cl13 -0.00041 -0.00123 -0.00027
Cl14 0.00003 -0.00081 -0.00003
Cl15 0.00024 0.00048 0.00057
Cl16 0.01096 -0.00875 0.00507
Cl17 -0.00027 0.00083 0.00093
Cl18 -0.00012 -0.00009 0.00032
Cl19 -0.00003 -0.00001 -0.00005
Cl20 0.00024 -0.00014 0.00028
Cl21 0.00014 -0.00054 -0.00033
Cl22 0.00004 0.00007 -0.00014
Cl23 0.00001 0.00013 -0.00054
Cl24 -0.00018 -0.00012 -0.00018
Cl25 0.01053 -0.00026 0.00926
Cl26 0.00020 0.00033 0.00034
Cl27 0.00005 -0.00032 -0.00014
Cl28 -0.00031 0.00091 0.00055
Cl29 0.00020 0.00014 0.00017
Cl30 -0.00013 0.00026 0.00008
Cl31 0.00015 0.00006 0.00026
Cl32 0.00014 0.00009 -0.00019
Cl33 -0.00021 -0.00009 -0.00009
Cl34 -0.00020 -0.00032 0.00003
Cl35 0.00019 -0.00034 0.00027
Cl36 -0.00003 -0.00043 -0.00010
Mn1 -0.00511 0.00246 -0.00395
Mn2 0.01986 -0.00286 0.00500
Mn3 0.01979 -0.00286 0.00470
Mn4 -0.00492 0.00248 -0.00450
Ni1 0.00077 0.00029 -0.00025
Ni2 -0.10774 0.00199 0.00011
Ni3 -0.00066 0.00015 -0.00035
Ni4 0.00031 0.00003 0.00062
Cu1 -0.00025 0.00001 -0.00043
Cu2 0.00004 -0.00026 -0.00023
Cu3 0.00020 0.00011 0.00023
Cu4 0.00038 0.00008 -0.00001
Zn1 0.00001 0.00012 -0.00048
Zn2 0.00112 -0.00013 0.00017
Zn3 -0.00079 0.00059 -0.00068
Zn4 -0.00084 0.00040 0.00010
Zn5 0.00102 -0.00043 0.00075
Zn6 -0.00030 -0.00062 -0.00070

Ni2 moved by -0.01500 0.00001 -0.00002; energy -124500.432838
Cl1 -0.00013 0.00007 -0.00016
Cl2 0.00002 -0.00037 -0.00071
Cl3 0.00017 0.00014 0.00025
Cl4 -0.00026 -0.00006 0.00042
Cl5 -0.00009 0.00008 0.00047
Cl6 0.00025 0.00122 0.00008
Cl7 -0.00004 0.00024 0.00035
Cl8 -0.01830 -0.00923 0.01637
Cl9 -0.01624 -0.00859 0.01510
Cl10 -0.00003 0.00037 -0.00016
Cl11 -0.01093 0.00871 -0.00529
Cl12 -0.01046 0.00027 -0.00924
Cl13 0.00022 0.00107 0.00036
Cl14 -0.00015 0.00058 0.00038
Cl15 0.00012 -0.00054 -0.00058
Cl16 -0.01113 0.00912 -0.00515
Cl17 0.00031 -0.00095 -0.00074
Cl18 0.00012 0.00005 0.00005
Cl19 0.00022 0.00011 -0.00030
Cl20 0.00018 0.00000 0.00000
Cl21 -0.00005 0.00087 0.00010
Cl22 -0.00002 0.00036 0.00005
Cl23 -0.00021 0.00007 0.00011
Cl24 -0.00022 -0.00018 -0.00017
Cl25 -0.01089 -0.00010 -0.00992
Cl26 0.00011 0.00020 0.00040
Cl27 -0.00006 -0.00045 -0.00011
Cl28 0.00029 -0.00080 -0.00110
Cl29 0.00033 0.00002 0.00010
Cl30 0.00007 0.00003 0.00081
Cl31 0.00004 0.00006 0.00025
Cl32 -0.00006 -0.00007 -0.00030
Cl33 -0.00022 0.00001 -0.00029
Cl34 -0.00009 -0.00038 -0.00007
Cl35 0.00001 -0.00051 -0.00054
Cl36 0.00034 0.00027 -0.00065
Mn1 0.00478 -0.00246 0.00455
Mn2 -0.01963 0.00279 -0.00420
Mn3 -0.01971 0.00290 -0.00450
Mn4 0.00496 -0.00244 0.00400
Ni1 -0.00011 -0.00010 -0.00061
Ni2 0.10760 -0.00189 0.00011
Ni3 -0.00027 -0.00031 0.00050
Ni4 -0.00055 -0.00029 0.00023
Cu1 0.00031 0.00031 -0.00023
Cu2 -0.00046 -0.00045 -0.00078
Cu3 0.00078 0.00041 0.00053
Cu4 0.00005 0.00072 0.00002
Zn1 0.00037 -0.00028 0.00054
Zn2 -0.00097 0.00032 -0.00036
Zn3 0.00072 -0.00040 -0.00017
Zn4 0.00066 -0.00058 0.00058
Zn5 -0.00106 0.00000 0.00018
Zn6 -0.00072 0.00005 -0.00060

Ni2 moved by 0.00289 0.01472 0.00005; energy -124500.432812
Cl1 -0.00001 -0.00109 0.00083
Cl2 0.00015 -0.00240 -0.00128
Cl3 0.00042 0.00028 0.00092
Cl4 -0.00021 -0.00168 0.00022
Cl5 0.00009 -0.00064 0.00058
Cl6 -0.00031 -0.00256 -0.00188
Cl7 -0.00022 0.00060 -0.00063
Cl8 0.00809 0.01726 -0.00749
Cl9 0.00866 0.01726 -0.00804
Cl10 -0.00018 0.00088 0.00003
Cl11 -0.00472 0.02806 -0.01009
Cl12 0.00301 0.01011 0.00913
Cl13 -0.00035 -0.00271 -0.00160
Cl14 -0.00023 -0.00174 -0.00081
Cl15 0.00024 -0.00258 -0.00114
Cl16 -0.00587 0.03031 -0.01027
Cl17 0.00080 -0.00070 -0.00193
Cl18 0.00010 -0.00104 -0.00009
Cl19 0.00019 -0.00095 -0.00045
Cl20 0.00027 -0.00016 0.00037
Cl21 -0.00013 -0.00147 -0.00109
Cl22 0.00012 -0.00027 0.00014
Cl23 -0.00016 -0.00154 -0.00008
Cl24 -0.00032 -0.00002 -0.00016
Cl25 0.00263 0.00980 0.00865
Cl26 0.00015 0.00030 0.00004
Cl27 -0.00001 -0.00032 -0.00045
Cl28 0.00076 -0.00062 -0.00233
Cl29 0.00022 0.00018 -0.00012
Cl30 -0.00019 0.00042 -0.00011
Cl31 0.00007 0.00018 0.00027
Cl32 0.00019 0.00014 0.00021
Cl33 -0.00020 -0.00013 -0.00002
Cl34 -0.00015 -0.00032 -0.00018
Cl35 0.00001 -0.00003 -0.00024
Cl36 0.00041 -0.00090 0.00026
Mn1 0.00118 0.00955 0.00947
Mn2 0.00126 -0.00711 0.00684
Mn3 0.00118 -0.00720 0.00646
Mn4 0.00136 0.00966 0.00899
Ni1 0.00057 0.00115 -0.00106
Ni2 -0.01890 -0.10936 -0.00610
Ni3 -0.00046 -0.00039 -0.00067
Ni4 0.00016 0.00083 -0.00025
Cu1 -0.00012 0.00002 0.00017
Cu2 -0.00003 -0.00023 0.00027
Cu3 0.00036 0.00015 0.00083
Cu4 -0.00001 -0.00032 0.00000
Zn1 0.00026 -0.00038 -0.00090
Zn2 0.00012 0.00370 0.00197
Zn3 0.00026 0.00299 0.00014
Zn4 0.00019 0.00278 0.00087
Zn5 0.00002 0.00338 0.00251
Zn6 -0.00071 -0.00112 -0.00069

Ni2 moved by -0.00289 -0.01472 -0.00005; energy -124500.432811
Cl1 -0.00056 0.00054 -0.00055
Cl2 0.00001 0.00267 0.00100
Cl3 0.00022 0.00004 -0.00024
Cl4 -0.00009 0.00159 0.00001
Cl5 -0.00022 0.00053 0.00020
Cl6 0.00020 0.00268 0.00141
Cl7 0.00001 0.00007 0.00061
Cl8 -0.00869 -0.01722 0.00767
Cl9 -0.00821 -0.01726 0.00740
Cl10 0.00010 0.00003 0.00027
Cl11 0.00593 -0.03032 0.01011
Cl12 -0.00257 -0.00979 -0.00859
Cl13 0.00015 0.00254 0.00168
Cl14 0.00011 0.00151 0.00116
Cl15 0.00011 0.00251 0.00113
Cl16 0.00474 -0.02816 0.00986
Cl17 -0.00075 0.00059 0.00213
Cl18 -0.00010 0.00100 0.00046
Cl19 0.00000 0.00105 0.00010
Cl20 0.00015 0.00003 -0.00008
Cl21 0.00023 0.00179 0.00086
Cl22 -0.00009 0.00069 -0.00023
Cl23 -0.00004 0.00175 -0.00034
Cl24 -0.00008 -0.00028 -0.00019
Cl25 -0.00305 -0.01010 -0.00931
Cl26 0.00016 0.00022 0.00071
Cl27 -0.00001 -0.00044 0.00020
Cl28 -0.00079 0.00071 0.00179
Cl29 0.00031 -0.00002 0.00039
Cl30 0.00013 -0.00013 0.00099
Cl31 0.00012 -0.00005 0.00025
Cl32 -0.00011 -0.00011 -0.00071
Cl33 -0.00023 0.00005 -0.00035
Cl34 -0.00014 -0.00038 0.00014
Cl35 0.00020 -0.00083 -0.00003
Cl36 -0.00010 0.00075 -0.00100
Mn1 -0.00150 -0.00966 -0.00896
Mn2 -0.00107 0.00721 -0.00597
Mn3 -0.00107 0.00707 -0.00632
Mn4 -0.00133 -0.00951 -0.00939
Ni1 0.00008 -0.00095 0.00021
Ni2 0.01876 0.10944 0.00633
Ni3 -0.00047 0.00023 0.00082
Ni4 -0.00040 -0.00109 0.00110
Cu1 0.00018 0.00030 -0.00083
Cu2 -0.00039 -0.00047 -0.00128
Cu3 0.00062 0.00037 -0.00006
Cu4 0.00044 0.00112 0.00001
Zn1 0.00012 0.00022 0.00095
Zn2 0.00004 -0.00351 -0.00214
Zn3 -0.00032 -0.00280 -0.00098
Zn4 -0.00037 -0.00296 -0.00019
Zn5 -0.00006 -0.00381 -0.00158
Zn6 -0.00031 0.00056 -0.00061

Ni2 moved by 0.00150 0.00339 0.01454; energy -124500.432876
Cl1 -0.00014 -0.00015 0.00027
Cl2 0.00019 -0.00072 0.00054
Cl3 0.00039 0.00061 -0.00051
Cl4 -0.00026 -0.00056 0.00040
Cl5 0.00001 -0.00017 -0.00004
Cl6 -0.00099 -0.00183 0.00145
Cl7 -0.00032 -0.00002 -0.00145
Cl8 -0.00639 -0.00007 0.01859
Cl9 -0.00615 -0.00013 0.01841
Cl10 -0.00024 0.00046 -0.00097
Cl11 0.00254 0.00155 0.01014
Cl12 0.00909 0.00369 0.03480
Cl13 -0.00103 -0.00197 0.00174
Cl14 -0.00008 -0.00238 -0.00047
Cl15 0.00029 -0.00089 0.00068
Cl16 0.00252 0.00130 0.01039
Cl17 -0.00007 -0.00252 0.00017
Cl18 -0.00001 -0.00056 -0.00012
Cl19 0.00009 -0.00049 -0.00047
Cl20 0.00009 0.00003 -0.00045
Cl21 0.00002 -0.00211 -0.00071
Cl22 0.00006 0.00008 -0.00041
Cl23 -0.00021 -0.00045 0.00008
Cl24 -0.00019 -0.00029 -0.00099
Cl25 0.00754 0.00244 0.03215
Cl26 0.00019 -0.00019 -0.00036
Cl27 0.00005 -0.00083 -0.00087
Cl28 -0.00009 -0.00238 -0.00021
Cl29 0.00030 -0.00020 -0.00066
Cl30 -0.00022 -0.00006 -0.00063
Cl31 0.00011 0.00003 -0.00040
Cl32 0.00006 0.00023 -0.00091
Cl33 -0.00021 -0.00001 -0.00054
Cl34 -0.00014 -0.00069 -0.00066
Cl35 -0.00012 -0.00038 -0.00118
Cl36 0.00027 -0.00001 -0.00025
Mn1 -0.00407 0.01208 -0.00214
Mn2 0.00577 0.00366 -0.01174
Mn3 0.00570 0.00358 -0.01221
Mn4 -0.00388 0.01225 -0.00264
Ni1 0.00056 -0.00027 -0.00024
Ni2 -0.01034 -0.03090 -0.09758
Ni3 -0.00086 -0.00058 0.00085
Ni4 0.00005 -0.00038 0.00055
Cu1 -0.00001 0.00101 0.00148
Cu2 0.00020 0.00068 0.00148
Cu3 0.00049 0.00106 0.00213
Cu4 0.00025 0.00042 0.00162
Zn1 -0.00027 -0.00066 0.00110
Zn2 0.00031 0.00284 -0.00045
Zn3 -0.00025 0.00140 -0.00059
Zn4 -0.00031 0.00124 0.00015
Zn5 0.00022 0.00252 0.00008
Zn6 -0.00049 -0.00029 0.00158

Ni2 moved by -0.00150 -0.00339 -0.01454; energy -124500.432873
Cl1 -0.00043 -0.00040 0.00002
Cl2 -0.00004 0.00099 -0.00083
Cl3 0.00025 -0.00029 0.00119
Cl4 -0.00004 0.00047 -0.00017
Cl5 -0.00014 0.00006 0.00082
Cl6 0.00088 0.00195 -0.00194
Cl7 0.00011 0.00069 0.00142
Cl8 0.00601 0.00011 -0.01863
Cl9 0.00638 0.00014 -0.01884
Cl10 0.00016 0.00046 0.00127
Cl11 -0.00251 -0.00137 -0.01056
Cl12 -0.00747 -0.00235 -0.03191
Cl13 0.00084 0.00181 -0.00164
Cl14 -0.00004 0.00214 0.00082
Cl15 0.00006 0.00082 -0.00068
Cl16 -0.00248 -0.00159 -0.01035
Cl17 0.00012 0.00240 0.00003
Cl18 0.00001 0.00052 0.00049
Cl19 0.00010 0.00060 0.00011
Cl20 0.00033 -0.00016 0.00073
Cl21 0.00008 0.00244 0.00049
Cl22 -0.00003 0.00035 0.00032
Cl23 0.00001 0.00066 -0.00051
Cl24 -0.00021 -0.00001 0.00064
Cl25 -0.00916 -0.00377 -0.03517
Cl26 0.00012 0.00071 0.00111
Cl27 -0.00006 0.00006 0.00061
Cl28 0.00007 0.00249 -0.00034
Cl29 0.00023 0.00036 0.00093
Cl30 0.00016 0.00035 0.00151
Cl31 0.00008 0.00010 0.00091
Cl32 0.00002 -0.00022 0.00042
Cl33 -0.00021 -0.00008 0.00017
Cl34 -0.00015 -0.00001 0.00062
Cl35 0.00032 -0.00048 0.00091
Cl36 0.00004 -0.00014 -0.00050
Mn1 0.00375 -0.01219 0.00273
Mn2 -0.00560 -0.00359 0.01267
Mn3 -0.00557 -0.00369 0.01228
Mn4 0.00392 -0.01211 0.00216
Ni1 0.00010 0.00046 -0.00062
Ni2 0.01021 0.03100 0.09782
Ni3 -0.00006 0.00042 -0.00069
Ni4 -0.00029 0.00013 0.00031
Cu1 0.00007 -0.00069 -0.00214
Cu2 -0.00062 -0.00138 -0.00249
Cu3 0.00049 -0.00053 -0.00136
Cu4 0.00018 0.00039 -0.00161
Zn1 0.00064 0.00050 -0.00105
Zn2 -0.00015 -0.00263 0.00026
Zn3 0.00019 -0.00120 -0.00026
Zn4 0.00013 -0.00143 0.00053
Zn5 -0.00026 -0.00296 0.00086
Zn6 -0.00053 -0.00028 -0.00288

Ni3 moved by 0.01500 -0.00001 0.00002; energy -124500.432978
Cl1 -0.00023 -0.00026 0.00014
Cl2 0.00007 -0.00107 -0.00058
Cl3 0.00034 0.00006 0.00041
Cl4 -0.00024 -0.00001 0.00019
Cl5 -0.00015 -0.00012 0.00084
Cl6 -0.00018 0.00000 -0.00010
Cl7 -0.00017 0.00033 0.00001
Cl8 -0.00005 0.00005 0.00006
Cl9 0.00013 0.00000 -0.00015
Cl10 -0.00004 0.00043 0.00009
Cl11 0.00011 -0.00013 -0.00020
Cl12 0.00012 0.00014 0.00006
Cl13 -0.00004 0.00002 -0.00017
Cl14 -0.00005 -0.00007 0.00014
Cl15 0.00019 -0.00003 -0.00011
Cl16 -0.00014 0.00009 0.00019
Cl17 -0.00003 -0.00001 0.00011
Cl18 0.00013 0.00011 -0.00016
Cl19 -0.00023 -0.00097 -0.00017
Cl20 0.00033 -0.00018 0.00009
Cl21 -0.00001 0.00113 0.00073
Cl22 0.01148 -0.00978 0.00512
Cl23 -0.00045 0.00066 0.00069
Cl24 -0.00021 -0.00031 -0.00018
Cl25 -0.00020 -0.00043 0.00022
Cl26 0.00027 0.00079 0.00082
Cl27 0.00015 -0.00101 -0.00033
Cl28 0.00004 0.00013 -0.00051
Cl29 0.00020 0.00014 -0.00006
Cl30 0.00017 -0.00172 0.00032
Cl31 0.01191 0.00327 0.01640
Cl32 0.00678 0.00410 -0.01007
Cl33 0.00818 0.00666 -0.00959
Cl34 -0.00002 0.00076 0.00139
Cl35 0.01188 -0.01534 0.00555
Cl36 0.01213 0.00139 0.01193
Mn1 -0.00092 0.00053 -0.00012
Mn2 0.00049 0.00019 0.00060
Mn3 0.00020 -0.00037 0.00013
Mn4 -0.00021 -0.00011 -0.00027
Ni1 0.00069 -0.00004 -0.00043
Ni2 -0.00027 0.00009 -0.00029
Ni3 -0.08834 0.01091 -0.02284
Ni4 0.01792 -0.00214 0.00428
Cu1 -0.00044 0.00043 -0.00067
Cu2 0.00055 -0.00079 0.00008
Cu3 -0.00329 0.00195 -0.00289
Cu4 0.01607 -0.00178 0.00400
Zn1 0.00004 0.00031 -0.00017
Zn2 0.00029 0.00012 0.00020
Zn3 -0.00039 -0.00007 -0.00056
Zn4 -0.00541 0.00240 -0.00431
Zn5 0.00125 -0.00034 0.00049
Zn6 -0.00038 -0.00011 -0.00035

Ni3 moved by -0.01500 0.00001 -0.00002; energy -124500.432992
Cl1 -0.00033 -0.00028 0.00015
Cl2 0.00008 0.00133 0.00029
Cl3 0.00030 0.00026 0.00028
Cl4 -0.00005 -0.00008 0.00004
Cl5 0.00002 0.00001 -0.00007
Cl6 0.00005 0.00010 -0.00039
Cl7 -0.00003 0.00034 -0.00001
Cl8 -0.00007 0.00006 -0.00016
Cl9 -0.00017 -0.00007 -0.00022
Cl10 -0.00003 0.00050 0.00024
Cl11 0.00000 0.00012 -0.00017
Cl12 0.00010 0.00003 0.00005
Cl13 -0.00014 -0.00017 0.00026
Cl14 -0.00008 -0.00016 0.00021
Cl15 0.00016 -0.00003 0.00011
Cl16 0.00012 -0.00020 -0.00020
Cl17 0.00007 -0.00010 0.00009
Cl18 -0.00013 -0.00014 0.00053
Cl19 0.00043 0.00107 -0.00019
Cl20 0.00009 0.00004 0.00018
Cl21 0.00010 -0.00081 -0.00095
Cl22 -0.01168 0.01077 -0.00529
Cl23 0.00024 -0.00047 -0.00112
Cl24 -0.00016 -0.00003 -0.00018
Cl25 0.00000 0.00027 -0.00044
Cl26 0.00005 -0.00030 -0.00011
Cl27 -0.00018 0.00029 0.00009
Cl28 -0.00005 -0.00003 -0.00004
Cl29 0.00035 -0.00001 0.00033
Cl30 -0.00021 0.00195 0.00055
Cl31 -0.01169 -0.00326 -0.01625
Cl32 -0.00848 -0.00460 0.01041
Cl33 -0.00688 -0.00623 0.00835
Cl34 -0.00028 -0.00140 -0.00140
Cl35 -0.01172 0.01410 -0.00574
Cl36 -0.01161 -0.00129 -0.01214
Mn1 0.00059 -0.00056 0.00071
Mn2 -0.00026 -0.00012 0.00029
Mn3 -0.00012 0.00027 0.00000
Mn4 0.00025 0.00018 -0.00021
Ni1 -0.00003 0.00023 -0.00042
Ni2 0.00013 0.00000 0.00051
Ni3 0.08742 -0.01143 0.02278
Ni4 -0.01816 0.00206 -0.00335
Cu1 0.00048 -0.00012 0.00004
Cu2 -0.00096 0.00008 -0.00108
Cu3 0.00426 -0.00136 0.00368
Cu4 -0.01562 0.00249 -0.00408
Zn1 0.00034 -0.00046 0.00024
Zn2 -0.00013 0.00008 -0.00038
Zn3 0.00032 0.00027 -0.00029
Zn4 0.00524 -0.00262 0.00496
Zn5 -0.00129 -0.00009 0.00045
Zn6 -0.00065 -0.00046 -0.00094

Ni3 moved by 0.00289 0.01472 0.00005; energy -124500.432699
Cl1 -0.00037 -0.00025 0.00013
Cl2 0.00006 -0.00133 -0.00088
Cl3 0.00042 -0.00011 0.00044
Cl4 -0.00021 0.00003 -0.00014
Cl5 -0.00022 0.00025 0.00044
Cl6 0.00003 -0.00102 -0.00065
Cl7 -0.00007 -0.00044 -0.00034
Cl8 -0.00002 0.00002 0.00001
Cl9 0.00003 0.00003 0.00028
Cl10 -0.00010 -0.00047 0.00000
Cl11 0.00011 -0.00052 -0.00018
Cl12 -0.00001 0.00026 -0.00009
Cl13 -0.00011 0.00017 -0.00068
Cl14 -0.00006 0.00004 -0.00039
Cl15 0.00016 -0.00001 -0.00066
Cl16 -0.00026 0.00055 -0.00045
Cl17 -0.00001 0.00007 -0.00039
Cl18 0.00013 0.00028 -0.00046
Cl19 -0.00023 -0.00217 -0.00164
Cl20 0.00013 -0.00042 0.00078
Cl21 0.00022 -0.00248 -0.00127
Cl22 -0.00725 0.03111 -0.00931
Cl23 0.00075 -0.00066 -0.00213
Cl24 0.00016 -0.00153 0.00015
Cl25 0.00011 -0.00078 0.00044
Cl26 0.00055 -0.00201 -0.00071
Cl27 -0.00039 -0.00150 -0.00095
Cl28 -0.00002 -0.00176 -0.00017
Cl29 0.00045 -0.00148 0.00032
Cl30 0.00007 -0.00144 -0.00079
Cl31 0.00618 0.01332 0.01774
Cl32 0.00403 0.01264 -0.00436
Cl33 0.00321 0.01473 -0.00430
Cl34 0.00087 -0.00023 -0.00033
Cl35 -0.01114 0.04038 -0.01137
Cl36 0.00429 0.01083 0.01090
Mn1 0.00017 0.00275 0.00098
Mn2 0.00027 0.00135 -0.00022
Mn3 -0.00021 -0.00085 0.00046
Mn4 -0.00015 -0.00024 0.00080
Ni1 0.00025 -0.00048 -0.00053
Ni2 0.00012 -0.00030 -0.00042
Ni3 -0.00665 -0.12686 -0.02347
Ni4 0.00073 -0.00596 0.00505
Cu1 0.00012 0.00288 0.00085
Cu2 -0.00029 0.00162 0.00092
Cu3 0.00153 0.01144 0.01057
Cu4 0.00159 -0.00531 0.00386
Zn1 0.00049 0.00040 -0.00056
Zn2 0.00018 0.00004 0.00120
Zn3 -0.00030 -0.00024 0.00027
Zn4 0.00119 0.01055 0.00982
Zn5 -0.00017 0.00359 0.00254
Zn6 -0.00036 0.00148 -0.00107

Ni3 moved by -0.00289 -0.01472 -0.00005; energy -124500.432699
Cl1 -0.00019 -0.00029 0.00016
Cl2 0.00010 0.00160 0.00059
Cl3 0.00022 0.00042 0.00025
Cl4 -0.00009 -0.00012 0.00037
Cl5 0.00009 -0.00036 0.00033
Cl6 -0.00016 0.00112 0.00017
Cl7 -0.00013 0.00111 0.00035
Cl8 -0.00010 0.00009 -0.00011
Cl9 -0.00006 -0.00011 -0.00065
Cl10 0.00004 0.00140 0.00035
Cl11 0.00000 0.00051 -0.00020
Cl12 0.00023 -0.00009 0.00019
Cl13 -0.00008 -0.00033 0.00078
Cl14 -0.00006 -0.00027 0.00074
Cl15 0.00019 -0.00005 0.00066
Cl16 0.00023 -0.00066 0.00045
Cl17 0.00004 -0.00019 0.00059
Cl18 -0.00013 -0.00031 0.00083
Cl19 0.00042 0.00226 0.00127
Cl20 0.00029 0.00029 -0.00050
Cl21 -0.00013 0.00280 0.00105
Cl22 0.00612 -0.02851 0.00886
Cl23 -0.00095 0.00086 0.00169
Cl24 -0.00053 0.00118 -0.00051
Cl25 -0.00032 0.00062 -0.00066
Cl26 -0.00023 0.00250 0.00141
Cl27 0.00035 0.00078 0.00070
Cl28 0.00001 0.00185 -0.00038
Cl29 0.00011 0.00160 -0.00005
Cl30 -0.00009 0.00165 0.00165
Cl31 -0.00623 -0.01321 -0.01785
Cl32 -0.00434 -0.01277 0.00399
Cl33 -0.00330 -0.01462 0.00376
Cl34 -0.00119 -0.00041 0.00035
Cl35 0.01270 -0.04443 0.01168
Cl36 -0.00370 -0.01083 -0.01114
Mn1 -0.00050 -0.00278 -0.00039
Mn2 -0.00004 -0.00129 0.00111
Mn3 0.00029 0.00075 -0.00033
Mn4 0.00019 0.00030 -0.00128
Ni1 0.00040 0.00066 -0.00032
Ni2 -0.00026 0.00039 0.00063
Ni3 0.00540 0.12765 0.02352
Ni4 -0.00091 0.00568 -0.00420
Cu1 -0.00008 -0.00258 -0.00148
Cu2 -0.00012 -0.00232 -0.00192
Cu3 -0.00052 -0.01108 -0.00991
Cu4 -0.00116 0.00615 -0.00388
Zn1 -0.00010 -0.00056 0.00063
Zn2 -0.00002 0.00015 -0.00138
Zn3 0.00024 0.00044 -0.00111
Zn4 -0.00138 -0.01062 -0.00906
Zn5 0.00012 -0.00402 -0.00159
Zn6 -0.00067 -0.00206 -0.00021

Ni3 moved by 0.00150 0.00339 0.01454; energy -124500.432698
Cl1 -0.00037 -0.00027 -0.00068
Cl2 -0.00008 -0.00264 -0.00097
Cl3 0.00024 0.00020 -0.00018
Cl4 -0.00020 -0.00029 -0.00082
Cl5 -0.00023 0.00017 -0.00037
Cl6 -0.00010 -0.00059 -0.00058
Cl7 -0.00013 -0.00012 -0.00036
Cl8 -0.00008 0.00022 -0.00061
Cl9 0.00009 0.00055 -0.00093
Cl10 -0.00004 0.00016 -0.00029
Cl11 0.00011 -0.00002 -0.00057
Cl12 0.00004 0.00006 -0.00087
Cl13 -0.00009 -0.00034 -0.00133
Cl14 -0.00002 -0.00046 -0.00095
Cl15 0.00020 -0.00046 -0.00125
Cl16 -0.00023 0.00027 -0.00115
Cl17 0.00001 -0.00034 -0.00100
Cl18 0.00013 -0.00012 -0.00107
Cl19 -0.00094 -0.00200 0.00146
Cl20 0.00014 0.00036 -0.00036
Cl21 -0.00002 -0.00024 0.00071
Cl22 0.00313 0.00105 0.01023
Cl23 -0.00022 -0.00215 0.00027
Cl24 0.00000 -0.00053 -0.00008
Cl25 0.00003 0.00002 0.00011
Cl26 0.00049 -0.00022 0.00087
Cl27 -0.00028 -0.00256 -0.00098
Cl28 -0.00012 -0.00066 0.00011
Cl29 0.00025 -0.00046 0.00044
Cl30 -0.00116 -0.00057 0.00148
Cl31 0.01630 0.01104 0.04961
Cl32 -0.00262 0.00178 0.01446
Cl33 -0.00339 0.00066 0.01319
Cl34 -0.00053 -0.00182 0.00049
Cl35 0.00237 0.00191 0.00955
Cl36 0.01276 0.00694 0.03881
Mn1 -0.00045 0.00148 0.00004
Mn2 0.00033 -0.00027 0.00062
Mn3 -0.00002 -0.00027 0.00233
Mn4 -0.00011 0.00067 0.00213
Ni1 0.00035 -0.00019 0.00108
Ni2 -0.00045 -0.00069 0.00093
Ni3 -0.02867 -0.04712 -0.11611
Ni4 0.00591 0.00235 -0.00938
Cu1 -0.00026 0.00197 -0.00043
Cu2 0.00000 0.00139 -0.00086
Cu3 -0.00296 0.01353 -0.00072
Cu4 0.00478 0.00211 -0.00879
Zn1 -0.00004 -0.00053 0.00083
Zn2 0.00036 0.00098 0.00258
Zn3 -0.00028 0.00054 0.00178
Zn4 -0.00425 0.01293 -0.00205
Zn5 0.00050 0.00290 0.00008
Zn6 -0.00020 -0.00031 -0.00044

Ni3 moved by -0.00150 -0.00339 -0.01454; energy -124500.432692
Cl1 -0.00020 -0.00027 0.00097
Cl2 0.00024 0.00290 0.00069
Cl3 0.00041 0.00011 0.00086
Cl4 -0.00010 0.00020 0.00105
Cl5 0.00010 -0.00028 0.00114
Cl6 -0.00002 0.00070 0.00010
Cl7 -0.00007 0.00079 0.00036
Cl8 -0.00005 -0.00010 0.00051
Cl9 -0.00013 -0.00062 0.00056
Cl10 -0.00003 0.00077 0.00063
Cl11 0.00000 0.00002 0.00019
Cl12 0.00017 0.00012 0.00097
Cl13 -0.00010 0.00018 0.00143
Cl14 -0.00010 0.00023 0.00130
Cl15 0.00015 0.00039 0.00124
Cl16 0.00020 -0.00038 0.00114
Cl17 0.00002 0.00023 0.00120
Cl18 -0.00013 0.00010 0.00143
Cl19 0.00113 0.00210 -0.00180
Cl20 0.00028 -0.00050 0.00064
Cl21 0.00011 0.00055 -0.00093
Cl22 -0.00303 -0.00084 -0.01026
Cl23 0.00002 0.00235 -0.00070
Cl24 -0.00037 0.00018 -0.00029
Cl25 -0.00023 -0.00018 -0.00032
Cl26 -0.00016 0.00069 -0.00017
Cl27 0.00025 0.00186 0.00075
Cl28 0.00011 0.00076 -0.00066
Cl29 0.00030 0.00059 -0.00018
Cl30 0.00113 0.00080 -0.00063
Cl31 -0.01788 -0.01268 -0.05324
Cl32 0.00249 -0.00180 -0.01488
Cl33 0.00309 -0.00069 -0.01363
Cl34 0.00021 0.00118 -0.00049
Cl35 -0.00225 -0.00249 -0.00981
Cl36 -0.01083 -0.00577 -0.03659
Mn1 0.00012 -0.00151 0.00055
Mn2 -0.00010 0.00034 0.00026
Mn3 0.00010 0.00017 -0.00220
Mn4 0.00015 -0.00061 -0.00260
Ni1 0.00030 0.00038 -0.00193
Ni2 0.00031 0.00078 -0.00071
Ni3 0.02793 0.04735 0.11740
Ni4 -0.00613 -0.00261 0.01019
Cu1 0.00030 -0.00166 -0.00020
Cu2 -0.00041 -0.00210 -0.00014
Cu3 0.00391 -0.01307 0.00143
Cu4 -0.00436 -0.00128 0.00878
Zn1 0.00043 0.00037 -0.00076
Zn2 -0.00020 -0.00079 -0.00276
Zn3 0.00022 -0.00034 -0.00263
Zn4 0.00408 -0.01301 0.00273
Zn5 -0.00055 -0.00331 0.00085
Zn6 -0.00083 -0.00026 -0.00084

Ni4 moved by 0.01500 -0.00001 0.00002; energy -124500.432904
Cl1 -0.00034 -0.00022 0.00027
Cl2 0.00003 0.00148 0.00134
Cl3 0.00038 0.00018 0.00035
Cl4 -0.00013 0.00001 0.00009
Cl5 0.00003 0.00010 0.00020
Cl6 -0.00003 -0.00110 -0.00069
Cl7 -0.00009 0.00030 -0.00004
Cl8 -0.00004 -0.00008 -0.00008
Cl9 -0.00022 -0.00042 0.00014
Cl10 -0.00004 0.00033 0.00024
Cl11 -0.00004 -0.00008 -0.00008
Cl12 0.00012 0.00007 0.00018
Cl13 -0.00021 0.00007 0.00029
Cl14 -0.00011 -0.00006 0.00024
Cl15 0.00024 0.00007 -0.00018
Cl16 0.00016 -0.00005 0.00010
Cl17 0.00003 0.00001 0.00013
Cl18 0.00001 0.00003 0.00013
Cl19 0.01240 -0.01064 0.00499
Cl20 0.00005 -0.00009 0.00066
Cl21 -0.00002 -0.00179 -0.00048
Cl22 0.01176 0.00672 -0.01306
Cl23 0.01245 0.00164 0.01208
Cl24 -0.00012 -0.00030 -0.00023
Cl25 -0.00005 -0.00009 -0.00037
Cl26 0.00004 0.00034 0.00016
Cl27 -0.00008 -0.00041 -0.00009
Cl28 0.00001 0.00100 0.00046
Cl29 0.00034 -0.00018 0.00022
Cl30 0.00005 0.00093 0.00101
Cl31 -0.00032 0.00100 0.00081
Cl32 0.01237 -0.01165 0.00474
Cl33 0.01214 0.00181 0.01204
Cl34 0.00001 -0.00127 -0.00039
Cl35 -0.00032 -0.00139 -0.00061
Cl36 0.00962 0.00680 -0.01147
Mn1 0.00117 -0.00023 0.00061
Mn2 -0.00060 0.00056 0.00008
Mn3 -0.00011 0.00013 -0.00053
Mn4 0.00018 -0.00027 -0.00024
Ni1 -0.00002 -0.00010 -0.00061
Ni2 0.00036 0.00024 0.00019
Ni3 0.01758 -0.00286 0.00501
Ni4 -0.09865 0.00754 -0.01409
Cu1 0.00017 0.00038 -0.00007
Cu2 -0.00076 0.00009 -0.00098
Cu3 0.00135 -0.00003 0.00082
Cu4 -0.00465 0.00241 -0.00360
Zn1 0.00055 -0.00021 -0.00006
Zn2 -0.00018 -0.00006 -0.00018
Zn3 0.00014 0.00005 -0.00022
Zn4 0.01984 -0.00295 0.00569
Zn5 -0.00578 0.00218 -0.00393
Zn6 -0.00067 0.00007 -0.00099

Ni4 moved by -0.01500 0.00001 -0.00002; energy -124500.432907
Cl1 -0.00022 -0.00033 0.00002
Cl2 0.00013 -0.00122 -0.00163
Cl3 0.00026 0.00014 0.00033
Cl4 -0.00017 -0.00010 0.00014
Cl5 -0.00016 -0.00021 0.00058
Cl6 -0.00010 0.00121 0.00021
Cl7 -0.00012 0.00037 0.00003
Cl8 -0.00008 0.00019 -0.00002
Cl9 0.00018 0.00035 -0.00051
Cl10 -0.00003 0.00059 0.00008
Cl11 0.00015 0.00007 -0.00029
Cl12 0.00009 0.00011 -0.00008
Cl13 0.00003 -0.00022 -0.00020
Cl14 -0.00001 -0.00017 0.00012
Cl15 0.00011 -0.00013 0.00017
Cl16 -0.00018 -0.00006 -0.00012
Cl17 0.00001 -0.00012 0.00007
Cl18 -0.00001 -0.00006 0.00024
Cl19 -0.01241 0.01131 -0.00543
Cl20 0.00037 -0.00005 -0.00038
Cl21 0.00010 0.00210 0.00024
Cl22 -0.00980 -0.00575 0.01192
Cl23 -0.01247 -0.00121 -0.01197
Cl24 -0.00028 -0.00002 -0.00013
Cl25 -0.00015 -0.00007 0.00015
Cl26 0.00028 0.00017 0.00057
Cl27 0.00007 -0.00033 -0.00016
Cl28 -0.00003 -0.00090 -0.00101
Cl29 0.00019 0.00032 0.00005
Cl30 -0.00010 -0.00067 -0.00014
Cl31 0.00049 -0.00086 -0.00029
Cl32 -0.01215 0.01109 -0.00517
Cl33 -0.01271 -0.00212 -0.01293
Cl34 -0.00031 0.00058 0.00036
Cl35 0.00052 0.00054 0.00034
Cl36 -0.01121 -0.00755 0.01172
Mn1 -0.00150 0.00020 -0.00002
Mn2 0.00083 -0.00050 0.00081
Mn3 0.00019 -0.00023 0.00066
Mn4 -0.00014 0.00033 -0.00024
Ni1 0.00067 0.00029 -0.00024
Ni2 -0.00050 -0.00015 0.00002
Ni3 -0.01850 0.00255 -0.00494
Ni4 0.09838 -0.00777 0.01498
Cu1 -0.00012 -0.00006 -0.00058
Cu2 0.00035 -0.00078 -0.00003
Cu3 -0.00037 0.00056 -0.00006
Cu4 0.00509 -0.00153 0.00363
Zn1 -0.00017 0.00005 0.00012
Zn2 0.00034 0.00025 -0.00001
Zn3 -0.00020 0.00015 -0.00063
Zn4 -0.02001 0.00294 -0.00492
Zn5 0.00574 -0.00264 0.00485
Zn6 -0.00035 -0.00063 -0.00031

Ni4 moved by 0.00289 0.01472 0.00005; energy -124500.432751
Cl1 -0.00035 -0.00024 -0.00015
Cl2 0.00106 -0.00028 -0.00228
Cl3 0.00020 0.00016 0.00032
Cl4 -0.00015 0.00001 -0.00045
Cl5 0.00000 0.00029 -0.00014
Cl6 -0.00003 -0.00133 -0.00106
Cl7 -0.00015 -0.00059 -0.00018
Cl8 -0.00003 -0.00041 -0.00005
Cl9 0.00016 -0.00079 0.00037
Cl10 0.00005 0.00014 0.00019
Cl11 0.00011 -0.00102 -0.00059
Cl12 0.00013 0.00006 0.00011
Cl13 -0.00031 0.00048 -0.00048
Cl14 -0.00007 0.00000 -0.00030
Cl15 0.00018 0.00018 -0.00073
Cl16 0.00005 0.00007 0.00042
Cl17 -0.00009 0.00015 -0.00011
Cl18 0.00000 0.00007 -0.00041
Cl19 -0.00683 0.03348 -0.01059
Cl20 0.00003 0.00026 0.00021
Cl21 0.00001 -0.00274 -0.00166
Cl22 0.00550 0.01540 -0.00563
Cl23 0.00349 0.01125 0.01143
Cl24 -0.00021 -0.00056 0.00044
Cl25 -0.00015 -0.00161 -0.00001
Cl26 0.00030 -0.00104 0.00040
Cl27 -0.00001 -0.00118 -0.00047
Cl28 0.00020 -0.00260 -0.00141
Cl29 0.00063 -0.00132 0.00062
Cl30 0.00037 -0.00215 -0.00045
Cl31 0.00060 -0.00024 -0.00099
Cl32 -0.00834 0.03179 -0.00943
Cl33 0.00533 0.01121 0.01288
Cl34 -0.00048 -0.00155 -0.00075
Cl35 0.00021 -0.00223 -0.00153
Cl36 0.00484 0.01589 -0.00564
Mn1 -0.00016 0.00366 0.00246
Mn2 0.00039 0.00279 0.00113
Mn3 0.00016 -0.00038 -0.00050
Mn4 -0.00022 -0.00075 0.00020
Ni1 0.00007 -0.00016 0.00009
Ni2 0.00017 0.00101 -0.00036
Ni3 0.00092 -0.00601 0.00499
Ni4 -0.01157 -0.11895 -0.01766
Cu1 0.00012 0.00167 -0.00055
Cu2 -0.00014 0.00255 0.00061
Cu3 0.00048 0.00270 0.00204
Cu4 0.00155 0.01086 0.00868
Zn1 0.00013 -0.00064 -0.00014
Zn2 -0.00009 -0.00011 0.00106
Zn3 0.00003 0.00005 0.00083
Zn4 0.00105 -0.00768 0.00637
Zn5 0.00110 0.01021 0.01017
Zn6 -0.00022 0.00017 -0.00133

Ni4 moved by -0.00289 -0.01472 -0.00005; energy -124500.432754
Cl1 -0.00021 -0.00031 0.00043
Cl2 -0.00089 0.00055 0.00199
Cl3 0.00044 0.00016 0.00036
Cl4 -0.00015 -0.00010 0.00067
Cl5 -0.00013 -0.00040 0.00092
Cl6 -0.00010 0.00144 0.00058
Cl7 -0.00006 0.00126 0.00015
Cl8 -0.00010 0.00053 -0.00005
Cl9 -0.00019 0.00071 -0.00073
Cl10 -0.00013 0.00077 0.00012
Cl11 0.00000 0.00101 0.00022
Cl12 0.00008 0.00012 0.00000
Cl13 0.00012 -0.00063 0.00057
Cl14 -0.00005 -0.00023 0.00065
Cl15 0.00017 -0.00025 0.00073
Cl16 -0.00008 -0.00018 -0.00043
Cl17 0.00013 -0.00027 0.00031
Cl18 0.00000 -0.00011 0.00078
Cl19 0.00580 -0.03105 0.00982
Cl20 0.00039 -0.00039 0.00007
Cl21 0.00007 0.00305 0.00143
Cl22 -0.00509 -0.01486 0.00532
Cl23 -0.00343 -0.01093 -0.01135
Cl24 -0.00019 0.00026 -0.00079
Cl25 -0.00005 0.00144 -0.00021
Cl26 0.00001 0.00157 0.00035
Cl27 0.00000 0.00042 0.00022
Cl28 -0.00022 0.00270 0.00086
Cl29 -0.00010 0.00147 -0.00035
Cl30 -0.00042 0.00243 0.00133
Cl31 -0.00043 0.00036 0.00150
Cl32 0.00966 -0.03422 0.00925
Cl33 -0.00608 -0.01146 -0.01389
Cl34 0.00019 0.00083 0.00070
Cl35 0.00000 0.00139 0.00128
Cl36 -0.00494 -0.01616 0.00511
Mn1 -0.00016 -0.00369 -0.00186
Mn2 -0.00016 -0.00272 -0.00024
Mn3 -0.00008 0.00029 0.00063
Mn4 0.00026 0.00082 -0.00067
Ni1 0.00058 0.00035 -0.00095
Ni2 -0.00031 -0.00092 0.00058
Ni3 -0.00190 0.00587 -0.00484
Ni4 0.01142 0.11890 0.01872
Cu1 -0.00006 -0.00134 -0.00011
Cu2 -0.00028 -0.00325 -0.00162
Cu3 0.00050 -0.00218 -0.00129
Cu4 -0.00109 -0.01019 -0.00876
Zn1 0.00025 0.00048 0.00020
Zn2 0.00025 0.00031 -0.00124
Zn3 -0.00009 0.00014 -0.00167
Zn4 -0.00119 0.00746 -0.00568
Zn5 -0.00116 -0.01053 -0.00914
Zn6 -0.00080 -0.00074 0.00002

Ni4 moved by 0.00150 0.00339 0.01454; energy -124500.432784
Cl1 -0.00032 -0.00054 -0.00081
Cl2 -0.00025 -0.00248 0.00016
Cl3 0.00023 0.00007 -0.00046
Cl4 -0.00012 -0.00045 -0.00104
Cl5 -0.00002 -0.00013 -0.00079
Cl6 -0.00022 -0.00268 -0.00104
Cl7 -0.00014 -0.00005 -0.00054
Cl8 0.00001 0.00006 -0.00045
Cl9 0.00011 0.00007 0.00004
Cl10 -0.00009 0.00041 -0.00038
Cl11 0.00004 -0.00054 -0.00048
Cl12 0.00001 0.00026 -0.00056
Cl13 -0.00033 0.00016 -0.00134
Cl14 -0.00004 -0.00039 -0.00096
Cl15 0.00020 -0.00031 -0.00141
Cl16 0.00003 0.00062 -0.00087
Cl17 -0.00006 -0.00002 -0.00092
Cl18 0.00003 -0.00038 -0.00093
Cl19 0.00363 0.00107 0.01040
Cl20 0.00003 0.00016 -0.00065
Cl21 -0.00111 -0.00208 0.00198
Cl22 -0.00357 0.00127 0.01685
Cl23 0.01186 0.00675 0.04051
Cl24 -0.00028 0.00025 -0.00060
Cl25 -0.00015 -0.00067 0.00029
Cl26 0.00021 -0.00021 0.00060
Cl27 -0.00006 -0.00090 -0.00045
Cl28 -0.00006 -0.00041 0.00067
Cl29 0.00043 -0.00028 0.00030
Cl30 0.00022 -0.00013 0.00088
Cl31 -0.00040 -0.00190 0.00047
Cl32 0.00197 0.00264 0.00863
Cl33 0.01260 0.00713 0.03750
Cl34 -0.00044 -0.00246 -0.00103
Cl35 -0.00072 -0.00154 0.00124
Cl36 -0.00362 0.00053 0.01578
Mn1 0.00031 0.00307 -0.00015
Mn2 -0.00017 0.00151 0.00014
Mn3 -0.00035 -0.00087 0.00115
Mn4 -0.00007 -0.00019 0.00214
Ni1 0.00013 0.00055 0.00138
Ni2 0.00020 -0.00042 0.00027
Ni3 0.00455 0.00228 -0.00957
Ni4 -0.02231 -0.04191 -0.10673
Cu1 0.00030 0.00023 -0.00020
Cu2 -0.00046 0.00146 -0.00044
Cu3 0.00062 0.00232 0.00007
Cu4 -0.00397 0.01216 -0.00070
Zn1 0.00016 -0.00032 0.00180
Zn2 -0.00001 0.00077 0.00255
Zn3 0.00021 0.00096 0.00220
Zn4 0.00595 0.00311 -0.01236
Zn5 -0.00409 0.01302 -0.00231
Zn6 -0.00063 -0.00061 0.00016

Ni4 moved by -0.00150 -0.00339 -0.01454; energy -124500.432773
Cl1 -0.00024 0.00000 0.00110
Cl2 0.00042 0.00274 -0.00045
Cl3 0.00041 0.00024 0.00115
Cl4 -0.00018 0.00036 0.00127
Cl5 -0.00011 0.00002 0.00157
Cl6 0.00009 0.00279 0.00056
Cl7 -0.00007 0.00072 0.00052
Cl8 -0.00013 0.00006 0.00035
Cl9 -0.00014 -0.00014 -0.00040
Cl10 0.00002 0.00050 0.00070
Cl11 0.00006 0.00053 0.00011
Cl12 0.00020 -0.00008 0.00066
Cl13 0.00015 -0.00031 0.00143
Cl14 -0.00009 0.00016 0.00132
Cl15 0.00015 0.00024 0.00140
Cl16 -0.00006 -0.00072 0.00085
Cl17 0.00010 -0.00009 0.00112
Cl18 -0.00003 0.00035 0.00130
Cl19 -0.00337 -0.00119 -0.01072
Cl20 0.00039 -0.00029 0.00093
Cl21 0.00119 0.00239 -0.00220
Cl22 0.00381 -0.00081 -0.01702
Cl23 -0.01043 -0.00521 -0.03786
Cl24 -0.00011 -0.00056 0.00025
Cl25 -0.00004 0.00051 -0.00051
Cl26 0.00010 0.00072 0.00014
Cl27 0.00004 0.00014 0.00019
Cl28 0.00005 0.00050 -0.00122
Cl29 0.00011 0.00043 -0.00004
Cl30 -0.00027 0.00039 -0.00001
Cl31 0.00058 0.00204 0.00004
Cl32 -0.00194 -0.00243 -0.00911
Cl33 -0.01466 -0.00870 -0.04096
Cl34 0.00014 0.00177 0.00101
Cl35 0.00094 0.00069 -0.00152
Cl36 0.00374 -0.00071 -0.01644
Mn1 -0.00064 -0.00309 0.00073
Mn2 0.00039 -0.00144 0.00074
Mn3 0.00042 0.00077 -0.00103
Mn4 0.00011 0.00025 -0.00261
Ni1 0.00052 -0.00036 -0.00223
Ni2 -0.00033 0.00051 -0.00006
Ni3 -0.00552 -0.00243 0.00974
Ni4 0.02199 0.04182 0.10754
Cu1 -0.00025 0.00010 -0.00045
Cu2 0.00005 -0.00216 -0.00056
Cu3 0.00036 -0.00180 0.00070
Cu4 0.00438 -0.01141 0.00067
Zn1 0.00022 0.00016 -0.00175
Zn2 0.00017 -0.00058 -0.00273
Zn3 -0.00028 -0.00077 -0.00305
Zn4 -0.00607 -0.00331 0.01299
Zn5 0.00405 -0.01336 0.00325
Zn6 -0.00039 0.00005 -0.00146

Cu1 moved by 0.01500 -0.00001 0.00002; energy -124500.433151
Cl1 -0.00027 -0.00155 -0.00027
Cl2 0.00015 0.00014 -0.00017
Cl3 0.00030 0.00105 0.00166
Cl4 -0.00028 -0.00010 0.00026
Cl5 -0.00008 0.00095 0.00132
Cl6 -0.00014 0.00008 -0.00020
Cl7 -0.00306 0.00294 -0.00605
Cl8 0.00004 0.00014 -0.00033
Cl9 -0.00004 -0.00002 -0.00019
Cl10 0.01286 0.00181 0.01680
Cl11 0.00008 -0.00001 -0.00025
Cl12 0.00003 0.00021 0.00023
Cl13 -0.00010 -0.00006 0.00015
Cl14 -0.00009 -0.00031 0.00048
Cl15 0.00023 -0.00019 -0.00007
Cl16 0.00001 0.00000 -0.00003
Cl17 0.00012 0.00000 0.00008
Cl18 -0.00001 0.00001 0.00004
Cl19 0.00018 0.00000 -0.00027
Cl20 0.00026 -0.00157 0.00013
Cl21 -0.00002 0.00006 0.00029
Cl22 -0.00005 0.00012 -0.00006
Cl23 -0.00010 -0.00002 -0.00020
Cl24 0.01262 -0.01519 0.00759
Cl25 -0.00008 -0.00008 -0.00018
Cl26 0.01233 0.00427 0.02258
Cl27 0.01237 -0.02027 0.00762
Cl28 0.00009 0.00016 -0.00070
Cl29 -0.00289 0.00391 -0.00516
Cl30 0.00014 0.00086 0.00122
Cl31 0.00014 0.00065 0.00079
Cl32 0.00001 -0.00001 -0.00022
Cl33 -0.00019 0.00002 -0.00030
Cl34 0.00004 -0.00140 -0.00017
Cl35 0.00019 -0.00110 -0.00034
Cl36 0.00016 -0.00012 -0.00044
Mn1 -0.00046 -0.00012 0.00021
Mn2 0.00031 0.00010 0.00076
Mn3 0.00022 -0.00033 0.00020
Mn4 -0.00019 0.00011 -0.00065
Ni1 0.00149 -0.00004 -0.00035
Ni2 -0.00035 -0.00005 0.00012
Ni3 -0.00092 0.00011 -0.00022
Ni4 0.00002 -0.00006 0.00067
Cu1 -0.06571 0.02447 -0.04526
Cu2 0.01174 -0.00244 0.00342
Cu3 -0.00257 0.00185 -0.00282
Cu4 0.00087 0.00007 0.00043
Zn1 -0.00497 0.00253 -0.00481
Zn2 0.00047 0.00017 -0.00002
Zn3 -0.00084 0.00061 -0.00095
Zn4 -0.00027 0.00024 0.00023
Zn5 0.00033 -0.00032 0.00050
Zn6 0.01589 -0.00227 0.00289

Cu1 moved by -0.01500 0.00001 -0.00002; energy -124500.433150
Cl1 -0.00029 0.00099 0.00055
Cl2 0.00000 0.00013 -0.00011
Cl3 0.00034 -0.00072 -0.00097
Cl4 -0.00002 0.00001 -0.00003
Cl5 -0.00005 -0.00106 -0.00054
Cl6 0.00001 0.00002 -0.00029
Cl7 0.00322 -0.00210 0.00575
Cl8 -0.00017 -0.00002 0.00023
Cl9 0.00001 -0.00006 -0.00017
Cl10 -0.01309 -0.00114 -0.01718
Cl11 0.00003 0.00000 -0.00011
Cl12 0.00017 -0.00002 -0.00012
Cl13 -0.00008 -0.00009 -0.00005
Cl14 -0.00003 0.00007 -0.00013
Cl15 0.00012 0.00013 0.00007
Cl16 -0.00004 -0.00011 0.00001
Cl17 -0.00008 -0.00012 0.00013
Cl18 0.00000 -0.00004 0.00033
Cl19 0.00001 0.00011 -0.00008
Cl20 0.00017 0.00145 0.00016
Cl21 0.00012 0.00027 -0.00053
Cl22 0.00009 0.00031 -0.00003
Cl23 -0.00010 0.00022 -0.00023
Cl24 -0.01284 0.01417 -0.00778
Cl25 -0.00012 -0.00009 -0.00004
Cl26 -0.01219 -0.00361 -0.02131
Cl27 -0.01223 0.02005 -0.00804
Cl28 -0.00010 -0.00006 0.00015
Cl29 0.00303 -0.00391 0.00574
Cl30 -0.00020 -0.00059 -0.00035
Cl31 0.00004 -0.00052 -0.00028
Cl32 0.00006 0.00003 -0.00028
Cl33 -0.00023 -0.00011 -0.00008
Cl34 -0.00032 0.00068 0.00012
Cl35 0.00001 0.00026 0.00008
Cl36 0.00016 -0.00004 -0.00031
Mn1 0.00014 0.00010 0.00039
Mn2 -0.00008 -0.00003 0.00012
Mn3 -0.00014 0.00023 -0.00008
Mn4 0.00023 -0.00004 0.00017
Ni1 -0.00084 0.00023 -0.00051
Ni2 0.00021 0.00015 0.00010
Ni3 -0.00001 -0.00028 0.00037
Ni4 -0.00027 -0.00019 0.00018
Cu1 0.06579 -0.02380 0.04478
Cu2 -0.01215 0.00191 -0.00433
Cu3 0.00355 -0.00141 0.00354
Cu4 -0.00044 0.00075 -0.00041
Zn1 0.00535 -0.00262 0.00491
Zn2 -0.00031 0.00003 -0.00016
Zn3 0.00077 -0.00041 0.00011
Zn4 0.00010 -0.00043 0.00045
Zn5 -0.00038 -0.00011 0.00044
Zn6 -0.01692 0.00145 -0.00433

Cu1 moved by 0.00289 0.01472 0.00005; energy -124500.432664
Cl1 -0.00024 -0.00122 -0.00032
Cl2 -0.00003 0.00023 -0.00013
Cl3 0.00125 -0.00040 -0.00147
Cl4 -0.00010 -0.00105 -0.00028
Cl5 0.00003 -0.00217 -0.00063
Cl6 -0.00016 0.00009 -0.00055
Cl7 -0.00055 0.00649 -0.00211
Cl8 -0.00001 0.00031 -0.00074
Cl9 0.00000 0.00003 -0.00061
Cl10 0.00342 0.01404 0.01406
Cl11 0.00007 0.00001 -0.00074
Cl12 -0.00016 0.00065 -0.00044
Cl13 -0.00003 -0.00015 0.00016
Cl14 0.00010 -0.00103 0.00066
Cl15 0.00029 -0.00052 0.00006
Cl16 -0.00013 0.00013 -0.00012
Cl17 0.00003 0.00002 0.00063
Cl18 -0.00003 -0.00142 0.00023
Cl19 0.00004 -0.00013 0.00045
Cl20 0.00002 -0.00235 -0.00114
Cl21 -0.00017 0.00059 -0.00012
Cl22 0.00032 -0.00087 0.00041
Cl23 -0.00002 -0.00012 -0.00012
Cl24 -0.01020 0.03823 -0.01002
Cl25 -0.00013 -0.00004 -0.00070
Cl26 0.00621 0.01644 0.02184
Cl27 -0.01543 0.05121 -0.01227
Cl28 0.00008 0.00042 -0.00101
Cl29 -0.00061 0.00646 -0.00105
Cl30 0.00102 0.00021 -0.00014
Cl31 0.00067 -0.00240 -0.00071
Cl32 0.00009 -0.00078 -0.00062
Cl33 -0.00014 -0.00133 -0.00021
Cl34 -0.00032 -0.00149 -0.00111
Cl35 -0.00036 -0.00139 -0.00105
Cl36 0.00022 -0.00093 -0.00046
Mn1 -0.00040 -0.00030 0.00098
Mn2 0.00020 0.00006 0.00168
Mn3 -0.00022 -0.00089 0.00038
Mn4 0.00025 -0.00028 -0.00084
Ni1 0.00021 0.00299 0.00131
Ni2 -0.00027 -0.00009 0.00102
Ni3 -0.00028 0.00263 0.00121
Ni4 0.00012 0.00135 0.00018
Cu1 0.01101 -0.13561 -0.03312
Cu2 0.00062 -0.00543 0.00299
Cu3 0.00169 0.01084 0.01053
Cu4 -0.00003 0.00227 0.00151
Zn1 0.00137 0.01012 0.00928
Zn2 0.00026 0.00138 -0.00066
Zn3 0.00026 0.00272 0.00024
Zn4 0.00012 0.00007 -0.00035
Zn5 -0.00009 -0.00092 0.00039
Zn6 0.00013 -0.00669 0.00369

Cu1 moved by -0.00289 -0.01472 -0.00005; energy -124500.432663
Cl1 -0.00033 0.00066 0.00061
Cl2 0.00019 0.00004 -0.00015
Cl3 -0.00063 0.00071 0.00216
Cl4 -0.00019 0.00095 0.00050
Cl5 -0.00016 0.00205 0.00141
Cl6 0.00003 0.00002 0.00007
Cl7 0.00041 -0.00582 0.00205
Cl8 -0.00012 -0.00019 0.00064
Cl9 -0.00003 -0.00011 0.00025
Cl10 -0.00378 -0.01332 -0.01443
Cl11 0.00003 -0.00002 0.00037
Cl12 0.00037 -0.00046 0.00055
Cl13 -0.00015 -0.00001 -0.00006
Cl14 -0.00022 0.00079 -0.00030
Cl15 0.00007 0.00045 -0.00007
Cl16 0.00010 -0.00023 0.00011
Cl17 0.00000 -0.00013 -0.00042
Cl18 0.00003 0.00139 0.00014
Cl19 0.00015 0.00023 -0.00081
Cl20 0.00041 0.00222 0.00144
Cl21 0.00026 -0.00026 -0.00011
Cl22 -0.00029 0.00130 -0.00050
Cl23 -0.00018 0.00033 -0.00030
Cl24 0.01131 -0.04123 0.01011
Cl25 -0.00007 -0.00013 0.00048
Cl26 -0.00571 -0.01583 -0.02030
Cl27 0.01381 -0.04841 0.01143
Cl28 -0.00009 -0.00032 0.00046
Cl29 0.00109 -0.00629 0.00134
Cl30 -0.00107 0.00008 0.00101
Cl31 -0.00048 0.00254 0.00123
Cl32 -0.00001 0.00080 0.00012
Cl33 -0.00028 0.00125 -0.00017
Cl34 0.00002 0.00079 0.00106
Cl35 0.00056 0.00054 0.00079
Cl36 0.00010 0.00077 -0.00029
Mn1 0.00007 0.00027 -0.00040
Mn2 0.00003 0.00001 -0.00080
Mn3 0.00029 0.00079 -0.00026
Mn4 -0.00021 0.00034 0.00036
Ni1 0.00044 -0.00279 -0.00218
Ni2 0.00013 0.00018 -0.00081
Ni3 -0.00064 -0.00280 -0.00105
Ni4 -0.00036 -0.00161 0.00068
Cu1 -0.01076 0.13509 0.03250
Cu2 -0.00103 0.00471 -0.00398
Cu3 -0.00073 -0.01016 -0.00965
Cu4 0.00045 -0.00147 -0.00149
Zn1 -0.00097 -0.01037 -0.00932
Zn2 -0.00010 -0.00119 0.00047
Zn3 -0.00033 -0.00252 -0.00109
Zn4 -0.00030 -0.00025 0.00103
Zn5 0.00004 0.00049 0.00054
Zn6 -0.00117 0.00615 -0.00502

Cu1 moved by 0.00150 0.00339 0.01454; energy -124500.432598
Cl1 -0.00036 -0.00280 -0.00050
Cl2 0.00001 0.00014 -0.00091
Cl3 0.00009 -0.00199 0.00073
Cl4 -0.00013 -0.00065 -0.00012
Cl5 -0.00012 0.00000 0.00138
Cl6 -0.00013 -0.00019 -0.00118
Cl7 -0.00013 0.00171 0.00570
Cl8 0.00001 -0.00006 -0.00124
Cl9 0.00002 -0.00026 -0.00111
Cl10 0.01569 0.01036 0.04764
Cl11 0.00010 -0.00038 -0.00119
Cl12 -0.00012 0.00038 -0.00100
Cl13 -0.00020 0.00004 -0.00048
Cl14 0.00001 -0.00009 0.00047
Cl15 0.00027 -0.00018 -0.00039
Cl16 -0.00005 -0.00003 -0.00076
Cl17 0.00000 0.00062 -0.00044
Cl18 -0.00006 -0.00063 0.00051
Cl19 0.00007 0.00044 -0.00061
Cl20 -0.00079 -0.00202 0.00182
Cl21 -0.00008 0.00047 -0.00087
Cl22 0.00026 -0.00015 0.00023
Cl23 -0.00016 0.00020 -0.00065
Cl24 0.00511 0.00013 0.01190
Cl25 -0.00013 -0.00044 -0.00115
Cl26 0.02156 0.01641 0.06348
Cl27 0.00363 0.00197 0.01115
Cl28 0.00007 0.00001 -0.00152
Cl29 -0.00026 0.00084 0.00625
Cl30 -0.00015 -0.00122 0.00086
Cl31 0.00044 -0.00040 0.00098
Cl32 0.00000 -0.00043 -0.00052
Cl33 -0.00030 -0.00056 -0.00003
Cl34 -0.00123 -0.00101 0.00098
Cl35 -0.00029 -0.00269 -0.00112
Cl36 0.00025 -0.00038 -0.00071
Mn1 -0.00041 0.00044 0.00228
Mn2 0.00036 0.00085 0.00282
Mn3 -0.00003 -0.00041 0.00201
Mn4 -0.00028 -0.00066 0.00052
Ni1 0.00080 0.00255 -0.00075
Ni2 -0.00023 0.00052 0.00202
Ni3 -0.00079 0.00177 -0.00004
Ni4 0.00019 -0.00005 0.00055
Cu1 -0.04466 -0.05335 -0.12682
Cu2 0.00334 0.00110 -0.00797
Cu3 -0.00290 0.01337 -0.00088
Cu4 0.00060 0.00218 -0.00045
Zn1 -0.00372 0.01258 -0.00245
Zn2 0.00041 -0.00015 0.00004
Zn3 -0.00044 0.00165 -0.00077
Zn4 -0.00033 -0.00067 0.00100
Zn5 -0.00001 -0.00065 0.00218
Zn6 0.00522 0.00178 -0.01089

Cu1 moved by -0.00150 -0.00339 -0.01454; energy -124500.432612
Cl1 -0.00021 0.00226 0.00079
Cl2 0.00014 0.00013 0.00063
Cl3 0.00054 0.00230 -0.00005
Cl4 -0.00016 0.00056 0.00035
Cl5 -0.00001 -0.00011 -0.00061
Cl6 0.00000 0.00029 0.00070
Cl7 -0.00007 -0.00104 -0.00569
Cl8 -0.00014 0.00018 0.00114
Cl9 -0.00005 0.00018 0.00074
Cl10 -0.01776 -0.01103 -0.05103
Cl11 0.00000 0.00037 0.00082
Cl12 0.00033 -0.00019 0.00110
Cl13 0.00002 -0.00020 0.00057
Cl14 -0.00013 -0.00014 -0.00012
Cl15 0.00008 0.00012 0.00038
Cl16 0.00003 -0.00007 0.00074
Cl17 0.00003 -0.00074 0.00064
Cl18 0.00006 0.00059 -0.00015
Cl19 0.00012 -0.00032 0.00025
Cl20 0.00123 0.00189 -0.00156
Cl21 0.00017 -0.00014 0.00064
Cl22 -0.00023 0.00058 -0.00032
Cl23 -0.00005 0.00001 0.00022
Cl24 -0.00550 -0.00034 -0.01232
Cl25 -0.00007 0.00027 0.00093
Cl26 -0.01926 -0.01393 -0.05807
Cl27 -0.00362 -0.00288 -0.01143
Cl28 -0.00008 0.00009 0.00096
Cl29 0.00077 -0.00068 -0.00598
Cl30 0.00011 0.00150 0.00003
Cl31 -0.00026 0.00054 -0.00047
Cl32 0.00008 0.00045 0.00002
Cl33 -0.00013 0.00048 -0.00034
Cl34 0.00092 0.00030 -0.00101
Cl35 0.00049 0.00183 0.00086
Cl36 0.00007 0.00023 -0.00004
Mn1 0.00008 -0.00047 -0.00169
Mn2 -0.00013 -0.00078 -0.00193
Mn3 0.00011 0.00031 -0.00189
Mn4 0.00033 0.00073 -0.00099
Ni1 -0.00015 -0.00236 -0.00010
Ni2 0.00010 -0.00043 -0.00181
Ni3 -0.00014 -0.00193 0.00019
Ni4 -0.00043 -0.00021 0.00030
Cu1 0.04470 0.05334 0.12523
Cu2 -0.00369 -0.00180 0.00690
Cu3 0.00389 -0.01275 0.00167
Cu4 -0.00017 -0.00136 0.00045
Zn1 0.00411 -0.01283 0.00252
Zn2 -0.00025 0.00034 -0.00021
Zn3 0.00037 -0.00146 -0.00006
Zn4 0.00015 0.00047 -0.00033
Zn5 -0.00004 0.00022 -0.00124
Zn6 -0.00632 -0.00235 0.00965

Cu2 moved by 0.01500 -0.00001 0.00002; energy -124500.433175
Cl1 -0.00036 -0.00027 0.00026
Cl2 0.00007 0.00009 -0.00013
Cl3 0.00028 -0.00086 -0.00004
Cl4 -0.00010 -0.00012 0.00005
Cl5 -0.00005 0.00000 0.00025
Cl6 -0.00001 0.00005 -0.00030
Cl7 0.01253 0.00236 0.01948
Cl8 -0.00005 0.00004 -0.00015
Cl9 0.00000 -0.00005 -0.00029
Cl10 0.00028 0.00087 0.00127
Cl11 0.00001 -0.00001 -0.00022
Cl12 0.00018 0.00014 -0.00036
Cl13 -0.00005 -0.00006 0.00000
Cl14 0.00001 -0.00006 0.00010
Cl15 0.00016 -0.00004 0.00004
Cl16 -0.00006 -0.00004 -0.00004
Cl17 -0.00003 -0.00003 0.00034
Cl18 0.00001 -0.00010 0.00034
Cl19 0.00008 -0.00005 -0.00013
Cl20 0.00011 0.00085 0.00091
Cl21 0.00014 0.00016 -0.00026
Cl22 0.00004 0.00031 -0.00021
Cl23 -0.00007 0.00008 -0.00029
Cl24 0.00019 -0.00128 0.00010
Cl25 -0.00003 -0.00004 -0.00051
Cl26 -0.00206 0.00289 -0.00453
Cl27 -0.00197 0.00269 -0.00511
Cl28 -0.00002 0.00001 -0.00003
Cl29 0.01306 -0.01797 0.00870
Cl30 0.01128 0.00283 0.01963
Cl31 0.00026 -0.00086 0.00032
Cl32 -0.00003 -0.00062 -0.00051
Cl33 -0.00039 0.00063 0.00032
Cl34 0.01152 -0.01756 0.00747
Cl35 0.00027 0.00004 0.00066
Cl36 0.00009 -0.00008 -0.00033
Mn1 0.00009 -0.00016 0.00046
Mn2 -0.00015 -0.00004 0.00046
Mn3 -0.00023 -0.00015 0.00010
Mn4 0.00026 -0.00022 -0.00005
Ni1 -0.00032 0.00039 -0.00080
Ni2 0.00018 0.00018 0.00047
Ni3 0.00029 -0.00031 0.00027
Ni4 -0.00067 0.00004 0.00017
Cu1 0.01198 -0.00143 0.00236
Cu2 -0.06224 0.02473 -0.04529
Cu3 0.01190 -0.00123 0.00329
Cu4 -0.00271 0.00224 -0.00370
Zn1 0.00117 -0.00025 0.00004
Zn2 -0.00014 0.00021 -0.00027
Zn3 0.00024 0.00012 -0.00024
Zn4 0.00012 -0.00009 0.00062
Zn5 -0.00022 -0.00003 0.00039
Zn6 -0.00483 0.00204 -0.00513

Cu2 moved by -0.01500 0.00001 -0.00002; energy -124500.433182
Cl1 -0.00021 -0.00028 0.00002
Cl2 0.00009 0.00018 -0.00016
Cl3 0.00035 0.00116 0.00072
Cl4 -0.00020 0.00003 0.00017
Cl5 -0.00009 -0.00011 0.00053
Cl6 -0.00012 0.00006 -0.00018
Cl7 -0.01271 -0.00186 -0.02008
Cl8 -0.00008 0.00008 0.00005
Cl9 -0.00003 -0.00003 -0.00008
Cl10 -0.00034 0.00006 -0.00096
Cl11 0.00010 0.00000 -0.00015
Cl12 0.00004 0.00004 0.00047
Cl13 -0.00013 -0.00010 0.00010
Cl14 -0.00013 -0.00017 0.00026
Cl15 0.00019 -0.00002 -0.00005
Cl16 0.00004 -0.00006 0.00002
Cl17 0.00006 -0.00009 -0.00013
Cl18 -0.00001 0.00007 0.00003
Cl19 0.00011 0.00016 -0.00022
Cl20 0.00032 -0.00098 -0.00063
Cl21 -0.00005 0.00017 0.00003
Cl22 -0.00001 0.00011 0.00011
Cl23 -0.00013 0.00013 -0.00014
Cl24 -0.00060 0.00099 -0.00043
Cl25 -0.00017 -0.00013 0.00029
Cl26 0.00206 -0.00251 0.00554
Cl27 0.00227 -0.00331 0.00459
Cl28 0.00001 0.00009 -0.00053
Cl29 -0.01254 0.01752 -0.00827
Cl30 -0.01145 -0.00240 -0.01827
Cl31 -0.00006 0.00097 0.00017
Cl32 0.00012 0.00065 0.00002
Cl33 -0.00005 -0.00071 -0.00069
Cl34 -0.01172 0.01737 -0.00764
Cl35 -0.00008 -0.00092 -0.00094
Cl36 0.00022 -0.00008 -0.00041
Mn1 -0.00043 0.00013 0.00012
Mn2 0.00038 0.00011 0.00043
Mn3 0.00031 0.00005 0.00003
Mn4 -0.00022 0.00028 -0.00043
Ni1 0.00097 -0.00019 -0.00005
Ni2 -0.00031 -0.00009 -0.00026
Ni3 -0.00122 0.00016 -0.00011
Ni4 0.00044 -0.00031 0.00067
Cu1 -0.01192 0.00157 -0.00312
Cu2 0.06183 -0.02531 0.04435
Cu3 -0.01092 0.00193 -0.00243
Cu4 0.00315 -0.00153 0.00367
Zn1 -0.00078 0.00008 0.00000
Zn2 0.00029 -0.00001 0.00008
Zn3 -0.00031 0.00008 -0.00060
Zn4 -0.00029 -0.00010 0.00006
Zn5 0.00018 -0.00041 0.00054
Zn6 0.00380 -0.00252 0.00388

Cu2 moved by 0.00289 0.01472 0.00005; energy -124500.432614
Cl1 -0.00019 -0.00109 -0.00012
Cl2 0.00016 -0.00001 0.00000
Cl3 0.00041 -0.00046 0.00004
Cl4 -0.00006 -0.00048 0.00015
Cl5 -0.00005 -0.00131 0.00043
Cl6 -0.00018 0.00017 -0.00022
Cl7 0.00404 0.01577 0.01589
Cl8 -0.00004 0.00007 -0.00058
Cl9 -0.00001 0.00003 -0.00076
Cl10 0.00132 0.00014 -0.00104
Cl11 0.00002 0.00005 -0.00045
Cl12 0.00014 0.00026 -0.00074
Cl13 -0.00024 0.00006 -0.00007
Cl14 -0.00011 -0.00001 0.00062
Cl15 0.00024 -0.00005 0.00010
Cl16 -0.00004 -0.00003 -0.00038
Cl17 -0.00031 0.00059 -0.00027
Cl18 0.00018 -0.00062 0.00064
Cl19 0.00038 -0.00106 0.00034
Cl20 0.00030 -0.00211 -0.00093
Cl21 -0.00008 0.00001 0.00055
Cl22 -0.00003 -0.00113 0.00003
Cl23 -0.00002 -0.00075 -0.00027
Cl24 -0.00078 -0.00185 -0.00130
Cl25 -0.00005 0.00017 -0.00083
Cl26 0.00007 0.00510 -0.00124
Cl27 -0.00003 0.00472 -0.00169
Cl28 -0.00023 0.00057 -0.00033
Cl29 -0.01226 0.04557 -0.01117
Cl30 0.00538 0.01502 0.01941
Cl31 -0.00009 -0.00089 -0.00045
Cl32 -0.00041 -0.00119 -0.00100
Cl33 0.00046 -0.00243 -0.00134
Cl34 -0.01508 0.04913 -0.01218
Cl35 0.00121 -0.00036 -0.00084
Cl36 0.00023 -0.00102 -0.00079
Mn1 -0.00031 -0.00080 0.00029
Mn2 -0.00010 -0.00029 0.00114
Mn3 -0.00014 -0.00021 0.00101
Mn4 -0.00017 -0.00075 0.00014
Ni1 0.00070 0.00193 0.00022
Ni2 0.00007 0.00017 0.00119
Ni3 -0.00074 0.00193 0.00145
Ni4 0.00020 0.00272 0.00151
Cu1 0.00019 -0.00477 0.00294
Cu2 0.01222 -0.14196 -0.03181
Cu3 0.00119 -0.00506 0.00280
Cu4 0.00113 0.01099 0.01011
Zn1 -0.00002 0.00286 0.00191
Zn2 0.00031 -0.00028 -0.00064
Zn3 0.00011 0.00114 -0.00098
Zn4 0.00010 0.00158 -0.00023
Zn5 0.00026 -0.00018 -0.00028
Zn6 0.00076 0.01039 0.01002

Cu2 moved by -0.00289 -0.01472 -0.00005; energy -124500.432627
Cl1 -0.00038 0.00054 0.00041
Cl2 0.00000 0.00027 -0.00028
Cl3 0.00023 0.00076 0.00065
Cl4 -0.00024 0.00038 0.00008
Cl5 -0.00008 0.00119 0.00035
Cl6 0.00006 -0.00006 -0.00026
Cl7 -0.00444 -0.01519 -0.01655
Cl8 -0.00009 0.00005 0.00048
Cl9 -0.00002 -0.00010 0.00040
Cl10 -0.00141 0.00077 0.00137
Cl11 0.00009 -0.00006 0.00008
Cl12 0.00007 -0.00007 0.00084
Cl13 0.00005 -0.00022 0.00017
Cl14 -0.00001 -0.00022 -0.00026
Cl15 0.00012 -0.00001 -0.00010
Cl16 0.00001 -0.00008 0.00037
Cl17 0.00035 -0.00071 0.00048
Cl18 -0.00018 0.00058 -0.00026
Cl19 -0.00019 0.00117 -0.00069
Cl20 0.00012 0.00197 0.00121
Cl21 0.00018 0.00032 -0.00078
Cl22 0.00006 0.00156 -0.00013
Cl23 -0.00019 0.00096 -0.00016
Cl24 0.00040 0.00154 0.00095
Cl25 -0.00015 -0.00034 0.00061
Cl26 0.00019 -0.00457 0.00201
Cl27 0.00007 -0.00549 0.00140
Cl28 0.00022 -0.00048 -0.00023
Cl29 0.01443 -0.04871 0.01211
Cl30 -0.00524 -0.01463 -0.01778
Cl31 0.00027 0.00102 0.00095
Cl32 0.00050 0.00123 0.00052
Cl33 -0.00089 0.00236 0.00097
Cl34 0.01321 -0.04640 0.01157
Cl35 -0.00100 -0.00049 0.00055
Cl36 0.00008 0.00086 0.00005
Mn1 -0.00002 0.00078 0.00030
Mn2 0.00033 0.00036 -0.00026
Mn3 0.00021 0.00011 -0.00089
Mn4 0.00021 0.00081 -0.00062
Ni1 -0.00004 -0.00174 -0.00108
Ni2 -0.00021 -0.00008 -0.00098
Ni3 -0.00019 -0.00209 -0.00128
Ni4 -0.00044 -0.00299 -0.00065
Cu1 -0.00015 0.00512 -0.00361
Cu2 -0.01271 0.14106 0.03058
Cu3 -0.00020 0.00557 -0.00201
Cu4 -0.00072 -0.01004 -0.00998
Zn1 0.00040 -0.00302 -0.00187
Zn2 -0.00015 0.00047 0.00045
Zn3 -0.00018 -0.00094 0.00014
Zn4 -0.00027 -0.00177 0.00091
Zn5 -0.00030 -0.00025 0.00122
Zn6 -0.00177 -0.01108 -0.01144

Cu2 moved by 0.00150 0.00339 0.01454; energy -124500.432544
Cl1 -0.00031 -0.00083 -0.00001
Cl2 0.00001 0.00019 -0.00060
Cl3 0.00019 -0.00237 -0.00027
Cl4 -0.00001 -0.00010 -0.00016
Cl5 -0.00014 -0.00053 0.00076
Cl6 -0.00014 0.00002 -0.00097
Cl7 0.01809 0.01238 0.05587
Cl8 -0.00003 -0.00027 -0.00102
Cl9 0.00001 -0.00031 -0.00118
Cl10 0.00029 -0.00124 0.00070
Cl11 0.00005 -0.00024 -0.00097
Cl12 0.00013 -0.00007 -0.00124
Cl13 -0.00021 -0.00005 -0.00078
Cl14 -0.00009 0.00058 -0.00030
Cl15 0.00009 0.00014 -0.00045
Cl16 -0.00001 -0.00029 -0.00088
Cl17 -0.00025 0.00043 -0.00084
Cl18 0.00016 0.00006 0.00056
Cl19 0.00032 -0.00032 0.00007
Cl20 0.00007 0.00024 0.00124
Cl21 -0.00002 0.00061 -0.00048
Cl22 -0.00004 -0.00040 0.00019
Cl23 0.00002 -0.00020 -0.00059
Cl24 -0.00142 -0.00152 0.00115
Cl25 -0.00007 -0.00020 -0.00130
Cl26 -0.00076 0.00102 0.00500
Cl27 -0.00082 0.00027 0.00443
Cl28 -0.00018 0.00034 -0.00095
Cl29 0.00550 -0.00016 0.01374
Cl30 0.02007 0.01449 0.06048
Cl31 -0.00115 -0.00072 0.00138
Cl32 -0.00061 -0.00233 -0.00120
Cl33 -0.00012 -0.00033 0.00023
Cl34 0.00360 0.00116 0.01119
Cl35 0.00006 -0.00142 0.00035
Cl36 0.00018 -0.00062 -0.00066
Mn1 -0.00017 -0.00037 0.00193
Mn2 -0.00009 0.00041 0.00231
Mn3 -0.00014 0.00042 0.00214
Mn4 -0.00004 -0.00043 0.00169
Ni1 -0.00010 0.00132 -0.00094
Ni2 0.00024 0.00079 0.00217
Ni3 0.00008 0.00167 -0.00032
Ni4 -0.00054 0.00172 0.00049
Cu1 0.00447 0.00167 -0.00785
Cu2 -0.04403 -0.05357 -0.13376
Cu3 0.00403 0.00076 -0.00662
Cu4 -0.00259 0.01362 -0.00153
Zn1 0.00080 0.00251 -0.00053
Zn2 -0.00022 -0.00080 0.00057
Zn3 0.00030 -0.00024 -0.00043
Zn4 0.00023 0.00004 0.00051
Zn5 -0.00026 -0.00070 0.00111
Zn6 -0.00442 0.01380 -0.00343

Cu2 moved by -0.00150 -0.00339 -0.01454; energy -124500.432561
Cl1 -0.00026 0.00029 0.00029
Cl2 0.00015 0.00008 0.00032
Cl3 0.00045 0.00269 0.00095
Cl4 -0.00029 0.00001 0.00039
Cl5 0.00001 0.00042 0.00002
Cl6 0.00001 0.00008 0.00048
Cl7 -0.02035 -0.01342 -0.06045
Cl8 -0.00010 0.00039 0.00091
Cl9 -0.00004 0.00024 0.00082
Cl10 -0.00039 0.00216 -0.00040
Cl11 0.00006 0.00023 0.00061
Cl12 0.00008 0.00026 0.00135
Cl13 0.00002 -0.00010 0.00088
Cl14 -0.00003 -0.00082 0.00065
Cl15 0.00027 -0.00021 0.00044
Cl16 -0.00001 0.00018 0.00087
Cl17 0.00029 -0.00054 0.00104
Cl18 -0.00016 -0.00009 -0.00020
Cl19 -0.00014 0.00043 -0.00042
Cl20 0.00035 -0.00037 -0.00096
Cl21 0.00012 -0.00027 0.00025
Cl22 0.00007 0.00083 -0.00028
Cl23 -0.00022 0.00041 0.00016
Cl24 0.00103 0.00123 -0.00152
Cl25 -0.00013 0.00003 0.00108
Cl26 0.00106 -0.00048 -0.00427
Cl27 0.00082 -0.00105 -0.00467
Cl28 0.00017 -0.00024 0.00040
Cl29 -0.00500 0.00048 -0.01353
Cl30 -0.01824 -0.01235 -0.05512
Cl31 0.00131 0.00084 -0.00086
Cl32 0.00069 0.00235 0.00071
Cl33 -0.00032 0.00026 -0.00060
Cl34 -0.00390 -0.00200 -0.01124
Cl35 0.00016 0.00055 -0.00061
Cl36 0.00013 0.00046 -0.00008
Mn1 -0.00016 0.00034 -0.00134
Mn2 0.00031 -0.00034 -0.00142
Mn3 0.00022 -0.00051 -0.00201
Mn4 0.00008 0.00050 -0.00217
Ni1 0.00075 -0.00113 0.00008
Ni2 -0.00038 -0.00069 -0.00196
Ni3 -0.00100 -0.00182 0.00047
Ni4 0.00030 -0.00198 0.00035
Cu1 -0.00446 -0.00134 0.00724
Cu2 0.04379 0.05271 0.13288
Cu3 -0.00299 -0.00024 0.00734
Cu4 0.00303 -0.01273 0.00156
Zn1 -0.00041 -0.00268 0.00059
Zn2 0.00039 0.00099 -0.00075
Zn3 -0.00037 0.00043 -0.00041
Zn4 -0.00040 -0.00024 0.00016
Zn5 0.00021 0.00026 -0.00018
Zn6 0.00341 -0.01448 0.00213

Cu3 moved by 0.01500 -0.00001 0.00002; energy -124500.433182
Cl1 -0.00028 -0.00034 0.00003
Cl2 0.00011 0.00004 -0.00024
Cl3 0.00023 0.00019 0.00043
Cl4 -0.00016 -0.00011 0.00012
Cl5 -0.00010 -0.00010 0.00046
Cl6 -0.00008 0.00005 -0.00021
Cl7 0.00006 0.00084 0.00082
Cl8 -0.00010 0.00006 -0.00009
Cl9 0.00010 0.00002 -0.00055
Cl10 -0.00008 -0.00021 -0.00013
Cl11 0.00009 0.00003 -0.00023
Cl12 0.00013 0.00006 -0.00005
Cl13 -0.00015 -0.00007 0.00003
Cl14 -0.00009 -0.00016 0.00042
Cl15 0.00024 -0.00002 -0.00008
Cl16 0.00002 -0.00009 -0.00011
Cl17 0.00012 0.00002 -0.00035
Cl18 0.00006 -0.00003 0.00007
Cl19 0.00010 0.00014 -0.00030
Cl20 0.00026 0.00004 -0.00002
Cl21 0.00002 0.00007 0.00004
Cl22 0.00006 0.00079 0.00065
Cl23 -0.00020 0.00008 -0.00013
Cl24 -0.00030 0.00055 0.00037
Cl25 -0.00013 -0.00004 0.00008
Cl26 0.01192 -0.01765 0.00791
Cl27 0.01159 0.00232 0.01896
Cl28 0.00007 0.00012 -0.00036
Cl29 0.00042 -0.00084 0.00021
Cl30 -0.00243 0.00301 -0.00418
Cl31 0.01278 -0.01806 0.00794
Cl32 0.00040 0.00044 0.00075
Cl33 0.00026 -0.00114 -0.00001
Cl34 -0.00212 0.00240 -0.00516
Cl35 0.01255 0.00277 0.02007
Cl36 0.00024 -0.00086 -0.00051
Mn1 -0.00036 0.00009 0.00008
Mn2 0.00032 -0.00019 0.00066
Mn3 0.00025 0.00009 0.00046
Mn4 -0.00026 -0.00002 -0.00021
Ni1 0.00056 0.00009 -0.00017
Ni2 -0.00036 -0.00003 0.00016
Ni3 -0.00424 0.00167 -0.00354
Ni4 0.00074 -0.00030 0.00051
Cu1 -0.00303 0.00205 -0.00394
Cu2 0.01120 -0.00197 0.00224
Cu3 -0.06213 0.02550 -0.04519
Cu4 0.01205 -0.00102 0.00280
Zn1 -0.00035 0.00009 -0.00024
Zn2 0.00037 -0.00005 0.00005
Zn3 -0.00024 0.00028 -0.00052
Zn4 -0.00069 0.00019 -0.00001
Zn5 0.00026 -0.00022 0.00064
Zn6 0.00027 -0.00059 -0.00045

Cu3 moved by -0.01500 0.00001 -0.00002; energy -124500.433167
Cl1 -0.00028 -0.00021 0.00025
Cl2 0.00004 0.00023 -0.00004
Cl3 0.00041 0.00013 0.00025
Cl4 -0.00013 0.00001 0.00011
Cl5 -0.00003 -0.00002 0.00031
Cl6 -0.00005 0.00005 -0.00027
Cl7 -0.00027 -0.00014 -0.00083
Cl8 -0.00003 0.00006 -0.00002
Cl9 -0.00013 -0.00010 0.00019
Cl10 -0.00001 0.00111 0.00043
Cl11 0.00002 -0.00004 -0.00014
Cl12 0.00008 0.00012 0.00016
Cl13 -0.00003 -0.00008 0.00007
Cl14 -0.00004 -0.00008 -0.00006
Cl15 0.00012 -0.00005 0.00007
Cl16 -0.00004 -0.00002 0.00010
Cl17 -0.00008 -0.00013 0.00055
Cl18 -0.00006 -0.00001 0.00030
Cl19 0.00009 -0.00004 -0.00005
Cl20 0.00016 -0.00017 0.00030
Cl21 0.00008 0.00026 -0.00027
Cl22 -0.00003 -0.00036 -0.00073
Cl23 0.00000 0.00013 -0.00030
Cl24 -0.00009 -0.00086 -0.00073
Cl25 -0.00006 -0.00013 -0.00030
Cl26 -0.01170 0.01765 -0.00703
Cl27 -0.01150 -0.00324 -0.01971
Cl28 -0.00008 -0.00002 -0.00019
Cl29 0.00010 0.00102 0.00007
Cl30 0.00208 -0.00287 0.00532
Cl31 -0.01258 0.01880 -0.00760
Cl32 -0.00033 -0.00044 -0.00125
Cl33 -0.00068 0.00105 -0.00038
Cl34 0.00213 -0.00295 0.00486
Cl35 -0.01238 -0.00346 -0.01975
Cl36 0.00007 0.00071 -0.00024
Mn1 0.00004 -0.00013 0.00051
Mn2 -0.00010 0.00026 0.00022
Mn3 -0.00017 -0.00018 -0.00034
Mn4 0.00029 0.00008 -0.00027
Ni1 0.00009 0.00011 -0.00068
Ni2 0.00023 0.00013 0.00006
Ni3 0.00331 -0.00193 0.00364
Ni4 -0.00098 0.00005 0.00035
Cu1 0.00309 -0.00164 0.00333
Cu2 -0.01162 0.00109 -0.00335
Cu3 0.06310 -0.02509 0.04590
Cu4 -0.01162 0.00201 -0.00269
Zn1 0.00073 -0.00024 0.00030
Zn2 -0.00021 0.00024 -0.00023
Zn3 0.00017 -0.00008 -0.00033
Zn4 0.00052 -0.00038 0.00069
Zn5 -0.00031 -0.00021 0.00030
Zn6 -0.00130 0.00000 -0.00086

Cu3 moved by 0.00289 0.01472 0.00005; energy -124500.432607
Cl1 -0.00015 -0.00108 0.00020
Cl2 0.00018 -0.00037 -0.00010
Cl3 0.00048 -0.00080 -0.00007
Cl4 -0.00005 -0.00019 0.00021
Cl5 0.00023 -0.00115 0.00081
Cl6 -0.00002 -0.00002 -0.00014
Cl7 0.00094 0.00050 -0.00075
Cl8 -0.00006 0.00009 -0.00043
Cl9 0.00007 0.00018 -0.00090
Cl10 -0.00064 -0.00086 -0.00072
Cl11 -0.00004 0.00014 -0.00028
Cl12 0.00008 0.00011 -0.00055
Cl13 -0.00018 -0.00004 -0.00030
Cl14 -0.00025 0.00037 0.00008
Cl15 0.00005 0.00010 0.00001
Cl16 0.00000 -0.00005 -0.00055
Cl17 0.00009 0.00031 -0.00065
Cl18 -0.00003 -0.00010 0.00080
Cl19 0.00006 -0.00126 -0.00009
Cl20 0.00014 -0.00161 0.00018
Cl21 0.00020 -0.00074 0.00030
Cl22 0.00021 -0.00190 -0.00112
Cl23 -0.00004 -0.00082 -0.00062
Cl24 0.00048 -0.00285 -0.00141
Cl25 -0.00033 0.00039 -0.00051
Cl26 -0.01311 0.04670 -0.01091
Cl27 0.00521 0.01469 0.01847
Cl28 -0.00002 0.00014 0.00022
Cl29 0.00008 -0.00103 -0.00058
Cl30 -0.00025 0.00526 -0.00107
Cl31 -0.01437 0.05052 -0.01134
Cl32 0.00149 -0.00020 -0.00111
Cl33 -0.00068 -0.00136 -0.00109
Cl34 -0.00022 0.00445 -0.00167
Cl35 0.00517 0.01497 0.01764
Cl36 -0.00007 -0.00110 -0.00111
Mn1 0.00004 -0.00026 -0.00022
Mn2 -0.00010 -0.00075 0.00077
Mn3 0.00014 0.00003 0.00131
Mn4 -0.00021 -0.00025 0.00052
Ni1 0.00051 0.00138 -0.00083
Ni2 -0.00028 -0.00005 0.00096
Ni3 0.00041 0.01128 0.01019
Ni4 -0.00024 0.00233 0.00198
Cu1 0.00104 0.01063 0.00960
Cu2 0.00044 -0.00564 0.00183
Cu3 0.01315 -0.14380 -0.03224
Cu4 0.00021 -0.00463 0.00335
Zn1 0.00047 0.00329 0.00122
Zn2 -0.00005 -0.00071 -0.00011
Zn3 0.00021 0.00006 -0.00110
Zn4 0.00023 0.00249 0.00106
Zn5 0.00015 0.00100 -0.00006
Zn6 -0.00074 0.00219 0.00092

Cu3 moved by -0.00289 -0.01472 -0.00005; energy -124500.432596
Cl1 -0.00042 0.00053 0.00009
Cl2 -0.00003 0.00064 -0.00018
Cl3 0.00016 0.00111 0.00076
Cl4 -0.00024 0.00010 0.00002
Cl5 -0.00036 0.00103 -0.00003
Cl6 -0.00011 0.00013 -0.00034
Cl7 -0.00116 0.00017 0.00074
Cl8 -0.00007 0.00003 0.00033
Cl9 -0.00010 -0.00026 0.00054
Cl10 0.00056 0.00175 0.00102
Cl11 0.00015 -0.00016 -0.00008
Cl12 0.00013 0.00007 0.00066
Cl13 -0.00001 -0.00011 0.00040
Cl14 0.00013 -0.00060 0.00027
Cl15 0.00031 -0.00017 -0.00001
Cl16 -0.00003 -0.00005 0.00053
Cl17 -0.00005 -0.00042 0.00086
Cl18 0.00003 0.00006 -0.00042
Cl19 0.00013 0.00137 -0.00027
Cl20 0.00028 0.00148 0.00011
Cl21 -0.00011 0.00107 -0.00053
Cl22 -0.00018 0.00233 0.00103
Cl23 -0.00017 0.00102 0.00019
Cl24 -0.00087 0.00254 0.00105
Cl25 0.00013 -0.00056 0.00029
Cl26 0.01500 -0.04961 0.01222
Cl27 -0.00542 -0.01556 -0.01948
Cl28 0.00000 -0.00004 -0.00078
Cl29 0.00047 0.00119 0.00086
Cl30 0.00015 -0.00498 0.00198
Cl31 0.01290 -0.04705 0.01118
Cl32 -0.00140 0.00022 0.00059
Cl33 0.00023 0.00128 0.00071
Cl34 -0.00002 -0.00516 0.00162
Cl35 -0.00474 -0.01575 -0.01719
Cl36 0.00038 0.00096 0.00036
Mn1 -0.00037 0.00023 0.00082
Mn2 0.00032 0.00082 0.00011
Mn3 -0.00006 -0.00013 -0.00118
Mn4 0.00025 0.00031 -0.00100
Ni1 0.00014 -0.00118 -0.00003
Ni2 0.00014 0.00015 -0.00075
Ni3 -0.00137 -0.01129 -0.00993
Ni4 0.00000 -0.00259 -0.00112
Cu1 -0.00095 -0.01045 -0.01037
Cu2 -0.00086 0.00496 -0.00286
Cu3 -0.01210 0.14445 0.03315
Cu4 0.00023 0.00541 -0.00332
Zn1 -0.00009 -0.00344 -0.00117
Zn2 0.00021 0.00090 -0.00008
Zn3 -0.00027 0.00013 0.00025
Zn4 -0.00040 -0.00268 -0.00039
Zn5 -0.00019 -0.00143 0.00100
Zn6 -0.00028 -0.00276 -0.00224

Cu3 moved by 0.00150 0.00339 0.01454; energy -124500.432548
Cl1 -0.00021 -0.00066 -0.00023
Cl2 0.00018 -0.00003 -0.00051
Cl3 0.00034 -0.00043 0.00003
Cl4 -0.00019 0.00003 -0.00031
Cl5 0.00011 -0.00030 0.00063
Cl6 -0.00018 0.00019 -0.00072
Cl7 -0.00016 -0.00074 0.00044
Cl8 -0.00003 -0.00015 -0.00093
Cl9 0.00009 -0.00014 -0.00138
Cl10 -0.00065 -0.00209 -0.00089
Cl11 0.00001 0.00004 -0.00089
Cl12 0.00009 -0.00025 -0.00099
Cl13 -0.00016 -0.00032 -0.00085
Cl14 -0.00019 0.00017 -0.00051
Cl15 0.00012 -0.00005 -0.00074
Cl16 0.00003 -0.00042 -0.00098
Cl17 0.00009 -0.00009 -0.00110
Cl18 -0.00002 0.00034 -0.00020
Cl19 0.00004 -0.00055 0.00017
Cl20 0.00008 -0.00074 0.00040
Cl21 0.00011 0.00013 0.00021
Cl22 0.00025 -0.00021 0.00083
Cl23 -0.00008 -0.00044 -0.00043
Cl24 0.00009 -0.00059 0.00031
Cl25 -0.00032 0.00021 -0.00107
Cl26 0.00389 0.00211 0.01165
Cl27 0.01837 0.01270 0.05587
Cl28 -0.00005 0.00075 -0.00074
Cl29 -0.00085 -0.00072 0.00136
Cl30 -0.00078 0.00080 0.00498
Cl31 0.00458 -0.00014 0.01254
Cl32 0.00030 -0.00126 0.00032
Cl33 -0.00153 -0.00113 0.00094
Cl34 -0.00098 0.00035 0.00464
Cl35 0.02035 0.01520 0.06065
Cl36 0.00009 -0.00246 -0.00088
Mn1 -0.00048 -0.00072 0.00095
Mn2 0.00006 -0.00043 0.00235
Mn3 0.00030 0.00077 0.00239
Mn4 -0.00023 0.00047 0.00167
Ni1 0.00062 0.00017 -0.00036
Ni2 -0.00028 0.00049 0.00196
Ni3 -0.00363 0.01339 -0.00104
Ni4 0.00032 0.00199 0.00006
Cu1 -0.00299 0.01321 -0.00166
Cu2 0.00333 0.00019 -0.00748
Cu3 -0.04419 -0.05475 -0.13402
Cu4 0.00486 0.00190 -0.00773
Zn1 -0.00014 0.00206 0.00008
Zn2 0.00011 -0.00031 0.00155
Zn3 -0.00028 -0.00040 0.00021
Zn4 -0.00049 0.00153 0.00003
Zn5 0.00036 -0.00047 0.00052
Zn6 -0.00005 0.00181 -0.00112

Cu3 moved by -0.00150 -0.00339 -0.01454; energy -124500.432534
Cl1 -0.00035 0.00011 0.00051
Cl2 -0.00002 0.00030 0.00023
Cl3 0.00031 0.00075 0.00065
Cl4 -0.00010 -0.00013 0.00053
Cl5 -0.00024 0.00019 0.00015
Cl6 0.00005 -0.00009 0.00024
Cl7 -0.00007 0.00142 -0.00047
Cl8 -0.00010 0.00027 0.00083
Cl9 -0.00012 0.00006 0.00101
Cl10 0.00057 0.00300 0.00119
Cl11 0.00009 -0.00005 0.00052
Cl12 0.00013 0.00044 0.00109
Cl13 -0.00003 0.00017 0.00094
Cl14 0.00007 -0.00040 0.00087
Cl15 0.00024 -0.00002 0.00074
Cl16 -0.00006 0.00032 0.00096
Cl17 -0.00006 -0.00003 0.00131
Cl18 0.00002 -0.00039 0.00057
Cl19 0.00015 0.00065 -0.00052
Cl20 0.00034 0.00060 -0.00013
Cl21 -0.00002 0.00020 -0.00043
Cl22 -0.00022 0.00064 -0.00092
Cl23 -0.00012 0.00065 0.00000
Cl24 -0.00048 0.00027 -0.00067
Cl25 0.00013 -0.00038 0.00085
Cl26 -0.00358 -0.00143 -0.01090
Cl27 -0.02029 -0.01533 -0.06063
Cl28 0.00004 -0.00064 0.00019
Cl29 0.00140 0.00089 -0.00110
Cl30 0.00071 -0.00050 -0.00412
Cl31 -0.00440 0.00012 -0.01203
Cl32 -0.00020 0.00128 -0.00081
Cl33 0.00109 0.00103 -0.00130
Cl34 0.00070 -0.00107 -0.00466
Cl35 -0.01808 -0.01427 -0.05638
Cl36 0.00022 0.00230 0.00013
Mn1 0.00015 0.00069 -0.00036
Mn2 0.00017 0.00050 -0.00147
Mn3 -0.00022 -0.00087 -0.00227
Mn4 0.00027 -0.00041 -0.00215
Ni1 0.00003 0.00003 -0.00049
Ni2 0.00014 -0.00039 -0.00174
Ni3 0.00272 -0.01347 0.00123
Ni4 -0.00056 -0.00224 0.00079
Cu1 0.00304 -0.01298 0.00098
Cu2 -0.00380 -0.00090 0.00652
Cu3 0.04502 0.05538 0.13473
Cu4 -0.00438 -0.00109 0.00769
Zn1 0.00052 -0.00222 -0.00002
Zn2 0.00004 0.00050 -0.00174
Zn3 0.00021 0.00060 -0.00105
Zn4 0.00032 -0.00171 0.00064
Zn5 -0.00040 0.00004 0.00041
Zn6 -0.00098 -0.00238 -0.00017

Cu4 moved by 0.01500 -0.00001 0.00002; energy -124500.433148
Cl1 -0.00026 -0.00039 0.00017
Cl2 -0.00003 0.00008 0.00004
Cl3 0.00031 0.00005 0.00022
Cl4 -0.00007 -0.00005 0.00009
Cl5 0.00003 -0.00012 0.00030
Cl6 -0.00001 -0.00010 -0.00028
Cl7 -0.00004 -0.00036 -0.00027
Cl8 -0.00006 0.00013 -0.00007
Cl9 -0.00013 0.00010 -0.00005
Cl10 -0.00008 0.00044 0.00019
Cl11 0.00005 0.00002 -0.00011
Cl12 0.00007 0.00012 0.00004
Cl13 -0.00008 -0.00010 -0.00006
Cl14 0.00006 -0.00001 -0.00018
Cl15 0.00009 -0.00001 0.00007
Cl16 0.00005 0.00003 -0.00027
Cl17 0.00004 -0.00004 0.00005
Cl18 -0.00003 -0.00009 0.00058
Cl19 0.00024 0.00073 0.00074
Cl20 0.00012 -0.00013 0.00009
Cl21 0.00009 0.00017 -0.00023
Cl22 -0.00020 -0.00061 -0.00001
Cl23 0.00007 -0.00097 -0.00035
Cl24 -0.00020 -0.00008 -0.00031
Cl25 0.00001 0.00000 -0.00010
Cl26 0.00033 -0.00073 0.00020
Cl27 0.00020 0.00039 0.00062
Cl28 -0.00002 -0.00016 0.00004
Cl29 0.00031 0.00068 0.00063
Cl30 0.01217 -0.02076 0.00843
Cl31 -0.00207 0.00444 -0.00517
Cl32 0.01316 0.00214 0.01669
Cl33 0.01198 -0.01367 0.00655
Cl34 0.01259 0.00398 0.02249
Cl35 -0.00257 0.00165 -0.00608
Cl36 -0.00007 0.00034 0.00036
Mn1 0.00019 0.00002 0.00035
Mn2 -0.00007 0.00004 0.00001
Mn3 -0.00018 -0.00013 0.00012
Mn4 0.00021 0.00009 0.00006
Ni1 0.00015 0.00043 -0.00052
Ni2 0.00009 -0.00021 0.00019
Ni3 0.01538 -0.00167 0.00361
Ni4 -0.00499 0.00214 -0.00395
Cu1 0.00068 -0.00022 0.00009
Cu2 -0.00314 0.00122 -0.00344
Cu3 0.01232 -0.00216 0.00442
Cu4 -0.06633 0.02325 -0.04508
Zn1 0.00033 0.00002 0.00032
Zn2 -0.00025 -0.00003 -0.00020
Zn3 0.00030 0.00002 -0.00040
Zn4 0.00100 -0.00014 0.00027
Zn5 -0.00079 0.00032 -0.00006
Zn6 -0.00093 -0.00010 -0.00087

Cu4 moved by -0.01500 0.00001 -0.00002; energy -124500.433142
Cl1 -0.00030 -0.00016 0.00012
Cl2 0.00019 0.00018 -0.00032
Cl3 0.00033 0.00026 0.00047
Cl4 -0.00023 -0.00004 0.00014
Cl5 -0.00016 0.00001 0.00048
Cl6 -0.00012 0.00020 -0.00020
Cl7 -0.00018 0.00102 0.00024
Cl8 -0.00007 -0.00001 -0.00003
Cl9 0.00010 -0.00018 -0.00032
Cl10 0.00001 0.00048 0.00013
Cl11 0.00006 -0.00003 -0.00026
Cl12 0.00014 0.00006 0.00007
Cl13 -0.00011 -0.00005 0.00015
Cl14 -0.00018 -0.00022 0.00054
Cl15 0.00026 -0.00005 -0.00007
Cl16 -0.00007 -0.00013 0.00025
Cl17 0.00000 -0.00007 0.00016
Cl18 0.00002 0.00005 -0.00020
Cl19 -0.00005 -0.00062 -0.00109
Cl20 0.00030 -0.00001 0.00018
Cl21 0.00000 0.00016 0.00000
Cl22 0.00023 0.00102 -0.00009
Cl23 -0.00028 0.00118 -0.00008
Cl24 -0.00020 -0.00022 -0.00004
Cl25 -0.00021 -0.00017 -0.00012
Cl26 -0.00003 0.00126 0.00055
Cl27 -0.00020 -0.00112 -0.00086
Cl28 0.00001 0.00027 -0.00060
Cl29 0.00023 -0.00053 -0.00037
Cl30 -0.01241 0.02049 -0.00738
Cl31 0.00266 -0.00412 0.00536
Cl32 -0.01285 -0.00186 -0.01645
Cl33 -0.01267 0.01436 -0.00710
Cl34 -0.01268 -0.00481 -0.02307
Cl35 0.00238 -0.00268 0.00612
Cl36 0.00038 -0.00051 -0.00111
Mn1 -0.00052 -0.00005 0.00024
Mn2 0.00030 0.00003 0.00088
Mn3 0.00026 0.00003 0.00001
Mn4 -0.00016 -0.00003 -0.00054
Ni1 0.00051 -0.00023 -0.00034
Ni2 -0.00023 0.00031 0.00003
Ni3 -0.01630 0.00175 -0.00332
Ni4 0.00475 -0.00249 0.00476
Cu1 -0.00062 0.00053 -0.00075
Cu2 0.00272 -0.00184 0.00248
Cu3 -0.01134 0.00251 -0.00375
Cu4 0.06674 -0.02286 0.04487
Zn1 0.00006 -0.00018 -0.00027
Zn2 0.00040 0.00022 0.00000
Zn3 -0.00036 0.00017 -0.00045
Zn4 -0.00117 -0.00005 0.00040
Zn5 0.00075 -0.00076 0.00100
Zn6 -0.00010 -0.00046 -0.00042

Cu4 moved by 0.00289 0.01472 0.00005; energy -124500.432689
Cl1 -0.00021 -0.00053 0.00024
Cl2 0.00018 -0.00092 -0.00054
Cl3 0.00045 -0.00062 0.00033
Cl4 -0.00022 0.00007 0.00009
Cl5 -0.00009 -0.00026 0.00093
Cl6 0.00002 -0.00050 -0.00018
Cl7 -0.00057 -0.00059 -0.00092
Cl8 -0.00017 0.00022 -0.00016
Cl9 -0.00027 0.00055 -0.00072
Cl10 0.00003 -0.00044 -0.00029
Cl11 0.00012 -0.00003 -0.00011
Cl12 0.00010 0.00015 -0.00041
Cl13 -0.00011 -0.00008 -0.00061
Cl14 0.00007 0.00026 -0.00053
Cl15 0.00008 0.00001 -0.00032
Cl16 -0.00002 0.00021 -0.00068
Cl17 -0.00001 0.00006 -0.00049
Cl18 -0.00014 0.00032 0.00015
Cl19 0.00025 -0.00226 -0.00120
Cl20 0.00044 -0.00130 0.00051
Cl21 -0.00001 -0.00155 -0.00003
Cl22 -0.00040 -0.00153 -0.00113
Cl23 -0.00032 -0.00139 -0.00107
Cl24 -0.00017 -0.00162 -0.00017
Cl25 -0.00003 0.00002 0.00043
Cl26 -0.00003 -0.00081 -0.00070
Cl27 0.00104 -0.00031 -0.00069
Cl28 0.00022 -0.00088 0.00025
Cl29 0.00079 -0.00257 -0.00091
Cl30 -0.01320 0.04682 -0.01088
Cl31 -0.00079 0.00614 -0.00087
Cl32 0.00494 0.01332 0.01439
Cl33 -0.01218 0.03917 -0.00868
Cl34 0.00588 0.01638 0.02109
Cl35 -0.00029 0.00495 -0.00220
Cl36 0.00099 -0.00066 -0.00196
Mn1 0.00002 0.00126 -0.00038
Mn2 0.00032 -0.00025 -0.00016
Mn3 -0.00011 -0.00022 0.00113
Mn4 0.00008 0.00003 0.00101
Ni1 0.00053 0.00016 -0.00094
Ni2 -0.00035 -0.00066 0.00033
Ni3 0.00050 -0.00574 0.00391
Ni4 0.00085 0.01052 0.00902
Cu1 -0.00018 0.00202 0.00112
Cu2 0.00108 0.01001 0.00965
Cu3 0.00128 -0.00490 0.00391
Cu4 0.00977 -0.13192 -0.03443
Zn1 0.00042 0.00165 -0.00025
Zn2 -0.00018 -0.00025 0.00067
Zn3 -0.00010 -0.00059 -0.00041
Zn4 -0.00017 0.00344 0.00212
Zn5 0.00026 0.00268 0.00112
Zn6 -0.00035 0.00297 0.00060

Cu4 moved by -0.00289 -0.01472 -0.00005; energy -124500.432671
Cl1 -0.00035 -0.00002 0.00004
Cl2 -0.00002 0.00119 0.00025
Cl3 0.00019 0.00093 0.00035
Cl4 -0.00008 -0.00016 0.00014
Cl5 -0.00004 0.00015 -0.00014
Cl6 -0.00015 0.00061 -0.00030
Cl7 0.00035 0.00125 0.00089
Cl8 0.00004 -0.00010 0.00006
Cl9 0.00024 -0.00062 0.00036
Cl10 -0.00010 0.00135 0.00060
Cl11 -0.00001 0.00001 -0.00025
Cl12 0.00012 0.00003 0.00052
Cl13 -0.00007 -0.00007 0.00071
Cl14 -0.00019 -0.00049 0.00089
Cl15 0.00027 -0.00008 0.00032
Cl16 -0.00001 -0.00032 0.00066
Cl17 0.00004 -0.00018 0.00069
Cl18 0.00014 -0.00036 0.00022
Cl19 -0.00006 0.00237 0.00085
Cl20 -0.00002 0.00116 -0.00022
Cl21 0.00011 0.00188 -0.00020
Cl22 0.00042 0.00196 0.00103
Cl23 0.00012 0.00162 0.00064
Cl24 -0.00023 0.00132 -0.00018
Cl25 -0.00017 -0.00019 -0.00066
Cl26 0.00035 0.00133 0.00146
Cl27 -0.00106 -0.00046 0.00044
Cl28 -0.00024 0.00099 -0.00081
Cl29 -0.00026 0.00272 0.00118
Cl30 0.01472 -0.05007 0.01236
Cl31 0.00102 -0.00605 0.00137
Cl32 -0.00450 -0.01308 -0.01416
Cl33 0.01025 -0.03677 0.00795
Cl34 -0.00635 -0.01715 -0.02194
Cl35 0.00042 -0.00581 0.00198
Cl36 -0.00066 0.00051 0.00120
Mn1 -0.00035 -0.00130 0.00098
Mn2 -0.00009 0.00032 0.00104
Mn3 0.00019 0.00013 -0.00100
Mn4 -0.00004 0.00003 -0.00149
Ni1 0.00013 0.00003 0.00008
Ni2 0.00022 0.00076 -0.00011
Ni3 -0.00141 0.00556 -0.00372
Ni4 -0.00112 -0.01066 -0.00807
Cu1 0.00024 -0.00170 -0.00179
Cu2 -0.00146 -0.01087 -0.01077
Cu3 -0.00030 0.00546 -0.00316
Cu4 -0.00957 0.13371 0.03424
Zn1 -0.00004 -0.00181 0.00030
Zn2 0.00033 0.00044 -0.00086
Zn3 0.00004 0.00078 -0.00044
Zn4 0.00000 -0.00363 -0.00144
Zn5 -0.00030 -0.00313 -0.00018
Zn6 -0.00068 -0.00353 -0.00191

Cu4 moved by 0.00150 0.00339 0.01454; energy -124500.432624
Cl1 -0.00037 -0.00021 -0.00031
Cl2 0.00009 -0.00050 -0.00049
Cl3 0.00041 -0.00020 -0.00003
Cl4 -0.00018 0.00002 -0.00059
Cl5 -0.00011 0.00036 -0.00006
Cl6 -0.00002 -0.00014 -0.00063
Cl7 -0.00046 -0.00212 -0.00105
Cl8 -0.00008 0.00005 -0.00082
Cl9 -0.00018 0.00025 -0.00120
Cl10 -0.00002 -0.00011 -0.00015
Cl11 0.00001 0.00014 -0.00067
Cl12 0.00009 -0.00018 -0.00093
Cl13 -0.00009 -0.00048 -0.00109
Cl14 0.00007 -0.00012 -0.00104
Cl15 0.00012 -0.00026 -0.00093
Cl16 0.00002 -0.00022 -0.00115
Cl17 0.00003 -0.00038 -0.00093
Cl18 -0.00010 0.00019 -0.00054
Cl19 0.00034 -0.00066 0.00051
Cl20 0.00033 -0.00032 0.00044
Cl21 -0.00007 -0.00057 0.00017
Cl22 -0.00090 -0.00150 0.00131
Cl23 -0.00012 -0.00227 -0.00081
Cl24 -0.00028 -0.00074 0.00007
Cl25 -0.00005 0.00046 -0.00070
Cl26 -0.00091 -0.00039 0.00139
Cl27 -0.00013 -0.00173 0.00033
Cl28 0.00010 0.00003 -0.00002
Cl29 0.00059 -0.00033 0.00095
Cl30 0.00353 0.00304 0.01202
Cl31 -0.00025 0.00053 0.00565
Cl32 0.01842 0.01288 0.04878
Cl33 0.00407 0.00023 0.01063
Cl34 0.01921 0.01384 0.05802
Cl35 0.00026 0.00102 0.00521
Cl36 0.00020 -0.00176 0.00004
Mn1 0.00008 -0.00017 0.00041
Mn2 -0.00019 -0.00066 0.00124
Mn3 -0.00006 0.00054 0.00222
Mn4 0.00023 0.00086 0.00212
Ni1 0.00003 -0.00040 0.00001
Ni2 -0.00014 -0.00014 0.00178
Ni3 0.00460 0.00161 -0.00878
Ni4 -0.00365 0.01177 -0.00034
Cu1 0.00042 0.00197 -0.00078
Cu2 -0.00364 0.01271 -0.00198
Cu3 0.00397 0.00173 -0.00717
Cu4 -0.04473 -0.05377 -0.12324
Zn1 0.00056 -0.00001 0.00015
Zn2 -0.00017 0.00045 0.00199
Zn3 0.00000 -0.00033 0.00129
Zn4 0.00027 0.00269 0.00015
Zn5 -0.00028 0.00143 0.00033
Zn6 -0.00086 0.00188 -0.00078

Cu4 moved by -0.00150 -0.00339 -0.01454; energy -124500.432614
Cl1 -0.00020 -0.00034 0.00059
Cl2 0.00007 0.00077 0.00021
Cl3 0.00023 0.00051 0.00071
Cl4 -0.00011 -0.00012 0.00082
Cl5 -0.00002 -0.00048 0.00084
Cl6 -0.00010 0.00025 0.00015
Cl7 0.00024 0.00280 0.00103
Cl8 -0.00005 0.00007 0.00072
Cl9 0.00015 -0.00033 0.00083
Cl10 -0.00006 0.00102 0.00046
Cl11 0.00010 -0.00015 0.00031
Cl12 0.00012 0.00037 0.00103
Cl13 -0.00009 0.00032 0.00118
Cl14 -0.00019 -0.00011 0.00141
Cl15 0.00023 0.00019 0.00092
Cl16 -0.00005 0.00012 0.00114
Cl17 0.00001 0.00027 0.00113
Cl18 0.00010 -0.00023 0.00091
Cl19 -0.00015 0.00077 -0.00085
Cl20 0.00009 0.00018 -0.00017
Cl21 0.00016 0.00090 -0.00039
Cl22 0.00092 0.00192 -0.00138
Cl23 -0.00008 0.00247 0.00039
Cl24 -0.00012 0.00044 -0.00043
Cl25 -0.00015 -0.00063 0.00048
Cl26 0.00124 0.00093 -0.00065
Cl27 0.00011 0.00097 -0.00059
Cl28 -0.00011 0.00007 -0.00053
Cl29 -0.00005 0.00047 -0.00069
Cl30 -0.00360 -0.00262 -0.01111
Cl31 0.00044 -0.00042 -0.00514
Cl32 -0.01633 -0.01128 -0.04584
Cl33 -0.00456 -0.00037 -0.01097
Cl34 -0.02148 -0.01650 -0.06272
Cl35 -0.00005 -0.00187 -0.00553
Cl36 0.00012 0.00160 -0.00078
Mn1 -0.00041 0.00013 0.00017
Mn2 0.00041 0.00072 -0.00036
Mn3 0.00014 -0.00064 -0.00210
Mn4 -0.00019 -0.00080 -0.00260
Ni1 0.00063 0.00060 -0.00087
Ni2 0.00001 0.00023 -0.00157
Ni3 -0.00546 -0.00176 0.00888
Ni4 0.00342 -0.01195 0.00120
Cu1 -0.00037 -0.00166 0.00013
Cu2 0.00321 -0.01351 0.00095
Cu3 -0.00305 -0.00121 0.00800
Cu4 0.04519 0.05491 0.12446
Zn1 -0.00018 -0.00014 -0.00009
Zn2 0.00033 -0.00026 -0.00218
Zn3 -0.00007 0.00053 -0.00214
Zn4 -0.00044 -0.00287 0.00051
Zn5 0.00024 -0.00187 0.00059
Zn6 -0.00017 -0.00244 -0.00051

Zn1 moved by 0.01500 -0.00001 0.00002; energy -124500.433183
Cl1 0.00670 0.00093 0.01300
Cl2 0.00008 0.00016 -0.00023
Cl3 0.00431 0.00640 -0.01289
Cl4 -0.00061 0.00069 0.00111
Cl5 0.00701 -0.01208 0.00621
Cl6 -0.00001 0.00018 -0.00044
Cl7 -0.00055 -0.00158 -0.00062
Cl8 0.00013 0.00006 0.00006
Cl9 0.00001 -0.00006 -0.00004
Cl10 0.00571 -0.00875 0.00496
Cl11 -0.00011 0.00016 0.00006
Cl12 -0.00004 -0.00031 0.00035
Cl13 -0.00020 -0.00012 0.00021
Cl14 -0.00012 0.00092 0.00100
Cl15 0.00015 -0.00128 -0.00050
Cl16 0.00003 -0.00019 -0.00002
Cl17 0.00006 -0.00011 -0.00014
Cl18 -0.00048 -0.00122 0.00010
Cl19 0.00022 0.00019 -0.00042
Cl20 0.00393 0.00764 -0.01182
Cl21 0.00005 0.00023 -0.00014
Cl22 -0.00014 0.00021 0.00043
Cl23 -0.00019 0.00014 -0.00011
Cl24 0.00602 0.00135 0.01157
Cl25 -0.00010 -0.00002 -0.00008
Cl26 0.00027 -0.00058 -0.00006
Cl27 0.00004 0.00040 0.00034
Cl28 -0.00006 0.00012 -0.00023
Cl29 -0.00017 0.00166 0.00145
Cl30 -0.00011 0.00017 0.00047
Cl31 0.00016 -0.00017 0.00030
Cl32 0.00005 -0.00008 -0.00018
Cl33 -0.00010 -0.00019 -0.00024
Cl34 -0.00028 -0.00032 -0.00028
Cl35 0.00012 -0.00049 -0.00018
Cl36 0.00019 -0.00006 -0.00036
Mn1 -0.00041 -0.00020 0.00020
Mn2 0.00028 -0.00032 0.00043
Mn3 0.00042 0.00018 0.00022
Mn4 -0.00078 0.00064 -0.00066
Ni1 0.02023 -0.00259 0.00427
Ni2 -0.00025 0.00015 -0.00037
Ni3 -0.00061 0.00025 -0.00022
Ni4 0.00024 -0.00026 0.00039
Cu1 -0.00513 0.00236 -0.00438
Cu2 0.00076 -0.00075 0.00011
Cu3 -0.00005 0.00065 0.00000
Cu4 0.00035 0.00060 0.00033
Zn1 -0.06174 0.00676 -0.01446
Zn2 0.00151 -0.00006 0.00006
Zn3 -0.00615 0.00290 -0.00547
Zn4 -0.00043 -0.00030 0.00016
Zn5 0.00017 -0.00024 0.00071
Zn6 0.01961 -0.00378 0.00600

Zn1 moved by -0.01500 0.00001 -0.00002; energy -124500.433176
Cl1 -0.00734 -0.00169 -0.01316
Cl2 0.00007 0.00011 -0.00006
Cl3 -0.00234 -0.00562 0.01274
Cl4 0.00032 -0.00076 -0.00088
Cl5 -0.00706 0.01146 -0.00538
Cl6 -0.00011 -0.00007 -0.00004
Cl7 0.00033 0.00223 0.00059
Cl8 -0.00026 0.00006 -0.00015
Cl9 -0.00004 -0.00002 -0.00032
Cl10 -0.00579 0.00997 -0.00467
Cl11 0.00021 -0.00017 -0.00042
Cl12 0.00025 0.00049 -0.00025
Cl13 0.00002 -0.00004 -0.00012
Cl14 0.00000 -0.00115 -0.00065
Cl15 0.00020 0.00121 0.00049
Cl16 -0.00006 0.00009 0.00000
Cl17 -0.00003 0.00000 0.00034
Cl18 0.00048 0.00120 0.00028
Cl19 -0.00003 -0.00009 0.00006
Cl20 -0.00490 -0.00825 0.01298
Cl21 0.00004 0.00010 -0.00009
Cl22 0.00018 0.00021 -0.00052
Cl23 -0.00001 0.00006 -0.00032
Cl24 -0.00644 -0.00149 -0.01163
Cl25 -0.00010 -0.00015 -0.00014
Cl26 0.00005 0.00111 0.00081
Cl27 -0.00005 -0.00116 -0.00060
Cl28 0.00005 -0.00002 -0.00032
Cl29 0.00071 -0.00152 -0.00119
Cl30 0.00005 0.00012 0.00041
Cl31 0.00003 0.00030 0.00021
Cl32 0.00003 0.00010 -0.00032
Cl33 -0.00033 0.00010 -0.00014
Cl34 -0.00001 -0.00039 0.00025
Cl35 0.00008 -0.00037 -0.00009
Cl36 0.00012 -0.00010 -0.00039
Mn1 0.00008 0.00017 0.00038
Mn2 -0.00006 0.00038 0.00045
Mn3 -0.00034 -0.00027 -0.00009
Mn4 0.00082 -0.00057 0.00018
Ni1 -0.01958 0.00257 -0.00524
Ni2 0.00011 -0.00006 0.00058
Ni3 -0.00032 -0.00041 0.00038
Ni4 -0.00048 0.00000 0.00046
Cu1 0.00519 -0.00208 0.00370
Cu2 -0.00118 0.00005 -0.00112
Cu3 0.00103 -0.00014 0.00076
Cu4 0.00008 0.00020 -0.00032
Zn1 0.06219 -0.00668 0.01457
Zn2 -0.00136 0.00025 -0.00024
Zn3 0.00609 -0.00266 0.00465
Zn4 0.00026 0.00011 0.00052
Zn5 -0.00022 -0.00019 0.00022
Zn6 -0.02063 0.00344 -0.00717

Zn1 moved by 0.00289 0.01472 0.00005; energy -124500.433018
Cl1 0.00343 0.00571 0.01205
Cl2 0.00005 0.00020 -0.00088
Cl3 0.00227 0.01068 -0.00473
Cl4 0.00088 -0.00083 -0.00225
Cl5 -0.00704 0.02354 -0.01021
Cl6 -0.00008 0.00036 -0.00108
Cl7 0.00020 -0.00246 -0.00161
Cl8 -0.00001 0.00012 0.00045
Cl9 0.00002 -0.00011 -0.00012
Cl10 -0.00828 0.02805 -0.01144
Cl11 -0.00018 0.00063 -0.00059
Cl12 0.00034 -0.00083 0.00072
Cl13 0.00002 -0.00137 -0.00045
Cl14 0.00020 -0.00349 -0.00131
Cl15 0.00012 -0.00201 -0.00104
Cl16 0.00005 -0.00070 -0.00002
Cl17 0.00002 -0.00223 0.00020
Cl18 -0.00050 -0.00263 -0.00148
Cl19 0.00021 0.00039 -0.00083
Cl20 0.00222 0.01205 -0.00470
Cl21 0.00005 0.00039 -0.00080
Cl22 -0.00013 0.00050 0.00005
Cl23 -0.00017 0.00020 -0.00051
Cl24 0.00463 0.00689 0.01560
Cl25 -0.00021 0.00009 -0.00027
Cl26 -0.00025 -0.00116 -0.00054
Cl27 0.00051 -0.00309 -0.00122
Cl28 -0.00004 0.00022 -0.00084
Cl29 0.00093 0.00020 -0.00131
Cl30 -0.00003 -0.00077 0.00005
Cl31 0.00051 -0.00154 0.00075
Cl32 0.00004 -0.00026 -0.00024
Cl33 -0.00023 -0.00053 0.00032
Cl34 0.00006 -0.00195 0.00001
Cl35 0.00000 -0.00133 -0.00034
Cl36 0.00009 -0.00004 -0.00040
Mn1 -0.00037 -0.00037 0.00146
Mn2 -0.00012 -0.00084 0.00087
Mn3 0.00026 0.00154 -0.00063
Mn4 0.00038 0.00342 0.00060
Ni1 0.00114 -0.00728 0.00550
Ni2 0.00009 -0.00027 -0.00051
Ni3 -0.00011 0.00039 -0.00056
Ni4 -0.00018 -0.00069 0.00032
Cu1 0.00155 0.01038 0.00928
Cu2 -0.00019 0.00255 0.00157
Cu3 0.00055 0.00367 0.00169
Cu4 0.00034 0.00215 -0.00027
Zn1 -0.00519 -0.08403 -0.02189
Zn2 -0.00001 0.00460 0.00240
Zn3 0.00152 0.01186 0.01051
Zn4 -0.00037 -0.00055 0.00111
Zn5 0.00003 -0.00036 0.00193
Zn6 0.00099 -0.00907 0.00560

Zn1 moved by -0.00289 -0.01472 -0.00005; energy -124500.433020
Cl1 -0.00420 -0.00627 -0.01218
Cl2 0.00011 0.00007 0.00060
Cl3 -0.00139 -0.01039 0.00530
Cl4 -0.00118 0.00073 0.00249
Cl5 0.00798 -0.02542 0.01136
Cl6 -0.00005 -0.00026 0.00060
Cl7 -0.00042 0.00313 0.00157
Cl8 -0.00012 0.00000 -0.00054
Cl9 -0.00005 0.00003 -0.00024
Cl10 0.00715 -0.02516 0.01136
Cl11 0.00029 -0.00064 0.00022
Cl12 -0.00012 0.00102 -0.00061
Cl13 -0.00020 0.00121 0.00055
Cl14 -0.00033 0.00326 0.00167
Cl15 0.00023 0.00193 0.00104
Cl16 -0.00008 0.00060 0.00001
Cl17 0.00002 0.00211 0.00000
Cl18 0.00051 0.00259 0.00187
Cl19 -0.00003 -0.00029 0.00048
Cl20 -0.00203 -0.01216 0.00511
Cl21 0.00004 -0.00006 0.00057
Cl22 0.00016 -0.00008 -0.00014
Cl23 -0.00003 0.00000 0.00008
Cl24 -0.00481 -0.00718 -0.01541
Cl25 0.00001 -0.00026 0.00005
Cl26 0.00056 0.00170 0.00129
Cl27 -0.00052 0.00232 0.00096
Cl28 0.00002 -0.00011 0.00028
Cl29 -0.00038 -0.00003 0.00157
Cl30 -0.00002 0.00107 0.00083
Cl31 -0.00033 0.00167 -0.00025
Cl32 0.00004 0.00028 -0.00026
Cl33 -0.00020 0.00044 -0.00070
Cl34 -0.00035 0.00125 -0.00006
Cl35 0.00020 0.00047 0.00007
Cl36 0.00022 -0.00011 -0.00035
Mn1 0.00004 0.00034 -0.00087
Mn2 0.00034 0.00090 0.00001
Mn3 -0.00018 -0.00164 0.00075
Mn4 -0.00034 -0.00336 -0.00108
Ni1 -0.00050 0.00753 -0.00639
Ni2 -0.00023 0.00036 0.00073
Ni3 -0.00081 -0.00055 0.00072
Ni4 -0.00006 0.00044 0.00054
Cu1 -0.00148 -0.00998 -0.00983
Cu2 -0.00023 -0.00325 -0.00257
Cu3 0.00043 -0.00315 -0.00092
Cu4 0.00009 -0.00134 0.00029
Zn1 0.00553 0.08364 0.02183
Zn2 0.00017 -0.00440 -0.00260
Zn3 -0.00160 -0.01175 -0.01148
Zn4 0.00019 0.00036 -0.00044
Zn5 -0.00007 -0.00007 -0.00100
Zn6 -0.00201 0.00843 -0.00687

Zn1 moved by 0.00150 0.00339 0.01454; energy -124500.433049
Cl1 0.00928 0.00183 0.03136
Cl2 0.00010 -0.00038 -0.00166
Cl3 -0.00096 0.00138 0.01257
Cl4 -0.00017 -0.00266 0.00073
Cl5 0.00121 0.00144 0.00604
Cl6 -0.00005 -0.00029 -0.00198
Cl7 -0.00120 -0.00073 0.00210
Cl8 0.00006 0.00073 -0.00104
Cl9 -0.00004 0.00016 -0.00093
Cl10 0.00061 0.00417 0.00480
Cl11 -0.00020 0.00035 -0.00165
Cl12 0.00024 0.00028 0.00019
Cl13 -0.00014 -0.00082 -0.00039
Cl14 -0.00012 -0.00086 0.00106
Cl15 -0.00006 -0.00336 -0.00104
Cl16 0.00005 -0.00007 -0.00052
Cl17 -0.00010 -0.00080 0.00053
Cl18 -0.00125 -0.00249 0.00225
Cl19 0.00023 -0.00008 -0.00172
Cl20 -0.00166 -0.00036 0.01149
Cl21 0.00010 -0.00025 -0.00154
Cl22 -0.00016 0.00043 -0.00104
Cl23 -0.00014 -0.00020 -0.00139
Cl24 0.01149 0.00487 0.03618
Cl25 -0.00018 -0.00015 -0.00128
Cl26 -0.00027 -0.00215 -0.00081
Cl27 0.00026 -0.00079 0.00038
Cl28 -0.00001 -0.00030 -0.00167
Cl29 -0.00059 -0.00261 -0.00001
Cl30 -0.00009 -0.00049 0.00006
Cl31 0.00021 -0.00029 0.00038
Cl32 -0.00002 -0.00003 -0.00077
Cl33 -0.00033 0.00034 -0.00062
Cl34 -0.00008 -0.00087 0.00028
Cl35 0.00001 -0.00074 -0.00073
Cl36 0.00009 -0.00005 -0.00128
Mn1 -0.00030 0.00082 0.00328
Mn2 0.00004 -0.00018 0.00332
Mn3 0.00027 -0.00049 0.00043
Mn4 -0.00029 0.00175 -0.00051
Ni1 0.00692 0.00332 -0.01295
Ni2 -0.00054 -0.00083 0.00126
Ni3 -0.00059 -0.00051 0.00086
Ni4 -0.00020 -0.00043 0.00222
Cu1 -0.00462 0.01279 -0.00273
Cu2 -0.00013 0.00216 -0.00100
Cu3 0.00021 0.00230 0.00045
Cu4 0.00054 0.00049 0.00012
Zn1 -0.01848 -0.03774 -0.07138
Zn2 0.00066 0.00375 -0.00059
Zn3 -0.00487 0.01499 -0.00359
Zn4 -0.00031 0.00043 0.00310
Zn5 0.00026 0.00085 0.00376
Zn6 0.00530 0.00238 -0.01439

Zn1 moved by -0.00150 -0.00339 -0.01454; energy -124500.433048
Cl1 -0.01124 -0.00342 -0.03352
Cl2 0.00006 0.00065 0.00138
Cl3 0.00168 -0.00104 -0.01183
Cl4 -0.00013 0.00258 -0.00052
Cl5 -0.00145 -0.00130 -0.00533
Cl6 -0.00007 0.00040 0.00150
Cl7 0.00097 0.00139 -0.00210
Cl8 -0.00019 -0.00062 0.00094
Cl9 0.00001 -0.00024 0.00057
Cl10 -0.00060 -0.00351 -0.00447
Cl11 0.00031 -0.00036 0.00129
Cl12 -0.00003 -0.00010 -0.00009
Cl13 -0.00005 0.00067 0.00048
Cl14 0.00000 0.00062 -0.00071
Cl15 0.00042 0.00331 0.00103
Cl16 -0.00008 -0.00004 0.00050
Cl17 0.00014 0.00069 -0.00034
Cl18 0.00126 0.00247 -0.00190
Cl19 -0.00004 0.00019 0.00136
Cl20 0.00199 0.00020 -0.01126
Cl21 -0.00001 0.00058 0.00131
Cl22 0.00019 0.00000 0.00095
Cl23 -0.00006 0.00041 0.00097
Cl24 -0.01055 -0.00396 -0.03388
Cl25 -0.00002 -0.00003 0.00106
Cl26 0.00058 0.00267 0.00155
Cl27 -0.00028 0.00005 -0.00063
Cl28 0.00000 0.00040 0.00112
Cl29 0.00112 0.00276 0.00029
Cl30 0.00003 0.00078 0.00083
Cl31 -0.00002 0.00041 0.00013
Cl32 0.00009 0.00005 0.00027
Cl33 -0.00010 -0.00042 0.00024
Cl34 -0.00021 0.00016 -0.00032
Cl35 0.00019 -0.00011 0.00046
Cl36 0.00022 -0.00010 0.00053
Mn1 -0.00003 -0.00085 -0.00270
Mn2 0.00019 0.00025 -0.00244
Mn3 -0.00020 0.00040 -0.00030
Mn4 0.00033 -0.00169 0.00004
Ni1 -0.00637 -0.00311 0.01219
Ni2 0.00041 0.00093 -0.00104
Ni3 -0.00034 0.00034 -0.00071
Ni4 -0.00004 0.00016 -0.00137
Cu1 0.00464 -0.01236 0.00203
Cu2 -0.00029 -0.00285 -0.00002
Cu3 0.00077 -0.00177 0.00031
Cu4 -0.00011 0.00032 -0.00011
Zn1 0.01896 0.03740 0.07129
Zn2 -0.00050 -0.00357 0.00042
Zn3 0.00486 -0.01492 0.00280
Zn4 0.00013 -0.00062 -0.00243
Zn5 -0.00031 -0.00129 -0.00282
Zn6 -0.00622 -0.00296 0.01299

Zn2 moved by 0.01500 -0.00001 0.00002; energy -124500.433129
Cl1 -0.00063 -0.00227 -0.00038
Cl2 0.00028 0.00023 -0.00002
Cl3 0.00052 0.00075 0.00103
Cl4 0.00534 -0.00917 0.00490
Cl5 -0.00041 0.00143 0.00182
Cl6 -0.00030 -0.00048 0.00016
Cl7 -0.00008 -0.00007 0.00023
Cl8 -0.00007 0.00058 0.00055
Cl9 0.00001 -0.00084 -0.00037
Cl10 -0.00002 0.00041 -0.00021
Cl11 0.00013 0.00002 -0.00046
Cl12 -0.00029 -0.00110 -0.00009
Cl13 0.00488 -0.00071 0.00890
Cl14 0.00672 0.00832 -0.01430
Cl15 0.00839 0.00848 -0.01559
Cl16 -0.00037 0.00075 0.00096
Cl17 0.00528 -0.00836 0.00540
Cl18 0.00537 0.00072 0.01066
Cl19 0.00007 0.00012 -0.00018
Cl20 0.00046 -0.00095 -0.00009
Cl21 0.00009 0.00014 0.00004
Cl22 -0.00002 0.00026 -0.00001
Cl23 -0.00021 0.00025 -0.00006
Cl24 -0.00037 -0.00008 -0.00002
Cl25 -0.00022 -0.00018 -0.00002
Cl26 0.00011 0.00023 0.00045
Cl27 -0.00013 -0.00042 -0.00020
Cl28 0.00005 -0.00004 -0.00029
Cl29 0.00035 -0.00008 0.00005
Cl30 0.00005 0.00011 0.00041
Cl31 0.00011 0.00019 -0.00013
Cl32 0.00009 0.00005 -0.00030
Cl33 -0.00025 0.00002 -0.00022
Cl34 0.00005 -0.00029 0.00047
Cl35 -0.00001 -0.00042 -0.00010
Cl36 0.00019 0.00004 -0.00056
Mn1 0.00028 0.00017 0.00045
Mn2 -0.00059 0.00060 0.00018
Mn3 -0.00522 0.00260 -0.00449
Mn4 0.02099 -0.00295 0.00438
Ni1 -0.00557 0.00247 -0.00468
Ni2 0.00098 -0.00012 0.00028
Ni3 -0.00025 -0.00002 0.00034
Ni4 -0.00038 -0.00025 0.00039
Cu1 0.00042 0.00026 -0.00005
Cu2 -0.00042 -0.00008 -0.00086
Cu3 0.00078 0.00007 0.00044
Cu4 -0.00011 0.00021 -0.00017
Zn1 0.00163 -0.00045 0.00056
Zn2 -0.06877 0.00336 -0.00385
Zn3 0.02258 -0.00319 0.00541
Zn4 0.00007 -0.00045 0.00030
Zn5 -0.00023 -0.00017 -0.00009
Zn6 -0.00134 0.00027 -0.00098

Zn2 moved by -0.01500 0.00001 -0.00002; energy -124500.433127
Cl1 0.00006 0.00172 0.00066
Cl2 -0.00012 0.00004 -0.00026
Cl3 0.00012 -0.00043 -0.00034
Cl4 -0.00569 0.00948 -0.00471
Cl5 0.00028 -0.00156 -0.00104
Cl6 0.00017 0.00058 -0.00064
Cl7 -0.00013 0.00075 -0.00025
Cl8 -0.00005 -0.00047 -0.00066
Cl9 -0.00004 0.00076 0.00001
Cl10 -0.00006 0.00050 0.00052
Cl11 -0.00002 -0.00004 0.00010
Cl12 0.00050 0.00129 0.00020
Cl13 -0.00511 0.00041 -0.00911
Cl14 -0.00839 -0.00913 0.01570
Cl15 -0.00649 -0.00796 0.01456
Cl16 0.00035 -0.00084 -0.00097
Cl17 -0.00521 0.00791 -0.00518
Cl18 -0.00530 -0.00058 -0.00993
Cl19 0.00011 -0.00001 -0.00017
Cl20 -0.00003 0.00082 0.00038
Cl21 0.00000 0.00019 -0.00027
Cl22 0.00005 0.00016 -0.00008
Cl23 0.00001 -0.00005 -0.00037
Cl24 -0.00003 -0.00022 -0.00033
Cl25 0.00002 0.00001 -0.00020
Cl26 0.00020 0.00029 0.00029
Cl27 0.00012 -0.00035 -0.00006
Cl28 -0.00007 0.00014 -0.00026
Cl29 0.00018 0.00024 0.00022
Cl30 -0.00010 0.00018 0.00047
Cl31 0.00008 -0.00007 0.00064
Cl32 -0.00001 -0.00003 -0.00020
Cl33 -0.00018 -0.00011 -0.00016
Cl34 -0.00034 -0.00042 -0.00052
Cl35 0.00021 -0.00044 -0.00017
Cl36 0.00013 -0.00019 -0.00019
Mn1 -0.00060 -0.00020 0.00013
Mn2 0.00081 -0.00053 0.00070
Mn3 0.00530 -0.00266 0.00465
Mn4 -0.02095 0.00282 -0.00497
Ni1 0.00622 -0.00232 0.00380
Ni2 -0.00111 0.00021 -0.00006
Ni3 -0.00068 -0.00014 -0.00018
Ni4 0.00014 -0.00001 0.00046
Cu1 -0.00036 0.00006 -0.00061
Cu2 0.00001 -0.00063 -0.00015
Cu3 0.00020 0.00045 0.00033
Cu4 0.00054 0.00060 0.00019
Zn1 -0.00124 0.00030 -0.00051
Zn2 0.06894 -0.00328 0.00359
Zn3 -0.02265 0.00360 -0.00614
Zn4 -0.00025 0.00026 0.00037
Zn5 0.00018 -0.00026 0.00102
Zn6 0.00032 -0.00084 -0.00032

Zn2 moved by 0.00289 0.01472 0.00005; energy -124500.433065
Cl1 -0.00017 -0.00323 -0.00163
Cl2 0.00024 0.00040 0.00050
Cl3 0.00050 -0.00290 -0.00122
Cl4 -0.00591 0.02472 -0.01051
Cl5 0.00071 -0.00027 -0.00193
Cl6 0.00021 -0.00085 0.00079
Cl7 0.00017 -0.00064 0.00076
Cl8 0.00012 -0.00289 -0.00123
Cl9 -0.00023 -0.00191 -0.00129
Cl10 -0.00017 -0.00146 0.00013
Cl11 0.00006 -0.00198 0.00010
Cl12 -0.00025 -0.00269 -0.00152
Cl13 0.00168 0.00521 0.00908
Cl14 0.00376 0.01319 -0.00627
Cl15 0.00484 0.01262 -0.00650
Cl16 0.00092 -0.00087 -0.00228
Cl17 -0.00439 0.02149 -0.01057
Cl18 0.00217 0.00570 0.01160
Cl19 -0.00006 0.00022 -0.00022
Cl20 -0.00009 -0.00210 -0.00119
Cl21 0.00011 0.00013 0.00013
Cl22 -0.00002 0.00031 -0.00041
Cl23 -0.00031 0.00071 -0.00050
Cl24 0.00000 -0.00141 -0.00056
Cl25 -0.00009 -0.00131 -0.00054
Cl26 0.00013 0.00008 0.00043
Cl27 0.00020 -0.00044 0.00053
Cl28 0.00016 -0.00062 -0.00015
Cl29 0.00039 -0.00072 0.00028
Cl30 -0.00006 0.00022 0.00045
Cl31 -0.00002 0.00058 -0.00044
Cl32 0.00005 0.00005 -0.00066
Cl33 -0.00020 0.00014 -0.00060
Cl34 -0.00019 0.00013 0.00010
Cl35 0.00004 -0.00033 -0.00038
Cl36 0.00013 0.00028 -0.00091
Mn1 0.00015 0.00142 -0.00070
Mn2 0.00044 0.00335 0.00094
Mn3 0.00160 0.01032 0.01012
Mn4 0.00085 -0.00822 0.00639
Ni1 0.00166 0.01016 0.00949
Ni2 -0.00009 0.00366 0.00207
Ni3 -0.00040 -0.00013 0.00105
Ni4 -0.00033 -0.00033 0.00117
Cu1 0.00018 0.00145 -0.00082
Cu2 -0.00014 -0.00069 -0.00140
Cu3 0.00041 -0.00055 0.00018
Cu4 0.00003 0.00005 0.00042
Zn1 0.00032 0.00438 0.00280
Zn2 -0.00993 -0.07687 -0.01220
Zn3 0.00132 -0.00943 0.00690
Zn4 -0.00031 -0.00099 0.00042
Zn5 -0.00001 -0.00066 -0.00060
Zn6 -0.00017 0.00350 0.00039

Zn2 moved by -0.00289 -0.01472 -0.00005; energy -124500.433062
Cl1 -0.00040 0.00269 0.00189
Cl2 -0.00009 -0.00013 -0.00077
Cl3 0.00014 0.00321 0.00190
Cl4 0.00462 -0.02307 0.01040
Cl5 -0.00083 0.00017 0.00270
Cl6 -0.00033 0.00096 -0.00126
Cl7 -0.00038 0.00131 -0.00079
Cl8 -0.00025 0.00301 0.00113
Cl9 0.00020 0.00183 0.00093
Cl10 0.00009 0.00237 0.00017
Cl11 0.00005 0.00197 -0.00046
Cl12 0.00047 0.00288 0.00164
Cl13 -0.00202 -0.00540 -0.00933
Cl14 -0.00417 -0.01338 0.00679
Cl15 -0.00416 -0.01273 0.00632
Cl16 -0.00096 0.00075 0.00227
Cl17 0.00537 -0.02337 0.01113
Cl18 -0.00197 -0.00571 -0.01081
Cl19 0.00025 -0.00012 -0.00013
Cl20 0.00051 0.00197 0.00147
Cl21 -0.00002 0.00020 -0.00035
Cl22 0.00005 0.00012 0.00031
Cl23 0.00011 -0.00050 0.00007
Cl24 -0.00040 0.00111 0.00021
Cl25 -0.00011 0.00114 0.00032
Cl26 0.00018 0.00045 0.00032
Cl27 -0.00021 -0.00033 -0.00079
Cl28 -0.00017 0.00072 -0.00041
Cl29 0.00014 0.00088 -0.00002
Cl30 0.00001 0.00007 0.00043
Cl31 0.00020 -0.00046 0.00095
Cl32 0.00003 -0.00003 0.00017
Cl33 -0.00023 -0.00023 0.00023
Cl34 -0.00010 -0.00083 -0.00014
Cl35 0.00016 -0.00053 0.00011
Cl36 0.00019 -0.00044 0.00016
Mn1 -0.00048 -0.00146 0.00129
Mn2 -0.00022 -0.00328 -0.00007
Mn3 -0.00153 -0.01048 -0.01009
Mn4 -0.00082 0.00836 -0.00689
Ni1 -0.00100 -0.00988 -0.01024
Ni2 -0.00005 -0.00357 -0.00187
Ni3 -0.00052 -0.00003 -0.00089
Ni4 0.00008 0.00007 -0.00032
Cu1 -0.00011 -0.00113 0.00017
Cu2 -0.00028 -0.00001 0.00039
Cu3 0.00058 0.00108 0.00059
Cu4 0.00040 0.00076 -0.00041
Zn1 0.00007 -0.00454 -0.00274
Zn2 0.01007 0.07705 0.01192
Zn3 -0.00139 0.00954 -0.00772
Zn4 0.00014 0.00080 0.00025
Zn5 -0.00003 0.00022 0.00153
Zn6 -0.00085 -0.00407 -0.00168

Zn2 moved by 0.00150 0.00339 0.01454; energy -124500.433130
Cl1 -0.00138 -0.00235 0.00252
Cl2 0.00025 0.00078 -0.00134
Cl3 0.00061 -0.00098 0.00110
Cl4 0.00125 0.00205 0.00540
Cl5 -0.00063 -0.00272 0.00070
Cl6 0.00010 0.00036 -0.00022
Cl7 0.00000 0.00045 0.00015
Cl8 0.00004 -0.00101 0.00066
Cl9 -0.00019 -0.00260 -0.00101
Cl10 -0.00011 -0.00012 0.00050
Cl11 0.00003 -0.00065 0.00017
Cl12 -0.00095 -0.00215 0.00196
Cl13 0.00535 -0.00086 0.02599
Cl14 -0.00398 -0.00051 0.01374
Cl15 -0.00299 0.00016 0.01420
Cl16 -0.00005 -0.00264 0.00018
Cl17 0.00129 0.00171 0.00612
Cl18 0.00749 0.00250 0.03069
Cl19 0.00000 -0.00010 -0.00143
Cl20 0.00019 -0.00292 -0.00053
Cl21 -0.00006 0.00042 -0.00092
Cl22 0.00004 -0.00022 -0.00124
Cl23 -0.00034 0.00033 -0.00178
Cl24 -0.00017 -0.00095 -0.00051
Cl25 -0.00012 -0.00063 -0.00058
Cl26 0.00007 0.00019 -0.00011
Cl27 -0.00021 0.00015 -0.00061
Cl28 0.00009 0.00015 -0.00090
Cl29 0.00033 -0.00025 -0.00036
Cl30 0.00000 0.00011 -0.00018
Cl31 0.00005 0.00006 -0.00114
Cl32 0.00006 -0.00060 -0.00134
Cl33 -0.00007 -0.00056 -0.00117
Cl34 -0.00034 -0.00010 -0.00084
Cl35 0.00000 -0.00077 -0.00117
Cl36 0.00018 -0.00043 -0.00186
Mn1 0.00002 -0.00068 0.00081
Mn2 -0.00009 0.00135 0.00039
Mn3 -0.00431 0.01346 -0.00299
Mn4 0.00645 0.00379 -0.01429
Ni1 -0.00410 0.01291 -0.00319
Ni2 0.00024 0.00284 -0.00027
Ni3 -0.00016 0.00112 0.00267
Ni4 -0.00027 0.00096 0.00297
Cu1 0.00015 -0.00011 -0.00018
Cu2 -0.00038 -0.00092 0.00006
Cu3 0.00062 0.00001 0.00198
Cu4 0.00006 0.00108 0.00201
Zn1 0.00045 0.00337 -0.00040
Zn2 -0.00968 -0.02851 -0.06308
Zn3 0.00667 0.00382 -0.01600
Zn4 -0.00009 -0.00016 0.00331
Zn5 -0.00056 -0.00124 0.00205
Zn6 -0.00083 0.00161 -0.00072

Zn2 moved by -0.00150 -0.00339 -0.01454; energy -124500.433132
Cl1 0.00080 0.00179 -0.00221
Cl2 -0.00010 -0.00052 0.00106
Cl3 0.00004 0.00129 -0.00041
Cl4 -0.00146 -0.00237 -0.00512
Cl5 0.00050 0.00260 0.00010
Cl6 -0.00023 -0.00026 -0.00027
Cl7 -0.00022 0.00022 -0.00016
Cl8 -0.00017 0.00112 -0.00077
Cl9 0.00016 0.00254 0.00065
Cl10 0.00003 0.00103 -0.00019
Cl11 0.00008 0.00064 -0.00054
Cl12 0.00118 0.00235 -0.00187
Cl13 -0.00666 -0.00018 -0.02808
Cl14 0.00371 0.00022 -0.01345
Cl15 0.00347 -0.00018 -0.01415
Cl16 0.00002 0.00255 -0.00020
Cl17 -0.00135 -0.00160 -0.00600
Cl18 -0.00626 -0.00155 -0.02809
Cl19 0.00019 0.00020 0.00108
Cl20 0.00023 0.00277 0.00081
Cl21 0.00016 -0.00010 0.00069
Cl22 -0.00001 0.00065 0.00114
Cl23 0.00014 -0.00013 0.00136
Cl24 -0.00023 0.00065 0.00016
Cl25 -0.00007 0.00046 0.00036
Cl26 0.00025 0.00033 0.00085
Cl27 0.00019 -0.00091 0.00035
Cl28 -0.00011 -0.00005 0.00034
Cl29 0.00020 0.00041 0.00063
Cl30 -0.00006 0.00018 0.00106
Cl31 0.00014 0.00007 0.00165
Cl32 0.00003 0.00063 0.00084
Cl33 -0.00036 0.00047 0.00080
Cl34 0.00005 -0.00060 0.00080
Cl35 0.00020 -0.00008 0.00090
Cl36 0.00014 0.00028 0.00112
Mn1 -0.00036 0.00065 -0.00022
Mn2 0.00032 -0.00129 0.00050
Mn3 0.00443 -0.01366 0.00317
Mn4 -0.00651 -0.00370 0.01393
Ni1 0.00472 -0.01261 0.00228
Ni2 -0.00038 -0.00276 0.00050
Ni3 -0.00077 -0.00128 -0.00251
Ni4 0.00002 -0.00122 -0.00212
Cu1 -0.00009 0.00043 -0.00048
Cu2 -0.00005 0.00021 -0.00108
Cu3 0.00036 0.00051 -0.00121
Cu4 0.00037 -0.00028 -0.00200
Zn1 -0.00006 -0.00352 0.00044
Zn2 0.00975 0.02862 0.06285
Zn3 -0.00661 -0.00363 0.01503
Zn4 -0.00009 -0.00002 -0.00264
Zn5 0.00053 0.00082 -0.00111
Zn6 -0.00019 -0.00217 -0.00060

Zn3 moved by 0.01500 -0.00001 0.00002; energy -124500.433130
Cl1 0.00577 -0.00948 0.00570
Cl2 -0.00007 0.00027 -0.00003
Cl3 -0.00026 -0.00104 0.00017
Cl4 0.00709 0.00870 -0.01389
Cl5 0.00601 0.00019 0.01125
Cl6 0.00015 0.00013 -0.00017
Cl7 -0.00015 0.00043 -0.00034
Cl8 0.00006 0.00005 -0.00033
Cl9 -0.00007 -0.00007 -0.00009
Cl10 0.00002 0.00145 0.00098
Cl11 -0.00010 -0.00041 0.00006
Cl12 0.00019 0.00061 0.00060
Cl13 -0.00043 0.00130 0.00165
Cl14 0.00611 -0.01040 0.00570
Cl15 0.00585 0.00005 0.01014
Cl16 0.00011 -0.00081 -0.00021
Cl17 -0.00039 -0.00210 -0.00020
Cl18 0.00718 0.00740 -0.01464
Cl19 0.00005 0.00008 -0.00015
Cl20 -0.00037 0.00072 0.00113
Cl21 0.00003 0.00022 -0.00014
Cl22 0.00000 0.00024 -0.00012
Cl23 -0.00007 0.00019 -0.00040
Cl24 -0.00003 -0.00138 -0.00067
Cl25 -0.00005 -0.00018 -0.00016
Cl26 0.00022 0.00018 0.00030
Cl27 0.00014 -0.00058 0.00000
Cl28 0.00003 0.00001 -0.00018
Cl29 0.00013 0.00015 0.00024
Cl30 -0.00007 0.00007 0.00049
Cl31 0.00011 0.00011 0.00085
Cl32 -0.00004 0.00002 -0.00019
Cl33 -0.00012 0.00009 -0.00041
Cl34 -0.00027 -0.00038 -0.00009
Cl35 0.00017 -0.00042 -0.00014
Cl36 0.00017 -0.00004 -0.00042
Mn1 -0.00033 0.00011 -0.00023
Mn2 0.00049 0.00014 0.00064
Mn3 0.00121 -0.00035 0.00045
Mn4 -0.00602 0.00257 -0.00471
Ni1 0.02026 -0.00267 0.00443
Ni2 -0.00082 0.00049 -0.00015
Ni3 -0.00082 -0.00029 -0.00009
Ni4 0.00005 -0.00010 0.00066
Cu1 -0.00077 0.00062 -0.00078
Cu2 0.00007 -0.00026 -0.00021
Cu3 0.00029 0.00054 0.00009
Cu4 0.00055 0.00027 0.00004
Zn1 -0.00593 0.00271 -0.00505
Zn2 0.02269 -0.00307 0.00506
Zn3 -0.06857 0.00512 -0.00698
Zn4 -0.00030 -0.00016 0.00038
Zn5 0.00014 -0.00048 0.00052
Zn6 0.00076 -0.00059 -0.00037

Zn3 moved by -0.01500 0.00001 -0.00002; energy -124500.433130
Cl1 -0.00640 0.00936 -0.00546
Cl2 0.00022 0.00000 -0.00026
Cl3 0.00090 0.00134 0.00050
Cl4 -0.00589 -0.00823 0.01316
Cl5 -0.00607 -0.00011 -0.01009
Cl6 -0.00027 -0.00002 -0.00030
Cl7 -0.00006 0.00024 0.00032
Cl8 -0.00019 0.00006 0.00023
Cl9 0.00004 -0.00001 -0.00028
Cl10 -0.00009 -0.00054 -0.00067
Cl11 0.00021 0.00039 -0.00042
Cl12 0.00002 -0.00043 -0.00050
Cl13 0.00025 -0.00145 -0.00155
Cl14 -0.00615 0.00971 -0.00529
Cl15 -0.00558 -0.00030 -0.01053
Cl16 -0.00013 0.00070 0.00019
Cl17 0.00043 0.00200 0.00041
Cl18 -0.00878 -0.00799 0.01605
Cl19 0.00014 0.00002 -0.00020
Cl20 0.00079 -0.00087 -0.00085
Cl21 0.00006 0.00010 -0.00008
Cl22 0.00003 0.00018 0.00003
Cl23 -0.00013 0.00002 -0.00003
Cl24 -0.00037 0.00108 0.00032
Cl25 -0.00015 0.00000 -0.00006
Cl26 0.00010 0.00035 0.00045
Cl27 -0.00016 -0.00018 -0.00025
Cl28 -0.00004 0.00009 -0.00038
Cl29 0.00040 0.00001 0.00003
Cl30 0.00001 0.00022 0.00039
Cl31 0.00008 0.00001 -0.00035
Cl32 0.00012 0.00000 -0.00032
Cl33 -0.00030 -0.00017 0.00003
Cl34 -0.00002 -0.00033 0.00005
Cl35 0.00003 -0.00043 -0.00013
Cl36 0.00014 -0.00011 -0.00032
Mn1 0.00000 -0.00014 0.00081
Mn2 -0.00026 -0.00007 0.00024
Mn3 -0.00113 0.00025 -0.00032
Mn4 0.00606 -0.00245 0.00426
Ni1 -0.01960 0.00306 -0.00518
Ni2 0.00069 -0.00039 0.00036
Ni3 -0.00011 0.00013 0.00025
Ni4 -0.00029 -0.00015 0.00020
Cu1 0.00083 -0.00030 0.00012
Cu2 -0.00049 -0.00044 -0.00080
Cu3 0.00069 -0.00002 0.00068
Cu4 -0.00012 0.00054 -0.00003
Zn1 0.00631 -0.00291 0.00507
Zn2 -0.02254 0.00304 -0.00536
Zn3 0.06860 -0.00487 0.00606
Zn4 0.00013 -0.00003 0.00029
Zn5 -0.00018 0.00005 0.00042
Zn6 -0.00178 0.00003 -0.00094

Zn3 moved by 0.00289 0.01472 0.00005; energy -124500.433073
Cl1 -0.00658 0.02160 -0.01019
Cl2 -0.00008 0.00071 -0.00054
Cl3 -0.00006 -0.00237 -0.00150
Cl4 0.00334 0.01289 -0.00573
Cl5 0.00268 0.00538 0.01050
Cl6 0.00010 0.00032 0.00043
Cl7 -0.00005 -0.00149 0.00013
Cl8 -0.00017 -0.00177 0.00021
Cl9 -0.00001 -0.00119 -0.00056
Cl10 -0.00012 -0.00245 -0.00158
Cl11 0.00034 -0.00106 0.00066
Cl12 0.00023 -0.00280 -0.00116
Cl13 0.00084 -0.00044 -0.00240
Cl14 -0.00486 0.02247 -0.01074
Cl15 0.00171 0.00527 0.00974
Cl16 -0.00013 -0.00198 -0.00117
Cl17 0.00025 -0.00338 -0.00161
Cl18 0.00392 0.01181 -0.00583
Cl19 0.00006 0.00014 -0.00057
Cl20 0.00120 -0.00074 -0.00223
Cl21 -0.00010 0.00039 -0.00016
Cl22 0.00002 0.00033 -0.00062
Cl23 -0.00012 0.00045 -0.00080
Cl24 -0.00009 -0.00197 -0.00097
Cl25 -0.00004 -0.00070 -0.00004
Cl26 0.00004 -0.00023 0.00030
Cl27 0.00034 -0.00134 0.00043
Cl28 0.00008 0.00002 -0.00010
Cl29 0.00041 -0.00104 -0.00011
Cl30 -0.00001 -0.00010 0.00047
Cl31 -0.00010 0.00056 0.00035
Cl32 0.00001 0.00009 -0.00044
Cl33 -0.00025 0.00039 -0.00066
Cl34 0.00004 -0.00040 0.00064
Cl35 0.00000 -0.00040 -0.00018
Cl36 0.00015 0.00003 -0.00087
Mn1 -0.00009 -0.00036 -0.00063
Mn2 0.00043 0.00139 -0.00055
Mn3 0.00012 0.00418 0.00246
Mn4 0.00131 0.01068 0.01002
Ni1 0.00134 -0.00784 0.00555
Ni2 0.00027 0.00293 0.00067
Ni3 -0.00070 -0.00043 0.00059
Ni4 -0.00014 -0.00016 0.00137
Cu1 0.00038 0.00277 0.00052
Cu2 -0.00014 0.00070 -0.00103
Cu3 0.00063 0.00025 -0.00018
Cu4 0.00020 -0.00029 -0.00025
Zn1 0.00173 0.01178 0.01135
Zn2 0.00110 -0.00928 0.00702
Zn3 -0.00839 -0.07603 -0.01390
Zn4 -0.00018 -0.00036 0.00137
Zn5 -0.00034 -0.00112 0.00056
Zn6 -0.00053 0.00420 0.00195

Zn3 moved by -0.00289 -0.01472 -0.00005; energy -124500.433070
Cl1 0.00506 -0.02053 0.01015
Cl2 0.00023 -0.00044 0.00026
Cl3 0.00070 0.00269 0.00216
Cl4 -0.00334 -0.01301 0.00580
Cl5 -0.00262 -0.00546 -0.00933
Cl6 -0.00023 -0.00021 -0.00091
Cl7 -0.00016 0.00216 -0.00016
Cl8 0.00004 0.00189 -0.00031
Cl9 -0.00002 0.00111 0.00020
Cl10 0.00004 0.00336 0.00188
Cl11 -0.00023 0.00105 -0.00102
Cl12 -0.00002 0.00298 0.00127
Cl13 -0.00104 0.00028 0.00251
Cl14 0.00574 -0.02439 0.01146
Cl15 -0.00153 -0.00536 -0.01009
Cl16 0.00010 0.00187 0.00116
Cl17 -0.00021 0.00327 0.00183
Cl18 -0.00419 -0.01181 0.00635
Cl19 0.00013 -0.00003 0.00021
Cl20 -0.00076 0.00062 0.00250
Cl21 0.00019 -0.00006 -0.00006
Cl22 0.00001 0.00010 0.00052
Cl23 -0.00009 -0.00024 0.00037
Cl24 -0.00031 0.00168 0.00061
Cl25 -0.00015 0.00053 -0.00018
Cl26 0.00027 0.00075 0.00045
Cl27 -0.00036 0.00057 -0.00069
Cl28 -0.00009 0.00009 -0.00045
Cl29 0.00012 0.00120 0.00038
Cl30 -0.00004 0.00039 0.00041
Cl31 0.00028 -0.00044 0.00017
Cl32 0.00007 -0.00007 -0.00006
Cl33 -0.00018 -0.00048 0.00029
Cl34 -0.00033 -0.00030 -0.00069
Cl35 0.00020 -0.00046 -0.00009
Cl36 0.00016 -0.00018 0.00012
Mn1 -0.00024 0.00032 0.00122
Mn2 -0.00021 -0.00132 0.00142
Mn3 -0.00005 -0.00427 -0.00235
Mn4 -0.00127 -0.01068 -0.01060
Ni1 -0.00068 0.00796 -0.00638
Ni2 -0.00041 -0.00284 -0.00046
Ni3 -0.00023 0.00027 -0.00043
Ni4 -0.00010 -0.00010 -0.00052
Cu1 -0.00032 -0.00245 -0.00117
Cu2 -0.00028 -0.00140 0.00002
Cu3 0.00035 0.00028 0.00095
Cu4 0.00023 0.00110 0.00027
Zn1 -0.00134 -0.01184 -0.01117
Zn2 -0.00094 0.00955 -0.00724
Zn3 0.00823 0.07624 0.01296
Zn4 0.00000 0.00018 -0.00069
Zn5 0.00029 0.00069 0.00037
Zn6 -0.00050 -0.00477 -0.00323

Zn3 moved by 0.00150 0.00339 0.01454; energy -124500.433129
Cl1 0.00115 0.00134 0.00613
Cl2 -0.00015 0.00033 -0.00187
Cl3 -0.00094 -0.00207 0.00241
Cl4 -0.00262 -0.00001 0.01244
Cl5 0.00834 0.00113 0.02868
Cl6 0.00001 0.00078 -0.00141
Cl7 -0.00010 -0.00017 0.00040
Cl8 -0.00011 -0.00053 0.00032
Cl9 0.00000 -0.00058 -0.00062
Cl10 -0.00012 0.00012 0.00089
Cl11 0.00018 0.00016 -0.00008
Cl12 0.00023 -0.00106 0.00076
Cl13 -0.00074 -0.00303 0.00019
Cl14 0.00190 0.00133 0.00608
Cl15 0.00611 -0.00024 0.02753
Cl16 -0.00009 -0.00258 -0.00072
Cl17 -0.00131 -0.00239 0.00255
Cl18 -0.00313 0.00037 0.01363
Cl19 0.00012 -0.00038 -0.00145
Cl20 0.00002 -0.00264 0.00076
Cl21 -0.00006 0.00016 -0.00134
Cl22 0.00003 -0.00027 -0.00130
Cl23 -0.00007 -0.00025 -0.00179
Cl24 -0.00019 -0.00334 -0.00102
Cl25 -0.00006 -0.00008 -0.00065
Cl26 0.00011 0.00004 -0.00006
Cl27 0.00014 -0.00034 0.00010
Cl28 -0.00011 0.00035 -0.00113
Cl29 0.00025 -0.00064 -0.00023
Cl30 -0.00008 0.00015 -0.00002
Cl31 -0.00015 0.00055 -0.00061
Cl32 0.00002 -0.00041 -0.00114
Cl33 -0.00010 -0.00015 -0.00132
Cl34 -0.00038 0.00017 -0.00052
Cl35 0.00002 -0.00050 -0.00101
Cl36 0.00018 -0.00061 -0.00164
Mn1 -0.00064 -0.00103 0.00173
Mn2 0.00038 -0.00065 0.00087
Mn3 0.00029 0.00330 -0.00028
Mn4 -0.00428 0.01379 -0.00338
Ni1 0.00658 0.00304 -0.01328
Ni2 -0.00028 0.00133 -0.00005
Ni3 -0.00067 0.00053 0.00224
Ni4 0.00008 0.00105 0.00298
Cu1 -0.00045 0.00155 -0.00064
Cu2 0.00000 -0.00069 -0.00051
Cu3 0.00042 -0.00038 0.00102
Cu4 0.00026 0.00024 0.00166
Zn1 -0.00471 0.01468 -0.00314
Zn2 0.00712 0.00393 -0.01561
Zn3 -0.01202 -0.02904 -0.06252
Zn4 -0.00007 0.00088 0.00348
Zn5 -0.00013 -0.00035 0.00343
Zn6 -0.00018 0.00309 -0.00097

Zn3 moved by -0.00150 -0.00339 -0.01454; energy -124500.433140
Cl1 -0.00163 -0.00210 -0.00578
Cl2 0.00031 -0.00006 0.00159
Cl3 0.00157 0.00237 -0.00171
Cl4 0.00242 -0.00005 -0.01216
Cl5 -0.00726 -0.00032 -0.02577
Cl6 -0.00014 -0.00069 0.00094
Cl7 -0.00011 0.00084 -0.00042
Cl8 -0.00002 0.00065 -0.00042
Cl9 -0.00002 0.00051 0.00025
Cl10 0.00004 0.00080 -0.00057
Cl11 -0.00007 -0.00017 -0.00029
Cl12 -0.00002 0.00124 -0.00066
Cl13 0.00056 0.00289 -0.00012
Cl14 -0.00213 -0.00133 -0.00580
Cl15 -0.00698 -0.00072 -0.02974
Cl16 0.00006 0.00249 0.00071
Cl17 0.00136 0.00229 -0.00237
Cl18 0.00301 -0.00044 -0.01334
Cl19 0.00007 0.00048 0.00110
Cl20 0.00041 0.00250 -0.00046
Cl21 0.00015 0.00016 0.00111
Cl22 0.00000 0.00069 0.00121
Cl23 -0.00014 0.00046 0.00136
Cl24 -0.00021 0.00302 0.00067
Cl25 -0.00014 -0.00009 0.00043
Cl26 0.00021 0.00048 0.00080
Cl27 -0.00016 -0.00043 -0.00036
Cl28 0.00010 -0.00025 0.00058
Cl29 0.00028 0.00080 0.00050
Cl30 0.00002 0.00015 0.00090
Cl31 0.00033 -0.00043 0.00112
Cl32 0.00006 0.00043 0.00064
Cl33 -0.00033 0.00006 0.00094
Cl34 0.00009 -0.00087 0.00048
Cl35 0.00018 -0.00035 0.00074
Cl36 0.00013 0.00046 0.00089
Mn1 0.00032 0.00100 -0.00113
Mn2 -0.00016 0.00072 0.00002
Mn3 -0.00022 -0.00341 0.00042
Mn4 0.00436 -0.01383 0.00296
Ni1 -0.00582 -0.00286 0.01231
Ni2 0.00015 -0.00125 0.00027
Ni3 -0.00026 -0.00069 -0.00208
Ni4 -0.00032 -0.00131 -0.00213
Cu1 0.00050 -0.00122 -0.00002
Cu2 -0.00041 -0.00001 -0.00051
Cu3 0.00056 0.00089 -0.00026
Cu4 0.00017 0.00056 -0.00164
Zn1 0.00504 -0.01471 0.00313
Zn2 -0.00709 -0.00373 0.01556
Zn3 0.01203 0.02917 0.06175
Zn4 -0.00010 -0.00107 -0.00281
Zn5 0.00008 -0.00008 -0.00250
Zn6 -0.00085 -0.00364 -0.00034

Zn4 moved by 0.01500 -0.00001 0.00002; energy -124500.433141
Cl1 -0.00028 -0.00027 0.00005
Cl2 0.00591 0.00054 0.01055
Cl3 0.00023 0.00020 0.00044
Cl4 -0.00011 0.00004 -0.00007
Cl5 -0.00007 -0.00002 0.00031
Cl6 -0.00042 0.00139 0.00135
Cl7 -0.00012 0.00023 0.00005
Cl8 -0.00013 0.00003 0.00004
Cl9 0.00011 -0.00004 -0.00045
Cl10 0.00004 0.00048 0.00013
Cl11 0.00017 -0.00075 -0.00037
Cl12 0.00015 0.00001 0.00000
Cl13 0.00012 0.00000 0.00011
Cl14 -0.00007 -0.00006 0.00015
Cl15 0.00004 0.00009 0.00011
Cl16 -0.00017 -0.00045 0.00023
Cl17 0.00005 -0.00009 0.00020
Cl18 -0.00005 0.00000 0.00021
Cl19 0.00761 0.00772 -0.01501
Cl20 0.00033 0.00007 -0.00011
Cl21 0.00595 -0.00908 0.00520
Cl22 0.00604 0.00157 0.01154
Cl23 0.00458 0.00768 -0.01266
Cl24 -0.00030 -0.00013 0.00035
Cl25 -0.00001 0.00045 0.00044
Cl26 0.00029 0.00004 0.00047
Cl27 0.00004 -0.00042 -0.00017
Cl28 -0.00041 -0.00198 -0.00057
Cl29 0.00026 -0.00001 0.00000
Cl30 -0.00013 0.00022 0.00021
Cl31 0.00039 -0.00087 0.00016
Cl32 -0.00053 -0.00103 -0.00053
Cl33 -0.00084 0.00082 0.00060
Cl34 -0.00023 -0.00036 0.00005
Cl35 0.00032 0.00009 0.00063
Cl36 0.00607 -0.01056 0.00463
Mn1 -0.00618 0.00244 -0.00422
Mn2 0.00127 -0.00026 0.00081
Mn3 0.00041 0.00005 0.00027
Mn4 -0.00015 0.00016 -0.00075
Ni1 0.00052 0.00012 -0.00019
Ni2 -0.00082 0.00048 -0.00015
Ni3 -0.00579 0.00231 -0.00422
Ni4 0.01980 -0.00300 0.00515
Cu1 -0.00015 0.00041 -0.00062
Cu2 0.00000 -0.00021 -0.00023
Cu3 -0.00011 0.00070 -0.00008
Cu4 0.00130 0.00010 0.00033
Zn1 -0.00016 -0.00030 -0.00011
Zn2 0.00024 -0.00017 -0.00004
Zn3 -0.00025 0.00005 -0.00038
Zn4 -0.06700 0.00497 -0.00897
Zn5 0.02238 -0.00297 0.00571
Zn6 -0.00014 -0.00044 -0.00061

Zn4 moved by -0.01500 0.00001 -0.00002; energy -124500.433144
Cl1 -0.00029 -0.00028 0.00023
Cl2 -0.00568 -0.00008 -0.01044
Cl3 0.00041 0.00011 0.00024
Cl4 -0.00018 -0.00013 0.00030
Cl5 -0.00006 -0.00009 0.00047
Cl6 0.00029 -0.00129 -0.00183
Cl7 -0.00009 0.00044 -0.00007
Cl8 0.00000 0.00009 -0.00015
Cl9 -0.00014 -0.00004 0.00009
Cl10 -0.00012 0.00043 0.00018
Cl11 -0.00006 0.00074 0.00001
Cl12 0.00006 0.00018 0.00011
Cl13 -0.00030 -0.00015 -0.00002
Cl14 -0.00005 -0.00017 0.00021
Cl15 0.00032 -0.00016 -0.00012
Cl16 0.00015 0.00035 -0.00025
Cl17 -0.00001 -0.00002 0.00000
Cl18 0.00005 -0.00004 0.00016
Cl19 -0.00590 -0.00710 0.01368
Cl20 0.00009 -0.00021 0.00039
Cl21 -0.00594 0.00985 -0.00547
Cl22 -0.00607 -0.00134 -0.01204
Cl23 -0.00621 -0.00800 0.01314
Cl24 -0.00010 -0.00017 -0.00069
Cl25 -0.00019 -0.00061 -0.00066
Cl26 0.00002 0.00048 0.00027
Cl27 -0.00005 -0.00035 -0.00009
Cl28 0.00039 0.00207 0.00001
Cl29 0.00027 0.00016 0.00027
Cl30 0.00007 0.00007 0.00067
Cl31 -0.00020 0.00099 0.00035
Cl32 0.00061 0.00106 0.00004
Cl33 0.00041 -0.00089 -0.00097
Cl34 -0.00006 -0.00035 -0.00009
Cl35 -0.00012 -0.00095 -0.00090
Cl36 -0.00570 0.00998 -0.00534
Mn1 0.00585 -0.00252 0.00478
Mn2 -0.00104 0.00033 0.00007
Mn3 -0.00033 -0.00015 -0.00015
Mn4 0.00019 -0.00010 0.00028
Ni1 0.00014 0.00007 -0.00067
Ni2 0.00068 -0.00039 0.00036
Ni3 0.00486 -0.00243 0.00440
Ni4 -0.02005 0.00254 -0.00441
Cu1 0.00021 -0.00009 -0.00004
Cu2 -0.00041 -0.00049 -0.00078
Cu3 0.00109 -0.00017 0.00084
Cu4 -0.00087 0.00071 -0.00032
Zn1 0.00054 0.00014 0.00016
Zn2 -0.00008 0.00036 -0.00014
Zn3 0.00018 0.00015 -0.00047
Zn4 0.06674 -0.00518 0.00972
Zn5 -0.02242 0.00277 -0.00466
Zn6 -0.00088 -0.00013 -0.00069

Zn4 moved by 0.00289 0.01472 0.00005; energy -124500.433067
Cl1 -0.00031 -0.00020 -0.00045
Cl2 0.00192 0.00547 0.01021
Cl3 0.00021 0.00022 0.00007
Cl4 -0.00017 0.00029 -0.00049
Cl5 -0.00008 0.00009 -0.00019
Cl6 0.00089 -0.00036 -0.00274
Cl7 -0.00003 -0.00007 0.00008
Cl8 -0.00006 -0.00108 -0.00045
Cl9 -0.00013 -0.00184 0.00004
Cl10 -0.00014 0.00051 0.00015
Cl11 -0.00007 -0.00194 -0.00136
Cl12 0.00016 -0.00052 0.00009
Cl13 0.00007 0.00018 0.00067
Cl14 -0.00020 0.00010 0.00008
Cl15 0.00002 0.00053 -0.00044
Cl16 0.00027 -0.00110 0.00079
Cl17 0.00010 -0.00011 0.00024
Cl18 -0.00004 0.00006 -0.00024
Cl19 0.00367 0.01166 -0.00582
Cl20 0.00028 0.00038 -0.00044
Cl21 -0.00517 0.02327 -0.01122
Cl22 0.00372 0.00618 0.01184
Cl23 0.00251 0.01270 -0.00560
Cl24 -0.00038 0.00033 -0.00005
Cl25 0.00003 -0.00297 -0.00133
Cl26 0.00050 -0.00075 0.00090
Cl27 -0.00011 -0.00111 -0.00030
Cl28 0.00023 -0.00331 -0.00198
Cl29 0.00036 -0.00028 0.00097
Cl30 0.00022 -0.00149 0.00056
Cl31 -0.00010 -0.00168 -0.00082
Cl32 -0.00042 -0.00198 -0.00202
Cl33 0.00076 -0.00072 -0.00200
Cl34 -0.00020 -0.00122 -0.00039
Cl35 0.00012 -0.00304 -0.00144
Cl36 -0.00575 0.02225 -0.01010
Mn1 0.00113 0.01069 0.01063
Mn2 0.00019 0.00426 0.00285
Mn3 0.00036 0.00132 -0.00086
Mn4 0.00010 -0.00028 -0.00108
Ni1 0.00035 0.00009 0.00057
Ni2 0.00027 0.00291 0.00072
Ni3 0.00095 0.01043 0.00971
Ni4 0.00082 -0.00764 0.00648
Cu1 0.00032 0.00030 -0.00102
Cu2 -0.00016 0.00135 -0.00070
Cu3 0.00065 0.00287 0.00131
Cu4 0.00038 0.00389 0.00206
Zn1 -0.00008 -0.00054 0.00066
Zn2 -0.00024 -0.00078 0.00008
Zn3 -0.00014 -0.00017 0.00065
Zn4 -0.00798 -0.07671 -0.01551
Zn5 0.00097 -0.00947 0.00762
Zn6 -0.00059 -0.00100 -0.00098

Zn4 moved by -0.00289 -0.01472 -0.00005; energy -124500.433070
Cl1 -0.00026 -0.00035 0.00074
Cl2 -0.00159 -0.00518 -0.01014
Cl3 0.00043 0.00009 0.00062
Cl4 -0.00012 -0.00038 0.00072
Cl5 -0.00005 -0.00021 0.00097
Cl6 -0.00100 0.00048 0.00225
Cl7 -0.00019 0.00074 -0.00010
Cl8 -0.00007 0.00120 0.00035
Cl9 0.00010 0.00177 -0.00041
Cl10 0.00006 0.00041 0.00016
Cl11 0.00018 0.00194 0.00099
Cl12 0.00005 0.00071 0.00001
Cl13 -0.00025 -0.00034 -0.00058
Cl14 0.00008 -0.00034 0.00027
Cl15 0.00034 -0.00060 0.00044
Cl16 -0.00030 0.00099 -0.00081
Cl17 -0.00007 -0.00001 -0.00003
Cl18 0.00004 -0.00010 0.00061
Cl19 -0.00323 -0.01159 0.00533
Cl20 0.00014 -0.00051 0.00073
Cl21 0.00430 -0.02129 0.01065
Cl22 -0.00391 -0.00577 -0.01238
Cl23 -0.00299 -0.01246 0.00532
Cl24 -0.00002 -0.00063 -0.00031
Cl25 -0.00023 0.00279 0.00111
Cl26 -0.00019 0.00128 -0.00015
Cl27 0.00009 0.00034 0.00005
Cl28 -0.00025 0.00342 0.00141
Cl29 0.00017 0.00044 -0.00069
Cl30 -0.00028 0.00178 0.00033
Cl31 0.00029 0.00179 0.00133
Cl32 0.00051 0.00200 0.00154
Cl33 -0.00120 0.00063 0.00164
Cl34 -0.00009 0.00051 0.00036
Cl35 0.00008 0.00219 0.00117
Cl36 0.00707 -0.02411 0.00969
Mn1 -0.00145 -0.01065 -0.00993
Mn2 0.00004 -0.00420 -0.00195
Mn3 -0.00028 -0.00141 0.00099
Mn4 -0.00006 0.00035 0.00060
Ni1 0.00030 0.00010 -0.00143
Ni2 -0.00040 -0.00281 -0.00050
Ni3 -0.00189 -0.01068 -0.00967
Ni4 -0.00107 0.00744 -0.00565
Cu1 -0.00026 0.00002 0.00035
Cu2 -0.00026 -0.00205 -0.00031
Cu3 0.00033 -0.00235 -0.00055
Cu4 0.00005 -0.00308 -0.00205
Zn1 0.00046 0.00038 -0.00061
Zn2 0.00040 0.00097 -0.00027
Zn3 0.00008 0.00036 -0.00150
Zn4 0.00784 0.07660 0.01627
Zn5 -0.00102 0.00896 -0.00664
Zn6 -0.00043 0.00043 -0.00032

Zn4 moved by 0.00150 0.00339 0.01454; energy -124500.433112
Cl1 -0.00025 -0.00083 -0.00125
Cl2 0.00755 0.00113 0.03018
Cl3 0.00028 -0.00023 -0.00081
Cl4 -0.00012 -0.00037 -0.00146
Cl5 -0.00005 -0.00053 -0.00096
Cl6 -0.00071 -0.00292 -0.00006
Cl7 -0.00024 0.00031 -0.00077
Cl8 -0.00005 -0.00047 -0.00045
Cl9 -0.00006 -0.00061 0.00022
Cl10 -0.00012 0.00040 -0.00080
Cl11 -0.00003 -0.00254 -0.00087
Cl12 0.00014 0.00011 -0.00049
Cl13 -0.00001 0.00066 -0.00114
Cl14 -0.00015 -0.00011 -0.00109
Cl15 -0.00006 0.00017 -0.00174
Cl16 0.00011 0.00013 0.00008
Cl17 -0.00009 0.00024 -0.00076
Cl18 0.00002 -0.00044 -0.00110
Cl19 -0.00252 0.00051 0.01307
Cl20 0.00030 -0.00020 -0.00142
Cl21 0.00208 0.00141 0.00580
Cl22 0.00825 0.00306 0.02908
Cl23 -0.00240 0.00028 0.01187
Cl24 -0.00036 0.00026 -0.00109
Cl25 0.00003 -0.00122 0.00061
Cl26 0.00033 0.00020 0.00055
Cl27 -0.00002 -0.00062 -0.00057
Cl28 -0.00131 -0.00236 0.00223
Cl29 0.00004 0.00075 -0.00038
Cl30 0.00007 -0.00030 0.00073
Cl31 0.00023 -0.00248 -0.00040
Cl32 -0.00119 -0.00173 0.00126
Cl33 -0.00045 -0.00224 0.00040
Cl34 -0.00026 -0.00084 -0.00041
Cl35 0.00043 -0.00135 0.00062
Cl36 0.00074 0.00203 0.00457
Mn1 -0.00451 0.01381 -0.00289
Mn2 0.00036 0.00337 0.00001
Mn3 0.00029 -0.00076 0.00048
Mn4 -0.00046 -0.00098 0.00123
Ni1 0.00061 0.00119 0.00220
Ni2 -0.00026 0.00130 -0.00007
Ni3 -0.00488 0.01263 -0.00222
Ni4 0.00631 0.00297 -0.01221
Cu1 -0.00002 -0.00045 0.00033
Cu2 0.00008 -0.00056 -0.00024
Cu3 0.00016 0.00167 0.00012
Cu4 0.00025 0.00295 -0.00008
Zn1 -0.00007 0.00060 0.00276
Zn2 -0.00002 -0.00004 0.00291
Zn3 -0.00003 0.00103 0.00274
Zn4 -0.01464 -0.03115 -0.06484
Zn5 0.00722 0.00370 -0.01510
Zn6 -0.00052 -0.00056 0.00163

Zn4 moved by -0.00150 -0.00339 -0.01454; energy -124500.433102
Cl1 -0.00031 0.00028 0.00153
Cl2 -0.00616 0.00005 -0.02821
Cl3 0.00037 0.00054 0.00150
Cl4 -0.00018 0.00028 0.00168
Cl5 -0.00008 0.00042 0.00174
Cl6 0.00059 0.00302 -0.00040
Cl7 0.00002 0.00036 0.00075
Cl8 -0.00008 0.00059 0.00035
Cl9 0.00003 0.00053 -0.00058
Cl10 0.00004 0.00051 0.00111
Cl11 0.00014 0.00252 0.00051
Cl12 0.00007 0.00008 0.00060
Cl13 -0.00017 -0.00081 0.00123
Cl14 0.00003 -0.00012 0.00145
Cl15 0.00041 -0.00023 0.00173
Cl16 -0.00013 -0.00024 -0.00009
Cl17 0.00012 -0.00035 0.00096
Cl18 -0.00002 0.00040 0.00147
Cl19 0.00282 -0.00037 -0.01336
Cl20 0.00012 0.00006 0.00171
Cl21 -0.00189 -0.00131 -0.00594
Cl22 -0.00953 -0.00368 -0.03149
Cl23 0.00210 -0.00011 -0.01234
Cl24 -0.00004 -0.00057 0.00073
Cl25 -0.00023 0.00105 -0.00082
Cl26 -0.00001 0.00033 0.00019
Cl27 0.00001 -0.00014 0.00031
Cl28 0.00128 0.00245 -0.00276
Cl29 0.00050 -0.00060 0.00065
Cl30 -0.00013 0.00059 0.00015
Cl31 -0.00005 0.00261 0.00092
Cl32 0.00129 0.00177 -0.00177
Cl33 0.00002 0.00216 -0.00079
Cl34 -0.00003 0.00013 0.00037
Cl35 -0.00023 0.00049 -0.00090
Cl36 -0.00051 -0.00195 -0.00537
Mn1 0.00414 -0.01374 0.00342
Mn2 -0.00013 -0.00329 0.00086
Mn3 -0.00020 0.00065 -0.00036
Mn4 0.00049 0.00104 -0.00172
Ni1 0.00004 -0.00100 -0.00306
Ni2 0.00012 -0.00120 0.00028
Ni3 0.00400 -0.01290 0.00241
Ni4 -0.00665 -0.00321 0.01317
Cu1 0.00008 0.00078 -0.00098
Cu2 -0.00050 -0.00013 -0.00076
Cu3 0.00083 -0.00115 0.00065
Cu4 0.00018 -0.00216 0.00011
Zn1 0.00045 -0.00075 -0.00271
Zn2 0.00018 0.00023 -0.00309
Zn3 -0.00004 -0.00084 -0.00358
Zn4 0.01450 0.03107 0.06556
Zn5 -0.00714 -0.00414 0.01591
Zn6 -0.00050 0.00000 -0.00293

Zn5 moved by 0.01500 -0.00001 0.00002; energy -124500.433126
Cl1 -0.00025 -0.00015 -0.00004
Cl2 0.00684 0.00814 -0.01475
Cl3 0.00033 0.00017 0.00025
Cl4 -0.00026 0.00009 0.00027
Cl5 -0.00011 0.00000 0.00043
Cl6 0.00494 -0.00039 0.00888
Cl7 0.00000 0.00032 0.00001
Cl8 -0.00003 -0.00074 -0.00024
Cl9 -0.00003 0.00048 0.00040
Cl10 -0.00017 0.00047 0.00024
Cl11 -0.00031 0.00078 0.00078
Cl12 -0.00001 -0.00001 0.00014
Cl13 -0.00032 -0.00060 0.00044
Cl14 -0.00002 -0.00014 0.00033
Cl15 0.00038 0.00006 0.00011
Cl16 0.00007 -0.00002 -0.00030
Cl17 0.00008 -0.00015 0.00008
Cl18 -0.00002 0.00004 0.00017
Cl19 0.00532 0.00047 0.00949
Cl20 0.00021 0.00001 0.00010
Cl21 0.00901 0.00927 -0.01614
Cl22 -0.00030 0.00170 0.00141
Cl23 0.00529 -0.00899 0.00463
Cl24 -0.00009 0.00001 -0.00046
Cl25 -0.00050 -0.00129 -0.00026
Cl26 0.00003 0.00022 0.00031
Cl27 -0.00005 -0.00047 -0.00007
Cl28 0.00523 -0.00803 0.00508
Cl29 0.00028 0.00011 0.00087
Cl30 0.00012 -0.00013 0.00056
Cl31 -0.00005 0.00013 0.00029
Cl32 0.00022 0.00054 0.00038
Cl33 0.00007 -0.00089 -0.00038
Cl34 -0.00008 -0.00042 -0.00009
Cl35 0.00003 -0.00028 -0.00054
Cl36 -0.00013 -0.00205 -0.00086
Mn1 0.02083 -0.00271 0.00509
Mn2 -0.00515 0.00257 -0.00416
Mn3 -0.00066 0.00052 -0.00019
Mn4 0.00046 0.00022 -0.00008
Ni1 0.00007 0.00000 -0.00045
Ni2 0.00097 -0.00012 0.00028
Ni3 0.00080 -0.00048 0.00058
Ni4 -0.00588 0.00219 -0.00371
Cu1 0.00039 0.00002 -0.00032
Cu2 -0.00041 -0.00002 -0.00081
Cu3 0.00078 0.00038 0.00072
Cu4 -0.00056 0.00084 -0.00029
Zn1 0.00038 -0.00006 0.00030
Zn2 -0.00013 0.00015 -0.00064
Zn3 0.00013 -0.00025 -0.00046
Zn4 0.02231 -0.00358 0.00615
Zn5 -0.06916 0.00260 -0.00264
Zn6 -0.00090 -0.00052 -0.00092

Zn5 moved by -0.01500 0.00001 -0.00002; energy -124500.433126
Cl1 -0.00031 -0.00040 0.00033
Cl2 -0.00823 -0.00846 0.01549
Cl3 0.00031 0.00014 0.00043
Cl4 -0.00004 -0.00018 -0.00004
Cl5 -0.00002 -0.00011 0.00035
Cl6 -0.00503 0.00065 -0.00907
Cl7 -0.00021 0.00035 -0.00003
Cl8 -0.00009 0.00086 0.00014
Cl9 0.00000 -0.00056 -0.00075
Cl10 0.00009 0.00045 0.00007
Cl11 0.00042 -0.00081 -0.00115
Cl12 0.00022 0.00019 -0.00004
Cl13 0.00014 0.00045 -0.00035
Cl14 -0.00010 -0.00009 0.00002
Cl15 -0.00002 -0.00012 -0.00012
Cl16 -0.00009 -0.00009 0.00028
Cl17 -0.00004 0.00004 0.00012
Cl18 0.00002 -0.00008 0.00020
Cl19 -0.00518 -0.00053 -0.01018
Cl20 0.00021 -0.00014 0.00018
Cl21 -0.00733 -0.00836 0.01484
Cl22 0.00033 -0.00126 -0.00150
Cl23 -0.00544 0.00881 -0.00502
Cl24 -0.00031 -0.00031 0.00011
Cl25 0.00030 0.00111 0.00003
Cl26 0.00028 0.00030 0.00044
Cl27 0.00004 -0.00030 -0.00018
Cl28 -0.00528 0.00847 -0.00567
Cl29 0.00025 0.00005 -0.00060
Cl30 -0.00018 0.00041 0.00032
Cl31 0.00024 -0.00001 0.00022
Cl32 -0.00015 -0.00052 -0.00088
Cl33 -0.00050 0.00080 0.00000
Cl34 -0.00021 -0.00029 0.00005
Cl35 0.00017 -0.00058 0.00027
Cl36 0.00044 0.00190 0.00012
Mn1 -0.02115 0.00287 -0.00439
Mn2 0.00538 -0.00255 0.00502
Mn3 0.00074 -0.00062 0.00031
Mn4 -0.00042 -0.00016 -0.00040
Ni1 0.00059 0.00019 -0.00040
Ni2 -0.00111 0.00021 -0.00007
Ni3 -0.00173 0.00032 -0.00042
Ni4 0.00564 -0.00240 0.00459
Cu1 -0.00033 0.00030 -0.00034
Cu2 -0.00001 -0.00068 -0.00021
Cu3 0.00020 0.00015 0.00005
Cu4 0.00099 -0.00003 0.00030
Zn1 0.00000 -0.00010 -0.00025
Zn2 0.00028 0.00004 0.00046
Zn3 -0.00019 0.00045 -0.00038
Zn4 -0.02248 0.00318 -0.00559
Zn5 0.06908 -0.00295 0.00367
Zn6 -0.00013 -0.00005 -0.00039

Zn5 moved by 0.00289 0.01472 0.00005; energy -124500.433064
Cl1 -0.00031 0.00009 -0.00045
Cl2 0.00445 0.01279 -0.00651
Cl3 0.00030 0.00023 -0.00023
Cl4 -0.00036 0.00056 -0.00017
Cl5 -0.00012 0.00007 0.00001
Cl6 0.00189 0.00537 0.00922
Cl7 -0.00019 0.00032 -0.00007
Cl8 -0.00027 -0.00181 -0.00115
Cl9 0.00017 -0.00296 -0.00132
Cl10 -0.00010 0.00058 -0.00009
Cl11 0.00098 -0.00083 -0.00245
Cl12 0.00011 -0.00113 -0.00038
Cl13 0.00018 -0.00099 0.00105
Cl14 0.00001 -0.00014 0.00040
Cl15 0.00034 0.00023 0.00061
Cl16 -0.00001 -0.00202 0.00026
Cl17 0.00018 -0.00074 0.00022
Cl18 -0.00016 0.00016 0.00013
Cl19 0.00211 0.00553 0.01052
Cl20 0.00022 0.00013 -0.00045
Cl21 0.00447 0.01344 -0.00700
Cl22 0.00087 -0.00003 -0.00226
Cl23 -0.00470 0.02233 -0.01049
Cl24 -0.00021 0.00037 -0.00077
Cl25 -0.00047 -0.00287 -0.00170
Cl26 0.00037 0.00017 0.00102
Cl27 0.00001 -0.00068 -0.00012
Cl28 -0.00530 0.02315 -0.01125
Cl29 0.00012 0.00059 0.00032
Cl30 0.00031 -0.00088 0.00104
Cl31 0.00012 -0.00104 -0.00017
Cl32 0.00002 -0.00244 -0.00178
Cl33 -0.00035 -0.00186 -0.00126
Cl34 -0.00027 -0.00092 -0.00011
Cl35 0.00016 -0.00220 0.00006
Cl36 0.00027 -0.00290 -0.00201
Mn1 0.00082 -0.00825 0.00697
Mn2 0.00163 0.01054 0.01050
Mn3 0.00036 0.00327 0.00058
Mn4 0.00034 0.00148 -0.00120
Ni1 0.00016 -0.00013 0.00034
Ni2 -0.00008 0.00365 0.00209
Ni3 -0.00035 0.00367 0.00243
Ni4 0.00112 0.01018 0.01037
Cu1 0.00000 -0.00055 -0.00059
Cu2 -0.00006 -0.00029 -0.00106
Cu3 0.00054 0.00150 -0.00010
Cu4 0.00059 0.00329 0.00091
Zn1 0.00020 -0.00021 0.00121
Zn2 0.00008 -0.00034 -0.00114
Zn3 -0.00026 -0.00082 -0.00033
Zn4 0.00141 -0.00937 0.00768
Zn5 -0.01059 -0.07656 -0.01134
Zn6 -0.00077 -0.00073 -0.00004

Zn5 moved by -0.00289 -0.01472 -0.00005; energy -124500.433070
Cl1 -0.00026 -0.00064 0.00073
Cl2 -0.00462 -0.01248 0.00641
Cl3 0.00034 0.00008 0.00092
Cl4 0.00007 -0.00065 0.00040
Cl5 -0.00002 -0.00018 0.00077
Cl6 -0.00186 -0.00523 -0.00935
Cl7 -0.00003 0.00035 0.00005
Cl8 0.00014 0.00194 0.00105
Cl9 -0.00020 0.00288 0.00095
Cl10 0.00002 0.00033 0.00039
Cl11 -0.00086 0.00083 0.00207
Cl12 0.00010 0.00131 0.00049
Cl13 -0.00036 0.00083 -0.00096
Cl14 -0.00013 -0.00009 -0.00004
Cl15 0.00001 -0.00030 -0.00063
Cl16 -0.00001 0.00192 -0.00028
Cl17 -0.00014 0.00063 -0.00002
Cl18 0.00016 -0.00020 0.00024
Cl19 -0.00212 -0.00546 -0.01129
Cl20 0.00020 -0.00027 0.00073
Cl21 -0.00408 -0.01316 0.00661
Cl22 -0.00085 0.00045 0.00218
Cl23 0.00547 -0.02384 0.01039
Cl24 -0.00019 -0.00067 0.00042
Cl25 0.00026 0.00270 0.00146
Cl26 -0.00006 0.00036 -0.00026
Cl27 -0.00002 -0.00009 -0.00014
Cl28 0.00434 -0.02130 0.01033
Cl29 0.00041 -0.00043 -0.00006
Cl30 -0.00036 0.00116 -0.00015
Cl31 0.00007 0.00116 0.00069
Cl32 0.00006 0.00247 0.00129
Cl33 -0.00008 0.00176 0.00088
Cl34 -0.00003 0.00021 0.00007
Cl35 0.00005 0.00134 -0.00033
Cl36 0.00005 0.00274 0.00128
Mn1 -0.00115 0.00814 -0.00636
Mn2 -0.00140 -0.01041 -0.00951
Mn3 -0.00028 -0.00337 -0.00045
Mn4 -0.00030 -0.00141 0.00073
Ni1 0.00050 0.00033 -0.00120
Ni2 -0.00006 -0.00356 -0.00186
Ni3 -0.00058 -0.00383 -0.00229
Ni4 -0.00136 -0.01052 -0.00963
Cu1 0.00006 0.00087 -0.00007
Cu2 -0.00036 -0.00041 0.00005
Cu3 0.00044 -0.00098 0.00086
Cu4 -0.00016 -0.00248 -0.00090
Zn1 0.00018 0.00005 -0.00115
Zn2 0.00008 0.00054 0.00095
Zn3 0.00020 0.00102 -0.00051
Zn4 -0.00158 0.00926 -0.00704
Zn5 0.01058 0.07614 0.01236
Zn6 -0.00026 0.00016 -0.00126

Zn5 moved by 0.00150 0.00339 0.01454; energy -124500.433138
Cl1 -0.00025 -0.00063 -0.00143
Cl2 -0.00328 0.00022 0.01397
Cl3 0.00038 -0.00044 -0.00104
Cl4 -0.00039 0.00024 -0.00144
Cl5 -0.00008 -0.00046 -0.00090
Cl6 0.00649 0.00028 0.02809
Cl7 -0.00023 0.00030 -0.00103
Cl8 -0.00022 -0.00252 -0.00082
Cl9 0.00009 -0.00109 0.00057
Cl10 -0.00013 0.00005 -0.00099
Cl11 0.00001 -0.00261 0.00006
Cl12 0.00008 -0.00046 -0.00041
Cl13 0.00008 0.00023 0.00008
Cl14 -0.00016 0.00017 -0.00066
Cl15 0.00035 0.00064 -0.00120
Cl16 -0.00004 -0.00069 0.00036
Cl17 0.00012 0.00004 -0.00052
Cl18 -0.00010 -0.00013 -0.00106
Cl19 0.00628 0.00135 0.02754
Cl20 0.00023 -0.00060 -0.00128
Cl21 -0.00395 -0.00027 0.01358
Cl22 -0.00062 -0.00229 0.00024
Cl23 0.00124 0.00235 0.00508
Cl24 -0.00006 -0.00025 -0.00156
Cl25 -0.00118 -0.00233 0.00183
Cl26 -0.00004 0.00076 -0.00011
Cl27 -0.00005 -0.00040 -0.00059
Cl28 0.00146 0.00154 0.00595
Cl29 0.00006 0.00058 -0.00080
Cl30 0.00011 0.00018 0.00061
Cl31 0.00011 -0.00054 -0.00011
Cl32 0.00025 -0.00082 0.00032
Cl33 -0.00013 -0.00260 -0.00070
Cl34 -0.00020 -0.00056 -0.00048
Cl35 0.00019 -0.00105 0.00026
Cl36 -0.00101 -0.00206 0.00187
Mn1 0.00647 0.00372 -0.01390
Mn2 -0.00431 0.01359 -0.00283
Mn3 -0.00018 0.00128 -0.00003
Mn4 0.00022 -0.00064 0.00029
Ni1 0.00024 0.00102 0.00214
Ni2 0.00027 0.00284 -0.00031
Ni3 -0.00034 0.00279 -0.00021
Ni4 -0.00437 0.01270 -0.00224
Cu1 0.00007 -0.00009 0.00134
Cu2 -0.00026 -0.00105 0.00017
Cu3 0.00068 0.00000 0.00047
Cu4 -0.00025 0.00183 -0.00005
Zn1 0.00044 0.00128 0.00325
Zn2 -0.00048 -0.00096 0.00149
Zn3 -0.00003 -0.00006 0.00254
Zn4 0.00648 0.00368 -0.01501
Zn5 -0.00931 -0.02853 -0.06251
Zn6 -0.00072 0.00046 0.00212

Zn5 moved by -0.00150 -0.00339 -0.01454; energy -124500.433126
Cl1 -0.00031 0.00008 0.00171
Cl2 0.00331 0.00000 -0.01431
Cl3 0.00026 0.00076 0.00172
Cl4 0.00009 -0.00032 0.00166
Cl5 -0.00005 0.00035 0.00168
Cl6 -0.00549 0.00073 -0.02637
Cl7 0.00001 0.00037 0.00101
Cl8 0.00009 0.00263 0.00072
Cl9 -0.00012 0.00102 -0.00093
Cl10 0.00005 0.00086 0.00130
Cl11 0.00011 0.00259 -0.00041
Cl12 0.00013 0.00064 0.00052
Cl13 -0.00026 -0.00039 0.00002
Cl14 0.00004 -0.00040 0.00102
Cl15 0.00001 -0.00070 0.00119
Cl16 0.00002 0.00058 -0.00037
Cl17 -0.00008 -0.00015 0.00072
Cl18 0.00010 0.00010 0.00143
Cl19 -0.00729 -0.00222 -0.03012
Cl20 0.00019 0.00047 0.00157
Cl21 0.00419 0.00065 -0.01374
Cl22 0.00065 0.00272 -0.00035
Cl23 -0.00153 -0.00193 -0.00556
Cl24 -0.00034 -0.00006 0.00121
Cl25 0.00097 0.00215 -0.00203
Cl26 0.00035 -0.00024 0.00086
Cl27 0.00004 -0.00037 0.00033
Cl28 -0.00139 -0.00166 -0.00642
Cl29 0.00047 -0.00042 0.00107
Cl30 -0.00017 0.00010 0.00026
Cl31 0.00008 0.00066 0.00062
Cl32 -0.00017 0.00084 -0.00083
Cl33 -0.00030 0.00253 0.00033
Cl34 -0.00009 -0.00015 0.00044
Cl35 0.00001 0.00019 -0.00054
Cl36 0.00134 0.00192 -0.00265
Mn1 -0.00670 -0.00377 0.01436
Mn2 0.00450 -0.01342 0.00366
Mn3 0.00026 -0.00137 0.00014
Mn4 -0.00017 0.00070 -0.00078
Ni1 0.00041 -0.00083 -0.00299
Ni2 -0.00040 -0.00274 0.00052
Ni3 -0.00058 -0.00297 0.00038
Ni4 0.00417 -0.01307 0.00314
Cu1 -0.00001 0.00042 -0.00200
Cu2 -0.00016 0.00035 -0.00118
Cu3 0.00030 0.00053 0.00031
Cu4 0.00068 -0.00103 0.00007
Zn1 -0.00006 -0.00144 -0.00320
Zn2 0.00063 0.00114 -0.00168
Zn3 -0.00003 0.00025 -0.00338
Zn4 -0.00678 -0.00386 0.01582
Zn5 0.00932 0.02818 0.06347
Zn6 -0.00030 -0.00102 -0.00342

Zn6 moved by 0.01500 -0.00001 0.00002; energy -124500.433261
Cl1 -0.00048 0.00088 0.00158
Cl2 -0.00002 0.00017 -0.00004
Cl3 0.00640 0.00199 0.01223
Cl4 0.00003 -0.00091 -0.00006
Cl5 -0.00029 -0.00182 0.00022
Cl6 -0.00005 0.00003 -0.00034
Cl7 0.00562 -0.01175 0.00561
Cl8 -0.00023 0.00019 0.00012
Cl9 -0.00002 0.00001 -0.00020
Cl10 0.00020 0.00500 -0.01006
Cl11 0.00011 0.00008 -0.00042
Cl12 0.00024 0.00015 0.00008
Cl13 -0.00004 -0.00022 -0.00003
Cl14 0.00002 -0.00012 -0.00007
Cl15 0.00006 -0.00003 0.00017
Cl16 -0.00001 -0.00005 0.00008
Cl17 -0.00009 -0.00038 0.00037
Cl18 0.00016 0.00053 0.00087
Cl19 -0.00002 0.00004 0.00031
Cl20 0.00571 -0.00987 0.00468
Cl21 0.00019 0.00031 -0.00046
Cl22 0.00014 0.00015 -0.00010
Cl23 -0.00003 0.00013 -0.00023
Cl24 -0.00122 0.00573 -0.00880
Cl25 -0.00014 -0.00005 -0.00010
Cl26 0.00013 0.00110 0.00167
Cl27 0.00001 -0.00199 -0.00012
Cl28 0.00001 0.00008 -0.00032
Cl29 0.00592 0.00217 0.01479
Cl30 0.00009 -0.00050 0.00021
Cl31 0.00002 0.00018 0.00009
Cl32 0.00003 -0.00003 -0.00032
Cl33 -0.00028 -0.00012 -0.00019
Cl34 -0.00008 0.00021 0.00046
Cl35 0.00004 -0.00046 -0.00013
Cl36 0.00018 -0.00021 -0.00034
Mn1 0.00004 0.00003 0.00060
Mn2 -0.00012 -0.00005 0.00045
Mn3 -0.00015 0.00007 -0.00044
Mn4 0.00042 0.00010 -0.00004
Ni1 -0.00512 0.00251 -0.00477
Ni2 0.00014 -0.00020 0.00017
Ni3 -0.00033 0.00005 0.00036
Ni4 -0.00028 0.00019 0.00024
Cu1 0.01643 -0.00230 0.00457
Cu2 -0.00452 0.00177 -0.00464
Cu3 0.00127 -0.00013 0.00088
Cu4 -0.00020 0.00065 -0.00037
Zn1 0.02032 -0.00262 0.00437
Zn2 -0.00075 0.00061 -0.00045
Zn3 0.00124 -0.00017 -0.00015
Zn4 0.00028 -0.00025 0.00033
Zn5 -0.00040 -0.00040 0.00034
Zn6 -0.05056 0.00947 -0.02266

Zn6 moved by -0.01500 0.00001 -0.00002; energy -124500.433277
Cl1 -0.00009 -0.00141 -0.00129
Cl2 0.00017 0.00009 -0.00025
Cl3 -0.00582 -0.00188 -0.01192
Cl4 -0.00033 0.00081 0.00029
Cl5 0.00015 0.00172 0.00058
Cl6 -0.00007 0.00007 -0.00014
Cl7 -0.00575 0.01268 -0.00564
Cl8 0.00010 -0.00007 -0.00022
Cl9 -0.00001 -0.00009 -0.00016
Cl10 0.00077 -0.00371 0.00973
Cl11 -0.00001 -0.00009 0.00006
Cl12 -0.00003 0.00004 0.00003
Cl13 -0.00014 0.00006 0.00012
Cl14 -0.00014 -0.00011 0.00043
Cl15 0.00029 -0.00004 -0.00018
Cl16 -0.00001 -0.00005 -0.00009
Cl17 0.00012 0.00026 -0.00017
Cl18 -0.00016 -0.00057 -0.00050
Cl19 0.00022 0.00006 -0.00067
Cl20 -0.00521 0.00935 -0.00437
Cl21 -0.00009 0.00001 0.00023
Cl22 -0.00011 0.00028 0.00000
Cl23 -0.00017 0.00007 -0.00020
Cl24 -0.00020 -0.00637 0.00911
Cl25 -0.00006 -0.00012 -0.00012
Cl26 0.00018 -0.00058 -0.00093
Cl27 -0.00002 0.00122 -0.00015
Cl28 -0.00003 0.00002 -0.00023
Cl29 -0.00550 -0.00188 -0.01428
Cl30 -0.00014 0.00080 0.00068
Cl31 0.00017 -0.00006 0.00042
Cl32 0.00005 0.00005 -0.00018
Cl33 -0.00015 0.00003 -0.00018
Cl34 -0.00022 -0.00091 -0.00049
Cl35 0.00016 -0.00040 -0.00014
Cl36 0.00013 0.00006 -0.00041
Mn1 -0.00037 -0.00006 -0.00001
Mn2 0.00035 0.00011 0.00043
Mn3 0.00023 -0.00016 0.00055
Mn4 -0.00038 -0.00003 -0.00043
Ni1 0.00577 -0.00226 0.00393
Ni2 -0.00027 0.00029 0.00005
Ni3 -0.00060 -0.00021 -0.00020
Ni4 0.00004 -0.00046 0.00061
Cu1 -0.01637 0.00282 -0.00512
Cu2 0.00411 -0.00254 0.00359
Cu3 -0.00029 0.00066 -0.00011
Cu4 0.00063 0.00014 0.00038
Zn1 -0.01994 0.00221 -0.00447
Zn2 0.00091 -0.00041 0.00027
Zn3 -0.00130 0.00036 -0.00070
Zn4 -0.00046 0.00006 0.00035
Zn5 0.00036 -0.00003 0.00060
Zn6 0.04952 -0.00982 0.02149

Zn6 moved by 0.00289 0.01472 0.00005; energy -124500.432965
Cl1 0.00058 -0.00070 -0.00210
Cl2 -0.00004 0.00019 -0.00051
Cl3 0.00371 0.00638 0.01390
Cl4 -0.00045 -0.00220 -0.00110
Cl5 -0.00008 -0.00285 -0.00102
Cl6 -0.00010 0.00010 -0.00103
Cl7 -0.01290 0.03657 -0.01391
Cl8 -0.00026 0.00064 -0.00049
Cl9 -0.00012 0.00015 -0.00032
Cl10 0.00100 0.01005 -0.00385
Cl11 0.00004 0.00036 -0.00094
Cl12 0.00020 0.00020 0.00067
Cl13 0.00001 -0.00085 0.00008
Cl14 -0.00017 -0.00238 0.00028
Cl15 0.00033 -0.00138 -0.00054
Cl16 0.00005 -0.00013 0.00006
Cl17 0.00028 -0.00130 0.00070
Cl18 0.00022 -0.00304 -0.00126
Cl19 -0.00003 0.00038 -0.00011
Cl20 -0.00447 0.02308 -0.01007
Cl21 0.00018 0.00063 -0.00085
Cl22 -0.00002 -0.00009 0.00063
Cl23 -0.00019 0.00017 -0.00023
Cl24 -0.00024 0.01040 -0.00326
Cl25 -0.00012 0.00003 -0.00064
Cl26 0.00135 0.00019 -0.00024
Cl27 -0.00010 -0.00204 -0.00147
Cl28 -0.00004 0.00023 -0.00095
Cl29 0.00609 0.00751 0.01919
Cl30 -0.00044 -0.00118 -0.00054
Cl31 0.00031 -0.00169 0.00048
Cl32 -0.00012 -0.00090 -0.00048
Cl33 0.00020 -0.00150 0.00007
Cl34 0.00035 -0.00302 -0.00112
Cl35 0.00015 -0.00131 -0.00055
Cl36 0.00025 -0.00043 -0.00031
Mn1 -0.00011 -0.00011 0.00173
Mn2 -0.00008 -0.00030 0.00164
Mn3 0.00024 -0.00022 -0.00063
Mn4 0.00024 0.00172 -0.00103
Ni1 0.00170 0.01045 0.00917
Ni2 -0.00036 -0.00077 0.00033
Ni3 -0.00026 0.00168 -0.00032
Ni4 0.00019 0.00032 -0.00007
Cu1 0.00137 -0.00642 0.00428
Cu2 0.00119 0.01040 0.01045
Cu3 0.00035 0.00271 0.00204
Cu4 0.00032 0.00367 0.00136
Zn1 0.00053 -0.00856 0.00576
Zn2 0.00046 0.00387 0.00084
Zn3 -0.00009 0.00459 0.00200
Zn4 -0.00017 -0.00081 0.00024
Zn5 -0.00033 -0.00065 0.00132
Zn6 -0.00059 -0.09187 -0.02729

Zn6 moved by -0.00289 -0.01472 -0.00005; energy -124500.432979
Cl1 -0.00116 0.00014 0.00240
Cl2 0.00019 0.00007 0.00023
Cl3 -0.00330 -0.00609 -0.01371
Cl4 0.00015 0.00210 0.00133
Cl5 -0.00005 0.00274 0.00182
Cl6 -0.00002 0.00001 0.00055
Cl7 0.01143 -0.03331 0.01329
Cl8 0.00013 -0.00053 0.00038
Cl9 0.00009 -0.00022 -0.00004
Cl10 -0.00087 -0.00915 0.00407
Cl11 0.00007 -0.00037 0.00058
Cl12 0.00001 -0.00001 -0.00056
Cl13 -0.00020 0.00070 0.00002
Cl14 0.00005 0.00215 0.00008
Cl15 0.00003 0.00131 0.00053
Cl16 -0.00008 0.00003 -0.00007
Cl17 -0.00024 0.00119 -0.00049
Cl18 -0.00022 0.00301 0.00163
Cl19 0.00021 -0.00028 -0.00024
Cl20 0.00588 -0.02502 0.01072
Cl21 -0.00009 -0.00030 0.00062
Cl22 0.00005 0.00052 -0.00073
Cl23 -0.00002 0.00003 -0.00020
Cl24 -0.00030 -0.01073 0.00300
Cl25 -0.00008 -0.00020 0.00042
Cl26 -0.00102 0.00034 0.00097
Cl27 0.00007 0.00129 0.00120
Cl28 0.00002 -0.00013 0.00040
Cl29 -0.00540 -0.00744 -0.01843
Cl30 0.00039 0.00149 0.00144
Cl31 -0.00012 0.00182 0.00003
Cl32 0.00020 0.00093 -0.00002
Cl33 -0.00063 0.00141 -0.00045
Cl34 -0.00064 0.00232 0.00108
Cl35 0.00005 0.00045 0.00028
Cl36 0.00006 0.00028 -0.00044
Mn1 -0.00022 0.00008 -0.00114
Mn2 0.00031 0.00036 -0.00076
Mn3 -0.00016 0.00012 0.00075
Mn4 -0.00021 -0.00166 0.00055
Ni1 -0.00106 -0.01035 -0.01014
Ni2 0.00022 0.00086 -0.00012
Ni3 -0.00067 -0.00184 0.00047
Ni4 -0.00044 -0.00058 0.00092
Cu1 -0.00130 0.00670 -0.00492
Cu2 -0.00160 -0.01102 -0.01134
Cu3 0.00063 -0.00220 -0.00127
Cu4 0.00012 -0.00286 -0.00134
Zn1 -0.00015 0.00847 -0.00575
Zn2 -0.00031 -0.00368 -0.00103
Zn3 0.00002 -0.00440 -0.00286
Zn4 0.00000 0.00063 0.00044
Zn5 0.00028 0.00022 -0.00038
Zn6 -0.00015 0.09061 0.02622

Zn6 moved by 0.00150 0.00339 0.01454; energy -124500.432951
Cl1 -0.00071 -0.00271 0.00052
Cl2 0.00001 -0.00019 -0.00139
Cl3 0.00863 0.00406 0.03300
Cl4 -0.00019 -0.00297 -0.00056
Cl5 -0.00118 -0.00233 0.00262
Cl6 -0.00006 -0.00050 -0.00178
Cl7 0.00055 0.00347 0.00444
Cl8 -0.00029 0.00043 -0.00149
Cl9 -0.00004 -0.00004 -0.00127
Cl10 -0.00070 0.00186 0.01045
Cl11 0.00012 -0.00026 -0.00175
Cl12 0.00016 0.00075 -0.00075
Cl13 -0.00007 -0.00028 -0.00053
Cl14 -0.00021 -0.00094 0.00054
Cl15 0.00020 -0.00082 -0.00048
Cl16 -0.00007 0.00015 -0.00071
Cl17 0.00007 0.00002 0.00026
Cl18 0.00032 -0.00120 0.00086
Cl19 -0.00004 0.00030 -0.00122
Cl20 0.00137 0.00197 0.00491
Cl21 0.00027 0.00013 -0.00181
Cl22 -0.00002 0.00060 -0.00061
Cl23 -0.00016 0.00018 -0.00119
Cl24 -0.00168 0.00031 0.00981
Cl25 -0.00012 -0.00047 -0.00141
Cl26 -0.00016 -0.00147 0.00088
Cl27 -0.00137 -0.00125 0.00112
Cl28 0.00001 -0.00043 -0.00167
Cl29 0.01660 0.00800 0.04721
Cl30 -0.00039 -0.00228 -0.00064
Cl31 0.00004 -0.00055 0.00057
Cl32 -0.00007 -0.00028 -0.00074
Cl33 -0.00009 -0.00037 -0.00018
Cl34 0.00020 -0.00092 0.00058
Cl35 0.00003 -0.00084 -0.00055
Cl36 0.00012 0.00002 -0.00098
Mn1 0.00012 0.00116 0.00346
Mn2 -0.00002 0.00084 0.00337
Mn3 -0.00033 -0.00095 0.00128
Mn4 0.00029 -0.00027 0.00006
Ni1 -0.00408 0.01305 -0.00310
Ni2 -0.00017 -0.00020 0.00241
Ni3 -0.00012 -0.00015 0.00028
Ni4 -0.00039 -0.00062 0.00129
Cu1 0.00479 0.00215 -0.01051
Cu2 -0.00449 0.01375 -0.00324
Cu3 0.00071 0.00233 -0.00007
Cu4 0.00000 0.00245 -0.00012
Zn1 0.00772 0.00277 -0.01384
Zn2 -0.00020 0.00207 -0.00017
Zn3 0.00030 0.00361 -0.00077
Zn4 -0.00005 -0.00061 0.00267
Zn5 -0.00037 0.00032 0.00330
Zn6 -0.02477 -0.04286 -0.08235

Zn6 moved by -0.00150 -0.00339 -0.01454; energy -124500.432978
Cl1 0.00014 0.00217 -0.00025
Cl2 0.00015 0.00046 0.00111
Cl3 -0.00934 -0.00490 -0.03487
Cl4 -0.00010 0.00289 0.00079
Cl5 0.00106 0.00224 -0.00186
Cl6 -0.00007 0.00061 0.00130
Cl7 -0.00064 -0.00315 -0.00442
Cl8 0.00016 -0.00031 0.00139
Cl9 0.00001 -0.00004 0.00091
Cl10 0.00066 -0.00095 -0.01012
Cl11 -0.00001 0.00025 0.00139
Cl12 0.00005 -0.00058 0.00086
Cl13 -0.00011 0.00013 0.00062
Cl14 0.00009 0.00071 -0.00019
Cl15 0.00015 0.00075 0.00047
Cl16 0.00004 -0.00025 0.00069
Cl17 -0.00003 -0.00014 -0.00006
Cl18 -0.00032 0.00117 -0.00050
Cl19 0.00023 -0.00019 0.00087
Cl20 -0.00104 -0.00186 -0.00468
Cl21 -0.00018 0.00019 0.00158
Cl22 0.00005 -0.00017 0.00051
Cl23 -0.00004 0.00003 0.00076
Cl24 0.00120 -0.00063 -0.01020
Cl25 -0.00008 0.00030 0.00120
Cl26 0.00049 0.00199 -0.00012
Cl27 0.00134 0.00046 -0.00137
Cl28 -0.00003 0.00053 0.00112
Cl29 -0.01453 -0.00640 -0.04341
Cl30 0.00034 0.00256 0.00152
Cl31 0.00015 0.00068 -0.00006
Cl32 0.00015 0.00030 0.00025
Cl33 -0.00034 0.00028 -0.00020
Cl34 -0.00050 0.00024 -0.00061
Cl35 0.00017 -0.00002 0.00028
Cl36 0.00019 -0.00017 0.00023
Mn1 -0.00044 -0.00119 -0.00287
Mn2 0.00024 -0.00077 -0.00249
Mn3 0.00042 0.00086 -0.00115
Mn4 -0.00025 0.00034 -0.00053
Ni1 0.00477 -0.01297 0.00229
Ni2 0.00004 0.00029 -0.00220
Ni3 -0.00080 -0.00001 -0.00013
Ni4 0.00014 0.00035 -0.00044
Cu1 -0.00466 -0.00184 0.00979
Cu2 0.00404 -0.01433 0.00220
Cu3 0.00028 -0.00180 0.00082
Cu4 0.00043 -0.00165 0.00012
Zn1 -0.00746 -0.00293 0.01401
Zn2 0.00036 -0.00189 0.00000
Zn3 -0.00037 -0.00343 -0.00006
Zn4 -0.00012 0.00042 -0.00199
Zn5 0.00033 -0.00075 -0.00236
Zn6 0.02361 0.04212 0.08006
```

The force constants are Φ(iα, jβ) = −ΔF(jβ)/Δu(iα), with the forces at rest taken off. In the first cell the force on Cl1 changes by -0.06518 eV/Å along its shift, so its spring that way is 0.06518/0.015 = 4.345 eV/Å² from this one sense. The two senses are averaged, and symmetry supplies the other atoms.

An exact Φ is symmetric, and each row sums to zero over the atoms, since moving the whole crystal costs nothing. The raw one is asymmetric by 0.00036 eV/Å² in root mean square and 0.0051 at most, and its sums miss zero by up to 0.00024. Both faults were taken out. That repair, weighted by the masses and applied to a mode's eigenvector, measures the mode's noise, which is taken as no less than the root-mean-square asymmetry divided by the mode's mean mass, weighted by the squared displacements. For the lowest mode its size is 3.7e-05 eV/Å²/amu, which is worth 521.47 × √3.7e-05 = 3.2 cm⁻¹. A mode whose frequency is under its own noise can't be told from zero.

Each site's own block of Φ gives the springs that hold it when all other atoms stand still, and the frequencies at which it would rattle alone:

| Site | Atoms | Principal springs (eV/Å²) | Lone frequencies (cm⁻¹) |
| --- | --- | --- | --- |
| Cl1 | 1 | 4.33 4.97 6.06 | 182 195 216 |
| Cl2 | 1 | 4.07 4.72 5.88 | 177 190 212 |
| Cl3 | 1 | 4.02 5.38 6.30 | 176 203 220 |
| Cl4 | 1 | 4.23 5.15 6.05 | 180 199 215 |
| Cl5 | 1 | 4.39 4.95 6.04 | 184 195 215 |
| Cl6 | 1 | 4.20 4.45 5.69 | 180 185 209 |
| Cl7 | 1 | 2.97 5.98 7.13 | 151 214 234 |
| Cl8 | 1 | 4.62 4.73 5.82 | 188 190 211 |
| Cl9 | 1 | 4.63 4.75 5.82 | 189 191 211 |
| Cl10 | 1 | 3.53 5.52 6.49 | 165 206 223 |
| Cl11 | 1 | 4.62 4.77 5.81 | 188 191 211 |
| Cl12 | 1 | 4.58 4.72 5.82 | 187 190 211 |
| Cl13 | 1 | 4.19 4.47 5.71 | 179 185 209 |
| Cl14 | 1 | 4.09 4.80 5.85 | 177 192 212 |
| Cl15 | 1 | 4.04 4.72 5.91 | 176 190 213 |
| Cl16 | 1 | 4.61 4.77 5.79 | 188 191 211 |
| Cl17 | 1 | 4.31 4.47 5.70 | 182 185 209 |
| Cl18 | 1 | 4.33 5.20 6.14 | 182 200 217 |
| Cl19 | 1 | 4.26 5.11 6.15 | 181 198 217 |
| Cl20 | 1 | 4.06 5.16 6.15 | 177 199 217 |
| Cl21 | 1 | 4.13 4.74 5.87 | 178 191 212 |
| Cl22 | 1 | 4.40 5.38 6.14 | 184 203 217 |
| Cl23 | 1 | 4.15 5.12 6.14 | 179 198 217 |
| Cl24 | 1 | 3.57 5.61 6.45 | 166 207 222 |
| Cl25 | 1 | 4.61 4.70 5.82 | 188 190 211 |
| Cl26 | 1 | 2.87 6.67 7.63 | 148 226 242 |
| Cl27 | 1 | 2.85 6.72 7.52 | 148 227 240 |
| Cl28 | 1 | 4.30 4.49 5.72 | 182 186 210 |
| Cl29 | 1 | 3.07 6.05 7.13 | 154 215 234 |
| Cl30 | 1 | 2.82 6.58 7.40 | 147 225 238 |
| Cl31 | 1 | 3.24 6.52 7.33 | 158 224 237 |
| Cl32 | 1 | 4.25 6.07 6.77 | 181 216 228 |
| Cl33 | 1 | 4.23 5.91 6.65 | 180 213 226 |
| Cl34 | 1 | 2.87 6.61 7.56 | 148 225 241 |
| Cl35 | 1 | 3.15 6.51 7.26 | 155 223 236 |
| Cl36 | 1 | 4.35 5.37 6.20 | 183 203 218 |
| Mn1 | 1 | 4.65 6.16 6.98 | 152 175 186 |
| Mn2 | 1 | 4.70 6.30 6.92 | 152 177 185 |
| Mn3 | 1 | 4.72 6.29 6.95 | 153 176 185 |
| Mn4 | 1 | 4.63 6.14 7.00 | 151 174 186 |
| Ni1 | 1 | 5.72 7.44 8.37 | 163 186 197 |
| Ni2 | 1 | 6.46 7.15 7.65 | 173 182 188 |
| Ni3 | 1 | 4.57 8.04 9.61 | 146 193 211 |
| Ni4 | 1 | 5.41 7.59 8.78 | 158 187 202 |
| Cu1 | 1 | 2.04 9.28 10.55 | 93 199 213 |
| Cu2 | 1 | 2.03 9.65 10.90 | 93 203 216 |
| Cu3 | 1 | 2.01 9.71 11.13 | 93 204 218 |
| Cu4 | 1 | 2.02 9.06 10.49 | 93 197 212 |
| Zn1 | 1 | 2.84 4.99 6.58 | 109 144 165 |
| Zn2 | 1 | 3.64 4.69 5.66 | 123 140 153 |
| Zn3 | 1 | 3.38 4.80 5.66 | 119 141 153 |
| Zn4 | 1 | 3.24 4.87 5.82 | 116 142 156 |
| Zn5 | 1 | 3.67 4.68 5.61 | 124 140 153 |
| Zn6 | 1 | 2.07 5.30 7.36 | 93 149 175 |

#### The modes

Dividing Φ by the square roots of the two masses gives the dynamical matrix, whose eigenvalues are the squared frequencies. Three are the crystal's rigid translations, which leaves 159 optical modes. The matrix was first split by the point group's representations, so that each mode has a label however close two frequencies lie. By symmetry the optical modes are 159A, allowed in both Raman and infrared spectra.

For the highest mode the eigenvalue is 0.3416 eV/Å²/amu, and 521.47 × √0.3416 = 304.8 cm⁻¹. These are transverse frequencies, without the field of a long polar wave. The number of atoms that take part is the inverse of the sum of the squares of their shares of the kinetic energy.

| Mode | cm⁻¹ | THz | Symmetry | Allowed in | Atoms taking part | Kinetic energy and motion |
| --- | --- | --- | --- | --- | --- | --- |
| 1 | 35.8 | 1.07 | A | Raman and infrared | 32.1 | Cl 49%, Zn 27% |
| 2 | 36.2 | 1.09 | A | Raman and infrared | 32.4 | Cl 51%, Cu 18% |
| 3 | 43.3 | 1.30 | A | Raman and infrared | 28.4 | Cl 51%, Zn 28%, Ni 15% |
| 4 | 44.5 | 1.33 | A | Raman and infrared | 33.3 | Cl 51%, Cu 20% |
| 5 | 49.7 | 1.49 | A | Raman and infrared | 31.9 | Cl 47%, Zn 23% |
| 6 | 50.2 | 1.51 | A | Raman and infrared | 27.3 | Cl 49%, Mn 22%, Zn 22% |
| 7 | 53.4 | 1.60 | A | Raman and infrared | 18.6 | Cl 37%, Zn 36%, Mn 16% |
| 8 | 56.8 | 1.70 | A | Raman and infrared | 32.5 | Cl 48%, Zn 31% |
| 9 | 57.0 | 1.71 | A | Raman and infrared | 37.0 | Cl 47%, Zn 20% |
| 10 | 57.9 | 1.73 | A | Raman and infrared | 15.1 | Zn 41%, Cl 35% |
| 11 | 60.8 | 1.82 | A | Raman and infrared | 29.8 | Cl 42%, Zn 20%, Cu 19% |
| 12 | 61.6 | 1.85 | A | Raman and infrared | 21.4 | Zn 36%, Cl 35%, Mn 17% |
| 13 | 63.7 | 1.91 | A | Raman and infrared | 18.6 | Zn 47%, Cl 29% |
| 14 | 67.7 | 2.03 | A | Raman and infrared | 6.4 | Zn 65%, Cl 17% |
| 15 | 68.8 | 2.06 | A | Raman and infrared | 8.2 | Zn 56%, Cl 19%, Cu 17% |
| 16 | 71.1 | 2.13 | A | Raman and infrared | 8.9 | Mn 62%, Cl 25% |
| 17 | 73.0 | 2.19 | A | Raman and infrared | 14.0 | Mn 36%, Cl 27%, Cu 22% |
| 18 | 73.7 | 2.21 | A | Raman and infrared | 9.4 | Cu 37%, Cl 27%, Zn 20% |
| 19 | 80.8 | 2.42 | A | Raman and infrared | 5.4 | Cu 65%, Cl 17% |
| 20 | 82.8 | 2.48 | A | Raman and infrared | 12.6 | Cu 35%, Zn 24%, Cl 24% |
| 21 | 87.8 | 2.63 | A | Raman and infrared | 18.7 | Cu 30%, Cl 28%, Zn 22% |
| 22 | 90.5 | 2.71 | A | Raman and infrared | 25.8 | Cl 33%, Zn 24%, Cu 21% |
| 23 | 93.5 | 2.80 | A | Raman and infrared | 19.5 | Cl 36%, Zn 31%, Cu 25% |
| 24 | 95.1 | 2.85 | A | Raman and infrared | 6.3 | Ni 39%, Zn 27%, Cl 26% |
| 25 | 96.7 | 2.90 | A | Raman and infrared | 25.6 | Cl 47%, Zn 21% |
| 26 | 98.3 | 2.95 | A | Raman and infrared | 6.0 | Ni 41%, Cl 31%, Mn 22% |
| 27 | 100.7 | 3.02 | A | Raman and infrared | 25.2 | Cl 45%, Zn 32% |
| 28 | 101.9 | 3.06 | A | Raman and infrared | 13.4 | Cl 47%, Cu 26%, Zn 22% |
| 29 | 103.2 | 3.09 | A | Raman and infrared | 9.4 | Ni 38%, Cl 31%, Cu 21% |
| 30 | 105.8 | 3.17 | A | Raman and infrared | 21.3 | Cl 29%, Zn 29%, Mn 26% |
| 31 | 108.5 | 3.25 | A | Raman and infrared | 5.9 | Cu 58%, Cl 26% |
| 32 | 109.5 | 3.28 | A | Raman and infrared | 15.1 | Zn 47%, Cl 25%, Mn 15% |
| 33 | 111.6 | 3.35 | A | Raman and infrared | 18.5 | Cl 46%, Cu 32%; stretches Cu–Cl |
| 34 | 114.7 | 3.44 | A | Raman and infrared | 21.5 | Cl 33%, Zn 28%, Cu 17% |
| 35 | 115.4 | 3.46 | A | Raman and infrared | 14.8 | Cl 33%, Cu 30%, Zn 21% |
| 36 | 119.4 | 3.58 | A | Raman and infrared | 21.2 | Cl 50%, Zn 20%, Cu 15% |
| 37 | 121.4 | 3.64 | A | Raman and infrared | 9.7 | Cl 89%; stretches Cu–Cl |
| 38 | 122.4 | 3.67 | A | Raman and infrared | 18.1 | Cl 50%, Zn 23%, Cu 19% |
| 39 | 124.5 | 3.73 | A | Raman and infrared | 24.6 | Cl 43%, Zn 32%, Mn 16% |
| 40 | 125.3 | 3.76 | A | Raman and infrared | 20.7 | Cl 37%, Zn 37% |
| 41 | 126.9 | 3.81 | A | Raman and infrared | 15.8 | Cl 48%, Zn 38% |
| 42 | 127.5 | 3.82 | A | Raman and infrared | 22.7 | Cl 51%, Zn 31% |
| 43 | 129.1 | 3.87 | A | Raman and infrared | 20.7 | Cl 50%, Zn 24%, Mn 22% |
| 44 | 129.6 | 3.89 | A | Raman and infrared | 21.6 | Cl 56%, Zn 35% |
| 45 | 131.0 | 3.93 | A | Raman and infrared | 20.6 | Cl 68%, Zn 26% |
| 46 | 132.0 | 3.96 | A | Raman and infrared | 21.6 | Cl 73% |
| 47 | 134.2 | 4.02 | A | Raman and infrared | 23.3 | Cl 65%, Ni 17% |
| 48 | 135.5 | 4.06 | A | Raman and infrared | 11.0 | Cl 56%, Mn 38% |
| 49 | 138.1 | 4.14 | A | Raman and infrared | 25.1 | Cl 74% |
| 50 | 138.5 | 4.15 | A | Raman and infrared | 23.9 | Cl 76% |
| 51 | 139.9 | 4.19 | A | Raman and infrared | 30.6 | Cl 71% |
| 52 | 140.5 | 4.21 | A | Raman and infrared | 33.6 | Cl 69% |
| 53 | 141.4 | 4.24 | A | Raman and infrared | 20.5 | Cl 59%, Ni 19% |
| 54 | 143.7 | 4.31 | A | Raman and infrared | 27.8 | Cl 77% |
| 55 | 143.8 | 4.31 | A | Raman and infrared | 34.1 | Cl 73% |
| 56 | 144.6 | 4.33 | A | Raman and infrared | 23.1 | Cl 83% |
| 57 | 145.3 | 4.35 | A | Raman and infrared | 31.4 | Cl 80% |
| 58 | 147.4 | 4.42 | A | Raman and infrared | 13.0 | Cl 83% |
| 59 | 149.0 | 4.47 | A | Raman and infrared | 19.4 | Cl 70%, Ni 19% |
| 60 | 150.9 | 4.52 | A | Raman and infrared | 25.6 | Cl 77% |
| 61 | 151.3 | 4.54 | A | Raman and infrared | 23.2 | Cl 82% |
| 62 | 154.0 | 4.62 | A | Raman and infrared | 30.7 | Cl 85% |
| 63 | 154.3 | 4.62 | A | Raman and infrared | 21.4 | Cl 71%, Ni 16% |
| 64 | 156.3 | 4.69 | A | Raman and infrared | 24.6 | Cl 71%, Mn 17% |
| 65 | 156.7 | 4.70 | A | Raman and infrared | 20.4 | Cl 84% |
| 66 | 157.8 | 4.73 | A | Raman and infrared | 33.8 | Cl 72%, Mn 16% |
| 67 | 159.2 | 4.77 | A | Raman and infrared | 28.9 | Cl 84% |
| 68 | 160.7 | 4.82 | A | Raman and infrared | 26.6 | Cl 85% |
| 69 | 162.8 | 4.88 | A | Raman and infrared | 23.1 | Cl 66%, Ni 17% |
| 70 | 162.9 | 4.88 | A | Raman and infrared | 27.3 | Cl 70%, Cu 16% |
| 71 | 163.7 | 4.91 | A | Raman and infrared | 15.1 | Cl 87% |
| 72 | 166.0 | 4.98 | A | Raman and infrared | 29.4 | Cl 76% |
| 73 | 166.7 | 5.00 | A | Raman and infrared | 18.1 | Cl 74%, Cu 17% |
| 74 | 169.3 | 5.07 | A | Raman and infrared | 18.3 | Cl 83% |
| 75 | 172.1 | 5.16 | A | Raman and infrared | 28.0 | Cl 88% |
| 76 | 172.8 | 5.18 | A | Raman and infrared | 29.7 | Cl 87% |
| 77 | 174.1 | 5.22 | A | Raman and infrared | 17.1 | Cl 89% |
| 78 | 174.3 | 5.22 | A | Raman and infrared | 25.2 | Cl 83% |
| 79 | 174.9 | 5.24 | A | Raman and infrared | 24.4 | Cl 82% |
| 80 | 175.6 | 5.26 | A | Raman and infrared | 21.7 | Cl 87% |
| 81 | 177.1 | 5.31 | A | Raman and infrared | 27.8 | Cl 89% |
| 82 | 178.4 | 5.35 | A | Raman and infrared | 21.8 | Cl 89% |
| 83 | 179.2 | 5.37 | A | Raman and infrared | 26.8 | Cl 86% |
| 84 | 179.7 | 5.39 | A | Raman and infrared | 26.2 | Cl 84% |
| 85 | 180.6 | 5.42 | A | Raman and infrared | 29.5 | Cl 86% |
| 86 | 183.0 | 5.49 | A | Raman and infrared | 24.6 | Cl 83% |
| 87 | 184.7 | 5.54 | A | Raman and infrared | 25.4 | Cl 89% |
| 88 | 185.6 | 5.56 | A | Raman and infrared | 27.9 | Cl 84% |
| 89 | 186.8 | 5.60 | A | Raman and infrared | 19.9 | Cl 89% |
| 90 | 189.1 | 5.67 | A | Raman and infrared | 30.5 | Cl 85% |
| 91 | 189.7 | 5.69 | A | Raman and infrared | 26.5 | Cl 81% |
| 92 | 192.9 | 5.78 | A | Raman and infrared | 36.6 | Cl 76% |
| 93 | 193.4 | 5.80 | A | Raman and infrared | 35.5 | Cl 69% |
| 94 | 195.6 | 5.87 | A | Raman and infrared | 33.3 | Cl 81% |
| 95 | 198.5 | 5.95 | A | Raman and infrared | 24.6 | Cl 69% |
| 96 | 199.0 | 5.97 | A | Raman and infrared | 22.9 | Cl 67%, Ni 16% |
| 97 | 200.3 | 6.00 | A | Raman and infrared | 28.4 | Cl 79% |
| 98 | 203.6 | 6.10 | A | Raman and infrared | 18.4 | Cl 73%, Mn 19% |
| 99 | 208.0 | 6.24 | A | Raman and infrared | 26.6 | Cl 80% |
| 100 | 209.4 | 6.28 | A | Raman and infrared | 24.5 | Cl 65%, Zn 20% |
| 101 | 212.3 | 6.36 | A | Raman and infrared | 31.8 | Cl 80% |
| 102 | 213.0 | 6.38 | A | Raman and infrared | 31.2 | Cl 78% |
| 103 | 214.1 | 6.42 | A | Raman and infrared | 28.3 | Cl 84% |
| 104 | 217.9 | 6.53 | A | Raman and infrared | 28.9 | Cl 78% |
| 105 | 219.7 | 6.59 | A | Raman and infrared | 26.3 | Cl 81% |
| 106 | 221.1 | 6.63 | A | Raman and infrared | 30.3 | Cl 80% |
| 107 | 223.0 | 6.68 | A | Raman and infrared | 26.8 | Cl 82%; stretches Ni–Cl |
| 108 | 226.4 | 6.79 | A | Raman and infrared | 32.4 | Cl 84% |
| 109 | 227.3 | 6.81 | A | Raman and infrared | 18.9 | Cl 84% |
| 110 | 229.9 | 6.89 | A | Raman and infrared | 14.8 | Cl 83%; stretches Ni–Cl |
| 111 | 230.5 | 6.91 | A | Raman and infrared | 25.0 | Cl 75%, Mn 15% |
| 112 | 232.3 | 6.96 | A | Raman and infrared | 23.1 | Cl 81% |
| 113 | 235.2 | 7.05 | A | Raman and infrared | 15.1 | Cl 76% |
| 114 | 236.0 | 7.07 | A | Raman and infrared | 17.5 | Cl 84% |
| 115 | 238.8 | 7.16 | A | Raman and infrared | 12.4 | Cl 96% |
| 116 | 239.8 | 7.19 | A | Raman and infrared | 19.4 | Cl 88% |
| 117 | 242.0 | 7.26 | A | Raman and infrared | 17.3 | Cl 94% |
| 118 | 243.4 | 7.30 | A | Raman and infrared | 27.7 | Cl 82% |
| 119 | 243.6 | 7.30 | A | Raman and infrared | 25.7 | Cl 90% |
| 120 | 244.1 | 7.32 | A | Raman and infrared | 13.4 | Cl 90% |
| 121 | 244.6 | 7.33 | A | Raman and infrared | 23.1 | Cl 89% |
| 122 | 245.5 | 7.36 | A | Raman and infrared | 22.6 | Cl 92% |
| 123 | 246.8 | 7.40 | A | Raman and infrared | 19.0 | Cl 86% |
| 124 | 247.8 | 7.43 | A | Raman and infrared | 19.8 | Cl 83% |
| 125 | 248.4 | 7.45 | A | Raman and infrared | 27.8 | Cl 83% |
| 126 | 248.6 | 7.45 | A | Raman and infrared | 18.6 | Cl 77% |
| 127 | 250.1 | 7.50 | A | Raman and infrared | 17.5 | Cl 85% |
| 128 | 250.3 | 7.51 | A | Raman and infrared | 13.7 | Cl 76% |
| 129 | 252.7 | 7.57 | A | Raman and infrared | 17.4 | Cl 81% |
| 130 | 254.2 | 7.62 | A | Raman and infrared | 28.2 | Cl 81% |
| 131 | 254.7 | 7.64 | A | Raman and infrared | 12.9 | Cl 89% |
| 132 | 255.2 | 7.65 | A | Raman and infrared | 21.4 | Cl 85% |
| 133 | 255.7 | 7.67 | A | Raman and infrared | 23.2 | Cl 80% |
| 134 | 256.3 | 7.68 | A | Raman and infrared | 16.9 | Cl 86% |
| 135 | 257.0 | 7.70 | A | Raman and infrared | 28.5 | Cl 78% |
| 136 | 257.6 | 7.72 | A | Raman and infrared | 17.0 | Cl 96% |
| 137 | 257.7 | 7.72 | A | Raman and infrared | 27.7 | Cl 75% |
| 138 | 260.2 | 7.80 | A | Raman and infrared | 27.9 | Cl 73% |
| 139 | 261.6 | 7.84 | A | Raman and infrared | 19.0 | Cl 74% |
| 140 | 263.0 | 7.89 | A | Raman and infrared | 23.5 | Cl 67%, Ni 16%; stretches Ni–Cl |
| 141 | 264.6 | 7.93 | A | Raman and infrared | 21.6 | Cl 79% |
| 142 | 265.9 | 7.97 | A | Raman and infrared | 16.0 | Cl 83% |
| 143 | 266.3 | 7.98 | A | Raman and infrared | 28.2 | Cl 68%, Ni 17% |
| 144 | 267.3 | 8.01 | A | Raman and infrared | 21.1 | Cl 76%, Ni 15% |
| 145 | 269.0 | 8.06 | A | Raman and infrared | 24.8 | Cl 59%, Mn 25% |
| 146 | 269.5 | 8.08 | A | Raman and infrared | 20.6 | Cl 69% |
| 147 | 271.3 | 8.13 | A | Raman and infrared | 12.3 | Cl 79% |
| 148 | 273.8 | 8.21 | A | Raman and infrared | 28.7 | Cl 66% |
| 149 | 275.7 | 8.26 | A | Raman and infrared | 26.2 | Cl 60%, Mn 19% |
| 150 | 277.9 | 8.33 | A | Raman and infrared | 21.8 | Cl 67%; stretches Cu–Cl |
| 151 | 279.3 | 8.37 | A | Raman and infrared | 15.2 | Cl 65%, Cu 23%; stretches Cu–Cl |
| 152 | 281.2 | 8.43 | A | Raman and infrared | 17.7 | Cl 68%, Cu 19%; stretches Cu–Cl |
| 153 | 285.8 | 8.57 | A | Raman and infrared | 23.6 | Cl 54%, Cu 20%; stretches Cu–Cl |
| 154 | 291.2 | 8.73 | A | Raman and infrared | 8.6 | Cl 66%, Cu 24%; stretches Cu–Cl |
| 155 | 294.8 | 8.84 | A | Raman and infrared | 10.3 | Cl 67%, Cu 20%; stretches Cu–Cl |
| 156 | 296.0 | 8.87 | A | Raman and infrared | 10.9 | Cl 54%, Cu 42%; stretches Cu–Cl |
| 157 | 300.9 | 9.02 | A | Raman and infrared | 11.5 | Cl 53%, Cu 38%; stretches Cu–Cl |
| 158 | 302.7 | 9.08 | A | Raman and infrared | 9.4 | Cl 60%, Cu 35%; stretches Cu–Cl |
| 159 | 304.8 | 9.14 | A | Raman and infrared | 8.0 | Cl 62%, Cu 36%; stretches Cu–Cl |

The eigenvectors of the lowest and highest modes follow, weighted by mass and of unit length, with one partner of any degenerate set:

| Atom | 36 cm⁻¹ (A) | 36 cm⁻¹ (A) | 43 cm⁻¹ (A) | 303 cm⁻¹ (A) | 305 cm⁻¹ (A) |
| --- | --- | --- | --- | --- | --- |
| Cl1 | -0.159 -0.004 0.002 | 0.044 -0.004 -0.003 | 0.017 -0.109 0.137 | 0.004 0.016 0.000 | -0.001 -0.028 -0.008 |
| Cl2 | 0.116 0.001 -0.002 | -0.107 0.002 -0.006 | -0.015 0.052 -0.088 | 0.002 -0.019 0.002 | 0.005 -0.002 0.000 |
| Cl3 | -0.134 -0.006 0.018 | 0.092 0.007 0.002 | 0.008 -0.119 0.127 | 0.003 0.056 0.011 | 0.006 -0.020 0.008 |
| Cl4 | -0.161 0.001 0.000 | -0.014 0.003 0.001 | 0.014 -0.087 0.118 | 0.003 -0.004 0.000 | -0.002 -0.012 -0.001 |
| Cl5 | -0.158 -0.013 -0.005 | 0.052 0.008 0.004 | 0.020 -0.119 0.124 | -0.005 0.024 -0.018 | -0.001 -0.028 -0.013 |
| Cl6 | 0.075 0.001 0.002 | -0.143 -0.006 -0.010 | -0.014 0.019 -0.042 | -0.006 -0.009 0.010 | 0.004 -0.010 -0.003 |
| Cl7 | -0.032 -0.011 0.025 | 0.164 0.003 -0.005 | -0.004 -0.086 0.036 | -0.096 -0.032 -0.264 | 0.029 0.068 0.026 |
| Cl8 | -0.026 -0.001 0.003 | -0.167 -0.018 0.014 | 0.004 -0.024 0.004 | 0.002 -0.001 0.033 | -0.006 0.003 -0.008 |
| Cl9 | -0.018 -0.001 0.001 | -0.168 -0.013 0.015 | -0.005 0.023 -0.003 | -0.001 0.002 0.037 | 0.007 -0.014 0.030 |
| Cl10 | -0.087 -0.015 0.031 | 0.141 -0.003 -0.001 | 0.002 -0.116 0.095 | -0.022 0.041 -0.057 | 0.041 0.055 0.117 |
| Cl11 | 0.022 0.007 0.006 | -0.168 -0.016 0.002 | -0.004 -0.007 -0.011 | -0.007 -0.002 0.022 | -0.003 -0.008 -0.010 |
| Cl12 | -0.071 0.003 0.008 | -0.154 -0.010 0.012 | 0.009 -0.049 0.010 | 0.001 -0.012 0.043 | -0.003 0.015 0.004 |
| Cl13 | -0.112 -0.004 0.000 | -0.118 -0.010 -0.002 | 0.011 -0.019 0.037 | -0.005 -0.004 0.006 | -0.003 0.008 0.012 |
| Cl14 | -0.149 -0.005 -0.002 | -0.066 0.009 -0.011 | 0.018 -0.113 0.053 | 0.007 -0.018 -0.012 | 0.011 -0.016 0.047 |
| Cl15 | -0.142 -0.005 -0.004 | -0.076 -0.004 -0.013 | 0.013 -0.049 0.076 | 0.001 -0.008 0.001 | -0.004 0.005 0.005 |
| Cl16 | -0.065 -0.008 -0.001 | -0.157 -0.015 0.012 | 0.001 0.007 0.011 | -0.004 0.002 0.016 | 0.002 0.003 0.027 |
| Cl17 | -0.119 -0.004 0.004 | -0.113 -0.001 0.002 | 0.015 -0.085 0.026 | 0.003 -0.022 0.037 | -0.005 0.005 0.045 |
| Cl18 | -0.164 -0.013 -0.012 | -0.005 -0.002 -0.006 | 0.021 -0.122 0.089 | -0.009 0.008 -0.030 | 0.005 -0.036 0.014 |
| Cl19 | 0.155 0.017 0.005 | -0.043 -0.014 0.000 | -0.019 0.125 -0.101 | -0.006 -0.007 -0.022 | -0.006 0.041 -0.005 |
| Cl20 | -0.130 -0.024 0.005 | 0.101 0.005 -0.003 | 0.011 -0.095 0.129 | -0.004 0.039 0.004 | -0.006 -0.005 -0.016 |
| Cl21 | 0.124 0.011 0.003 | -0.099 -0.005 -0.015 | -0.022 0.120 -0.060 | 0.001 -0.027 -0.006 | -0.011 0.016 -0.033 |
| Cl22 | 0.166 0.025 -0.002 | 0.012 -0.008 0.009 | -0.015 0.111 -0.128 | -0.015 0.049 -0.017 | -0.002 0.039 0.013 |
| Cl23 | 0.150 -0.001 -0.007 | -0.053 -0.001 0.011 | -0.013 0.092 -0.126 | 0.002 -0.015 -0.002 | 0.002 0.029 0.006 |
| Cl24 | -0.079 -0.027 0.020 | 0.146 0.015 0.008 | 0.011 -0.045 0.112 | -0.002 0.028 0.009 | -0.033 0.101 -0.017 |
| Cl25 | 0.029 -0.004 -0.003 | -0.168 -0.005 0.009 | -0.012 0.050 -0.009 | 0.002 -0.019 0.058 | 0.004 -0.023 0.004 |
| Cl26 | 0.030 -0.004 -0.003 | 0.164 0.019 -0.003 | 0.003 0.048 0.016 | 0.016 -0.118 -0.065 | 0.188 -0.120 0.346 |
| Cl27 | 0.020 0.003 0.007 | 0.165 0.008 -0.010 | -0.005 -0.045 -0.015 | -0.086 -0.063 -0.218 | -0.198 0.185 -0.348 |
| Cl28 | 0.084 0.004 0.001 | -0.140 0.000 -0.008 | -0.018 0.090 -0.028 | 0.005 -0.031 0.039 | 0.002 -0.005 -0.042 |
| Cl29 | -0.021 -0.018 0.014 | 0.166 0.017 0.004 | 0.006 0.009 0.065 | 0.067 -0.140 0.061 | -0.038 0.068 0.023 |
| Cl30 | 0.091 0.007 -0.014 | 0.140 0.014 -0.002 | -0.002 0.087 -0.041 | -0.182 0.111 -0.361 | 0.049 -0.125 0.057 |
| Cl31 | 0.125 0.026 -0.014 | 0.108 0.002 -0.002 | -0.009 0.039 -0.099 | 0.024 -0.022 0.089 | 0.068 -0.176 0.020 |
| Cl32 | 0.158 0.012 -0.025 | 0.055 -0.002 0.008 | -0.009 0.119 -0.120 | 0.031 0.085 0.073 | -0.045 0.005 -0.098 |
| Cl33 | 0.156 0.026 -0.017 | 0.060 -0.001 0.005 | -0.010 0.087 -0.129 | -0.028 0.100 0.000 | 0.024 -0.031 0.013 |
| Cl34 | 0.083 0.012 -0.006 | 0.144 0.008 -0.008 | -0.010 0.002 -0.068 | 0.163 -0.145 0.257 | -0.077 -0.011 -0.206 |
| Cl35 | 0.132 0.011 -0.027 | 0.102 0.007 0.005 | -0.002 0.112 -0.081 | -0.079 0.084 -0.207 | -0.093 -0.082 -0.241 |
| Cl36 | 0.165 0.003 -0.018 | 0.004 -0.007 0.012 | -0.013 0.117 -0.135 | 0.009 0.035 0.023 | 0.002 0.049 0.004 |
| Mn1 | 0.106 0.005 0.004 | -0.186 0.000 -0.019 | -0.019 0.065 -0.035 | 0.006 0.035 -0.023 | -0.006 0.021 0.027 |
| Mn2 | 0.038 0.004 0.000 | -0.215 -0.014 0.006 | -0.009 0.028 -0.005 | 0.007 0.007 -0.050 | 0.004 0.032 0.017 |
| Mn3 | -0.093 -0.005 0.006 | -0.197 -0.019 0.017 | 0.006 -0.029 0.008 | 0.001 0.000 -0.045 | -0.005 -0.022 -0.036 |
| Mn4 | -0.153 -0.007 0.001 | -0.152 -0.004 -0.005 | 0.016 -0.063 0.032 | 0.007 0.024 -0.016 | 0.004 -0.021 -0.042 |
| Ni1 | -0.209 -0.012 0.000 | 0.062 0.003 0.000 | 0.025 -0.149 0.165 | 0.001 -0.041 0.009 | -0.004 0.046 0.009 |
| Ni2 | -0.030 -0.001 0.003 | -0.223 -0.019 0.015 | -0.001 0.000 0.001 | -0.001 -0.007 -0.062 | 0.003 0.008 -0.011 |
| Ni3 | 0.210 0.025 -0.026 | 0.077 -0.004 0.012 | -0.010 0.138 -0.164 | 0.018 -0.165 -0.039 | 0.004 -0.025 0.021 |
| Ni4 | 0.217 0.019 -0.015 | 0.004 -0.010 0.015 | -0.022 0.153 -0.175 | -0.003 -0.034 0.003 | 0.008 -0.068 -0.005 |
| Cu1 | -0.068 -0.021 0.032 | 0.238 0.020 -0.012 | -0.002 -0.058 0.077 | 0.038 0.015 0.106 | -0.011 -0.301 -0.183 |
| Cu2 | 0.040 -0.004 0.007 | 0.236 0.020 -0.013 | 0.000 0.006 -0.007 | 0.034 0.322 0.294 | 0.011 -0.079 -0.014 |
| Cu3 | 0.125 0.018 -0.022 | 0.204 0.017 -0.010 | 0.004 0.060 -0.073 | 0.060 0.154 0.229 | 0.027 0.327 0.257 |
| Cu4 | 0.196 0.028 -0.036 | 0.147 0.010 -0.004 | 0.005 0.116 -0.146 | -0.008 -0.231 -0.107 | 0.026 0.165 0.157 |
| Zn1 | -0.197 -0.014 0.006 | 0.158 0.006 0.003 | 0.014 -0.172 0.213 | 0.006 -0.052 0.001 | -0.002 0.020 0.007 |
| Zn2 | -0.222 -0.004 -0.014 | -0.093 0.004 -0.018 | 0.031 -0.120 0.091 | -0.002 0.023 0.006 | 0.002 0.010 -0.022 |
| Zn3 | -0.238 -0.005 -0.016 | -0.024 0.007 -0.010 | 0.027 -0.158 0.158 | -0.002 0.001 0.012 | 0.000 0.031 -0.005 |
| Zn4 | 0.224 0.010 0.005 | -0.081 -0.013 0.015 | -0.028 0.171 -0.182 | 0.000 0.012 0.011 | 0.001 -0.041 -0.001 |
| Zn5 | 0.190 0.006 0.010 | -0.145 0.002 -0.024 | -0.034 0.125 -0.103 | -0.002 0.032 0.001 | -0.001 -0.016 0.013 |
| Zn6 | -0.172 -0.042 0.058 | 0.208 0.003 0.016 | 0.006 -0.118 0.150 | 0.000 -0.072 -0.008 | 0.003 -0.044 -0.021 |

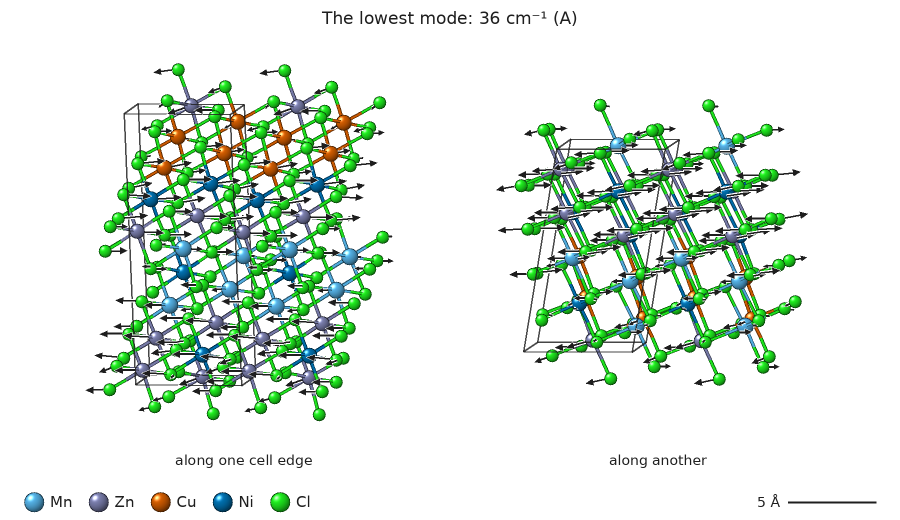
The lowest mode of ordering S469 (P1), at 36 cm⁻¹ (A). Its kinetic energy and motion: Cl 49%, Zn 27%. The arrows give the atoms' displacements, much enlarged and seen along two edges of the cell. Those under 15% of the largest are left out.

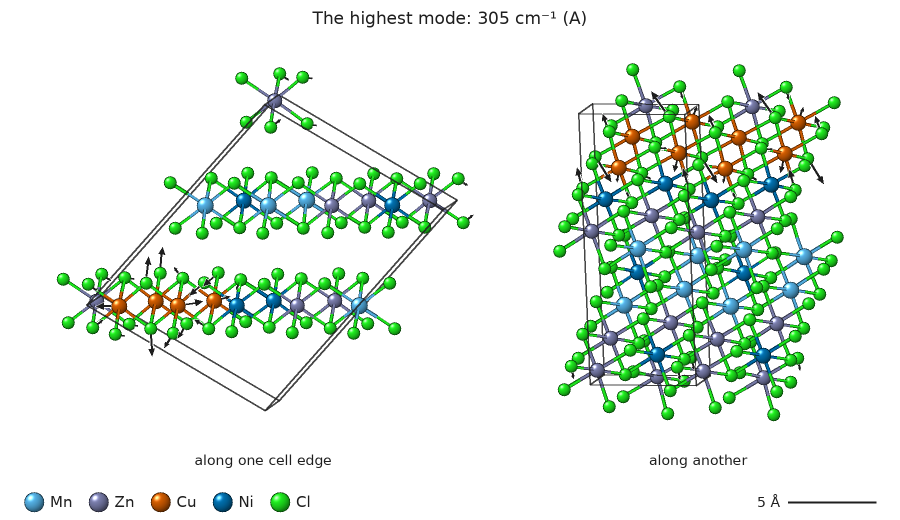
The highest mode of ordering S469 (P1), at 305 cm⁻¹ (A). Its kinetic energy and motion: Cl 62%, Cu 36%; stretches Cu–Cl. The arrows give the atoms' displacements, much enlarged and seen along two edges of the cell. Those under 15% of the largest are left out.

#### Convergence and error bars

To test the settings, a mode was frozen in, by 0.03 Å for the atom that moves most, in both senses. The table has its normal coordinate Q in Å √amu, and the returned forces projected on it, in eV/(Å √amu). The frequency is 521.47 times the root of (F₋ − F₊)/2Q.

| Mode | k-mesh | Cutoff (eV) | Q | F₊ | F₋ | cm⁻¹ |
| --- | --- | --- | --- | --- | --- | --- |
| 36 cm⁻¹ (A) | 5×3×2 | 500 | 1.01772 | -0.004812 | 0.004775 | 35.79 |
| 36 cm⁻¹ (A) | 7×4×3 | 500 | 1.01772 | -0.004812 | 0.004775 | 35.79 |
| 36 cm⁻¹ (A) | 5×3×2 | 650 | 1.01772 | -0.004830 | 0.004771 | 35.82 |
| 305 cm⁻¹ (A) | 5×3×2 | 500 | 0.40543 | -0.143060 | 0.134546 | 305.12 |
| 305 cm⁻¹ (A) | 7×4×3 | 500 | 0.40543 | -0.143061 | 0.134545 | 305.12 |
| 305 cm⁻¹ (A) | 5×3×2 | 650 | 0.40543 | -0.143014 | 0.134551 | 305.10 |

So the mode at 36 cm⁻¹ (A) moves by 0.00 for the finer mesh, 0.03 for the higher cutoff, 0.02 for freezing the mode in place of single atoms and 0.14 for the noise in the force constants, which add in quadrature to ±0.2 cm⁻¹.

So the mode at 305 cm⁻¹ (A) moves by 0.00 for the finer mesh, 0.02 for the higher cutoff, 0.35 for freezing the mode in place of single atoms and 0.03 for the noise in the force constants, which add in quadrature to ±0.4 cm⁻¹.

The error bars are numerical, and rounded up. They leave out the functional's own error, which is usually the larger, and all effects of temperature.

#### Against the learned potential

The search for structures calculated the same modes in its learned interatomic potential, which is neither PET-MAD nor PET-OMat, and returned the frequencies in the last column.

| Place | DFT (cm⁻¹) | Potential (cm⁻¹) |
| --- | --- | --- |
| 1 | 36 | 35 |
| 2 | 36 | 35 |
| 3 | 43 | 42 |
| 4 | 44 | 44 |
| 5 | 50 | 49 |
| 6 | 50 | 49 |
| 7 | 53 | 53 |
| 8 | 57 | 56 |
| 9 | 57 | 56 |
| 10 | 58 | 57 |
| 11 | 61 | 60 |
| 12 | 62 | 61 |
| 13 | 64 | 62 |
| 14 | 68 | 65 |
| 15 | 69 | 67 |
| 16 | 71 | 70 |
| 17 | 73 | 72 |
| 18 | 74 | 74 |
| 19 | 81 | 83 |
| 20 | 83 | 84 |
| 21 | 88 | 89 |
| 22 | 91 | 92 |
| 23 | 93 | 94 |
| 24 | 95 | 96 |
| 25 | 97 | 97 |
| 26 | 98 | 99 |
| 27 | 101 | 101 |
| 28 | 102 | 105 |
| 29 | 103 | 106 |
| 30 | 106 | 106 |
| 31 | 108 | 110 |
| 32 | 110 | 112 |
| 33 | 112 | 115 |
| 34 | 115 | 116 |
| 35 | 115 | 117 |
| 36 | 119 | 121 |
| 37 | 121 | 122 |
| 38 | 122 | 124 |
| 39 | 124 | 125 |
| 40 | 125 | 126 |
| 41 | 127 | 128 |
| 42 | 128 | 129 |
| 43 | 129 | 130 |
| 44 | 130 | 131 |
| 45 | 131 | 132 |
| 46 | 132 | 133 |
| 47 | 134 | 135 |
| 48 | 136 | 136 |
| 49 | 138 | 139 |
| 50 | 138 | 140 |
| 51 | 140 | 142 |
| 52 | 140 | 142 |
| 53 | 141 | 143 |
| 54 | 144 | 145 |
| 55 | 144 | 146 |
| 56 | 145 | 146 |
| 57 | 145 | 148 |
| 58 | 147 | 149 |
| 59 | 149 | 152 |
| 60 | 151 | 153 |
| 61 | 151 | 153 |
| 62 | 154 | 156 |
| 63 | 154 | 157 |
| 64 | 156 | 158 |
| 65 | 157 | 159 |
| 66 | 158 | 161 |
| 67 | 159 | 161 |
| 68 | 161 | 163 |
| 69 | 163 | 164 |
| 70 | 163 | 165 |
| 71 | 164 | 167 |
| 72 | 166 | 168 |
| 73 | 167 | 169 |
| 74 | 169 | 173 |
| 75 | 172 | 173 |
| 76 | 173 | 174 |
| 77 | 174 | 176 |
| 78 | 174 | 176 |
| 79 | 175 | 177 |
| 80 | 176 | 178 |
| 81 | 177 | 179 |
| 82 | 178 | 180 |
| 83 | 179 | 181 |
| 84 | 180 | 181 |
| 85 | 181 | 183 |
| 86 | 183 | 185 |
| 87 | 185 | 186 |
| 88 | 186 | 187 |
| 89 | 187 | 188 |
| 90 | 189 | 192 |
| 91 | 190 | 193 |
| 92 | 193 | 197 |
| 93 | 193 | 197 |
| 94 | 196 | 197 |
| 95 | 199 | 201 |
| 96 | 199 | 202 |
| 97 | 200 | 203 |
| 98 | 204 | 205 |
| 99 | 208 | 210 |
| 100 | 209 | 211 |
| 101 | 212 | 215 |
| 102 | 213 | 215 |
| 103 | 214 | 216 |
| 104 | 218 | 221 |
| 105 | 220 | 222 |
| 106 | 221 | 223 |
| 107 | 223 | 225 |
| 108 | 226 | 229 |
| 109 | 227 | 230 |
| 110 | 230 | 232 |
| 111 | 230 | 233 |
| 112 | 232 | 235 |
| 113 | 235 | 238 |
| 114 | 236 | 238 |
| 115 | 239 | 241 |
| 116 | 240 | 243 |
| 117 | 242 | 245 |
| 118 | 243 | 246 |
| 119 | 244 | 246 |
| 120 | 244 | 247 |
| 121 | 245 | 247 |
| 122 | 245 | 248 |
| 123 | 247 | 249 |
| 124 | 248 | 250 |
| 125 | 248 | 251 |
| 126 | 249 | 252 |
| 127 | 250 | 253 |
| 128 | 250 | 254 |
| 129 | 253 | 256 |
| 130 | 254 | 257 |
| 131 | 255 | 257 |
| 132 | 255 | 258 |
| 133 | 256 | 259 |
| 134 | 256 | 259 |
| 135 | 257 | 260 |
| 136 | 258 | 260 |
| 137 | 258 | 261 |
| 138 | 260 | 264 |
| 139 | 262 | 266 |
| 140 | 263 | 268 |
| 141 | 265 | 268 |
| 142 | 266 | 269 |
| 143 | 266 | 271 |
| 144 | 267 | 272 |
| 145 | 269 | 273 |
| 146 | 270 | 274 |
| 147 | 271 | 276 |
| 148 | 274 | 278 |
| 149 | 276 | 280 |
| 150 | 278 | 282 |
| 151 | 279 | 285 |
| 152 | 281 | 286 |
| 153 | 286 | 292 |
| 154 | 291 | 297 |
| 155 | 295 | 301 |
| 156 | 296 | 304 |
| 157 | 301 | 310 |
| 158 | 303 | 312 |
| 159 | 305 | 313 |

Paired in order of frequency, the learned potential's 159 optical modes differ from DFT's by 3 cm⁻¹ in root mean square, and by 9 at most. Above 100 cm⁻¹ the potential is 1.2% higher at the median. Its lowest is 35 cm⁻¹ and its highest 313. Each method is on its own relaxed cell.

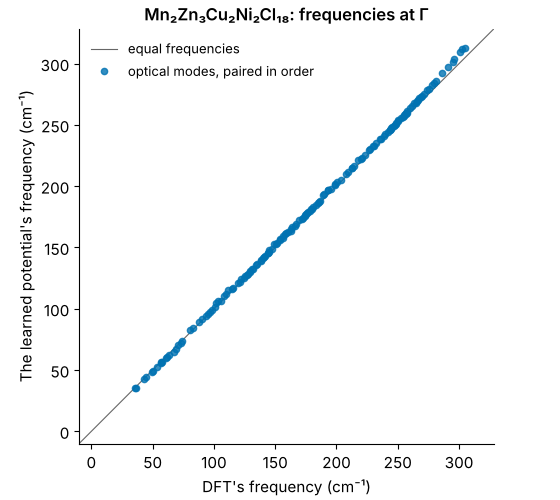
The optical frequencies at Γ of ordering S469 (P1), in the learned potential against DFT, paired in order of frequency and not by symmetry. An imaginary frequency is drawn as negative.

### Ordering S1056 (P1)

#### The relaxed cell

A calculation with spin can converge on a state that isn't the lowest. With a U, here 3.21 eV on Cu, 2.66 eV on Mn and 4.2 eV on Ni, several fillings of a partly filled shell can each be self-consistent too. So a single point in r²SCAN+rVV10+U came before the relaxation, on a coarse k-mesh and with scf.lower_state_search set to standard. At that setting our DFT code can try other magnetic orders of the same cell and keep a lower one. It doesn't always try any, and no setting proves that a state is the lowest.

That run ended at an energy of -124500.2107 eV, with a net moment of -8.00 μB in its cell. It left the order that it started from, going from parallel moments on 4 Mn, 4 Ni and 4 Cu to opposed moments (4 Ni and 4 Cu up, 4 Mn down). The relaxed cell has a net moment of -8.00 μB, with opposed moments (4 Ni and 4 Cu up, 4 Mn down). The table has each atom that was given a starting moment or ended either run with at least 0.3 μB. These moments needn't add up to the cell's.

| Atom | Start (μB) | After the single point (μB) | Relaxed (μB) |
|---|---:|---:|---:|
| Mn1 | 4.38 | -4.45 | -4.47 |
| Mn2 | 4.38 | -4.45 | -4.47 |
| Mn3 | 4.38 | -4.46 | -4.48 |
| Mn4 | 4.38 | -4.45 | -4.48 |
| Ni1 | 1.60 | 1.71 | 1.72 |
| Ni2 | 1.60 | 1.72 | 1.73 |
| Ni3 | 1.60 | 1.71 | 1.72 |
| Ni4 | 1.60 | 1.72 | 1.73 |
| Cu1 | 0.55 | 0.60 | 0.61 |
| Cu2 | 0.55 | 0.60 | 0.61 |
| Cu3 | 0.55 | 0.60 | 0.60 |
| Cu4 | 0.55 | 0.60 | 0.60 |

Frequencies are curvatures of the energy at its minimum, and a low one moves a lot with a small error in the structure. So the cell and the atoms were relaxed again with the settings that give the forces: r²SCAN+rVV10 with a Hubbard U of 3.21 eV on Cu, 2.66 eV on Mn and 4.2 eV on Ni in our DFT code, with projector-augmented waves up to 500 eV and a mesh of 4×3×3 k-points through Γ. All the runs here are without spin–orbit coupling. Our DFT code's steps follow, between which the energy can also shift slightly as the basis follows the cell. The aim was forces under 0.004 eV/Å and stresses under 0.01 GPa.

| Step | Energy above the lowest (meV/atom) | Largest force component (eV/Å) | Pressure (GPa) |
| --- | --- | --- | --- |
| 1 | 1.367 | 0.2437 | 0.855 |
| 2 | 0.294 | 0.0866 | 0.164 |
| 3 | 0.134 | 0.0430 | -0.012 |
| 4 | 0.079 | 0.0122 | -0.007 |
| 5 | 0.076 | 0.0026 | 0.000 |
| 6 | 0.000 | 0.0025 | 0.003 |

The volume went from 20.940 to 21.215 Å³ per atom. The total energy at rest is -2305.5608 eV per atom, which compares only with runs of the same build and settings and the same U. The space group is P1 and the point group 1. The gap on this mesh is 1.01 eV. The primitive cell that it returned, averaged over that symmetry, has these vectors, as rows in Å. They fix the Cartesian axes x, y and z of every tensor below:

```
10.5294  -0.0030  -0.0067
-3.4760  10.2977   0.0084
-3.5518  -5.0871  10.5659
```

| Atom | Fractional coordinates in the primitive cell | Moment (μB) |
| --- | --- | --- |
| Cl1 | 0.09448 0.09862 0.16001 | 0.11 |
| Cl2 | 0.27112 0.25882 0.50923 | 0.06 |
| Cl3 | 0.08548 0.41706 0.32525 | 0.07 |
| Cl4 | 0.24766 0.58240 0.67067 | -0.06 |
| Cl5 | 0.07231 0.72698 0.49053 | 0.04 |
| Cl6 | 0.24875 0.92274 0.84890 | 0.05 |
| Cl7 | 0.08343 0.07481 0.65305 | 0.05 |
| Cl8 | 0.26200 0.27114 0.01249 | 0.08 |
| Cl9 | 0.08465 0.41523 0.83140 | -0.06 |
| Cl10 | 0.25042 0.58159 0.17783 | 0.11 |
| Cl11 | 0.06167 0.73933 0.99291 | 0.06 |
| Cl12 | 0.23818 0.89913 0.34167 | 0.11 |
| Cl13 | 0.40685 0.09236 0.15774 | 0.11 |
| Cl14 | 0.56605 0.23039 0.50375 | 0.05 |
| Cl15 | 0.41851 0.42550 0.32665 | 0.11 |
| Cl16 | 0.60894 0.60005 0.68098 | 0.06 |
| Cl17 | 0.41139 0.74277 0.49099 | 0.07 |
| Cl18 | 0.58815 0.92573 0.84243 | -0.02 |
| Cl19 | 0.39271 0.05896 0.65161 | 0.09 |
| Cl20 | 0.58179 0.24823 0.00908 | 0.04 |
| Cl21 | 0.42586 0.41872 0.82573 | 0.03 |
| Cl22 | 0.58795 0.58167 0.17781 | 0.07 |
| Cl23 | 0.42617 0.76711 0.00520 | -0.04 |
| Cl24 | 0.57691 0.90337 0.33912 | 0.04 |
| Cl25 | 0.75397 0.08962 0.16120 | 0.00 |
| Cl26 | 0.90592 0.23133 0.49679 | -0.04 |
| Cl27 | 0.74027 0.40997 0.32495 | 0.04 |
| Cl28 | 0.90629 0.57891 0.67629 | 0.03 |
| Cl29 | 0.74625 0.74976 0.49304 | 0.04 |
| Cl30 | 0.93926 0.93790 0.84961 | 0.09 |
| Cl31 | 0.74402 0.07181 0.65857 | -0.02 |
| Cl32 | 0.92212 0.25353 0.00882 | 0.04 |
| Cl33 | 0.72309 0.39695 0.82100 | 0.06 |
| Cl34 | 0.91587 0.57424 0.17439 | 0.04 |
| Cl35 | 0.76608 0.76651 0.99780 | 0.05 |
| Cl36 | 0.92720 0.91065 0.34489 | 0.08 |
| Mn1 | 0.16603 0.32825 0.66063 | -4.47 |
| Mn2 | 0.16611 0.66921 0.84141 | -4.47 |
| Mn3 | 0.50566 0.67184 0.83375 | -4.48 |
| Mn4 | 0.82649 0.32575 0.66828 | -4.48 |
| Ni1 | 0.17141 0.33989 0.16623 | 1.72 |
| Ni2 | 0.16201 0.65798 0.33515 | 1.73 |
| Ni3 | 0.49887 0.33821 0.16669 | 1.72 |
| Ni4 | 0.49848 0.66385 0.33364 | 1.73 |
| Cu1 | 0.17120 0.01469 0.00273 | 0.61 |
| Cu2 | 0.16149 0.98479 0.49877 | 0.61 |
| Cu3 | 0.49694 0.32683 0.66487 | 0.60 |
| Cu4 | 0.83552 0.67079 0.83716 | 0.60 |
| Zn1 | 0.50416 0.00780 0.00370 | 0.00 |
| Zn2 | 0.49225 0.98699 0.50345 | 0.00 |
| Zn3 | 0.84016 0.00999 0.99790 | 0.00 |
| Zn4 | 0.83387 0.33353 0.16804 | 0.00 |
| Zn5 | 0.83330 0.65683 0.33792 | 0.00 |
| Zn6 | 0.82819 0.99013 0.49686 | 0.00 |

The spins are collinear and not all parallel, with 8.0 μB in the cell: opposed moments (4 Ni and 4 Cu up, 4 Mn down), reached from a parallel start; the magnetic calculations found this polymorph's lowest order in another arrangement of its atoms, so it isn't used here.

The U is the same as in the magnetic calculations, where it is calculated by linear response. A U belongs to its program's projectors, so this one is our DFT code's alone.

The tensors are averaged over the crystal's symmetry without its spins, which this order may break slightly.

#### Displaced cells and force constants

Each atom that symmetry doesn't relate to an earlier one was moved by 0.015 Å, in as many directions as its site's symmetry needs, and in both senses unless symmetry turns one into the other. That takes 324 cells, where there would be 324 without symmetry. Our DFT code returned these energies in eV (at zero smearing) and forces along x, y and z in eV/Å, with the shifts in Å:

```
at rest; energy -124500.284254
Cl1 -0.00013 0.00047 0.00028
Cl2 0.00015 0.00043 -0.00071
Cl3 -0.00014 -0.00013 0.00035
Cl4 -0.00029 0.00020 0.00039
Cl5 -0.00031 -0.00042 -0.00118
Cl6 -0.00072 0.00042 0.00025
Cl7 0.00036 -0.00060 -0.00042
Cl8 0.00011 0.00013 0.00105
Cl9 0.00048 0.00001 -0.00076
Cl10 0.00000 -0.00018 -0.00065
Cl11 -0.00010 -0.00009 0.00065
Cl12 -0.00026 -0.00050 -0.00021
Cl13 -0.00091 0.00005 0.00042
Cl14 0.00001 -0.00066 -0.00043
Cl15 0.00025 0.00040 0.00084
Cl16 -0.00107 0.00032 0.00036
Cl17 0.00028 -0.00090 -0.00021
Cl18 -0.00061 0.00010 0.00080
Cl19 -0.00028 -0.00015 -0.00114
Cl20 0.00004 0.00022 0.00048
Cl21 -0.00017 -0.00003 0.00022
Cl22 0.00002 -0.00050 -0.00072
Cl23 -0.00026 0.00069 0.00111
Cl24 0.00016 -0.00032 -0.00114
Cl25 -0.00005 0.00020 0.00120
Cl26 0.00022 -0.00075 -0.00120
Cl27 0.00012 -0.00005 0.00021
Cl28 0.00018 0.00045 -0.00047
Cl29 -0.00011 -0.00034 -0.00002
Cl30 -0.00023 0.00010 0.00112
Cl31 0.00055 -0.00042 -0.00098
Cl32 -0.00035 0.00050 0.00055
Cl33 0.00099 -0.00044 -0.00050
Cl34 -0.00026 0.00010 -0.00001
Cl35 0.00007 0.00068 0.00046
Cl36 0.00032 -0.00031 -0.00038
Mn1 -0.00060 0.00046 0.00132
Mn2 0.00039 -0.00075 -0.00130
Mn3 0.00127 -0.00052 -0.00124
Mn4 -0.00075 0.00043 0.00134
Ni1 -0.00026 -0.00068 -0.00075
Ni2 -0.00031 0.00059 -0.00013
Ni3 -0.00001 0.00002 -0.00137
Ni4 -0.00069 -0.00055 0.00060
Cu1 0.00075 -0.00071 -0.00082
Cu2 0.00026 0.00077 0.00090
Cu3 0.00043 0.00014 0.00066
Cu4 -0.00066 -0.00056 -0.00013
Zn1 0.00097 -0.00027 -0.00087
Zn2 -0.00067 0.00255 0.00202
Zn3 0.00085 -0.00102 -0.00128
Zn4 0.00024 0.00044 -0.00014
Zn5 0.00155 0.00008 0.00054
Zn6 -0.00083 0.00092 0.00105

Cl1 moved by 0.01500 0.00000 -0.00001; energy -124500.283687
Cl1 -0.07551 0.00097 0.00597
Cl2 -0.00028 0.00046 -0.00085
Cl3 0.00184 -0.00516 -0.00229
Cl4 -0.00015 0.00023 0.00032
Cl5 -0.00011 -0.00060 -0.00145
Cl6 -0.00369 0.00113 0.00158
Cl7 0.00039 -0.00061 -0.00058
Cl8 0.00363 0.01120 -0.00169
Cl9 0.00042 -0.00010 -0.00099
Cl10 -0.00142 -0.00035 -0.00060
Cl11 0.00019 -0.00447 -0.00151
Cl12 -0.00016 -0.00109 0.00007
Cl13 0.02078 0.00072 0.00265
Cl14 -0.00017 -0.00066 -0.00025
Cl15 0.00162 0.00484 0.00310
Cl16 -0.00127 0.00009 0.00056
Cl17 0.00005 -0.00094 -0.00019
Cl18 -0.00114 0.00022 0.00098
Cl19 -0.00030 -0.00014 -0.00114
Cl20 0.00136 0.00031 0.00050
Cl21 0.00008 0.00016 0.00019
Cl22 0.00044 -0.00010 -0.00044
Cl23 0.00036 0.00066 0.00106
Cl24 0.00019 -0.00025 -0.00111
Cl25 0.01413 -0.00031 0.00057
Cl26 0.00024 -0.00071 -0.00138
Cl27 0.00094 0.00000 0.00025
Cl28 0.00016 0.00034 -0.00071
Cl29 0.00012 -0.00006 0.00005
Cl30 -0.01186 -0.00070 0.00204
Cl31 0.00046 -0.00032 -0.00100
Cl32 0.00485 -0.01127 0.00534
Cl33 0.00096 -0.00044 -0.00020
Cl34 0.00013 -0.00020 -0.00028
Cl35 0.00172 0.00645 0.00458
Cl36 0.00069 0.00031 -0.00085
Mn1 -0.00062 0.00030 0.00168
Mn2 -0.00028 -0.00070 -0.00079
Mn3 0.00047 -0.00072 -0.00203
Mn4 -0.00073 0.00068 0.00128
Ni1 0.01014 -0.00017 -0.00092
Ni2 0.00015 0.00197 -0.00009
Ni3 -0.00208 -0.00191 -0.00241
Ni4 -0.00025 -0.00147 0.00061
Cu1 0.02689 -0.00201 -0.01775
Cu2 0.00045 0.00078 0.00109
Cu3 0.00060 0.00012 0.00055
Cu4 0.00093 0.00023 -0.00027
Zn1 -0.00326 -0.00028 -0.00072
Zn2 -0.00070 0.00272 0.00194
Zn3 0.01111 -0.00164 0.00278
Zn4 -0.00242 0.00219 0.00089
Zn5 0.00086 -0.00025 0.00058
Zn6 -0.00099 0.00059 0.00128

Cl1 moved by -0.01500 0.00000 0.00001; energy -124500.283695
Cl1 0.07443 -0.00009 -0.00271
Cl2 0.00057 0.00039 -0.00062
Cl3 -0.00212 0.00499 0.00303
Cl4 -0.00042 0.00016 0.00047
Cl5 -0.00050 -0.00020 -0.00091
Cl6 0.00236 -0.00032 -0.00121
Cl7 0.00033 -0.00060 -0.00028
Cl8 -0.00345 -0.01105 0.00373
Cl9 0.00054 0.00011 -0.00053
Cl10 0.00143 -0.00006 -0.00070
Cl11 -0.00041 0.00438 0.00285
Cl12 -0.00033 0.00009 -0.00051
Cl13 -0.02198 -0.00062 -0.00177
Cl14 0.00015 -0.00064 -0.00056
Cl15 -0.00113 -0.00399 -0.00139
Cl16 -0.00087 0.00056 0.00014
Cl17 0.00051 -0.00084 -0.00022
Cl18 -0.00005 0.00000 0.00063
Cl19 -0.00029 -0.00018 -0.00114
Cl20 -0.00129 0.00014 0.00046
Cl21 -0.00037 -0.00026 0.00020
Cl22 -0.00043 -0.00092 -0.00103
Cl23 -0.00089 0.00071 0.00115
Cl24 0.00012 -0.00039 -0.00121
Cl25 -0.01465 0.00073 0.00187
Cl26 0.00019 -0.00079 -0.00103
Cl27 -0.00071 -0.00007 0.00018
Cl28 0.00018 0.00058 -0.00020
Cl29 -0.00035 -0.00060 -0.00010
Cl30 0.01133 0.00090 0.00030
Cl31 0.00063 -0.00052 -0.00097
Cl32 -0.00555 0.01247 -0.00430
Cl33 0.00104 -0.00043 -0.00077
Cl34 -0.00065 0.00040 0.00025
Cl35 -0.00156 -0.00519 -0.00373
Cl36 -0.00004 -0.00093 0.00009
Mn1 -0.00058 0.00062 0.00094
Mn2 0.00109 -0.00075 -0.00181
Mn3 0.00206 -0.00030 -0.00044
Mn4 -0.00076 0.00018 0.00142
Ni1 -0.01072 -0.00127 -0.00058
Ni2 -0.00077 -0.00080 -0.00016
Ni3 0.00212 0.00193 -0.00030
Ni4 -0.00113 0.00038 0.00060
Cu1 -0.02390 0.00059 0.01456
Cu2 0.00007 0.00076 0.00070
Cu3 0.00027 0.00015 0.00077
Cu4 -0.00227 -0.00135 0.00000
Zn1 0.00519 -0.00028 -0.00099
Zn2 -0.00064 0.00237 0.00210
Zn3 -0.01026 -0.00045 -0.00641
Zn4 0.00289 -0.00135 -0.00118
Zn5 0.00226 0.00040 0.00051
Zn6 -0.00067 0.00126 0.00084

Cl1 moved by -0.00480 0.01421 0.00001; energy -124500.283718
Cl1 0.02443 -0.06824 0.00521
Cl2 0.00030 0.00040 -0.00072
Cl3 -0.00583 0.00575 0.00525
Cl4 -0.00026 0.00028 0.00061
Cl5 -0.00065 0.00005 -0.00085
Cl6 -0.00017 -0.00130 -0.00020
Cl7 0.00036 -0.00058 -0.00039
Cl8 0.00689 0.00406 -0.00384
Cl9 0.00031 0.00050 -0.00065
Cl10 0.00032 0.00158 0.00015
Cl11 -0.00220 0.00584 0.00445
Cl12 -0.00083 0.00088 -0.00074
Cl13 -0.00931 -0.00203 -0.00098
Cl14 0.00003 -0.00060 -0.00040
Cl15 0.00452 0.00386 0.00412
Cl16 -0.00075 0.00062 0.00083
Cl17 0.00024 -0.00045 0.00007
Cl18 -0.00034 -0.00044 0.00062
Cl19 -0.00035 -0.00013 -0.00109
Cl20 -0.00042 -0.00051 0.00048
Cl21 0.00006 0.00037 0.00028
Cl22 0.00025 -0.00029 -0.00070
Cl23 -0.00043 0.00079 0.00109
Cl24 0.00021 0.00001 -0.00103
Cl25 -0.00367 -0.00115 0.00123
Cl26 0.00020 -0.00075 -0.00110
Cl27 -0.00005 -0.00023 0.00014
Cl28 0.00000 0.00078 -0.00003
Cl29 0.00013 0.00003 0.00022
Cl30 0.00372 -0.00195 0.00337
Cl31 0.00059 -0.00038 -0.00091
Cl32 -0.01088 0.01106 -0.00736
Cl33 0.00092 -0.00002 -0.00053
Cl34 -0.00071 0.00069 0.00016
Cl35 0.00327 0.00465 0.00389
Cl36 0.00067 0.00030 -0.00068
Mn1 -0.00077 0.00043 0.00126
Mn2 0.00174 -0.00109 -0.00235
Mn3 0.00015 -0.00049 -0.00219
Mn4 -0.00056 -0.00012 0.00140
Ni1 -0.00379 0.02712 -0.00310
Ni2 0.00003 -0.00143 -0.00073
Ni3 -0.00125 0.00167 -0.00144
Ni4 -0.00119 -0.00167 0.00004
Cu1 -0.00365 0.00645 0.00187
Cu2 0.00018 0.00049 0.00107
Cu3 0.00036 -0.00002 0.00064
Cu4 -0.00109 -0.00158 -0.00193
Zn1 0.00277 0.00035 -0.00104
Zn2 -0.00031 0.00211 0.00208
Zn3 -0.00691 0.00321 -0.00580
Zn4 0.00313 0.00062 -0.00099
Zn5 0.00171 -0.00034 0.00019
Zn6 -0.00112 0.00087 0.00105

Cl1 moved by 0.00480 -0.01421 -0.00001; energy -124500.283718
Cl1 -0.02458 0.06599 -0.00453
Cl2 0.00001 0.00045 -0.00071
Cl3 0.00541 -0.00587 -0.00443
Cl4 -0.00031 0.00012 0.00018
Cl5 0.00003 -0.00086 -0.00152
Cl6 -0.00119 0.00215 0.00063
Cl7 0.00035 -0.00064 -0.00046
Cl8 -0.00661 -0.00385 0.00589
Cl9 0.00064 -0.00050 -0.00088
Cl10 -0.00030 -0.00196 -0.00143
Cl11 0.00205 -0.00611 -0.00325
Cl12 0.00035 -0.00193 0.00035
Cl13 0.00747 0.00216 0.00181
Cl14 -0.00002 -0.00072 -0.00044
Cl15 -0.00397 -0.00305 -0.00241
Cl16 -0.00139 0.00003 -0.00011
Cl17 0.00032 -0.00134 -0.00049
Cl18 -0.00087 0.00066 0.00098
Cl19 -0.00022 -0.00018 -0.00120
Cl20 0.00050 0.00094 0.00048
Cl21 -0.00037 -0.00045 0.00014
Cl22 -0.00021 -0.00072 -0.00074
Cl23 -0.00009 0.00060 0.00114
Cl24 0.00011 -0.00065 -0.00125
Cl25 0.00360 0.00153 0.00116
Cl26 0.00023 -0.00076 -0.00131
Cl27 0.00029 0.00014 0.00028
Cl28 0.00035 0.00014 -0.00090
Cl29 -0.00036 -0.00070 -0.00027
Cl30 -0.00419 0.00217 -0.00095
Cl31 0.00051 -0.00047 -0.00106
Cl32 0.00995 -0.00982 0.00825
Cl33 0.00107 -0.00085 -0.00046
Cl34 0.00018 -0.00050 -0.00019
Cl35 -0.00317 -0.00330 -0.00302
Cl36 -0.00004 -0.00092 -0.00008
Mn1 -0.00043 0.00050 0.00138
Mn2 -0.00094 -0.00040 -0.00024
Mn3 0.00236 -0.00055 -0.00030
Mn4 -0.00092 0.00099 0.00130
Ni1 0.00325 -0.02547 0.00162
Ni2 -0.00064 0.00262 0.00047
Ni3 0.00125 -0.00163 -0.00128
Ni4 -0.00019 0.00057 0.00115
Cu1 0.00518 -0.00782 -0.00347
Cu2 0.00035 0.00106 0.00072
Cu3 0.00049 0.00029 0.00068
Cu4 -0.00021 0.00044 0.00167
Zn1 -0.00085 -0.00090 -0.00073
Zn2 -0.00105 0.00299 0.00196
Zn3 0.00861 -0.00535 0.00322
Zn4 -0.00266 0.00027 0.00072
Zn5 0.00141 0.00049 0.00090
Zn6 -0.00054 0.00097 0.00106

Cl1 moved by -0.00435 -0.00623 0.01293; energy -124500.283574
Cl1 0.02421 0.03524 -0.07958
Cl2 0.00055 0.00032 0.00209
Cl3 -0.00179 0.00415 0.00093
Cl4 -0.00039 0.00017 0.00054
Cl5 -0.00058 -0.00034 -0.00101
Cl6 0.00174 0.00016 -0.00264
Cl7 0.00018 -0.00066 -0.00009
Cl8 -0.00711 -0.01381 0.00453
Cl9 0.00045 -0.00013 -0.00051
Cl10 0.00052 -0.00006 -0.00189
Cl11 -0.00021 0.00250 0.00096
Cl12 0.00023 -0.00130 0.00027
Cl13 -0.00909 0.00024 -0.00458
Cl14 0.00019 -0.00064 -0.00047
Cl15 0.00075 0.00159 0.00005
Cl16 -0.00084 0.00057 0.00031
Cl17 0.00054 -0.00089 -0.00012
Cl18 -0.00057 0.00022 0.00033
Cl19 -0.00022 -0.00015 -0.00101
Cl20 -0.00038 0.00059 0.00033
Cl21 -0.00033 -0.00012 0.00057
Cl22 -0.00019 -0.00080 -0.00119
Cl23 -0.00049 0.00058 0.00105
Cl24 0.00016 -0.00032 -0.00116
Cl25 -0.00459 0.00093 -0.00019
Cl26 0.00010 -0.00077 -0.00100
Cl27 -0.00038 -0.00016 0.00008
Cl28 0.00001 0.00070 -0.00031
Cl29 -0.00023 -0.00047 0.00024
Cl30 0.00227 0.00278 0.02257
Cl31 0.00066 -0.00051 -0.00075
Cl32 0.00590 -0.00654 0.00269
Cl33 0.00132 -0.00047 -0.00034
Cl34 -0.00040 -0.00002 -0.00039
Cl35 0.00008 0.00053 -0.00129
Cl36 -0.00034 -0.00144 0.00037
Mn1 -0.00003 0.00063 0.00049
Mn2 0.00068 -0.00040 -0.00129
Mn3 0.00145 -0.00052 -0.00092
Mn4 -0.00087 0.00036 0.00093
Ni1 -0.00337 -0.01974 0.00766
Ni2 -0.00060 -0.00014 0.00029
Ni3 0.00114 0.00062 0.00059
Ni4 -0.00085 -0.00089 0.00090
Cu1 -0.02384 -0.00176 0.03351
Cu2 0.00037 0.00110 0.00010
Cu3 -0.00036 -0.00004 0.00018
Cu4 -0.00134 -0.00209 0.00022
Zn1 0.00255 -0.00049 -0.00042
Zn2 -0.00126 0.00239 0.00158
Zn3 0.01222 -0.00195 0.01415
Zn4 0.00073 -0.00060 0.00144
Zn5 0.00203 0.00069 0.00081
Zn6 -0.00033 0.00115 0.00039

Cl1 moved by 0.00435 0.00623 -0.01293; energy -124500.283558
Cl1 -0.02624 -0.03458 0.08253
Cl2 -0.00024 0.00052 -0.00342
Cl3 0.00152 -0.00438 -0.00026
Cl4 -0.00018 0.00023 0.00026
Cl5 -0.00003 -0.00046 -0.00135
Cl6 -0.00309 0.00065 0.00312
Cl7 0.00054 -0.00057 -0.00076
Cl8 0.00750 0.01424 -0.00255
Cl9 0.00050 0.00015 -0.00101
Cl10 -0.00052 -0.00036 0.00060
Cl11 -0.00002 -0.00259 0.00038
Cl12 -0.00071 0.00027 -0.00070
Cl13 0.00727 -0.00014 0.00556
Cl14 -0.00020 -0.00066 -0.00034
Cl15 -0.00028 -0.00081 0.00160
Cl16 -0.00129 0.00008 0.00041
Cl17 0.00002 -0.00089 -0.00029
Cl18 -0.00063 0.00000 0.00128
Cl19 -0.00036 -0.00017 -0.00127
Cl20 0.00046 -0.00016 0.00063
Cl21 0.00004 0.00003 -0.00017
Cl22 0.00021 -0.00021 -0.00028
Cl23 -0.00003 0.00080 0.00117
Cl24 0.00015 -0.00032 -0.00116
Cl25 0.00453 -0.00052 0.00255
Cl26 0.00033 -0.00074 -0.00141
Cl27 0.00061 0.00008 0.00034
Cl28 0.00033 0.00022 -0.00061
Cl29 0.00000 -0.00019 -0.00029
Cl30 -0.00276 -0.00266 -0.02089
Cl31 0.00044 -0.00034 -0.00121
Cl32 -0.00666 0.00759 -0.00158
Cl33 0.00069 -0.00040 -0.00062
Cl34 -0.00012 0.00021 0.00035
Cl35 0.00011 0.00087 0.00220
Cl36 0.00096 0.00078 -0.00111
Mn1 -0.00115 0.00028 0.00211
Mn2 0.00013 -0.00108 -0.00132
Mn3 0.00107 -0.00052 -0.00157
Mn4 -0.00063 0.00049 0.00175
Ni1 0.00283 0.01877 -0.00898
Ni2 -0.00002 0.00133 -0.00054
Ni3 -0.00112 -0.00059 -0.00329
Ni4 -0.00052 -0.00020 0.00031
Cu1 0.02733 0.00017 -0.03711
Cu2 0.00015 0.00046 0.00167
Cu3 0.00120 0.00031 0.00113
Cu4 0.00002 0.00095 -0.00050
Zn1 -0.00063 -0.00006 -0.00134
Zn2 -0.00010 0.00271 0.00245
Zn3 -0.01091 -0.00023 -0.01678
Zn4 -0.00027 0.00148 -0.00169
Zn5 0.00109 -0.00052 0.00028
Zn6 -0.00132 0.00069 0.00172

Cl2 moved by 0.01500 0.00000 -0.00001; energy -124500.283522
Cl1 -0.00055 0.00048 0.00061
Cl2 -0.09781 0.00295 -0.00513
Cl3 0.00054 -0.00139 0.00134
Cl4 0.00175 -0.00514 -0.00383
Cl5 -0.00046 -0.00024 -0.00097
Cl6 -0.00062 0.00028 -0.00011
Cl7 0.00363 0.00692 -0.00272
Cl8 -0.00001 0.00003 0.00098
Cl9 0.00155 -0.00022 -0.00155
Cl10 -0.00007 -0.00028 -0.00070
Cl11 0.00027 0.00006 0.00065
Cl12 0.00002 -0.00262 -0.00123
Cl13 -0.00108 0.00001 0.00026
Cl14 0.02426 -0.00422 -0.00304
Cl15 0.00092 0.00177 -0.00013
Cl16 0.00017 0.00367 0.00284
Cl17 0.00032 -0.00105 -0.00032
Cl18 -0.00080 0.00007 0.00087
Cl19 0.00111 -0.00645 0.00080
Cl20 0.00005 0.00012 0.00056
Cl21 -0.00974 0.00080 -0.00017
Cl22 0.00025 -0.00030 -0.00058
Cl23 -0.00048 0.00080 0.00080
Cl24 0.00074 -0.00042 -0.00121
Cl25 -0.00004 0.00018 0.00139
Cl26 0.00950 0.00046 -0.00059
Cl27 0.00027 -0.00002 0.00029
Cl28 0.00099 0.00074 -0.00058
Cl29 0.00027 -0.00005 0.00015
Cl30 0.00004 0.00031 0.00114
Cl31 0.00176 -0.00074 -0.00106
Cl32 -0.00030 0.00042 0.00076
Cl33 0.00118 0.00000 0.00060
Cl34 -0.00025 0.00001 0.00031
Cl35 -0.00016 0.00100 0.00077
Cl36 0.00125 0.00209 0.00088
Mn1 0.02683 0.00197 -0.01786
Mn2 -0.00107 -0.00051 -0.00022
Mn3 0.00328 -0.00125 -0.00076
Mn4 -0.00515 0.00037 0.00128
Ni1 0.00014 -0.00058 -0.00091
Ni2 -0.00006 0.00153 -0.00024
Ni3 -0.00007 -0.00003 -0.00127
Ni4 -0.00079 -0.00081 0.00043
Cu1 0.00101 -0.00084 -0.00067
Cu2 0.00331 0.00032 0.00083
Cu3 0.03697 -0.00157 0.02782
Cu4 -0.00132 -0.00143 -0.00064
Zn1 0.00093 -0.00002 -0.00082
Zn2 -0.00162 0.00508 0.00250
Zn3 0.00080 -0.00123 -0.00141
Zn4 -0.00022 0.00060 -0.00064
Zn5 0.00150 -0.00085 0.00020
Zn6 -0.00297 -0.00079 0.00031

Cl2 moved by -0.01500 0.00000 0.00001; energy -124500.283522
Cl1 0.00029 0.00046 -0.00002
Cl2 0.09727 -0.00180 -0.00016
Cl3 -0.00084 0.00117 -0.00066
Cl4 -0.00234 0.00562 0.00466
Cl5 -0.00015 -0.00058 -0.00139
Cl6 -0.00082 0.00056 0.00060
Cl7 -0.00290 -0.00821 0.00190
Cl8 0.00023 0.00024 0.00113
Cl9 -0.00059 0.00023 0.00002
Cl10 0.00007 -0.00008 -0.00059
Cl11 -0.00048 -0.00023 0.00064
Cl12 -0.00055 0.00162 0.00081
Cl13 -0.00074 0.00008 0.00060
Cl14 -0.02352 0.00283 0.00221
Cl15 -0.00041 -0.00095 0.00179
Cl16 -0.00232 -0.00300 -0.00211
Cl17 0.00023 -0.00074 -0.00010
Cl18 -0.00043 0.00014 0.00073
Cl19 -0.00172 0.00615 -0.00309
Cl20 0.00003 0.00031 0.00040
Cl21 0.00938 -0.00088 0.00047
Cl22 -0.00020 -0.00070 -0.00085
Cl23 -0.00005 0.00058 0.00141
Cl24 -0.00043 -0.00023 -0.00107
Cl25 -0.00006 0.00022 0.00101
Cl26 -0.00930 -0.00200 -0.00182
Cl27 -0.00003 -0.00008 0.00013
Cl28 -0.00063 0.00017 -0.00036
Cl29 -0.00050 -0.00063 -0.00019
Cl30 -0.00050 -0.00012 0.00109
Cl31 -0.00067 -0.00010 -0.00091
Cl32 -0.00039 0.00059 0.00035
Cl33 0.00087 -0.00087 -0.00148
Cl34 -0.00028 0.00019 -0.00033
Cl35 0.00030 0.00036 0.00015
Cl36 -0.00060 -0.00273 -0.00165
Mn1 -0.02954 -0.00112 0.02215
Mn2 0.00187 -0.00100 -0.00238
Mn3 -0.00075 0.00022 -0.00171
Mn4 0.00367 0.00049 0.00139
Ni1 -0.00066 -0.00078 -0.00059
Ni2 -0.00055 -0.00037 -0.00004
Ni3 0.00005 0.00007 -0.00146
Ni4 -0.00059 -0.00030 0.00076
Cu1 0.00049 -0.00057 -0.00096
Cu2 -0.00282 0.00118 0.00097
Cu3 -0.03423 0.00169 -0.02432
Cu4 0.00001 0.00029 0.00037
Zn1 0.00101 -0.00053 -0.00092
Zn2 0.00030 0.00001 0.00153
Zn3 0.00089 -0.00081 -0.00115
Zn4 0.00069 0.00028 0.00037
Zn5 0.00161 0.00100 0.00088
Zn6 0.00130 0.00264 0.00180

Cl2 moved by -0.00480 0.01421 0.00001; energy -124500.283930
Cl1 0.00004 0.00045 0.00008
Cl2 0.03348 -0.03448 0.00914
Cl3 -0.00130 0.00147 -0.00086
Cl4 -0.00461 0.00591 0.00584
Cl5 -0.00027 0.00039 -0.00106
Cl6 -0.00090 0.00081 0.00046
Cl7 0.00695 0.00244 -0.00479
Cl8 0.00012 0.00025 0.00098
Cl9 -0.00003 -0.00032 -0.00049
Cl10 -0.00021 0.00028 -0.00046
Cl11 -0.00008 -0.00011 0.00086
Cl12 -0.00450 0.00469 0.00364
Cl13 -0.00084 0.00006 0.00049
Cl14 -0.00857 -0.00179 0.00007
Cl15 0.00129 0.00181 -0.00034
Cl16 0.00113 0.00245 0.00284
Cl17 -0.00008 -0.00037 -0.00009
Cl18 -0.00065 0.00054 0.00080
Cl19 -0.00683 0.00993 -0.00647
Cl20 0.00007 0.00027 0.00047
Cl21 0.00278 -0.00239 0.00130
Cl22 0.00020 -0.00017 -0.00060
Cl23 -0.00023 0.00086 0.00159
Cl24 -0.00008 -0.00034 -0.00120
Cl25 -0.00007 0.00024 0.00120
Cl26 -0.00278 -0.00232 -0.00150
Cl27 0.00014 0.00011 0.00024
Cl28 -0.00003 0.00027 -0.00057
Cl29 0.00007 0.00004 0.00010
Cl30 -0.00011 0.00033 0.00099
Cl31 0.00038 -0.00075 -0.00092
Cl32 -0.00034 0.00054 0.00050
Cl33 0.00150 -0.00247 -0.00058
Cl34 -0.00028 0.00054 0.00009
Cl35 0.00000 0.00083 0.00068
Cl36 0.00268 0.00199 0.00143
Mn1 -0.00540 0.00255 0.00485
Mn2 0.00185 -0.00089 -0.00277
Mn3 0.00051 -0.00099 -0.00314
Mn4 0.00027 0.00108 0.00163
Ni1 -0.00034 -0.00105 -0.00038
Ni2 -0.00036 -0.00132 -0.00029
Ni3 -0.00031 0.00004 -0.00115
Ni4 -0.00056 -0.00105 0.00033
Cu1 0.00057 -0.00072 -0.00077
Cu2 -0.00080 0.00034 0.00045
Cu3 -0.01566 0.00822 -0.01197
Cu4 -0.00130 -0.00011 -0.00093
Zn1 0.00103 -0.00065 -0.00084
Zn2 0.00165 0.00240 0.00150
Zn3 0.00088 -0.00115 -0.00117
Zn4 0.00063 0.00016 0.00013
Zn5 0.00133 -0.00074 0.00025
Zn6 -0.00206 0.00186 0.00042

Cl2 moved by 0.00480 -0.01421 -0.00001; energy -124500.283916
Cl1 -0.00030 0.00049 0.00049
Cl2 -0.03338 0.03603 -0.01064
Cl3 0.00096 -0.00168 0.00151
Cl4 0.00392 -0.00540 -0.00491
Cl5 -0.00034 -0.00122 -0.00131
Cl6 -0.00055 0.00003 0.00004
Cl7 -0.00637 -0.00366 0.00405
Cl8 0.00010 0.00002 0.00113
Cl9 0.00099 0.00033 -0.00104
Cl10 0.00022 -0.00065 -0.00084
Cl11 -0.00013 -0.00006 0.00044
Cl12 0.00414 -0.00586 -0.00422
Cl13 -0.00098 0.00003 0.00036
Cl14 0.00859 0.00054 -0.00089
Cl15 -0.00076 -0.00100 0.00198
Cl16 -0.00325 -0.00182 -0.00209
Cl17 0.00063 -0.00143 -0.00032
Cl18 -0.00057 -0.00033 0.00080
Cl19 0.00644 -0.01052 0.00438
Cl20 0.00001 0.00016 0.00049
Cl21 -0.00310 0.00229 -0.00102
Cl22 -0.00015 -0.00082 -0.00083
Cl23 -0.00030 0.00051 0.00062
Cl24 0.00040 -0.00030 -0.00108
Cl25 -0.00002 0.00017 0.00121
Cl26 0.00322 0.00082 -0.00089
Cl27 0.00010 -0.00021 0.00018
Cl28 0.00039 0.00063 -0.00038
Cl29 -0.00029 -0.00072 -0.00014
Cl30 -0.00035 -0.00014 0.00124
Cl31 0.00071 -0.00008 -0.00105
Cl32 -0.00036 0.00046 0.00061
Cl33 0.00051 0.00162 -0.00038
Cl34 -0.00025 -0.00034 -0.00011
Cl35 0.00014 0.00052 0.00024
Cl36 -0.00206 -0.00262 -0.00221
Mn1 0.00429 -0.00175 -0.00229
Mn2 -0.00105 -0.00060 0.00017
Mn3 0.00201 -0.00002 0.00067
Mn4 -0.00175 -0.00022 0.00107
Ni1 -0.00018 -0.00031 -0.00112
Ni2 -0.00025 0.00253 0.00001
Ni3 0.00028 -0.00001 -0.00158
Ni4 -0.00082 -0.00005 0.00086
Cu1 0.00092 -0.00069 -0.00087
Cu2 0.00127 0.00068 0.00133
Cu3 0.01656 -0.00778 0.01333
Cu4 0.00000 -0.00101 0.00067
Zn1 0.00090 0.00011 -0.00090
Zn2 -0.00301 0.00268 0.00253
Zn3 0.00083 -0.00089 -0.00139
Zn4 -0.00015 0.00071 -0.00041
Zn5 0.00178 0.00089 0.00083
Zn6 0.00040 -0.00003 0.00170

Cl2 moved by -0.00435 -0.00623 0.01293; energy -124500.283528
Cl1 -0.00012 0.00044 0.00288
Cl2 0.02587 0.02314 -0.09182
Cl3 0.00084 -0.00131 0.00136
Cl4 -0.00131 0.00328 0.00117
Cl5 -0.00019 -0.00058 -0.00155
Cl6 -0.00088 0.00049 0.00046
Cl7 -0.00561 -0.00922 0.00212
Cl8 0.00000 0.00002 0.00144
Cl9 0.00016 0.00030 -0.00052
Cl10 -0.00006 -0.00029 -0.00052
Cl11 -0.00027 0.00005 0.00074
Cl12 -0.00041 0.00097 -0.00041
Cl13 -0.00103 0.00010 0.00047
Cl14 -0.00559 0.00063 -0.00409
Cl15 -0.00133 -0.00215 0.00273
Cl16 -0.00114 0.00042 -0.00061
Cl17 0.00027 -0.00107 -0.00050
Cl18 -0.00046 0.00018 0.00093
Cl19 0.00361 -0.00621 0.00051
Cl20 0.00005 0.00016 0.00066
Cl21 0.00223 0.00286 0.01902
Cl22 -0.00016 -0.00075 -0.00038
Cl23 -0.00039 0.00100 0.00130
Cl24 0.00005 -0.00043 -0.00118
Cl25 0.00010 0.00028 0.00135
Cl26 -0.00179 -0.00069 -0.00248
Cl27 0.00013 -0.00010 0.00020
Cl28 -0.00003 0.00049 -0.00051
Cl29 -0.00028 -0.00057 -0.00036
Cl30 -0.00032 0.00007 0.00150
Cl31 0.00016 -0.00020 -0.00120
Cl32 -0.00027 0.00047 0.00081
Cl33 0.00171 0.00040 -0.00211
Cl34 -0.00004 -0.00005 0.00007
Cl35 0.00037 0.00095 0.00050
Cl36 0.00057 0.00021 -0.00093
Mn1 -0.03670 -0.00168 0.03231
Mn2 0.00093 -0.00114 -0.00156
Mn3 0.00062 -0.00246 -0.00089
Mn4 -0.00008 0.00039 0.00232
Ni1 -0.00028 -0.00027 -0.00174
Ni2 -0.00048 0.00058 0.00020
Ni3 0.00056 0.00001 -0.00209
Ni4 -0.00053 0.00022 0.00087
Cu1 0.00135 -0.00070 -0.00137
Cu2 -0.00088 -0.00502 0.00273
Cu3 0.01946 -0.00399 0.03533
Cu4 -0.00038 -0.00077 0.00017
Zn1 0.00099 -0.00044 -0.00130
Zn2 -0.00070 0.00199 0.00307
Zn3 0.00038 -0.00128 -0.00189
Zn4 -0.00033 0.00030 -0.00071
Zn5 0.00146 -0.00007 0.00079
Zn6 0.00017 0.00106 0.00269

Cl2 moved by 0.00435 0.00623 -0.01293; energy -124500.283564
Cl1 -0.00015 0.00051 -0.00243
Cl2 -0.02434 -0.02238 0.08822
Cl3 -0.00116 0.00109 -0.00069
Cl4 0.00076 -0.00290 -0.00041
Cl5 -0.00043 -0.00024 -0.00082
Cl6 -0.00056 0.00034 0.00003
Cl7 0.00619 0.00783 -0.00291
Cl8 0.00022 0.00025 0.00066
Cl9 0.00084 -0.00029 -0.00102
Cl10 0.00006 -0.00007 -0.00078
Cl11 0.00006 -0.00023 0.00055
Cl12 -0.00013 -0.00196 0.00001
Cl13 -0.00079 -0.00001 0.00038
Cl14 0.00552 -0.00196 0.00331
Cl15 0.00191 0.00308 -0.00113
Cl16 -0.00102 0.00019 0.00132
Cl17 0.00027 -0.00072 0.00009
Cl18 -0.00077 0.00003 0.00066
Cl19 -0.00413 0.00585 -0.00280
Cl20 0.00004 0.00027 0.00030
Cl21 -0.00250 -0.00286 -0.01814
Cl22 0.00022 -0.00024 -0.00105
Cl23 -0.00014 0.00037 0.00091
Cl24 0.00028 -0.00021 -0.00110
Cl25 -0.00019 0.00012 0.00106
Cl26 0.00228 -0.00080 0.00009
Cl27 0.00012 0.00000 0.00022
Cl28 0.00039 0.00042 -0.00044
Cl29 0.00006 -0.00010 0.00032
Cl30 -0.00014 0.00012 0.00072
Cl31 0.00094 -0.00064 -0.00077
Cl32 -0.00043 0.00053 0.00029
Cl33 0.00034 -0.00126 0.00114
Cl34 -0.00049 0.00025 -0.00010
Cl35 -0.00022 0.00040 0.00041
Cl36 0.00009 -0.00080 0.00019
Mn1 0.03335 0.00278 -0.02827
Mn2 -0.00015 -0.00035 -0.00102
Mn3 0.00193 0.00144 -0.00156
Mn4 -0.00144 0.00047 0.00038
Ni1 -0.00023 -0.00111 0.00026
Ni2 -0.00013 0.00058 -0.00047
Ni3 -0.00059 0.00003 -0.00063
Ni4 -0.00084 -0.00136 0.00031
Cu1 0.00013 -0.00071 -0.00025
Cu2 0.00141 0.00638 -0.00103
Cu3 -0.01774 0.00442 -0.03356
Cu4 -0.00093 -0.00036 -0.00042
Zn1 0.00094 -0.00010 -0.00044
Zn2 -0.00063 0.00310 0.00096
Zn3 0.00134 -0.00076 -0.00065
Zn4 0.00081 0.00058 0.00044
Zn5 0.00164 0.00022 0.00028
Zn6 -0.00185 0.00075 -0.00059

Cl3 moved by 0.01500 0.00000 -0.00001; energy -124500.283674
Cl1 0.00185 -0.00483 -0.00352
Cl2 0.00084 -0.00055 0.00021
Cl3 -0.07728 0.00197 0.00396
Cl4 -0.00055 0.00021 0.00026
Cl5 0.00220 -0.00601 -0.00465
Cl6 -0.00054 0.00035 0.00018
Cl7 0.00042 -0.00084 -0.00067
Cl8 0.00128 -0.00029 -0.00048
Cl9 0.00043 0.00000 -0.00093
Cl10 0.00390 0.00985 -0.00457
Cl11 -0.00021 -0.00038 0.00047
Cl12 -0.00174 -0.00059 -0.00019
Cl13 -0.00022 -0.00001 0.00058
Cl14 0.00005 -0.00066 -0.00041
Cl15 0.01399 0.00143 0.00078
Cl16 -0.00103 0.00033 0.00049
Cl17 0.00190 0.00393 0.00213
Cl18 -0.00065 0.00012 0.00127
Cl19 -0.00051 -0.00022 -0.00108
Cl20 0.00005 0.00028 0.00037
Cl21 -0.00016 0.00002 0.00022
Cl22 0.00126 -0.00047 -0.00066
Cl23 0.00009 0.00114 0.00130
Cl24 0.00057 0.00010 -0.00102
Cl25 0.00213 0.00641 0.00555
Cl26 0.00064 0.00010 -0.00179
Cl27 0.01294 -0.00081 -0.00030
Cl28 0.00019 0.00046 -0.00061
Cl29 0.00057 -0.00037 0.00002
Cl30 -0.00053 0.00005 0.00085
Cl31 0.00087 -0.00011 -0.00082
Cl32 -0.00664 0.00049 0.00308
Cl33 0.00106 -0.00038 -0.00037
Cl34 0.00467 -0.01209 0.00427
Cl35 -0.00017 0.00053 0.00070
Cl36 0.00053 -0.00065 -0.00066
Mn1 -0.00024 0.00053 0.00144
Mn2 0.00042 -0.00087 -0.00114
Mn3 0.00127 -0.00071 -0.00149
Mn4 -0.00080 0.00024 0.00157
Ni1 0.01982 0.00133 -0.01339
Ni2 0.01009 -0.00099 0.00017
Ni3 -0.00340 0.00008 -0.00182
Ni4 -0.00271 -0.00218 -0.00011
Cu1 -0.00022 -0.00023 -0.00004
Cu2 0.00064 0.00199 0.00099
Cu3 0.00006 0.00013 0.00041
Cu4 -0.00065 -0.00033 -0.00022
Zn1 -0.00044 -0.00052 -0.00186
Zn2 -0.00033 0.00136 0.00199
Zn3 0.00288 -0.00096 -0.00148
Zn4 0.01366 0.00005 0.00824
Zn5 -0.00097 0.00197 0.00169
Zn6 -0.00134 0.00059 0.00111

Cl3 moved by -0.01500 0.00000 0.00001; energy -124500.283680
Cl1 -0.00210 0.00570 0.00406
Cl2 -0.00054 0.00137 -0.00164
Cl3 0.07666 -0.00235 -0.00054
Cl4 -0.00001 0.00020 0.00051
Cl5 -0.00280 0.00530 0.00234
Cl6 -0.00092 0.00051 0.00034
Cl7 0.00029 -0.00038 -0.00019
Cl8 -0.00107 0.00050 0.00254
Cl9 0.00053 0.00002 -0.00060
Cl10 -0.00392 -0.01018 0.00324
Cl11 0.00000 0.00021 0.00084
Cl12 0.00125 -0.00040 -0.00025
Cl13 -0.00160 0.00009 0.00030
Cl14 -0.00007 -0.00064 -0.00039
Cl15 -0.01307 -0.00060 0.00090
Cl16 -0.00111 0.00032 0.00022
Cl17 -0.00136 -0.00564 -0.00252
Cl18 -0.00058 0.00010 0.00033
Cl19 -0.00008 -0.00010 -0.00120
Cl20 0.00006 0.00015 0.00061
Cl21 -0.00013 -0.00011 0.00016
Cl22 -0.00124 -0.00052 -0.00081
Cl23 -0.00062 0.00024 0.00092
Cl24 -0.00026 -0.00073 -0.00130
Cl25 -0.00223 -0.00609 -0.00318
Cl26 -0.00022 -0.00163 -0.00061
Cl27 -0.01309 0.00075 0.00074
Cl28 0.00015 0.00047 -0.00030
Cl29 -0.00080 -0.00027 -0.00007
Cl30 0.00008 0.00015 0.00136
Cl31 0.00023 -0.00073 -0.00115
Cl32 0.00594 0.00052 -0.00182
Cl33 0.00093 -0.00049 -0.00060
Cl34 -0.00520 0.01246 -0.00437
Cl35 0.00034 0.00082 0.00019
Cl36 0.00013 0.00004 -0.00012
Mn1 -0.00096 0.00038 0.00118
Mn2 0.00036 -0.00064 -0.00145
Mn3 0.00127 -0.00032 -0.00098
Mn4 -0.00069 0.00062 0.00113
Ni1 -0.01896 -0.00266 0.01042
Ni2 -0.01069 0.00207 -0.00046
Ni3 0.00338 -0.00004 -0.00085
Ni4 0.00135 0.00106 0.00131
Cu1 0.00172 -0.00118 -0.00159
Cu2 -0.00013 -0.00044 0.00081
Cu3 0.00080 0.00014 0.00091
Cu4 -0.00066 -0.00080 -0.00004
Zn1 0.00238 -0.00004 0.00012
Zn2 -0.00101 0.00374 0.00205
Zn3 -0.00119 -0.00110 -0.00108
Zn4 -0.01426 0.00078 -0.00980
Zn5 0.00406 -0.00185 -0.00062
Zn6 -0.00033 0.00126 0.00101

Cl3 moved by -0.00480 0.01421 0.00001; energy -124500.283632
Cl1 -0.00550 0.00627 0.00651
Cl2 -0.00126 0.00187 -0.00215
Cl3 0.02655 -0.07908 0.00543
Cl4 -0.00019 0.00013 0.00033
Cl5 -0.00729 0.00606 0.00477
Cl6 -0.00081 0.00045 0.00033
Cl7 0.00008 -0.00007 -0.00019
Cl8 -0.00059 -0.00127 0.00158
Cl9 0.00049 0.00005 -0.00081
Cl10 0.00820 0.00414 -0.00674
Cl11 -0.00016 0.00045 0.00075
Cl12 0.00010 0.00132 0.00076
Cl13 -0.00121 -0.00005 0.00022
Cl14 0.00003 -0.00032 -0.00021
Cl15 -0.00437 -0.00117 0.00062
Cl16 -0.00109 0.00036 0.00043
Cl17 0.00451 0.00237 0.00298
Cl18 -0.00059 0.00028 0.00129
Cl19 -0.00027 0.00030 -0.00084
Cl20 0.00018 -0.00045 0.00046
Cl21 -0.00011 0.00000 0.00018
Cl22 -0.00046 -0.00104 -0.00074
Cl23 -0.00002 0.00131 0.00131
Cl24 0.00043 0.00004 -0.00113
Cl25 0.00368 0.00408 0.00515
Cl26 0.00084 0.00037 -0.00187
Cl27 -0.00311 -0.00134 0.00023
Cl28 0.00016 0.00046 -0.00035
Cl29 -0.00035 -0.00035 -0.00008
Cl30 0.00011 0.00031 0.00154
Cl31 0.00084 0.00003 -0.00077
Cl32 0.00137 -0.00154 0.00205
Cl33 0.00090 -0.00043 -0.00054
Cl34 -0.01060 0.01104 -0.00771
Cl35 0.00004 0.00123 0.00055
Cl36 -0.00008 0.00030 -0.00027
Mn1 -0.00067 -0.00003 0.00183
Mn2 0.00011 -0.00086 -0.00134
Mn3 0.00141 -0.00068 -0.00133
Mn4 -0.00105 0.00040 0.00150
Ni1 -0.00241 0.00732 0.00041
Ni2 -0.00449 0.03448 -0.00200
Ni3 0.00108 0.00069 -0.00122
Ni4 -0.00181 0.00054 0.00044
Cu1 0.00220 -0.00054 -0.00219
Cu2 0.00064 -0.00092 0.00029
Cu3 0.00097 0.00002 0.00094
Cu4 -0.00053 -0.00094 -0.00020
Zn1 -0.00006 -0.00006 -0.00216
Zn2 -0.00133 0.00122 0.00134
Zn3 0.00060 -0.00195 -0.00318
Zn4 -0.00905 0.00480 -0.00672
Zn5 0.00452 0.00028 -0.00017
Zn6 -0.00058 0.00011 0.00070

Cl3 moved by 0.00480 -0.01421 -0.00001; energy -124500.283651
Cl1 0.00540 -0.00547 -0.00612
Cl2 0.00161 -0.00107 0.00077
Cl3 -0.02673 0.07534 -0.00470
Cl4 -0.00038 0.00027 0.00047
Cl5 0.00654 -0.00672 -0.00699
Cl6 -0.00065 0.00041 0.00018
Cl7 0.00064 -0.00115 -0.00066
Cl8 0.00081 0.00150 0.00051
Cl9 0.00046 -0.00004 -0.00072
Cl10 -0.00813 -0.00455 0.00540
Cl11 -0.00005 -0.00063 0.00056
Cl12 -0.00058 -0.00231 -0.00119
Cl13 -0.00060 0.00014 0.00068
Cl14 -0.00005 -0.00098 -0.00060
Cl15 0.00488 0.00199 0.00107
Cl16 -0.00105 0.00029 0.00028
Cl17 -0.00391 -0.00416 -0.00337
Cl18 -0.00063 -0.00007 0.00031
Cl19 -0.00032 -0.00063 -0.00143
Cl20 -0.00009 0.00088 0.00050
Cl21 -0.00018 -0.00009 0.00021
Cl22 0.00049 0.00003 -0.00072
Cl23 -0.00051 0.00008 0.00090
Cl24 -0.00012 -0.00068 -0.00119
Cl25 -0.00383 -0.00366 -0.00277
Cl26 -0.00043 -0.00189 -0.00052
Cl27 0.00337 0.00125 0.00019
Cl28 0.00018 0.00047 -0.00057
Cl29 0.00013 -0.00030 0.00002
Cl30 -0.00057 -0.00011 0.00067
Cl31 0.00025 -0.00088 -0.00120
Cl32 -0.00209 0.00256 -0.00078
Cl33 0.00110 -0.00044 -0.00043
Cl34 0.00985 -0.01060 0.00746
Cl35 0.00012 0.00011 0.00034
Cl36 0.00073 -0.00091 -0.00051
Mn1 -0.00052 0.00095 0.00079
Mn2 0.00068 -0.00065 -0.00125
Mn3 0.00112 -0.00036 -0.00116
Mn4 -0.00044 0.00046 0.00120
Ni1 0.00195 -0.00868 -0.00189
Ni2 0.00383 -0.02990 0.00182
Ni3 -0.00110 -0.00067 -0.00151
Ni4 0.00045 -0.00165 0.00076
Cu1 -0.00072 -0.00090 0.00057
Cu2 -0.00012 0.00247 0.00150
Cu3 -0.00012 0.00025 0.00037
Cu4 -0.00078 -0.00019 -0.00006
Zn1 0.00200 -0.00051 0.00041
Zn2 -0.00002 0.00388 0.00270
Zn3 0.00111 -0.00011 0.00062
Zn4 0.00951 -0.00405 0.00642
Zn5 -0.00142 -0.00011 0.00125
Zn6 -0.00108 0.00174 0.00142

Cl3 moved by -0.00435 -0.00623 0.01293; energy -124500.283568
Cl1 -0.00089 0.00380 0.00073
Cl2 0.00136 -0.00062 0.00047
Cl3 0.02238 0.03785 -0.08025
Cl4 -0.00032 0.00019 0.00410
Cl5 -0.00262 0.00449 -0.00021
Cl6 -0.00089 0.00061 0.00045
Cl7 0.00020 -0.00056 -0.00021
Cl8 -0.00137 0.00105 0.00088
Cl9 0.00030 -0.00017 -0.00032
Cl10 -0.00849 -0.01292 0.00438
Cl11 -0.00011 -0.00005 0.00091
Cl12 0.00027 -0.00045 -0.00159
Cl13 -0.00111 0.00007 0.00038
Cl14 0.00002 -0.00075 -0.00045
Cl15 -0.00329 0.00046 -0.00102
Cl16 -0.00096 0.00037 0.00045
Cl17 0.00067 0.00036 -0.00092
Cl18 -0.00022 0.00050 0.00082
Cl19 -0.00019 -0.00019 -0.00109
Cl20 -0.00012 0.00037 0.00004
Cl21 -0.00013 -0.00008 0.00041
Cl22 -0.00020 -0.00026 -0.00100
Cl23 -0.00039 0.00053 0.00147
Cl24 0.00002 -0.00056 -0.00152
Cl25 -0.00012 0.00036 -0.00053
Cl26 -0.00079 -0.00254 -0.00012
Cl27 -0.00367 0.00075 -0.00100
Cl28 0.00002 0.00052 -0.00024
Cl29 -0.00047 -0.00027 -0.00014
Cl30 -0.00061 0.00047 0.00127
Cl31 0.00041 -0.00059 -0.00054
Cl32 0.00004 0.00351 0.01842
Cl33 0.00119 -0.00045 -0.00022
Cl34 0.00615 -0.00744 0.00208
Cl35 0.00024 0.00066 0.00054
Cl36 0.00032 -0.00037 -0.00070
Mn1 -0.00057 0.00114 0.00019
Mn2 0.00106 -0.00066 -0.00216
Mn3 0.00061 -0.00081 -0.00193
Mn4 -0.00036 0.00060 0.00052
Ni1 -0.02065 -0.00579 0.02730
Ni2 -0.00262 -0.01899 0.00777
Ni3 0.00114 -0.00016 -0.00007
Ni4 0.00023 -0.00042 0.00236
Cu1 0.00114 -0.00119 -0.00084
Cu2 0.00008 0.00011 0.00117
Cu3 -0.00012 -0.00012 0.00007
Cu4 -0.00067 -0.00076 -0.00057
Zn1 0.00132 -0.00040 -0.00042
Zn2 -0.00081 0.00225 0.00223
Zn3 0.00016 -0.00341 -0.00081
Zn4 0.01212 -0.00077 0.01589
Zn5 0.00183 -0.00097 0.00235
Zn6 -0.00054 0.00169 0.00123

Cl3 moved by 0.00435 0.00623 -0.01293; energy -124500.283544
Cl1 0.00061 -0.00284 -0.00013
Cl2 -0.00103 0.00143 -0.00189
Cl3 -0.02427 -0.03854 0.08297
Cl4 -0.00024 0.00022 -0.00314
Cl5 0.00203 -0.00526 -0.00220
Cl6 -0.00057 0.00026 0.00007
Cl7 0.00051 -0.00067 -0.00064
Cl8 0.00160 -0.00085 0.00124
Cl9 0.00065 0.00018 -0.00120
Cl10 0.00871 0.01283 -0.00581
Cl11 -0.00010 -0.00012 0.00041
Cl12 -0.00077 -0.00055 0.00114
Cl13 -0.00070 0.00002 0.00052
Cl14 -0.00005 -0.00055 -0.00036
Cl15 0.00375 0.00034 0.00274
Cl16 -0.00118 0.00028 0.00026
Cl17 -0.00014 -0.00216 0.00048
Cl18 -0.00100 -0.00028 0.00079
Cl19 -0.00040 -0.00014 -0.00119
Cl20 0.00021 0.00006 0.00093
Cl21 -0.00016 -0.00002 -0.00003
Cl22 0.00023 -0.00075 -0.00047
Cl23 -0.00014 0.00086 0.00076
Cl24 0.00028 -0.00007 -0.00081
Cl25 0.00004 0.00010 0.00296
Cl26 0.00117 0.00096 -0.00225
Cl27 0.00393 -0.00081 0.00139
Cl28 0.00031 0.00041 -0.00068
Cl29 0.00024 -0.00038 0.00008
Cl30 0.00016 -0.00027 0.00094
Cl31 0.00067 -0.00026 -0.00143
Cl32 -0.00074 -0.00259 -0.01776
Cl33 0.00081 -0.00042 -0.00074
Cl34 -0.00675 0.00769 -0.00211
Cl35 -0.00007 0.00068 0.00036
Cl36 0.00033 -0.00024 -0.00009
Mn1 -0.00063 -0.00020 0.00242
Mn2 -0.00024 -0.00086 -0.00045
Mn3 0.00190 -0.00022 -0.00057
Mn4 -0.00111 0.00025 0.00217
Ni1 0.02203 0.00437 -0.03051
Ni2 0.00199 0.02054 -0.00785
Ni3 -0.00115 0.00019 -0.00266
Ni4 -0.00160 -0.00067 -0.00116
Cu1 0.00035 -0.00024 -0.00080
Cu2 0.00044 0.00145 0.00063
Cu3 0.00097 0.00039 0.00124
Cu4 -0.00064 -0.00037 0.00030
Zn1 0.00062 -0.00017 -0.00134
Zn2 -0.00053 0.00285 0.00182
Zn3 0.00153 0.00136 -0.00178
Zn4 -0.01203 0.00149 -0.01622
Zn5 0.00126 0.00113 -0.00125
Zn6 -0.00113 0.00018 0.00090

Cl4 moved by 0.01500 0.00000 -0.00001; energy -124500.283732
Cl1 0.00000 0.00055 0.00024
Cl2 0.00219 -0.00341 -0.00307
Cl3 -0.00042 -0.00012 0.00022
Cl4 -0.06929 0.00189 -0.00273
Cl5 0.00097 -0.00268 0.00074
Cl6 0.00062 -0.00352 -0.00278
Cl7 -0.00003 -0.00069 -0.00037
Cl8 0.00004 -0.00006 0.00077
Cl9 0.00357 0.00822 -0.00379
Cl10 -0.00003 -0.00018 -0.00083
Cl11 0.00098 -0.00027 0.00051
Cl12 -0.00032 -0.00070 -0.00036
Cl13 -0.00113 -0.00001 0.00015
Cl14 0.00066 -0.00070 -0.00045
Cl15 0.00022 0.00039 0.00072
Cl16 0.00844 0.00019 0.00100
Cl17 0.00105 0.00050 -0.00128
Cl18 0.00068 0.00428 0.00385
Cl19 -0.00021 -0.00049 -0.00130
Cl20 -0.00014 0.00011 0.00070
Cl21 0.00365 -0.00826 0.00297
Cl22 0.00004 -0.00055 -0.00064
Cl23 -0.00530 0.00066 0.00141
Cl24 0.00049 -0.00003 -0.00106
Cl25 -0.00011 0.00026 0.00167
Cl26 0.00121 0.00211 0.00035
Cl27 0.00009 -0.00007 0.00036
Cl28 0.01121 0.00119 -0.00074
Cl29 0.00002 -0.00032 0.00003
Cl30 0.00049 0.00006 0.00115
Cl31 0.00100 -0.00004 -0.00085
Cl32 -0.00002 0.00086 0.00062
Cl33 0.00211 -0.00018 -0.00044
Cl34 -0.00030 0.00015 0.00013
Cl35 0.00102 0.00107 0.00094
Cl36 0.00022 -0.00044 -0.00028
Mn1 0.00484 -0.00037 0.00124
Mn2 0.01620 0.00058 -0.01570
Mn3 0.02120 -0.00096 0.01601
Mn4 -0.00327 -0.00134 0.00041
Ni1 -0.00023 -0.00083 -0.00054
Ni2 0.00013 0.00066 -0.00005
Ni3 0.00005 0.00031 -0.00137
Ni4 -0.00079 -0.00065 0.00082
Cu1 -0.00017 -0.00049 -0.00017
Cu2 0.00068 0.00190 0.00098
Cu3 -0.00173 0.00126 0.00141
Cu4 -0.00267 -0.00049 -0.00026
Zn1 0.00289 -0.00015 -0.00109
Zn2 -0.00105 0.00224 0.00202
Zn3 -0.00040 -0.00174 -0.00210
Zn4 0.00023 0.00025 -0.00033
Zn5 0.00110 0.00016 0.00015
Zn6 -0.00070 -0.00014 0.00101

Cl4 moved by -0.01500 0.00000 0.00001; energy -124500.283741
Cl1 -0.00027 0.00040 0.00032
Cl2 -0.00190 0.00422 0.00163
Cl3 0.00013 -0.00014 0.00049
Cl4 0.06858 -0.00160 0.00087
Cl5 -0.00159 0.00189 -0.00314
Cl6 -0.00207 0.00439 0.00330
Cl7 0.00074 -0.00050 -0.00046
Cl8 0.00018 0.00033 0.00133
Cl9 -0.00258 -0.00827 0.00229
Cl10 0.00003 -0.00018 -0.00046
Cl11 -0.00116 0.00009 0.00077
Cl12 -0.00020 -0.00030 -0.00007
Cl13 -0.00070 0.00010 0.00070
Cl14 -0.00064 -0.00063 -0.00041
Cl15 0.00028 0.00041 0.00095
Cl16 -0.01038 0.00045 -0.00026
Cl17 -0.00049 -0.00227 0.00084
Cl18 -0.00191 -0.00404 -0.00222
Cl19 -0.00036 0.00018 -0.00098
Cl20 0.00022 0.00033 0.00026
Cl21 -0.00400 0.00810 -0.00250
Cl22 0.00001 -0.00045 -0.00079
Cl23 0.00476 0.00070 0.00072
Cl24 -0.00017 -0.00061 -0.00122
Cl25 0.00002 0.00014 0.00073
Cl26 -0.00075 -0.00363 -0.00276
Cl27 0.00016 -0.00003 0.00006
Cl28 -0.01114 -0.00030 -0.00019
Cl29 -0.00025 -0.00036 -0.00007
Cl30 -0.00094 0.00015 0.00109
Cl31 0.00010 -0.00080 -0.00112
Cl32 -0.00068 0.00014 0.00050
Cl33 -0.00013 -0.00070 -0.00056
Cl34 -0.00022 0.00005 -0.00015
Cl35 -0.00089 0.00029 -0.00004
Cl36 0.00042 -0.00017 -0.00048
Mn1 -0.00604 0.00137 0.00141
Mn2 -0.01633 -0.00206 0.01439
Mn3 -0.01754 0.00000 -0.01706
Mn4 0.00175 0.00222 0.00229
Ni1 -0.00027 -0.00054 -0.00095
Ni2 -0.00074 0.00053 -0.00021
Ni3 -0.00007 -0.00027 -0.00136
Ni4 -0.00058 -0.00046 0.00038
Cu1 0.00167 -0.00092 -0.00147
Cu2 -0.00016 -0.00036 0.00081
Cu3 0.00260 -0.00097 -0.00008
Cu4 0.00136 -0.00064 -0.00005
Zn1 -0.00096 -0.00038 -0.00066
Zn2 -0.00030 0.00286 0.00201
Zn3 0.00210 -0.00031 -0.00046
Zn4 0.00024 0.00062 0.00005
Zn5 0.00200 0.00000 0.00093
Zn6 -0.00097 0.00196 0.00109

Cl4 moved by -0.00480 0.01421 0.00001; energy -124500.283760
Cl1 -0.00015 0.00054 0.00032
Cl2 -0.00554 0.00552 0.00357
Cl3 -0.00005 -0.00020 0.00035
Cl4 0.02340 -0.06147 0.00954
Cl5 -0.00317 0.00306 -0.00452
Cl6 -0.00430 0.00508 0.00481
Cl7 0.00024 0.00116 0.00023
Cl8 0.00000 0.00069 0.00117
Cl9 0.00726 0.00281 -0.00584
Cl10 0.00001 -0.00014 -0.00073
Cl11 -0.00066 -0.00042 0.00074
Cl12 -0.00035 0.00002 -0.00012
Cl13 -0.00069 0.00032 0.00089
Cl14 -0.00029 -0.00054 -0.00043
Cl15 0.00026 0.00038 0.00089
Cl16 -0.00313 -0.00074 0.00001
Cl17 0.00130 0.00045 -0.00131
Cl18 0.00208 0.00256 0.00361
Cl19 -0.00059 0.00041 -0.00113
Cl20 0.00001 0.00076 0.00060
Cl21 -0.00858 0.00701 -0.00555
Cl22 0.00008 -0.00043 -0.00073
Cl23 0.00127 -0.00069 0.00346
Cl24 0.00045 0.00020 -0.00092
Cl25 -0.00002 0.00043 0.00163
Cl26 0.00347 0.00212 0.00120
Cl27 0.00008 -0.00008 0.00022
Cl28 -0.00381 -0.00118 -0.00062
Cl29 -0.00017 -0.00009 0.00009
Cl30 -0.00053 0.00008 0.00094
Cl31 0.00083 0.00010 -0.00094
Cl32 -0.00014 0.00100 0.00064
Cl33 0.00033 -0.00099 -0.00063
Cl34 -0.00020 0.00010 -0.00024
Cl35 0.00015 0.00024 0.00044
Cl36 0.00022 0.00043 -0.00017
Mn1 -0.00256 0.02771 0.00088
Mn2 -0.00027 0.00308 0.00035
Mn3 -0.00917 0.00366 -0.00926
Mn4 -0.00198 0.00159 0.00104
Ni1 -0.00044 -0.00071 -0.00075
Ni2 -0.00053 0.00028 0.00049
Ni3 0.00010 -0.00043 -0.00140
Ni4 -0.00108 -0.00049 0.00089
Cu1 0.00219 -0.00084 -0.00205
Cu2 0.00057 -0.00117 0.00033
Cu3 0.00293 0.00010 0.00025
Cu4 -0.00007 0.00004 -0.00013
Zn1 0.00048 -0.00143 -0.00280
Zn2 -0.00057 0.00153 0.00166
Zn3 -0.00001 -0.00096 -0.00245
Zn4 0.00025 0.00030 -0.00013
Zn5 0.00233 -0.00017 0.00112
Zn6 -0.00128 -0.00059 0.00050

Cl4 moved by 0.00480 -0.01421 -0.00001; energy -124500.283739
Cl1 -0.00012 0.00041 0.00025
Cl2 0.00596 -0.00479 -0.00509
Cl3 -0.00024 -0.00006 0.00035
Cl4 -0.02396 0.06453 -0.00858
Cl5 0.00246 -0.00379 0.00203
Cl6 0.00277 -0.00417 -0.00421
Cl7 0.00048 -0.00235 -0.00107
Cl8 0.00021 -0.00042 0.00094
Cl9 -0.00638 -0.00279 0.00438
Cl10 -0.00001 -0.00022 -0.00057
Cl11 0.00045 0.00024 0.00054
Cl12 -0.00017 -0.00103 -0.00031
Cl13 -0.00113 -0.00023 -0.00003
Cl14 0.00031 -0.00078 -0.00042
Cl15 0.00024 0.00042 0.00078
Cl16 0.00095 0.00139 0.00071
Cl17 -0.00073 -0.00224 0.00087
Cl18 -0.00327 -0.00236 -0.00198
Cl19 0.00002 -0.00072 -0.00116
Cl20 0.00007 -0.00033 0.00036
Cl21 0.00843 -0.00723 0.00616
Cl22 -0.00003 -0.00057 -0.00071
Cl23 -0.00179 0.00203 -0.00135
Cl24 -0.00012 -0.00084 -0.00136
Cl25 -0.00008 -0.00003 0.00078
Cl26 -0.00307 -0.00364 -0.00363
Cl27 0.00016 -0.00002 0.00020
Cl28 0.00418 0.00208 -0.00031
Cl29 -0.00006 -0.00059 -0.00013
Cl30 0.00006 0.00011 0.00128
Cl31 0.00027 -0.00094 -0.00102
Cl32 -0.00056 0.00000 0.00047
Cl33 0.00167 0.00013 -0.00036
Cl34 -0.00032 0.00009 0.00021
Cl35 -0.00001 0.00111 0.00048
Cl36 0.00041 -0.00103 -0.00060
Mn1 0.00132 -0.02942 0.00163
Mn2 0.00106 -0.00464 -0.00297
Mn3 0.01168 -0.00458 0.00677
Mn4 0.00048 -0.00074 0.00164
Ni1 -0.00007 -0.00065 -0.00075
Ni2 -0.00009 0.00090 -0.00075
Ni3 -0.00012 0.00047 -0.00133
Ni4 -0.00029 -0.00062 0.00031
Cu1 -0.00068 -0.00056 0.00040
Cu2 -0.00005 0.00271 0.00146
Cu3 -0.00208 0.00016 0.00107
Cu4 -0.00123 -0.00117 -0.00012
Zn1 0.00144 0.00092 0.00105
Zn2 -0.00078 0.00358 0.00238
Zn3 0.00172 -0.00107 -0.00011
Zn4 0.00022 0.00058 -0.00014
Zn5 0.00079 0.00033 -0.00003
Zn6 -0.00038 0.00242 0.00161

Cl4 moved by -0.00435 -0.00623 0.01293; energy -124500.283630
Cl1 -0.00025 0.00059 0.00048
Cl2 -0.00188 0.00346 -0.00026
Cl3 -0.00018 -0.00021 0.00387
Cl4 0.01807 0.03482 -0.07431
Cl5 0.00204 -0.00306 0.00123
Cl6 -0.00152 0.00297 0.00090
Cl7 0.00061 -0.00079 -0.00084
Cl8 0.00003 0.00017 0.00138
Cl9 -0.00654 -0.01043 0.00263
Cl10 -0.00015 -0.00030 -0.00023
Cl11 -0.00099 0.00016 0.00068
Cl12 -0.00041 -0.00060 0.00001
Cl13 -0.00114 0.00041 0.00060
Cl14 -0.00025 -0.00070 -0.00052
Cl15 0.00015 0.00047 0.00104
Cl16 -0.00371 0.00071 -0.00089
Cl17 -0.00137 -0.00340 0.00161
Cl18 -0.00070 0.00015 -0.00057
Cl19 -0.00028 -0.00028 -0.00140
Cl20 0.00018 0.00023 0.00061
Cl21 0.00474 -0.00461 0.00125
Cl22 0.00004 -0.00053 -0.00050
Cl23 0.00147 0.00386 0.01234
Cl24 -0.00008 -0.00061 -0.00067
Cl25 0.00034 0.00067 0.00129
Cl26 0.00070 0.00005 -0.00192
Cl27 0.00030 0.00007 0.00040
Cl28 -0.00336 0.00051 -0.00195
Cl29 0.00000 -0.00043 -0.00003
Cl30 -0.00043 0.00017 0.00109
Cl31 0.00039 -0.00071 -0.00139
Cl32 -0.00052 0.00041 0.00111
Cl33 0.00072 -0.00038 -0.00072
Cl34 -0.00018 0.00007 0.00039
Cl35 0.00021 0.00078 0.00035
Cl36 0.00050 -0.00057 -0.00030
Mn1 -0.00184 -0.01914 0.00466
Mn2 -0.02402 -0.00267 0.02802
Mn3 0.01640 -0.00108 0.01770
Mn4 0.00050 0.00072 0.00354
Ni1 0.00048 -0.00070 -0.00160
Ni2 -0.00021 0.00118 -0.00128
Ni3 -0.00008 -0.00021 -0.00188
Ni4 -0.00007 -0.00056 -0.00021
Cu1 0.00115 -0.00088 -0.00100
Cu2 0.00008 0.00078 0.00120
Cu3 0.00076 -0.00029 0.00237
Cu4 -0.00008 -0.00070 0.00102
Zn1 0.00029 -0.00251 -0.00053
Zn2 -0.00033 0.00352 0.00227
Zn3 0.00115 -0.00118 -0.00099
Zn4 -0.00044 0.00002 -0.00105
Zn5 0.00067 -0.00012 -0.00028
Zn6 -0.00102 0.00071 0.00131

Cl4 moved by 0.00435 0.00623 -0.01293; energy -124500.283628
Cl1 -0.00001 0.00035 0.00008
Cl2 0.00216 -0.00261 -0.00112
Cl3 -0.00012 -0.00005 -0.00332
Cl4 -0.01729 -0.03441 0.07368
Cl5 -0.00272 0.00230 -0.00365
Cl6 0.00008 -0.00215 -0.00042
Cl7 0.00010 -0.00039 0.00001
Cl8 0.00019 0.00009 0.00073
Cl9 0.00733 0.01019 -0.00406
Cl10 0.00015 -0.00006 -0.00107
Cl11 0.00081 -0.00034 0.00059
Cl12 -0.00011 -0.00040 -0.00044
Cl13 -0.00069 -0.00031 0.00025
Cl14 0.00027 -0.00062 -0.00033
Cl15 0.00035 0.00033 0.00064
Cl16 0.00154 -0.00008 0.00164
Cl17 0.00199 0.00171 -0.00209
Cl18 -0.00054 0.00002 0.00215
Cl19 -0.00029 -0.00002 -0.00088
Cl20 -0.00010 0.00019 0.00034
Cl21 -0.00504 0.00452 -0.00083
Cl22 0.00001 -0.00047 -0.00094
Cl23 -0.00196 -0.00242 -0.00988
Cl24 0.00041 -0.00003 -0.00161
Cl25 -0.00044 -0.00027 0.00111
Cl26 -0.00024 -0.00153 -0.00046
Cl27 -0.00006 -0.00018 0.00002
Cl28 0.00374 0.00040 0.00099
Cl29 -0.00023 -0.00025 -0.00001
Cl30 -0.00003 0.00003 0.00114
Cl31 0.00071 -0.00012 -0.00058
Cl32 -0.00018 0.00059 -0.00002
Cl33 0.00126 -0.00049 -0.00028
Cl34 -0.00035 0.00013 -0.00042
Cl35 -0.00008 0.00057 0.00056
Cl36 0.00013 -0.00003 -0.00046
Mn1 0.00071 0.01975 -0.00227
Mn2 0.02309 0.00140 -0.02911
Mn3 -0.01347 0.00021 -0.02013
Mn4 -0.00199 0.00013 -0.00085
Ni1 -0.00101 -0.00066 0.00011
Ni2 -0.00040 -0.00001 0.00103
Ni3 0.00006 0.00025 -0.00085
Ni4 -0.00132 -0.00054 0.00141
Cu1 0.00034 -0.00053 -0.00063
Cu2 0.00044 0.00074 0.00059
Cu3 0.00012 0.00056 -0.00106
Cu4 -0.00123 -0.00042 -0.00128
Zn1 0.00165 0.00197 -0.00120
Zn2 -0.00102 0.00155 0.00176
Zn3 0.00055 -0.00085 -0.00156
Zn4 0.00093 0.00085 0.00079
Zn5 0.00245 0.00028 0.00138
Zn6 -0.00066 0.00111 0.00080

Cl5 moved by 0.01500 0.00000 -0.00001; energy -124500.283598
Cl1 0.00007 0.00018 -0.00011
Cl2 -0.00001 0.00041 -0.00064
Cl3 0.00236 -0.00662 -0.00464
Cl4 0.00100 -0.00236 0.00238
Cl5 -0.08709 -0.00048 -0.00505
Cl6 -0.00096 0.00049 0.00020
Cl7 0.00108 -0.00350 -0.00202
Cl8 0.00053 0.00001 0.00098
Cl9 0.00036 -0.00015 -0.00096
Cl10 0.00124 -0.00052 -0.00203
Cl11 -0.00025 -0.00014 0.00049
Cl12 0.00321 0.00792 -0.00350
Cl13 -0.00058 0.00036 0.00070
Cl14 0.00040 -0.00031 -0.00031
Cl15 0.00100 0.00037 0.00093
Cl16 -0.00083 0.00044 0.00039
Cl17 0.01296 0.00049 -0.00015
Cl18 -0.00060 0.00014 0.00096
Cl19 0.00131 0.00406 0.00125
Cl20 0.00002 0.00025 0.00096
Cl21 -0.00016 -0.00014 0.00033
Cl22 -0.00058 -0.00052 -0.00117
Cl23 -0.00029 0.00080 0.00122
Cl24 0.00147 -0.00037 -0.00101
Cl25 -0.00038 0.00012 0.00143
Cl26 0.00036 -0.00105 -0.00147
Cl27 0.00310 0.00748 0.00586
Cl28 0.00108 0.00165 -0.00166
Cl29 0.01615 -0.00259 -0.00102
Cl30 -0.00025 0.00004 0.00096
Cl31 0.00128 -0.00056 -0.00105
Cl32 -0.00055 0.00046 0.00015
Cl33 0.00124 -0.00017 -0.00043
Cl34 -0.00716 0.00030 0.00269
Cl35 0.00009 0.00067 0.00053
Cl36 0.00297 -0.01008 0.00241
Mn1 -0.00019 0.00180 0.00150
Mn2 0.00106 -0.00081 -0.00131
Mn3 0.00067 -0.00054 -0.00163
Mn4 -0.00100 0.00011 0.00145
Ni1 -0.00155 -0.00019 0.00020
Ni2 0.02415 0.00249 -0.01644
Ni3 -0.00142 0.00015 -0.00236
Ni4 -0.00435 -0.00073 -0.00028
Cu1 0.00066 -0.00071 -0.00069
Cu2 0.00373 0.00025 0.00148
Cu3 0.00033 -0.00066 0.00056
Cu4 -0.00083 -0.00058 0.00014
Zn1 0.00108 -0.00058 -0.00113
Zn2 -0.00275 0.00061 0.00111
Zn3 0.00083 -0.00070 -0.00128
Zn4 0.00295 0.00043 -0.00020
Zn5 0.02564 -0.00083 0.01944
Zn6 -0.00264 0.00340 0.00183

Cl5 moved by -0.01500 0.00000 0.00001; energy -124500.283607
Cl1 -0.00033 0.00076 0.00068
Cl2 0.00030 0.00043 -0.00080
Cl3 -0.00265 0.00629 0.00530
Cl4 -0.00156 0.00271 -0.00155
Cl5 0.08650 -0.00046 0.00615
Cl6 -0.00050 0.00037 0.00029
Cl7 -0.00034 0.00230 0.00117
Cl8 -0.00030 0.00022 0.00111
Cl9 0.00059 0.00016 -0.00057
Cl10 -0.00126 0.00012 0.00070
Cl11 0.00004 -0.00003 0.00082
Cl12 -0.00374 -0.00885 0.00304
Cl13 -0.00124 -0.00028 0.00018
Cl14 -0.00042 -0.00100 -0.00051
Cl15 -0.00049 0.00043 0.00076
Cl16 -0.00131 0.00021 0.00032
Cl17 -0.01204 -0.00223 -0.00028
Cl18 -0.00063 0.00008 0.00064
Cl19 -0.00192 -0.00433 -0.00351
Cl20 0.00007 0.00018 0.00000
Cl21 -0.00013 0.00005 0.00007
Cl22 0.00065 -0.00049 -0.00028
Cl23 -0.00024 0.00058 0.00100
Cl24 -0.00116 -0.00025 -0.00130
Cl25 0.00029 0.00028 0.00098
Cl26 0.00007 -0.00046 -0.00094
Cl27 -0.00287 -0.00766 -0.00550
Cl28 -0.00076 -0.00076 0.00076
Cl29 -0.01685 0.00199 0.00100
Cl30 -0.00020 0.00016 0.00126
Cl31 -0.00019 -0.00028 -0.00092
Cl32 -0.00014 0.00054 0.00096
Cl33 0.00075 -0.00070 -0.00054
Cl34 0.00661 -0.00009 -0.00255
Cl35 0.00007 0.00068 0.00037
Cl36 -0.00230 0.00957 -0.00322
Mn1 -0.00100 -0.00088 0.00113
Mn2 -0.00027 -0.00071 -0.00128
Mn3 0.00186 -0.00050 -0.00086
Mn4 -0.00049 0.00074 0.00125
Ni1 0.00104 -0.00117 -0.00169
Ni2 -0.02315 -0.00121 0.01447
Ni3 0.00140 -0.00012 -0.00037
Ni4 0.00297 -0.00037 0.00154
Cu1 0.00083 -0.00071 -0.00094
Cu2 -0.00320 0.00128 0.00031
Cu3 0.00053 0.00093 0.00076
Cu4 -0.00048 -0.00055 -0.00041
Zn1 0.00087 0.00002 -0.00062
Zn2 0.00142 0.00447 0.00293
Zn3 0.00086 -0.00134 -0.00128
Zn4 -0.00248 0.00042 -0.00007
Zn5 -0.02406 0.00104 -0.02027
Zn6 0.00095 -0.00160 0.00029

Cl5 moved by -0.00480 0.01421 0.00001; energy -124500.283783
Cl1 -0.00038 0.00095 0.00060
Cl2 0.00036 0.00128 -0.00047
Cl3 -0.00621 0.00645 0.00760
Cl4 -0.00281 0.00365 -0.00255
Cl5 0.02738 -0.05694 0.00798
Cl6 -0.00064 0.00045 0.00029
Cl7 -0.00513 0.00562 0.00429
Cl8 0.00004 0.00008 0.00131
Cl9 0.00032 0.00056 -0.00048
Cl10 -0.00076 -0.00158 -0.00003
Cl11 -0.00017 0.00001 0.00059
Cl12 0.00916 0.00419 -0.00739
Cl13 -0.00072 0.00039 0.00057
Cl14 0.00014 -0.00024 -0.00034
Cl15 0.00009 0.00025 0.00075
Cl16 -0.00113 0.00041 0.00041
Cl17 -0.00375 -0.00261 -0.00034
Cl18 -0.00065 0.00011 0.00085
Cl19 0.00392 0.00390 0.00224
Cl20 0.00000 0.00038 0.00083
Cl21 -0.00031 0.00052 0.00033
Cl22 0.00038 -0.00105 -0.00064
Cl23 -0.00025 0.00071 0.00100
Cl24 -0.00009 -0.00074 -0.00111
Cl25 -0.00006 0.00073 0.00134
Cl26 -0.00018 0.00004 -0.00107
Cl27 0.00419 0.00364 0.00440
Cl28 0.00106 0.00129 -0.00134
Cl29 -0.00539 -0.00122 0.00019
Cl30 -0.00020 0.00010 0.00126
Cl31 0.00024 -0.00043 -0.00106
Cl32 -0.00025 0.00063 0.00105
Cl33 0.00117 -0.00011 -0.00030
Cl34 0.00183 -0.00235 0.00012
Cl35 0.00008 0.00072 0.00041
Cl36 -0.00773 0.01134 -0.00679
Mn1 -0.00059 -0.00223 0.00095
Mn2 0.00005 -0.00110 -0.00075
Mn3 0.00190 -0.00066 -0.00078
Mn4 -0.00066 -0.00020 0.00106
Ni1 0.00134 -0.00052 -0.00225
Ni2 -0.00350 0.00890 0.00134
Ni3 -0.00095 0.00043 -0.00239
Ni4 0.00043 0.00013 0.00100
Cu1 0.00057 -0.00073 -0.00096
Cu2 -0.00186 0.01029 0.00061
Cu3 0.00029 -0.00056 0.00032
Cu4 -0.00093 -0.00051 0.00010
Zn1 0.00100 -0.00043 -0.00095
Zn2 -0.00201 0.00372 0.00147
Zn3 0.00097 -0.00147 -0.00144
Zn4 -0.00028 -0.00013 -0.00236
Zn5 -0.01126 0.00332 -0.00998
Zn6 0.00192 0.00066 0.00052

Cl5 moved by 0.00480 -0.01421 -0.00001; energy -124500.283798
Cl1 0.00012 -0.00002 -0.00004
Cl2 -0.00007 -0.00044 -0.00098
Cl3 0.00608 -0.00685 -0.00708
Cl4 0.00234 -0.00336 0.00346
Cl5 -0.02807 0.05478 -0.01024
Cl6 -0.00083 0.00042 0.00022
Cl7 0.00565 -0.00666 -0.00497
Cl8 0.00019 0.00014 0.00078
Cl9 0.00062 -0.00054 -0.00105
Cl10 0.00076 0.00118 -0.00126
Cl11 -0.00004 -0.00018 0.00072
Cl12 -0.00945 -0.00514 0.00679
Cl13 -0.00110 -0.00030 0.00033
Cl14 -0.00017 -0.00107 -0.00046
Cl15 0.00042 0.00055 0.00095
Cl16 -0.00101 0.00024 0.00030
Cl17 0.00430 0.00084 -0.00008
Cl18 -0.00057 0.00011 0.00075
Cl19 -0.00448 -0.00420 -0.00449
Cl20 0.00008 0.00005 0.00014
Cl21 0.00003 -0.00061 0.00005
Cl22 -0.00035 0.00004 -0.00083
Cl23 -0.00028 0.00068 0.00122
Cl24 0.00040 0.00011 -0.00120
Cl25 -0.00003 -0.00032 0.00107
Cl26 0.00061 -0.00154 -0.00135
Cl27 -0.00401 -0.00368 -0.00400
Cl28 -0.00073 -0.00037 0.00044
Cl29 0.00516 0.00054 -0.00026
Cl30 -0.00026 0.00009 0.00095
Cl31 0.00085 -0.00042 -0.00092
Cl32 -0.00045 0.00037 0.00006
Cl33 0.00083 -0.00076 -0.00066
Cl34 -0.00238 0.00255 0.00001
Cl35 0.00009 0.00063 0.00048
Cl36 0.00820 -0.01166 0.00582
Mn1 -0.00061 0.00313 0.00169
Mn2 0.00075 -0.00041 -0.00184
Mn3 0.00062 -0.00037 -0.00170
Mn4 -0.00082 0.00105 0.00165
Ni1 -0.00187 -0.00086 0.00076
Ni2 0.00294 -0.00767 -0.00157
Ni3 0.00093 -0.00041 -0.00034
Ni4 -0.00182 -0.00123 0.00020
Cu1 0.00093 -0.00068 -0.00067
Cu2 0.00242 -0.00747 0.00121
Cu3 0.00057 0.00085 0.00100
Cu4 -0.00038 -0.00061 -0.00036
Zn1 0.00094 -0.00013 -0.00081
Zn2 0.00067 0.00137 0.00255
Zn3 0.00073 -0.00057 -0.00113
Zn4 0.00077 0.00097 0.00208
Zn5 0.01433 -0.00338 0.01100
Zn6 -0.00358 0.00120 0.00162

Cl5 moved by -0.00435 -0.00623 0.01293; energy -124500.283542
Cl1 -0.00034 0.00061 0.00052
Cl2 0.00030 0.00022 -0.00109
Cl3 -0.00156 0.00408 0.00137
Cl4 0.00200 -0.00270 0.00274
Cl5 0.01913 0.03073 -0.08737
Cl6 -0.00087 0.00062 0.00234
Cl7 -0.00010 0.00127 -0.00046
Cl8 -0.00011 0.00030 0.00123
Cl9 0.00033 -0.00016 -0.00055
Cl10 -0.00156 0.00054 -0.00091
Cl11 -0.00011 -0.00024 0.00115
Cl12 -0.00802 -0.01111 0.00442
Cl13 -0.00092 0.00004 0.00076
Cl14 -0.00009 -0.00090 -0.00079
Cl15 -0.00002 0.00040 0.00072
Cl16 -0.00110 0.00024 0.00031
Cl17 -0.00306 -0.00090 -0.00211
Cl18 -0.00047 0.00027 0.00100
Cl19 0.00001 0.00052 -0.00213
Cl20 0.00044 0.00067 0.00056
Cl21 0.00016 -0.00027 0.00033
Cl22 -0.00022 -0.00039 -0.00142
Cl23 -0.00017 0.00068 0.00145
Cl24 -0.00030 -0.00007 -0.00142
Cl25 0.00016 0.00026 0.00133
Cl26 0.00019 -0.00101 -0.00161
Cl27 0.00039 0.00048 -0.00161
Cl28 -0.00173 -0.00160 0.00162
Cl29 -0.00456 0.00087 -0.00149
Cl30 -0.00041 0.00020 0.00127
Cl31 0.00031 -0.00039 -0.00100
Cl32 -0.00063 0.00108 0.00086
Cl33 0.00086 -0.00077 -0.00018
Cl34 -0.00082 0.00294 0.01946
Cl35 0.00008 0.00065 0.00066
Cl36 0.00537 -0.00728 0.00139
Mn1 -0.00075 0.00071 0.00170
Mn2 0.00056 -0.00017 -0.00273
Mn3 0.00057 -0.00073 -0.00201
Mn4 -0.00051 0.00124 0.00152
Ni1 0.00034 -0.00117 -0.00092
Ni2 -0.02486 -0.00485 0.03312
Ni3 0.00028 -0.00017 -0.00102
Ni4 0.00065 -0.00049 0.00208
Cu1 0.00142 -0.00080 -0.00145
Cu2 -0.00002 -0.00916 0.00274
Cu3 0.00022 0.00003 0.00092
Cu4 -0.00005 -0.00061 -0.00112
Zn1 0.00038 -0.00068 -0.00155
Zn2 0.00034 0.00278 0.00394
Zn3 0.00091 -0.00142 -0.00183
Zn4 -0.00067 -0.00242 0.00024
Zn5 0.01952 -0.00177 0.02259
Zn6 -0.00092 -0.00020 0.00248

Cl5 moved by 0.00435 0.00623 -0.01293; energy -124500.283552
Cl1 0.00008 0.00033 0.00005
Cl2 -0.00001 0.00061 -0.00036
Cl3 0.00123 -0.00431 -0.00061
Cl4 -0.00250 0.00302 -0.00188
Cl5 -0.02149 -0.03168 0.08741
Cl6 -0.00059 0.00025 -0.00174
Cl7 0.00085 -0.00251 -0.00043
Cl8 0.00033 -0.00008 0.00087
Cl9 0.00062 0.00017 -0.00098
Cl10 0.00157 -0.00097 -0.00034
Cl11 -0.00011 0.00007 0.00017
Cl12 0.00773 0.01039 -0.00500
Cl13 -0.00089 0.00005 0.00014
Cl14 0.00007 -0.00041 -0.00002
Cl15 0.00053 0.00041 0.00098
Cl16 -0.00104 0.00041 0.00039
Cl17 0.00356 -0.00088 0.00173
Cl18 -0.00075 -0.00005 0.00060
Cl19 -0.00063 -0.00087 -0.00019
Cl20 -0.00036 -0.00024 0.00041
Cl21 -0.00044 0.00017 0.00006
Cl22 0.00025 -0.00062 -0.00004
Cl23 -0.00035 0.00070 0.00078
Cl24 0.00062 -0.00057 -0.00089
Cl25 -0.00025 0.00014 0.00109
Cl26 0.00024 -0.00051 -0.00081
Cl27 -0.00012 -0.00048 0.00208
Cl28 0.00199 0.00243 -0.00245
Cl29 0.00440 -0.00152 0.00138
Cl30 -0.00004 0.00000 0.00094
Cl31 0.00079 -0.00046 -0.00097
Cl32 -0.00006 -0.00009 0.00026
Cl33 0.00112 -0.00011 -0.00079
Cl34 0.00031 -0.00280 -0.02000
Cl35 0.00009 0.00070 0.00024
Cl36 -0.00479 0.00673 -0.00218
Mn1 -0.00045 0.00024 0.00094
Mn2 0.00023 -0.00133 0.00011
Mn3 0.00194 -0.00030 -0.00048
Mn4 -0.00098 -0.00036 0.00119
Ni1 -0.00085 -0.00020 -0.00059
Ni2 0.02646 0.00599 -0.03538
Ni3 -0.00030 0.00019 -0.00173
Ni4 -0.00203 -0.00061 -0.00089
Cu1 0.00009 -0.00062 -0.00019
Cu2 0.00050 0.01091 -0.00079
Cu3 0.00064 0.00025 0.00042
Cu4 -0.00125 -0.00052 0.00084
Zn1 0.00154 0.00011 -0.00022
Zn2 -0.00168 0.00234 0.00011
Zn3 0.00078 -0.00062 -0.00075
Zn4 0.00115 0.00328 -0.00054
Zn5 -0.01700 0.00176 -0.02161
Zn6 -0.00077 0.00206 -0.00035

Cl6 moved by 0.01500 0.00000 -0.00001; energy -124500.283695
Cl1 -0.00317 0.00002 0.00188
Cl2 0.00025 0.00028 -0.00093
Cl3 0.00005 -0.00014 0.00022
Cl4 0.00106 -0.00310 -0.00166
Cl5 -0.00054 -0.00039 -0.00141
Cl6 -0.07368 0.00247 0.00284
Cl7 0.00088 -0.00188 0.00057
Cl8 0.00101 -0.00540 -0.00196
Cl9 0.00009 -0.00026 -0.00073
Cl10 0.00009 -0.00047 -0.00091
Cl11 0.00316 0.00803 -0.00120
Cl12 -0.00023 -0.00049 -0.00041
Cl13 -0.01194 0.00023 0.00084
Cl14 0.00026 -0.00036 -0.00040
Cl15 0.00010 0.00031 0.00058
Cl16 -0.00016 0.00042 0.00038
Cl17 0.00030 -0.00090 -0.00035
Cl18 0.01354 -0.00043 0.00010
Cl19 0.00068 0.00124 -0.00263
Cl20 0.00263 0.00678 0.00535
Cl21 0.00015 -0.00037 -0.00009
Cl22 -0.00017 -0.00076 -0.00055
Cl23 0.00473 -0.01025 0.00543
Cl24 0.00014 -0.00032 -0.00100
Cl25 -0.00047 0.00032 0.00135
Cl26 0.00011 -0.00084 -0.00113
Cl27 -0.00017 -0.00028 0.00056
Cl28 0.00111 0.00326 0.00116
Cl29 -0.00015 -0.00038 0.00014
Cl30 0.02071 0.00063 0.00348
Cl31 0.00077 -0.00036 -0.00084
Cl32 0.00052 0.00036 0.00046
Cl33 0.00133 -0.00018 -0.00042
Cl34 0.00010 0.00047 0.00011
Cl35 0.00138 0.00077 0.00034
Cl36 0.00026 -0.00029 -0.00033
Mn1 -0.00032 0.00185 0.00143
Mn2 0.00534 -0.00027 -0.00097
Mn3 -0.00163 0.00130 -0.00004
Mn4 -0.00061 -0.00042 0.00129
Ni1 -0.00109 -0.00069 -0.00013
Ni2 -0.00039 0.00055 0.00007
Ni3 0.00207 0.00080 -0.00129
Ni4 -0.00074 -0.00022 0.00057
Cu1 0.02563 -0.00034 -0.01720
Cu2 0.00068 0.00071 0.00105
Cu3 0.00004 -0.00022 0.00077
Cu4 -0.00267 -0.00226 -0.00098
Zn1 0.01411 -0.00100 0.00544
Zn2 -0.00092 0.00232 0.00226
Zn3 -0.00382 -0.00115 -0.00104
Zn4 -0.00110 0.00019 -0.00125
Zn5 0.00173 0.00004 0.00039
Zn6 -0.00107 0.00109 0.00078

Cl6 moved by -0.01500 0.00000 0.00001; energy -124500.283713
Cl1 0.00278 0.00096 -0.00117
Cl2 0.00005 0.00057 -0.00049
Cl3 -0.00034 -0.00010 0.00048
Cl4 -0.00164 0.00346 0.00244
Cl5 -0.00008 -0.00043 -0.00094
Cl6 0.07298 -0.00194 -0.00515
Cl7 -0.00016 0.00069 -0.00144
Cl8 -0.00077 0.00557 0.00402
Cl9 0.00086 0.00029 -0.00079
Cl10 -0.00008 0.00009 -0.00038
Cl11 -0.00335 -0.00816 0.00254
Cl12 -0.00028 -0.00052 -0.00003
Cl13 0.01018 -0.00014 -0.00010
Cl14 -0.00026 -0.00095 -0.00044
Cl15 0.00041 0.00050 0.00109
Cl16 -0.00196 0.00022 0.00034
Cl17 0.00025 -0.00088 -0.00007
Cl18 -0.01436 0.00063 0.00147
Cl19 -0.00124 -0.00152 0.00032
Cl20 -0.00254 -0.00625 -0.00433
Cl21 -0.00046 0.00029 0.00050
Cl22 0.00020 -0.00024 -0.00089
Cl23 -0.00526 0.01146 -0.00315
Cl24 0.00018 -0.00033 -0.00129
Cl25 0.00034 0.00008 0.00104
Cl26 0.00032 -0.00067 -0.00128
Cl27 0.00041 0.00019 -0.00014
Cl28 -0.00075 -0.00237 -0.00209
Cl29 -0.00008 -0.00029 -0.00019
Cl30 -0.02174 -0.00041 -0.00125
Cl31 0.00033 -0.00048 -0.00113
Cl32 -0.00122 0.00065 0.00066
Cl33 0.00066 -0.00069 -0.00057
Cl34 -0.00062 -0.00026 -0.00013
Cl35 -0.00122 0.00056 0.00057
Cl36 0.00038 -0.00032 -0.00044
Mn1 -0.00087 -0.00093 0.00120
Mn2 -0.00450 -0.00109 -0.00162
Mn3 0.00415 -0.00231 -0.00243
Mn4 -0.00088 0.00127 0.00140
Ni1 0.00054 -0.00073 -0.00135
Ni2 -0.00021 0.00063 -0.00033
Ni3 -0.00206 -0.00077 -0.00143
Ni4 -0.00064 -0.00089 0.00063
Cu1 -0.02574 -0.00089 0.01716
Cu2 -0.00016 0.00084 0.00074
Cu3 0.00081 0.00049 0.00055
Cu4 0.00132 0.00114 0.00070
Zn1 -0.01113 0.00052 -0.00602
Zn2 -0.00043 0.00278 0.00179
Zn3 0.00552 -0.00088 -0.00155
Zn4 0.00157 0.00068 0.00096
Zn5 0.00138 0.00011 0.00069
Zn6 -0.00060 0.00075 0.00133

Cl6 moved by -0.00480 0.01421 0.00001; energy -124500.283752
Cl1 0.00142 -0.00088 -0.00091
Cl2 -0.00002 0.00082 -0.00044
Cl3 -0.00028 -0.00012 0.00055
Cl4 -0.00442 0.00456 0.00418
Cl5 -0.00018 -0.00039 -0.00088
Cl6 0.02486 -0.06253 0.00382
Cl7 -0.00104 0.00159 -0.00221
Cl8 -0.00298 0.00722 0.00573
Cl9 0.00051 0.00182 -0.00019
Cl10 -0.00024 0.00035 -0.00036
Cl11 0.00606 0.00285 -0.00307
Cl12 -0.00027 -0.00047 -0.00018
Cl13 0.00350 -0.00229 0.00380
Cl14 0.00006 -0.00034 -0.00019
Cl15 0.00019 0.00066 0.00134
Cl16 -0.00113 0.00018 0.00042
Cl17 0.00026 -0.00090 -0.00008
Cl18 -0.00436 -0.00110 0.00076
Cl19 0.00061 0.00065 -0.00203
Cl20 0.00380 0.00392 0.00403
Cl21 -0.00053 0.00054 0.00036
Cl22 0.00005 0.00015 -0.00055
Cl23 -0.01050 0.00998 -0.00636
Cl24 0.00018 -0.00023 -0.00122
Cl25 0.00023 -0.00055 0.00102
Cl26 0.00015 -0.00023 -0.00098
Cl27 0.00032 0.00029 0.00069
Cl28 0.00349 0.00302 0.00185
Cl29 -0.00013 -0.00028 -0.00001
Cl30 -0.00974 -0.00199 -0.00092
Cl31 0.00049 -0.00015 -0.00102
Cl32 -0.00058 0.00058 0.00062
Cl33 0.00119 -0.00012 -0.00048
Cl34 -0.00002 0.00064 0.00023
Cl35 -0.00038 -0.00012 0.00051
Cl36 0.00035 -0.00027 -0.00043
Mn1 -0.00023 -0.00183 0.00073
Mn2 -0.00201 0.02462 -0.00203
Mn3 0.00414 -0.00054 -0.00220
Mn4 -0.00123 -0.00082 0.00073
Ni1 0.00123 -0.00055 -0.00213
Ni2 -0.00035 0.00057 -0.00036
Ni3 -0.00069 -0.00135 -0.00346
Ni4 -0.00049 -0.00109 0.00046
Cu1 -0.00508 0.00472 0.00419
Cu2 0.00003 0.00068 0.00113
Cu3 0.00056 -0.00016 0.00038
Cu4 -0.00177 0.00094 -0.00044
Zn1 -0.00726 0.00449 -0.00515
Zn2 -0.00089 0.00259 0.00217
Zn3 0.00297 -0.00016 -0.00181
Zn4 -0.00086 0.00063 -0.00132
Zn5 0.00137 -0.00024 0.00031
Zn6 -0.00038 0.00062 0.00142

Cl6 moved by 0.00480 -0.01421 -0.00001; energy -124500.283721
Cl1 -0.00178 0.00181 0.00156
Cl2 0.00032 0.00004 -0.00098
Cl3 -0.00001 -0.00013 0.00014
Cl4 0.00393 -0.00426 -0.00348
Cl5 -0.00044 -0.00044 -0.00149
Cl6 -0.02621 0.06591 -0.00347
Cl7 0.00170 -0.00272 0.00129
Cl8 0.00312 -0.00688 -0.00354
Cl9 0.00044 -0.00179 -0.00133
Cl10 0.00024 -0.00071 -0.00093
Cl11 -0.00633 -0.00300 0.00442
Cl12 -0.00025 -0.00054 -0.00025
Cl13 -0.00528 0.00235 -0.00315
Cl14 -0.00004 -0.00098 -0.00066
Cl15 0.00032 0.00014 0.00034
Cl16 -0.00102 0.00047 0.00030
Cl17 0.00029 -0.00090 -0.00033
Cl18 0.00310 0.00133 0.00086
Cl19 -0.00117 -0.00096 -0.00026
Cl20 -0.00367 -0.00351 -0.00304
Cl21 0.00020 -0.00061 0.00007
Cl22 -0.00001 -0.00116 -0.00089
Cl23 0.01020 -0.00880 0.00879
Cl24 0.00014 -0.00041 -0.00106
Cl25 -0.00033 0.00096 0.00139
Cl26 0.00028 -0.00127 -0.00143
Cl27 -0.00008 -0.00040 -0.00027
Cl28 -0.00316 -0.00214 -0.00282
Cl29 -0.00010 -0.00040 -0.00003
Cl30 0.00929 0.00215 0.00316
Cl31 0.00061 -0.00069 -0.00094
Cl32 -0.00012 0.00043 0.00048
Cl33 0.00080 -0.00075 -0.00052
Cl34 -0.00050 -0.00044 -0.00026
Cl35 0.00053 0.00147 0.00040
Cl36 0.00028 -0.00035 -0.00034
Mn1 -0.00096 0.00275 0.00190
Mn2 0.00276 -0.02858 -0.00066
Mn3 -0.00162 -0.00051 -0.00027
Mn4 -0.00026 0.00168 0.00196
Ni1 -0.00174 -0.00083 0.00064
Ni2 -0.00026 0.00061 0.00010
Ni3 0.00067 0.00141 0.00074
Ni4 -0.00089 -0.00001 0.00074
Cu1 0.00641 -0.00611 -0.00577
Cu2 0.00048 0.00087 0.00066
Cu3 0.00030 0.00044 0.00094
Cu4 0.00045 -0.00207 0.00018
Zn1 0.00923 -0.00494 0.00346
Zn2 -0.00045 0.00251 0.00187
Zn3 -0.00124 -0.00188 -0.00072
Zn4 0.00134 0.00025 0.00105
Zn5 0.00174 0.00039 0.00077
Zn6 -0.00128 0.00121 0.00069

Cl6 moved by -0.00435 -0.00623 0.01293; energy -124500.283603
Cl1 0.00155 0.00132 -0.00224
Cl2 -0.00013 0.00041 -0.00058
Cl3 -0.00024 -0.00007 0.00050
Cl4 -0.00167 0.00289 0.00094
Cl5 -0.00031 -0.00042 0.00077
Cl6 0.02386 0.03198 -0.07787
Cl7 0.00158 -0.00227 0.00095
Cl8 -0.00030 0.00308 0.00170
Cl9 0.00066 -0.00006 -0.00114
Cl10 -0.00013 -0.00016 -0.00045
Cl11 -0.00631 -0.00964 0.00273
Cl12 -0.00039 -0.00053 0.00013
Cl13 0.00090 0.00387 0.02212
Cl14 -0.00020 -0.00096 -0.00012
Cl15 0.00011 0.00069 0.00097
Cl16 -0.00152 0.00021 0.00020
Cl17 0.00012 -0.00084 -0.00002
Cl18 -0.00520 0.00073 -0.00024
Cl19 -0.00218 -0.00239 0.00113
Cl20 -0.00022 -0.00004 -0.00128
Cl21 -0.00029 -0.00011 -0.00004
Cl22 0.00020 -0.00043 -0.00058
Cl23 0.00562 -0.00532 0.00284
Cl24 0.00019 -0.00034 -0.00099
Cl25 -0.00017 0.00037 0.00072
Cl26 0.00051 -0.00086 -0.00110
Cl27 0.00050 0.00023 0.00019
Cl28 0.00094 0.00111 -0.00109
Cl29 0.00002 -0.00024 0.00005
Cl30 -0.00740 -0.00001 -0.00365
Cl31 0.00048 -0.00041 -0.00103
Cl32 -0.00066 0.00043 0.00048
Cl33 0.00089 -0.00055 -0.00073
Cl34 -0.00040 -0.00006 0.00035
Cl35 -0.00036 0.00101 0.00039
Cl36 0.00044 -0.00026 -0.00018
Mn1 -0.00071 0.00003 0.00162
Mn2 -0.00055 -0.02025 0.00124
Mn3 0.00185 -0.00153 0.00025
Mn4 -0.00087 0.00028 0.00158
Ni1 0.00001 -0.00050 -0.00067
Ni2 0.00022 0.00061 -0.00074
Ni3 -0.00087 -0.00171 -0.00099
Ni4 -0.00062 -0.00074 0.00020
Cu1 -0.02572 -0.00150 0.03583
Cu2 0.00024 0.00116 0.00002
Cu3 0.00075 0.00068 0.00080
Cu4 0.00021 -0.00013 0.00169
Zn1 0.01290 -0.00109 0.01397
Zn2 0.00006 0.00269 0.00128
Zn3 0.00255 -0.00123 -0.00070
Zn4 0.00057 0.00043 0.00033
Zn5 0.00092 -0.00021 -0.00012
Zn6 -0.00148 0.00066 0.00057

Cl6 moved by 0.00435 0.00623 -0.01293; energy -124500.283606
Cl1 -0.00191 -0.00033 0.00284
Cl2 0.00042 0.00045 -0.00083
Cl3 -0.00005 -0.00019 0.00019
Cl4 0.00108 -0.00250 -0.00011
Cl5 -0.00031 -0.00041 -0.00322
Cl6 -0.02368 -0.03142 0.07638
Cl7 -0.00091 0.00112 -0.00184
Cl8 0.00054 -0.00289 0.00037
Cl9 0.00029 0.00010 -0.00037
Cl10 0.00013 -0.00021 -0.00085
Cl11 0.00598 0.00930 -0.00137
Cl12 -0.00012 -0.00048 -0.00056
Cl13 -0.00269 -0.00366 -0.02074
Cl14 0.00023 -0.00035 -0.00074
Cl15 0.00040 0.00011 0.00070
Cl16 -0.00062 0.00044 0.00052
Cl17 0.00043 -0.00095 -0.00040
Cl18 0.00395 -0.00053 0.00189
Cl19 0.00170 0.00219 -0.00352
Cl20 0.00028 0.00041 0.00222
Cl21 -0.00004 0.00005 0.00048
Cl22 -0.00016 -0.00058 -0.00086
Cl23 -0.00610 0.00667 -0.00064
Cl24 0.00013 -0.00030 -0.00130
Cl25 0.00006 0.00003 0.00168
Cl26 -0.00009 -0.00064 -0.00130
Cl27 -0.00026 -0.00034 0.00023
Cl28 -0.00055 -0.00019 0.00017
Cl29 -0.00025 -0.00043 -0.00009
Cl30 0.00698 0.00020 0.00581
Cl31 0.00062 -0.00043 -0.00094
Cl32 -0.00004 0.00058 0.00063
Cl33 0.00110 -0.00032 -0.00026
Cl34 -0.00013 0.00025 -0.00039
Cl35 0.00050 0.00033 0.00053
Cl36 0.00020 -0.00035 -0.00059
Mn1 -0.00047 0.00086 0.00101
Mn2 0.00141 0.01848 -0.00409
Mn3 0.00070 0.00048 -0.00275
Mn4 -0.00063 0.00057 0.00110
Ni1 -0.00053 -0.00089 -0.00081
Ni2 -0.00084 0.00057 0.00049
Ni3 0.00086 0.00176 -0.00172
Ni4 -0.00075 -0.00037 0.00100
Cu1 0.02527 0.00051 -0.03567
Cu2 0.00027 0.00038 0.00179
Cu3 0.00011 -0.00042 0.00051
Cu4 -0.00154 -0.00099 -0.00196
Zn1 -0.01064 0.00069 -0.01569
Zn2 -0.00143 0.00242 0.00277
Zn3 -0.00082 -0.00081 -0.00184
Zn4 -0.00009 0.00045 -0.00059
Zn5 0.00220 0.00037 0.00121
Zn6 -0.00017 0.00117 0.00155

Cl7 moved by 0.01500 0.00000 -0.00001; energy -124500.283716
Cl1 -0.00011 0.00049 0.00009
Cl2 0.00340 0.00855 -0.00255
Cl3 -0.00008 -0.00040 0.00006
Cl4 -0.00067 -0.00006 0.00043
Cl5 0.00040 -0.00581 -0.00409
Cl6 -0.00020 -0.00086 0.00126
Cl7 -0.07216 0.00182 0.00538
Cl8 -0.00009 0.00018 0.00085
Cl9 0.00182 -0.00324 -0.00278
Cl10 0.00027 -0.00023 -0.00072
Cl11 -0.00001 -0.00023 0.00043
Cl12 -0.00294 -0.00084 0.00106
Cl13 -0.00096 0.00008 0.00048
Cl14 0.00130 -0.00058 -0.00053
Cl15 0.00053 0.00072 0.00095
Cl16 -0.00074 0.00057 0.00044
Cl17 0.00106 -0.00104 -0.00029
Cl18 -0.00039 0.00016 0.00095
Cl19 0.02092 0.00015 0.00103
Cl20 0.00003 0.00016 0.00064
Cl21 0.00077 0.00280 0.00185
Cl22 -0.00007 -0.00068 -0.00032
Cl23 -0.00037 0.00060 0.00118
Cl24 -0.00026 -0.00019 -0.00100
Cl25 -0.00008 0.00022 0.00133
Cl26 0.00507 -0.01113 0.00297
Cl27 -0.00015 -0.00030 0.00042
Cl28 0.00048 0.00012 -0.00076
Cl29 0.00213 0.00571 0.00459
Cl30 0.00074 0.00148 -0.00036
Cl31 0.01432 -0.00094 -0.00164
Cl32 -0.00029 0.00049 0.00039
Cl33 0.00189 -0.00035 -0.00048
Cl34 -0.00033 -0.00002 -0.00037
Cl35 0.00033 0.00098 0.00049
Cl36 -0.01082 -0.00019 0.00052
Mn1 0.00429 0.00076 0.00160
Mn2 0.00067 0.00062 -0.00119
Mn3 0.00140 -0.00137 -0.00130
Mn4 -0.00359 0.00222 0.00250
Ni1 -0.00035 -0.00075 -0.00054
Ni2 -0.00115 0.00070 0.00046
Ni3 0.00014 -0.00008 -0.00151
Ni4 -0.00181 -0.00064 -0.00025
Cu1 0.00116 -0.00080 -0.00066
Cu2 0.02631 0.00081 -0.01682
Cu3 -0.00157 -0.00151 -0.00020
Cu4 -0.00103 -0.00092 -0.00003
Zn1 0.00074 -0.00011 -0.00114
Zn2 -0.00533 0.00241 0.00221
Zn3 0.00060 -0.00124 -0.00105
Zn4 0.00022 0.00083 -0.00018
Zn5 0.00396 0.00076 0.00049
Zn6 0.01057 0.00009 0.00570

Cl7 moved by -0.01500 0.00000 0.00001; energy -124500.283709
Cl1 -0.00016 0.00046 0.00048
Cl2 -0.00313 -0.00772 0.00110
Cl3 -0.00021 0.00014 0.00064
Cl4 0.00010 0.00045 0.00034
Cl5 -0.00102 0.00505 0.00176
Cl6 -0.00124 0.00168 -0.00075
Cl7 0.07212 -0.00273 -0.00347
Cl8 0.00031 0.00008 0.00123
Cl9 -0.00085 0.00330 0.00127
Cl10 -0.00027 -0.00015 -0.00057
Cl11 -0.00020 0.00006 0.00086
Cl12 0.00254 -0.00019 -0.00162
Cl13 -0.00086 0.00001 0.00037
Cl14 -0.00129 -0.00072 -0.00032
Cl15 -0.00003 0.00007 0.00072
Cl16 -0.00141 0.00007 0.00027
Cl17 -0.00051 -0.00077 -0.00013
Cl18 -0.00084 0.00004 0.00065
Cl19 -0.02091 -0.00049 -0.00332
Cl20 0.00005 0.00027 0.00031
Cl21 -0.00112 -0.00284 -0.00142
Cl22 0.00012 -0.00033 -0.00111
Cl23 -0.00016 0.00077 0.00103
Cl24 0.00062 -0.00045 -0.00126
Cl25 -0.00001 0.00018 0.00107
Cl26 -0.00463 0.00980 -0.00543
Cl27 0.00040 0.00020 0.00000
Cl28 -0.00012 0.00078 -0.00018
Cl29 -0.00236 -0.00650 -0.00469
Cl30 -0.00122 -0.00132 0.00262
Cl31 -0.01362 0.00012 -0.00029
Cl32 -0.00041 0.00052 0.00072
Cl33 0.00009 -0.00052 -0.00052
Cl34 -0.00020 0.00022 0.00035
Cl35 -0.00019 0.00037 0.00043
Cl36 0.01139 -0.00041 -0.00115
Mn1 -0.00553 0.00001 0.00104
Mn2 0.00011 -0.00213 -0.00139
Mn3 0.00114 0.00034 -0.00116
Mn4 0.00210 -0.00140 0.00018
Ni1 -0.00016 -0.00061 -0.00096
Ni2 0.00056 0.00052 -0.00073
Ni3 -0.00016 0.00011 -0.00122
Ni4 0.00043 -0.00047 0.00145
Cu1 0.00033 -0.00063 -0.00098
Cu2 -0.02421 0.00058 0.01702
Cu3 0.00246 0.00178 0.00153
Cu4 -0.00028 -0.00020 -0.00023
Zn1 0.00120 -0.00044 -0.00060
Zn2 0.00397 0.00269 0.00185
Zn3 0.00110 -0.00080 -0.00152
Zn4 0.00026 0.00004 -0.00010
Zn5 -0.00089 -0.00060 0.00057
Zn6 -0.01323 0.00168 -0.00474

Cl7 moved by -0.00480 0.01421 0.00001; energy -124500.283723
Cl1 -0.00014 0.00050 0.00031
Cl2 0.00630 0.00328 -0.00446
Cl3 -0.00038 0.00042 0.00064
Cl4 -0.00025 0.00201 0.00096
Cl5 -0.00324 0.00648 0.00337
Cl6 -0.00208 0.00254 -0.00146
Cl7 0.02552 -0.06574 0.00393
Cl8 0.00021 0.00014 0.00132
Cl9 -0.00375 0.00447 0.00312
Cl10 -0.00005 -0.00016 -0.00039
Cl11 -0.00027 0.00030 0.00092
Cl12 0.00107 -0.00191 -0.00124
Cl13 -0.00089 0.00007 0.00037
Cl14 -0.00044 -0.00145 -0.00037
Cl15 0.00043 0.00080 0.00103
Cl16 -0.00087 0.00065 0.00038
Cl17 0.00002 -0.00082 -0.00017
Cl18 -0.00068 0.00038 0.00076
Cl19 -0.00956 -0.00206 -0.00301
Cl20 0.00003 0.00026 0.00048
Cl21 0.00319 0.00258 0.00256
Cl22 0.00011 -0.00017 -0.00034
Cl23 -0.00034 0.00122 0.00133
Cl24 0.00041 -0.00098 -0.00134
Cl25 -0.00002 0.00028 0.00114
Cl26 -0.01006 0.00846 -0.00877
Cl27 0.00018 0.00063 0.00036
Cl28 -0.00018 0.00103 -0.00034
Cl29 0.00342 0.00307 0.00327
Cl30 0.00067 0.00092 0.00021
Cl31 -0.00316 -0.00165 -0.00103
Cl32 -0.00037 0.00051 0.00069
Cl33 0.00095 -0.00057 -0.00044
Cl34 -0.00031 0.00040 0.00055
Cl35 0.00013 0.00101 0.00068
Cl36 0.00455 -0.00285 0.00275
Mn1 -0.00292 0.02849 0.00072
Mn2 0.00077 -0.00305 -0.00188
Mn3 0.00079 -0.00178 -0.00184
Mn4 0.00211 0.00043 0.00040
Ni1 -0.00030 -0.00073 -0.00097
Ni2 0.00115 0.00066 -0.00151
Ni3 -0.00013 -0.00018 -0.00152
Ni4 -0.00162 -0.00029 -0.00045
Cu1 0.00053 -0.00079 -0.00057
Cu2 -0.00486 0.00646 0.00535
Cu3 -0.00067 0.00159 0.00038
Cu4 -0.00054 -0.00088 -0.00041
Zn1 0.00142 -0.00056 -0.00050
Zn2 0.00141 0.00342 0.00155
Zn3 0.00062 -0.00099 -0.00112
Zn4 0.00040 -0.00018 -0.00028
Zn5 0.00074 -0.00139 -0.00175
Zn6 -0.00907 0.00570 -0.00335

Cl7 moved by 0.00480 -0.01421 -0.00001; energy -124500.283756
Cl1 -0.00012 0.00044 0.00026
Cl2 -0.00594 -0.00245 0.00300
Cl3 0.00009 -0.00068 0.00005
Cl4 -0.00032 -0.00161 -0.00018
Cl5 0.00271 -0.00739 -0.00583
Cl6 0.00069 -0.00177 0.00204
Cl7 -0.02489 0.06199 -0.00466
Cl8 0.00001 0.00013 0.00078
Cl9 0.00462 -0.00435 -0.00456
Cl10 0.00006 -0.00021 -0.00090
Cl11 0.00005 -0.00048 0.00037
Cl12 -0.00150 0.00092 0.00073
Cl13 -0.00094 0.00002 0.00048
Cl14 0.00046 0.00014 -0.00047
Cl15 0.00007 0.00000 0.00065
Cl16 -0.00128 0.00000 0.00034
Cl17 0.00053 -0.00098 -0.00025
Cl18 -0.00055 -0.00017 0.00084
Cl19 0.00898 0.00178 0.00070
Cl20 0.00006 0.00017 0.00047
Cl21 -0.00349 -0.00263 -0.00210
Cl22 -0.00006 -0.00083 -0.00109
Cl23 -0.00018 0.00016 0.00089
Cl24 -0.00009 0.00033 -0.00094
Cl25 -0.00007 0.00013 0.00127
Cl26 0.01027 -0.00977 0.00615
Cl27 0.00007 -0.00073 0.00007
Cl28 0.00054 -0.00012 -0.00061
Cl29 -0.00369 -0.00373 -0.00334
Cl30 -0.00114 -0.00072 0.00203
Cl31 0.00429 0.00079 -0.00095
Cl32 -0.00033 0.00049 0.00042
Cl33 0.00103 -0.00030 -0.00055
Cl34 -0.00022 -0.00019 -0.00058
Cl35 0.00002 0.00035 0.00024
Cl36 -0.00396 0.00227 -0.00330
Mn1 0.00177 -0.02511 0.00201
Mn2 0.00002 0.00154 -0.00070
Mn3 0.00174 0.00074 -0.00063
Mn4 -0.00359 0.00044 0.00228
Ni1 -0.00021 -0.00063 -0.00052
Ni2 -0.00176 0.00053 0.00125
Ni3 0.00011 0.00021 -0.00122
Ni4 0.00023 -0.00082 0.00164
Cu1 0.00097 -0.00062 -0.00107
Cu2 0.00553 -0.00493 -0.00360
Cu3 0.00155 -0.00131 0.00095
Cu4 -0.00076 -0.00025 0.00015
Zn1 0.00050 0.00001 -0.00124
Zn2 -0.00278 0.00168 0.00246
Zn3 0.00108 -0.00105 -0.00143
Zn4 0.00007 0.00105 0.00000
Zn5 0.00237 0.00151 0.00282
Zn6 0.00736 -0.00397 0.00540

Cl7 moved by -0.00435 -0.00623 0.01293; energy -124500.283601
Cl1 -0.00027 0.00044 0.00064
Cl2 -0.00588 -0.00894 0.00127
Cl3 -0.00027 -0.00011 0.00056
Cl4 -0.00010 0.00011 0.00000
Cl5 -0.00069 0.00265 -0.00060
Cl6 0.00055 -0.00130 0.00167
Cl7 0.02331 0.03175 -0.07719
Cl8 0.00006 0.00010 0.00301
Cl9 -0.00088 0.00271 -0.00026
Cl10 -0.00014 -0.00012 -0.00052
Cl11 -0.00038 -0.00011 0.00078
Cl12 0.00146 0.00018 -0.00270
Cl13 -0.00081 0.00010 0.00062
Cl14 -0.00043 -0.00031 -0.00049
Cl15 0.00016 0.00028 0.00115
Cl16 -0.00119 0.00020 0.00012
Cl17 0.00000 -0.00098 -0.00029
Cl18 -0.00068 0.00012 0.00075
Cl19 -0.00744 -0.00014 -0.00578
Cl20 0.00017 0.00030 0.00055
Cl21 0.00056 0.00061 -0.00043
Cl22 0.00032 -0.00021 -0.00073
Cl23 0.00004 0.00057 0.00120
Cl24 0.00007 -0.00018 -0.00161
Cl25 0.00000 0.00013 0.00137
Cl26 0.00589 -0.00650 0.00052
Cl27 0.00037 -0.00008 0.00036
Cl28 0.00005 0.00037 -0.00072
Cl29 -0.00027 -0.00048 -0.00172
Cl30 -0.00224 -0.00228 0.00352
Cl31 -0.00395 0.00020 -0.00213
Cl32 -0.00052 0.00056 0.00077
Cl33 0.00054 -0.00055 -0.00065
Cl34 -0.00046 0.00046 0.00019
Cl35 -0.00014 0.00036 0.00077
Cl36 0.00200 0.00313 0.02149
Mn1 -0.00165 -0.01885 0.00411
Mn2 0.00027 -0.00116 -0.00098
Mn3 0.00115 -0.00066 -0.00098
Mn4 -0.00016 -0.00055 0.00284
Ni1 0.00027 -0.00065 -0.00138
Ni2 -0.00002 0.00074 -0.00008
Ni3 -0.00058 -0.00023 -0.00188
Ni4 -0.00036 -0.00061 0.00098
Cu1 0.00074 -0.00030 -0.00174
Cu2 -0.02395 -0.00063 0.03565
Cu3 0.00133 0.00056 0.00249
Cu4 -0.00032 0.00000 0.00001
Zn1 0.00029 -0.00052 -0.00137
Zn2 0.00100 0.00234 0.00260
Zn3 0.00160 -0.00088 -0.00203
Zn4 0.00027 0.00024 -0.00060
Zn5 0.00063 -0.00170 0.00101
Zn6 0.01064 -0.00018 0.01586

Cl7 moved by 0.00435 0.00623 -0.01293; energy -124500.283597
Cl1 0.00000 0.00050 -0.00007
Cl2 0.00630 0.00997 -0.00274
Cl3 -0.00002 -0.00015 0.00014
Cl4 -0.00047 0.00027 0.00077
Cl5 0.00006 -0.00342 -0.00174
Cl6 -0.00195 0.00209 -0.00113
Cl7 -0.02421 -0.03272 0.07838
Cl8 0.00016 0.00017 -0.00083
Cl9 0.00185 -0.00268 -0.00130
Cl10 0.00014 -0.00024 -0.00077
Cl11 0.00017 -0.00007 0.00051
Cl12 -0.00188 -0.00122 0.00224
Cl13 -0.00101 0.00000 0.00024
Cl14 0.00045 -0.00101 -0.00036
Cl15 0.00034 0.00052 0.00053
Cl16 -0.00096 0.00044 0.00059
Cl17 0.00055 -0.00083 -0.00013
Cl18 -0.00054 0.00009 0.00085
Cl19 0.00685 -0.00017 0.00357
Cl20 -0.00009 0.00013 0.00042
Cl21 -0.00092 -0.00069 0.00084
Cl22 -0.00027 -0.00078 -0.00070
Cl23 -0.00057 0.00080 0.00101
Cl24 0.00026 -0.00046 -0.00067
Cl25 -0.00009 0.00027 0.00104
Cl26 -0.00551 0.00503 -0.00291
Cl27 -0.00013 -0.00002 0.00007
Cl28 0.00031 0.00053 -0.00023
Cl29 0.00007 -0.00014 0.00170
Cl30 0.00169 0.00236 -0.00119
Cl31 0.00507 -0.00103 0.00012
Cl32 -0.00018 0.00044 0.00034
Cl33 0.00145 -0.00032 -0.00034
Cl34 -0.00007 -0.00026 -0.00021
Cl35 0.00028 0.00098 0.00015
Cl36 -0.00140 -0.00385 -0.02280
Mn1 0.00039 0.02003 -0.00122
Mn2 0.00051 -0.00033 -0.00160
Mn3 0.00139 -0.00037 -0.00148
Mn4 -0.00135 0.00142 -0.00013
Ni1 -0.00077 -0.00071 -0.00013
Ni2 -0.00058 0.00046 -0.00020
Ni3 0.00054 0.00026 -0.00086
Ni4 -0.00102 -0.00051 0.00021
Cu1 0.00076 -0.00111 0.00008
Cu2 0.02642 0.00179 -0.03568
Cu3 -0.00045 -0.00028 -0.00117
Cu4 -0.00099 -0.00111 -0.00027
Zn1 0.00162 -0.00002 -0.00039
Zn2 -0.00238 0.00276 0.00142
Zn3 0.00012 -0.00117 -0.00054
Zn4 0.00020 0.00064 0.00031
Zn5 0.00247 0.00184 0.00005
Zn6 -0.01265 0.00187 -0.01379

Cl8 moved by 0.01500 0.00000 -0.00001; energy -124500.283562
Cl1 0.00343 0.00876 -0.00297
Cl2 0.00002 0.00039 -0.00090
Cl3 0.00105 -0.00046 -0.00111
Cl4 -0.00036 0.00007 0.00022
Cl5 0.00011 -0.00034 -0.00127
Cl6 0.00015 -0.00250 -0.00134
Cl7 0.00016 -0.00057 -0.00052
Cl8 -0.09239 0.00018 -0.00466
Cl9 0.00171 -0.00235 0.00107
Cl10 0.00262 -0.00653 -0.00537
Cl11 -0.00025 -0.00010 0.00077
Cl12 -0.00006 -0.00076 -0.00058
Cl13 0.00182 -0.00832 0.00331
Cl14 -0.00002 -0.00068 -0.00031
Cl15 -0.00582 0.00046 0.00068
Cl16 -0.00086 0.00059 0.00039
Cl17 0.00003 -0.00095 -0.00050
Cl18 0.00003 0.00009 0.00077
Cl19 -0.00030 -0.00022 -0.00128
Cl20 0.01435 -0.00157 0.00051
Cl21 0.00081 0.00116 -0.00101
Cl22 0.00277 0.00602 0.00424
Cl23 -0.00011 0.00044 0.00091
Cl24 -0.00011 -0.00040 -0.00101
Cl25 0.00126 0.00015 0.00123
Cl26 0.00020 -0.00071 -0.00109
Cl27 0.00128 0.00031 0.00187
Cl28 0.00011 0.00037 -0.00028
Cl29 -0.00037 -0.00023 0.00041
Cl30 0.00121 0.00399 0.00335
Cl31 0.00053 -0.00041 -0.00084
Cl32 0.01221 0.00187 0.00065
Cl33 0.00121 -0.00036 -0.00041
Cl34 0.00071 0.00011 -0.00003
Cl35 0.00045 0.00100 0.00054
Cl36 0.00064 0.00003 -0.00021
Mn1 -0.00005 0.00037 0.00134
Mn2 0.00074 0.00050 -0.00119
Mn3 0.00102 -0.00088 -0.00118
Mn4 -0.00123 0.00047 0.00094
Ni1 0.02529 0.00126 -0.01796
Ni2 -0.00158 0.00106 0.00077
Ni3 0.03008 -0.00208 0.02043
Ni4 0.00151 -0.00045 0.00062
Cu1 0.00370 -0.00041 -0.00047
Cu2 0.00016 0.00073 0.00107
Cu3 0.00026 0.00012 0.00092
Cu4 -0.00067 -0.00126 -0.00026
Zn1 -0.00078 0.00171 -0.00017
Zn2 -0.00069 0.00287 0.00206
Zn3 -0.00104 -0.00291 -0.00218
Zn4 -0.00438 0.00034 -0.00028
Zn5 0.00011 -0.00067 -0.00058
Zn6 -0.00069 0.00069 0.00090

Cl8 moved by -0.01500 0.00000 0.00001; energy -124500.283559
Cl1 -0.00366 -0.00790 0.00357
Cl2 0.00027 0.00045 -0.00054
Cl3 -0.00133 0.00021 0.00185
Cl4 -0.00021 0.00034 0.00058
Cl5 -0.00072 -0.00046 -0.00110
Cl6 -0.00163 0.00334 0.00185
Cl7 0.00055 -0.00065 -0.00032
Cl8 0.09253 0.00020 0.00309
Cl9 -0.00076 0.00241 -0.00263
Cl10 -0.00262 0.00620 0.00413
Cl11 0.00004 -0.00006 0.00055
Cl12 -0.00043 -0.00023 0.00014
Cl13 -0.00367 0.00835 -0.00239
Cl14 0.00000 -0.00062 -0.00050
Cl15 0.00633 0.00033 0.00083
Cl16 -0.00128 0.00006 0.00031
Cl17 0.00053 -0.00082 0.00009
Cl18 -0.00125 0.00012 0.00083
Cl19 -0.00029 -0.00010 -0.00100
Cl20 -0.01385 0.00195 0.00047
Cl21 -0.00108 -0.00122 0.00137
Cl22 -0.00274 -0.00696 -0.00566
Cl23 -0.00042 0.00095 0.00131
Cl24 0.00042 -0.00024 -0.00130
Cl25 -0.00135 0.00024 0.00119
Cl26 0.00023 -0.00080 -0.00132
Cl27 -0.00107 -0.00039 -0.00141
Cl28 0.00022 0.00055 -0.00064
Cl29 0.00014 -0.00042 -0.00046
Cl30 -0.00165 -0.00384 -0.00116
Cl31 0.00056 -0.00044 -0.00113
Cl32 -0.01327 -0.00091 0.00047
Cl33 0.00079 -0.00051 -0.00056
Cl34 -0.00123 0.00009 0.00001
Cl35 -0.00028 0.00035 0.00035
Cl36 0.00001 -0.00063 -0.00057
Mn1 -0.00115 0.00056 0.00129
Mn2 0.00006 -0.00202 -0.00141
Mn3 0.00151 -0.00015 -0.00130
Mn4 -0.00026 0.00039 0.00176
Ni1 -0.02750 -0.00272 0.01826
Ni2 0.00097 0.00012 -0.00104
Ni3 -0.02834 0.00200 -0.02124
Ni4 -0.00289 -0.00064 0.00057
Cu1 -0.00221 -0.00096 -0.00116
Cu2 0.00036 0.00081 0.00072
Cu3 0.00060 0.00015 0.00041
Cu4 -0.00064 0.00014 0.00000
Zn1 0.00274 -0.00224 -0.00158
Zn2 -0.00066 0.00222 0.00199
Zn3 0.00271 0.00090 -0.00038
Zn4 0.00485 0.00053 -0.00004
Zn5 0.00300 0.00082 0.00166
Zn6 -0.00098 0.00115 0.00122

Cl8 moved by -0.00480 0.01421 0.00001; energy -124500.283756
Cl1 0.00920 0.00528 -0.00687
Cl2 0.00008 0.00052 -0.00079
Cl3 -0.00090 -0.00155 0.00102
Cl4 -0.00044 0.00074 0.00067
Cl5 -0.00054 -0.00049 -0.00101
Cl6 -0.00613 0.00658 0.00478
Cl7 0.00047 -0.00061 -0.00041
Cl8 0.02964 -0.05982 0.00969
Cl9 -0.00201 0.00335 -0.00366
Cl10 -0.00626 0.00661 0.00678
Cl11 0.00007 0.00076 0.00087
Cl12 -0.00052 -0.00002 0.00011
Cl13 -0.00978 0.01057 -0.00697
Cl14 -0.00002 -0.00060 -0.00045
Cl15 0.00219 -0.00149 0.00162
Cl16 -0.00089 0.00065 0.00054
Cl17 0.00034 -0.00073 0.00027
Cl18 -0.00089 0.00006 0.00073
Cl19 -0.00028 -0.00016 -0.00099
Cl20 -0.00451 -0.00061 0.00029
Cl21 0.00075 0.00078 -0.00070
Cl22 0.00479 0.00246 0.00394
Cl23 -0.00062 0.00140 0.00120
Cl24 0.00018 0.00010 -0.00107
Cl25 -0.00026 -0.00029 0.00128
Cl26 0.00023 -0.00074 -0.00131
Cl27 0.00018 -0.00167 -0.00012
Cl28 0.00003 0.00101 -0.00034
Cl29 -0.00010 -0.00019 0.00039
Cl30 0.00389 0.00402 0.00438
Cl31 0.00051 -0.00042 -0.00094
Cl32 -0.00452 -0.00130 0.00044
Cl33 0.00094 -0.00033 -0.00045
Cl34 -0.00043 -0.00003 -0.00007
Cl35 0.00023 0.00107 0.00053
Cl36 0.00052 0.00010 -0.00030
Mn1 -0.00094 0.00013 0.00184
Mn2 0.00041 -0.00337 -0.00163
Mn3 0.00133 -0.00108 -0.00153
Mn4 -0.00013 0.00027 0.00182
Ni1 -0.00424 0.00754 0.00132
Ni2 0.00136 0.00077 -0.00163
Ni3 -0.01415 0.00868 -0.01216
Ni4 -0.00136 -0.00113 -0.00116
Cu1 -0.00077 0.00907 -0.00049
Cu2 0.00013 0.00079 0.00077
Cu3 0.00019 0.00017 0.00089
Cu4 -0.00079 -0.00129 -0.00046
Zn1 0.00350 -0.00035 -0.00125
Zn2 -0.00056 0.00208 0.00188
Zn3 -0.00057 0.00019 -0.00181
Zn4 0.00164 0.00117 0.00002
Zn5 0.00064 0.00056 -0.00053
Zn6 -0.00084 0.00078 0.00101

Cl8 moved by 0.00480 -0.01421 -0.00001; energy -124500.283747
Cl1 -0.00966 -0.00440 0.00760
Cl2 0.00021 0.00033 -0.00066
Cl3 0.00060 0.00129 -0.00030
Cl4 -0.00012 -0.00034 0.00012
Cl5 -0.00008 -0.00031 -0.00135
Cl6 0.00487 -0.00590 -0.00444
Cl7 0.00025 -0.00062 -0.00045
Cl8 -0.02943 0.06159 -0.00779
Cl9 0.00287 -0.00323 0.00201
Cl10 0.00609 -0.00687 -0.00787
Cl11 -0.00028 -0.00092 0.00046
Cl12 0.00003 -0.00097 -0.00055
Cl13 0.00818 -0.01078 0.00810
Cl14 -0.00001 -0.00069 -0.00035
Cl15 -0.00167 0.00228 -0.00007
Cl16 -0.00125 0.00000 0.00016
Cl17 0.00022 -0.00104 -0.00067
Cl18 -0.00033 0.00016 0.00088
Cl19 -0.00031 -0.00017 -0.00129
Cl20 0.00460 0.00106 0.00069
Cl21 -0.00102 -0.00087 0.00107
Cl22 -0.00472 -0.00349 -0.00538
Cl23 0.00009 -0.00001 0.00102
Cl24 0.00013 -0.00074 -0.00125
Cl25 0.00016 0.00069 0.00113
Cl26 0.00020 -0.00077 -0.00110
Cl27 0.00004 0.00161 0.00055
Cl28 0.00030 -0.00008 -0.00057
Cl29 -0.00013 -0.00046 -0.00044
Cl30 -0.00435 -0.00384 -0.00220
Cl31 0.00058 -0.00043 -0.00103
Cl32 0.00384 0.00228 0.00068
Cl33 0.00105 -0.00054 -0.00051
Cl34 -0.00009 0.00022 0.00004
Cl35 -0.00006 0.00027 0.00036
Cl36 0.00013 -0.00070 -0.00048
Mn1 -0.00026 0.00079 0.00079
Mn2 0.00040 0.00188 -0.00097
Mn3 0.00119 0.00005 -0.00095
Mn4 -0.00134 0.00059 0.00089
Ni1 0.00368 -0.00896 -0.00285
Ni2 -0.00196 0.00043 0.00135
Ni3 0.01424 -0.00851 0.00952
Ni4 -0.00003 0.00005 0.00236
Cu1 0.00220 -0.01189 -0.00119
Cu2 0.00039 0.00076 0.00102
Cu3 0.00067 0.00009 0.00043
Cu4 -0.00052 0.00016 0.00019
Zn1 -0.00157 -0.00022 -0.00052
Zn2 -0.00079 0.00301 0.00217
Zn3 0.00226 -0.00223 -0.00074
Zn4 -0.00116 -0.00030 -0.00030
Zn5 0.00248 -0.00039 0.00162
Zn6 -0.00082 0.00107 0.00112

Cl8 moved by -0.00435 -0.00623 0.01293; energy -124500.283522
Cl1 -0.00823 -0.01060 0.00516
Cl2 0.00016 0.00031 -0.00029
Cl3 -0.00163 0.00070 0.00010
Cl4 -0.00043 0.00005 0.00060
Cl5 -0.00044 -0.00017 -0.00096
Cl6 -0.00131 0.00231 0.00036
Cl7 0.00023 -0.00045 0.00152
Cl8 0.02443 0.03369 -0.09022
Cl9 0.00258 -0.00264 0.00140
Cl10 -0.00122 0.00393 0.00043
Cl11 0.00006 -0.00026 0.00033
Cl12 -0.00042 -0.00036 0.00000
Cl13 0.00458 -0.00636 0.00300
Cl14 -0.00002 -0.00065 -0.00020
Cl15 0.00199 0.00274 0.01944
Cl16 -0.00121 0.00001 0.00060
Cl17 0.00014 -0.00050 0.00000
Cl18 -0.00082 0.00008 0.00076
Cl19 -0.00046 -0.00007 -0.00099
Cl20 -0.00452 0.00113 -0.00172
Cl21 -0.00194 -0.00198 0.00214
Cl22 -0.00036 -0.00011 -0.00259
Cl23 -0.00033 0.00049 0.00075
Cl24 0.00031 -0.00015 -0.00102
Cl25 -0.00051 0.00046 0.00090
Cl26 0.00030 -0.00076 -0.00087
Cl27 0.00096 0.00064 -0.00097
Cl28 0.00044 0.00026 -0.00032
Cl29 0.00025 0.00003 -0.00004
Cl30 0.00009 0.00078 0.00016
Cl31 0.00067 -0.00028 -0.00080
Cl32 -0.00362 0.00050 -0.00144
Cl33 0.00097 -0.00050 -0.00053
Cl34 -0.00058 0.00015 -0.00017
Cl35 0.00001 0.00042 0.00006
Cl36 0.00027 -0.00034 -0.00007
Mn1 -0.00046 0.00103 -0.00003
Mn2 0.00026 -0.00055 -0.00094
Mn3 0.00148 0.00025 -0.00106
Mn4 -0.00139 0.00022 0.00063
Ni1 -0.02942 -0.00623 0.03526
Ni2 0.00016 0.00007 -0.00032
Ni3 0.01460 -0.00431 0.02527
Ni4 -0.00138 -0.00251 0.00082
Cu1 0.00024 -0.01154 0.00040
Cu2 0.00089 0.00066 0.00028
Cu3 0.00101 0.00007 -0.00022
Cu4 -0.00084 -0.00067 0.00012
Zn1 0.00107 -0.00112 0.00041
Zn2 -0.00060 0.00222 0.00150
Zn3 0.00182 -0.00078 0.00061
Zn4 0.00163 0.00040 0.00147
Zn5 0.00189 -0.00028 0.00093
Zn6 -0.00140 0.00058 0.00039

Cl8 moved by 0.00435 0.00623 -0.01293; energy -124500.283511
Cl1 0.00776 0.01126 -0.00447
Cl2 0.00013 0.00054 -0.00116
Cl3 0.00133 -0.00094 0.00058
Cl4 -0.00014 0.00036 0.00019
Cl5 -0.00017 -0.00063 -0.00141
Cl6 -0.00019 -0.00143 0.00020
Cl7 0.00049 -0.00078 -0.00247
Cl8 -0.02242 -0.03328 0.08972
Cl9 -0.00170 0.00274 -0.00299
Cl10 0.00126 -0.00436 -0.00177
Cl11 -0.00027 0.00011 0.00100
Cl12 -0.00007 -0.00063 -0.00045
Cl13 -0.00631 0.00638 -0.00209
Cl14 0.00000 -0.00065 -0.00060
Cl15 -0.00144 -0.00188 -0.01724
Cl16 -0.00092 0.00065 0.00010
Cl17 0.00042 -0.00128 -0.00041
Cl18 -0.00041 0.00014 0.00085
Cl19 -0.00013 -0.00026 -0.00128
Cl20 0.00456 -0.00072 0.00272
Cl21 0.00174 0.00198 -0.00184
Cl22 0.00034 -0.00096 0.00108
Cl23 -0.00020 0.00090 0.00147
Cl24 0.00000 -0.00049 -0.00131
Cl25 0.00042 -0.00006 0.00152
Cl26 0.00012 -0.00074 -0.00154
Cl27 -0.00073 -0.00072 0.00138
Cl28 -0.00011 0.00067 -0.00059
Cl29 -0.00048 -0.00068 -0.00002
Cl30 -0.00050 -0.00055 0.00209
Cl31 0.00042 -0.00057 -0.00117
Cl32 0.00299 0.00050 0.00254
Cl33 0.00103 -0.00037 -0.00043
Cl34 0.00006 0.00004 0.00014
Cl35 0.00016 0.00093 0.00084
Cl36 0.00038 -0.00027 -0.00072
Mn1 -0.00073 -0.00012 0.00268
Mn2 0.00054 -0.00099 -0.00166
Mn3 0.00105 -0.00131 -0.00143
Mn4 -0.00008 0.00064 0.00209
Ni1 0.02659 0.00491 -0.03470
Ni2 -0.00078 0.00111 0.00006
Ni3 -0.01408 0.00445 -0.02772
Ni4 0.00001 0.00143 0.00040
Cu1 0.00129 0.00991 -0.00221
Cu2 -0.00039 0.00090 0.00153
Cu3 -0.00017 0.00022 0.00156
Cu4 -0.00048 -0.00046 -0.00039
Zn1 0.00089 0.00056 -0.00217
Zn2 -0.00075 0.00288 0.00256
Zn3 -0.00014 -0.00127 -0.00319
Zn4 -0.00116 0.00048 -0.00175
Zn5 0.00122 0.00044 0.00017
Zn6 -0.00025 0.00127 0.00174

Cl9 moved by 0.01500 0.00000 -0.00001; energy -124500.283745
Cl1 -0.00019 0.00028 0.00014
Cl2 0.00120 0.00025 -0.00082
Cl3 -0.00019 -0.00013 0.00013
Cl4 0.00277 0.00848 -0.00265
Cl5 -0.00042 -0.00061 -0.00149
Cl6 -0.00111 0.00032 0.00029
Cl7 0.00170 -0.00458 -0.00348
Cl8 0.00135 -0.00205 0.00292
Cl9 -0.06829 0.00163 -0.00093
Cl10 -0.00025 -0.00017 -0.00075
Cl11 0.00194 -0.00387 -0.00169
Cl12 -0.00011 -0.00043 -0.00027
Cl13 -0.00100 -0.00005 0.00052
Cl14 0.00098 -0.00027 0.00009
Cl15 0.00023 0.00044 0.00093
Cl16 0.00005 0.00060 0.00043
Cl17 0.00057 -0.00056 -0.00013
Cl18 -0.00017 0.00048 0.00094
Cl19 0.00042 -0.00022 -0.00112
Cl20 0.00018 0.00023 0.00053
Cl21 0.01119 0.00073 -0.00007
Cl22 0.00003 -0.00051 -0.00058
Cl23 0.00067 0.00353 0.00265
Cl24 0.00010 -0.00026 -0.00067
Cl25 0.00031 0.00052 0.00128
Cl26 -0.00479 -0.00078 -0.00080
Cl27 0.00012 -0.00008 0.00032
Cl28 0.00401 -0.00766 0.00226
Cl29 -0.00035 -0.00042 0.00021
Cl30 -0.00015 -0.00024 0.00096
Cl31 0.00184 0.00369 0.00204
Cl32 0.00049 0.00202 -0.00060
Cl33 0.01029 -0.00054 0.00012
Cl34 -0.00026 0.00009 -0.00017
Cl35 0.00072 0.00065 0.00044
Cl36 0.00010 -0.00035 -0.00066
Mn1 0.01618 0.00173 -0.01445
Mn2 0.00582 -0.00167 -0.00140
Mn3 -0.00122 -0.00231 -0.00219
Mn4 0.01792 -0.00011 0.01699
Ni1 0.00017 -0.00062 -0.00067
Ni2 -0.00028 0.00045 0.00007
Ni3 -0.00041 0.00002 -0.00166
Ni4 -0.00068 -0.00071 0.00044
Cu1 0.00115 0.00040 -0.00074
Cu2 -0.00067 0.00098 0.00155
Cu3 -0.00159 0.00022 0.00058
Cu4 -0.00283 0.00054 0.00061
Zn1 0.00110 -0.00130 -0.00091
Zn2 -0.00192 0.00184 0.00120
Zn3 0.00047 -0.00134 -0.00128
Zn4 0.00009 0.00029 0.00014
Zn5 0.00164 0.00038 0.00053
Zn6 0.00108 0.00101 0.00086

Cl9 moved by -0.01500 0.00000 0.00001; energy -124500.283730
Cl1 -0.00007 0.00067 0.00043
Cl2 -0.00094 0.00060 -0.00058
Cl3 -0.00010 -0.00013 0.00056
Cl4 -0.00338 -0.00800 0.00341
Cl5 -0.00019 -0.00022 -0.00088
Cl6 -0.00034 0.00050 0.00020
Cl7 -0.00098 0.00335 0.00261
Cl8 -0.00112 0.00227 -0.00078
Cl9 0.06937 -0.00149 0.00205
Cl10 0.00025 -0.00019 -0.00057
Cl11 -0.00213 0.00374 0.00301
Cl12 -0.00041 -0.00058 -0.00017
Cl13 -0.00082 0.00015 0.00033
Cl14 -0.00094 -0.00105 -0.00093
Cl15 0.00028 0.00036 0.00074
Cl16 -0.00219 0.00006 0.00030
Cl17 -0.00002 -0.00124 -0.00029
Cl18 -0.00106 -0.00028 0.00066
Cl19 -0.00099 -0.00010 -0.00117
Cl20 -0.00010 0.00020 0.00043
Cl21 -0.01123 -0.00077 0.00049
Cl22 0.00002 -0.00049 -0.00086
Cl23 -0.00122 -0.00214 -0.00043
Cl24 0.00023 -0.00039 -0.00160
Cl25 -0.00041 -0.00012 0.00113
Cl26 0.00523 -0.00070 -0.00152
Cl27 0.00013 -0.00002 0.00010
Cl28 -0.00363 0.00866 -0.00324
Cl29 0.00012 -0.00026 -0.00026
Cl30 -0.00030 0.00043 0.00127
Cl31 -0.00074 -0.00457 -0.00403
Cl32 -0.00119 -0.00105 0.00173
Cl33 -0.00851 -0.00032 -0.00113
Cl34 -0.00027 0.00010 0.00014
Cl35 -0.00057 0.00071 0.00048
Cl36 0.00053 -0.00026 -0.00011
Mn1 -0.01644 -0.00084 0.01580
Mn2 -0.00503 0.00008 -0.00121
Mn3 0.00378 0.00125 -0.00029
Mn4 -0.02054 0.00089 -0.01571
Ni1 -0.00068 -0.00076 -0.00083
Ni2 -0.00033 0.00073 -0.00033
Ni3 0.00039 0.00001 -0.00108
Ni4 -0.00069 -0.00040 0.00075
Cu1 0.00034 -0.00181 -0.00089
Cu2 0.00119 0.00056 0.00025
Cu3 0.00245 0.00005 0.00079
Cu4 0.00151 -0.00168 -0.00088
Zn1 0.00084 0.00076 -0.00083
Zn2 0.00057 0.00327 0.00284
Zn3 0.00123 -0.00070 -0.00128
Zn4 0.00038 0.00058 -0.00042
Zn5 0.00146 -0.00022 0.00055
Zn6 -0.00275 0.00080 0.00126

Cl9 moved by -0.00480 0.01421 0.00001; energy -124500.283739
Cl1 -0.00022 0.00100 0.00037
Cl2 -0.00041 0.00009 -0.00060
Cl3 -0.00014 -0.00009 0.00024
Cl4 0.00657 0.00300 -0.00475
Cl5 -0.00042 0.00014 -0.00108
Cl6 -0.00086 0.00216 0.00089
Cl7 -0.00312 0.00399 0.00404
Cl8 -0.00249 0.00330 -0.00198
Cl9 0.02395 -0.06457 0.00813
Cl10 0.00008 -0.00024 -0.00065
Cl11 -0.00590 0.00512 0.00503
Cl12 -0.00029 -0.00044 -0.00016
Cl13 -0.00098 0.00067 0.00064
Cl14 0.00010 -0.00110 -0.00045
Cl15 0.00027 0.00042 0.00070
Cl16 -0.00175 -0.00025 0.00022
Cl17 0.00047 -0.00041 -0.00011
Cl18 -0.00033 0.00062 0.00084
Cl19 -0.00056 -0.00015 -0.00130
Cl20 0.00006 0.00047 0.00059
Cl21 -0.00419 -0.00166 0.00006
Cl22 0.00002 -0.00051 -0.00068
Cl23 0.00300 0.00358 0.00351
Cl24 0.00019 -0.00011 -0.00072
Cl25 0.00028 0.00080 0.00143
Cl26 0.00174 -0.00210 0.00122
Cl27 0.00008 -0.00001 0.00018
Cl28 -0.00838 0.00763 -0.00641
Cl29 -0.00014 0.00019 0.00008
Cl30 -0.00054 0.00066 0.00112
Cl31 0.00320 0.00202 0.00178
Cl32 0.00078 0.00201 -0.00066
Cl33 -0.00102 -0.00150 -0.00085
Cl34 -0.00024 0.00006 0.00004
Cl35 -0.00023 0.00079 0.00046
Cl36 0.00051 -0.00003 0.00008
Mn1 -0.00127 0.00435 0.00302
Mn2 -0.00153 0.02942 -0.00160
Mn3 0.00003 0.00066 -0.00153
Mn4 -0.01113 0.00450 -0.00661
Ni1 -0.00044 -0.00099 -0.00012
Ni2 -0.00049 0.00056 -0.00013
Ni3 0.00068 -0.00010 -0.00092
Ni4 -0.00067 -0.00066 0.00060
Cu1 0.00107 -0.00263 -0.00136
Cu2 0.00169 0.00066 -0.00032
Cu3 0.00101 0.00074 0.00065
Cu4 0.00186 -0.00058 -0.00053
Zn1 0.00049 -0.00178 -0.00142
Zn2 -0.00154 0.00260 0.00085
Zn3 0.00097 -0.00207 -0.00165
Zn4 -0.00021 0.00042 0.00020
Zn5 0.00168 -0.00044 0.00052
Zn6 -0.00131 -0.00025 -0.00086

Cl9 moved by 0.00480 -0.01421 -0.00001; energy -124500.283757
Cl1 -0.00005 -0.00005 0.00020
Cl2 0.00070 0.00077 -0.00080
Cl3 -0.00015 -0.00017 0.00046
Cl4 -0.00707 -0.00260 0.00547
Cl5 -0.00019 -0.00098 -0.00129
Cl6 -0.00059 -0.00134 -0.00040
Cl7 0.00392 -0.00527 -0.00499
Cl8 0.00281 -0.00313 0.00420
Cl9 -0.02300 0.06190 -0.00983
Cl10 -0.00008 -0.00012 -0.00065
Cl11 0.00557 -0.00518 -0.00363
Cl12 -0.00022 -0.00056 -0.00026
Cl13 -0.00084 -0.00058 0.00021
Cl14 -0.00007 -0.00022 -0.00039
Cl15 0.00023 0.00038 0.00098
Cl16 -0.00040 0.00089 0.00050
Cl17 0.00008 -0.00139 -0.00031
Cl18 -0.00089 -0.00042 0.00076
Cl19 0.00000 -0.00015 -0.00098
Cl20 0.00002 -0.00004 0.00037
Cl21 0.00384 0.00160 0.00037
Cl22 0.00003 -0.00049 -0.00074
Cl23 -0.00349 -0.00218 -0.00127
Cl24 0.00014 -0.00053 -0.00155
Cl25 -0.00038 -0.00040 0.00098
Cl26 -0.00132 0.00063 -0.00352
Cl27 0.00017 -0.00010 0.00024
Cl28 0.00855 -0.00657 0.00529
Cl29 -0.00009 -0.00087 -0.00013
Cl30 0.00008 -0.00046 0.00111
Cl31 -0.00213 -0.00285 -0.00377
Cl32 -0.00150 -0.00102 0.00179
Cl33 0.00304 0.00061 -0.00015
Cl34 -0.00028 0.00013 -0.00007
Cl35 0.00038 0.00056 0.00046
Cl36 0.00011 -0.00058 -0.00084
Mn1 0.00008 -0.00338 -0.00035
Mn2 0.00237 -0.02828 -0.00087
Mn3 0.00251 -0.00169 -0.00094
Mn4 0.00966 -0.00376 0.00932
Ni1 -0.00007 -0.00038 -0.00137
Ni2 -0.00012 0.00062 -0.00013
Ni3 -0.00071 0.00013 -0.00182
Ni4 -0.00071 -0.00045 0.00060
Cu1 0.00043 0.00121 -0.00027
Cu2 -0.00119 0.00087 0.00212
Cu3 -0.00015 -0.00047 0.00067
Cu4 -0.00316 -0.00053 0.00028
Zn1 0.00144 0.00124 -0.00033
Zn2 0.00019 0.00249 0.00318
Zn3 0.00074 0.00003 -0.00091
Zn4 0.00068 0.00046 -0.00048
Zn5 0.00142 0.00059 0.00056
Zn6 -0.00034 0.00205 0.00297

Cl9 moved by -0.00435 -0.00623 0.01293; energy -124500.283620
Cl1 -0.00027 0.00036 0.00051
Cl2 -0.00076 0.00068 -0.00066
Cl3 -0.00027 -0.00024 0.00084
Cl4 -0.00714 -0.00998 0.00369
Cl5 -0.00038 -0.00037 -0.00084
Cl6 -0.00047 0.00021 -0.00018
Cl7 -0.00043 0.00198 0.00025
Cl8 0.00237 -0.00242 0.00338
Cl9 0.01780 0.03482 -0.07393
Cl10 0.00001 -0.00026 0.00282
Cl11 -0.00212 0.00296 0.00105
Cl12 -0.00038 -0.00038 -0.00001
Cl13 -0.00075 -0.00014 0.00049
Cl14 0.00016 -0.00055 -0.00053
Cl15 0.00035 0.00039 0.00114
Cl16 -0.00134 0.00038 0.00014
Cl17 0.00014 -0.00099 0.00027
Cl18 -0.00078 -0.00020 0.00038
Cl19 -0.00048 -0.00008 -0.00117
Cl20 0.00006 0.00012 0.00046
Cl21 -0.00374 0.00002 -0.00124
Cl22 0.00015 -0.00038 -0.00056
Cl23 0.00018 0.00146 0.00037
Cl24 0.00050 0.00012 -0.00107
Cl25 -0.00033 -0.00019 0.00169
Cl26 0.00195 0.00232 0.00979
Cl27 0.00023 -0.00012 0.00046
Cl28 0.00503 -0.00408 0.00058
Cl29 0.00010 -0.00031 0.00013
Cl30 -0.00022 -0.00003 0.00085
Cl31 0.00049 -0.00031 -0.00231
Cl32 -0.00224 -0.00241 0.00262
Cl33 -0.00161 -0.00005 -0.00178
Cl34 -0.00040 0.00018 0.00025
Cl35 -0.00018 0.00063 0.00036
Cl36 0.00007 0.00008 -0.00018
Mn1 -0.02335 -0.00167 0.02922
Mn2 -0.00090 -0.02018 0.00228
Mn3 0.00251 -0.00022 0.00095
Mn4 0.01390 -0.00030 0.02016
Ni1 -0.00020 -0.00009 -0.00194
Ni2 0.00041 0.00056 -0.00099
Ni3 -0.00079 -0.00026 -0.00206
Ni4 -0.00133 -0.00094 -0.00012
Cu1 0.00055 -0.00067 -0.00052
Cu2 0.00067 0.00058 0.00071
Cu3 0.00101 -0.00001 0.00181
Cu4 -0.00033 -0.00098 0.00160
Zn1 0.00081 -0.00046 -0.00060
Zn2 -0.00037 0.00238 0.00228
Zn3 0.00118 0.00002 -0.00100
Zn4 0.00094 0.00055 -0.00113
Zn5 0.00147 -0.00015 -0.00008
Zn6 -0.00150 -0.00135 0.00135

Cl9 moved by 0.00435 0.00623 -0.01293; energy -124500.283636
Cl1 0.00000 0.00058 0.00006
Cl2 0.00103 0.00018 -0.00074
Cl3 -0.00002 -0.00002 -0.00014
Cl4 0.00673 0.01064 -0.00300
Cl5 -0.00024 -0.00046 -0.00152
Cl6 -0.00097 0.00061 0.00066
Cl7 0.00114 -0.00317 -0.00108
Cl8 -0.00208 0.00262 -0.00123
Cl9 -0.01820 -0.03481 0.07384
Cl10 0.00000 -0.00010 -0.00397
Cl11 0.00193 -0.00312 0.00020
Cl12 -0.00014 -0.00062 -0.00042
Cl13 -0.00107 0.00023 0.00036
Cl14 -0.00012 -0.00077 -0.00031
Cl15 0.00016 0.00040 0.00053
Cl16 -0.00080 0.00026 0.00058
Cl17 0.00041 -0.00080 -0.00068
Cl18 -0.00045 0.00041 0.00121
Cl19 -0.00009 -0.00022 -0.00112
Cl20 0.00002 0.00031 0.00049
Cl21 0.00338 -0.00009 0.00168
Cl22 -0.00010 -0.00061 -0.00087
Cl23 -0.00074 -0.00010 0.00182
Cl24 -0.00018 -0.00076 -0.00120
Cl25 0.00023 0.00058 0.00072
Cl26 -0.00156 -0.00388 -0.01244
Cl27 0.00001 0.00002 -0.00004
Cl28 -0.00470 0.00500 -0.00152
Cl29 -0.00033 -0.00036 -0.00017
Cl30 -0.00024 0.00022 0.00138
Cl31 0.00062 -0.00048 0.00036
Cl32 0.00146 0.00329 -0.00144
Cl33 0.00363 -0.00082 0.00075
Cl34 -0.00013 0.00002 -0.00028
Cl35 0.00033 0.00072 0.00056
Cl36 0.00057 -0.00069 -0.00058
Mn1 0.02389 0.00235 -0.02809
Mn2 0.00163 0.01898 -0.00463
Mn3 0.00003 -0.00081 -0.00343
Mn4 -0.01578 0.00099 -0.01751
Ni1 -0.00031 -0.00126 0.00043
Ni2 -0.00101 0.00061 0.00071
Ni3 0.00075 0.00029 -0.00068
Ni4 -0.00006 -0.00017 0.00130
Cu1 0.00094 -0.00072 -0.00111
Cu2 -0.00015 0.00095 0.00107
Cu3 -0.00014 0.00028 -0.00048
Cu4 -0.00099 -0.00014 -0.00184
Zn1 0.00113 -0.00007 -0.00113
Zn2 -0.00098 0.00271 0.00174
Zn3 0.00052 -0.00204 -0.00155
Zn4 -0.00045 0.00032 0.00084
Zn5 0.00164 0.00030 0.00115
Zn6 -0.00017 0.00318 0.00075

Cl10 moved by 0.01500 0.00000 -0.00001; energy -124500.283638
Cl1 -0.00158 0.00034 0.00034
Cl2 0.00007 0.00017 -0.00093
Cl3 0.00377 0.00978 -0.00348
Cl4 -0.00032 0.00020 0.00021
Cl5 0.00094 -0.00078 -0.00276
Cl6 -0.00065 0.00020 0.00002
Cl7 0.00062 -0.00058 -0.00048
Cl8 0.00274 -0.00557 -0.00224
Cl9 0.00022 0.00001 -0.00083
Cl10 -0.08207 0.00111 -0.00169
Cl11 0.00053 -0.00095 0.00150
Cl12 0.00177 -0.00564 -0.00385
Cl13 -0.00075 -0.00029 0.00023
Cl14 -0.00027 -0.00076 -0.00021
Cl15 0.00483 -0.00963 0.00497
Cl16 -0.00103 0.00036 0.00047
Cl17 -0.00552 -0.00105 -0.00014
Cl18 -0.00031 0.00040 0.00091
Cl19 -0.00054 -0.00022 -0.00138
Cl20 0.00069 0.00025 0.00046
Cl21 -0.00012 -0.00006 0.00005
Cl22 0.01162 -0.00130 -0.00052
Cl23 0.00019 0.00159 0.00051
Cl24 0.00192 0.00517 0.00258
Cl25 0.00039 0.00055 0.00134
Cl26 0.00052 -0.00034 -0.00107
Cl27 0.00132 0.00002 0.00018
Cl28 0.00016 0.00048 -0.00041
Cl29 0.00110 0.00032 0.00141
Cl30 -0.00043 0.00004 0.00120
Cl31 0.00041 -0.00035 -0.00054
Cl32 0.00110 0.00492 0.00281
Cl33 0.00101 -0.00044 -0.00036
Cl34 0.01283 0.00113 -0.00002
Cl35 0.00013 0.00063 0.00045
Cl36 0.00113 -0.00028 -0.00033
Mn1 -0.00061 0.00028 0.00149
Mn2 0.00070 -0.00069 -0.00113
Mn3 0.00121 -0.00068 -0.00102
Mn4 -0.00071 0.00025 0.00117
Ni1 0.00958 -0.00110 -0.00075
Ni2 0.01909 0.00263 -0.01205
Ni3 -0.00199 0.00147 -0.00059
Ni4 0.02020 -0.00191 0.01390
Cu1 0.00109 0.00046 -0.00076
Cu2 -0.00074 0.00122 0.00164
Cu3 0.00045 0.00037 0.00063
Cu4 -0.00095 -0.00053 -0.00039
Zn1 0.00049 -0.00059 -0.00081
Zn2 0.00128 0.00270 0.00185
Zn3 0.00118 -0.00210 -0.00131
Zn4 -0.00192 -0.00136 -0.00102
Zn5 -0.00273 0.00010 0.00056
Zn6 -0.00208 0.00005 0.00020

Cl10 moved by -0.01500 0.00000 0.00001; energy -124500.283638
Cl1 0.00132 0.00060 0.00023
Cl2 0.00022 0.00067 -0.00051
Cl3 -0.00405 -0.01012 0.00425
Cl4 -0.00025 0.00020 0.00058
Cl5 -0.00154 -0.00001 0.00043
Cl6 -0.00082 0.00066 0.00049
Cl7 0.00009 -0.00064 -0.00037
Cl8 -0.00251 0.00569 0.00429
Cl9 0.00073 0.00001 -0.00067
Cl10 0.08211 -0.00143 -0.00255
Cl11 -0.00076 0.00080 -0.00021
Cl12 -0.00227 0.00471 0.00344
Cl13 -0.00106 0.00038 0.00066
Cl14 0.00024 -0.00054 -0.00059
Cl15 -0.00432 0.01032 -0.00321
Cl16 -0.00111 0.00029 0.00024
Cl17 0.00607 -0.00074 -0.00046
Cl18 -0.00091 -0.00018 0.00068
Cl19 -0.00005 -0.00010 -0.00089
Cl20 -0.00061 0.00017 0.00050
Cl21 -0.00017 -0.00003 0.00033
Cl22 -0.01127 0.00027 -0.00093
Cl23 -0.00071 -0.00019 0.00170
Cl24 -0.00161 -0.00574 -0.00487
Cl25 -0.00048 -0.00015 0.00107
Cl26 -0.00009 -0.00116 -0.00133
Cl27 -0.00109 -0.00010 0.00025
Cl28 0.00018 0.00044 -0.00050
Cl29 -0.00134 -0.00096 -0.00144
Cl30 -0.00002 0.00016 0.00101
Cl31 0.00068 -0.00049 -0.00143
Cl32 -0.00178 -0.00398 -0.00172
Cl33 0.00099 -0.00043 -0.00060
Cl34 -0.01376 -0.00096 0.00000
Cl35 0.00004 0.00071 0.00044
Cl36 -0.00048 -0.00031 -0.00045
Mn1 -0.00058 0.00063 0.00113
Mn2 0.00010 -0.00081 -0.00146
Mn3 0.00132 -0.00035 -0.00146
Mn4 -0.00079 0.00060 0.00153
Ni1 -0.01010 -0.00013 -0.00071
Ni2 -0.02111 -0.00149 0.01327
Ni3 0.00199 -0.00142 -0.00214
Ni4 -0.02014 0.00083 -0.01122
Cu1 0.00041 -0.00188 -0.00088
Cu2 0.00126 0.00033 0.00015
Cu3 0.00041 -0.00010 0.00070
Cu4 -0.00036 -0.00059 0.00013
Zn1 0.00145 0.00003 -0.00094
Zn2 -0.00263 0.00241 0.00219
Zn3 0.00051 0.00006 -0.00126
Zn4 0.00238 0.00225 0.00074
Zn5 0.00584 0.00005 0.00048
Zn6 0.00042 0.00179 0.00191

Cl10 moved by -0.00480 0.01421 0.00001; energy -124500.283631
Cl1 0.00019 0.00222 0.00122
Cl2 0.00007 0.00095 -0.00060
Cl3 0.00805 0.00424 -0.00569
Cl4 -0.00027 0.00025 0.00035
Cl5 -0.00100 -0.00178 -0.00065
Cl6 -0.00102 0.00095 0.00049
Cl7 0.00023 -0.00062 -0.00036
Cl8 -0.00669 0.00654 0.00681
Cl9 0.00057 -0.00005 -0.00085
Cl10 0.02735 -0.07766 0.00433
Cl11 -0.00147 0.00130 -0.00072
Cl12 -0.00572 0.00536 0.00605
Cl13 -0.00124 0.00051 0.00052
Cl14 -0.00001 -0.00016 -0.00031
Cl15 -0.01034 0.01008 -0.00749
Cl16 -0.00115 0.00033 0.00031
Cl17 0.00201 -0.00265 0.00153
Cl18 -0.00033 0.00055 0.00101
Cl19 0.00001 0.00004 -0.00071
Cl20 -0.00027 0.00015 0.00044
Cl21 -0.00015 -0.00005 0.00029
Cl22 -0.00291 -0.00145 -0.00101
Cl23 0.00039 0.00185 0.00042
Cl24 0.00439 0.00291 0.00307
Cl25 0.00024 0.00067 0.00128
Cl26 0.00042 -0.00020 -0.00105
Cl27 -0.00033 -0.00062 0.00022
Cl28 0.00020 0.00049 -0.00047
Cl29 0.00009 -0.00189 -0.00021
Cl30 -0.00019 0.00055 0.00138
Cl31 0.00058 -0.00028 -0.00057
Cl32 0.00363 0.00339 0.00348
Cl33 0.00098 -0.00041 -0.00041
Cl34 -0.00483 -0.00165 -0.00025
Cl35 0.00012 0.00099 0.00062
Cl36 -0.00002 -0.00037 -0.00059
Mn1 -0.00082 0.00036 0.00128
Mn2 0.00032 -0.00122 -0.00080
Mn3 0.00099 -0.00056 -0.00110
Mn4 -0.00064 0.00031 0.00129
Ni1 -0.00368 0.02963 -0.00222
Ni2 -0.00271 0.00849 0.00118
Ni3 0.00234 0.00011 -0.00181
Ni4 -0.01102 0.00861 -0.00597
Cu1 0.00111 -0.00235 -0.00138
Cu2 0.00172 0.00093 -0.00046
Cu3 0.00052 -0.00022 0.00058
Cu4 -0.00016 -0.00069 0.00014
Zn1 0.00118 -0.00105 -0.00124
Zn2 -0.00114 0.00164 0.00034
Zn3 0.00024 -0.00230 -0.00194
Zn4 -0.00103 0.00175 -0.00030
Zn5 0.00285 0.00087 0.00063
Zn6 -0.00170 0.00120 -0.00010

Cl10 moved by 0.00480 -0.01421 -0.00001; energy -124500.283620
Cl1 -0.00046 -0.00129 -0.00066
Cl2 0.00022 -0.00009 -0.00085
Cl3 -0.00842 -0.00450 0.00647
Cl4 -0.00030 0.00016 0.00045
Cl5 0.00039 0.00097 -0.00171
Cl6 -0.00044 -0.00008 0.00003
Cl7 0.00048 -0.00060 -0.00050
Cl8 0.00706 -0.00647 -0.00487
Cl9 0.00039 0.00007 -0.00068
Cl10 -0.02750 0.08076 -0.00565
Cl11 0.00120 -0.00142 0.00198
Cl12 0.00507 -0.00622 -0.00632
Cl13 -0.00057 -0.00043 0.00037
Cl14 -0.00002 -0.00114 -0.00050
Cl15 0.01110 -0.00953 0.00944
Cl16 -0.00099 0.00032 0.00039
Cl17 -0.00144 0.00086 -0.00208
Cl18 -0.00089 -0.00033 0.00059
Cl19 -0.00059 -0.00037 -0.00156
Cl20 0.00035 0.00027 0.00052
Cl21 -0.00013 -0.00005 0.00009
Cl22 0.00291 0.00045 -0.00044
Cl23 -0.00090 -0.00045 0.00178
Cl24 -0.00402 -0.00354 -0.00534
Cl25 -0.00033 -0.00027 0.00113
Cl26 0.00001 -0.00131 -0.00136
Cl27 0.00056 0.00054 0.00021
Cl28 0.00013 0.00043 -0.00045
Cl29 -0.00032 0.00126 0.00015
Cl30 -0.00026 -0.00034 0.00083
Cl31 0.00051 -0.00057 -0.00141
Cl32 -0.00436 -0.00239 -0.00239
Cl33 0.00101 -0.00046 -0.00055
Cl34 0.00431 0.00183 0.00023
Cl35 0.00004 0.00035 0.00027
Cl36 0.00067 -0.00023 -0.00020
Mn1 -0.00038 0.00055 0.00135
Mn2 0.00047 -0.00029 -0.00179
Mn3 0.00154 -0.00048 -0.00138
Mn4 -0.00085 0.00055 0.00142
Ni1 0.00320 -0.03437 0.00063
Ni2 0.00203 -0.00731 -0.00145
Ni3 -0.00235 -0.00009 -0.00092
Ni4 0.00967 -0.00966 0.00717
Cu1 0.00038 0.00092 -0.00026
Cu2 -0.00118 0.00063 0.00224
Cu3 0.00034 0.00049 0.00075
Cu4 -0.00114 -0.00043 -0.00039
Zn1 0.00076 0.00049 -0.00052
Zn2 -0.00022 0.00348 0.00370
Zn3 0.00145 0.00025 -0.00063
Zn4 0.00149 -0.00087 0.00002
Zn5 0.00027 -0.00071 0.00045
Zn6 0.00003 0.00066 0.00222

Cl10 moved by -0.00435 -0.00623 0.01293; energy -124500.283526
Cl1 0.00040 0.00051 -0.00105
Cl2 0.00016 0.00046 -0.00050
Cl3 -0.00893 -0.01316 0.00551
Cl4 -0.00044 0.00006 0.00080
Cl5 -0.00173 0.00055 -0.00137
Cl6 -0.00087 0.00050 0.00047
Cl7 0.00023 -0.00041 -0.00024
Cl8 -0.00211 0.00495 0.00218
Cl9 0.00047 0.00000 0.00259
Cl10 0.02438 0.03888 -0.08558
Cl11 0.00099 -0.00100 0.00174
Cl12 -0.00091 0.00273 0.00022
Cl13 -0.00095 0.00003 0.00022
Cl14 0.00012 -0.00064 -0.00032
Cl15 0.00666 -0.00619 0.00370
Cl16 -0.00091 0.00032 0.00058
Cl17 0.00238 0.00184 0.01810
Cl18 -0.00074 -0.00004 0.00119
Cl19 -0.00060 0.00013 -0.00100
Cl20 -0.00013 0.00021 0.00038
Cl21 -0.00026 0.00001 0.00037
Cl22 -0.00376 0.00003 -0.00248
Cl23 -0.00123 -0.00102 0.00215
Cl24 -0.00034 -0.00035 -0.00300
Cl25 -0.00020 -0.00006 0.00081
Cl26 0.00008 -0.00092 -0.00087
Cl27 -0.00026 0.00019 -0.00007
Cl28 0.00018 0.00044 -0.00025
Cl29 0.00044 0.00033 -0.00110
Cl30 -0.00012 0.00008 0.00116
Cl31 0.00087 -0.00006 -0.00098
Cl32 0.00014 0.00174 -0.00016
Cl33 0.00110 -0.00039 -0.00040
Cl34 -0.00359 0.00023 -0.00195
Cl35 0.00012 0.00060 0.00039
Cl36 0.00014 -0.00024 -0.00048
Mn1 0.00000 0.00054 0.00053
Mn2 0.00041 -0.00014 -0.00234
Mn3 0.00162 -0.00039 -0.00198
Mn4 -0.00133 0.00016 0.00073
Ni1 -0.00288 -0.02028 0.00657
Ni2 -0.02291 -0.00450 0.02884
Ni3 0.00034 -0.00065 0.00000
Ni4 0.00924 -0.00397 0.02114
Cu1 0.00056 -0.00141 -0.00058
Cu2 0.00057 0.00030 0.00084
Cu3 0.00041 -0.00003 0.00027
Cu4 -0.00115 -0.00080 -0.00066
Zn1 0.00127 0.00042 -0.00073
Zn2 -0.00128 0.00056 0.00246
Zn3 0.00072 -0.00132 -0.00108
Zn4 0.00125 0.00058 0.00186
Zn5 0.00280 -0.00010 0.00191
Zn6 -0.00044 0.00071 0.00150

Cl10 moved by 0.00435 0.00623 -0.01293; energy -124500.283552
Cl1 -0.00065 0.00043 0.00162
Cl2 0.00014 0.00038 -0.00095
Cl3 0.00840 0.01258 -0.00465
Cl4 -0.00013 0.00035 -0.00001
Cl5 0.00111 -0.00132 -0.00102
Cl6 -0.00060 0.00037 0.00004
Cl7 0.00049 -0.00081 -0.00062
Cl8 0.00231 -0.00476 -0.00004
Cl9 0.00048 0.00001 -0.00427
Cl10 -0.02283 -0.03885 0.08221
Cl11 -0.00125 0.00086 -0.00046
Cl12 0.00045 -0.00375 -0.00070
Cl13 -0.00087 0.00005 0.00068
Cl14 -0.00015 -0.00066 -0.00048
Cl15 -0.00606 0.00694 -0.00198
Cl16 -0.00123 0.00033 0.00012
Cl17 -0.00177 -0.00354 -0.01802
Cl18 -0.00048 0.00026 0.00041
Cl19 0.00001 -0.00046 -0.00128
Cl20 0.00021 0.00022 0.00059
Cl21 -0.00002 -0.00010 0.00001
Cl22 0.00376 -0.00105 0.00104
Cl23 0.00075 0.00249 0.00002
Cl24 0.00062 -0.00033 0.00065
Cl25 0.00012 0.00047 0.00161
Cl26 0.00035 -0.00059 -0.00155
Cl27 0.00049 -0.00026 0.00050
Cl28 0.00015 0.00049 -0.00067
Cl29 -0.00066 -0.00097 0.00103
Cl30 -0.00033 0.00012 0.00105
Cl31 0.00022 -0.00078 -0.00100
Cl32 -0.00080 -0.00073 0.00131
Cl33 0.00089 -0.00048 -0.00056
Cl34 0.00312 -0.00003 0.00191
Cl35 0.00005 0.00075 0.00050
Cl36 0.00052 -0.00037 -0.00030
Mn1 -0.00122 0.00039 0.00212
Mn2 0.00038 -0.00139 -0.00023
Mn3 0.00090 -0.00064 -0.00049
Mn4 -0.00014 0.00070 0.00199
Ni1 0.00238 0.01857 -0.00824
Ni2 0.02042 0.00574 -0.02742
Ni3 -0.00034 0.00068 -0.00275
Ni4 -0.01027 0.00299 -0.01979
Cu1 0.00094 -0.00002 -0.00106
Cu2 -0.00005 0.00125 0.00096
Cu3 0.00045 0.00031 0.00106
Cu4 -0.00014 -0.00032 0.00041
Zn1 0.00068 -0.00100 -0.00103
Zn2 -0.00006 0.00455 0.00160
Zn3 0.00096 -0.00072 -0.00150
Zn4 -0.00079 0.00028 -0.00214
Zn5 0.00030 0.00025 -0.00084
Zn6 -0.00123 0.00114 0.00063

Cl11 moved by 0.01500 0.00000 -0.00001; energy -124500.283523
Cl1 0.00018 -0.00167 -0.00076
Cl2 0.00052 0.00058 -0.00070
Cl3 -0.00025 -0.00022 0.00026
Cl4 0.00078 -0.00002 -0.00039
Cl5 -0.00045 -0.00053 -0.00129
Cl6 0.00252 0.00810 -0.00211
Cl7 0.00046 -0.00074 -0.00078
Cl8 -0.00004 0.00026 0.00126
Cl9 0.00252 -0.00540 -0.00503
Cl10 0.00065 -0.00139 0.00030
Cl11 -0.09723 0.00218 0.00107
Cl12 -0.00069 -0.00049 0.00011
Cl13 -0.00015 0.00223 0.00153
Cl14 -0.00022 -0.00034 -0.00011
Cl15 0.00025 0.00032 0.00110
Cl16 -0.00099 0.00074 0.00133
Cl17 0.00033 -0.00099 -0.00003
Cl18 0.00060 -0.00020 0.00072
Cl19 -0.00002 0.00005 -0.00112
Cl20 0.00043 0.00051 0.00069
Cl21 0.00065 0.00025 0.00011
Cl22 0.00017 -0.00043 -0.00063
Cl23 0.00940 0.00195 0.00169
Cl24 0.00016 -0.00033 -0.00095
Cl25 0.00059 0.00008 0.00113
Cl26 0.00000 -0.00064 -0.00151
Cl27 0.00037 0.00014 0.00030
Cl28 -0.00939 0.00130 -0.00063
Cl29 -0.00011 -0.00041 0.00008
Cl30 0.00121 -0.00628 0.00310
Cl31 0.00036 -0.00045 -0.00091
Cl32 -0.00029 0.00033 0.00044
Cl33 0.00221 0.00284 0.00193
Cl34 0.00049 0.00161 -0.00111
Cl35 0.02367 -0.00271 -0.00214
Cl36 0.00016 -0.00033 -0.00056
Mn1 -0.00207 0.00070 0.00241
Mn2 0.02969 0.00069 -0.02249
Mn3 -0.00318 -0.00056 -0.00129
Mn4 0.00128 -0.00032 0.00182
Ni1 0.00000 0.00027 -0.00085
Ni2 0.00011 0.00071 -0.00029
Ni3 -0.00002 -0.00080 -0.00163
Ni4 -0.00110 -0.00045 0.00018
Cu1 0.00382 -0.00120 -0.00091
Cu2 0.00052 0.00062 0.00103
Cu3 -0.00023 -0.00071 0.00015
Cu4 0.03368 -0.00198 0.02455
Zn1 -0.00117 -0.00203 -0.00162
Zn2 -0.00072 0.00234 0.00187
Zn3 -0.00015 0.00153 -0.00078
Zn4 0.00008 0.00013 -0.00028
Zn5 0.00145 0.00001 0.00067
Zn6 -0.00088 0.00115 0.00110

Cl11 moved by -0.01500 0.00000 0.00001; energy -124500.283522
Cl1 -0.00043 0.00261 0.00132
Cl2 -0.00023 0.00028 -0.00071
Cl3 -0.00004 -0.00004 0.00043
Cl4 -0.00136 0.00043 0.00119
Cl5 -0.00016 -0.00030 -0.00108
Cl6 -0.00398 -0.00717 0.00258
Cl7 0.00026 -0.00047 -0.00007
Cl8 0.00025 0.00000 0.00085
Cl9 -0.00155 0.00534 0.00346
Cl10 -0.00064 0.00099 -0.00158
Cl11 0.09783 -0.00264 0.00410
Cl12 0.00017 -0.00051 -0.00056
Cl13 -0.00169 -0.00212 -0.00068
Cl14 0.00024 -0.00099 -0.00074
Cl15 0.00025 0.00048 0.00057
Cl16 -0.00122 -0.00011 -0.00072
Cl17 0.00022 -0.00080 -0.00038
Cl18 -0.00182 0.00042 0.00088
Cl19 -0.00055 -0.00036 -0.00117
Cl20 -0.00035 -0.00008 0.00027
Cl21 -0.00099 -0.00032 0.00032
Cl22 -0.00012 -0.00057 -0.00080
Cl23 -0.00969 -0.00054 0.00053
Cl24 0.00016 -0.00032 -0.00132
Cl25 -0.00068 0.00032 0.00128
Cl26 0.00044 -0.00086 -0.00090
Cl27 -0.00013 -0.00025 0.00012
Cl28 0.00977 -0.00038 -0.00017
Cl29 -0.00012 -0.00026 -0.00013
Cl30 -0.00162 0.00647 -0.00086
Cl31 0.00074 -0.00039 -0.00106
Cl32 -0.00041 0.00067 0.00067
Cl33 -0.00022 -0.00374 -0.00293
Cl34 -0.00102 -0.00144 0.00110
Cl35 -0.02424 0.00414 0.00303
Cl36 0.00048 -0.00029 -0.00021
Mn1 0.00088 0.00021 0.00023
Mn2 -0.02738 -0.00214 0.01823
Mn3 0.00571 -0.00048 -0.00117
Mn4 -0.00277 0.00117 0.00087
Ni1 -0.00051 -0.00162 -0.00064
Ni2 -0.00071 0.00046 0.00003
Ni3 -0.00001 0.00084 -0.00110
Ni4 -0.00029 -0.00066 0.00101
Cu1 -0.00231 -0.00017 -0.00073
Cu2 -0.00001 0.00093 0.00076
Cu3 0.00109 0.00100 0.00117
Cu4 -0.03685 0.00099 -0.02698
Zn1 0.00310 0.00146 -0.00013
Zn2 -0.00063 0.00276 0.00216
Zn3 0.00182 -0.00356 -0.00178
Zn4 0.00039 0.00074 0.00001
Zn5 0.00165 0.00014 0.00041
Zn6 -0.00079 0.00068 0.00101

Cl11 moved by -0.00480 0.01421 0.00001; energy -124500.283925
Cl1 -0.00448 0.00580 0.00426
Cl2 0.00016 0.00040 -0.00050
Cl3 -0.00039 0.00035 0.00053
Cl4 -0.00080 -0.00011 0.00068
Cl5 -0.00031 -0.00031 -0.00130
Cl6 0.00597 0.00349 -0.00423
Cl7 0.00019 -0.00022 -0.00022
Cl8 0.00014 0.00092 0.00118
Cl9 -0.00372 0.00560 0.00455
Cl10 -0.00101 0.00126 -0.00170
Cl11 0.03345 -0.03507 0.01042
Cl12 -0.00009 -0.00053 -0.00041
Cl13 0.00126 0.00223 0.00208
Cl14 -0.00005 -0.00050 -0.00020
Cl15 0.00024 0.00077 0.00094
Cl16 -0.00057 -0.00172 0.00026
Cl17 0.00028 -0.00086 -0.00024
Cl18 -0.00079 -0.00023 0.00086
Cl19 -0.00016 0.00008 -0.00126
Cl20 0.00022 0.00060 0.00061
Cl21 -0.00039 -0.00021 0.00013
Cl22 0.00008 -0.00033 -0.00068
Cl23 -0.00331 -0.00089 0.00081
Cl24 0.00014 -0.00027 -0.00114
Cl25 -0.00031 0.00015 0.00113
Cl26 0.00025 -0.00058 -0.00072
Cl27 0.00035 0.00032 0.00031
Cl28 0.00312 -0.00186 0.00078
Cl29 -0.00013 -0.00028 -0.00003
Cl30 -0.00700 0.01047 -0.00449
Cl31 0.00051 0.00002 -0.00098
Cl32 -0.00070 0.00107 0.00068
Cl33 0.00311 0.00166 0.00188
Cl34 0.00090 0.00172 -0.00133
Cl35 -0.00848 -0.00055 0.00091
Cl36 0.00039 -0.00029 -0.00031
Mn1 0.00086 0.00030 -0.00015
Mn2 -0.00476 0.00141 0.00254
Mn3 0.00229 0.00012 -0.00095
Mn4 -0.00150 -0.00008 -0.00056
Ni1 -0.00030 -0.00258 -0.00090
Ni2 -0.00037 0.00023 0.00024
Ni3 -0.00018 -0.00064 -0.00160
Ni4 -0.00032 -0.00075 0.00081
Cu1 -0.00022 -0.00113 -0.00123
Cu2 0.00008 0.00077 0.00094
Cu3 -0.00021 0.00057 -0.00013
Cu4 -0.01656 0.00734 -0.01254
Zn1 -0.00024 0.00068 -0.00151
Zn2 -0.00065 0.00243 0.00212
Zn3 0.00319 -0.00116 -0.00181
Zn4 0.00037 -0.00019 -0.00041
Zn5 0.00120 0.00004 0.00080
Zn6 -0.00076 0.00053 0.00108

Cl11 moved by 0.00480 -0.01421 -0.00001; energy -124500.283930
Cl1 0.00407 -0.00469 -0.00355
Cl2 0.00013 0.00046 -0.00091
Cl3 0.00010 -0.00060 0.00016
Cl4 0.00023 0.00052 0.00011
Cl5 -0.00030 -0.00053 -0.00107
Cl6 -0.00728 -0.00264 0.00462
Cl7 0.00053 -0.00099 -0.00063
Cl8 0.00008 -0.00067 0.00093
Cl9 0.00479 -0.00570 -0.00621
Cl10 0.00106 -0.00166 0.00045
Cl11 -0.03346 0.03424 -0.00903
Cl12 -0.00043 -0.00048 -0.00002
Cl13 -0.00307 -0.00212 -0.00122
Cl14 0.00008 -0.00082 -0.00065
Cl15 0.00027 0.00003 0.00073
Cl16 -0.00160 0.00234 0.00043
Cl17 0.00027 -0.00094 -0.00017
Cl18 -0.00043 0.00044 0.00074
Cl19 -0.00040 -0.00039 -0.00102
Cl20 -0.00014 -0.00017 0.00034
Cl21 0.00005 0.00015 0.00031
Cl22 -0.00003 -0.00067 -0.00076
Cl23 0.00278 0.00227 0.00140
Cl24 0.00018 -0.00037 -0.00113
Cl25 0.00021 0.00025 0.00127
Cl26 0.00018 -0.00092 -0.00169
Cl27 -0.00011 -0.00043 0.00011
Cl28 -0.00278 0.00280 -0.00156
Cl29 -0.00009 -0.00040 -0.00001
Cl30 0.00636 -0.00999 0.00652
Cl31 0.00059 -0.00085 -0.00099
Cl32 0.00000 -0.00006 0.00043
Cl33 -0.00115 -0.00252 -0.00290
Cl34 -0.00145 -0.00154 0.00133
Cl35 0.00863 0.00183 -0.00002
Cl36 0.00024 -0.00032 -0.00046
Mn1 -0.00206 0.00060 0.00279
Mn2 0.00546 -0.00279 -0.00507
Mn3 0.00023 -0.00116 -0.00153
Mn4 0.00002 0.00090 0.00325
Ni1 -0.00022 0.00120 -0.00059
Ni2 -0.00025 0.00095 -0.00050
Ni3 0.00015 0.00068 -0.00113
Ni4 -0.00106 -0.00036 0.00038
Cu1 0.00176 0.00020 -0.00039
Cu2 0.00044 0.00077 0.00085
Cu3 0.00106 -0.00031 0.00145
Cu4 0.01521 -0.00863 0.01224
Zn1 0.00218 -0.00122 -0.00024
Zn2 -0.00070 0.00268 0.00191
Zn3 -0.00147 -0.00085 -0.00073
Zn4 0.00011 0.00106 0.00014
Zn5 0.00190 0.00012 0.00027
Zn6 -0.00090 0.00130 0.00103

Cl11 moved by -0.00435 -0.00623 0.01293; energy -124500.283558
Cl1 -0.00025 0.00196 0.00004
Cl2 -0.00002 0.00057 -0.00061
Cl3 -0.00015 -0.00027 0.00051
Cl4 -0.00065 0.00050 0.00065
Cl5 -0.00039 -0.00053 -0.00070
Cl6 -0.00657 -0.00807 0.00276
Cl7 0.00020 -0.00052 -0.00020
Cl8 0.00026 -0.00006 0.00071
Cl9 -0.00056 0.00311 0.00003
Cl10 0.00093 -0.00130 0.00031
Cl11 0.02519 0.02258 -0.08858
Cl12 -0.00024 -0.00054 0.00253
Cl13 -0.00075 0.00046 -0.00012
Cl14 0.00030 -0.00038 -0.00037
Cl15 0.00046 0.00029 0.00091
Cl16 -0.00047 0.00113 -0.00129
Cl17 0.00036 -0.00093 0.00001
Cl18 -0.00100 0.00032 0.00059
Cl19 -0.00037 -0.00017 -0.00075
Cl20 -0.00015 -0.00008 0.00012
Cl21 -0.00038 0.00000 0.00018
Cl22 -0.00005 -0.00053 -0.00072
Cl23 -0.00234 0.00074 -0.00021
Cl24 0.00029 -0.00024 -0.00100
Cl25 -0.00017 0.00013 0.00118
Cl26 0.00009 -0.00043 -0.00100
Cl27 -0.00019 -0.00044 0.00061
Cl28 0.00253 0.00328 0.01782
Cl29 -0.00004 -0.00040 0.00016
Cl30 0.00364 -0.00594 0.00281
Cl31 0.00070 -0.00034 -0.00084
Cl32 -0.00034 0.00029 0.00024
Cl33 0.00096 -0.00031 -0.00143
Cl34 -0.00217 -0.00298 0.00224
Cl35 -0.00539 0.00197 -0.00330
Cl36 0.00018 -0.00025 -0.00032
Mn1 -0.00004 0.00006 0.00103
Mn2 -0.03391 -0.00290 0.02868
Mn3 0.00196 -0.00057 -0.00028
Mn4 -0.00141 -0.00153 0.00165
Ni1 -0.00045 -0.00069 -0.00041
Ni2 -0.00037 0.00101 -0.00114
Ni3 -0.00006 -0.00012 -0.00114
Ni4 -0.00120 -0.00074 0.00011
Cu1 -0.00042 -0.00604 0.00115
Cu2 0.00089 0.00075 0.00034
Cu3 0.00070 -0.00006 0.00094
Cu4 0.01734 -0.00474 0.03384
Zn1 0.00198 -0.00011 0.00074
Zn2 -0.00116 0.00229 0.00138
Zn3 0.00083 -0.00156 -0.00023
Zn4 0.00046 0.00145 0.00010
Zn5 0.00223 0.00017 -0.00040
Zn6 -0.00080 0.00074 0.00061

Cl11 moved by 0.00435 0.00623 -0.01293; energy -124500.283528
Cl1 0.00001 -0.00102 0.00049
Cl2 0.00031 0.00029 -0.00080
Cl3 -0.00013 0.00000 0.00018
Cl4 0.00004 -0.00008 0.00016
Cl5 -0.00023 -0.00031 -0.00166
Cl6 0.00526 0.00910 -0.00233
Cl7 0.00051 -0.00068 -0.00064
Cl8 -0.00003 0.00031 0.00139
Cl9 0.00150 -0.00307 -0.00153
Cl10 -0.00090 0.00091 -0.00158
Cl11 -0.02665 -0.02264 0.09205
Cl12 -0.00027 -0.00047 -0.00285
Cl13 -0.00110 -0.00039 0.00094
Cl14 -0.00027 -0.00094 -0.00048
Cl15 0.00005 0.00051 0.00076
Cl16 -0.00175 -0.00050 0.00198
Cl17 0.00019 -0.00087 -0.00043
Cl18 -0.00023 -0.00011 0.00101
Cl19 -0.00019 -0.00013 -0.00153
Cl20 0.00023 0.00051 0.00083
Cl21 0.00004 -0.00006 0.00026
Cl22 0.00009 -0.00047 -0.00071
Cl23 0.00175 0.00063 0.00241
Cl24 0.00003 -0.00041 -0.00127
Cl25 0.00008 0.00026 0.00123
Cl26 0.00034 -0.00106 -0.00140
Cl27 0.00042 0.00033 -0.00019
Cl28 -0.00224 -0.00244 -0.01921
Cl29 -0.00018 -0.00027 -0.00020
Cl30 -0.00413 0.00620 -0.00058
Cl31 0.00040 -0.00050 -0.00112
Cl32 -0.00035 0.00071 0.00086
Cl33 0.00105 -0.00053 0.00045
Cl34 0.00157 0.00304 -0.00218
Cl35 0.00563 -0.00060 0.00415
Cl36 0.00045 -0.00036 -0.00045
Mn1 -0.00113 0.00084 0.00159
Mn2 0.03688 0.00120 -0.03268
Mn3 0.00061 -0.00047 -0.00221
Mn4 -0.00010 0.00238 0.00102
Ni1 -0.00006 -0.00066 -0.00108
Ni2 -0.00025 0.00018 0.00086
Ni3 0.00004 0.00016 -0.00159
Ni4 -0.00019 -0.00037 0.00108
Cu1 0.00191 0.00480 -0.00270
Cu2 -0.00035 0.00079 0.00145
Cu3 0.00017 0.00034 0.00037
Cu4 -0.01950 0.00346 -0.03455
Zn1 -0.00004 -0.00041 -0.00248
Zn2 -0.00020 0.00281 0.00264
Zn3 0.00086 -0.00048 -0.00232
Zn4 0.00001 -0.00055 -0.00037
Zn5 0.00089 -0.00002 0.00146
Zn6 -0.00086 0.00109 0.00149

Cl12 moved by 0.01500 0.00000 -0.00001; energy -124500.283692
Cl1 -0.00005 -0.00012 0.00057
Cl2 0.00043 -0.00409 -0.00296
Cl3 -0.00163 -0.00026 0.00039
Cl4 -0.00034 0.00009 0.00014
Cl5 0.00319 0.01062 -0.00382
Cl6 -0.00070 0.00043 0.00011
Cl7 -0.00250 -0.00013 0.00090
Cl8 0.00030 -0.00012 0.00080
Cl9 0.00062 0.00003 -0.00085
Cl10 0.00202 -0.00524 -0.00319
Cl11 -0.00054 -0.00005 0.00055
Cl12 -0.07450 0.00019 0.00236
Cl13 -0.00062 0.00058 0.00004
Cl14 0.00165 0.00542 0.00389
Cl15 0.00054 0.00005 0.00061
Cl16 -0.00112 0.00033 0.00064
Cl17 0.00543 -0.01277 0.00457
Cl18 -0.00070 0.00021 0.00077
Cl19 -0.01157 -0.00074 -0.00022
Cl20 0.00034 0.00049 0.00058
Cl21 -0.00016 -0.00016 -0.00008
Cl22 0.00075 -0.00045 -0.00077
Cl23 -0.00024 0.00074 0.00092
Cl24 0.01460 -0.00086 -0.00185
Cl25 0.00001 0.00019 0.00125
Cl26 0.00086 -0.00082 -0.00127
Cl27 0.00059 0.00032 0.00045
Cl28 0.00041 0.00067 -0.00046
Cl29 0.00123 -0.00021 -0.00001
Cl30 -0.00023 0.00012 0.00111
Cl31 -0.00002 -0.00031 -0.00085
Cl32 -0.00059 0.00049 0.00059
Cl33 0.00080 -0.00066 -0.00027
Cl34 0.00121 0.00484 0.00257
Cl35 -0.00007 0.00066 0.00059
Cl36 0.02093 0.00013 0.00159
Mn1 -0.00128 0.00051 0.00185
Mn2 0.00037 -0.00090 -0.00091
Mn3 0.00129 -0.00026 -0.00128
Mn4 -0.00158 0.00022 0.00055
Ni1 0.00022 0.00069 -0.00069
Ni2 0.01019 0.00108 -0.00038
Ni3 -0.00058 -0.00019 -0.00131
Ni4 -0.00297 0.00101 0.00140
Cu1 0.00093 -0.00069 -0.00063
Cu2 0.02450 -0.00020 -0.01408
Cu3 0.00207 0.00087 0.00054
Cu4 -0.00050 -0.00058 -0.00024
Zn1 0.00084 -0.00061 -0.00065
Zn2 0.01065 0.00197 0.00743
Zn3 0.00080 -0.00085 -0.00135
Zn4 0.00062 -0.00063 -0.00015
Zn5 -0.00086 -0.00184 -0.00064
Zn6 -0.00507 0.00079 0.00116

Cl12 moved by -0.01500 0.00000 0.00001; energy -124500.283696
Cl1 -0.00021 0.00107 -0.00001
Cl2 -0.00013 0.00487 0.00149
Cl3 0.00132 0.00002 0.00033
Cl4 -0.00023 0.00032 0.00065
Cl5 -0.00376 -0.01136 0.00151
Cl6 -0.00076 0.00043 0.00040
Cl7 0.00310 -0.00104 -0.00163
Cl8 -0.00007 0.00034 0.00130
Cl9 0.00033 0.00000 -0.00068
Cl10 -0.00203 0.00475 0.00187
Cl11 0.00032 -0.00012 0.00079
Cl12 0.07477 -0.00114 -0.00547
Cl13 -0.00119 -0.00048 0.00084
Cl14 -0.00167 -0.00663 -0.00465
Cl15 -0.00003 0.00075 0.00109
Cl16 -0.00102 0.00032 0.00007
Cl17 -0.00487 0.01079 -0.00491
Cl18 -0.00052 0.00000 0.00083
Cl19 0.01106 0.00041 -0.00219
Cl20 -0.00026 -0.00007 0.00038
Cl21 -0.00013 0.00008 0.00047
Cl22 -0.00072 -0.00056 -0.00070
Cl23 -0.00029 0.00065 0.00130
Cl24 -0.01387 0.00020 -0.00049
Cl25 -0.00009 0.00021 0.00116
Cl26 -0.00043 -0.00067 -0.00114
Cl27 -0.00035 -0.00039 -0.00001
Cl28 -0.00006 0.00025 -0.00045
Cl29 -0.00145 -0.00046 -0.00004
Cl30 -0.00023 0.00007 0.00111
Cl31 0.00108 -0.00053 -0.00114
Cl32 -0.00010 0.00050 0.00053
Cl33 0.00119 -0.00021 -0.00070
Cl34 -0.00172 -0.00469 -0.00261
Cl35 0.00024 0.00068 0.00031
Cl36 -0.02087 -0.00073 -0.00236
Mn1 0.00007 0.00036 0.00078
Mn2 0.00043 -0.00061 -0.00167
Mn3 0.00124 -0.00076 -0.00119
Mn4 0.00009 0.00063 0.00214
Ni1 -0.00073 -0.00205 -0.00081
Ni2 -0.01074 0.00017 0.00013
Ni3 0.00056 0.00022 -0.00143
Ni4 0.00160 -0.00208 -0.00020
Cu1 0.00056 -0.00072 -0.00101
Cu2 -0.02546 0.00178 0.01742
Cu3 -0.00119 -0.00060 0.00079
Cu4 -0.00082 -0.00054 -0.00002
Zn1 0.00110 0.00005 -0.00109
Zn2 -0.01114 0.00317 -0.00231
Zn3 0.00090 -0.00118 -0.00122
Zn4 -0.00014 0.00148 -0.00014
Zn5 0.00390 0.00201 0.00169
Zn6 0.00341 0.00105 0.00093

Cl12 moved by -0.00480 0.01421 0.00001; energy -124500.283716
Cl1 -0.00073 0.00190 -0.00029
Cl2 -0.00198 0.00650 0.00319
Cl3 0.00021 0.00171 0.00120
Cl4 -0.00046 0.00071 0.00052
Cl5 0.00649 0.00344 -0.00590
Cl6 -0.00072 0.00047 0.00029
Cl7 0.00090 -0.00226 -0.00086
Cl8 -0.00019 0.00058 0.00139
Cl9 0.00050 0.00009 -0.00054
Cl10 -0.00548 0.00547 0.00400
Cl11 0.00004 -0.00012 0.00065
Cl12 0.02421 -0.06659 0.00415
Cl13 -0.00060 0.00062 0.00017
Cl14 0.00330 0.00336 0.00314
Cl15 -0.00012 0.00087 0.00098
Cl16 -0.00114 0.00073 0.00034
Cl17 -0.00990 0.00936 -0.00781
Cl18 -0.00057 0.00014 0.00088
Cl19 0.00372 -0.00235 0.00084
Cl20 0.00026 0.00062 0.00074
Cl21 -0.00032 0.00028 0.00065
Cl22 -0.00022 -0.00065 -0.00076
Cl23 -0.00028 0.00070 0.00122
Cl24 -0.00355 -0.00150 -0.00108
Cl25 0.00001 0.00051 0.00131
Cl26 0.00005 -0.00064 -0.00122
Cl27 0.00043 0.00035 0.00024
Cl28 0.00038 0.00087 -0.00040
Cl29 -0.00058 -0.00109 -0.00002
Cl30 -0.00029 0.00013 0.00117
Cl31 0.00082 -0.00098 -0.00116
Cl32 -0.00041 0.00097 0.00088
Cl33 0.00131 -0.00015 -0.00002
Cl34 0.00427 0.00373 0.00345
Cl35 0.00010 0.00073 0.00048
Cl36 -0.00815 -0.00247 -0.00170
Mn1 0.00074 0.00012 0.00025
Mn2 0.00023 -0.00080 -0.00136
Mn3 0.00144 -0.00106 -0.00121
Mn4 -0.00184 0.00046 0.00039
Ni1 0.00007 -0.00271 -0.00136
Ni2 -0.00381 0.02590 -0.00252
Ni3 0.00011 -0.00039 -0.00170
Ni4 0.00188 -0.00048 -0.00013
Cu1 0.00066 -0.00100 -0.00064
Cu2 -0.00430 0.00781 0.00369
Cu3 -0.00003 -0.00084 -0.00116
Cu4 -0.00072 -0.00072 -0.00016
Zn1 0.00071 -0.00033 -0.00087
Zn2 -0.00844 0.00687 -0.00249
Zn3 0.00120 -0.00146 -0.00120
Zn4 -0.00038 -0.00090 -0.00086
Zn5 0.00012 0.00185 0.00039
Zn6 0.00101 0.00159 0.00087

Cl12 moved by 0.00480 -0.01421 -0.00001; energy -124500.283712
Cl1 0.00044 -0.00091 0.00082
Cl2 0.00222 -0.00555 -0.00452
Cl3 -0.00051 -0.00196 -0.00051
Cl4 -0.00011 -0.00029 0.00027
Cl5 -0.00716 -0.00423 0.00359
Cl6 -0.00073 0.00039 0.00021
Cl7 -0.00026 0.00105 0.00007
Cl8 0.00042 -0.00034 0.00072
Cl9 0.00045 -0.00007 -0.00099
Cl10 0.00561 -0.00598 -0.00542
Cl11 -0.00026 -0.00005 0.00066
Cl12 -0.02484 0.06881 -0.00469
Cl13 -0.00122 -0.00052 0.00068
Cl14 -0.00325 -0.00468 -0.00394
Cl15 0.00063 -0.00007 0.00070
Cl16 -0.00100 -0.00009 0.00038
Cl17 0.01068 -0.01139 0.00761
Cl18 -0.00066 0.00007 0.00073
Cl19 -0.00428 0.00201 -0.00331
Cl20 -0.00018 -0.00020 0.00022
Cl21 0.00001 -0.00036 -0.00023
Cl22 0.00026 -0.00036 -0.00068
Cl23 -0.00025 0.00069 0.00100
Cl24 0.00384 0.00087 -0.00119
Cl25 -0.00010 -0.00011 0.00110
Cl26 0.00038 -0.00086 -0.00119
Cl27 -0.00018 -0.00044 0.00018
Cl28 -0.00004 0.00004 -0.00053
Cl29 0.00035 0.00041 -0.00003
Cl30 -0.00016 0.00007 0.00106
Cl31 0.00027 0.00013 -0.00081
Cl32 -0.00029 0.00003 0.00023
Cl33 0.00067 -0.00073 -0.00097
Cl34 -0.00484 -0.00354 -0.00351
Cl35 0.00005 0.00062 0.00044
Cl36 0.00880 0.00182 0.00096
Mn1 -0.00194 0.00079 0.00239
Mn2 0.00056 -0.00072 -0.00123
Mn3 0.00109 0.00002 -0.00128
Mn4 0.00036 0.00040 0.00231
Ni1 -0.00059 0.00134 -0.00014
Ni2 0.00323 -0.02778 0.00223
Ni3 -0.00013 0.00042 -0.00104
Ni4 -0.00326 -0.00064 0.00133
Cu1 0.00083 -0.00042 -0.00100
Cu2 0.00476 -0.00630 -0.00192
Cu3 0.00088 0.00114 0.00248
Cu4 -0.00058 -0.00041 -0.00010
Zn1 0.00122 -0.00022 -0.00088
Zn2 0.00709 -0.00167 0.00656
Zn3 0.00051 -0.00058 -0.00135
Zn4 0.00086 0.00176 0.00059
Zn5 0.00297 -0.00169 0.00067
Zn6 -0.00266 0.00025 0.00126

Cl12 moved by -0.00435 -0.00623 0.01293; energy -124500.283564
Cl1 0.00033 -0.00029 0.00076
Cl2 0.00007 0.00295 -0.00039
Cl3 0.00034 0.00003 -0.00094
Cl4 -0.00031 0.00007 0.00065
Cl5 -0.00769 -0.01432 0.00231
Cl6 -0.00091 0.00039 0.00058
Cl7 0.00244 -0.00057 -0.00310
Cl8 -0.00015 0.00020 0.00123
Cl9 0.00036 -0.00001 -0.00062
Cl10 -0.00159 0.00397 0.00001
Cl11 0.00029 -0.00017 0.00339
Cl12 0.02532 0.03420 -0.08232
Cl13 -0.00142 -0.00090 0.00106
Cl14 -0.00004 -0.00089 -0.00220
Cl15 0.00013 0.00038 0.00055
Cl16 -0.00076 0.00029 0.00048
Cl17 0.00640 -0.00785 0.00193
Cl18 -0.00051 0.00002 0.00102
Cl19 0.00188 0.00245 0.02104
Cl20 -0.00001 0.00013 0.00076
Cl21 -0.00030 0.00020 0.00035
Cl22 -0.00022 -0.00063 -0.00084
Cl23 -0.00037 0.00067 0.00131
Cl24 -0.00435 0.00034 -0.00244
Cl25 -0.00004 0.00017 0.00119
Cl26 -0.00003 -0.00084 -0.00126
Cl27 -0.00008 -0.00029 -0.00028
Cl28 -0.00002 0.00038 -0.00009
Cl29 -0.00069 0.00002 -0.00017
Cl30 -0.00016 0.00011 0.00123
Cl31 0.00052 -0.00031 -0.00146
Cl32 -0.00010 0.00051 0.00065
Cl33 0.00121 -0.00021 -0.00055
Cl34 0.00044 0.00143 -0.00092
Cl35 0.00027 0.00068 0.00038
Cl36 -0.00754 0.00000 -0.00530
Mn1 -0.00033 0.00072 0.00133
Mn2 0.00095 -0.00059 -0.00209
Mn3 0.00114 -0.00058 -0.00165
Mn4 -0.00052 0.00043 0.00169
Ni1 -0.00055 -0.00140 -0.00036
Ni2 -0.00342 -0.01900 0.00813
Ni3 0.00035 0.00049 -0.00112
Ni4 -0.00028 -0.00148 0.00195
Cu1 0.00086 -0.00041 -0.00159
Cu2 -0.02580 -0.00036 0.03651
Cu3 -0.00027 -0.00132 0.00102
Cu4 -0.00142 -0.00072 -0.00059
Zn1 0.00144 -0.00005 -0.00151
Zn2 0.01116 0.00170 0.01748
Zn3 0.00028 -0.00118 -0.00170
Zn4 0.00005 0.00003 0.00018
Zn5 0.00283 0.00064 0.00277
Zn6 0.00079 0.00076 0.00157

Cl12 moved by 0.00435 0.00623 -0.01293; energy -124500.283574
Cl1 -0.00061 0.00126 -0.00022
Cl2 0.00023 -0.00218 -0.00108
Cl3 -0.00064 -0.00027 0.00166
Cl4 -0.00026 0.00033 0.00014
Cl5 0.00692 0.01329 -0.00455
Cl6 -0.00055 0.00047 -0.00007
Cl7 -0.00182 -0.00060 0.00228
Cl8 0.00037 0.00002 0.00087
Cl9 0.00059 0.00002 -0.00091
Cl10 0.00157 -0.00440 -0.00126
Cl11 -0.00053 0.00000 -0.00221
Cl12 -0.02408 -0.03493 0.07952
Cl13 -0.00037 0.00103 -0.00020
Cl14 -0.00001 -0.00047 0.00138
Cl15 0.00038 0.00043 0.00116
Cl16 -0.00139 0.00036 0.00021
Cl17 -0.00578 0.00603 -0.00235
Cl18 -0.00072 0.00019 0.00057
Cl19 -0.00243 -0.00269 -0.02277
Cl20 0.00010 0.00030 0.00020
Cl21 0.00001 -0.00029 0.00003
Cl22 0.00024 -0.00037 -0.00062
Cl23 -0.00015 0.00072 0.00090
Cl24 0.00463 -0.00098 0.00018
Cl25 -0.00005 0.00023 0.00123
Cl26 0.00046 -0.00066 -0.00115
Cl27 0.00032 0.00021 0.00071
Cl28 0.00036 0.00054 -0.00084
Cl29 0.00047 -0.00068 0.00012
Cl30 -0.00029 0.00009 0.00098
Cl31 0.00056 -0.00053 -0.00051
Cl32 -0.00060 0.00049 0.00047
Cl33 0.00077 -0.00067 -0.00043
Cl34 -0.00092 -0.00120 0.00094
Cl35 -0.00011 0.00066 0.00052
Cl36 0.00820 -0.00061 0.00443
Mn1 -0.00088 0.00017 0.00132
Mn2 -0.00018 -0.00092 -0.00048
Mn3 0.00140 -0.00045 -0.00082
Mn4 -0.00096 0.00044 0.00102
Ni1 0.00004 0.00003 -0.00115
Ni2 0.00283 0.01977 -0.00858
Ni3 -0.00037 -0.00048 -0.00162
Ni4 -0.00108 0.00037 -0.00077
Cu1 0.00063 -0.00102 -0.00003
Cu2 0.02436 0.00212 -0.03280
Cu3 0.00114 0.00161 0.00032
Cu4 0.00013 -0.00040 0.00034
Zn1 0.00049 -0.00050 -0.00023
Zn2 -0.01212 0.00355 -0.01337
Zn3 0.00143 -0.00086 -0.00085
Zn4 0.00042 0.00084 -0.00047
Zn5 0.00024 -0.00049 -0.00172
Zn6 -0.00244 0.00108 0.00056

Cl13 moved by 0.01500 0.00000 -0.00001; energy -124500.283650
Cl1 0.02097 -0.00118 -0.00284
Cl2 -0.00003 0.00044 -0.00091
Cl3 0.00054 -0.00022 0.00031
Cl4 -0.00050 0.00037 0.00014
Cl5 0.00003 -0.00009 -0.00094
Cl6 -0.01184 0.00137 -0.00084
Cl7 0.00031 -0.00060 -0.00032
Cl8 0.00288 -0.00844 0.00415
Cl9 0.00039 -0.00010 -0.00066
Cl10 0.00016 -0.00051 -0.00079
Cl11 0.00067 0.00246 0.00235
Cl12 0.00004 -0.00007 -0.00052
Cl13 -0.07939 -0.00016 -0.00496
Cl14 -0.00045 -0.00065 -0.00026
Cl15 0.00129 -0.00364 -0.00098
Cl16 -0.00087 0.00051 0.00033
Cl17 0.00034 -0.00109 -0.00029
Cl18 -0.00098 0.00004 0.00066
Cl19 -0.00040 -0.00029 -0.00119
Cl20 0.00563 0.01291 -0.00426
Cl21 -0.00006 -0.00015 -0.00016
Cl22 -0.00121 -0.00037 -0.00055
Cl23 0.00193 -0.00553 -0.00322
Cl24 0.00036 -0.00101 -0.00069
Cl25 0.01235 0.00088 0.00169
Cl26 0.00022 -0.00081 -0.00104
Cl27 0.00220 0.00484 0.00300
Cl28 0.00001 0.00065 -0.00021
Cl29 -0.00022 -0.00032 0.00020
Cl30 -0.00126 0.00028 0.00114
Cl31 0.00062 -0.00053 -0.00079
Cl32 0.00095 0.00022 0.00046
Cl33 0.00121 -0.00017 -0.00064
Cl34 0.00020 0.00047 0.00023
Cl35 0.00079 0.00099 0.00034
Cl36 0.00043 -0.00023 -0.00031
Mn1 -0.00063 0.00061 0.00135
Mn2 0.00212 -0.00140 -0.00084
Mn3 0.00000 -0.00061 -0.00020
Mn4 -0.00086 0.00035 0.00122
Ni1 -0.00172 0.00156 -0.00013
Ni2 -0.00071 0.00050 -0.00024
Ni3 0.00981 0.00015 -0.00177
Ni4 -0.00025 0.00059 0.00041
Cu1 0.02757 -0.00165 0.01697
Cu2 0.00028 0.00057 0.00094
Cu3 0.00075 -0.00004 0.00092
Cu4 -0.00107 -0.00129 -0.00048
Zn1 0.01353 0.00014 -0.00627
Zn2 -0.00046 0.00272 0.00186
Zn3 -0.00377 -0.00107 -0.00104
Zn4 -0.00252 -0.00124 -0.00127
Zn5 0.00172 -0.00130 0.00022
Zn6 -0.00109 0.00111 0.00071

Cl13 moved by -0.01500 0.00000 0.00001; energy -124500.283673
Cl1 -0.02178 0.00214 0.00336
Cl2 0.00032 0.00040 -0.00054
Cl3 -0.00083 -0.00003 0.00041
Cl4 -0.00007 0.00004 0.00065
Cl5 -0.00064 -0.00071 -0.00142
Cl6 0.01036 -0.00048 0.00152
Cl7 0.00041 -0.00062 -0.00053
Cl8 -0.00261 0.00864 -0.00208
Cl9 0.00057 0.00011 -0.00086
Cl10 -0.00015 0.00009 -0.00051
Cl11 -0.00088 -0.00261 -0.00102
Cl12 -0.00054 -0.00093 0.00009
Cl13 0.07850 0.00008 0.00880
Cl14 0.00043 -0.00065 -0.00058
Cl15 -0.00077 0.00447 0.00268
Cl16 -0.00128 0.00014 0.00038
Cl17 0.00022 -0.00069 -0.00012
Cl18 -0.00028 0.00017 0.00096
Cl19 -0.00019 -0.00004 -0.00109
Cl20 -0.00553 -0.01227 0.00514
Cl21 -0.00023 0.00006 0.00055
Cl22 0.00122 -0.00064 -0.00092
Cl23 -0.00245 0.00681 0.00538
Cl24 -0.00005 0.00035 -0.00162
Cl25 -0.01209 -0.00046 0.00074
Cl26 0.00021 -0.00070 -0.00136
Cl27 -0.00197 -0.00484 -0.00253
Cl28 0.00033 0.00027 -0.00071
Cl29 0.00000 -0.00033 -0.00026
Cl30 0.00069 -0.00011 0.00092
Cl31 0.00048 -0.00031 -0.00118
Cl32 -0.00163 0.00079 0.00066
Cl33 0.00079 -0.00070 -0.00033
Cl34 -0.00072 -0.00027 -0.00026
Cl35 -0.00063 0.00035 0.00055
Cl36 0.00023 -0.00038 -0.00047
Mn1 -0.00057 0.00030 0.00128
Mn2 -0.00131 -0.00013 -0.00175
Mn3 0.00253 -0.00042 -0.00227
Mn4 -0.00063 0.00051 0.00148
Ni1 0.00116 -0.00292 -0.00135
Ni2 0.00009 0.00068 -0.00003
Ni3 -0.00977 -0.00015 -0.00098
Ni4 -0.00113 -0.00168 0.00079
Cu1 -0.02775 0.00026 -0.02036
Cu2 0.00023 0.00098 0.00086
Cu3 0.00011 0.00032 0.00041
Cu4 -0.00025 0.00019 0.00021
Zn1 -0.01056 -0.00076 0.00342
Zn2 -0.00088 0.00237 0.00218
Zn3 0.00546 -0.00097 -0.00151
Zn4 0.00299 0.00208 0.00099
Zn5 0.00139 0.00145 0.00086
Zn6 -0.00058 0.00073 0.00141

Cl13 moved by -0.00480 0.01421 0.00001; energy -124500.283769
Cl1 -0.00630 -0.00091 0.00076
Cl2 0.00017 0.00043 -0.00060
Cl3 -0.00041 -0.00021 0.00032
Cl4 -0.00027 0.00041 0.00097
Cl5 -0.00011 -0.00007 -0.00095
Cl6 0.00298 -0.00210 0.00384
Cl7 0.00041 -0.00057 -0.00037
Cl8 -0.00876 0.01095 -0.00583
Cl9 0.00041 0.00064 -0.00074
Cl10 -0.00037 0.00028 -0.00055
Cl11 0.00170 0.00196 0.00264
Cl12 0.00014 0.00010 -0.00065
Cl13 0.02422 -0.06084 0.00926
Cl14 0.00017 -0.00072 -0.00070
Cl15 -0.00441 0.00648 0.00520
Cl16 -0.00103 0.00031 0.00055
Cl17 0.00003 -0.00039 0.00004
Cl18 -0.00053 -0.00045 0.00072
Cl19 -0.00034 -0.00004 -0.00113
Cl20 0.00720 0.00308 -0.00422
Cl21 -0.00033 0.00043 0.00046
Cl22 0.00049 0.00126 0.00009
Cl23 -0.00509 0.00839 0.00713
Cl24 -0.00046 0.00087 -0.00167
Cl25 -0.00467 -0.00143 0.00093
Cl26 0.00022 -0.00074 -0.00117
Cl27 0.00431 0.00241 0.00326
Cl28 0.00017 0.00068 -0.00019
Cl29 -0.00013 0.00013 0.00025
Cl30 0.00066 -0.00174 0.00122
Cl31 0.00056 -0.00036 -0.00097
Cl32 -0.00066 -0.00006 0.00057
Cl33 0.00110 -0.00017 -0.00057
Cl34 -0.00001 0.00043 0.00004
Cl35 -0.00015 0.00058 0.00040
Cl36 0.00043 -0.00008 -0.00025
Mn1 -0.00054 0.00004 0.00131
Mn2 -0.00050 -0.00170 -0.00334
Mn3 0.00287 -0.00058 -0.00285
Mn4 -0.00069 0.00026 0.00138
Ni1 0.00217 -0.00058 -0.00142
Ni2 -0.00014 0.00014 -0.00042
Ni3 -0.00281 0.02063 -0.00359
Ni4 -0.00049 -0.00262 0.00016
Cu1 -0.01226 0.00791 -0.00938
Cu2 -0.00002 0.00077 0.00098
Cu3 0.00026 0.00014 0.00065
Cu4 -0.00132 -0.00032 -0.00096
Zn1 0.00154 0.00380 -0.00238
Zn2 -0.00072 0.00208 0.00234
Zn3 0.00189 -0.00030 -0.00129
Zn4 -0.00094 0.00172 -0.00033
Zn5 0.00092 -0.00088 -0.00014
Zn6 -0.00053 0.00057 0.00121

Cl13 moved by 0.00480 -0.01421 -0.00001; energy -124500.283771
Cl1 0.00608 0.00180 -0.00023
Cl2 0.00012 0.00042 -0.00083
Cl3 0.00012 -0.00005 0.00037
Cl4 -0.00030 0.00000 -0.00019
Cl5 -0.00051 -0.00076 -0.00141
Cl6 -0.00445 0.00300 -0.00316
Cl7 0.00031 -0.00064 -0.00048
Cl8 0.00879 -0.01046 0.00774
Cl9 0.00054 -0.00062 -0.00078
Cl10 0.00037 -0.00065 -0.00075
Cl11 -0.00194 -0.00214 -0.00136
Cl12 -0.00067 -0.00111 0.00023
Cl13 -0.02606 0.05838 -0.00830
Cl14 -0.00016 -0.00060 -0.00015
Cl15 0.00480 -0.00554 -0.00340
Cl16 -0.00111 0.00034 0.00016
Cl17 0.00052 -0.00140 -0.00045
Cl18 -0.00070 0.00067 0.00088
Cl19 -0.00024 -0.00027 -0.00115
Cl20 -0.00707 -0.00270 0.00514
Cl21 0.00001 -0.00051 -0.00004
Cl22 -0.00045 -0.00226 -0.00153
Cl23 0.00471 -0.00718 -0.00508
Cl24 0.00080 -0.00155 -0.00059
Cl25 0.00459 0.00185 0.00148
Cl26 0.00021 -0.00076 -0.00123
Cl27 -0.00404 -0.00250 -0.00282
Cl28 0.00019 0.00024 -0.00074
Cl29 -0.00009 -0.00080 -0.00029
Cl30 -0.00116 0.00191 0.00096
Cl31 0.00054 -0.00048 -0.00100
Cl32 -0.00003 0.00105 0.00054
Cl33 0.00089 -0.00070 -0.00042
Cl34 -0.00051 -0.00024 -0.00007
Cl35 0.00031 0.00078 0.00051
Cl36 0.00021 -0.00053 -0.00051
Mn1 -0.00065 0.00088 0.00133
Mn2 0.00131 0.00016 0.00076
Mn3 -0.00035 -0.00047 0.00039
Mn4 -0.00080 0.00060 0.00131
Ni1 -0.00269 -0.00077 -0.00006
Ni2 -0.00046 0.00105 0.00016
Ni3 0.00285 -0.01813 0.00087
Ni4 -0.00089 0.00151 0.00104
Cu1 0.01377 -0.00936 0.00780
Cu2 0.00054 0.00078 0.00081
Cu3 0.00060 0.00014 0.00067
Cu4 0.00001 -0.00081 0.00070
Zn1 0.00046 -0.00431 0.00060
Zn2 -0.00062 0.00302 0.00169
Zn3 -0.00020 -0.00175 -0.00128
Zn4 0.00142 -0.00084 0.00007
Zn5 0.00218 0.00104 0.00122
Zn6 -0.00115 0.00127 0.00089

Cl13 moved by -0.00435 -0.00623 0.01293; energy -124500.283609
Cl1 -0.00467 0.00115 -0.00337
Cl2 0.00006 0.00043 -0.00069
Cl3 -0.00021 -0.00022 0.00028
Cl4 -0.00044 0.00039 0.00051
Cl5 -0.00031 -0.00051 -0.00091
Cl6 0.00275 0.00440 0.02213
Cl7 0.00041 -0.00066 -0.00030
Cl8 0.00521 -0.00691 0.00315
Cl9 0.00063 0.00000 -0.00061
Cl10 -0.00009 -0.00027 -0.00092
Cl11 -0.00028 -0.00024 -0.00028
Cl12 -0.00091 -0.00131 0.00046
Cl13 0.01561 0.03207 -0.07933
Cl14 -0.00011 -0.00077 0.00275
Cl15 -0.00075 0.00377 0.00125
Cl16 -0.00116 0.00036 0.00043
Cl17 0.00010 -0.00083 -0.00009
Cl18 -0.00026 0.00029 0.00038
Cl19 -0.00035 -0.00024 -0.00090
Cl20 -0.00938 -0.01414 0.00516
Cl21 -0.00027 -0.00007 0.00039
Cl22 0.00039 -0.00047 -0.00190
Cl23 -0.00114 0.00388 0.00168
Cl24 0.00067 -0.00101 -0.00068
Cl25 -0.00304 0.00056 -0.00003
Cl26 0.00032 -0.00070 -0.00110
Cl27 0.00066 0.00133 -0.00066
Cl28 0.00045 0.00068 -0.00043
Cl29 0.00011 -0.00036 0.00002
Cl30 -0.00011 0.00077 -0.00089
Cl31 0.00060 -0.00040 -0.00080
Cl32 -0.00078 0.00085 0.00039
Cl33 0.00089 -0.00060 -0.00001
Cl34 -0.00042 -0.00013 -0.00044
Cl35 -0.00007 0.00060 0.00042
Cl36 0.00034 -0.00034 -0.00045
Mn1 -0.00058 0.00038 0.00092
Mn2 -0.00010 -0.00242 -0.00066
Mn3 0.00166 -0.00051 -0.00133
Mn4 -0.00115 0.00018 0.00076
Ni1 -0.00009 -0.00113 0.00042
Ni2 -0.00002 0.00101 0.00010
Ni3 -0.00326 -0.01545 0.00638
Ni4 -0.00095 -0.00098 0.00099
Cu1 0.01268 -0.00394 0.02715
Cu2 0.00061 0.00085 0.00042
Cu3 0.00100 0.00014 0.00005
Cu4 -0.00045 -0.00056 0.00021
Zn1 -0.01641 -0.00150 0.01579
Zn2 -0.00053 0.00294 0.00127
Zn3 0.00161 -0.00122 -0.00060
Zn4 0.00144 0.00035 0.00202
Zn5 0.00140 -0.00029 0.00086
Zn6 -0.00131 0.00078 0.00065

Cl13 moved by 0.00435 0.00623 -0.01293; energy -124500.283581
Cl1 0.00446 -0.00020 0.00388
Cl2 0.00023 0.00042 -0.00076
Cl3 -0.00009 -0.00003 0.00044
Cl4 -0.00013 0.00003 0.00029
Cl5 -0.00031 -0.00030 -0.00145
Cl6 -0.00434 -0.00365 -0.02218
Cl7 0.00031 -0.00056 -0.00055
Cl8 -0.00504 0.00719 -0.00106
Cl9 0.00033 0.00002 -0.00091
Cl10 0.00009 -0.00014 -0.00038
Cl11 0.00007 0.00010 0.00159
Cl12 0.00039 0.00028 -0.00087
Cl13 -0.01833 -0.03230 0.08200
Cl14 0.00009 -0.00053 -0.00341
Cl15 0.00128 -0.00296 0.00041
Cl16 -0.00098 0.00029 0.00028
Cl17 0.00046 -0.00095 -0.00032
Cl18 -0.00100 -0.00007 0.00124
Cl19 -0.00024 -0.00008 -0.00137
Cl20 0.00971 0.01496 -0.00433
Cl21 -0.00002 -0.00002 0.00000
Cl22 -0.00037 -0.00056 0.00043
Cl23 0.00059 -0.00246 0.00056
Cl24 -0.00034 0.00034 -0.00162
Cl25 0.00291 -0.00017 0.00244
Cl26 0.00011 -0.00080 -0.00130
Cl27 -0.00046 -0.00142 0.00105
Cl28 -0.00011 0.00024 -0.00049
Cl29 -0.00033 -0.00029 -0.00007
Cl30 -0.00040 -0.00059 0.00308
Cl31 0.00049 -0.00045 -0.00117
Cl32 0.00008 0.00014 0.00072
Cl33 0.00110 -0.00027 -0.00095
Cl34 -0.00010 0.00032 0.00041
Cl35 0.00023 0.00074 0.00048
Cl36 0.00031 -0.00026 -0.00033
Mn1 -0.00062 0.00053 0.00170
Mn2 0.00088 0.00089 -0.00194
Mn3 0.00089 -0.00053 -0.00116
Mn4 -0.00035 0.00067 0.00193
Ni1 -0.00044 -0.00024 -0.00190
Ni2 -0.00059 0.00019 -0.00036
Ni3 0.00324 0.01589 -0.00897
Ni4 -0.00043 -0.00011 0.00021
Cu1 -0.01170 0.00237 -0.02906
Cu2 -0.00008 0.00069 0.00136
Cu3 -0.00012 0.00013 0.00127
Cu4 -0.00086 -0.00057 -0.00048
Zn1 0.01980 0.00070 -0.01853
Zn2 -0.00081 0.00217 0.00275
Zn3 0.00011 -0.00081 -0.00197
Zn4 -0.00095 0.00055 -0.00229
Zn5 0.00172 0.00045 0.00023
Zn6 -0.00037 0.00106 0.00146

Cl14 moved by 0.01500 0.00000 -0.00001; energy -124500.283654
Cl1 -0.00029 0.00044 0.00044
Cl2 0.02367 -0.00053 0.00042
Cl3 -0.00008 -0.00006 0.00044
Cl4 0.00036 0.00011 0.00026
Cl5 0.00011 -0.00011 -0.00099
Cl6 -0.00046 0.00056 0.00015
Cl7 0.00166 -0.00064 -0.00052
Cl8 0.00010 0.00013 0.00103
Cl9 0.00143 0.00042 -0.00008
Cl10 -0.00025 -0.00026 -0.00061
Cl11 -0.00033 -0.00023 0.00083
Cl12 0.00142 0.00350 0.00225
Cl13 -0.00135 0.00007 0.00018
Cl14 -0.07989 -0.00053 -0.00628
Cl15 0.00045 -0.00028 0.00115
Cl16 -0.00082 -0.00404 -0.00184
Cl17 -0.00035 -0.00102 -0.00012
Cl18 -0.00064 -0.00009 0.00055
Cl19 0.00396 0.00997 -0.00401
Cl20 0.00004 0.00025 0.00027
Cl21 -0.00225 -0.00011 0.00132
Cl22 0.00016 -0.00068 -0.00098
Cl23 -0.00007 0.00072 0.00096
Cl24 0.00241 -0.00479 -0.00383
Cl25 0.00000 0.00023 0.00100
Cl26 0.01164 -0.00138 -0.00178
Cl27 0.00070 0.00083 -0.00042
Cl28 0.00086 0.00427 0.00248
Cl29 0.00028 -0.00066 -0.00021
Cl30 -0.00031 0.00007 0.00135
Cl31 0.00526 -0.00902 0.00328
Cl32 -0.00042 0.00058 0.00060
Cl33 -0.00840 -0.00063 -0.00119
Cl34 0.00000 0.00042 0.00001
Cl35 0.00005 0.00046 0.00018
Cl36 0.00111 -0.00032 -0.00031
Mn1 -0.00447 0.00020 0.00186
Mn2 -0.00027 -0.00133 -0.00188
Mn3 0.00050 -0.00025 -0.00060
Mn4 0.01913 0.00057 0.01671
Ni1 -0.00031 -0.00053 -0.00086
Ni2 0.00015 -0.00033 -0.00012
Ni3 0.00019 -0.00001 -0.00113
Ni4 -0.00021 0.00091 0.00056
Cu1 0.00095 -0.00066 -0.00084
Cu2 -0.00197 -0.00048 -0.00006
Cu3 0.02171 -0.00064 -0.01206
Cu4 0.00097 0.00012 -0.00009
Zn1 0.00094 -0.00046 -0.00050
Zn2 0.00489 0.00358 0.00176
Zn3 0.00085 -0.00069 -0.00127
Zn4 0.00005 0.00011 0.00014
Zn5 0.00089 -0.00038 0.00060
Zn6 -0.00374 0.00263 0.00184

Cl14 moved by -0.01500 0.00000 0.00001; energy -124500.283650
Cl1 0.00002 0.00050 0.00013
Cl2 -0.02412 0.00145 -0.00182
Cl3 -0.00021 -0.00019 0.00026
Cl4 -0.00093 0.00030 0.00053
Cl5 -0.00072 -0.00072 -0.00137
Cl6 -0.00098 0.00028 0.00034
Cl7 -0.00093 -0.00057 -0.00033
Cl8 0.00012 0.00014 0.00108
Cl9 -0.00049 -0.00041 -0.00145
Cl10 0.00025 -0.00010 -0.00068
Cl11 0.00013 0.00006 0.00046
Cl12 -0.00190 -0.00453 -0.00268
Cl13 -0.00048 0.00002 0.00069
Cl14 0.08057 -0.00096 0.00270
Cl15 0.00005 0.00109 0.00052
Cl16 -0.00132 0.00464 0.00254
Cl17 0.00090 -0.00078 -0.00029
Cl18 -0.00059 0.00030 0.00105
Cl19 -0.00449 -0.01028 0.00176
Cl20 0.00004 0.00018 0.00068
Cl21 0.00184 0.00007 -0.00079
Cl22 -0.00011 -0.00032 -0.00045
Cl23 -0.00046 0.00066 0.00126
Cl24 -0.00211 0.00409 0.00154
Cl25 -0.00009 0.00017 0.00141
Cl26 -0.01088 -0.00014 -0.00063
Cl27 -0.00044 -0.00091 0.00083
Cl28 -0.00050 -0.00332 -0.00340
Cl29 -0.00051 -0.00001 0.00017
Cl30 -0.00015 0.00013 0.00088
Cl31 -0.00417 0.00807 -0.00520
Cl32 -0.00027 0.00042 0.00051
Cl33 0.01048 -0.00026 0.00009
Cl34 -0.00052 -0.00022 -0.00004
Cl35 0.00010 0.00089 0.00074
Cl36 -0.00047 -0.00030 -0.00045
Mn1 0.00327 0.00072 0.00075
Mn2 0.00106 -0.00018 -0.00072
Mn3 0.00202 -0.00082 -0.00187
Mn4 -0.01966 0.00040 -0.01273
Ni1 -0.00020 -0.00083 -0.00064
Ni2 -0.00076 0.00149 -0.00015
Ni3 -0.00021 0.00005 -0.00160
Ni4 -0.00116 -0.00202 0.00063
Cu1 0.00054 -0.00075 -0.00079
Cu2 0.00245 0.00202 0.00184
Cu3 -0.02214 0.00106 0.01477
Cu4 -0.00227 -0.00125 -0.00017
Zn1 0.00100 -0.00009 -0.00125
Zn2 -0.00620 0.00156 0.00228
Zn3 0.00085 -0.00135 -0.00129
Zn4 0.00042 0.00077 -0.00041
Zn5 0.00221 0.00053 0.00048
Zn6 0.00208 -0.00077 0.00028

Cl14 moved by -0.00480 0.01421 0.00001; energy -124500.283809
Cl1 -0.00010 0.00054 0.00027
Cl2 -0.01084 -0.00158 -0.00186
Cl3 -0.00018 0.00017 0.00036
Cl4 -0.00053 0.00034 0.00043
Cl5 -0.00011 0.00001 -0.00115
Cl6 -0.00053 0.00079 0.00023
Cl7 0.00001 -0.00136 -0.00036
Cl8 0.00008 0.00017 0.00107
Cl9 0.00053 -0.00044 -0.00089
Cl10 -0.00002 0.00030 -0.00046
Cl11 0.00028 0.00022 0.00112
Cl12 0.00488 0.00414 0.00352
Cl13 -0.00078 -0.00002 0.00035
Cl14 0.02593 -0.05281 0.00785
Cl15 -0.00053 0.00204 0.00000
Cl16 -0.00280 0.00616 0.00413
Cl17 0.00040 -0.00082 -0.00003
Cl18 -0.00081 0.00061 0.00093
Cl19 0.00858 0.00425 -0.00731
Cl20 0.00003 0.00023 0.00049
Cl21 0.00032 -0.00138 -0.00034
Cl22 -0.00024 0.00011 -0.00040
Cl23 -0.00028 0.00082 0.00141
Cl24 -0.00614 0.00602 0.00408
Cl25 -0.00007 0.00020 0.00130
Cl26 -0.00266 -0.00233 -0.00144
Cl27 0.00069 0.00080 -0.00035
Cl28 0.00244 0.00299 0.00196
Cl29 -0.00051 0.00050 0.00015
Cl30 -0.00029 0.00055 0.00102
Cl31 -0.01081 0.00797 -0.00925
Cl32 -0.00034 0.00051 0.00055
Cl33 0.00476 -0.00236 0.00236
Cl34 -0.00001 0.00062 0.00027
Cl35 -0.00012 0.00112 0.00097
Cl36 0.00039 -0.00032 -0.00038
Mn1 0.00133 0.00142 0.00096
Mn2 -0.00061 -0.00085 -0.00225
Mn3 0.00274 -0.00100 -0.00249
Mn4 -0.01014 0.00414 -0.00503
Ni1 0.00013 -0.00100 -0.00051
Ni2 -0.00039 -0.00079 -0.00042
Ni3 -0.00013 -0.00035 -0.00101
Ni4 -0.00081 -0.00301 0.00030
Cu1 0.00067 -0.00083 -0.00077
Cu2 -0.00105 0.00205 0.00061
Cu3 -0.00378 0.00717 0.00289
Cu4 -0.00137 -0.00175 -0.00205
Zn1 0.00085 -0.00026 -0.00087
Zn2 -0.00300 0.01718 0.00091
Zn3 0.00101 -0.00163 -0.00119
Zn4 -0.00006 0.00037 0.00000
Zn5 0.00171 -0.00070 0.00014
Zn6 0.00224 0.00107 0.00020

Cl14 moved by 0.00480 -0.01421 -0.00001; energy -124500.283816
Cl1 -0.00017 0.00041 0.00030
Cl2 0.01113 0.00238 0.00047
Cl3 -0.00011 -0.00043 0.00034
Cl4 -0.00004 0.00006 0.00036
Cl5 -0.00050 -0.00084 -0.00121
Cl6 -0.00092 0.00005 0.00026
Cl7 0.00071 0.00016 -0.00049
Cl8 0.00013 0.00010 0.00104
Cl9 0.00041 0.00045 -0.00064
Cl10 0.00002 -0.00066 -0.00083
Cl11 -0.00049 -0.00040 0.00017
Cl12 -0.00548 -0.00519 -0.00401
Cl13 -0.00105 0.00011 0.00050
Cl14 -0.02575 0.05395 -0.00888
Cl15 0.00099 -0.00118 0.00163
Cl16 0.00060 -0.00545 -0.00334
Cl17 0.00014 -0.00093 -0.00037
Cl18 -0.00042 -0.00040 0.00067
Cl19 -0.00928 -0.00455 0.00514
Cl20 0.00005 0.00020 0.00047
Cl21 -0.00073 0.00130 0.00084
Cl22 0.00029 -0.00111 -0.00103
Cl23 -0.00025 0.00056 0.00081
Cl24 0.00663 -0.00682 -0.00651
Cl25 -0.00003 0.00021 0.00110
Cl26 0.00308 0.00085 -0.00095
Cl27 -0.00043 -0.00090 0.00076
Cl28 -0.00204 -0.00208 -0.00287
Cl29 0.00029 -0.00118 -0.00019
Cl30 -0.00017 -0.00036 0.00121
Cl31 0.01220 -0.00900 0.00754
Cl32 -0.00036 0.00049 0.00056
Cl33 -0.00275 0.00148 -0.00351
Cl34 -0.00052 -0.00042 -0.00029
Cl35 0.00027 0.00023 -0.00005
Cl36 0.00025 -0.00029 -0.00038
Mn1 -0.00251 -0.00051 0.00169
Mn2 0.00141 -0.00065 -0.00034
Mn3 -0.00020 -0.00005 0.00002
Mn4 0.00856 -0.00319 0.00767
Ni1 -0.00064 -0.00037 -0.00098
Ni2 -0.00023 0.00197 0.00015
Ni3 0.00010 0.00038 -0.00172
Ni4 -0.00056 0.00192 0.00088
Cu1 0.00083 -0.00058 -0.00086
Cu2 0.00156 -0.00051 0.00117
Cu3 0.00449 -0.00691 -0.00150
Cu4 0.00006 0.00064 0.00179
Zn1 0.00108 -0.00029 -0.00087
Zn2 0.00163 -0.01436 0.00312
Zn3 0.00069 -0.00041 -0.00136
Zn4 0.00053 0.00050 -0.00028
Zn5 0.00139 0.00086 0.00094
Zn6 -0.00393 0.00074 0.00191

Cl14 moved by -0.00435 -0.00623 0.01293; energy -124500.283626
Cl1 0.00005 0.00052 0.00023
Cl2 -0.00755 0.00140 -0.00534
Cl3 -0.00017 -0.00012 0.00034
Cl4 -0.00048 0.00017 0.00033
Cl5 -0.00048 -0.00065 -0.00160
Cl6 -0.00090 0.00042 0.00071
Cl7 -0.00014 -0.00024 -0.00050
Cl8 0.00020 0.00011 0.00128
Cl9 0.00047 0.00015 -0.00091
Cl10 0.00028 -0.00021 -0.00054
Cl11 0.00010 0.00013 0.00065
Cl12 0.00046 0.00021 -0.00131
Cl13 -0.00065 -0.00013 0.00353
Cl14 0.02003 0.02901 -0.07669
Cl15 0.00087 -0.00052 0.00148
Cl16 -0.00117 0.00286 0.00089
Cl17 0.00058 -0.00078 -0.00066
Cl18 -0.00065 0.00008 0.00106
Cl19 -0.00927 -0.01301 0.00295
Cl20 -0.00009 0.00009 0.00088
Cl21 0.00135 0.00042 -0.00193
Cl22 -0.00017 -0.00049 -0.00055
Cl23 -0.00038 0.00074 0.00132
Cl24 -0.00165 0.00313 -0.00061
Cl25 -0.00019 0.00022 0.00148
Cl26 -0.00370 -0.00004 -0.00251
Cl27 -0.00088 -0.00154 0.00126
Cl28 0.00019 0.00024 -0.00182
Cl29 -0.00028 -0.00049 -0.00044
Cl30 0.00008 0.00009 0.00128
Cl31 0.00685 -0.00560 0.00104
Cl32 -0.00026 0.00040 0.00078
Cl33 0.00326 0.00179 0.01730
Cl34 -0.00043 -0.00014 0.00029
Cl35 -0.00007 0.00096 0.00066
Cl36 -0.00017 -0.00037 -0.00053
Mn1 0.00072 0.00026 0.00182
Mn2 0.00055 -0.00087 -0.00108
Mn3 0.00157 -0.00038 -0.00132
Mn4 0.01517 0.00045 0.01888
Ni1 -0.00077 -0.00087 -0.00119
Ni2 -0.00048 0.00037 0.00009
Ni3 0.00002 0.00046 -0.00229
Ni4 -0.00095 -0.00121 0.00102
Cu1 -0.00005 -0.00098 -0.00136
Cu2 0.00143 0.00095 0.00310
Cu3 -0.02366 -0.00063 0.03296
Cu4 -0.00131 -0.00186 0.00003
Zn1 0.00155 -0.00016 -0.00177
Zn2 -0.00217 -0.01473 0.00632
Zn3 0.00075 -0.00114 -0.00178
Zn4 0.00080 0.00062 -0.00095
Zn5 0.00197 0.00091 0.00081
Zn6 -0.00020 0.00000 0.00293

Cl14 moved by 0.00435 0.00623 -0.01293; energy -124500.283639
Cl1 -0.00032 0.00043 0.00034
Cl2 0.00789 -0.00054 0.00384
Cl3 -0.00012 -0.00014 0.00035
Cl4 -0.00009 0.00023 0.00046
Cl5 -0.00013 -0.00018 -0.00077
Cl6 -0.00054 0.00042 -0.00023
Cl7 0.00086 -0.00096 -0.00034
Cl8 0.00001 0.00017 0.00083
Cl9 0.00046 -0.00014 -0.00063
Cl10 -0.00028 -0.00015 -0.00076
Cl11 -0.00031 -0.00031 0.00064
Cl12 -0.00093 -0.00118 0.00092
Cl13 -0.00119 0.00023 -0.00282
Cl14 -0.01851 -0.03026 0.07393
Cl15 -0.00038 0.00136 0.00017
Cl16 -0.00097 -0.00227 -0.00019
Cl17 -0.00003 -0.00101 0.00025
Cl18 -0.00058 0.00012 0.00053
Cl19 0.00850 0.01246 -0.00512
Cl20 0.00018 0.00035 0.00007
Cl21 -0.00174 -0.00045 0.00240
Cl22 0.00021 -0.00050 -0.00088
Cl23 -0.00015 0.00064 0.00089
Cl24 0.00193 -0.00378 -0.00161
Cl25 0.00010 0.00018 0.00093
Cl26 0.00411 -0.00147 0.00015
Cl27 0.00117 0.00151 -0.00089
Cl28 0.00016 0.00062 0.00086
Cl29 0.00005 -0.00019 0.00040
Cl30 -0.00054 0.00010 0.00094
Cl31 -0.00570 0.00473 -0.00301
Cl32 -0.00044 0.00061 0.00033
Cl33 -0.00121 -0.00260 -0.01789
Cl34 -0.00009 0.00035 -0.00032
Cl35 0.00022 0.00040 0.00026
Cl36 0.00081 -0.00024 -0.00023
Mn1 -0.00189 0.00065 0.00081
Mn2 0.00024 -0.00061 -0.00150
Mn3 0.00095 -0.00067 -0.00114
Mn4 -0.01632 0.00057 -0.01620
Ni1 0.00027 -0.00050 -0.00029
Ni2 -0.00013 0.00080 -0.00036
Ni3 -0.00004 -0.00044 -0.00042
Ni4 -0.00042 0.00008 0.00016
Cu1 0.00157 -0.00043 -0.00026
Cu2 -0.00094 0.00059 -0.00131
Cu3 0.02271 0.00123 -0.02988
Cu4 0.00001 0.00075 -0.00027
Zn1 0.00037 -0.00038 0.00004
Zn2 0.00088 0.01941 -0.00252
Zn3 0.00096 -0.00090 -0.00077
Zn4 -0.00035 0.00025 0.00069
Zn5 0.00113 -0.00078 0.00026
Zn6 -0.00145 0.00183 -0.00084

Cl15 moved by 0.01500 0.00000 -0.00001; energy -124500.283631
Cl1 0.00125 0.00539 0.00371
Cl2 0.00081 0.00171 -0.00174
Cl3 0.01318 -0.00044 0.00066
Cl4 -0.00032 0.00020 0.00028
Cl5 0.00043 -0.00032 -0.00122
Cl6 -0.00088 0.00031 -0.00002
Cl7 0.00064 -0.00032 -0.00030
Cl8 -0.00598 0.00009 0.00106
Cl9 0.00045 0.00002 -0.00066
Cl10 0.00458 -0.00991 0.00353
Cl11 -0.00011 -0.00010 0.00089
Cl12 0.00004 -0.00079 -0.00041
Cl13 0.00011 -0.00450 -0.00257
Cl14 0.00019 -0.00139 0.00004
Cl15 -0.08338 0.00020 0.00471
Cl16 -0.00124 0.00034 0.00056
Cl17 0.00234 -0.00610 -0.00283
Cl18 -0.00035 0.00011 0.00074
Cl19 -0.00010 -0.00043 -0.00137
Cl20 0.00103 -0.00056 -0.00107
Cl21 -0.00014 -0.00008 0.00004
Cl22 0.00464 0.00940 -0.00504
Cl23 -0.00021 0.00051 0.00088
Cl24 -0.00138 -0.00040 -0.00113
Cl25 0.00077 0.00017 0.00114
Cl26 0.00026 -0.00078 -0.00116
Cl27 0.01487 0.00023 -0.00018
Cl28 0.00011 0.00046 -0.00036
Cl29 0.00156 0.00448 0.00239
Cl30 -0.00037 0.00015 0.00139
Cl31 0.00032 -0.00047 -0.00087
Cl32 0.00073 0.00119 0.00203
Cl33 0.00104 -0.00042 -0.00044
Cl34 0.00091 0.00014 -0.00003
Cl35 0.00033 0.00096 0.00053
Cl36 0.00073 -0.00001 -0.00026
Mn1 -0.00063 0.00027 0.00147
Mn2 0.00042 -0.00043 -0.00134
Mn3 0.00132 -0.00066 -0.00102
Mn4 -0.00096 0.00058 0.00110
Ni1 0.01798 -0.00214 0.01036
Ni2 -0.00232 0.00194 0.00060
Ni3 0.02152 0.00127 -0.01571
Ni4 0.00922 -0.00056 0.00062
Cu1 0.00241 -0.00061 -0.00088
Cu2 -0.00020 0.00062 0.00095
Cu3 0.00067 0.00022 0.00075
Cu4 -0.00073 -0.00067 -0.00031
Zn1 0.00007 0.00050 -0.00023
Zn2 -0.00033 0.00400 0.00204
Zn3 0.00001 -0.00186 -0.00196
Zn4 -0.00410 0.00033 0.00002
Zn5 -0.00068 -0.00162 -0.00042
Zn6 -0.00054 -0.00022 0.00106

Cl15 moved by -0.01500 0.00000 0.00001; energy -124500.283623
Cl1 -0.00150 -0.00451 -0.00317
Cl2 -0.00052 -0.00090 0.00031
Cl3 -0.01389 0.00019 0.00003
Cl4 -0.00025 0.00021 0.00052
Cl5 -0.00105 -0.00047 -0.00115
Cl6 -0.00058 0.00056 0.00054
Cl7 0.00008 -0.00090 -0.00055
Cl8 0.00620 0.00013 0.00122
Cl9 0.00050 0.00000 -0.00087
Cl10 -0.00457 0.00961 -0.00488
Cl11 -0.00011 -0.00007 0.00043
Cl12 -0.00053 -0.00020 -0.00003
Cl13 -0.00193 0.00454 0.00345
Cl14 -0.00021 0.00008 -0.00084
Cl15 0.08383 0.00062 -0.00011
Cl16 -0.00090 0.00031 0.00013
Cl17 -0.00177 0.00440 0.00246
Cl18 -0.00087 0.00010 0.00086
Cl19 -0.00049 0.00010 -0.00090
Cl20 -0.00097 0.00098 0.00200
Cl21 -0.00015 -0.00001 0.00034
Cl22 -0.00463 -0.01030 0.00351
Cl23 -0.00031 0.00088 0.00134
Cl24 0.00169 -0.00024 -0.00120
Cl25 -0.00086 0.00022 0.00126
Cl26 0.00017 -0.00073 -0.00125
Cl27 -0.01420 -0.00031 0.00058
Cl28 0.00023 0.00047 -0.00056
Cl29 -0.00179 -0.00506 -0.00242
Cl30 -0.00008 0.00005 0.00082
Cl31 0.00077 -0.00037 -0.00110
Cl32 -0.00142 -0.00020 -0.00095
Cl33 0.00095 -0.00045 -0.00052
Cl34 -0.00144 0.00006 0.00000
Cl35 -0.00016 0.00038 0.00035
Cl36 -0.00008 -0.00059 -0.00052
Mn1 -0.00056 0.00065 0.00116
Mn2 0.00038 -0.00108 -0.00125
Mn3 0.00121 -0.00037 -0.00146
Mn4 -0.00053 0.00028 0.00160
Ni1 -0.01979 0.00076 -0.01326
Ni2 0.00170 -0.00077 -0.00087
Ni3 -0.02019 -0.00128 0.01148
Ni4 -0.01060 -0.00069 0.00055
Cu1 -0.00092 -0.00082 -0.00074
Cu2 0.00072 0.00094 0.00085
Cu3 0.00020 0.00005 0.00057
Cu4 -0.00058 -0.00046 0.00004
Zn1 0.00187 -0.00105 -0.00152
Zn2 -0.00102 0.00109 0.00201
Zn3 0.00168 -0.00017 -0.00060
Zn4 0.00458 0.00054 -0.00024
Zn5 0.00381 0.00175 0.00150
Zn6 -0.00113 0.00206 0.00106

Cl15 moved by -0.00480 0.01421 0.00001; energy -124500.283602
Cl1 0.00361 0.00371 0.00424
Cl2 0.00121 0.00184 -0.00194
Cl3 -0.00350 -0.00129 0.00003
Cl4 -0.00028 0.00018 0.00051
Cl5 -0.00057 -0.00058 -0.00126
Cl6 -0.00078 0.00071 0.00075
Cl7 0.00058 -0.00020 -0.00026
Cl8 0.00212 -0.00175 0.00281
Cl9 0.00052 0.00004 -0.00078
Cl10 -0.01105 0.00966 -0.00932
Cl11 -0.00019 0.00027 0.00060
Cl12 -0.00067 -0.00004 -0.00013
Cl13 -0.00503 0.00612 0.00602
Cl14 -0.00071 0.00095 -0.00110
Cl15 0.02678 -0.08368 0.00642
Cl16 -0.00101 0.00032 0.00031
Cl17 -0.00568 0.00564 0.00492
Cl18 -0.00067 0.00014 0.00092
Cl19 -0.00059 0.00040 -0.00085
Cl20 -0.00097 -0.00081 0.00129
Cl21 -0.00013 -0.00002 0.00016
Cl22 0.00829 0.00307 -0.00676
Cl23 -0.00050 0.00134 0.00135
Cl24 0.00059 0.00148 -0.00025
Cl25 -0.00026 0.00027 0.00124
Cl26 0.00031 -0.00042 -0.00107
Cl27 -0.00585 -0.00160 0.00012
Cl28 0.00016 0.00050 -0.00040
Cl29 0.00421 0.00267 0.00312
Cl30 -0.00003 0.00025 0.00149
Cl31 0.00050 0.00008 -0.00065
Cl32 -0.00007 -0.00101 0.00035
Cl33 0.00092 -0.00041 -0.00047
Cl34 -0.00060 -0.00058 -0.00001
Cl35 0.00026 0.00111 0.00059
Cl36 0.00059 0.00001 -0.00038
Mn1 -0.00103 0.00041 0.00145
Mn2 0.00047 -0.00130 -0.00133
Mn3 0.00110 -0.00051 -0.00135
Mn4 -0.00034 0.00007 0.00149
Ni1 -0.01018 0.00823 -0.00706
Ni2 0.00204 0.00086 -0.00064
Ni3 -0.00289 0.00797 0.00048
Ni4 -0.00391 0.03675 -0.00119
Cu1 0.00017 -0.00141 -0.00241
Cu2 0.00037 0.00035 0.00060
Cu3 0.00042 -0.00017 0.00101
Cu4 -0.00055 -0.00070 -0.00017
Zn1 0.00259 -0.00071 -0.00222
Zn2 -0.00021 0.00009 0.00135
Zn3 -0.00021 -0.00078 -0.00230
Zn4 0.00171 0.00113 -0.00024
Zn5 0.00037 0.00167 0.00052
Zn6 -0.00147 -0.00030 0.00037

Cl15 moved by 0.00480 -0.01421 -0.00001; energy -124500.283610
Cl1 -0.00393 -0.00279 -0.00372
Cl2 -0.00095 -0.00101 0.00051
Cl3 0.00323 0.00102 0.00067
Cl4 -0.00029 0.00022 0.00029
Cl5 -0.00004 -0.00022 -0.00111
Cl6 -0.00069 0.00016 -0.00023
Cl7 0.00014 -0.00102 -0.00060
Cl8 -0.00191 0.00197 -0.00058
Cl9 0.00043 -0.00002 -0.00076
Cl10 0.01080 -0.00982 0.00779
Cl11 -0.00003 -0.00043 0.00072
Cl12 0.00018 -0.00095 -0.00031
Cl13 0.00335 -0.00619 -0.00529
Cl14 0.00072 -0.00231 0.00034
Cl15 -0.02623 0.08084 -0.00457
Cl16 -0.00112 0.00033 0.00040
Cl17 0.00610 -0.00726 -0.00519
Cl18 -0.00056 0.00007 0.00068
Cl19 -0.00001 -0.00072 -0.00143
Cl20 0.00106 0.00125 -0.00034
Cl21 -0.00015 -0.00008 0.00023
Cl22 -0.00821 -0.00409 0.00525
Cl23 -0.00002 0.00004 0.00086
Cl24 -0.00026 -0.00211 -0.00207
Cl25 0.00017 0.00013 0.00117
Cl26 0.00012 -0.00109 -0.00134
Cl27 0.00610 0.00155 0.00030
Cl28 0.00017 0.00043 -0.00052
Cl29 -0.00440 -0.00332 -0.00315
Cl30 -0.00042 -0.00005 0.00072
Cl31 0.00060 -0.00093 -0.00132
Cl32 -0.00062 0.00200 0.00076
Cl33 0.00108 -0.00046 -0.00049
Cl34 0.00008 0.00077 -0.00002
Cl35 -0.00009 0.00023 0.00030
Cl36 0.00006 -0.00062 -0.00041
Mn1 -0.00016 0.00051 0.00117
Mn2 0.00032 -0.00021 -0.00126
Mn3 0.00143 -0.00052 -0.00113
Mn4 -0.00115 0.00078 0.00121
Ni1 0.00965 -0.00964 0.00557
Ni2 -0.00266 0.00033 0.00038
Ni3 0.00298 -0.00794 -0.00326
Ni4 0.00256 -0.03429 0.00242
Cu1 0.00134 -0.00004 0.00078
Cu2 0.00015 0.00121 0.00119
Cu3 0.00044 0.00045 0.00031
Cu4 -0.00077 -0.00043 -0.00010
Zn1 -0.00066 0.00015 0.00048
Zn2 -0.00113 0.00501 0.00270
Zn3 0.00191 -0.00126 -0.00027
Zn4 -0.00124 -0.00025 -0.00003
Zn5 0.00275 -0.00153 0.00057
Zn6 -0.00020 0.00215 0.00175

Cl15 moved by -0.00435 -0.00623 0.01293; energy -124500.283538
Cl1 -0.00041 0.00057 -0.00132
Cl2 -0.00149 -0.00216 0.00130
Cl3 -0.00454 0.00030 -0.00168
Cl4 -0.00037 0.00023 0.00058
Cl5 -0.00044 -0.00042 -0.00127
Cl6 -0.00088 0.00075 0.00042
Cl7 0.00025 -0.00071 -0.00011
Cl8 0.00178 0.00165 0.01879
Cl9 0.00055 -0.00011 -0.00052
Cl10 0.00631 -0.00675 0.00218
Cl11 0.00017 -0.00006 0.00082
Cl12 -0.00040 -0.00052 -0.00053
Cl13 -0.00109 0.00269 0.00080
Cl14 0.00049 -0.00172 0.00016
Cl15 0.02588 0.04210 -0.08177
Cl16 -0.00074 0.00031 0.00255
Cl17 -0.00139 0.00367 0.00055
Cl18 -0.00076 0.00031 0.00101
Cl19 -0.00065 -0.00007 -0.00090
Cl20 -0.00113 0.00131 0.00031
Cl21 -0.00032 -0.00007 0.00057
Cl22 -0.00912 -0.01268 0.00449
Cl23 -0.00033 0.00064 0.00128
Cl24 0.00067 -0.00023 -0.00254
Cl25 -0.00029 0.00024 0.00102
Cl26 0.00020 -0.00080 -0.00122
Cl27 -0.00344 0.00036 -0.00185
Cl28 0.00028 0.00047 -0.00043
Cl29 0.00038 0.00098 -0.00086
Cl30 -0.00005 0.00035 0.00106
Cl31 0.00081 -0.00037 -0.00084
Cl32 0.00021 0.00114 -0.00042
Cl33 0.00109 -0.00047 -0.00030
Cl34 -0.00069 0.00040 -0.00030
Cl35 -0.00007 0.00060 0.00073
Cl36 0.00023 -0.00045 -0.00072
Mn1 -0.00001 0.00057 0.00052
Mn2 0.00029 -0.00085 -0.00168
Mn3 0.00174 -0.00048 -0.00194
Mn4 -0.00122 0.00032 0.00090
Ni1 0.00911 -0.00404 0.01922
Ni2 0.00004 -0.00007 0.00120
Ni3 -0.02156 -0.00396 0.02688
Ni4 -0.00346 -0.02224 0.00854
Cu1 0.00021 -0.00223 -0.00055
Cu2 0.00058 0.00118 0.00105
Cu3 0.00040 0.00044 -0.00027
Cu4 -0.00129 -0.00074 -0.00060
Zn1 0.00123 -0.00087 -0.00087
Zn2 -0.00090 0.00184 0.00232
Zn3 0.00110 -0.00129 -0.00098
Zn4 0.00144 0.00033 0.00133
Zn5 0.00245 0.00009 0.00258
Zn6 -0.00093 0.00051 0.00131

Cl15 moved by 0.00435 0.00623 -0.01293; energy -124500.283512
Cl1 0.00019 0.00041 0.00189
Cl2 0.00170 0.00289 -0.00267
Cl3 0.00427 -0.00054 0.00235
Cl4 -0.00020 0.00017 0.00022
Cl5 -0.00018 -0.00038 -0.00110
Cl6 -0.00059 0.00012 0.00011
Cl7 0.00047 -0.00052 -0.00075
Cl8 -0.00159 -0.00148 -0.01718
Cl9 0.00040 0.00012 -0.00101
Cl10 -0.00639 0.00640 -0.00348
Cl11 -0.00037 -0.00010 0.00051
Cl12 -0.00010 -0.00048 0.00008
Cl13 -0.00074 -0.00257 0.00012
Cl14 -0.00051 0.00038 -0.00094
Cl15 -0.02685 -0.04167 0.08562
Cl16 -0.00139 0.00035 -0.00176
Cl17 0.00197 -0.00543 -0.00100
Cl18 -0.00047 -0.00009 0.00060
Cl19 0.00007 -0.00026 -0.00138
Cl20 0.00121 -0.00090 0.00069
Cl21 0.00003 -0.00002 -0.00018
Cl22 0.00939 0.01200 -0.00611
Cl23 -0.00020 0.00074 0.00094
Cl24 -0.00036 -0.00041 0.00023
Cl25 0.00020 0.00016 0.00139
Cl26 0.00023 -0.00071 -0.00119
Cl27 0.00361 -0.00043 0.00230
Cl28 0.00005 0.00045 -0.00048
Cl29 -0.00064 -0.00166 0.00076
Cl30 -0.00041 -0.00015 0.00115
Cl31 0.00029 -0.00047 -0.00113
Cl32 -0.00091 -0.00015 0.00156
Cl33 0.00092 -0.00041 -0.00066
Cl34 0.00017 -0.00021 0.00027
Cl35 0.00024 0.00074 0.00017
Cl36 0.00041 -0.00016 -0.00007
Mn1 -0.00116 0.00034 0.00209
Mn2 0.00049 -0.00066 -0.00091
Mn3 0.00081 -0.00056 -0.00056
Mn4 -0.00028 0.00053 0.00179
Ni1 -0.01000 0.00256 -0.02090
Ni2 -0.00067 0.00126 -0.00145
Ni3 0.02339 0.00381 -0.03132
Ni4 0.00206 0.02156 -0.00716
Cu1 0.00127 0.00079 -0.00109
Cu2 -0.00006 0.00039 0.00075
Cu3 0.00046 -0.00016 0.00157
Cu4 -0.00005 -0.00039 0.00033
Zn1 0.00071 0.00031 -0.00088
Zn2 -0.00046 0.00326 0.00174
Zn3 0.00059 -0.00075 -0.00160
Zn4 -0.00096 0.00054 -0.00160
Zn5 0.00068 0.00007 -0.00148
Zn6 -0.00074 0.00133 0.00081

Cl16 moved by 0.01500 0.00000 -0.00001; energy -124500.283502
Cl1 -0.00033 0.00074 0.00061
Cl2 0.00140 0.00314 0.00095
Cl3 -0.00011 -0.00014 0.00048
Cl4 0.00901 0.00122 0.00101
Cl5 -0.00007 -0.00040 -0.00113
Cl6 0.00018 0.00067 0.00015
Cl7 0.00069 -0.00028 -0.00028
Cl8 0.00032 0.00040 0.00109
Cl9 0.00159 -0.00033 -0.00086
Cl10 0.00004 -0.00025 -0.00048
Cl11 0.00004 0.00049 0.00176
Cl12 -0.00031 -0.00059 0.00009
Cl13 -0.00070 0.00016 0.00044
Cl14 0.00025 -0.00237 -0.00128
Cl15 0.00008 0.00040 0.00117
Cl16 -0.09930 0.00038 -0.00498
Cl17 0.00109 -0.00219 0.00092
Cl18 0.00136 -0.00487 -0.00325
Cl19 -0.00038 0.00001 -0.00093
Cl20 0.00018 0.00001 0.00007
Cl21 0.00332 0.00783 -0.00237
Cl22 -0.00008 -0.00056 -0.00087
Cl23 0.00084 0.00042 0.00031
Cl24 0.00004 -0.00042 -0.00125
Cl25 -0.00036 0.00038 0.00078
Cl26 0.00076 -0.00087 -0.00125
Cl27 0.00008 -0.00002 0.00005
Cl28 0.02476 -0.00274 -0.00301
Cl29 0.00080 0.00147 -0.00143
Cl30 0.00127 0.00392 0.00376
Cl31 0.00058 -0.00067 -0.00111
Cl32 -0.00058 0.00044 0.00058
Cl33 0.00243 -0.00680 0.00129
Cl34 -0.00025 0.00003 0.00008
Cl35 -0.00946 0.00139 0.00018
Cl36 0.00054 -0.00011 -0.00034
Mn1 -0.00266 -0.00108 0.00050
Mn2 -0.00396 -0.00081 -0.00139
Mn3 0.02759 0.00099 -0.01991
Mn4 -0.00165 0.00290 0.00197
Ni1 -0.00032 -0.00089 -0.00086
Ni2 -0.00076 0.00065 -0.00052
Ni3 0.00015 -0.00020 -0.00119
Ni4 -0.00029 -0.00039 0.00044
Cu1 0.00005 -0.00148 -0.00125
Cu2 0.00021 0.00011 0.00065
Cu3 0.00339 -0.00011 0.00067
Cu4 0.03594 -0.00250 0.02691
Zn1 -0.00050 -0.00008 0.00020
Zn2 -0.00044 0.00354 0.00191
Zn3 0.00281 -0.00179 -0.00073
Zn4 0.00018 0.00067 -0.00001
Zn5 0.00146 -0.00002 0.00071
Zn6 -0.00097 0.00058 0.00092

Cl16 moved by -0.01500 0.00000 0.00001; energy -124500.283539
Cl1 0.00006 0.00020 -0.00004
Cl2 -0.00109 -0.00232 -0.00238
Cl3 -0.00018 -0.00012 0.00021
Cl4 -0.00981 -0.00083 -0.00022
Cl5 -0.00055 -0.00043 -0.00124
Cl6 -0.00162 0.00018 0.00035
Cl7 0.00002 -0.00093 -0.00056
Cl8 -0.00010 -0.00013 0.00102
Cl9 -0.00065 0.00033 -0.00067
Cl10 -0.00004 -0.00012 -0.00081
Cl11 -0.00018 -0.00067 -0.00035
Cl12 -0.00021 -0.00041 -0.00052
Cl13 -0.00112 -0.00006 0.00041
Cl14 -0.00025 0.00105 0.00043
Cl15 0.00043 0.00040 0.00052
Cl16 0.09627 0.00048 0.00189
Cl17 -0.00056 0.00043 -0.00136
Cl18 -0.00260 0.00514 0.00490
Cl19 -0.00019 -0.00031 -0.00135
Cl20 -0.00010 0.00042 0.00089
Cl21 -0.00364 -0.00800 0.00283
Cl22 0.00013 -0.00044 -0.00056
Cl23 -0.00136 0.00096 0.00189
Cl24 0.00028 -0.00022 -0.00103
Cl25 0.00027 0.00002 0.00163
Cl26 -0.00034 -0.00064 -0.00116
Cl27 0.00016 -0.00008 0.00037
Cl28 -0.02366 0.00359 0.00209
Cl29 -0.00103 -0.00212 0.00137
Cl30 -0.00173 -0.00370 -0.00152
Cl31 0.00052 -0.00017 -0.00086
Cl32 -0.00012 0.00057 0.00052
Cl33 -0.00048 0.00594 -0.00229
Cl34 -0.00027 0.00017 -0.00011
Cl35 0.00959 -0.00004 0.00061
Cl36 0.00010 -0.00050 -0.00043
Mn1 0.00146 0.00202 0.00214
Mn2 0.00476 -0.00069 -0.00123
Mn3 -0.02651 -0.00206 0.01904
Mn4 0.00019 -0.00204 0.00071
Ni1 -0.00020 -0.00048 -0.00063
Ni2 0.00016 0.00053 0.00025
Ni3 -0.00017 0.00024 -0.00154
Ni4 -0.00110 -0.00071 0.00076
Cu1 0.00145 0.00005 -0.00038
Cu2 0.00030 0.00143 0.00115
Cu3 -0.00255 0.00034 0.00066
Cu4 -0.03541 0.00126 -0.02500
Zn1 0.00244 -0.00047 -0.00195
Zn2 -0.00091 0.00155 0.00212
Zn3 -0.00113 -0.00024 -0.00183
Zn4 0.00029 0.00021 -0.00027
Zn5 0.00165 0.00017 0.00037
Zn6 -0.00069 0.00125 0.00118

Cl16 moved by -0.00480 0.01421 0.00001; energy -124500.283927
Cl1 -0.00029 0.00061 0.00048
Cl2 0.00291 0.00275 0.00148
Cl3 -0.00015 -0.00009 0.00037
Cl4 -0.00342 -0.00123 0.00006
Cl5 -0.00028 -0.00030 -0.00120
Cl6 -0.00092 0.00023 0.00013
Cl7 0.00049 -0.00030 -0.00032
Cl8 0.00029 0.00046 0.00098
Cl9 0.00037 -0.00037 -0.00082
Cl10 0.00002 -0.00014 -0.00069
Cl11 0.00028 -0.00216 0.00044
Cl12 -0.00024 -0.00006 -0.00015
Cl13 -0.00080 0.00006 0.00054
Cl14 -0.00411 0.00423 0.00334
Cl15 0.00032 0.00040 0.00072
Cl16 0.03007 -0.03632 0.01031
Cl17 -0.00095 0.00062 -0.00152
Cl18 -0.00496 0.00548 0.00613
Cl19 -0.00011 0.00043 -0.00105
Cl20 -0.00024 0.00086 0.00082
Cl21 0.00704 0.00315 -0.00489
Cl22 0.00000 -0.00042 -0.00087
Cl23 -0.00077 0.00034 0.00140
Cl24 -0.00012 0.00022 -0.00094
Cl25 0.00004 0.00035 0.00178
Cl26 -0.00001 -0.00069 -0.00113
Cl27 0.00013 -0.00006 0.00027
Cl28 -0.00808 -0.00069 -0.00015
Cl29 0.00130 0.00142 -0.00168
Cl30 0.00244 0.00263 0.00394
Cl31 0.00017 0.00013 -0.00096
Cl32 -0.00034 0.00097 0.00065
Cl33 -0.00538 0.01020 -0.00571
Cl34 -0.00029 0.00016 -0.00004
Cl35 0.00293 -0.00156 0.00192
Cl36 0.00052 0.00003 -0.00031
Mn1 -0.00192 0.00135 0.00068
Mn2 0.00139 -0.00003 -0.00109
Mn3 -0.00339 0.00183 0.00230
Mn4 0.00155 0.00039 0.00087
Ni1 -0.00026 -0.00079 -0.00072
Ni2 0.00006 0.00042 0.00014
Ni3 -0.00010 -0.00001 -0.00137
Ni4 -0.00078 -0.00088 0.00101
Cu1 -0.00001 -0.00029 -0.00166
Cu2 0.00002 0.00023 0.00066
Cu3 -0.00111 0.00065 0.00021
Cu4 -0.01624 0.00722 -0.01204
Zn1 0.00255 -0.00035 -0.00251
Zn2 -0.00060 0.00016 0.00193
Zn3 0.00008 -0.00160 -0.00321
Zn4 0.00034 0.00001 -0.00023
Zn5 0.00124 0.00013 0.00087
Zn6 -0.00069 0.00022 0.00083

Cl16 moved by 0.00480 -0.01421 -0.00001; energy -124500.283904
Cl1 0.00002 0.00033 0.00008
Cl2 -0.00262 -0.00191 -0.00291
Cl3 -0.00014 -0.00017 0.00032
Cl4 0.00285 0.00163 0.00073
Cl5 -0.00034 -0.00053 -0.00117
Cl6 -0.00053 0.00061 0.00036
Cl7 0.00023 -0.00090 -0.00053
Cl8 -0.00007 -0.00019 0.00113
Cl9 0.00057 0.00039 -0.00071
Cl10 -0.00002 -0.00022 -0.00060
Cl11 -0.00046 0.00200 0.00089
Cl12 -0.00028 -0.00094 -0.00028
Cl13 -0.00102 0.00003 0.00031
Cl14 0.00428 -0.00570 -0.00433
Cl15 0.00018 0.00040 0.00095
Cl16 -0.03235 0.03774 -0.00967
Cl17 0.00146 -0.00238 0.00106
Cl18 0.00361 -0.00517 -0.00440
Cl19 -0.00046 -0.00071 -0.00123
Cl20 0.00032 -0.00042 0.00014
Cl21 -0.00754 -0.00322 0.00546
Cl22 0.00005 -0.00057 -0.00056
Cl23 0.00025 0.00104 0.00081
Cl24 0.00045 -0.00087 -0.00134
Cl25 -0.00012 0.00005 0.00063
Cl26 0.00045 -0.00082 -0.00128
Cl27 0.00012 -0.00004 0.00014
Cl28 0.00843 0.00166 -0.00076
Cl29 -0.00150 -0.00208 0.00161
Cl30 -0.00286 -0.00244 -0.00167
Cl31 0.00093 -0.00097 -0.00100
Cl32 -0.00036 0.00003 0.00045
Cl33 0.00754 -0.01138 0.00491
Cl34 -0.00023 0.00003 0.00001
Cl35 -0.00276 0.00288 -0.00116
Cl36 0.00011 -0.00064 -0.00045
Mn1 0.00073 -0.00044 0.00197
Mn2 -0.00058 -0.00147 -0.00149
Mn3 0.00599 -0.00299 -0.00482
Mn4 -0.00306 0.00043 0.00180
Ni1 -0.00024 -0.00058 -0.00077
Ni2 -0.00067 0.00076 -0.00040
Ni3 0.00008 0.00005 -0.00136
Ni4 -0.00059 -0.00023 0.00018
Cu1 0.00151 -0.00111 0.00002
Cu2 0.00050 0.00131 0.00113
Cu3 0.00194 -0.00098 0.00108
Cu4 0.01494 -0.00817 0.01180
Zn1 -0.00061 -0.00018 0.00076
Zn2 -0.00074 0.00498 0.00210
Zn3 0.00160 -0.00041 0.00065
Zn4 0.00013 0.00087 -0.00005
Zn5 0.00186 0.00002 0.00021
Zn6 -0.00098 0.00161 0.00127

Cl16 moved by -0.00435 -0.00623 0.01293; energy -124500.283546
Cl1 0.00020 0.00079 0.00030
Cl2 0.00055 0.00121 -0.00119
Cl3 -0.00004 -0.00004 0.00046
Cl4 -0.00239 0.00026 -0.00086
Cl5 -0.00039 -0.00041 -0.00120
Cl6 -0.00100 0.00046 0.00022
Cl7 0.00023 -0.00083 -0.00072
Cl8 -0.00002 0.00006 0.00142
Cl9 0.00010 0.00021 -0.00095
Cl10 0.00008 -0.00018 -0.00044
Cl11 0.00060 0.00080 -0.00093
Cl12 -0.00001 -0.00059 -0.00013
Cl13 -0.00107 0.00016 0.00051
Cl14 -0.00015 0.00066 -0.00049
Cl15 0.00048 0.00042 0.00293
Cl16 0.02489 0.02464 -0.09013
Cl17 0.00134 -0.00217 0.00087
Cl18 -0.00158 0.00304 0.00149
Cl19 -0.00010 -0.00028 -0.00143
Cl20 -0.00009 0.00025 0.00072
Cl21 -0.00636 -0.00926 0.00309
Cl22 -0.00002 -0.00052 -0.00027
Cl23 -0.00063 0.00103 0.00136
Cl24 0.00013 -0.00046 -0.00093
Cl25 -0.00019 0.00053 0.00142
Cl26 0.00008 -0.00082 -0.00127
Cl27 0.00001 0.00003 0.00039
Cl28 -0.00568 0.00151 -0.00416
Cl29 -0.00240 -0.00379 0.00270
Cl30 -0.00024 0.00025 0.00003
Cl31 0.00056 -0.00057 -0.00128
Cl32 -0.00015 0.00052 0.00067
Cl33 0.00476 -0.00678 0.00098
Cl34 -0.00019 0.00006 0.00016
Cl35 0.00242 0.00385 0.01888
Cl36 0.00000 -0.00068 -0.00004
Mn1 0.00025 0.00057 0.00298
Mn2 0.00110 -0.00080 -0.00031
Mn3 -0.03377 -0.00245 0.02922
Mn4 -0.00072 -0.00019 0.00236
Ni1 -0.00068 -0.00095 -0.00127
Ni2 -0.00080 0.00040 -0.00060
Ni3 0.00044 -0.00002 -0.00197
Ni4 -0.00079 -0.00017 -0.00041
Cu1 0.00106 -0.00087 -0.00053
Cu2 0.00015 0.00062 0.00110
Cu3 -0.00052 -0.00648 0.00245
Cu4 0.01794 -0.00428 0.03422
Zn1 0.00151 -0.00060 -0.00105
Zn2 -0.00088 0.00260 0.00232
Zn3 0.00017 -0.00292 -0.00097
Zn4 0.00019 0.00020 -0.00059
Zn5 0.00228 0.00003 -0.00036
Zn6 -0.00064 0.00195 0.00125

Cl16 moved by 0.00435 0.00623 -0.01293; energy -124500.283542
Cl1 -0.00047 0.00016 0.00026
Cl2 -0.00022 -0.00033 -0.00019
Cl3 -0.00025 -0.00022 0.00023
Cl4 0.00187 0.00016 0.00166
Cl5 -0.00022 -0.00042 -0.00117
Cl6 -0.00044 0.00038 0.00027
Cl7 0.00049 -0.00037 -0.00012
Cl8 0.00024 0.00020 0.00068
Cl9 0.00086 -0.00019 -0.00057
Cl10 -0.00007 -0.00019 -0.00085
Cl11 -0.00074 -0.00096 0.00225
Cl12 -0.00051 -0.00041 -0.00030
Cl13 -0.00075 -0.00007 0.00033
Cl14 0.00015 -0.00198 -0.00034
Cl15 0.00001 0.00038 -0.00135
Cl16 -0.02584 -0.02414 0.08872
Cl17 -0.00082 0.00041 -0.00132
Cl18 0.00036 -0.00286 0.00008
Cl19 -0.00047 -0.00002 -0.00085
Cl20 0.00017 0.00017 0.00023
Cl21 0.00588 0.00899 -0.00259
Cl22 0.00007 -0.00048 -0.00117
Cl23 0.00015 0.00034 0.00083
Cl24 0.00018 -0.00018 -0.00135
Cl25 0.00010 -0.00013 0.00098
Cl26 0.00035 -0.00068 -0.00113
Cl27 0.00024 -0.00014 0.00003
Cl28 0.00595 -0.00062 0.00328
Cl29 0.00227 0.00328 -0.00286
Cl30 -0.00024 -0.00010 0.00218
Cl31 0.00054 -0.00026 -0.00068
Cl32 -0.00055 0.00048 0.00044
Cl33 -0.00273 0.00584 -0.00197
Cl34 -0.00033 0.00013 -0.00019
Cl35 -0.00221 -0.00242 -0.01754
Cl36 0.00065 0.00008 -0.00072
Mn1 -0.00145 0.00032 -0.00035
Mn2 -0.00034 -0.00070 -0.00227
Mn3 0.03420 0.00161 -0.03031
Mn4 -0.00076 0.00104 0.00032
Ni1 0.00018 -0.00041 -0.00021
Ni2 0.00020 0.00078 0.00035
Ni3 -0.00047 0.00006 -0.00075
Ni4 -0.00058 -0.00094 0.00162
Cu1 0.00044 -0.00054 -0.00110
Cu2 0.00036 0.00091 0.00068
Cu3 0.00140 0.00658 -0.00123
Cu4 -0.01842 0.00332 -0.03405
Zn1 0.00041 0.00007 -0.00068
Zn2 -0.00047 0.00249 0.00171
Zn3 0.00154 0.00090 -0.00157
Zn4 0.00028 0.00068 0.00032
Zn5 0.00081 0.00013 0.00146
Zn6 -0.00102 -0.00015 0.00085

Cl17 moved by 0.01500 0.00000 -0.00001; energy -124500.283650
Cl1 -0.00036 0.00034 0.00045
Cl2 0.00019 0.00006 -0.00088
Cl3 0.00149 0.00484 0.00377
Cl4 0.00048 0.00152 -0.00064
Cl5 0.01202 -0.00043 -0.00084
Cl6 -0.00070 0.00042 0.00008
Cl7 0.00114 -0.00061 -0.00048
Cl8 -0.00013 0.00009 0.00079
Cl9 0.00078 0.00031 -0.00067
Cl10 -0.00578 -0.00033 -0.00018
Cl11 -0.00005 -0.00006 0.00079
Cl12 0.00491 -0.00957 0.00415
Cl13 -0.00085 -0.00020 0.00014
Cl14 -0.00063 -0.00072 -0.00030
Cl15 0.00231 -0.00515 -0.00309
Cl16 -0.00024 -0.00068 0.00142
Cl17 -0.08085 -0.00006 0.00296
Cl18 -0.00085 0.00011 0.00074
Cl19 0.00306 -0.00525 -0.00459
Cl20 0.00033 0.00026 0.00040
Cl21 -0.00005 -0.00029 -0.00004
Cl22 0.00123 -0.00106 -0.00225
Cl23 -0.00028 0.00071 0.00087
Cl24 0.00451 0.00879 -0.00561
Cl25 0.00025 0.00056 0.00133
Cl26 0.00068 -0.00033 -0.00105
Cl27 0.00097 0.00006 0.00025
Cl28 0.00027 0.00050 -0.00045
Cl29 0.01317 0.00049 -0.00023
Cl30 -0.00019 0.00011 0.00124
Cl31 0.00298 0.00416 0.00209
Cl32 -0.00055 0.00057 0.00092
Cl33 0.00079 -0.00051 -0.00038
Cl34 0.00090 0.00081 0.00143
Cl35 0.00003 0.00068 0.00051
Cl36 0.00160 -0.00017 -0.00032
Mn1 -0.00107 0.00022 0.00132
Mn2 0.00031 -0.00091 -0.00103
Mn3 0.00159 -0.00042 -0.00107
Mn4 -0.00042 -0.00075 0.00126
Ni1 0.00148 -0.00057 -0.00072
Ni2 0.01864 -0.00115 0.01109
Ni3 -0.00105 0.00057 -0.00053
Ni4 0.02071 0.00161 -0.01325
Cu1 0.00076 -0.00047 -0.00082
Cu2 -0.00204 0.00201 0.00153
Cu3 0.00082 0.00130 0.00072
Cu4 -0.00098 -0.00056 -0.00042
Zn1 0.00094 -0.00049 -0.00068
Zn2 0.00414 0.00193 0.00202
Zn3 0.00090 -0.00114 -0.00143
Zn4 -0.00081 -0.00047 -0.00100
Zn5 -0.00292 0.00020 0.00045
Zn6 -0.00359 -0.00087 0.00026

Cl17 moved by -0.01500 0.00000 0.00001; energy -124500.283641
Cl1 0.00010 0.00059 0.00011
Cl2 0.00010 0.00078 -0.00056
Cl3 -0.00178 -0.00514 -0.00308
Cl4 -0.00106 -0.00114 0.00146
Cl5 -0.01299 -0.00038 -0.00155
Cl6 -0.00076 0.00044 0.00043
Cl7 -0.00043 -0.00061 -0.00037
Cl8 0.00036 0.00013 0.00130
Cl9 0.00018 -0.00030 -0.00085
Cl10 0.00578 -0.00006 -0.00093
Cl11 -0.00016 -0.00011 0.00053
Cl12 -0.00540 0.00869 -0.00465
Cl13 -0.00097 0.00028 0.00075
Cl14 0.00062 -0.00058 -0.00051
Cl15 -0.00180 0.00589 0.00476
Cl16 -0.00189 0.00130 -0.00069
Cl17 0.08138 -0.00168 -0.00045
Cl18 -0.00037 0.00011 0.00084
Cl19 -0.00364 0.00500 0.00235
Cl20 -0.00025 0.00016 0.00056
Cl21 -0.00024 0.00020 0.00043
Cl22 -0.00122 0.00004 0.00076
Cl23 -0.00025 0.00068 0.00135
Cl24 -0.00424 -0.00933 0.00325
Cl25 -0.00034 -0.00017 0.00108
Cl26 -0.00025 -0.00118 -0.00136
Cl27 -0.00073 -0.00015 0.00018
Cl28 0.00007 0.00042 -0.00047
Cl29 -0.01300 -0.00112 0.00016
Cl30 -0.00026 0.00009 0.00097
Cl31 -0.00190 -0.00495 -0.00404
Cl32 -0.00015 0.00043 0.00020
Cl33 0.00120 -0.00037 -0.00059
Cl34 -0.00141 -0.00062 -0.00148
Cl35 0.00013 0.00067 0.00039
Cl36 -0.00094 -0.00043 -0.00046
Mn1 -0.00013 0.00070 0.00131
Mn2 0.00048 -0.00060 -0.00157
Mn3 0.00095 -0.00062 -0.00142
Mn4 -0.00107 0.00161 0.00145
Ni1 -0.00200 -0.00081 -0.00076
Ni2 -0.02066 0.00228 -0.01280
Ni3 0.00104 -0.00053 -0.00219
Ni4 -0.02068 -0.00270 0.01295
Cu1 0.00074 -0.00095 -0.00082
Cu2 0.00255 -0.00047 0.00026
Cu3 0.00004 -0.00103 0.00061
Cu4 -0.00033 -0.00056 0.00015
Zn1 0.00099 -0.00006 -0.00107
Zn2 -0.00548 0.00304 0.00200
Zn3 0.00080 -0.00090 -0.00114
Zn4 0.00129 0.00135 0.00073
Zn5 0.00603 -0.00005 0.00068
Zn6 0.00194 0.00269 0.00186

Cl17 moved by -0.00480 0.01421 0.00001; energy -124500.283628
Cl1 -0.00010 0.00093 0.00041
Cl2 -0.00002 0.00102 -0.00068
Cl3 0.00385 0.00307 0.00446
Cl4 0.00077 0.00156 -0.00076
Cl5 -0.00301 -0.00169 -0.00151
Cl6 -0.00075 0.00043 0.00037
Cl7 -0.00002 -0.00058 -0.00052
Cl8 0.00013 0.00025 0.00160
Cl9 0.00070 0.00050 -0.00050
Cl10 0.00170 -0.00196 0.00136
Cl11 -0.00022 -0.00009 0.00056
Cl12 -0.01325 0.00919 -0.00998
Cl13 -0.00111 0.00056 0.00076
Cl14 0.00008 -0.00064 -0.00035
Cl15 -0.00530 0.00686 0.00764
Cl16 -0.00255 0.00170 -0.00127
Cl17 0.02699 -0.07856 0.00508
Cl18 -0.00052 0.00008 0.00082
Cl19 -0.00847 0.00722 0.00531
Cl20 -0.00014 0.00023 0.00067
Cl21 -0.00036 0.00053 0.00043
Cl22 -0.00098 -0.00173 -0.00003
Cl23 -0.00027 0.00076 0.00097
Cl24 0.01054 0.00418 -0.00884
Cl25 0.00017 0.00071 0.00132
Cl26 0.00039 -0.00012 -0.00112
Cl27 -0.00014 -0.00008 0.00021
Cl28 0.00014 0.00071 -0.00036
Cl29 -0.00472 -0.00224 -0.00027
Cl30 -0.00025 0.00012 0.00119
Cl31 0.00564 0.00375 0.00275
Cl32 -0.00026 0.00067 0.00100
Cl33 0.00100 0.00001 -0.00031
Cl34 0.00005 -0.00150 -0.00017
Cl35 0.00016 0.00069 0.00037
Cl36 -0.00037 -0.00104 -0.00043
Mn1 -0.00049 -0.00054 0.00100
Mn2 0.00012 -0.00077 -0.00101
Mn3 0.00117 -0.00095 -0.00060
Mn4 -0.00081 -0.00103 0.00102
Ni1 -0.00082 -0.00161 -0.00265
Ni2 -0.01135 0.01010 -0.00708
Ni3 0.00164 -0.00003 -0.00295
Ni4 -0.00233 0.00821 0.00140
Cu1 0.00081 -0.00106 -0.00098
Cu2 0.00273 0.00098 0.00040
Cu3 0.00039 -0.00173 0.00038
Cu4 -0.00013 -0.00058 0.00028
Zn1 0.00084 -0.00035 -0.00098
Zn2 -0.00225 0.03111 0.00299
Zn3 0.00090 -0.00119 -0.00137
Zn4 -0.00077 0.00065 -0.00132
Zn5 0.00282 0.00098 0.00060
Zn6 -0.00198 0.00229 0.00071

Cl17 moved by 0.00480 -0.01421 -0.00001; energy -124500.283670
Cl1 -0.00016 0.00000 0.00015
Cl2 0.00031 -0.00017 -0.00077
Cl3 -0.00420 -0.00332 -0.00379
Cl4 -0.00137 -0.00117 0.00158
Cl5 0.00242 0.00088 -0.00087
Cl6 -0.00071 0.00043 0.00015
Cl7 0.00073 -0.00065 -0.00033
Cl8 0.00009 -0.00003 0.00049
Cl9 0.00025 -0.00049 -0.00103
Cl10 -0.00171 0.00156 -0.00249
Cl11 0.00000 -0.00008 0.00076
Cl12 0.01241 -0.00994 0.00924
Cl13 -0.00070 -0.00048 0.00013
Cl14 -0.00010 -0.00071 -0.00046
Cl15 0.00597 -0.00621 -0.00613
Cl16 0.00047 -0.00110 0.00203
Cl17 -0.02637 0.07374 -0.00541
Cl18 -0.00071 0.00013 0.00078
Cl19 0.00767 -0.00737 -0.00740
Cl20 0.00023 0.00020 0.00029
Cl21 0.00008 -0.00062 -0.00005
Cl22 0.00100 0.00074 -0.00145
Cl23 -0.00025 0.00062 0.00125
Cl24 -0.01010 -0.00479 0.00642
Cl25 -0.00026 -0.00031 0.00110
Cl26 0.00004 -0.00139 -0.00129
Cl27 0.00037 0.00001 0.00023
Cl28 0.00020 0.00021 -0.00056
Cl29 0.00449 0.00161 0.00020
Cl30 -0.00020 0.00008 0.00102
Cl31 -0.00449 -0.00457 -0.00468
Cl32 -0.00043 0.00033 0.00011
Cl33 0.00100 -0.00088 -0.00066
Cl34 -0.00056 0.00169 0.00014
Cl35 0.00000 0.00065 0.00052
Cl36 0.00102 0.00044 -0.00035
Mn1 -0.00070 0.00146 0.00163
Mn2 0.00067 -0.00073 -0.00158
Mn3 0.00137 -0.00008 -0.00189
Mn4 -0.00067 0.00189 0.00169
Ni1 0.00032 0.00022 0.00116
Ni2 0.01068 -0.00898 0.00679
Ni3 -0.00167 0.00005 0.00023
Ni4 0.00105 -0.00931 -0.00023
Cu1 0.00069 -0.00036 -0.00065
Cu2 -0.00221 0.00058 0.00139
Cu3 0.00046 0.00200 0.00096
Cu4 -0.00119 -0.00055 -0.00055
Zn1 0.00111 -0.00020 -0.00078
Zn2 0.00100 -0.02310 0.00123
Zn3 0.00079 -0.00085 -0.00120
Zn4 0.00124 0.00021 0.00105
Zn5 0.00028 -0.00083 0.00048
Zn6 0.00032 -0.00044 0.00141

Cl17 moved by -0.00435 -0.00623 0.01293; energy -124500.283558
Cl1 -0.00003 0.00058 0.00037
Cl2 0.00010 0.00038 -0.00097
Cl3 -0.00059 -0.00008 -0.00122
Cl4 -0.00204 -0.00233 0.00232
Cl5 -0.00445 0.00008 -0.00319
Cl6 -0.00086 0.00051 0.00047
Cl7 0.00011 -0.00062 -0.00046
Cl8 -0.00004 0.00040 0.00120
Cl9 0.00031 -0.00023 -0.00036
Cl10 0.00187 0.00227 0.01701
Cl11 0.00007 -0.00007 0.00093
Cl12 0.00721 -0.00638 0.00289
Cl13 -0.00091 0.00012 0.00063
Cl14 0.00029 -0.00046 -0.00082
Cl15 -0.00046 0.00376 0.00140
Cl16 0.00025 -0.00072 0.00166
Cl17 0.02412 0.03733 -0.08113
Cl18 -0.00059 0.00018 0.00367
Cl19 -0.00313 0.00366 -0.00023
Cl20 -0.00009 0.00043 0.00070
Cl21 -0.00031 -0.00003 0.00042
Cl22 -0.00122 0.00046 -0.00094
Cl23 -0.00040 0.00053 0.00159
Cl24 -0.00989 -0.01198 0.00476
Cl25 -0.00017 0.00007 0.00168
Cl26 0.00007 -0.00110 -0.00168
Cl27 -0.00015 -0.00001 0.00005
Cl28 0.00020 0.00042 -0.00050
Cl29 -0.00352 -0.00012 -0.00183
Cl30 -0.00012 0.00016 0.00121
Cl31 0.00121 0.00044 -0.00203
Cl32 -0.00005 0.00082 0.00059
Cl33 0.00110 -0.00051 -0.00044
Cl34 0.00032 0.00079 -0.00103
Cl35 0.00009 0.00065 0.00069
Cl36 0.00000 -0.00007 -0.00066
Mn1 -0.00029 0.00118 0.00153
Mn2 0.00083 -0.00065 -0.00218
Mn3 0.00124 0.00005 -0.00240
Mn4 -0.00097 0.00026 0.00153
Ni1 -0.00080 -0.00240 -0.00041
Ni2 0.00913 -0.00303 0.02000
Ni3 0.00032 -0.00050 -0.00146
Ni4 -0.02216 -0.00594 0.02851
Cu1 0.00075 -0.00095 -0.00123
Cu2 0.00066 0.00016 0.00270
Cu3 0.00029 -0.00031 0.00086
Cu4 -0.00119 -0.00085 -0.00074
Zn1 0.00160 -0.00020 -0.00172
Zn2 -0.00180 -0.01597 0.00461
Zn3 0.00021 -0.00133 -0.00202
Zn4 0.00057 0.00021 0.00024
Zn5 0.00287 -0.00019 0.00195
Zn6 0.00041 0.00111 0.00348

Cl17 moved by 0.00435 0.00623 -0.01293; energy -124500.283544
Cl1 -0.00023 0.00036 0.00020
Cl2 0.00019 0.00045 -0.00048
Cl3 0.00032 -0.00012 0.00195
Cl4 0.00139 0.00262 -0.00144
Cl5 0.00385 -0.00087 0.00079
Cl6 -0.00061 0.00036 0.00005
Cl7 0.00061 -0.00061 -0.00040
Cl8 0.00027 -0.00018 0.00089
Cl9 0.00063 0.00024 -0.00117
Cl10 -0.00191 -0.00275 -0.01878
Cl11 -0.00028 -0.00009 0.00039
Cl12 -0.00778 0.00543 -0.00334
Cl13 -0.00090 -0.00003 0.00027
Cl14 -0.00031 -0.00084 0.00001
Cl15 0.00093 -0.00293 0.00034
Cl16 -0.00234 0.00134 -0.00092
Cl17 -0.02510 -0.03935 0.08275
Cl18 -0.00063 0.00004 -0.00195
Cl19 0.00258 -0.00398 -0.00210
Cl20 0.00017 0.00000 0.00027
Cl21 0.00002 -0.00007 -0.00003
Cl22 0.00124 -0.00149 -0.00050
Cl23 -0.00013 0.00085 0.00064
Cl24 0.01046 0.01165 -0.00724
Cl25 0.00008 0.00034 0.00075
Cl26 0.00036 -0.00042 -0.00073
Cl27 0.00038 -0.00006 0.00038
Cl28 0.00014 0.00050 -0.00042
Cl29 0.00324 -0.00053 0.00180
Cl30 -0.00033 0.00004 0.00100
Cl31 -0.00015 -0.00131 0.00002
Cl32 -0.00064 0.00017 0.00052
Cl33 0.00090 -0.00037 -0.00053
Cl34 -0.00084 -0.00060 0.00101
Cl35 0.00008 0.00069 0.00021
Cl36 0.00066 -0.00053 -0.00012
Mn1 -0.00091 -0.00023 0.00111
Mn2 -0.00003 -0.00086 -0.00043
Mn3 0.00129 -0.00107 -0.00010
Mn4 -0.00051 0.00061 0.00118
Ni1 0.00027 0.00101 -0.00109
Ni2 -0.01009 0.00408 -0.02041
Ni3 -0.00033 0.00052 -0.00128
Ni4 0.02268 0.00473 -0.02901
Cu1 0.00074 -0.00048 -0.00042
Cu2 -0.00016 0.00140 -0.00090
Cu3 0.00057 0.00060 0.00047
Cu4 -0.00013 -0.00028 0.00047
Zn1 0.00036 -0.00036 -0.00004
Zn2 0.00040 0.02136 -0.00029
Zn3 0.00146 -0.00071 -0.00057
Zn4 -0.00009 0.00065 -0.00052
Zn5 0.00024 0.00033 -0.00086
Zn6 -0.00207 0.00075 -0.00136

Cl18 moved by 0.01500 0.00000 -0.00001; energy -124500.283756
Cl1 -0.00069 0.00057 0.00017
Cl2 -0.00004 0.00032 -0.00064
Cl3 -0.00018 -0.00013 0.00079
Cl4 0.00102 0.00344 0.00230
Cl5 -0.00029 -0.00045 -0.00104
Cl6 0.01304 0.00118 -0.00001
Cl7 0.00058 -0.00059 -0.00042
Cl8 0.00075 0.00006 0.00099
Cl9 0.00092 0.00045 -0.00059
Cl10 0.00030 0.00022 -0.00050
Cl11 0.00110 0.00013 0.00072
Cl12 -0.00034 -0.00049 -0.00011
Cl13 -0.00123 0.00002 0.00072
Cl14 -0.00001 -0.00087 -0.00058
Cl15 0.00051 0.00043 0.00078
Cl16 0.00091 -0.00356 -0.00197
Cl17 0.00004 -0.00088 -0.00024
Cl18 -0.06581 0.00101 0.00089
Cl19 0.00085 -0.00155 0.00038
Cl20 0.00258 -0.00661 -0.00471
Cl21 -0.00058 -0.00014 0.00031
Cl22 0.00008 -0.00074 -0.00112
Cl23 0.00369 0.01084 -0.00282
Cl24 0.00014 -0.00035 -0.00144
Cl25 -0.00718 0.00017 0.00169
Cl26 0.00054 -0.00046 -0.00116
Cl27 -0.00002 -0.00001 -0.00020
Cl28 0.00089 0.00045 -0.00048
Cl29 -0.00009 -0.00034 -0.00019
Cl30 0.01322 0.00003 0.00159
Cl31 0.00164 0.00136 -0.00258
Cl32 0.00197 0.00669 0.00525
Cl33 0.00102 -0.00082 -0.00066
Cl34 -0.00060 -0.00003 0.00020
Cl35 0.00463 -0.00965 0.00420
Cl36 0.00038 -0.00027 -0.00027
Mn1 -0.00044 -0.00054 0.00119
Mn2 -0.00240 -0.00261 -0.00238
Mn3 0.00659 -0.00101 -0.00131
Mn4 -0.00113 0.00011 0.00135
Ni1 -0.00145 -0.00091 -0.00163
Ni2 -0.00026 0.00043 -0.00032
Ni3 -0.00129 -0.00004 -0.00036
Ni4 -0.00075 -0.00072 0.00083
Cu1 -0.00195 -0.00053 -0.00100
Cu2 -0.00017 0.00072 0.00062
Cu3 0.00089 0.00123 0.00074
Cu4 -0.00291 0.00074 0.00076
Zn1 0.01362 0.00068 -0.00919
Zn2 -0.00019 0.00268 0.00219
Zn3 0.01481 -0.00133 0.00746
Zn4 0.00272 0.00055 -0.00015
Zn5 0.00163 0.00034 0.00057
Zn6 -0.00109 0.00080 0.00141

Cl18 moved by -0.01500 0.00000 0.00001; energy -124500.283774
Cl1 0.00038 0.00038 0.00039
Cl2 0.00034 0.00054 -0.00077
Cl3 -0.00011 -0.00013 -0.00010
Cl4 -0.00157 -0.00307 -0.00152
Cl5 -0.00032 -0.00038 -0.00133
Cl6 -0.01486 -0.00036 0.00050
Cl7 0.00013 -0.00061 -0.00042
Cl8 -0.00053 0.00021 0.00112
Cl9 0.00003 -0.00044 -0.00093
Cl10 -0.00030 -0.00058 -0.00079
Cl11 -0.00132 -0.00031 0.00057
Cl12 -0.00017 -0.00052 -0.00032
Cl13 -0.00055 0.00007 0.00012
Cl14 0.00004 -0.00045 -0.00028
Cl15 -0.00001 0.00037 0.00090
Cl16 -0.00306 0.00415 0.00266
Cl17 0.00051 -0.00092 -0.00015
Cl18 0.06449 -0.00094 -0.00185
Cl19 -0.00143 0.00128 -0.00270
Cl20 -0.00250 0.00713 0.00571
Cl21 0.00024 0.00009 0.00013
Cl22 -0.00003 -0.00027 -0.00031
Cl23 -0.00419 -0.00958 0.00508
Cl24 0.00018 -0.00029 -0.00084
Cl25 0.00707 0.00021 0.00058
Cl26 -0.00010 -0.00104 -0.00125
Cl27 0.00027 -0.00009 0.00062
Cl28 -0.00053 0.00046 -0.00046
Cl29 -0.00014 -0.00034 0.00015
Cl30 -0.01334 0.00016 0.00063
Cl31 -0.00053 -0.00216 0.00058
Cl32 -0.00266 -0.00561 -0.00409
Cl33 0.00096 -0.00005 -0.00034
Cl34 0.00007 0.00023 -0.00022
Cl35 -0.00449 0.01087 -0.00323
Cl36 0.00025 -0.00034 -0.00049
Mn1 -0.00075 0.00144 0.00145
Mn2 0.00317 0.00114 -0.00021
Mn3 -0.00406 0.00008 -0.00114
Mn4 -0.00036 0.00075 0.00134
Ni1 0.00094 -0.00045 0.00013
Ni2 -0.00036 0.00075 0.00005
Ni3 0.00126 0.00008 -0.00238
Ni4 -0.00062 -0.00039 0.00036
Cu1 0.00345 -0.00089 -0.00072
Cu2 0.00068 0.00083 0.00117
Cu3 -0.00002 -0.00096 0.00058
Cu4 0.00161 -0.00185 -0.00101
Zn1 -0.01275 -0.00119 0.00878
Zn2 -0.00116 0.00243 0.00185
Zn3 -0.01193 -0.00064 -0.00867
Zn4 -0.00225 0.00036 -0.00014
Zn5 0.00148 -0.00019 0.00051
Zn6 -0.00058 0.00103 0.00071

Cl18 moved by -0.00480 0.01421 0.00001; energy -124500.283729
Cl1 0.00014 -0.00007 0.00023
Cl2 0.00017 0.00089 -0.00045
Cl3 -0.00012 0.00004 0.00072
Cl4 0.00323 0.00295 0.00299
Cl5 -0.00028 -0.00040 -0.00105
Cl6 -0.00568 -0.00122 0.00019
Cl7 0.00034 -0.00031 -0.00025
Cl8 -0.00012 0.00010 0.00101
Cl9 0.00070 0.00051 -0.00072
Cl10 0.00018 0.00022 -0.00051
Cl11 -0.00079 -0.00059 0.00055
Cl12 -0.00013 -0.00044 -0.00027
Cl13 -0.00086 -0.00053 0.00023
Cl14 -0.00016 -0.00015 -0.00025
Cl15 0.00018 0.00043 0.00110
Cl16 -0.00639 0.00522 0.00449
Cl17 0.00035 -0.00093 -0.00012
Cl18 0.02113 -0.06661 0.00743
Cl19 -0.00235 0.00172 -0.00333
Cl20 -0.00565 0.00839 0.00785
Cl21 -0.00020 0.00172 0.00081
Cl22 -0.00024 0.00010 -0.00038
Cl23 0.00665 0.00355 -0.00404
Cl24 0.00011 -0.00025 -0.00126
Cl25 0.00212 -0.00219 0.00370
Cl26 0.00043 -0.00027 -0.00096
Cl27 0.00016 0.00014 0.00086
Cl28 -0.00014 0.00056 -0.00046
Cl29 -0.00011 -0.00037 0.00008
Cl30 -0.00335 -0.00108 0.00090
Cl31 0.00189 0.00097 -0.00245
Cl32 0.00329 0.00410 0.00426
Cl33 0.00075 0.00016 -0.00048
Cl34 -0.00021 0.00069 0.00023
Cl35 -0.00922 0.00949 -0.00616
Cl36 0.00018 -0.00031 -0.00042
Mn1 -0.00108 -0.00092 0.00071
Mn2 -0.00070 0.00038 -0.00162
Mn3 -0.00055 0.02667 -0.00174
Mn4 -0.00060 -0.00049 0.00105
Ni1 -0.00125 -0.00039 -0.00185
Ni2 -0.00032 0.00044 -0.00026
Ni3 0.00188 0.00027 -0.00309
Ni4 -0.00077 -0.00063 0.00044
Cu1 0.00157 -0.00019 -0.00091
Cu2 0.00085 0.00080 0.00125
Cu3 0.00071 -0.00153 0.00011
Cu4 0.00183 -0.00065 -0.00082
Zn1 0.00158 0.00411 -0.00164
Zn2 -0.00076 0.00216 0.00259
Zn3 -0.00826 0.00369 -0.00732
Zn4 -0.00060 -0.00053 -0.00263
Zn5 0.00163 -0.00040 0.00029
Zn6 -0.00116 0.00095 0.00139

Cl18 moved by 0.00480 -0.01421 -0.00001; energy -124500.283708
Cl1 -0.00041 0.00102 0.00033
Cl2 0.00012 -0.00003 -0.00096
Cl3 -0.00017 -0.00031 -0.00003
Cl4 -0.00384 -0.00256 -0.00223
Cl5 -0.00033 -0.00044 -0.00132
Cl6 0.00424 0.00205 0.00031
Cl7 0.00037 -0.00089 -0.00059
Cl8 0.00033 0.00016 0.00109
Cl9 0.00026 -0.00049 -0.00080
Cl10 -0.00017 -0.00059 -0.00078
Cl11 0.00058 0.00042 0.00074
Cl12 -0.00038 -0.00057 -0.00016
Cl13 -0.00096 0.00061 0.00062
Cl14 0.00019 -0.00117 -0.00060
Cl15 0.00033 0.00036 0.00058
Cl16 0.00436 -0.00470 -0.00387
Cl17 0.00020 -0.00087 -0.00029
Cl18 -0.02235 0.06938 -0.00585
Cl19 0.00171 -0.00197 0.00096
Cl20 0.00558 -0.00779 -0.00671
Cl21 -0.00014 -0.00177 -0.00037
Cl22 0.00029 -0.00109 -0.00105
Cl23 -0.00725 -0.00214 0.00631
Cl24 0.00021 -0.00040 -0.00102
Cl25 -0.00220 0.00255 -0.00147
Cl26 0.00000 -0.00123 -0.00145
Cl27 0.00010 -0.00025 -0.00044
Cl28 0.00050 0.00035 -0.00048
Cl29 -0.00012 -0.00031 -0.00012
Cl30 0.00286 0.00128 0.00134
Cl31 -0.00076 -0.00180 0.00046
Cl32 -0.00394 -0.00312 -0.00312
Cl33 0.00124 -0.00103 -0.00052
Cl34 -0.00031 -0.00050 -0.00026
Cl35 0.00958 -0.00832 0.00727
Cl36 0.00045 -0.00030 -0.00035
Mn1 -0.00010 0.00183 0.00193
Mn2 0.00148 -0.00189 -0.00098
Mn3 0.00303 -0.03027 -0.00084
Mn4 -0.00090 0.00135 0.00164
Ni1 0.00074 -0.00097 0.00036
Ni2 -0.00029 0.00075 0.00000
Ni3 -0.00188 -0.00022 0.00035
Ni4 -0.00061 -0.00048 0.00075
Cu1 -0.00007 -0.00123 -0.00073
Cu2 -0.00032 0.00075 0.00055
Cu3 0.00015 0.00180 0.00121
Cu4 -0.00315 -0.00049 0.00056
Zn1 0.00030 -0.00472 -0.00009
Zn2 -0.00060 0.00294 0.00145
Zn3 0.01000 -0.00562 0.00481
Zn4 0.00105 0.00144 0.00235
Zn5 0.00148 0.00056 0.00079
Zn6 -0.00050 0.00088 0.00072

Cl18 moved by -0.00435 -0.00623 0.01293; energy -124500.283614
Cl1 0.00013 0.00055 -0.00012
Cl2 0.00028 0.00030 -0.00068
Cl3 0.00027 0.00038 0.00042
Cl4 0.00024 0.00103 -0.00039
Cl5 -0.00019 -0.00032 -0.00102
Cl6 -0.00513 0.00057 -0.00100
Cl7 0.00040 -0.00072 -0.00050
Cl8 -0.00010 0.00010 0.00100
Cl9 0.00031 -0.00032 -0.00118
Cl10 -0.00011 -0.00031 -0.00024
Cl11 -0.00040 0.00007 0.00044
Cl12 -0.00030 -0.00048 0.00001
Cl13 -0.00090 0.00019 -0.00016
Cl14 -0.00012 -0.00074 -0.00023
Cl15 0.00012 0.00046 0.00098
Cl16 -0.00309 0.00341 0.00080
Cl17 0.00030 -0.00089 0.00251
Cl18 0.01969 0.03599 -0.07624
Cl19 0.00148 -0.00152 0.00055
Cl20 -0.00159 0.00442 0.00167
Cl21 0.00008 -0.00026 -0.00023
Cl22 -0.00010 -0.00044 -0.00040
Cl23 -0.00852 -0.01188 0.00554
Cl24 0.00004 -0.00042 -0.00056
Cl25 0.00235 0.00378 0.02120
Cl26 -0.00004 -0.00122 -0.00057
Cl27 -0.00020 0.00041 0.00049
Cl28 -0.00009 0.00042 -0.00055
Cl29 -0.00024 -0.00023 0.00026
Cl30 -0.00395 0.00061 -0.00002
Cl31 -0.00181 -0.00350 0.00172
Cl32 -0.00025 0.00053 -0.00122
Cl33 0.00098 -0.00054 -0.00077
Cl34 -0.00004 0.00012 0.00013
Cl35 0.00578 -0.00501 0.00198
Cl36 0.00054 -0.00029 -0.00012
Mn1 -0.00080 0.00035 0.00153
Mn2 0.00184 -0.00057 0.00111
Mn3 -0.00005 -0.02018 0.00185
Mn4 -0.00037 0.00133 0.00153
Ni1 -0.00003 -0.00070 -0.00037
Ni2 -0.00086 0.00014 -0.00080
Ni3 0.00056 0.00008 -0.00153
Ni4 -0.00007 -0.00049 -0.00023
Cu1 0.00152 -0.00084 0.00023
Cu2 -0.00045 0.00043 0.00025
Cu3 0.00020 -0.00010 0.00096
Cu4 -0.00041 -0.00118 0.00166
Zn1 -0.02019 -0.00216 0.02371
Zn2 -0.00072 0.00318 0.00071
Zn3 0.01323 -0.00196 0.01569
Zn4 -0.00055 -0.00240 0.00034
Zn5 0.00150 -0.00031 -0.00007
Zn6 -0.00019 0.00111 -0.00007

Cl18 moved by 0.00435 0.00623 -0.01293; energy -124500.283599
Cl1 -0.00040 0.00039 0.00069
Cl2 0.00002 0.00056 -0.00073
Cl3 -0.00056 -0.00064 0.00027
Cl4 -0.00078 -0.00060 0.00120
Cl5 -0.00043 -0.00052 -0.00135
Cl6 0.00369 0.00028 0.00149
Cl7 0.00032 -0.00048 -0.00034
Cl8 0.00032 0.00016 0.00110
Cl9 0.00064 0.00034 -0.00034
Cl10 0.00011 -0.00006 -0.00106
Cl11 0.00018 -0.00024 0.00085
Cl12 -0.00022 -0.00053 -0.00044
Cl13 -0.00089 -0.00010 0.00099
Cl14 0.00014 -0.00057 -0.00063
Cl15 0.00039 0.00033 0.00069
Cl16 0.00092 -0.00278 -0.00005
Cl17 0.00025 -0.00091 -0.00304
Cl18 -0.01958 -0.03571 0.07614
Cl19 -0.00210 0.00125 -0.00288
Cl20 0.00168 -0.00400 -0.00074
Cl21 -0.00042 0.00022 0.00068
Cl22 0.00015 -0.00056 -0.00103
Cl23 0.00779 0.01293 -0.00320
Cl24 0.00029 -0.00023 -0.00173
Cl25 -0.00235 -0.00330 -0.01828
Cl26 0.00048 -0.00027 -0.00184
Cl27 0.00044 -0.00051 -0.00008
Cl28 0.00045 0.00049 -0.00039
Cl29 0.00002 -0.00046 -0.00030
Cl30 0.00345 -0.00042 0.00228
Cl31 0.00301 0.00280 -0.00379
Cl32 -0.00047 0.00042 0.00230
Cl33 0.00101 -0.00032 -0.00022
Cl34 -0.00049 0.00008 -0.00016
Cl35 -0.00558 0.00634 -0.00107
Cl36 0.00009 -0.00032 -0.00065
Mn1 -0.00040 0.00055 0.00109
Mn2 -0.00105 -0.00095 -0.00369
Mn3 0.00263 0.01884 -0.00457
Mn4 -0.00112 -0.00050 0.00115
Ni1 -0.00048 -0.00065 -0.00111
Ni2 0.00027 0.00105 0.00055
Ni3 -0.00059 -0.00003 -0.00119
Ni4 -0.00133 -0.00061 0.00143
Cu1 -0.00003 -0.00058 -0.00187
Cu2 0.00098 0.00112 0.00155
Cu3 0.00067 0.00036 0.00035
Cu4 -0.00088 0.00004 -0.00193
Zn1 0.02037 0.00186 -0.02402
Zn2 -0.00063 0.00190 0.00334
Zn3 -0.01114 0.00008 -0.01817
Zn4 0.00103 0.00327 -0.00059
Zn5 0.00161 0.00046 0.00116
Zn6 -0.00149 0.00073 0.00219

Cl19 moved by 0.01500 0.00000 -0.00001; energy -124500.283578
Cl1 -0.00014 0.00040 0.00033
Cl2 0.00158 -0.00611 0.00111
Cl3 -0.00036 -0.00017 0.00038
Cl4 -0.00021 -0.00010 0.00028
Cl5 0.00132 0.00457 0.00214
Cl6 0.00023 0.00167 -0.00106
Cl7 0.02100 -0.00331 -0.00302
Cl8 0.00010 0.00015 0.00087
Cl9 0.00118 -0.00005 -0.00078
Cl10 -0.00024 0.00005 -0.00096
Cl11 0.00016 0.00013 0.00074
Cl12 -0.01153 -0.00009 -0.00128
Cl13 -0.00102 -0.00005 0.00028
Cl14 0.00423 0.01027 -0.00410
Cl15 0.00045 0.00016 0.00037
Cl16 -0.00117 0.00047 0.00062
Cl17 0.00363 -0.00835 -0.00598
Cl18 0.00054 -0.00168 0.00243
Cl19 -0.08966 -0.00161 -0.00582
Cl20 -0.00017 0.00022 0.00064
Cl21 0.00049 -0.00234 -0.00106
Cl22 0.00027 -0.00025 -0.00077
Cl23 -0.00035 0.00056 0.00103
Cl24 -0.00044 -0.00029 -0.00116
Cl25 -0.00006 0.00016 0.00140
Cl26 0.00146 -0.00105 -0.00128
Cl27 0.00038 0.00032 0.00031
Cl28 0.00053 0.00085 -0.00030
Cl29 0.00076 -0.00005 -0.00008
Cl30 0.00008 0.00018 0.00119
Cl31 0.01395 0.00087 -0.00024
Cl32 -0.00033 0.00049 0.00070
Cl33 0.00245 0.00285 0.00159
Cl34 -0.00044 0.00029 0.00029
Cl35 -0.00001 0.00058 0.00074
Cl36 -0.00031 0.00050 0.00003
Mn1 -0.00181 0.00291 0.00186
Mn2 0.00016 -0.00107 -0.00142
Mn3 0.00160 0.00057 -0.00133
Mn4 -0.00290 -0.00141 0.00031
Ni1 -0.00033 -0.00053 -0.00058
Ni2 0.00162 -0.00014 0.00025
Ni3 0.00006 -0.00013 -0.00109
Ni4 -0.00210 -0.00092 0.00169
Cu1 0.00055 -0.00070 -0.00065
Cu2 0.03409 0.00022 0.02387
Cu3 0.00358 0.00012 0.00041
Cu4 -0.00073 -0.00131 -0.00043
Zn1 0.00152 -0.00012 -0.00102
Zn2 0.02064 0.00313 -0.01086
Zn3 0.00030 -0.00093 -0.00170
Zn4 0.00028 0.00025 -0.00027
Zn5 0.00071 -0.00103 -0.00007
Zn6 -0.00562 0.00086 0.00145

Cl19 moved by -0.01500 0.00000 0.00001; energy -124500.283583
Cl1 -0.00013 0.00054 0.00024
Cl2 -0.00125 0.00694 -0.00253
Cl3 0.00007 -0.00009 0.00032
Cl4 -0.00036 0.00050 0.00050
Cl5 -0.00191 -0.00540 -0.00450
Cl6 -0.00169 -0.00086 0.00157
Cl7 -0.02082 0.00213 0.00212
Cl8 0.00012 0.00012 0.00124
Cl9 -0.00022 0.00007 -0.00074
Cl10 0.00024 -0.00042 -0.00033
Cl11 -0.00037 -0.00030 0.00056
Cl12 0.01100 -0.00090 0.00102
Cl13 -0.00080 0.00014 0.00057
Cl14 -0.00422 -0.01144 0.00321
Cl15 0.00006 0.00064 0.00130
Cl16 -0.00098 0.00017 0.00010
Cl17 -0.00306 0.00643 0.00549
Cl18 -0.00175 0.00184 -0.00079
Cl19 0.08982 0.00124 0.00725
Cl20 0.00024 0.00021 0.00029
Cl21 -0.00081 0.00228 0.00149
Cl22 -0.00023 -0.00075 -0.00066
Cl23 -0.00018 0.00082 0.00118
Cl24 0.00072 -0.00035 -0.00110
Cl25 -0.00003 0.00025 0.00100
Cl26 -0.00102 -0.00043 -0.00112
Cl27 -0.00013 -0.00042 0.00010
Cl28 -0.00016 0.00005 -0.00064
Cl29 -0.00099 -0.00064 0.00003
Cl30 -0.00053 0.00001 0.00104
Cl31 -0.01249 -0.00168 -0.00169
Cl32 -0.00037 0.00051 0.00041
Cl33 -0.00047 -0.00367 -0.00256
Cl34 -0.00008 -0.00009 -0.00031
Cl35 0.00016 0.00077 0.00017
Cl36 0.00083 -0.00113 -0.00094
Mn1 0.00058 -0.00199 0.00078
Mn2 0.00063 -0.00044 -0.00118
Mn3 0.00094 -0.00159 -0.00114
Mn4 0.00142 0.00224 0.00238
Ni1 -0.00019 -0.00083 -0.00092
Ni2 -0.00221 0.00130 -0.00052
Ni3 -0.00008 0.00018 -0.00164
Ni4 0.00073 -0.00019 -0.00049
Cu1 0.00094 -0.00072 -0.00099
Cu2 -0.03550 0.00135 -0.02419
Cu3 -0.00269 0.00016 0.00091
Cu4 -0.00059 0.00018 0.00017
Zn1 0.00043 -0.00043 -0.00072
Zn2 -0.02053 0.00198 0.01331
Zn3 0.00140 -0.00112 -0.00086
Zn4 0.00020 0.00062 0.00000
Zn5 0.00237 0.00122 0.00114
Zn6 0.00396 0.00097 0.00068

Cl19 moved by -0.00480 0.01421 0.00001; energy -124500.283870
Cl1 -0.00011 0.00053 0.00030
Cl2 -0.00635 0.01087 -0.00606
Cl3 -0.00013 0.00033 0.00050
Cl4 -0.00063 0.00076 0.00040
Cl5 0.00313 0.00338 0.00243
Cl6 0.00027 0.00126 -0.00080
Cl7 -0.00601 -0.00157 -0.00038
Cl8 0.00006 0.00011 0.00119
Cl9 0.00019 0.00001 -0.00071
Cl10 0.00002 -0.00007 -0.00015
Cl11 0.00001 0.00014 0.00081
Cl12 0.00280 -0.00298 0.00176
Cl13 -0.00100 0.00015 0.00038
Cl14 0.00834 0.00350 -0.00642
Cl15 -0.00006 0.00095 0.00123
Cl16 -0.00089 0.00088 0.00048
Cl17 -0.00557 0.00704 0.00683
Cl18 -0.00229 0.00203 -0.00099
Cl19 0.02701 -0.04501 0.00662
Cl20 0.00013 0.00023 0.00050
Cl21 -0.00497 0.00538 0.00465
Cl22 -0.00016 -0.00058 -0.00052
Cl23 -0.00046 0.00113 0.00131
Cl24 0.00029 -0.00095 -0.00123
Cl25 0.00001 0.00028 0.00114
Cl26 0.00011 -0.00123 -0.00124
Cl27 0.00038 0.00043 0.00036
Cl28 0.00029 0.00074 -0.00040
Cl29 -0.00030 -0.00049 0.00000
Cl30 -0.00025 0.00020 0.00112
Cl31 -0.00378 -0.00204 -0.00123
Cl32 -0.00036 0.00053 0.00060
Cl33 0.00412 0.00224 0.00205
Cl34 -0.00019 0.00023 0.00037
Cl35 0.00008 0.00115 0.00056
Cl36 0.00081 -0.00233 -0.00049
Mn1 0.00178 0.00056 0.00091
Mn2 0.00053 -0.00122 -0.00146
Mn3 0.00128 -0.00275 -0.00138
Mn4 -0.00211 0.00146 0.00065
Ni1 -0.00012 -0.00108 -0.00094
Ni2 -0.00106 0.00008 -0.00213
Ni3 -0.00009 0.00002 -0.00153
Ni4 0.00108 -0.00011 -0.00102
Cu1 0.00058 -0.00057 -0.00065
Cu2 -0.01408 0.00718 -0.00911
Cu3 -0.00092 0.00380 0.00017
Cu4 -0.00085 -0.00109 -0.00036
Zn1 0.00079 -0.00060 -0.00055
Zn2 -0.00351 0.00609 0.00330
Zn3 0.00122 -0.00124 -0.00095
Zn4 0.00018 0.00023 -0.00026
Zn5 0.00055 0.00040 -0.00061
Zn6 0.00020 0.00163 0.00094

Cl19 moved by 0.00480 -0.01421 -0.00001; energy -124500.283875
Cl1 -0.00015 0.00042 0.00027
Cl2 0.00649 -0.00973 0.00446
Cl3 -0.00016 -0.00058 0.00019
Cl4 0.00006 -0.00035 0.00038
Cl5 -0.00380 -0.00422 -0.00485
Cl6 -0.00173 -0.00042 0.00131
Cl7 0.00675 0.00032 -0.00051
Cl8 0.00016 0.00015 0.00092
Cl9 0.00075 0.00000 -0.00082
Cl10 -0.00002 -0.00029 -0.00114
Cl11 -0.00022 -0.00032 0.00049
Cl12 -0.00333 0.00200 -0.00200
Cl13 -0.00083 -0.00006 0.00047
Cl14 -0.00814 -0.00484 0.00542
Cl15 0.00056 -0.00016 0.00044
Cl16 -0.00125 -0.00026 0.00023
Cl17 0.00628 -0.00899 -0.00742
Cl18 0.00113 -0.00188 0.00265
Cl19 -0.02764 0.04381 -0.00880
Cl20 -0.00004 0.00019 0.00045
Cl21 0.00447 -0.00528 -0.00406
Cl22 0.00021 -0.00042 -0.00091
Cl23 -0.00007 0.00026 0.00090
Cl24 0.00003 0.00031 -0.00105
Cl25 -0.00010 0.00013 0.00127
Cl26 0.00033 -0.00028 -0.00116
Cl27 -0.00014 -0.00053 0.00006
Cl28 0.00007 0.00017 -0.00054
Cl29 0.00008 -0.00019 -0.00004
Cl30 -0.00021 -0.00001 0.00110
Cl31 0.00488 0.00121 -0.00074
Cl32 -0.00033 0.00048 0.00051
Cl33 -0.00212 -0.00310 -0.00303
Cl34 -0.00033 -0.00002 -0.00039
Cl35 0.00007 0.00020 0.00036
Cl36 -0.00021 0.00171 -0.00031
Mn1 -0.00296 0.00038 0.00174
Mn2 0.00027 -0.00028 -0.00114
Mn3 0.00125 0.00168 -0.00109
Mn4 0.00062 -0.00060 0.00203
Ni1 -0.00039 -0.00029 -0.00055
Ni2 0.00046 0.00107 0.00186
Ni3 0.00007 0.00002 -0.00120
Ni4 -0.00247 -0.00101 0.00223
Cu1 0.00092 -0.00084 -0.00098
Cu2 0.01459 -0.00579 0.01096
Cu3 0.00182 -0.00275 0.00119
Cu4 -0.00046 -0.00003 0.00010
Zn1 0.00115 0.00006 -0.00119
Zn2 0.00220 -0.00085 0.00071
Zn3 0.00048 -0.00080 -0.00160
Zn4 0.00029 0.00064 -0.00002
Zn5 0.00255 -0.00025 0.00169
Zn6 -0.00187 0.00020 0.00116

Cl19 moved by -0.00435 -0.00623 0.01293; energy -124500.283552
Cl1 -0.00014 0.00053 0.00041
Cl2 0.00401 -0.00561 0.00093
Cl3 -0.00001 -0.00002 0.00047
Cl4 -0.00030 0.00005 0.00011
Cl5 -0.00045 -0.00044 -0.00266
Cl6 -0.00289 -0.00178 0.00263
Cl7 -0.00393 -0.00006 -0.00392
Cl8 0.00002 0.00023 0.00123
Cl9 0.00032 -0.00011 -0.00087
Cl10 -0.00011 -0.00001 -0.00050
Cl11 -0.00025 -0.00039 0.00089
Cl12 0.00406 0.00253 0.02238
Cl13 -0.00087 0.00004 0.00073
Cl14 -0.00781 -0.01350 0.00375
Cl15 0.00010 0.00046 0.00113
Cl16 -0.00093 0.00014 0.00003
Cl17 -0.00156 0.00354 0.00138
Cl18 0.00100 -0.00152 0.00237
Cl19 0.01999 0.02510 -0.08824
Cl20 0.00022 0.00031 0.00242
Cl21 -0.00054 0.00159 0.00029
Cl22 -0.00005 -0.00046 -0.00059
Cl23 -0.00034 0.00057 0.00123
Cl24 0.00068 -0.00022 -0.00170
Cl25 0.00002 0.00022 0.00146
Cl26 -0.00019 -0.00042 -0.00133
Cl27 -0.00004 -0.00021 0.00052
Cl28 0.00011 0.00019 -0.00082
Cl29 -0.00038 -0.00043 -0.00011
Cl30 -0.00028 0.00005 0.00098
Cl31 -0.00285 -0.00032 -0.00222
Cl32 -0.00023 0.00063 0.00070
Cl33 0.00126 0.00029 -0.00124
Cl34 0.00007 0.00043 -0.00004
Cl35 0.00031 0.00049 0.00052
Cl36 0.00060 0.00045 -0.00229
Mn1 -0.00052 -0.00008 0.00240
Mn2 0.00064 0.00003 -0.00112
Mn3 0.00109 -0.00047 -0.00089
Mn4 0.00031 0.00051 0.00326
Ni1 -0.00030 -0.00089 -0.00117
Ni2 -0.00091 -0.00111 0.00013
Ni3 0.00046 -0.00003 -0.00199
Ni4 -0.00018 -0.00042 0.00039
Cu1 0.00141 -0.00093 -0.00149
Cu2 0.01471 -0.00198 0.03352
Cu3 -0.00077 -0.00717 0.00266
Cu4 -0.00082 -0.00066 0.00013
Zn1 0.00098 0.00017 -0.00188
Zn2 -0.02670 0.00088 0.02586
Zn3 0.00027 -0.00120 -0.00186
Zn4 -0.00024 0.00009 -0.00077
Zn5 0.00191 0.00011 0.00102
Zn6 0.00004 0.00081 0.00176

Cl19 moved by 0.00435 0.00623 -0.01293; energy -124500.283566
Cl1 -0.00012 0.00042 0.00016
Cl2 -0.00376 0.00654 -0.00235
Cl3 -0.00028 -0.00023 0.00022
Cl4 -0.00027 0.00035 0.00067
Cl5 -0.00013 -0.00034 0.00031
Cl6 0.00135 0.00252 -0.00203
Cl7 0.00472 -0.00113 0.00303
Cl8 0.00020 0.00004 0.00088
Cl9 0.00064 0.00012 -0.00066
Cl10 0.00012 -0.00034 -0.00079
Cl11 0.00003 0.00020 0.00040
Cl12 -0.00472 -0.00363 -0.02340
Cl13 -0.00095 0.00005 0.00012
Cl14 0.00803 0.01251 -0.00470
Cl15 0.00040 0.00035 0.00055
Cl16 -0.00121 0.00049 0.00069
Cl17 0.00210 -0.00533 -0.00177
Cl18 -0.00218 0.00168 -0.00073
Cl19 -0.02188 -0.02537 0.08817
Cl20 -0.00013 0.00013 -0.00138
Cl21 0.00024 -0.00166 0.00011
Cl22 0.00009 -0.00054 -0.00084
Cl23 -0.00019 0.00081 0.00099
Cl24 -0.00041 -0.00042 -0.00055
Cl25 -0.00011 0.00018 0.00095
Cl26 0.00062 -0.00108 -0.00107
Cl27 0.00028 0.00011 -0.00009
Cl28 0.00026 0.00071 -0.00013
Cl29 0.00015 -0.00025 0.00007
Cl30 -0.00018 0.00015 0.00124
Cl31 0.00389 -0.00053 0.00024
Cl32 -0.00047 0.00038 0.00041
Cl33 0.00071 -0.00119 0.00021
Cl34 -0.00059 -0.00023 0.00002
Cl35 -0.00016 0.00085 0.00040
Cl36 -0.00003 -0.00107 0.00151
Mn1 -0.00068 0.00099 0.00024
Mn2 0.00015 -0.00151 -0.00147
Mn3 0.00145 -0.00055 -0.00158
Mn4 -0.00180 0.00037 -0.00057
Ni1 -0.00021 -0.00049 -0.00033
Ni2 0.00028 0.00227 -0.00042
Ni3 -0.00047 0.00006 -0.00075
Ni4 -0.00118 -0.00070 0.00079
Cu1 0.00010 -0.00049 -0.00016
Cu2 -0.01482 0.00334 -0.03206
Cu3 0.00162 0.00762 -0.00122
Cu4 -0.00049 -0.00045 -0.00039
Zn1 0.00096 -0.00071 0.00012
Zn2 0.02740 0.00399 -0.02322
Zn3 0.00142 -0.00085 -0.00071
Zn4 0.00070 0.00078 0.00049
Zn5 0.00120 0.00005 0.00005
Zn6 -0.00167 0.00102 0.00035

Cl20 moved by 0.01500 0.00000 -0.00001; energy -124500.283685
Cl1 0.00120 0.00043 0.00022
Cl2 0.00016 0.00046 -0.00069
Cl3 -0.00016 0.00001 0.00022
Cl4 -0.00046 0.00012 0.00046
Cl5 -0.00033 -0.00046 -0.00075
Cl6 0.00186 0.00522 0.00314
Cl7 0.00035 -0.00063 -0.00029
Cl8 0.01400 0.00008 0.00054
Cl9 0.00062 0.00008 -0.00067
Cl10 0.00065 -0.00030 -0.00067
Cl11 0.00028 0.00024 0.00072
Cl12 0.00005 -0.00017 -0.00002
Cl13 0.00467 0.00940 -0.00419
Cl14 -0.00001 -0.00067 -0.00057
Cl15 0.00128 -0.00032 -0.00050
Cl16 -0.00093 0.00008 0.00013
Cl17 0.00056 -0.00099 -0.00031
Cl18 0.00191 -0.00499 -0.00270
Cl19 -0.00050 -0.00014 -0.00098
Cl20 -0.07575 0.00094 0.00302
Cl21 0.00030 -0.00134 0.00104
Cl22 0.00100 -0.00483 -0.00371
Cl23 -0.00095 0.00053 0.00108
Cl24 0.00021 -0.00060 -0.00142
Cl25 0.00533 -0.01111 0.00606
Cl26 0.00022 -0.00077 -0.00103
Cl27 -0.00648 0.00023 0.00206
Cl28 0.00043 0.00075 -0.00035
Cl29 -0.00025 -0.00041 -0.00034
Cl30 0.00066 0.00006 0.00112
Cl31 0.00052 -0.00042 -0.00115
Cl32 0.01397 -0.00006 -0.00001
Cl33 0.00185 0.00126 -0.00197
Cl34 0.00195 0.00623 0.00442
Cl35 0.00046 0.00035 0.00017
Cl36 0.00018 -0.00038 -0.00014
Mn1 -0.00094 0.00057 0.00101
Mn2 0.00063 -0.00198 -0.00132
Mn3 0.00165 0.00109 -0.00114
Mn4 -0.00079 0.00024 0.00151
Ni1 -0.00383 -0.00089 -0.00109
Ni2 -0.00139 0.00049 -0.00093
Ni3 0.01922 0.00154 -0.01281
Ni4 -0.00164 0.00012 0.00130
Cu1 -0.00175 -0.00209 -0.00154
Cu2 0.00022 0.00061 0.00067
Cu3 0.00081 0.00025 0.00074
Cu4 -0.00110 -0.00082 -0.00001
Zn1 0.00641 -0.00128 -0.00044
Zn2 -0.00060 0.00244 0.00216
Zn3 -0.00221 0.00089 -0.00022
Zn4 0.01363 -0.00047 0.00879
Zn5 0.00363 0.00010 0.00039
Zn6 -0.00084 0.00131 0.00099

Cl20 moved by -0.01500 0.00000 0.00001; energy -124500.283682
Cl1 -0.00146 0.00050 0.00034
Cl2 0.00014 0.00039 -0.00074
Cl3 -0.00016 -0.00027 0.00046
Cl4 -0.00011 0.00030 0.00033
Cl5 -0.00028 -0.00036 -0.00162
Cl6 -0.00330 -0.00441 -0.00265
Cl7 0.00037 -0.00059 -0.00057
Cl8 -0.01417 0.00017 0.00157
Cl9 0.00033 -0.00006 -0.00086
Cl10 -0.00065 -0.00009 -0.00061
Cl11 -0.00049 -0.00040 0.00059
Cl12 -0.00055 -0.00082 -0.00041
Cl13 -0.00647 -0.00942 0.00511
Cl14 0.00000 -0.00064 -0.00025
Cl15 -0.00077 0.00112 0.00220
Cl16 -0.00120 0.00057 0.00058
Cl17 -0.00001 -0.00079 -0.00010
Cl18 -0.00317 0.00515 0.00427
Cl19 -0.00008 -0.00018 -0.00128
Cl20 0.07622 -0.00058 -0.00469
Cl21 -0.00061 0.00128 -0.00065
Cl22 -0.00097 0.00385 0.00229
Cl23 0.00042 0.00086 0.00114
Cl24 0.00011 -0.00004 -0.00088
Cl25 -0.00543 0.01135 -0.00359
Cl26 0.00021 -0.00074 -0.00139
Cl27 0.00672 -0.00034 -0.00177
Cl28 -0.00009 0.00018 -0.00058
Cl29 0.00003 -0.00025 0.00029
Cl30 -0.00111 0.00013 0.00109
Cl31 0.00057 -0.00042 -0.00082
Cl32 -0.01424 0.00104 0.00110
Cl33 0.00014 -0.00209 0.00097
Cl34 -0.00246 -0.00595 -0.00440
Cl35 -0.00030 0.00100 0.00073
Cl36 0.00047 -0.00023 -0.00064
Mn1 -0.00026 0.00035 0.00163
Mn2 0.00016 0.00047 -0.00128
Mn3 0.00089 -0.00214 -0.00135
Mn4 -0.00070 0.00062 0.00120
Ni1 0.00331 -0.00047 -0.00046
Ni2 0.00078 0.00069 0.00066
Ni3 -0.02064 -0.00141 0.01156
Ni4 0.00025 -0.00122 -0.00011
Cu1 0.00322 0.00068 -0.00010
Cu2 0.00029 0.00094 0.00112
Cu3 0.00005 0.00003 0.00059
Cu4 -0.00022 -0.00031 -0.00025
Zn1 -0.00447 0.00083 -0.00128
Zn2 -0.00074 0.00265 0.00188
Zn3 0.00392 -0.00290 -0.00234
Zn4 -0.01215 0.00139 -0.00784
Zn5 -0.00051 0.00007 0.00068
Zn6 -0.00083 0.00053 0.00113

Cl20 moved by -0.00480 0.01421 0.00001; energy -124500.283674
Cl1 -0.00047 -0.00022 0.00040
Cl2 0.00005 0.00043 -0.00081
Cl3 -0.00008 -0.00081 0.00028
Cl4 -0.00034 0.00074 0.00061
Cl5 -0.00027 -0.00021 -0.00072
Cl6 0.00459 0.00468 0.00392
Cl7 0.00031 -0.00057 -0.00038
Cl8 -0.00607 -0.00129 0.00101
Cl9 0.00045 0.00025 -0.00077
Cl10 -0.00017 -0.00022 -0.00065
Cl11 0.00005 0.00029 0.00064
Cl12 -0.00008 -0.00010 -0.00005
Cl13 0.00917 0.00394 -0.00667
Cl14 0.00002 -0.00062 -0.00047
Cl15 -0.00079 -0.00063 0.00164
Cl16 -0.00130 0.00098 0.00068
Cl17 0.00024 -0.00082 0.00010
Cl18 -0.00784 0.00754 0.00710
Cl19 -0.00022 -0.00015 -0.00107
Cl20 0.02506 -0.07282 0.00741
Cl21 -0.00135 0.00235 -0.00145
Cl22 -0.00431 0.00522 0.00490
Cl23 -0.00002 0.00081 0.00121
Cl24 -0.00005 0.00027 -0.00087
Cl25 -0.01276 0.01089 -0.00798
Cl26 0.00024 -0.00070 -0.00136
Cl27 0.00221 -0.00232 0.00216
Cl28 0.00034 0.00092 -0.00027
Cl29 -0.00010 -0.00004 0.00055
Cl30 -0.00022 0.00006 0.00105
Cl31 0.00057 -0.00045 -0.00083
Cl32 -0.00395 -0.00115 0.00050
Cl33 0.00235 0.00117 -0.00208
Cl34 0.00351 0.00387 0.00394
Cl35 -0.00037 0.00153 0.00067
Cl36 0.00030 0.00022 -0.00030
Mn1 -0.00003 0.00022 0.00172
Mn2 0.00022 -0.00216 -0.00163
Mn3 0.00122 -0.00341 -0.00161
Mn4 -0.00124 0.00045 0.00166
Ni1 0.00117 0.00022 -0.00081
Ni2 -0.00136 0.00096 -0.00131
Ni3 -0.00180 0.00855 -0.00022
Ni4 0.00089 -0.00080 -0.00088
Cu1 -0.00029 0.00060 -0.00111
Cu2 0.00037 0.00066 0.00081
Cu3 0.00031 -0.00017 0.00119
Cu4 -0.00045 -0.00121 -0.00046
Zn1 -0.00175 0.02620 -0.00144
Zn2 -0.00090 0.00248 0.00183
Zn3 0.00404 -0.00077 -0.00217
Zn4 -0.00946 0.00580 -0.00673
Zn5 0.00107 -0.00097 -0.00183
Zn6 -0.00071 0.00031 0.00095

Cl20 moved by 0.00480 -0.01421 -0.00001; energy -124500.283654
Cl1 0.00022 0.00116 0.00016
Cl2 0.00024 0.00041 -0.00064
Cl3 -0.00021 0.00056 0.00043
Cl4 -0.00024 -0.00033 0.00019
Cl5 -0.00035 -0.00059 -0.00164
Cl6 -0.00612 -0.00384 -0.00346
Cl7 0.00040 -0.00065 -0.00048
Cl8 0.00628 0.00148 0.00110
Cl9 0.00051 -0.00023 -0.00076
Cl10 0.00017 -0.00019 -0.00064
Cl11 -0.00026 -0.00046 0.00068
Cl12 -0.00042 -0.00089 -0.00040
Cl13 -0.01111 -0.00386 0.00765
Cl14 -0.00005 -0.00068 -0.00034
Cl15 0.00130 0.00142 0.00007
Cl16 -0.00083 -0.00033 0.00002
Cl17 0.00032 -0.00095 -0.00051
Cl18 0.00681 -0.00750 -0.00569
Cl19 -0.00037 -0.00018 -0.00120
Cl20 -0.02495 0.07633 -0.00660
Cl21 0.00101 -0.00236 0.00176
Cl22 0.00421 -0.00609 -0.00621
Cl23 -0.00051 0.00063 0.00102
Cl24 0.00036 -0.00090 -0.00144
Cl25 0.01299 -0.01074 0.01069
Cl26 0.00019 -0.00080 -0.00105
Cl27 -0.00195 0.00221 -0.00190
Cl28 0.00000 0.00001 -0.00065
Cl29 -0.00012 -0.00062 -0.00060
Cl30 -0.00023 0.00014 0.00116
Cl31 0.00052 -0.00040 -0.00114
Cl32 0.00322 0.00217 0.00063
Cl33 -0.00033 -0.00204 0.00109
Cl34 -0.00398 -0.00370 -0.00394
Cl35 0.00054 -0.00019 0.00023
Cl36 0.00036 -0.00083 -0.00048
Mn1 -0.00116 0.00070 0.00091
Mn2 0.00057 0.00065 -0.00097
Mn3 0.00133 0.00239 -0.00089
Mn4 -0.00025 0.00040 0.00104
Ni1 -0.00168 -0.00159 -0.00068
Ni2 0.00076 0.00023 0.00104
Ni3 0.00162 -0.00851 -0.00242
Ni4 -0.00225 -0.00029 0.00206
Cu1 0.00178 -0.00202 -0.00053
Cu2 0.00015 0.00090 0.00099
Cu3 0.00054 0.00045 0.00013
Cu4 -0.00087 0.00009 0.00019
Zn1 0.00361 -0.02976 -0.00039
Zn2 -0.00045 0.00261 0.00222
Zn3 -0.00236 -0.00128 -0.00040
Zn4 0.00997 -0.00482 0.00650
Zn5 0.00202 0.00115 0.00291
Zn6 -0.00096 0.00153 0.00117

Cl20 moved by -0.00435 -0.00623 0.01293; energy -124500.283560
Cl1 -0.00053 0.00079 0.00011
Cl2 0.00025 0.00042 -0.00049
Cl3 -0.00028 0.00006 -0.00006
Cl4 0.00000 0.00018 0.00056
Cl5 0.00010 -0.00001 -0.00114
Cl6 0.00001 0.00113 -0.00071
Cl7 0.00052 -0.00057 -0.00037
Cl8 -0.00319 0.00057 -0.00099
Cl9 0.00047 -0.00001 -0.00075
Cl10 -0.00022 -0.00020 -0.00076
Cl11 -0.00016 -0.00020 0.00043
Cl12 -0.00036 -0.00055 0.00006
Cl13 -0.01194 -0.01149 0.00634
Cl14 -0.00020 -0.00071 0.00001
Cl15 -0.00104 0.00146 0.00060
Cl16 -0.00138 0.00034 0.00052
Cl17 0.00011 -0.00072 -0.00003
Cl18 -0.00300 0.00410 0.00168
Cl19 -0.00009 -0.00011 0.00072
Cl20 0.02577 0.04018 -0.08009
Cl21 0.00076 -0.00162 0.00133
Cl22 -0.00032 0.00200 -0.00066
Cl23 -0.00005 0.00090 0.00067
Cl24 0.00007 -0.00029 -0.00099
Cl25 0.00759 -0.00690 0.00370
Cl26 0.00026 -0.00088 -0.00094
Cl27 0.00006 0.00289 0.01896
Cl28 -0.00007 0.00025 -0.00005
Cl29 -0.00029 0.00011 0.00015
Cl30 -0.00064 0.00015 0.00102
Cl31 0.00040 -0.00037 -0.00072
Cl32 -0.00440 0.00127 -0.00076
Cl33 -0.00107 -0.00358 0.00220
Cl34 -0.00031 0.00024 -0.00166
Cl35 -0.00001 0.00052 0.00001
Cl36 0.00061 -0.00028 -0.00025
Mn1 -0.00115 0.00031 0.00076
Mn2 0.00020 -0.00094 -0.00113
Mn3 0.00118 -0.00108 -0.00095
Mn4 -0.00009 0.00057 0.00046
Ni1 0.00086 -0.00086 0.00052
Ni2 -0.00004 0.00042 0.00026
Ni3 -0.02271 -0.00387 0.02863
Ni4 -0.00036 -0.00100 0.00059
Cu1 0.00168 -0.00073 0.00131
Cu2 -0.00037 0.00053 0.00044
Cu3 0.00040 0.00043 -0.00039
Cu4 -0.00033 -0.00003 0.00002
Zn1 0.00013 -0.02101 0.00241
Zn2 -0.00020 0.00259 0.00130
Zn3 0.00134 -0.00203 0.00079
Zn4 0.01209 -0.00084 0.01570
Zn5 0.00083 -0.00230 0.00105
Zn6 -0.00090 0.00075 0.00060

Cl20 moved by 0.00435 0.00623 -0.01293; energy -124500.283560
Cl1 0.00028 0.00014 0.00046
Cl2 0.00004 0.00043 -0.00096
Cl3 -0.00002 -0.00032 0.00077
Cl4 -0.00058 0.00023 0.00024
Cl5 -0.00071 -0.00080 -0.00123
Cl6 -0.00143 -0.00024 0.00126
Cl7 0.00019 -0.00065 -0.00048
Cl8 0.00348 -0.00035 0.00306
Cl9 0.00048 0.00002 -0.00078
Cl10 0.00022 -0.00021 -0.00053
Cl11 -0.00005 0.00004 0.00088
Cl12 -0.00013 -0.00045 -0.00051
Cl13 0.00985 0.01128 -0.00529
Cl14 0.00018 -0.00059 -0.00083
Cl15 0.00155 -0.00064 0.00108
Cl16 -0.00076 0.00032 0.00019
Cl17 0.00045 -0.00105 -0.00038
Cl18 0.00174 -0.00390 -0.00003
Cl19 -0.00051 -0.00022 -0.00307
Cl20 -0.02425 -0.03961 0.07923
Cl21 -0.00109 0.00159 -0.00098
Cl22 0.00037 -0.00303 -0.00084
Cl23 -0.00047 0.00050 0.00155
Cl24 0.00025 -0.00035 -0.00133
Cl25 -0.00760 0.00725 -0.00129
Cl26 0.00017 -0.00063 -0.00147
Cl27 0.00017 -0.00289 -0.01805
Cl28 0.00041 0.00069 -0.00087
Cl29 0.00006 -0.00076 -0.00021
Cl30 0.00019 0.00005 0.00119
Cl31 0.00070 -0.00048 -0.00126
Cl32 0.00368 -0.00028 0.00192
Cl33 0.00316 0.00286 -0.00328
Cl34 -0.00023 -0.00011 0.00161
Cl35 0.00018 0.00083 0.00089
Cl36 0.00004 -0.00032 -0.00053
Mn1 -0.00003 0.00060 0.00188
Mn2 0.00059 -0.00058 -0.00147
Mn3 0.00136 0.00002 -0.00154
Mn4 -0.00142 0.00028 0.00226
Ni1 -0.00138 -0.00051 -0.00202
Ni2 -0.00057 0.00078 -0.00052
Ni3 0.02091 0.00413 -0.02978
Ni4 -0.00102 -0.00010 0.00061
Cu1 -0.00020 -0.00071 -0.00294
Cu2 0.00091 0.00102 0.00136
Cu3 0.00046 -0.00016 0.00173
Cu4 -0.00098 -0.00111 -0.00030
Zn1 0.00188 0.02007 -0.00444
Zn2 -0.00116 0.00251 0.00276
Zn3 0.00037 -0.00002 -0.00337
Zn4 -0.01123 0.00187 -0.01592
Zn5 0.00228 0.00246 0.00005
Zn6 -0.00077 0.00110 0.00153

Cl21 moved by 0.01500 0.00000 -0.00001; energy -124500.283670
Cl1 0.00009 0.00077 0.00029
Cl2 -0.00946 0.00030 -0.00121
Cl3 -0.00016 -0.00010 0.00037
Cl4 0.00355 -0.00742 0.00364
Cl5 -0.00032 -0.00060 -0.00093
Cl6 -0.00042 0.00014 0.00007
Cl7 0.00130 0.00321 0.00259
Cl8 0.00105 0.00137 -0.00015
Cl9 0.01152 -0.00044 -0.00134
Cl10 0.00003 -0.00018 -0.00078
Cl11 0.00071 -0.00004 0.00070
Cl12 -0.00028 -0.00069 -0.00048
Cl13 -0.00083 -0.00010 0.00024
Cl14 -0.00200 -0.00081 0.00057
Cl15 0.00026 0.00041 0.00064
Cl16 0.00240 0.00920 -0.00131
Cl17 0.00037 -0.00110 -0.00046
Cl18 -0.00102 -0.00007 0.00087
Cl19 0.00036 -0.00490 -0.00366
Cl20 0.00050 -0.00088 0.00118
Cl21 -0.07780 0.00175 -0.00176
Cl22 -0.00022 -0.00046 -0.00114
Cl23 0.00093 -0.00212 -0.00050
Cl24 0.00032 -0.00032 -0.00125
Cl25 -0.00025 0.00010 0.00128
Cl26 0.00117 -0.00033 -0.00051
Cl27 0.00007 -0.00001 0.00022
Cl28 0.00134 0.00047 -0.00058
Cl29 0.00018 -0.00009 -0.00012
Cl30 0.00012 0.00034 0.00126
Cl31 0.00127 -0.00051 -0.00111
Cl32 -0.00025 0.00052 0.00063
Cl33 0.02548 -0.00106 0.00062
Cl34 -0.00035 0.00007 0.00012
Cl35 0.00077 0.00330 0.00197
Cl36 0.00011 -0.00041 -0.00015
Mn1 0.01748 -0.00035 0.01447
Mn2 -0.00222 0.00085 -0.00042
Mn3 0.00616 -0.00016 -0.00118
Mn4 -0.00462 0.00032 0.00194
Ni1 -0.00048 -0.00085 -0.00045
Ni2 -0.00035 0.00090 -0.00013
Ni3 0.00029 -0.00011 -0.00113
Ni4 -0.00077 -0.00067 0.00090
Cu1 0.00033 -0.00110 -0.00078
Cu2 0.00202 0.00137 0.00096
Cu3 0.02337 -0.00082 -0.01399
Cu4 -0.00260 -0.00193 -0.00119
Zn1 0.00126 0.00110 -0.00088
Zn2 -0.00162 0.00303 0.00271
Zn3 0.00110 -0.00187 -0.00131
Zn4 0.00009 0.00061 -0.00031
Zn5 0.00168 0.00007 0.00053
Zn6 -0.00165 0.00031 0.00046

Cl21 moved by -0.01500 0.00000 0.00001; energy -124500.283678
Cl1 -0.00036 0.00017 0.00028
Cl2 0.00966 0.00056 -0.00010
Cl3 -0.00013 -0.00016 0.00032
Cl4 -0.00411 0.00794 -0.00289
Cl5 -0.00029 -0.00023 -0.00144
Cl6 -0.00103 0.00070 0.00042
Cl7 -0.00058 -0.00446 -0.00346
Cl8 -0.00084 -0.00114 0.00228
Cl9 -0.01089 0.00047 -0.00018
Cl10 -0.00003 -0.00018 -0.00051
Cl11 -0.00093 -0.00013 0.00059
Cl12 -0.00024 -0.00032 0.00006
Cl13 -0.00099 0.00019 0.00061
Cl14 0.00209 -0.00054 -0.00151
Cl15 0.00025 0.00039 0.00103
Cl16 -0.00457 -0.00856 0.00199
Cl17 0.00018 -0.00070 0.00005
Cl18 -0.00020 0.00027 0.00072
Cl19 -0.00093 0.00463 0.00139
Cl20 -0.00041 0.00129 -0.00022
Cl21 0.07672 -0.00153 0.00492
Cl22 0.00027 -0.00054 -0.00031
Cl23 -0.00144 0.00353 0.00272
Cl24 0.00001 -0.00034 -0.00103
Cl25 0.00015 0.00030 0.00112
Cl26 -0.00073 -0.00117 -0.00189
Cl27 0.00018 -0.00009 0.00019
Cl28 -0.00098 0.00045 -0.00036
Cl29 -0.00040 -0.00059 0.00007
Cl30 -0.00059 -0.00015 0.00097
Cl31 -0.00017 -0.00034 -0.00086
Cl32 -0.00045 0.00049 0.00048
Cl33 -0.02273 0.00014 -0.00162
Cl34 -0.00018 0.00013 -0.00015
Cl35 -0.00063 -0.00194 -0.00105
Cl36 0.00052 -0.00020 -0.00061
Mn1 -0.01964 0.00120 -0.01309
Mn2 0.00301 -0.00238 -0.00218
Mn3 -0.00366 -0.00101 -0.00130
Mn4 0.00313 0.00054 0.00078
Ni1 -0.00002 -0.00052 -0.00105
Ni2 -0.00026 0.00028 -0.00013
Ni3 -0.00032 0.00014 -0.00160
Ni4 -0.00061 -0.00044 0.00030
Cu1 0.00117 -0.00031 -0.00085
Cu2 -0.00152 0.00018 0.00083
Cu3 -0.02117 0.00098 0.01388
Cu4 0.00132 0.00081 0.00093
Zn1 0.00067 -0.00164 -0.00085
Zn2 0.00029 0.00211 0.00131
Zn3 0.00060 -0.00016 -0.00123
Zn4 0.00038 0.00026 0.00004
Zn5 0.00143 0.00008 0.00055
Zn6 -0.00002 0.00153 0.00166

Cl21 moved by -0.00480 0.01421 0.00001; energy -124500.283759
Cl1 0.00000 0.00085 0.00050
Cl2 0.00399 -0.00159 0.00199
Cl3 -0.00008 -0.00008 0.00035
Cl4 -0.00936 0.00724 -0.00619
Cl5 -0.00039 0.00018 -0.00128
Cl6 -0.00114 0.00098 0.00033
Cl7 0.00271 0.00168 0.00190
Cl8 0.00093 0.00094 0.00023
Cl9 -0.00239 -0.00125 -0.00096
Cl10 -0.00002 -0.00018 -0.00055
Cl11 -0.00010 -0.00019 0.00071
Cl12 -0.00036 -0.00016 0.00023
Cl13 -0.00104 0.00053 0.00064
Cl14 0.00062 -0.00198 -0.00101
Cl15 0.00022 0.00042 0.00087
Cl16 0.00534 0.00318 -0.00389
Cl17 0.00001 -0.00034 0.00006
Cl18 -0.00059 0.00186 0.00130
Cl19 -0.00265 0.00592 0.00289
Cl20 -0.00132 0.00246 -0.00096
Cl21 0.02598 -0.06125 0.00873
Cl22 0.00015 -0.00054 -0.00055
Cl23 -0.00400 0.00480 0.00436
Cl24 0.00013 -0.00024 -0.00099
Cl25 -0.00014 0.00085 0.00146
Cl26 0.00028 -0.00117 -0.00130
Cl27 0.00015 -0.00003 0.00016
Cl28 -0.00018 -0.00025 -0.00045
Cl29 0.00007 0.00012 0.00012
Cl30 0.00004 0.00043 0.00110
Cl31 0.00032 -0.00029 -0.00093
Cl32 -0.00035 0.00077 0.00061
Cl33 -0.00976 -0.00239 -0.00176
Cl34 -0.00026 0.00014 -0.00004
Cl35 0.00351 0.00364 0.00281
Cl36 0.00058 0.00004 0.00001
Mn1 -0.01001 0.00444 -0.00508
Mn2 0.00313 -0.00064 -0.00206
Mn3 -0.00162 0.02767 -0.00157
Mn4 0.00103 0.00121 0.00094
Ni1 -0.00050 -0.00067 -0.00066
Ni2 -0.00019 0.00011 -0.00015
Ni3 -0.00017 -0.00019 -0.00106
Ni4 -0.00073 -0.00051 0.00048
Cu1 0.00083 -0.00109 -0.00110
Cu2 -0.00049 -0.00038 -0.00080
Cu3 -0.00343 0.00655 0.00274
Cu4 -0.00180 0.00076 -0.00030
Zn1 0.00133 -0.00279 -0.00140
Zn2 0.00099 0.00209 0.00063
Zn3 0.00038 -0.00243 -0.00184
Zn4 0.00067 0.00007 0.00017
Zn5 0.00147 -0.00021 0.00050
Zn6 -0.00182 0.00091 0.00010

Cl21 moved by 0.00480 -0.01421 -0.00001; energy -124500.283771
Cl1 -0.00026 0.00009 0.00007
Cl2 -0.00371 0.00246 -0.00322
Cl3 -0.00021 -0.00018 0.00034
Cl4 0.00859 -0.00667 0.00680
Cl5 -0.00022 -0.00101 -0.00109
Cl6 -0.00031 -0.00013 0.00017
Cl7 -0.00203 -0.00288 -0.00277
Cl8 -0.00072 -0.00068 0.00188
Cl9 0.00336 0.00125 -0.00058
Cl10 0.00002 -0.00018 -0.00075
Cl11 -0.00011 0.00001 0.00058
Cl12 -0.00015 -0.00084 -0.00066
Cl13 -0.00079 -0.00044 0.00021
Cl14 -0.00052 0.00067 0.00009
Cl15 0.00028 0.00038 0.00080
Cl16 -0.00742 -0.00257 0.00455
Cl17 0.00054 -0.00146 -0.00048
Cl18 -0.00064 -0.00167 0.00030
Cl19 0.00214 -0.00631 -0.00526
Cl20 0.00146 -0.00211 0.00199
Cl21 -0.02650 0.05862 -0.00824
Cl22 -0.00010 -0.00047 -0.00089
Cl23 0.00340 -0.00334 -0.00208
Cl24 0.00019 -0.00040 -0.00129
Cl25 0.00005 -0.00045 0.00095
Cl26 0.00017 -0.00032 -0.00109
Cl27 0.00009 -0.00007 0.00026
Cl28 0.00054 0.00115 -0.00049
Cl29 -0.00030 -0.00080 -0.00016
Cl30 -0.00050 -0.00024 0.00112
Cl31 0.00079 -0.00055 -0.00103
Cl32 -0.00035 0.00024 0.00049
Cl33 0.01174 0.00157 0.00074
Cl34 -0.00026 0.00006 0.00001
Cl35 -0.00333 -0.00226 -0.00186
Cl36 0.00006 -0.00065 -0.00077
Mn1 0.00887 -0.00363 0.00773
Mn2 -0.00232 -0.00085 -0.00053
Mn3 0.00416 -0.02616 -0.00080
Mn4 -0.00254 -0.00036 0.00173
Ni1 -0.00001 -0.00069 -0.00083
Ni2 -0.00043 0.00107 -0.00011
Ni3 0.00015 0.00022 -0.00167
Ni4 -0.00064 -0.00060 0.00071
Cu1 0.00067 -0.00032 -0.00054
Cu2 0.00101 0.00191 0.00259
Cu3 0.00441 -0.00627 -0.00146
Cu4 0.00051 -0.00188 0.00004
Zn1 0.00060 0.00224 -0.00033
Zn2 -0.00234 0.00303 0.00341
Zn3 0.00132 0.00038 -0.00071
Zn4 -0.00021 0.00080 -0.00044
Zn5 0.00164 0.00036 0.00058
Zn6 0.00015 0.00091 0.00200

Cl21 moved by -0.00435 -0.00623 0.01293; energy -124500.283650
Cl1 -0.00029 0.00024 0.00059
Cl2 0.00227 0.00229 0.01712
Cl3 -0.00014 -0.00017 0.00056
Cl4 0.00435 -0.00406 0.00150
Cl5 -0.00015 -0.00043 -0.00100
Cl6 -0.00093 0.00034 -0.00004
Cl7 0.00033 -0.00064 -0.00165
Cl8 -0.00172 -0.00196 0.00307
Cl9 -0.00331 0.00053 -0.00210
Cl10 -0.00012 -0.00013 -0.00046
Cl11 -0.00055 -0.00018 0.00047
Cl12 -0.00044 -0.00025 -0.00006
Cl13 -0.00120 0.00002 0.00056
Cl14 0.00158 -0.00026 -0.00261
Cl15 0.00013 0.00031 0.00121
Cl16 -0.00755 -0.01013 0.00234
Cl17 0.00015 -0.00091 0.00002
Cl18 -0.00037 -0.00005 0.00038
Cl19 -0.00062 0.00283 -0.00038
Cl20 0.00120 -0.00156 0.00166
Cl21 0.01791 0.03238 -0.07168
Cl22 -0.00003 -0.00064 0.00210
Cl23 -0.00143 0.00313 0.00145
Cl24 0.00008 -0.00023 -0.00095
Cl25 0.00036 0.00009 0.00137
Cl26 0.00024 -0.00060 -0.00134
Cl27 0.00025 -0.00009 0.00049
Cl28 -0.00025 0.00075 -0.00054
Cl29 -0.00026 -0.00044 0.00049
Cl30 -0.00035 -0.00004 0.00080
Cl31 0.00034 -0.00044 -0.00103
Cl32 -0.00036 0.00048 0.00051
Cl33 -0.00687 0.00025 -0.00503
Cl34 -0.00011 0.00018 0.00007
Cl35 0.00085 0.00136 -0.00025
Cl36 0.00054 -0.00008 -0.00037
Mn1 0.01454 -0.00023 0.01850
Mn2 0.00105 -0.00163 0.00011
Mn3 0.00039 -0.02010 0.00196
Mn4 0.00058 0.00023 0.00181
Ni1 0.00041 -0.00066 -0.00151
Ni2 -0.00026 0.00043 -0.00056
Ni3 0.00000 0.00058 -0.00236
Ni4 -0.00007 -0.00054 -0.00014
Cu1 0.00112 -0.00003 -0.00065
Cu2 -0.00044 -0.00044 0.00099
Cu3 -0.02222 -0.00078 0.03198
Cu4 0.00032 -0.00028 0.00190
Zn1 0.00079 -0.00062 -0.00046
Zn2 -0.00024 0.00254 0.00188
Zn3 0.00070 -0.00118 -0.00099
Zn4 -0.00041 0.00019 -0.00071
Zn5 0.00087 -0.00019 -0.00027
Zn6 -0.00066 0.00080 0.00127

Cl21 moved by 0.00435 0.00623 -0.01293; energy -124500.283633
Cl1 0.00002 0.00070 -0.00002
Cl2 -0.00204 -0.00150 -0.01897
Cl3 -0.00015 -0.00009 0.00013
Cl4 -0.00495 0.00449 -0.00070
Cl5 -0.00046 -0.00040 -0.00136
Cl6 -0.00052 0.00049 0.00053
Cl7 0.00040 -0.00053 0.00082
Cl8 0.00186 0.00213 -0.00088
Cl9 0.00429 -0.00051 0.00053
Cl10 0.00012 -0.00023 -0.00083
Cl11 0.00034 0.00000 0.00082
Cl12 -0.00008 -0.00075 -0.00037
Cl13 -0.00062 0.00007 0.00029
Cl14 -0.00150 -0.00109 0.00173
Cl15 0.00037 0.00049 0.00047
Cl16 0.00553 0.01096 -0.00169
Cl17 0.00040 -0.00089 -0.00043
Cl18 -0.00085 0.00023 0.00120
Cl19 0.00004 -0.00309 -0.00189
Cl20 -0.00108 0.00193 -0.00067
Cl21 -0.01971 -0.03229 0.07398
Cl22 0.00008 -0.00037 -0.00342
Cl23 0.00093 -0.00174 0.00073
Cl24 0.00024 -0.00041 -0.00133
Cl25 -0.00044 0.00031 0.00104
Cl26 0.00022 -0.00089 -0.00106
Cl27 0.00000 -0.00002 -0.00006
Cl28 0.00062 0.00016 -0.00040
Cl29 0.00004 -0.00024 -0.00052
Cl30 -0.00011 0.00023 0.00142
Cl31 0.00076 -0.00040 -0.00093
Cl32 -0.00034 0.00052 0.00059
Cl33 0.00882 -0.00112 0.00412
Cl34 -0.00041 0.00002 -0.00009
Cl35 -0.00073 -0.00003 0.00114
Cl36 0.00010 -0.00053 -0.00039
Mn1 -0.01610 0.00099 -0.01588
Mn2 -0.00028 0.00013 -0.00268
Mn3 0.00207 0.01934 -0.00418
Mn4 -0.00210 0.00062 0.00088
Ni1 -0.00091 -0.00071 0.00000
Ni2 -0.00035 0.00075 0.00028
Ni3 -0.00002 -0.00054 -0.00039
Ni4 -0.00129 -0.00057 0.00132
Cu1 0.00038 -0.00136 -0.00098
Cu2 0.00095 0.00197 0.00079
Cu3 0.02496 0.00072 -0.03248
Cu4 -0.00162 -0.00084 -0.00215
Zn1 0.00113 0.00009 -0.00127
Zn2 -0.00110 0.00258 0.00215
Zn3 0.00100 -0.00085 -0.00155
Zn4 0.00087 0.00068 0.00042
Zn5 0.00221 0.00034 0.00133
Zn6 -0.00102 0.00102 0.00083

Cl22 moved by 0.01500 0.00000 -0.00001; energy -124500.283681
Cl1 0.00031 0.00086 0.00039
Cl2 0.00037 0.00068 -0.00074
Cl3 0.00110 -0.00021 0.00049
Cl4 -0.00027 0.00026 0.00044
Cl5 -0.00094 -0.00023 -0.00158
Cl6 -0.00092 0.00040 0.00039
Cl7 0.00026 -0.00056 -0.00009
Cl8 0.00287 0.00599 0.00440
Cl9 0.00048 0.00000 -0.00063
Cl10 0.01128 0.00057 -0.00076
Cl11 0.00004 0.00002 0.00067
Cl12 0.00049 -0.00049 -0.00024
Cl13 -0.00214 0.00015 0.00053
Cl14 0.00012 -0.00088 -0.00069
Cl15 0.00489 0.01062 -0.00334
Cl16 -0.00117 0.00026 0.00023
Cl17 0.00150 -0.00151 -0.00151
Cl18 -0.00056 -0.00016 0.00054
Cl19 -0.00004 -0.00027 -0.00118
Cl20 0.00101 -0.00399 -0.00160
Cl21 -0.00039 0.00000 0.00008
Cl22 -0.07637 -0.00094 -0.00196
Cl23 0.00009 -0.00038 0.00173
Cl24 0.00186 -0.00557 -0.00479
Cl25 0.00024 -0.00014 0.00095
Cl26 0.00003 -0.00098 -0.00101
Cl27 0.00371 -0.01172 0.00388
Cl28 0.00014 0.00048 -0.00035
Cl29 -0.00693 0.00016 0.00230
Cl30 -0.00001 0.00038 0.00118
Cl31 0.00028 -0.00044 -0.00138
Cl32 0.00040 0.00030 0.00051
Cl33 0.00092 -0.00044 -0.00059
Cl34 0.01697 -0.00148 -0.00127
Cl35 0.00048 0.00126 -0.00002
Cl36 0.00236 0.00494 0.00321
Mn1 -0.00063 0.00026 0.00111
Mn2 0.00001 -0.00068 -0.00154
Mn3 0.00164 -0.00046 -0.00123
Mn4 -0.00077 0.00071 0.00127
Ni1 -0.00247 -0.00215 -0.00150
Ni2 -0.00377 0.00046 -0.00108
Ni3 0.01033 -0.00031 -0.00114
Ni4 0.01713 0.00102 -0.00944
Cu1 0.00088 -0.00185 -0.00088
Cu2 -0.00072 0.00074 0.00023
Cu3 0.00053 0.00005 0.00085
Cu4 -0.00063 -0.00072 0.00002
Zn1 0.00146 0.00126 -0.00082
Zn2 -0.00190 0.00328 0.00295
Zn3 0.00036 -0.00121 -0.00124
Zn4 -0.00199 0.00279 0.00090
Zn5 0.01686 -0.00108 0.01208
Zn6 0.00120 0.00093 0.00126

Cl22 moved by -0.01500 0.00000 0.00001; energy -124500.283680
Cl1 -0.00056 0.00007 0.00017
Cl2 -0.00008 0.00017 -0.00070
Cl3 -0.00139 -0.00005 0.00022
Cl4 -0.00030 0.00014 0.00035
Cl5 0.00029 -0.00058 -0.00079
Cl6 -0.00055 0.00046 0.00013
Cl7 0.00045 -0.00067 -0.00077
Cl8 -0.00264 -0.00587 -0.00235
Cl9 0.00047 0.00001 -0.00091
Cl10 -0.01160 -0.00100 -0.00051
Cl11 -0.00025 -0.00019 0.00064
Cl12 -0.00098 -0.00049 -0.00020
Cl13 0.00033 -0.00007 0.00037
Cl14 -0.00015 -0.00042 -0.00012
Cl15 -0.00437 -0.00993 0.00510
Cl16 -0.00097 0.00039 0.00047
Cl17 -0.00093 -0.00025 0.00113
Cl18 -0.00067 0.00037 0.00106
Cl19 -0.00055 -0.00005 -0.00109
Cl20 -0.00094 0.00437 0.00255
Cl21 0.00010 -0.00009 0.00033
Cl22 0.07660 0.00011 -0.00221
Cl23 -0.00062 0.00178 0.00047
Cl24 -0.00155 0.00499 0.00250
Cl25 -0.00034 0.00055 0.00146
Cl26 0.00040 -0.00053 -0.00140
Cl27 -0.00351 0.01151 -0.00341
Cl28 0.00019 0.00045 -0.00057
Cl29 0.00673 -0.00083 -0.00252
Cl30 -0.00044 -0.00019 0.00103
Cl31 0.00081 -0.00040 -0.00059
Cl32 -0.00109 0.00068 0.00060
Cl33 0.00107 -0.00043 -0.00038
Cl34 -0.01698 0.00164 0.00120
Cl35 -0.00030 0.00009 0.00090
Cl36 -0.00169 -0.00547 -0.00395
Mn1 -0.00057 0.00066 0.00152
Mn2 0.00078 -0.00083 -0.00105
Mn3 0.00090 -0.00057 -0.00125
Mn4 -0.00072 0.00014 0.00143
Ni1 0.00193 0.00080 0.00001
Ni2 0.00316 0.00072 0.00075
Ni3 -0.01035 0.00042 -0.00156
Ni4 -0.01994 -0.00210 0.01208
Cu1 0.00061 0.00043 -0.00075
Cu2 0.00124 0.00081 0.00155
Cu3 0.00034 0.00022 0.00047
Cu4 -0.00068 -0.00041 -0.00028
Zn1 0.00048 -0.00182 -0.00094
Zn2 0.00056 0.00180 0.00109
Zn3 0.00133 -0.00082 -0.00133
Zn4 0.00249 -0.00188 -0.00117
Zn5 -0.01269 0.00120 -0.00965
Zn6 -0.00287 0.00093 0.00085

Cl22 moved by -0.00480 0.01421 0.00001; energy -124500.283692
Cl1 0.00012 0.00069 0.00022
Cl2 0.00026 0.00073 -0.00075
Cl3 -0.00052 -0.00063 0.00034
Cl4 -0.00034 0.00023 0.00036
Cl5 -0.00012 -0.00100 -0.00120
Cl6 -0.00092 0.00102 0.00049
Cl7 0.00022 -0.00036 -0.00015
Cl8 0.00537 0.00328 0.00492
Cl9 0.00047 0.00000 -0.00069
Cl10 -0.00440 -0.00167 -0.00083
Cl11 -0.00009 0.00007 0.00073
Cl12 -0.00043 -0.00062 -0.00040
Cl13 -0.00040 0.00180 0.00137
Cl14 -0.00023 -0.00002 -0.00009
Cl15 0.00806 0.00385 -0.00494
Cl16 -0.00109 0.00040 0.00038
Cl17 -0.00063 -0.00209 0.00044
Cl18 -0.00085 0.00071 0.00112
Cl19 -0.00014 -0.00014 -0.00100
Cl20 -0.00434 0.00575 0.00453
Cl21 -0.00002 -0.00008 0.00009
Cl22 0.02400 -0.07003 0.00572
Cl23 -0.00140 0.00282 -0.00002
Cl24 -0.00502 0.00601 0.00507
Cl25 -0.00054 0.00095 0.00141
Cl26 0.00018 -0.00005 -0.00113
Cl27 -0.00935 0.01160 -0.00695
Cl28 0.00022 0.00050 -0.00050
Cl29 0.00199 -0.00259 0.00167
Cl30 0.00004 0.00046 0.00128
Cl31 0.00067 -0.00022 -0.00037
Cl32 -0.00046 0.00047 0.00053
Cl33 0.00104 -0.00044 -0.00034
Cl34 -0.00521 -0.00118 0.00021
Cl35 0.00060 0.00141 -0.00006
Cl36 0.00355 0.00242 0.00285
Mn1 -0.00051 0.00025 0.00128
Mn2 0.00089 -0.00105 -0.00099
Mn3 0.00110 -0.00095 -0.00072
Mn4 -0.00070 -0.00009 0.00129
Ni1 -0.00131 0.00047 -0.00073
Ni2 0.00094 0.00132 0.00013
Ni3 -0.00338 0.02570 -0.00335
Ni4 -0.00261 0.00783 0.00147
Cu1 0.00021 -0.00149 -0.00136
Cu2 -0.00067 0.00127 -0.00003
Cu3 0.00027 0.00010 0.00059
Cu4 -0.00101 -0.00057 0.00002
Zn1 0.00133 -0.00294 -0.00149
Zn2 0.00089 0.00228 0.00041
Zn3 0.00094 -0.00168 -0.00167
Zn4 0.00319 0.00045 -0.00112
Zn5 -0.00840 0.00518 -0.00707
Zn6 -0.00146 -0.00014 -0.00100

Cl22 moved by 0.00480 -0.01421 -0.00001; energy -124500.283692
Cl1 -0.00038 0.00025 0.00035
Cl2 0.00003 0.00012 -0.00070
Cl3 0.00023 0.00038 0.00037
Cl4 -0.00023 0.00017 0.00043
Cl5 -0.00049 0.00020 -0.00116
Cl6 -0.00055 -0.00015 0.00002
Cl7 0.00049 -0.00087 -0.00071
Cl8 -0.00518 -0.00304 -0.00285
Cl9 0.00049 0.00002 -0.00084
Cl10 0.00440 0.00124 -0.00045
Cl11 -0.00013 -0.00024 0.00059
Cl12 -0.00007 -0.00037 -0.00004
Cl13 -0.00144 -0.00171 -0.00049
Cl14 0.00020 -0.00127 -0.00071
Cl15 -0.00761 -0.00303 0.00668
Cl16 -0.00105 0.00025 0.00033
Cl17 0.00119 0.00029 -0.00084
Cl18 -0.00037 -0.00050 0.00048
Cl19 -0.00045 -0.00019 -0.00127
Cl20 0.00452 -0.00545 -0.00367
Cl21 -0.00026 -0.00001 0.00030
Cl22 -0.02388 0.07204 -0.00733
Cl23 0.00082 -0.00136 0.00218
Cl24 0.00518 -0.00650 -0.00721
Cl25 0.00045 -0.00055 0.00100
Cl26 0.00025 -0.00147 -0.00128
Cl27 0.00980 -0.01196 0.00760
Cl28 0.00012 0.00043 -0.00042
Cl29 -0.00218 0.00190 -0.00189
Cl30 -0.00049 -0.00026 0.00093
Cl31 0.00043 -0.00063 -0.00160
Cl32 -0.00023 0.00053 0.00059
Cl33 0.00096 -0.00043 -0.00063
Cl34 0.00467 0.00140 -0.00022
Cl35 -0.00042 -0.00006 0.00095
Cl36 -0.00286 -0.00305 -0.00361
Mn1 -0.00068 0.00067 0.00135
Mn2 -0.00008 -0.00045 -0.00160
Mn3 0.00142 -0.00008 -0.00175
Mn4 -0.00079 0.00095 0.00141
Ni1 0.00078 -0.00184 -0.00077
Ni2 -0.00155 -0.00014 -0.00040
Ni3 0.00326 -0.02865 0.00053
Ni4 0.00111 -0.00892 -0.00024
Cu1 0.00129 0.00006 -0.00027
Cu2 0.00120 0.00029 0.00182
Cu3 0.00059 0.00017 0.00074
Cu4 -0.00030 -0.00056 -0.00028
Zn1 0.00062 0.00238 -0.00026
Zn2 -0.00222 0.00283 0.00362
Zn3 0.00074 -0.00036 -0.00090
Zn4 -0.00271 0.00041 0.00085
Zn5 0.01156 -0.00490 0.00821
Zn6 -0.00023 0.00202 0.00311

Cl22 moved by -0.00435 -0.00623 0.01293; energy -124500.283558
Cl1 -0.00017 0.00030 -0.00006
Cl2 0.00011 0.00031 -0.00027
Cl3 -0.00046 0.00014 0.00008
Cl4 -0.00020 0.00018 0.00064
Cl5 -0.00051 -0.00025 -0.00185
Cl6 -0.00043 0.00040 0.00039
Cl7 0.00080 -0.00029 -0.00038
Cl8 0.00091 0.00187 0.00025
Cl9 0.00060 0.00008 -0.00064
Cl10 -0.00279 -0.00011 -0.00231
Cl11 -0.00011 -0.00014 0.00067
Cl12 -0.00051 -0.00049 -0.00028
Cl13 -0.00044 0.00004 -0.00073
Cl14 -0.00021 -0.00062 -0.00023
Cl15 -0.00899 -0.01240 0.00612
Cl16 -0.00115 0.00014 0.00071
Cl17 -0.00115 0.00013 -0.00049
Cl18 -0.00088 0.00015 0.00105
Cl19 -0.00052 0.00003 -0.00099
Cl20 -0.00102 0.00375 0.00083
Cl21 -0.00044 -0.00002 0.00289
Cl22 0.02319 0.03704 -0.08195
Cl23 0.00056 -0.00077 0.00191
Cl24 -0.00046 0.00268 -0.00100
Cl25 -0.00014 0.00005 0.00076
Cl26 0.00041 -0.00078 -0.00105
Cl27 0.00616 -0.00813 0.00210
Cl28 0.00017 0.00042 -0.00026
Cl29 -0.00087 0.00342 0.01923
Cl30 -0.00033 -0.00003 0.00140
Cl31 0.00023 0.00008 -0.00075
Cl32 -0.00063 0.00058 0.00049
Cl33 0.00087 -0.00042 -0.00039
Cl34 -0.00487 0.00114 -0.00170
Cl35 -0.00071 -0.00042 0.00131
Cl36 0.00028 0.00002 -0.00181
Mn1 -0.00112 0.00020 0.00067
Mn2 -0.00008 -0.00090 -0.00183
Mn3 0.00140 0.00004 -0.00231
Mn4 -0.00066 0.00020 0.00088
Ni1 0.00057 -0.00059 0.00108
Ni2 0.00087 0.00053 0.00128
Ni3 -0.00295 -0.01860 0.00638
Ni4 -0.02152 -0.00489 0.02867
Cu1 0.00056 -0.00110 -0.00059
Cu2 0.00051 0.00058 0.00123
Cu3 0.00110 0.00015 -0.00002
Cu4 -0.00029 -0.00048 -0.00083
Zn1 0.00078 -0.00066 -0.00050
Zn2 -0.00011 0.00197 0.00200
Zn3 0.00111 -0.00048 -0.00114
Zn4 0.00027 -0.00070 0.00151
Zn5 0.01480 -0.00184 0.01822
Zn6 -0.00154 -0.00150 0.00161

Cl22 moved by 0.00435 0.00623 -0.01293; energy -124500.283582
Cl1 -0.00008 0.00063 0.00063
Cl2 0.00018 0.00053 -0.00119
Cl3 0.00016 -0.00039 0.00064
Cl4 -0.00037 0.00023 0.00015
Cl5 -0.00011 -0.00055 -0.00052
Cl6 -0.00104 0.00047 0.00012
Cl7 -0.00009 -0.00093 -0.00048
Cl8 -0.00064 -0.00163 0.00189
Cl9 0.00035 -0.00007 -0.00090
Cl10 0.00284 -0.00031 0.00101
Cl11 -0.00011 -0.00003 0.00065
Cl12 0.00002 -0.00050 -0.00017
Cl13 -0.00137 0.00006 0.00163
Cl14 0.00018 -0.00068 -0.00057
Cl15 0.00926 0.01288 -0.00426
Cl16 -0.00099 0.00052 -0.00001
Cl17 0.00171 -0.00188 0.00006
Cl18 -0.00034 0.00007 0.00054
Cl19 -0.00007 -0.00036 -0.00129
Cl20 0.00108 -0.00333 0.00017
Cl21 0.00017 -0.00008 -0.00264
Cl22 -0.02175 -0.03766 0.07847
Cl23 -0.00111 0.00221 0.00028
Cl24 0.00080 -0.00334 -0.00136
Cl25 0.00005 0.00036 0.00166
Cl26 0.00002 -0.00073 -0.00136
Cl27 -0.00586 0.00799 -0.00167
Cl28 0.00017 0.00050 -0.00066
Cl29 0.00064 -0.00397 -0.01881
Cl30 -0.00011 0.00023 0.00081
Cl31 0.00086 -0.00092 -0.00123
Cl32 -0.00006 0.00042 0.00063
Cl33 0.00113 -0.00045 -0.00057
Cl34 0.00430 -0.00095 0.00173
Cl35 0.00092 0.00182 -0.00046
Cl36 0.00036 -0.00068 0.00101
Mn1 -0.00006 0.00072 0.00197
Mn2 0.00089 -0.00061 -0.00075
Mn3 0.00113 -0.00109 -0.00015
Mn4 -0.00083 0.00066 0.00183
Ni1 -0.00111 -0.00079 -0.00259
Ni2 -0.00148 0.00065 -0.00155
Ni3 0.00293 0.01826 -0.00928
Ni4 0.01838 0.00392 -0.02594
Cu1 0.00093 -0.00032 -0.00105
Cu2 0.00001 0.00098 0.00057
Cu3 -0.00026 0.00013 0.00136
Cu4 -0.00103 -0.00064 0.00058
Zn1 0.00117 0.00009 -0.00126
Zn2 -0.00124 0.00312 0.00206
Zn3 0.00058 -0.00158 -0.00144
Zn4 0.00022 0.00156 -0.00181
Zn5 -0.01120 0.00213 -0.01701
Zn6 -0.00012 0.00336 0.00053

Cl23 moved by 0.01500 0.00000 -0.00001; energy -124500.283732
Cl1 0.00049 0.00051 0.00024
Cl2 -0.00007 0.00039 -0.00094
Cl3 0.00021 0.00025 0.00051
Cl4 -0.00531 0.00013 0.00068
Cl5 -0.00033 -0.00041 -0.00109
Cl6 0.00428 -0.00876 0.00426
Cl7 0.00025 -0.00073 -0.00017
Cl8 0.00027 -0.00019 0.00088
Cl9 0.00143 0.00374 0.00188
Cl10 0.00045 0.00065 -0.00123
Cl11 0.00934 -0.00008 0.00148
Cl12 -0.00024 -0.00051 -0.00034
Cl13 0.00129 -0.00437 -0.00197
Cl14 0.00021 -0.00061 -0.00047
Cl15 0.00030 0.00017 0.00067
Cl16 0.00002 0.00015 0.00021
Cl17 0.00026 -0.00092 -0.00037
Cl18 0.00330 0.00881 -0.00318
Cl19 -0.00037 -0.00039 -0.00137
Cl20 -0.00065 0.00024 0.00051
Cl21 0.00102 -0.00355 -0.00246
Cl22 0.00038 -0.00156 -0.00013
Cl23 -0.06927 -0.00076 -0.00205
Cl24 -0.00035 -0.00032 -0.00133
Cl25 0.00243 0.00552 0.00438
Cl26 0.00017 -0.00070 -0.00086
Cl27 -0.00013 -0.00006 0.00034
Cl28 0.00113 0.00084 0.00005
Cl29 -0.00012 -0.00030 0.00004
Cl30 0.00102 0.00040 0.00121
Cl31 0.00087 -0.00009 -0.00103
Cl32 0.00016 0.00088 0.00065
Cl33 0.00154 -0.00048 -0.00050
Cl34 -0.00020 0.00014 0.00005
Cl35 0.01135 0.00143 0.00007
Cl36 0.00031 -0.00033 -0.00026
Mn1 0.00104 0.00060 0.00117
Mn2 0.01898 -0.00026 0.01442
Mn3 0.01640 -0.00038 -0.01524
Mn4 -0.00177 -0.00035 0.00057
Ni1 -0.00073 -0.00092 -0.00075
Ni2 -0.00033 0.00042 0.00003
Ni3 0.00060 0.00148 -0.00132
Ni4 -0.00042 -0.00045 0.00069
Cu1 -0.00166 0.00038 -0.00007
Cu2 0.00028 0.00100 0.00087
Cu3 -0.00038 0.00038 0.00142
Cu4 -0.00266 -0.00037 -0.00026
Zn1 0.00677 -0.00026 -0.00105
Zn2 -0.00059 0.00240 0.00224
Zn3 -0.00197 -0.00276 -0.00208
Zn4 0.00054 -0.00104 -0.00020
Zn5 0.00129 0.00018 0.00028
Zn6 -0.00087 0.00086 0.00095

Cl23 moved by -0.01500 0.00000 0.00001; energy -124500.283739
Cl1 -0.00076 0.00044 0.00033
Cl2 0.00036 0.00047 -0.00047
Cl3 -0.00050 -0.00051 0.00019
Cl4 0.00475 0.00030 0.00019
Cl5 -0.00028 -0.00042 -0.00128
Cl6 -0.00570 0.00971 -0.00380
Cl7 0.00046 -0.00048 -0.00068
Cl8 -0.00005 0.00045 0.00123
Cl9 -0.00047 -0.00375 -0.00343
Cl10 -0.00045 -0.00103 -0.00005
Cl11 -0.00975 -0.00010 -0.00021
Cl12 -0.00028 -0.00049 -0.00009
Cl13 -0.00309 0.00450 0.00283
Cl14 -0.00018 -0.00071 -0.00038
Cl15 0.00020 0.00063 0.00100
Cl16 -0.00219 0.00049 0.00053
Cl17 0.00029 -0.00088 -0.00004
Cl18 -0.00458 -0.00852 0.00475
Cl19 -0.00020 0.00008 -0.00091
Cl20 0.00073 0.00019 0.00045
Cl21 -0.00135 0.00346 0.00287
Cl22 -0.00033 0.00054 -0.00129
Cl23 0.06890 0.00219 0.00683
Cl24 0.00067 -0.00032 -0.00097
Cl25 -0.00256 -0.00507 -0.00196
Cl26 0.00027 -0.00081 -0.00155
Cl27 0.00037 -0.00004 0.00008
Cl28 -0.00075 0.00007 -0.00098
Cl29 -0.00010 -0.00037 -0.00009
Cl30 -0.00148 -0.00020 0.00102
Cl31 0.00023 -0.00075 -0.00094
Cl32 -0.00086 0.00012 0.00045
Cl33 0.00045 -0.00039 -0.00050
Cl34 -0.00032 0.00006 -0.00007
Cl35 -0.01091 -0.00006 0.00083
Cl36 0.00032 -0.00028 -0.00050
Mn1 -0.00223 0.00030 0.00148
Mn2 -0.01928 -0.00139 -0.01839
Mn3 -0.01300 -0.00074 0.01157
Mn4 0.00028 0.00122 0.00213
Ni1 0.00022 -0.00044 -0.00074
Ni2 -0.00028 0.00076 -0.00030
Ni3 -0.00063 -0.00143 -0.00141
Ni4 -0.00095 -0.00066 0.00050
Cu1 0.00314 -0.00181 -0.00158
Cu2 0.00023 0.00055 0.00093
Cu3 0.00124 -0.00010 -0.00009
Cu4 0.00135 -0.00076 0.00005
Zn1 -0.00483 -0.00029 -0.00070
Zn2 -0.00076 0.00271 0.00180
Zn3 0.00370 0.00069 -0.00048
Zn4 -0.00007 0.00193 -0.00007
Zn5 0.00181 -0.00002 0.00080
Zn6 -0.00079 0.00097 0.00116

Cl23 moved by -0.00480 0.01421 0.00001; energy -124500.283812
Cl1 -0.00036 0.00055 0.00021
Cl2 0.00031 0.00065 -0.00015
Cl3 0.00017 0.00051 0.00063
Cl4 0.00130 -0.00112 0.00316
Cl5 -0.00019 -0.00036 -0.00116
Cl6 -0.01275 0.00939 -0.00837
Cl7 0.00031 -0.00006 -0.00042
Cl8 -0.00019 0.00086 0.00110
Cl9 0.00285 0.00260 0.00196
Cl10 0.00069 0.00097 -0.00140
Cl11 -0.00196 -0.00128 0.00026
Cl12 -0.00022 -0.00048 -0.00018
Cl13 -0.00755 0.00736 0.00558
Cl14 -0.00002 -0.00054 -0.00028
Cl15 0.00006 0.00106 0.00106
Cl16 -0.00169 -0.00006 0.00049
Cl17 0.00029 -0.00082 -0.00029
Cl18 0.00784 0.00344 -0.00541
Cl19 -0.00038 0.00031 -0.00105
Cl20 0.00011 0.00022 0.00065
Cl21 -0.00319 0.00422 0.00433
Cl22 -0.00109 0.00155 -0.00201
Cl23 0.02040 -0.05654 0.00967
Cl24 0.00033 -0.00046 -0.00160
Cl25 0.00641 0.00551 0.00568
Cl26 0.00029 -0.00048 -0.00075
Cl27 0.00000 0.00063 0.00042
Cl28 0.00027 0.00004 -0.00047
Cl29 -0.00013 -0.00031 -0.00018
Cl30 -0.00095 -0.00059 0.00108
Cl31 0.00072 0.00004 -0.00112
Cl32 -0.00007 0.00121 0.00061
Cl33 0.00072 -0.00038 -0.00059
Cl34 -0.00029 0.00035 0.00005
Cl35 -0.00413 -0.00134 0.00031
Cl36 0.00026 -0.00032 -0.00038
Mn1 -0.00099 -0.00080 -0.00068
Mn2 -0.00936 0.00308 -0.00867
Mn3 0.00089 0.00382 0.00018
Mn4 -0.00156 0.00033 0.00022
Ni1 -0.00021 -0.00163 -0.00111
Ni2 -0.00070 0.00049 0.00015
Ni3 -0.00022 -0.00269 -0.00172
Ni4 -0.00080 -0.00109 0.00128
Cu1 0.00352 -0.00080 -0.00153
Cu2 0.00031 0.00044 0.00096
Cu3 0.00177 0.00002 -0.00075
Cu4 -0.00008 0.00008 -0.00022
Zn1 -0.00079 0.02053 -0.00190
Zn2 -0.00091 0.00243 0.00223
Zn3 -0.00060 0.00035 -0.00154
Zn4 0.00013 -0.00142 -0.00053
Zn5 0.00211 -0.00028 0.00098
Zn6 -0.00068 0.00079 0.00125

Cl23 moved by 0.00480 -0.01421 -0.00001; energy -124500.283802
Cl1 0.00009 0.00040 0.00036
Cl2 -0.00002 0.00021 -0.00126
Cl3 -0.00046 -0.00077 0.00006
Cl4 -0.00188 0.00156 -0.00227
Cl5 -0.00042 -0.00047 -0.00120
Cl6 0.01101 -0.00836 0.00859
Cl7 0.00041 -0.00114 -0.00043
Cl8 0.00040 -0.00059 0.00101
Cl9 -0.00193 -0.00258 -0.00351
Cl10 -0.00070 -0.00135 0.00013
Cl11 0.00179 0.00109 0.00102
Cl12 -0.00030 -0.00052 -0.00025
Cl13 0.00554 -0.00710 -0.00458
Cl14 0.00004 -0.00078 -0.00057
Cl15 0.00044 -0.00026 0.00061
Cl16 -0.00047 0.00071 0.00023
Cl17 0.00026 -0.00098 -0.00013
Cl18 -0.00896 -0.00323 0.00692
Cl19 -0.00019 -0.00063 -0.00124
Cl20 -0.00002 0.00015 0.00029
Cl21 0.00292 -0.00435 -0.00398
Cl22 0.00119 -0.00262 0.00063
Cl23 -0.02096 0.05522 -0.00740
Cl24 -0.00001 -0.00018 -0.00069
Cl25 -0.00640 -0.00506 -0.00320
Cl26 0.00015 -0.00102 -0.00165
Cl27 0.00025 -0.00074 0.00000
Cl28 0.00010 0.00087 -0.00047
Cl29 -0.00010 -0.00037 0.00014
Cl30 0.00049 0.00078 0.00116
Cl31 0.00038 -0.00088 -0.00084
Cl32 -0.00064 -0.00020 0.00049
Cl33 0.00128 -0.00048 -0.00040
Cl34 -0.00023 -0.00015 -0.00008
Cl35 0.00427 0.00271 0.00060
Cl36 0.00037 -0.00029 -0.00038
Mn1 -0.00019 0.00168 0.00332
Mn2 0.01021 -0.00468 0.00613
Mn3 0.00168 -0.00480 -0.00266
Mn4 0.00006 0.00051 0.00247
Ni1 -0.00030 0.00026 -0.00038
Ni2 0.00009 0.00069 -0.00042
Ni3 0.00019 0.00272 -0.00100
Ni4 -0.00057 -0.00002 -0.00009
Cu1 -0.00201 -0.00060 -0.00010
Cu2 0.00021 0.00111 0.00083
Cu3 -0.00092 0.00024 0.00208
Cu4 -0.00124 -0.00120 -0.00004
Zn1 0.00283 -0.01856 0.00014
Zn2 -0.00044 0.00267 0.00180
Zn3 0.00232 -0.00238 -0.00101
Zn4 0.00035 0.00230 0.00027
Zn5 0.00098 0.00043 0.00010
Zn6 -0.00099 0.00104 0.00086

Cl23 moved by -0.00435 -0.00623 0.01293; energy -124500.283653
Cl1 -0.00034 0.00038 0.00024
Cl2 -0.00009 0.00070 -0.00057
Cl3 -0.00027 -0.00033 0.00068
Cl4 0.00146 0.00308 0.01129
Cl5 -0.00025 -0.00051 -0.00090
Cl6 0.00601 -0.00513 0.00249
Cl7 0.00049 -0.00056 -0.00031
Cl8 0.00000 -0.00003 0.00070
Cl9 0.00035 -0.00010 -0.00211
Cl10 -0.00103 -0.00188 0.00047
Cl11 -0.00288 0.00033 -0.00075
Cl12 -0.00045 -0.00046 -0.00001
Cl13 -0.00267 0.00309 0.00060
Cl14 -0.00019 -0.00050 -0.00019
Cl15 0.00011 0.00036 0.00099
Cl16 -0.00197 0.00060 0.00043
Cl17 0.00007 -0.00113 0.00021
Cl18 -0.00930 -0.01081 0.00554
Cl19 -0.00027 -0.00009 -0.00090
Cl20 0.00028 0.00027 -0.00003
Cl21 -0.00073 0.00207 0.00063
Cl22 0.00092 -0.00180 0.00023
Cl23 0.01590 0.03222 -0.07262
Cl24 0.00018 -0.00068 0.00458
Cl25 0.00037 0.00096 -0.00025
Cl26 0.00051 -0.00039 -0.00108
Cl27 0.00039 -0.00020 0.00034
Cl28 0.00034 0.00058 -0.00058
Cl29 0.00006 -0.00045 0.00030
Cl30 -0.00051 0.00021 0.00092
Cl31 0.00037 -0.00051 -0.00013
Cl32 -0.00050 0.00021 0.00006
Cl33 0.00084 -0.00038 -0.00051
Cl34 -0.00020 0.00002 0.00000
Cl35 -0.00340 0.00086 -0.00095
Cl36 0.00051 -0.00025 -0.00024
Mn1 -0.00117 -0.00152 0.00162
Mn2 0.01485 -0.00085 0.01736
Mn3 -0.01957 -0.00144 0.02452
Mn4 -0.00045 0.00027 0.00160
Ni1 0.00005 0.00004 -0.00045
Ni2 0.00026 0.00066 -0.00087
Ni3 -0.00027 -0.00025 -0.00096
Ni4 -0.00061 0.00017 -0.00045
Cu1 0.00100 -0.00106 0.00100
Cu2 0.00023 0.00067 0.00038
Cu3 0.00076 -0.00009 0.00051
Cu4 -0.00006 -0.00082 0.00104
Zn1 -0.00082 -0.01813 0.00392
Zn2 0.00022 0.00261 0.00087
Zn3 0.00229 -0.00074 0.00126
Zn4 0.00004 0.00020 0.00014
Zn5 0.00082 -0.00007 -0.00014
Zn6 -0.00172 0.00057 0.00005

Cl23 moved by 0.00435 0.00623 -0.01293; energy -124500.283623
Cl1 0.00008 0.00056 0.00032
Cl2 0.00039 0.00016 -0.00084
Cl3 -0.00002 0.00007 0.00001
Cl4 -0.00208 -0.00273 -0.01074
Cl5 -0.00037 -0.00032 -0.00146
Cl6 -0.00751 0.00600 -0.00200
Cl7 0.00023 -0.00064 -0.00054
Cl8 0.00022 0.00029 0.00140
Cl9 0.00061 0.00015 0.00060
Cl10 0.00099 0.00144 -0.00173
Cl11 0.00269 -0.00050 0.00201
Cl12 -0.00007 -0.00054 -0.00042
Cl13 0.00088 -0.00300 0.00021
Cl14 0.00021 -0.00081 -0.00066
Cl15 0.00039 0.00043 0.00069
Cl16 -0.00020 0.00005 0.00030
Cl17 0.00048 -0.00068 -0.00062
Cl18 0.00828 0.01130 -0.00407
Cl19 -0.00030 -0.00021 -0.00138
Cl20 -0.00020 0.00015 0.00098
Cl21 0.00038 -0.00211 -0.00018
Cl22 -0.00085 0.00076 -0.00164
Cl23 -0.01766 -0.03104 0.07613
Cl24 0.00015 0.00002 -0.00663
Cl25 -0.00052 -0.00061 0.00262
Cl26 -0.00007 -0.00111 -0.00133
Cl27 -0.00014 0.00009 0.00008
Cl28 0.00003 0.00034 -0.00036
Cl29 -0.00028 -0.00023 -0.00034
Cl30 0.00006 -0.00002 0.00131
Cl31 0.00073 -0.00032 -0.00182
Cl32 -0.00020 0.00079 0.00104
Cl33 0.00115 -0.00049 -0.00048
Cl34 -0.00033 0.00017 -0.00003
Cl35 0.00353 0.00049 0.00188
Cl36 0.00013 -0.00036 -0.00052
Mn1 -0.00002 0.00242 0.00100
Mn2 -0.01442 -0.00083 -0.01998
Mn3 0.02366 0.00011 -0.02834
Mn4 -0.00105 0.00057 0.00108
Ni1 -0.00057 -0.00138 -0.00103
Ni2 -0.00085 0.00052 0.00060
Ni3 0.00024 0.00031 -0.00177
Ni4 -0.00077 -0.00126 0.00163
Cu1 0.00048 -0.00034 -0.00263
Cu2 0.00029 0.00087 0.00140
Cu3 0.00010 0.00036 0.00081
Cu4 -0.00125 -0.00031 -0.00130
Zn1 0.00270 0.01807 -0.00543
Zn2 -0.00155 0.00249 0.00314
Zn3 -0.00058 -0.00129 -0.00383
Zn4 0.00044 0.00069 -0.00041
Zn5 0.00227 0.00022 0.00121
Zn6 0.00003 0.00126 0.00204

Cl24 moved by 0.01500 0.00000 -0.00001; energy -124500.283772
Cl1 -0.00010 0.00053 0.00033
Cl2 0.00073 0.00036 -0.00069
Cl3 0.00027 0.00030 0.00055
Cl4 0.00005 0.00062 0.00043
Cl5 0.00101 -0.00022 -0.00118
Cl6 -0.00075 0.00045 0.00030
Cl7 -0.00011 -0.00050 -0.00063
Cl8 -0.00015 0.00005 0.00111
Cl9 0.00041 0.00001 -0.00039
Cl10 0.00178 0.00478 0.00181
Cl11 -0.00011 -0.00010 0.00080
Cl12 0.01379 0.00039 -0.00022
Cl13 -0.00071 -0.00055 0.00081
Cl14 0.00225 -0.00659 -0.00458
Cl15 -0.00127 0.00033 0.00089
Cl16 -0.00119 -0.00001 0.00012
Cl17 0.00467 0.01140 -0.00454
Cl18 -0.00063 0.00004 0.00062
Cl19 -0.00086 -0.00022 -0.00073
Cl20 0.00009 0.00001 0.00029
Cl21 0.00001 -0.00002 0.00017
Cl22 0.00171 -0.00535 -0.00322
Cl23 -0.00078 0.00070 0.00097
Cl24 -0.06450 -0.00125 -0.00734
Cl25 0.00036 0.00088 0.00067
Cl26 0.00238 0.00608 0.00331
Cl27 0.00043 -0.00032 -0.00004
Cl28 -0.00002 0.00031 -0.00017
Cl29 0.00508 -0.01320 0.00475
Cl30 -0.00025 0.00015 0.00118
Cl31 -0.00639 -0.00059 -0.00087
Cl32 -0.00009 0.00080 0.00067
Cl33 0.00072 -0.00044 -0.00075
Cl34 0.00043 0.00012 0.00004
Cl35 0.00012 0.00065 0.00031
Cl36 0.01306 -0.00096 -0.00002
Mn1 -0.00196 0.00006 0.00029
Mn2 0.00037 -0.00083 -0.00148
Mn3 0.00132 -0.00066 -0.00099
Mn4 0.00138 0.00063 0.00113
Ni1 0.00013 -0.00180 -0.00078
Ni2 -0.00251 -0.00100 -0.00101
Ni3 0.00058 0.00140 -0.00134
Ni4 0.01041 -0.00069 0.00062
Cu1 0.00056 -0.00064 -0.00099
Cu2 -0.00237 0.00075 0.00089
Cu3 -0.00056 0.00018 0.00164
Cu4 -0.00062 -0.00033 -0.00019
Zn1 0.00123 -0.00015 -0.00075
Zn2 0.00802 0.00317 -0.00280
Zn3 0.00074 -0.00122 -0.00111
Zn4 -0.00038 0.00006 -0.00009
Zn5 -0.00119 0.00167 0.00173
Zn6 0.01341 0.00075 0.01051

Cl24 moved by -0.01500 0.00000 0.00001; energy -124500.283768
Cl1 -0.00016 0.00040 0.00024
Cl2 -0.00044 0.00048 -0.00076
Cl3 -0.00056 -0.00055 0.00016
Cl4 -0.00062 -0.00021 0.00037
Cl5 -0.00162 -0.00059 -0.00118
Cl6 -0.00071 0.00041 0.00022
Cl7 0.00079 -0.00073 -0.00023
Cl8 0.00038 0.00017 0.00099
Cl9 0.00054 0.00000 -0.00114
Cl10 -0.00175 -0.00525 -0.00312
Cl11 -0.00011 -0.00006 0.00052
Cl12 -0.01468 -0.00141 -0.00024
Cl13 -0.00112 0.00064 0.00007
Cl14 -0.00228 0.00537 0.00381
Cl15 0.00178 0.00048 0.00081
Cl16 -0.00095 0.00067 0.00059
Cl17 -0.00409 -0.01333 0.00419
Cl18 -0.00060 0.00017 0.00098
Cl19 0.00032 -0.00010 -0.00155
Cl20 -0.00001 0.00041 0.00067
Cl21 -0.00030 -0.00007 0.00022
Cl22 -0.00170 0.00428 0.00173
Cl23 0.00025 0.00068 0.00129
Cl24 0.06464 0.00075 0.00264
Cl25 -0.00045 -0.00046 0.00173
Cl26 -0.00195 -0.00751 -0.00568
Cl27 -0.00020 0.00025 0.00047
Cl28 0.00036 0.00062 -0.00074
Cl29 -0.00532 0.01238 -0.00474
Cl30 -0.00020 0.00005 0.00103
Cl31 0.00748 -0.00028 -0.00124
Cl32 -0.00060 0.00019 0.00044
Cl33 0.00128 -0.00043 -0.00022
Cl34 -0.00095 0.00006 -0.00007
Cl35 0.00005 0.00069 0.00059
Cl36 -0.01208 0.00034 -0.00077
Mn1 0.00077 0.00085 0.00233
Mn2 0.00042 -0.00068 -0.00112
Mn3 0.00122 -0.00038 -0.00150
Mn4 -0.00288 0.00025 0.00156
Ni1 -0.00066 0.00043 -0.00072
Ni2 0.00188 0.00221 0.00075
Ni3 -0.00059 -0.00137 -0.00140
Ni4 -0.01178 -0.00036 0.00060
Cu1 0.00093 -0.00078 -0.00064
Cu2 0.00289 0.00079 0.00082
Cu3 0.00142 0.00009 -0.00032
Cu4 -0.00069 -0.00080 -0.00007
Zn1 0.00072 -0.00039 -0.00100
Zn2 -0.01026 0.00195 0.00795
Zn3 0.00095 -0.00082 -0.00145
Zn4 0.00085 0.00081 -0.00018
Zn5 0.00432 -0.00149 -0.00065
Zn6 -0.01395 0.00117 -0.00706

Cl24 moved by -0.00480 0.01421 0.00001; energy -124500.283697
Cl1 -0.00007 0.00081 0.00046
Cl2 -0.00013 0.00039 -0.00091
Cl3 0.00012 0.00023 0.00039
Cl4 -0.00012 0.00069 0.00046
Cl5 -0.00078 -0.00091 -0.00114
Cl6 -0.00072 0.00052 0.00026
Cl7 0.00062 -0.00126 -0.00046
Cl8 0.00012 0.00054 0.00139
Cl9 0.00056 0.00023 -0.00027
Cl10 0.00458 0.00321 0.00267
Cl11 -0.00011 -0.00003 0.00072
Cl12 -0.00531 -0.00215 -0.00031
Cl13 -0.00164 0.00125 -0.00018
Cl14 -0.00500 0.00632 0.00580
Cl15 0.00063 0.00221 0.00173
Cl16 -0.00113 0.00095 0.00050
Cl17 0.00743 0.00256 -0.00532
Cl18 -0.00063 0.00019 0.00077
Cl19 -0.00007 -0.00076 -0.00145
Cl20 -0.00024 0.00077 0.00072
Cl21 -0.00019 0.00003 0.00035
Cl22 -0.00547 0.00553 0.00383
Cl23 -0.00010 0.00055 0.00072
Cl24 0.01980 -0.07069 0.00743
Cl25 0.00046 0.00111 0.00064
Cl26 0.00407 0.00354 0.00278
Cl27 -0.00036 0.00064 0.00034
Cl28 0.00014 0.00106 -0.00039
Cl29 -0.01068 0.01069 -0.00809
Cl30 -0.00023 0.00015 0.00117
Cl31 0.00273 -0.00257 0.00171
Cl32 -0.00005 0.00094 0.00078
Cl33 0.00123 -0.00024 0.00007
Cl34 -0.00046 0.00006 -0.00004
Cl35 0.00010 0.00070 0.00054
Cl36 -0.00298 -0.00149 -0.00055
Mn1 -0.00155 0.00059 0.00012
Mn2 0.00055 -0.00096 -0.00130
Mn3 0.00102 -0.00065 -0.00121
Mn4 -0.00121 -0.00062 -0.00076
Ni1 -0.00082 -0.00185 -0.00135
Ni2 -0.00153 0.00165 -0.00034
Ni3 0.00024 -0.00222 -0.00199
Ni4 -0.00458 0.02811 -0.00180
Cu1 0.00115 -0.00095 -0.00070
Cu2 0.00108 0.00137 0.00081
Cu3 0.00205 0.00030 -0.00102
Cu4 -0.00060 -0.00096 -0.00018
Zn1 0.00101 -0.00083 -0.00042
Zn2 0.00124 0.00705 0.00009
Zn3 0.00047 -0.00112 -0.00114
Zn4 0.00043 -0.00031 -0.00051
Zn5 0.00463 0.00007 -0.00038
Zn6 -0.00974 0.00555 -0.00500

Cl24 moved by 0.00480 -0.01421 -0.00001; energy -124500.283692
Cl1 -0.00019 0.00014 0.00011
Cl2 0.00042 0.00046 -0.00052
Cl3 -0.00041 -0.00048 0.00031
Cl4 -0.00045 -0.00028 0.00033
Cl5 0.00017 0.00009 -0.00123
Cl6 -0.00073 0.00033 0.00024
Cl7 0.00009 0.00005 -0.00038
Cl8 0.00010 -0.00028 0.00072
Cl9 0.00039 -0.00022 -0.00126
Cl10 -0.00462 -0.00360 -0.00398
Cl11 -0.00010 -0.00014 0.00057
Cl12 0.00479 0.00113 -0.00011
Cl13 -0.00022 -0.00112 0.00100
Cl14 0.00487 -0.00750 -0.00648
Cl15 -0.00013 -0.00141 -0.00004
Cl16 -0.00102 -0.00030 0.00022
Cl17 -0.00693 -0.00431 0.00496
Cl18 -0.00059 0.00002 0.00082
Cl19 -0.00049 0.00044 -0.00083
Cl20 0.00033 -0.00034 0.00023
Cl21 -0.00013 -0.00011 0.00007
Cl22 0.00563 -0.00667 -0.00539
Cl23 -0.00043 0.00083 0.00151
Cl24 -0.01963 0.07340 -0.00982
Cl25 -0.00053 -0.00070 0.00176
Cl26 -0.00358 -0.00506 -0.00515
Cl27 0.00060 -0.00073 0.00008
Cl28 0.00021 -0.00015 -0.00054
Cl29 0.01067 -0.01159 0.00828
Cl30 -0.00023 0.00004 0.00106
Cl31 -0.00162 0.00170 -0.00384
Cl32 -0.00065 0.00007 0.00033
Cl33 0.00077 -0.00063 -0.00105
Cl34 -0.00007 0.00014 0.00001
Cl35 0.00005 0.00065 0.00037
Cl36 0.00359 0.00090 -0.00021
Mn1 0.00036 0.00034 0.00251
Mn2 0.00025 -0.00054 -0.00129
Mn3 0.00151 -0.00039 -0.00127
Mn4 -0.00030 0.00152 0.00345
Ni1 0.00031 0.00047 -0.00014
Ni2 0.00090 -0.00047 0.00007
Ni3 -0.00026 0.00225 -0.00075
Ni4 0.00322 -0.03249 0.00298
Cu1 0.00036 -0.00046 -0.00093
Cu2 -0.00056 0.00017 0.00098
Cu3 -0.00117 -0.00001 0.00233
Cu4 -0.00071 -0.00017 -0.00008
Zn1 0.00092 0.00028 -0.00132
Zn2 -0.00262 -0.00197 0.00394
Zn3 0.00123 -0.00093 -0.00142
Zn4 0.00004 0.00118 0.00023
Zn5 -0.00152 0.00007 0.00146
Zn6 0.00808 -0.00360 0.00712

Cl24 moved by -0.00435 -0.00623 0.01293; energy -124500.283590
Cl1 -0.00013 0.00041 0.00026
Cl2 -0.00004 0.00039 -0.00075
Cl3 -0.00032 -0.00039 -0.00002
Cl4 -0.00043 0.00003 0.00095
Cl5 -0.00054 -0.00018 -0.00139
Cl6 -0.00060 0.00036 0.00042
Cl7 0.00054 -0.00052 -0.00083
Cl8 0.00034 0.00008 0.00112
Cl9 0.00087 0.00042 -0.00070
Cl10 0.00046 0.00108 -0.00152
Cl11 0.00005 -0.00005 0.00077
Cl12 -0.00473 -0.00031 -0.00177
Cl13 -0.00029 -0.00057 0.00097
Cl14 -0.00113 0.00292 0.00037
Cl15 0.00076 0.00049 -0.00052
Cl16 -0.00109 0.00035 0.00065
Cl17 -0.00869 -0.01614 0.00474
Cl18 -0.00086 -0.00010 0.00129
Cl19 -0.00014 0.00003 -0.00181
Cl20 -0.00009 0.00024 0.00064
Cl21 -0.00029 0.00001 0.00034
Cl22 -0.00145 0.00341 -0.00035
Cl23 -0.00027 0.00028 0.00656
Cl24 0.01551 0.03833 -0.07821
Cl25 -0.00088 -0.00114 0.00213
Cl26 0.00002 -0.00109 -0.00321
Cl27 0.00005 -0.00016 -0.00016
Cl28 0.00033 0.00051 -0.00032
Cl29 0.00669 -0.00805 0.00227
Cl30 -0.00005 0.00005 0.00134
Cl31 0.00304 0.00326 0.01858
Cl32 -0.00051 0.00026 0.00099
Cl33 0.00064 -0.00013 -0.00035
Cl34 -0.00061 0.00014 -0.00013
Cl35 -0.00011 0.00070 0.00067
Cl36 -0.00320 0.00039 -0.00163
Mn1 -0.00030 0.00049 0.00177
Mn2 -0.00039 -0.00113 -0.00215
Mn3 0.00206 -0.00038 -0.00228
Mn4 -0.00142 -0.00207 0.00197
Ni1 -0.00039 -0.00100 -0.00049
Ni2 0.00084 0.00060 0.00187
Ni3 -0.00037 -0.00061 -0.00098
Ni4 -0.00377 -0.02141 0.00922
Cu1 0.00017 -0.00089 -0.00126
Cu2 0.00104 0.00062 0.00190
Cu3 0.00085 0.00015 0.00060
Cu4 -0.00067 -0.00069 -0.00064
Zn1 0.00104 0.00050 -0.00187
Zn2 -0.01706 0.00082 0.02217
Zn3 0.00130 -0.00076 -0.00212
Zn4 0.00066 0.00114 0.00005
Zn5 0.00172 -0.00074 0.00232
Zn6 0.01182 0.00006 0.01853

Cl24 moved by 0.00435 0.00623 -0.01293; energy -124500.283627
Cl1 -0.00013 0.00053 0.00031
Cl2 0.00034 0.00045 -0.00069
Cl3 0.00002 0.00014 0.00074
Cl4 -0.00014 0.00037 -0.00017
Cl5 -0.00008 -0.00062 -0.00098
Cl6 -0.00086 0.00051 0.00009
Cl7 0.00017 -0.00070 -0.00003
Cl8 -0.00012 0.00014 0.00097
Cl9 0.00008 -0.00040 -0.00084
Cl10 -0.00041 -0.00146 0.00027
Cl11 -0.00027 -0.00012 0.00054
Cl12 0.00425 -0.00067 0.00131
Cl13 -0.00154 0.00068 -0.00010
Cl14 0.00112 -0.00424 -0.00120
Cl15 -0.00025 0.00033 0.00223
Cl16 -0.00105 0.00030 0.00006
Cl17 0.00902 0.01396 -0.00502
Cl18 -0.00037 0.00032 0.00031
Cl19 -0.00041 -0.00036 -0.00049
Cl20 0.00016 0.00019 0.00032
Cl21 0.00000 -0.00011 0.00004
Cl22 0.00144 -0.00443 -0.00107
Cl23 -0.00026 0.00111 -0.00458
Cl24 -0.01409 -0.03850 0.07435
Cl25 0.00082 0.00160 0.00025
Cl26 0.00039 -0.00048 0.00078
Cl27 0.00018 0.00009 0.00060
Cl28 0.00001 0.00041 -0.00060
Cl29 -0.00684 0.00735 -0.00233
Cl30 -0.00040 0.00015 0.00086
Cl31 -0.00186 -0.00401 -0.02006
Cl32 -0.00017 0.00074 0.00012
Cl33 0.00135 -0.00074 -0.00062
Cl34 0.00008 0.00006 0.00011
Cl35 0.00028 0.00064 0.00022
Cl36 0.00381 -0.00100 0.00088
Mn1 -0.00089 0.00044 0.00087
Mn2 0.00121 -0.00038 -0.00043
Mn3 0.00045 -0.00064 -0.00019
Mn4 -0.00006 0.00292 0.00075
Ni1 -0.00014 -0.00037 -0.00101
Ni2 -0.00146 0.00056 -0.00214
Ni3 0.00036 0.00063 -0.00176
Ni4 0.00240 0.01984 -0.00821
Cu1 0.00134 -0.00053 -0.00037
Cu2 -0.00052 0.00093 -0.00011
Cu3 0.00001 0.00013 0.00073
Cu4 -0.00064 -0.00043 0.00038
Zn1 0.00090 -0.00108 0.00014
Zn2 0.01423 0.00447 -0.01690
Zn3 0.00037 -0.00127 -0.00044
Zn4 -0.00018 -0.00029 -0.00033
Zn5 0.00141 0.00088 -0.00126
Zn6 -0.01309 0.00195 -0.01633

Cl25 moved by 0.01500 0.00000 -0.00001; energy -124500.283778
Cl1 0.01445 0.00151 0.00034
Cl2 0.00016 0.00041 -0.00055
Cl3 0.00202 0.00458 0.00325
Cl4 -0.00035 0.00021 0.00083
Cl5 -0.00064 -0.00055 -0.00112
Cl6 -0.00110 0.00058 0.00007
Cl7 0.00033 -0.00058 -0.00037
Cl8 0.00141 0.00036 0.00106
Cl9 0.00084 0.00048 -0.00074
Cl10 0.00044 0.00026 -0.00047
Cl11 0.00053 -0.00015 0.00068
Cl12 -0.00021 -0.00043 -0.00015
Cl13 0.01114 -0.00071 0.00072
Cl14 0.00006 -0.00066 -0.00058
Cl15 0.00106 0.00045 0.00085
Cl16 -0.00139 0.00030 0.00007
Cl17 0.00057 -0.00058 -0.00009
Cl18 -0.00774 -0.00001 0.00112
Cl19 -0.00030 -0.00010 -0.00105
Cl20 0.00543 -0.01147 0.00540
Cl21 -0.00037 -0.00020 0.00053
Cl22 0.00032 -0.00092 -0.00092
Cl23 0.00223 0.00824 0.00610
Cl24 0.00056 0.00033 -0.00166
Cl25 -0.06329 -0.00032 -0.00143
Cl26 -0.00027 -0.00074 -0.00141
Cl27 0.00272 -0.00508 -0.00308
Cl28 0.00036 0.00049 -0.00053
Cl29 0.00002 -0.00066 -0.00026
Cl30 -0.00085 -0.00001 0.00150
Cl31 0.00054 -0.00048 -0.00119
Cl32 0.00424 0.01208 -0.00415
Cl33 0.00088 -0.00079 -0.00076
Cl34 -0.00105 -0.00001 0.00007
Cl35 0.00258 -0.00581 -0.00410
Cl36 0.00062 -0.00101 0.00013
Mn1 -0.00062 0.00038 0.00112
Mn2 -0.00109 -0.00118 -0.00239
Mn3 0.00354 -0.00034 -0.00150
Mn4 -0.00071 0.00026 0.00164
Ni1 -0.00279 -0.00237 -0.00163
Ni2 0.00012 -0.00063 -0.00014
Ni3 -0.00274 0.00144 -0.00046
Ni4 -0.00131 -0.00085 0.00063
Cu1 -0.00200 -0.00084 -0.00066
Cu2 0.00004 0.00083 0.00068
Cu3 0.00048 0.00038 0.00060
Cu4 -0.00172 -0.00053 0.00092
Zn1 0.01408 -0.00136 0.00704
Zn2 -0.00080 0.00233 0.00219
Zn3 0.01126 0.00028 -0.00781
Zn4 0.00657 0.00025 -0.00013
Zn5 0.00226 0.00188 0.00063
Zn6 -0.00054 0.00106 0.00118

Cl25 moved by -0.01500 0.00000 0.00001; energy -124500.283779
Cl1 -0.01431 -0.00053 0.00024
Cl2 0.00014 0.00045 -0.00087
Cl3 -0.00234 -0.00480 -0.00255
Cl4 -0.00022 0.00019 -0.00004
Cl5 0.00003 -0.00029 -0.00125
Cl6 -0.00030 0.00026 0.00044
Cl7 0.00039 -0.00062 -0.00047
Cl8 -0.00119 -0.00008 0.00105
Cl9 0.00011 -0.00046 -0.00079
Cl10 -0.00044 -0.00063 -0.00082
Cl11 -0.00074 -0.00003 0.00060
Cl12 -0.00031 -0.00058 -0.00028
Cl13 -0.01329 0.00082 0.00014
Cl14 -0.00004 -0.00066 -0.00027
Cl15 -0.00056 0.00035 0.00082
Cl16 -0.00076 0.00034 0.00065
Cl17 -0.00002 -0.00123 -0.00032
Cl18 0.00651 0.00024 0.00061
Cl19 -0.00027 -0.00021 -0.00123
Cl20 -0.00533 0.01206 -0.00450
Cl21 0.00003 0.00014 -0.00010
Cl22 -0.00027 -0.00008 -0.00051
Cl23 -0.00277 -0.00695 -0.00393
Cl24 -0.00025 -0.00099 -0.00060
Cl25 0.06333 0.00058 0.00625
Cl26 0.00070 -0.00076 -0.00104
Cl27 -0.00245 0.00503 0.00352
Cl28 0.00001 0.00042 -0.00042
Cl29 -0.00024 -0.00002 0.00021
Cl30 0.00034 0.00021 0.00074
Cl31 0.00056 -0.00035 -0.00077
Cl32 -0.00497 -0.01094 0.00521
Cl33 0.00111 -0.00008 -0.00024
Cl34 0.00053 0.00021 -0.00010
Cl35 -0.00242 0.00708 0.00498
Cl36 0.00002 0.00038 -0.00088
Mn1 -0.00056 0.00053 0.00152
Mn2 0.00188 -0.00032 -0.00020
Mn3 -0.00100 -0.00072 -0.00097
Mn4 -0.00080 0.00060 0.00106
Ni1 0.00230 0.00098 0.00014
Ni2 -0.00073 0.00182 -0.00012
Ni3 0.00270 -0.00143 -0.00228
Ni4 -0.00006 -0.00025 0.00056
Cu1 0.00349 -0.00057 -0.00090
Cu2 0.00048 0.00071 0.00110
Cu3 0.00039 -0.00011 0.00073
Cu4 0.00041 -0.00059 -0.00117
Zn1 -0.01328 0.00077 -0.01012
Zn2 -0.00055 0.00278 0.00184
Zn3 -0.00862 -0.00233 0.00411
Zn4 -0.00610 0.00059 -0.00017
Zn5 0.00084 -0.00172 0.00045
Zn6 -0.00113 0.00076 0.00092

Cl25 moved by -0.00480 0.01421 0.00001; energy -124500.283732
Cl1 -0.00523 -0.00136 0.00016
Cl2 0.00013 0.00046 -0.00066
Cl3 0.00512 0.00425 0.00441
Cl4 -0.00021 0.00045 0.00091
Cl5 -0.00027 0.00012 -0.00093
Cl6 -0.00048 -0.00035 0.00018
Cl7 0.00039 -0.00053 -0.00047
Cl8 -0.00035 -0.00044 0.00109
Cl9 0.00067 0.00056 -0.00075
Cl10 0.00019 0.00026 -0.00060
Cl11 -0.00042 -0.00016 0.00049
Cl12 -0.00028 -0.00022 -0.00012
Cl13 -0.00417 -0.00114 0.00026
Cl14 0.00002 -0.00065 -0.00034
Cl15 -0.00003 0.00045 0.00089
Cl16 -0.00081 0.00054 0.00097
Cl17 0.00052 -0.00038 0.00003
Cl18 0.00164 -0.00222 0.00356
Cl19 -0.00032 -0.00011 -0.00113
Cl20 -0.01248 0.01132 -0.00912
Cl21 -0.00020 0.00064 0.00026
Cl22 -0.00040 0.00027 -0.00062
Cl23 0.00393 0.00525 0.00539
Cl24 0.00066 0.00058 -0.00172
Cl25 0.01982 -0.06746 0.01016
Cl26 0.00038 -0.00090 -0.00160
Cl27 -0.00712 0.00751 0.00655
Cl28 0.00012 0.00053 -0.00028
Cl29 -0.00038 0.00040 0.00026
Cl30 0.00002 -0.00060 0.00079
Cl31 0.00053 -0.00031 -0.00103
Cl32 0.00883 0.00468 -0.00612
Cl33 0.00093 0.00023 -0.00035
Cl34 -0.00006 0.00016 0.00019
Cl35 -0.00524 0.00799 0.00704
Cl36 -0.00054 0.00092 -0.00129
Mn1 -0.00042 0.00027 0.00139
Mn2 -0.00059 -0.00063 -0.00261
Mn3 0.00076 -0.00165 -0.00351
Mn4 -0.00100 0.00028 0.00143
Ni1 -0.00147 0.00038 -0.00115
Ni2 -0.00042 -0.00071 -0.00039
Ni3 0.00286 0.00001 -0.00228
Ni4 -0.00048 -0.00134 0.00025
Cu1 0.00161 0.00009 -0.00094
Cu2 0.00075 0.00059 0.00116
Cu3 0.00047 -0.00028 0.00064
Cu4 0.00107 -0.00035 -0.00197
Zn1 -0.00897 0.00519 -0.00784
Zn2 -0.00098 0.00243 0.00225
Zn3 0.00333 0.00398 -0.00377
Zn4 -0.00200 0.02361 -0.00090
Zn5 0.00144 -0.00289 0.00015
Zn6 -0.00091 0.00027 0.00166

Cl25 moved by 0.00480 -0.01421 -0.00001; energy -124500.283739
Cl1 0.00496 0.00231 0.00039
Cl2 0.00017 0.00039 -0.00075
Cl3 -0.00534 -0.00448 -0.00366
Cl4 -0.00036 -0.00004 -0.00012
Cl5 -0.00033 -0.00096 -0.00144
Cl6 -0.00096 0.00119 0.00031
Cl7 0.00033 -0.00068 -0.00038
Cl8 0.00057 0.00070 0.00102
Cl9 0.00029 -0.00055 -0.00077
Cl10 -0.00019 -0.00062 -0.00069
Cl11 0.00021 -0.00002 0.00081
Cl12 -0.00023 -0.00078 -0.00031
Cl13 0.00237 0.00121 0.00058
Cl14 0.00000 -0.00067 -0.00051
Cl15 0.00053 0.00035 0.00078
Cl16 -0.00135 0.00011 -0.00025
Cl17 0.00002 -0.00142 -0.00044
Cl18 -0.00288 0.00246 -0.00178
Cl19 -0.00025 -0.00020 -0.00115
Cl20 0.01224 -0.01065 0.00978
Cl21 -0.00014 -0.00070 0.00017
Cl22 0.00044 -0.00127 -0.00081
Cl23 -0.00452 -0.00385 -0.00322
Cl24 -0.00035 -0.00124 -0.00055
Cl25 -0.01977 0.06515 -0.00763
Cl26 0.00005 -0.00060 -0.00082
Cl27 0.00718 -0.00744 -0.00596
Cl28 0.00025 0.00038 -0.00066
Cl29 0.00015 -0.00107 -0.00030
Cl30 -0.00048 0.00080 0.00143
Cl31 0.00057 -0.00053 -0.00093
Cl32 -0.00941 -0.00369 0.00713
Cl33 0.00106 -0.00110 -0.00065
Cl34 -0.00046 -0.00002 -0.00023
Cl35 0.00552 -0.00678 -0.00628
Cl36 0.00121 -0.00157 0.00057
Mn1 -0.00077 0.00064 0.00124
Mn2 0.00137 -0.00088 0.00002
Mn3 0.00180 0.00057 0.00103
Mn4 -0.00049 0.00059 0.00126
Ni1 0.00098 -0.00175 -0.00034
Ni2 -0.00019 0.00189 0.00013
Ni3 -0.00287 0.00004 -0.00045
Ni4 -0.00089 0.00023 0.00095
Cu1 -0.00012 -0.00150 -0.00070
Cu2 -0.00025 0.00095 0.00063
Cu3 0.00040 0.00055 0.00069
Cu4 -0.00239 -0.00079 0.00173
Zn1 0.01084 -0.00584 0.00604
Zn2 -0.00037 0.00268 0.00178
Zn3 -0.00157 -0.00599 0.00121
Zn4 0.00255 -0.02012 0.00070
Zn5 0.00165 0.00304 0.00095
Zn6 -0.00075 0.00156 0.00044

Cl25 moved by -0.00435 -0.00623 0.01293; energy -124500.283636
Cl1 -0.00465 0.00068 -0.00131
Cl2 0.00032 0.00047 -0.00057
Cl3 0.00037 0.00080 -0.00082
Cl4 0.00012 0.00062 0.00046
Cl5 0.00002 -0.00041 -0.00105
Cl6 -0.00052 0.00057 -0.00013
Cl7 0.00047 -0.00066 -0.00023
Cl8 -0.00023 0.00037 0.00077
Cl9 0.00031 -0.00020 -0.00015
Cl10 -0.00016 -0.00046 -0.00105
Cl11 -0.00030 -0.00011 0.00062
Cl12 -0.00023 -0.00055 -0.00024
Cl13 -0.00430 0.00078 -0.00080
Cl14 -0.00020 -0.00063 -0.00016
Cl15 -0.00003 0.00036 0.00061
Cl16 -0.00143 0.00063 0.00050
Cl17 0.00014 -0.00114 0.00020
Cl18 0.00191 0.00364 0.02037
Cl19 -0.00009 -0.00020 -0.00087
Cl20 0.00726 -0.00661 0.00297
Cl21 0.00000 0.00000 0.00037
Cl22 -0.00014 -0.00055 -0.00114
Cl23 -0.00044 0.00043 -0.00105
Cl24 -0.00071 -0.00170 -0.00017
Cl25 0.01458 0.03627 -0.07381
Cl26 0.00020 -0.00111 0.00424
Cl27 -0.00191 0.00389 0.00088
Cl28 0.00003 0.00052 -0.00029
Cl29 -0.00034 -0.00025 0.00018
Cl30 -0.00016 0.00038 0.00049
Cl31 0.00029 -0.00063 -0.00044
Cl32 -0.01017 -0.01339 0.00594
Cl33 0.00098 -0.00041 -0.00017
Cl34 0.00006 0.00020 -0.00060
Cl35 -0.00121 0.00458 0.00137
Cl36 0.00111 -0.00111 0.00037
Mn1 -0.00141 0.00007 0.00038
Mn2 0.00072 -0.00073 -0.00083
Mn3 0.00054 -0.00306 -0.00060
Mn4 0.00007 0.00059 0.00020
Ni1 0.00105 -0.00062 0.00159
Ni2 -0.00050 0.00030 0.00012
Ni3 0.00026 -0.00074 0.00052
Ni4 -0.00031 0.00011 0.00085
Cu1 0.00156 -0.00086 0.00022
Cu2 -0.00040 0.00052 0.00037
Cu3 0.00042 -0.00001 0.00010
Cu4 -0.00021 -0.00057 -0.00022
Zn1 0.01350 -0.00216 0.01711
Zn2 -0.00021 0.00282 0.00109
Zn3 -0.01513 -0.00404 0.01871
Zn4 -0.00145 -0.01769 0.00425
Zn5 0.00124 -0.00074 0.00090
Zn6 -0.00074 0.00173 -0.00007

Cl25 moved by 0.00435 0.00623 -0.01293; energy -124500.283598
Cl1 0.00437 0.00026 0.00189
Cl2 -0.00002 0.00039 -0.00084
Cl3 -0.00070 -0.00109 0.00147
Cl4 -0.00069 -0.00021 0.00033
Cl5 -0.00063 -0.00043 -0.00132
Cl6 -0.00093 0.00028 0.00063
Cl7 0.00025 -0.00054 -0.00061
Cl8 0.00045 -0.00010 0.00134
Cl9 0.00065 0.00023 -0.00136
Cl10 0.00016 0.00009 -0.00024
Cl11 0.00009 -0.00006 0.00068
Cl12 -0.00029 -0.00046 -0.00020
Cl13 0.00252 -0.00069 0.00161
Cl14 0.00021 -0.00069 -0.00069
Cl15 0.00053 0.00043 0.00106
Cl16 -0.00072 0.00001 0.00022
Cl17 0.00040 -0.00067 -0.00062
Cl18 -0.00323 -0.00352 -0.01929
Cl19 -0.00048 -0.00011 -0.00141
Cl20 -0.00725 0.00708 -0.00201
Cl21 -0.00033 -0.00007 0.00007
Cl22 0.00019 -0.00046 -0.00030
Cl23 -0.00006 0.00102 0.00329
Cl24 0.00099 0.00100 -0.00207
Cl25 -0.01583 -0.03625 0.07782
Cl26 0.00024 -0.00040 -0.00643
Cl27 0.00220 -0.00399 -0.00052
Cl28 0.00032 0.00040 -0.00065
Cl29 0.00012 -0.00044 -0.00022
Cl30 -0.00034 -0.00018 0.00177
Cl31 0.00080 -0.00021 -0.00152
Cl32 0.00971 0.01477 -0.00497
Cl33 0.00100 -0.00046 -0.00082
Cl34 -0.00058 -0.00001 0.00056
Cl35 0.00134 -0.00321 -0.00043
Cl36 -0.00045 0.00047 -0.00111
Mn1 0.00020 0.00084 0.00224
Mn2 0.00007 -0.00079 -0.00177
Mn3 0.00199 0.00202 -0.00190
Mn4 -0.00154 0.00026 0.00248
Ni1 -0.00156 -0.00073 -0.00309
Ni2 -0.00010 0.00089 -0.00038
Ni3 -0.00031 0.00079 -0.00324
Ni4 -0.00108 -0.00119 0.00036
Cu1 -0.00006 -0.00055 -0.00185
Cu2 0.00090 0.00102 0.00141
Cu3 0.00045 0.00028 0.00122
Cu4 -0.00109 -0.00057 -0.00005
Zn1 -0.01199 0.00145 -0.01895
Zn2 -0.00113 0.00228 0.00293
Zn3 0.01839 0.00183 -0.02256
Zn4 0.00188 0.01896 -0.00428
Zn5 0.00186 0.00092 0.00019
Zn6 -0.00093 0.00012 0.00216

Cl26 moved by 0.01500 0.00000 -0.00001; energy -124500.283738
Cl1 -0.00011 0.00047 0.00016
Cl2 0.00965 0.00043 0.00011
Cl3 0.00029 0.00069 -0.00026
Cl4 0.00070 0.00399 0.00310
Cl5 -0.00016 -0.00078 -0.00134
Cl6 -0.00083 0.00031 0.00051
Cl7 0.00520 -0.00974 0.00346
Cl8 0.00010 0.00014 0.00116
Cl9 -0.00454 -0.00008 -0.00050
Cl10 0.00031 0.00013 -0.00054
Cl11 -0.00032 -0.00012 0.00041
Cl12 0.00039 -0.00046 -0.00026
Cl13 -0.00091 0.00005 0.00055
Cl14 0.01112 0.00010 -0.00079
Cl15 0.00030 0.00052 0.00089
Cl16 -0.00052 0.00027 0.00036
Cl17 0.00074 -0.00056 -0.00006
Cl18 -0.00030 0.00044 0.00076
Cl19 0.00096 0.00014 -0.00105
Cl20 0.00005 0.00024 0.00055
Cl21 0.00077 0.00035 0.00073
Cl22 -0.00016 -0.00060 -0.00060
Cl23 -0.00032 0.00075 0.00146
Cl24 0.00234 0.00442 0.00166
Cl25 -0.00053 0.00021 0.00103
Cl26 -0.06899 -0.00117 -0.00565
Cl27 0.00056 -0.00124 0.00097
Cl28 0.00137 -0.00308 -0.00314
Cl29 -0.00080 -0.00038 0.00008
Cl30 -0.00031 -0.00014 0.00088
Cl31 0.00455 0.00830 -0.00498
Cl32 -0.00034 0.00046 0.00035
Cl33 0.00210 -0.00060 -0.00066
Cl34 -0.00018 -0.00021 -0.00023
Cl35 0.00027 0.00073 0.00042
Cl36 0.00287 -0.00522 -0.00314
Mn1 0.01877 0.00098 0.01808
Mn2 0.00204 -0.00062 -0.00147
Mn3 0.00023 -0.00131 -0.00202
Mn4 0.01380 0.00074 -0.01178
Ni1 -0.00032 -0.00084 -0.00059
Ni2 -0.00078 0.00035 -0.00014
Ni3 -0.00027 0.00008 -0.00161
Ni4 -0.00037 -0.00180 0.00062
Cu1 0.00077 -0.00050 -0.00086
Cu2 -0.00215 0.00185 0.00161
Cu3 -0.00157 0.00034 0.00051
Cu4 -0.00146 -0.00033 0.00062
Zn1 0.00092 -0.00035 -0.00099
Zn2 -0.00352 0.00080 0.00117
Zn3 0.00094 -0.00117 -0.00107
Zn4 0.00057 0.00058 -0.00003
Zn5 0.00218 0.00173 0.00060
Zn6 0.00491 0.00068 0.00097

Cl26 moved by -0.01500 0.00000 0.00001; energy -124500.283732
Cl1 -0.00016 0.00048 0.00041
Cl2 -0.00915 0.00042 -0.00150
Cl3 -0.00057 -0.00093 0.00094
Cl4 -0.00127 -0.00356 -0.00229
Cl5 -0.00046 -0.00005 -0.00103
Cl6 -0.00061 0.00053 -0.00001
Cl7 -0.00450 0.00844 -0.00427
Cl8 0.00012 0.00012 0.00095
Cl9 0.00548 0.00007 -0.00111
Cl10 -0.00030 -0.00049 -0.00075
Cl11 0.00012 -0.00006 0.00088
Cl12 -0.00090 -0.00055 -0.00017
Cl13 -0.00091 0.00004 0.00030
Cl14 -0.01140 -0.00145 -0.00004
Cl15 0.00020 0.00029 0.00078
Cl16 -0.00162 0.00038 0.00037
Cl17 -0.00019 -0.00124 -0.00036
Cl18 -0.00093 -0.00023 0.00084
Cl19 -0.00153 -0.00046 -0.00123
Cl20 0.00003 0.00019 0.00041
Cl21 -0.00113 -0.00041 -0.00031
Cl22 0.00021 -0.00040 -0.00083
Cl23 -0.00021 0.00063 0.00076
Cl24 -0.00198 -0.00510 -0.00395
Cl25 0.00044 0.00019 0.00140
Cl26 0.06928 -0.00037 0.00069
Cl27 -0.00032 0.00116 -0.00056
Cl28 -0.00101 0.00401 0.00221
Cl29 0.00058 -0.00030 -0.00012
Cl30 -0.00015 0.00033 0.00135
Cl31 -0.00341 -0.00922 0.00304
Cl32 -0.00036 0.00054 0.00076
Cl33 -0.00008 -0.00027 -0.00034
Cl34 -0.00034 0.00041 0.00021
Cl35 -0.00012 0.00062 0.00051
Cl36 -0.00226 0.00456 0.00236
Mn1 -0.01889 0.00007 -0.01407
Mn2 -0.00125 -0.00087 -0.00114
Mn3 0.00231 0.00026 -0.00046
Mn4 -0.01616 0.00019 0.01568
Ni1 -0.00019 -0.00053 -0.00090
Ni2 0.00016 0.00083 -0.00012
Ni3 0.00025 -0.00004 -0.00112
Ni4 -0.00101 0.00069 0.00057
Cu1 0.00073 -0.00091 -0.00078
Cu2 0.00269 -0.00030 0.00019
Cu3 0.00244 -0.00007 0.00076
Cu4 0.00015 -0.00080 -0.00089
Zn1 0.00101 -0.00020 -0.00076
Zn2 0.00214 0.00432 0.00287
Zn3 0.00077 -0.00087 -0.00149
Zn4 -0.00010 0.00030 -0.00024
Zn5 0.00093 -0.00159 0.00048
Zn6 -0.00658 0.00116 0.00116

Cl26 moved by -0.00480 0.01421 0.00001; energy -124500.283792
Cl1 -0.00010 0.00049 0.00032
Cl2 -0.00171 -0.00074 -0.00108
Cl3 0.00055 0.00102 -0.00044
Cl4 0.00214 0.00279 0.00316
Cl5 -0.00063 0.00039 -0.00116
Cl6 -0.00077 0.00095 0.00025
Cl7 -0.01097 0.00798 -0.00842
Cl8 0.00016 0.00016 0.00104
Cl9 0.00205 -0.00136 0.00183
Cl10 0.00029 0.00040 -0.00040
Cl11 0.00007 0.00013 0.00120
Cl12 -0.00053 -0.00043 -0.00028
Cl13 -0.00096 0.00004 0.00042
Cl14 -0.00418 -0.00270 -0.00058
Cl15 0.00021 0.00069 0.00091
Cl16 -0.00136 0.00037 0.00026
Cl17 0.00053 -0.00024 -0.00012
Cl18 -0.00044 0.00057 0.00066
Cl19 -0.00097 -0.00082 -0.00119
Cl20 0.00003 0.00025 0.00033
Cl21 -0.00008 -0.00045 0.00020
Cl22 -0.00013 0.00017 -0.00055
Cl23 -0.00020 0.00096 0.00155
Cl24 0.00587 0.00461 0.00288
Cl25 0.00012 0.00005 0.00082
Cl26 0.02193 -0.05628 0.00702
Cl27 -0.00128 0.00228 -0.00145
Cl28 -0.00294 0.00479 0.00375
Cl29 -0.00002 -0.00021 0.00016
Cl30 -0.00033 0.00057 0.00121
Cl31 0.00912 0.00307 -0.00727
Cl32 -0.00036 0.00060 0.00048
Cl33 0.00040 -0.00083 -0.00038
Cl34 -0.00046 0.00090 0.00024
Cl35 0.00004 0.00079 0.00060
Cl36 -0.00697 0.00737 0.00515
Mn1 -0.01046 0.00443 -0.00617
Mn2 -0.00001 -0.00195 -0.00330
Mn3 0.00045 -0.00061 -0.00236
Mn4 -0.00121 0.00467 0.00284
Ni1 -0.00064 -0.00078 -0.00048
Ni2 -0.00027 -0.00036 -0.00049
Ni3 0.00061 -0.00018 -0.00095
Ni4 -0.00067 -0.00205 0.00032
Cu1 0.00082 -0.00102 -0.00075
Cu2 0.00302 0.00072 0.00030
Cu3 0.00101 0.00077 0.00058
Cu4 0.00070 -0.00065 -0.00155
Zn1 0.00110 -0.00040 -0.00066
Zn2 -0.00215 0.00390 0.00167
Zn3 0.00062 -0.00115 -0.00107
Zn4 0.00006 -0.00018 0.00068
Zn5 0.00154 -0.00311 0.00013
Zn6 -0.00263 0.01963 0.00014

Cl26 moved by 0.00480 -0.01421 -0.00001; energy -124500.283803
Cl1 -0.00016 0.00046 0.00024
Cl2 0.00197 0.00161 -0.00033
Cl3 -0.00082 -0.00127 0.00111
Cl4 -0.00267 -0.00239 -0.00234
Cl5 0.00002 -0.00123 -0.00120
Cl6 -0.00068 -0.00011 0.00024
Cl7 0.01197 -0.00937 0.00784
Cl8 0.00006 0.00010 0.00107
Cl9 -0.00109 0.00134 -0.00345
Cl10 -0.00029 -0.00076 -0.00090
Cl11 -0.00027 -0.00031 0.00009
Cl12 0.00002 -0.00057 -0.00015
Cl13 -0.00086 0.00006 0.00043
Cl14 0.00420 0.00137 -0.00026
Cl15 0.00029 0.00011 0.00076
Cl16 -0.00079 0.00027 0.00046
Cl17 0.00002 -0.00156 -0.00029
Cl18 -0.00079 -0.00037 0.00094
Cl19 0.00041 0.00052 -0.00110
Cl20 0.00006 0.00018 0.00062
Cl21 -0.00027 0.00038 0.00023
Cl22 0.00017 -0.00117 -0.00089
Cl23 -0.00033 0.00042 0.00066
Cl24 -0.00564 -0.00530 -0.00522
Cl25 -0.00021 0.00035 0.00160
Cl26 -0.02149 0.05751 -0.00943
Cl27 0.00147 -0.00231 0.00181
Cl28 0.00323 -0.00382 -0.00461
Cl29 -0.00021 -0.00042 -0.00019
Cl30 -0.00013 -0.00037 0.00102
Cl31 -0.00813 -0.00391 0.00540
Cl32 -0.00034 0.00041 0.00063
Cl33 0.00159 -0.00005 -0.00063
Cl34 -0.00006 -0.00070 -0.00027
Cl35 0.00011 0.00056 0.00031
Cl36 0.00781 -0.00816 -0.00608
Mn1 0.00921 -0.00341 0.00875
Mn2 0.00079 0.00048 0.00070
Mn3 0.00209 -0.00042 -0.00011
Mn4 -0.00031 -0.00387 -0.00015
Ni1 0.00013 -0.00058 -0.00101
Ni2 -0.00035 0.00154 0.00023
Ni3 -0.00062 0.00022 -0.00178
Ni4 -0.00071 0.00094 0.00087
Cu1 0.00068 -0.00039 -0.00089
Cu2 -0.00252 0.00081 0.00149
Cu3 -0.00014 -0.00050 0.00075
Cu4 -0.00199 -0.00046 0.00128
Zn1 0.00083 -0.00014 -0.00108
Zn2 0.00079 0.00120 0.00236
Zn3 0.00108 -0.00090 -0.00149
Zn4 0.00041 0.00105 -0.00095
Zn5 0.00157 0.00326 0.00094
Zn6 0.00086 -0.02034 0.00197

Cl26 moved by -0.00435 -0.00623 0.01293; energy -124500.283619
Cl1 -0.00031 0.00051 0.00049
Cl2 -0.00257 0.00084 -0.00203
Cl3 -0.00112 -0.00173 0.00144
Cl4 -0.00042 0.00008 -0.00097
Cl5 -0.00046 -0.00056 -0.00158
Cl6 -0.00060 0.00046 0.00036
Cl7 0.00695 -0.00608 0.00173
Cl8 0.00020 0.00005 0.00135
Cl9 0.00229 0.00292 0.01038
Cl10 -0.00014 -0.00039 -0.00034
Cl11 -0.00035 0.00018 0.00079
Cl12 -0.00047 -0.00058 -0.00026
Cl13 -0.00075 0.00012 0.00055
Cl14 -0.00348 -0.00048 -0.00188
Cl15 0.00029 0.00037 0.00085
Cl16 -0.00122 0.00038 0.00034
Cl17 0.00010 -0.00121 -0.00068
Cl18 -0.00079 -0.00001 0.00163
Cl19 -0.00059 -0.00005 -0.00135
Cl20 0.00020 0.00010 0.00078
Cl21 -0.00003 0.00009 0.00011
Cl22 0.00034 -0.00062 -0.00057
Cl23 0.00002 0.00105 0.00123
Cl24 0.00061 0.00040 -0.00243
Cl25 -0.00007 -0.00015 0.00643
Cl26 0.01829 0.03105 -0.07638
Cl27 0.00118 -0.00161 0.00131
Cl28 -0.00038 0.00259 -0.00006
Cl29 0.00019 -0.00029 -0.00054
Cl30 -0.00021 0.00016 0.00136
Cl31 -0.00846 -0.01178 0.00394
Cl32 -0.00057 0.00027 0.00102
Cl33 0.00011 -0.00016 -0.00043
Cl34 -0.00047 0.00010 0.00022
Cl35 -0.00012 0.00083 0.00069
Cl36 -0.00175 0.00312 -0.00003
Mn1 0.01406 0.00041 0.01987
Mn2 -0.00018 -0.00273 -0.00098
Mn3 0.00157 -0.00066 -0.00098
Mn4 -0.02347 -0.00030 0.02884
Ni1 0.00026 -0.00061 -0.00149
Ni2 0.00001 0.00129 0.00015
Ni3 -0.00066 -0.00021 -0.00196
Ni4 -0.00084 -0.00078 0.00084
Cu1 0.00071 -0.00082 -0.00133
Cu2 0.00055 0.00040 0.00271
Cu3 0.00103 -0.00012 0.00182
Cu4 -0.00033 -0.00078 -0.00028
Zn1 0.00014 -0.00059 -0.00185
Zn2 0.00078 0.00283 0.00458
Zn3 0.00171 -0.00094 -0.00239
Zn4 0.00034 0.00122 -0.00136
Zn5 0.00131 -0.00018 0.00092
Zn6 -0.00245 -0.01739 0.00543

Cl26 moved by 0.00435 0.00623 -0.01293; energy -124500.283651
Cl1 0.00005 0.00043 0.00007
Cl2 0.00284 0.00001 0.00065
Cl3 0.00087 0.00154 -0.00079
Cl4 -0.00016 0.00029 0.00175
Cl5 -0.00016 -0.00026 -0.00078
Cl6 -0.00085 0.00038 0.00013
Cl7 -0.00617 0.00484 -0.00257
Cl8 0.00002 0.00022 0.00075
Cl9 -0.00129 -0.00284 -0.01167
Cl10 0.00015 0.00004 -0.00095
Cl11 0.00014 -0.00036 0.00050
Cl12 -0.00005 -0.00042 -0.00017
Cl13 -0.00107 -0.00003 0.00029
Cl14 0.00352 -0.00083 0.00102
Cl15 0.00021 0.00044 0.00082
Cl16 -0.00092 0.00026 0.00037
Cl17 0.00045 -0.00059 0.00026
Cl18 -0.00044 0.00021 -0.00005
Cl19 0.00001 -0.00026 -0.00094
Cl20 -0.00012 0.00033 0.00017
Cl21 -0.00032 -0.00016 0.00032
Cl22 -0.00030 -0.00037 -0.00086
Cl23 -0.00055 0.00032 0.00098
Cl24 -0.00024 -0.00100 0.00019
Cl25 -0.00003 0.00056 -0.00425
Cl26 -0.01660 -0.03235 0.07264
Cl27 -0.00097 0.00156 -0.00091
Cl28 0.00075 -0.00170 -0.00090
Cl29 -0.00042 -0.00037 0.00050
Cl30 -0.00025 0.00003 0.00087
Cl31 0.00935 0.01066 -0.00578
Cl32 -0.00012 0.00074 0.00009
Cl33 0.00190 -0.00071 -0.00058
Cl34 -0.00006 0.00011 -0.00024
Cl35 0.00027 0.00052 0.00022
Cl36 0.00234 -0.00373 -0.00069
Mn1 -0.01490 0.00068 -0.01721
Mn2 0.00097 0.00123 -0.00160
Mn3 0.00097 -0.00036 -0.00148
Mn4 0.02040 0.00145 -0.02478
Ni1 -0.00078 -0.00075 0.00000
Ni2 -0.00062 -0.00013 -0.00042
Ni3 0.00065 0.00024 -0.00076
Ni4 -0.00054 -0.00034 0.00035
Cu1 0.00078 -0.00060 -0.00030
Cu2 -0.00002 0.00113 -0.00093
Cu3 -0.00017 0.00039 -0.00050
Cu4 -0.00099 -0.00034 0.00003
Zn1 0.00183 0.00005 0.00013
Zn2 -0.00214 0.00226 -0.00053
Zn3 -0.00003 -0.00110 -0.00015
Zn4 0.00013 -0.00037 0.00111
Zn5 0.00180 0.00031 0.00015
Zn6 0.00084 0.01875 -0.00356

Cl27 moved by 0.01500 0.00000 -0.00001; energy -124500.283691
Cl1 0.00069 0.00057 0.00004
Cl2 0.00030 0.00049 -0.00062
Cl3 0.01306 0.00086 0.00079
Cl4 -0.00032 0.00015 0.00057
Cl5 0.00266 0.00495 0.00270
Cl6 -0.00102 0.00054 0.00065
Cl7 0.00009 -0.00065 -0.00024
Cl8 0.00132 0.00058 0.00259
Cl9 0.00047 -0.00004 -0.00066
Cl10 0.00121 -0.00025 -0.00071
Cl11 0.00014 0.00024 0.00054
Cl12 0.00022 -0.00002 -0.00006
Cl13 0.00117 0.00512 0.00423
Cl14 0.00056 0.00012 -0.00103
Cl15 0.01454 -0.00098 0.00092
Cl16 -0.00111 0.00032 0.00021
Cl17 0.00113 -0.00087 -0.00022
Cl18 -0.00076 0.00009 0.00037
Cl19 -0.00004 0.00020 -0.00107
Cl20 -0.00656 0.00018 -0.00173
Cl21 -0.00021 -0.00003 0.00033
Cl22 0.00365 -0.00936 0.00316
Cl23 -0.00051 0.00048 0.00123
Cl24 0.00047 -0.00072 -0.00131
Cl25 0.00255 -0.00652 -0.00355
Cl26 0.00065 -0.00207 -0.00043
Cl27 -0.07506 -0.00175 -0.00339
Cl28 -0.00011 0.00050 -0.00068
Cl29 0.00157 -0.00433 -0.00237
Cl30 0.00001 0.00021 0.00109
Cl31 0.00068 -0.00072 -0.00121
Cl32 -0.00033 0.00038 0.00067
Cl33 0.00093 -0.00048 -0.00066
Cl34 0.00437 0.01110 -0.00432
Cl35 0.00031 0.00046 0.00006
Cl36 -0.00022 -0.00030 -0.00026
Mn1 -0.00084 0.00063 0.00098
Mn2 0.00046 -0.00088 -0.00141
Mn3 0.00123 -0.00021 -0.00126
Mn4 -0.00045 0.00047 0.00140
Ni1 -0.00386 -0.00070 -0.00036
Ni2 -0.00282 -0.00117 -0.00097
Ni3 0.02053 -0.00254 0.01121
Ni4 -0.00299 0.00113 0.00129
Cu1 -0.00023 -0.00129 -0.00152
Cu2 0.00053 -0.00038 0.00078
Cu3 0.00037 -0.00005 0.00083
Cu4 -0.00063 -0.00077 0.00020
Zn1 0.00317 -0.00003 -0.00065
Zn2 -0.00134 0.00218 0.00200
Zn3 -0.00072 -0.00099 -0.00019
Zn4 0.01413 0.00173 -0.00897
Zn5 0.00720 0.00175 0.00001
Zn6 -0.00028 0.00265 0.00104

Cl27 moved by -0.01500 0.00000 0.00001; energy -124500.283686
Cl1 -0.00095 0.00036 0.00052
Cl2 0.00000 0.00035 -0.00081
Cl3 -0.01297 -0.00109 -0.00007
Cl4 -0.00025 0.00026 0.00023
Cl5 -0.00330 -0.00570 -0.00503
Cl6 -0.00043 0.00032 -0.00014
Cl7 0.00063 -0.00058 -0.00061
Cl8 -0.00106 -0.00035 -0.00055
Cl9 0.00048 0.00006 -0.00086
Cl10 -0.00120 -0.00014 -0.00059
Cl11 -0.00036 -0.00041 0.00077
Cl12 -0.00072 -0.00098 -0.00037
Cl13 -0.00300 -0.00509 -0.00338
Cl14 -0.00058 -0.00144 0.00022
Cl15 -0.01449 0.00182 0.00073
Cl16 -0.00103 0.00033 0.00050
Cl17 -0.00057 -0.00090 -0.00019
Cl18 -0.00047 0.00013 0.00123
Cl19 -0.00054 -0.00052 -0.00121
Cl20 0.00665 0.00026 0.00287
Cl21 -0.00009 -0.00005 0.00007
Cl22 -0.00357 0.00841 -0.00464
Cl23 -0.00002 0.00091 0.00099
Cl24 -0.00015 0.00008 -0.00099
Cl25 -0.00262 0.00683 0.00591
Cl26 -0.00022 0.00053 -0.00196
Cl27 0.07570 0.00150 0.00659
Cl28 0.00046 0.00042 -0.00027
Cl29 -0.00178 0.00370 0.00233
Cl30 -0.00046 -0.00002 0.00113
Cl31 0.00041 -0.00013 -0.00076
Cl32 -0.00039 0.00062 0.00045
Cl33 0.00106 -0.00039 -0.00031
Cl34 -0.00491 -0.01075 0.00424
Cl35 -0.00015 0.00089 0.00084
Cl36 0.00087 -0.00031 -0.00051
Mn1 -0.00036 0.00029 0.00165
Mn2 0.00034 -0.00063 -0.00118
Mn3 0.00130 -0.00083 -0.00122
Mn4 -0.00103 0.00038 0.00130
Ni1 0.00334 -0.00067 -0.00107
Ni2 0.00222 0.00233 0.00069
Ni3 -0.02199 0.00265 -0.01549
Ni4 0.00159 -0.00225 -0.00009
Cu1 0.00172 -0.00013 -0.00011
Cu2 -0.00001 0.00193 0.00101
Cu3 0.00049 0.00032 0.00049
Cu4 -0.00069 -0.00035 -0.00046
Zn1 -0.00123 -0.00055 -0.00108
Zn2 -0.00001 0.00292 0.00204
Zn3 0.00241 -0.00105 -0.00236
Zn4 -0.01258 -0.00085 0.00744
Zn5 -0.00409 -0.00167 0.00105
Zn6 -0.00139 -0.00080 0.00108

Cl27 moved by -0.00480 0.01421 0.00001; energy -124500.283709
Cl1 -0.00036 0.00026 0.00016
Cl2 0.00013 0.00057 -0.00072
Cl3 -0.00505 -0.00198 0.00008
Cl4 -0.00029 0.00018 0.00046
Cl5 0.00595 0.00399 0.00348
Cl6 -0.00086 0.00067 0.00050
Cl7 0.00021 0.00000 -0.00031
Cl8 0.00008 -0.00157 0.00066
Cl9 0.00045 0.00006 -0.00086
Cl10 -0.00033 -0.00075 -0.00063
Cl11 0.00000 0.00025 0.00055
Cl12 -0.00006 -0.00014 -0.00019
Cl13 0.00301 0.00238 0.00419
Cl14 0.00062 0.00022 -0.00105
Cl15 -0.00413 -0.00065 0.00060
Cl16 -0.00102 0.00033 0.00050
Cl17 0.00011 -0.00090 -0.00014
Cl18 -0.00053 0.00032 0.00155
Cl19 -0.00003 0.00032 -0.00093
Cl20 0.00243 -0.00193 0.00354
Cl21 -0.00009 -0.00002 0.00014
Cl22 -0.01231 0.01055 -0.01081
Cl23 -0.00020 0.00145 0.00123
Cl24 -0.00021 0.00041 -0.00105
Cl25 -0.00558 0.00811 0.00818
Cl26 -0.00104 0.00154 -0.00263
Cl27 0.02265 -0.06944 0.00926
Cl28 0.00032 0.00039 -0.00058
Cl29 -0.00518 0.00640 0.00465
Cl30 -0.00010 0.00003 0.00121
Cl31 0.00026 0.00032 -0.00066
Cl32 -0.00047 -0.00022 0.00043
Cl33 0.00094 -0.00033 -0.00048
Cl34 0.00775 0.00372 -0.00567
Cl35 -0.00025 0.00139 0.00089
Cl36 0.00051 0.00032 -0.00018
Mn1 -0.00010 0.00021 0.00177
Mn2 0.00043 -0.00096 -0.00131
Mn3 0.00128 -0.00109 -0.00135
Mn4 -0.00095 -0.00007 0.00200
Ni1 0.00086 0.00014 -0.00089
Ni2 -0.00154 0.00179 -0.00024
Ni3 -0.01204 0.01013 -0.00957
Ni4 0.00198 -0.00052 -0.00028
Cu1 -0.00012 -0.00011 -0.00176
Cu2 0.00007 -0.00030 0.00059
Cu3 0.00012 0.00013 0.00089
Cu4 -0.00073 -0.00058 -0.00022
Zn1 -0.00016 -0.00141 -0.00310
Zn2 -0.00055 0.00177 0.00167
Zn3 0.00279 -0.00087 -0.00322
Zn4 0.00182 0.00515 -0.00214
Zn5 0.00040 0.02246 0.00101
Zn6 -0.00089 -0.00210 0.00078

Cl27 moved by 0.00480 -0.01421 -0.00001; energy -124500.283723
Cl1 0.00010 0.00067 0.00041
Cl2 0.00016 0.00027 -0.00073
Cl3 0.00475 0.00174 0.00063
Cl4 -0.00028 0.00022 0.00034
Cl5 -0.00650 -0.00478 -0.00579
Cl6 -0.00059 0.00020 0.00001
Cl7 0.00051 -0.00122 -0.00054
Cl8 0.00016 0.00176 0.00143
Cl9 0.00050 -0.00004 -0.00067
Cl10 0.00033 0.00034 -0.00066
Cl11 -0.00021 -0.00042 0.00077
Cl12 -0.00044 -0.00085 -0.00025
Cl13 -0.00486 -0.00228 -0.00332
Cl14 -0.00066 -0.00153 0.00026
Cl15 0.00464 0.00143 0.00108
Cl16 -0.00112 0.00032 0.00020
Cl17 0.00045 -0.00087 -0.00027
Cl18 -0.00070 -0.00010 0.00004
Cl19 -0.00057 -0.00065 -0.00134
Cl20 -0.00234 0.00239 -0.00241
Cl21 -0.00020 -0.00008 0.00024
Cl22 0.01200 -0.01127 0.00901
Cl23 -0.00033 -0.00006 0.00098
Cl24 0.00052 -0.00104 -0.00127
Cl25 0.00564 -0.00787 -0.00594
Cl26 0.00152 -0.00312 0.00028
Cl27 -0.02242 0.06675 -0.00871
Cl28 0.00002 0.00053 -0.00034
Cl29 0.00482 -0.00689 -0.00456
Cl30 -0.00035 0.00017 0.00100
Cl31 0.00083 -0.00115 -0.00131
Cl32 -0.00023 0.00122 0.00068
Cl33 0.00106 -0.00055 -0.00048
Cl34 -0.00817 -0.00354 0.00555
Cl35 0.00042 -0.00005 0.00000
Cl36 0.00014 -0.00096 -0.00061
Mn1 -0.00111 0.00071 0.00086
Mn2 0.00037 -0.00055 -0.00128
Mn3 0.00125 0.00006 -0.00113
Mn4 -0.00053 0.00092 0.00070
Ni1 -0.00139 -0.00151 -0.00061
Ni2 0.00095 -0.00061 -0.00002
Ni3 0.01190 -0.01014 0.00677
Ni4 -0.00335 -0.00056 0.00147
Cu1 0.00162 -0.00132 0.00012
Cu2 0.00046 0.00186 0.00121
Cu3 0.00075 0.00015 0.00043
Cu4 -0.00058 -0.00054 -0.00005
Zn1 0.00212 0.00081 0.00136
Zn2 -0.00079 0.00333 0.00237
Zn3 -0.00111 -0.00118 0.00066
Zn4 -0.00129 -0.00423 0.00185
Zn5 0.00290 -0.01982 0.00023
Zn6 -0.00080 0.00394 0.00135

Cl27 moved by -0.00435 -0.00623 0.01293; energy -124500.283606
Cl1 -0.00035 0.00046 0.00030
Cl2 0.00015 0.00038 -0.00073
Cl3 -0.00406 0.00014 -0.00112
Cl4 -0.00014 0.00029 0.00056
Cl5 0.00056 0.00084 -0.00246
Cl6 -0.00024 0.00082 0.00033
Cl7 0.00073 -0.00067 -0.00026
Cl8 0.00104 0.00081 -0.00006
Cl9 0.00059 0.00001 -0.00048
Cl10 -0.00040 0.00006 -0.00092
Cl11 -0.00018 -0.00025 0.00125
Cl12 -0.00034 -0.00077 -0.00069
Cl13 -0.00113 0.00043 -0.00115
Cl14 -0.00110 -0.00209 0.00074
Cl15 -0.00437 0.00127 -0.00138
Cl16 -0.00121 0.00034 0.00049
Cl17 0.00002 -0.00089 -0.00038
Cl18 -0.00094 0.00050 0.00105
Cl19 -0.00043 -0.00037 -0.00084
Cl20 0.00346 0.00354 0.02013
Cl21 -0.00013 -0.00010 0.00042
Cl22 0.00688 -0.00699 0.00219
Cl23 -0.00008 0.00068 0.00128
Cl24 -0.00004 -0.00042 -0.00157
Cl25 -0.00155 0.00431 0.00219
Cl26 0.00127 -0.00250 -0.00016
Cl27 0.01772 0.03709 -0.07619
Cl28 -0.00012 0.00052 0.00258
Cl29 -0.00154 0.00273 0.00041
Cl30 -0.00037 0.00024 0.00127
Cl31 0.00024 -0.00040 -0.00072
Cl32 -0.00026 0.00079 0.00008
Cl33 0.00092 -0.00061 -0.00009
Cl34 -0.00949 -0.01296 0.00471
Cl35 -0.00014 0.00070 0.00071
Cl36 0.00068 -0.00033 -0.00084
Mn1 -0.00121 0.00028 0.00068
Mn2 -0.00015 -0.00107 -0.00208
Mn3 0.00134 -0.00070 -0.00178
Mn4 -0.00057 0.00103 0.00013
Ni1 0.00066 -0.00083 0.00040
Ni2 0.00091 0.00070 0.00217
Ni3 0.01083 -0.00471 0.02205
Ni4 -0.00044 -0.00130 0.00223
Cu1 0.00096 -0.00100 -0.00050
Cu2 -0.00003 0.00049 0.00117
Cu3 0.00088 0.00020 -0.00013
Cu4 0.00008 -0.00053 -0.00098
Zn1 0.00035 -0.00281 -0.00042
Zn2 -0.00027 0.00326 0.00224
Zn3 0.00149 -0.00117 -0.00145
Zn4 -0.01845 -0.00245 0.02008
Zn5 -0.00101 -0.01754 0.00413
Zn6 -0.00107 0.00055 0.00145

Cl27 moved by 0.00435 0.00623 -0.01293; energy -124500.283590
Cl1 0.00009 0.00047 0.00027
Cl2 0.00013 0.00046 -0.00072
Cl3 0.00374 -0.00040 0.00184
Cl4 -0.00043 0.00012 0.00024
Cl5 -0.00122 -0.00168 0.00005
Cl6 -0.00122 0.00004 0.00019
Cl7 0.00000 -0.00056 -0.00059
Cl8 -0.00082 -0.00059 0.00218
Cl9 0.00037 0.00000 -0.00105
Cl10 0.00040 -0.00047 -0.00037
Cl11 -0.00003 0.00009 0.00008
Cl12 -0.00016 -0.00023 0.00024
Cl13 -0.00066 -0.00029 0.00207
Cl14 0.00103 0.00072 -0.00150
Cl15 0.00492 -0.00046 0.00304
Cl16 -0.00093 0.00031 0.00022
Cl17 0.00054 -0.00089 -0.00003
Cl18 -0.00029 -0.00028 0.00056
Cl19 -0.00016 0.00003 -0.00144
Cl20 -0.00350 -0.00320 -0.01971
Cl21 -0.00016 0.00001 -0.00003
Cl22 -0.00694 0.00604 -0.00367
Cl23 -0.00045 0.00070 0.00094
Cl24 0.00035 -0.00022 -0.00075
Cl25 0.00144 -0.00389 0.00025
Cl26 -0.00080 0.00094 -0.00222
Cl27 -0.01862 -0.03750 0.07847
Cl28 0.00045 0.00041 -0.00337
Cl29 0.00134 -0.00339 -0.00051
Cl30 -0.00009 -0.00004 0.00095
Cl31 0.00085 -0.00045 -0.00125
Cl32 -0.00046 0.00021 0.00106
Cl33 0.00108 -0.00027 -0.00088
Cl34 0.00920 0.01350 -0.00486
Cl35 0.00030 0.00065 0.00019
Cl36 -0.00003 -0.00029 0.00006
Mn1 0.00000 0.00064 0.00193
Mn2 0.00092 -0.00044 -0.00053
Mn3 0.00120 -0.00033 -0.00071
Mn4 -0.00092 -0.00015 0.00254
Ni1 -0.00117 -0.00054 -0.00189
Ni2 -0.00151 0.00051 -0.00244
Ni3 -0.01134 0.00463 -0.02506
Ni4 -0.00096 0.00021 -0.00102
Cu1 0.00054 -0.00043 -0.00114
Cu2 0.00055 0.00107 0.00063
Cu3 -0.00001 0.00006 0.00144
Cu4 -0.00137 -0.00060 0.00071
Zn1 0.00159 0.00225 -0.00135
Zn2 -0.00108 0.00186 0.00181
Zn3 0.00021 -0.00089 -0.00113
Zn4 0.02059 0.00315 -0.02161
Zn5 0.00410 0.01804 -0.00279
Zn6 -0.00061 0.00131 0.00068

Cl28 moved by 0.01500 0.00000 -0.00001; energy -124500.283677
Cl1 -0.00014 0.00029 0.00001
Cl2 0.00096 0.00048 -0.00065
Cl3 -0.00012 -0.00013 0.00018
Cl4 0.01105 -0.00025 -0.00018
Cl5 0.00062 0.00086 -0.00244
Cl6 0.00021 0.00426 0.00328
Cl7 0.00066 -0.00088 -0.00060
Cl8 0.00005 -0.00003 0.00128
Cl9 0.00429 -0.00770 0.00250
Cl10 -0.00001 -0.00015 -0.00062
Cl11 -0.00964 -0.00021 0.00006
Cl12 -0.00002 -0.00020 -0.00021
Cl13 -0.00107 -0.00002 0.00066
Cl14 0.00070 0.00192 0.00107
Cl15 0.00020 0.00038 0.00094
Cl16 0.02276 -0.00020 0.00150
Cl17 0.00038 -0.00089 -0.00014
Cl18 0.00010 0.00001 0.00068
Cl19 0.00006 0.00008 -0.00100
Cl20 0.00030 0.00049 0.00042
Cl21 0.00100 -0.00002 0.00011
Cl22 0.00000 -0.00046 -0.00070
Cl23 0.00067 0.00110 0.00179
Cl24 -0.00003 -0.00042 -0.00106
Cl25 0.00013 0.00020 0.00109
Cl26 0.00140 -0.00362 -0.00284
Cl27 -0.00016 0.00001 -0.00017
Cl28 -0.07698 0.00209 -0.00476
Cl29 0.00029 -0.00132 0.00064
Cl30 0.00041 -0.00470 -0.00143
Cl31 0.00013 -0.00058 -0.00091
Cl32 -0.00025 0.00029 0.00028
Cl33 0.00444 0.00825 -0.00213
Cl34 -0.00023 0.00012 -0.00026
Cl35 -0.00195 0.00050 0.00148
Cl36 0.00043 -0.00045 -0.00058
Mn1 -0.00320 0.00207 0.00219
Mn2 0.01941 -0.00151 0.01308
Mn3 -0.00262 -0.00062 -0.00069
Mn4 0.00412 0.00088 0.00143
Ni1 -0.00030 -0.00037 -0.00076
Ni2 -0.00055 0.00043 0.00017
Ni3 0.00013 -0.00002 -0.00139
Ni4 -0.00084 -0.00041 0.00046
Cu1 0.00251 -0.00012 -0.00075
Cu2 -0.00017 0.00037 0.00093
Cu3 -0.00151 -0.00125 -0.00039
Cu4 0.02125 -0.00132 -0.01364
Zn1 0.00013 -0.00088 -0.00146
Zn2 -0.00043 0.00170 0.00198
Zn3 -0.00009 -0.00053 -0.00059
Zn4 0.00015 0.00031 0.00025
Zn5 0.00191 -0.00009 0.00085
Zn6 -0.00055 0.00228 0.00105

Cl28 moved by -0.01500 0.00000 0.00001; energy -124500.283668
Cl1 -0.00012 0.00066 0.00055
Cl2 -0.00066 0.00038 -0.00076
Cl3 -0.00017 -0.00013 0.00051
Cl4 -0.01130 0.00064 0.00096
Cl5 -0.00122 -0.00166 0.00004
Cl6 -0.00166 -0.00337 -0.00275
Cl7 0.00006 -0.00033 -0.00024
Cl8 0.00016 0.00029 0.00083
Cl9 -0.00335 0.00760 -0.00399
Cl10 0.00001 -0.00021 -0.00067
Cl11 0.00953 0.00003 0.00113
Cl12 -0.00049 -0.00080 -0.00021
Cl13 -0.00075 0.00012 0.00019
Cl14 -0.00066 -0.00325 -0.00192
Cl15 0.00031 0.00042 0.00073
Cl16 -0.02567 0.00089 -0.00077
Cl17 0.00018 -0.00090 -0.00027
Cl18 -0.00133 0.00020 0.00092
Cl19 -0.00063 -0.00038 -0.00128
Cl20 -0.00022 -0.00005 0.00054
Cl21 -0.00132 -0.00006 0.00032
Cl22 0.00005 -0.00055 -0.00073
Cl23 -0.00121 0.00028 0.00041
Cl24 0.00035 -0.00023 -0.00121
Cl25 -0.00022 0.00022 0.00132
Cl26 -0.00098 0.00209 0.00043
Cl27 0.00040 -0.00011 0.00061
Cl28 0.07810 -0.00148 0.00108
Cl29 -0.00052 0.00066 -0.00069
Cl30 -0.00086 0.00485 0.00364
Cl31 0.00096 -0.00024 -0.00105
Cl32 -0.00044 0.00071 0.00082
Cl33 -0.00242 -0.00912 0.00117
Cl34 -0.00030 0.00007 0.00023
Cl35 0.00203 0.00089 -0.00047
Cl36 0.00021 -0.00016 -0.00018
Mn1 0.00201 -0.00113 0.00045
Mn2 -0.01766 0.00007 -0.01442
Mn3 0.00515 -0.00041 -0.00181
Mn4 -0.00558 0.00012 0.00127
Ni1 -0.00022 -0.00099 -0.00074
Ni2 -0.00007 0.00075 -0.00043
Ni3 -0.00015 0.00005 -0.00135
Ni4 -0.00054 -0.00069 0.00073
Cu1 -0.00099 -0.00130 -0.00088
Cu2 0.00068 0.00117 0.00085
Cu3 0.00234 0.00152 0.00170
Cu4 -0.02390 0.00032 0.01482
Zn1 0.00180 0.00033 -0.00029
Zn2 -0.00093 0.00338 0.00204
Zn3 0.00178 -0.00154 -0.00196
Zn4 0.00033 0.00056 -0.00052
Zn5 0.00120 0.00025 0.00023
Zn6 -0.00111 -0.00045 0.00105

Cl28 moved by -0.00480 0.01421 0.00001; energy -124500.283777
Cl1 -0.00024 0.00081 0.00073
Cl2 0.00016 0.00033 -0.00064
Cl3 -0.00016 -0.00013 0.00046
Cl4 -0.00316 -0.00103 0.00021
Cl5 0.00055 0.00040 -0.00203
Cl6 0.00167 0.00268 0.00259
Cl7 -0.00005 -0.00005 -0.00033
Cl8 0.00004 0.00070 0.00098
Cl9 -0.00838 0.00686 -0.00714
Cl10 0.00003 -0.00015 -0.00066
Cl11 0.00377 -0.00212 0.00316
Cl12 -0.00013 -0.00012 0.00000
Cl13 -0.00068 0.00035 0.00079
Cl14 0.00338 0.00225 0.00189
Cl15 0.00026 0.00044 0.00082
Cl16 -0.01181 -0.00172 -0.00089
Cl17 0.00028 -0.00064 -0.00013
Cl18 -0.00085 0.00024 0.00085
Cl19 -0.00002 0.00018 -0.00115
Cl20 0.00023 0.00068 0.00061
Cl21 -0.00053 -0.00074 0.00024
Cl22 0.00004 -0.00047 -0.00074
Cl23 -0.00021 0.00027 0.00100
Cl24 0.00007 0.00027 -0.00089
Cl25 -0.00007 0.00029 0.00136
Cl26 -0.00349 0.00329 0.00204
Cl27 0.00025 -0.00012 0.00039
Cl28 0.02673 -0.05803 0.00752
Cl29 -0.00142 0.00179 -0.00142
Cl30 -0.00269 0.00632 0.00530
Cl31 0.00058 0.00134 -0.00047
Cl32 -0.00062 0.00109 0.00083
Cl33 0.00733 0.00251 -0.00466
Cl34 -0.00031 0.00013 0.00003
Cl35 0.00059 -0.00065 -0.00002
Cl36 0.00016 0.00022 -0.00014
Mn1 0.00212 0.00055 0.00055
Mn2 -0.00905 0.00334 -0.00771
Mn3 0.00305 0.00026 -0.00162
Mn4 -0.00361 0.02603 0.00087
Ni1 -0.00014 -0.00116 -0.00076
Ni2 -0.00055 0.00060 -0.00004
Ni3 -0.00009 -0.00019 -0.00141
Ni4 -0.00028 -0.00079 0.00086
Cu1 0.00000 -0.00185 -0.00250
Cu2 0.00033 0.00038 0.00062
Cu3 -0.00075 0.00146 0.00046
Cu4 -0.00482 0.00583 0.00215
Zn1 -0.00002 -0.00028 -0.00182
Zn2 -0.00115 0.00114 0.00144
Zn3 0.00251 -0.00151 -0.00267
Zn4 0.00018 0.00044 -0.00028
Zn5 0.00139 -0.00015 0.00088
Zn6 -0.00045 -0.00158 0.00052

Cl28 moved by 0.00480 -0.01421 -0.00001; energy -124500.283754
Cl1 -0.00002 0.00013 -0.00016
Cl2 0.00014 0.00053 -0.00077
Cl3 -0.00013 -0.00012 0.00024
Cl4 0.00257 0.00146 0.00059
Cl5 -0.00115 -0.00123 -0.00034
Cl6 -0.00307 -0.00184 -0.00206
Cl7 0.00077 -0.00116 -0.00051
Cl8 0.00018 -0.00044 0.00113
Cl9 0.00953 -0.00701 0.00579
Cl10 -0.00002 -0.00021 -0.00063
Cl11 -0.00395 0.00193 -0.00204
Cl12 -0.00038 -0.00089 -0.00043
Cl13 -0.00114 -0.00026 0.00006
Cl14 -0.00339 -0.00360 -0.00277
Cl15 0.00024 0.00036 0.00085
Cl16 0.00967 0.00231 0.00163
Cl17 0.00027 -0.00116 -0.00028
Cl18 -0.00038 -0.00003 0.00075
Cl19 -0.00055 -0.00049 -0.00114
Cl20 -0.00015 -0.00024 0.00034
Cl21 0.00020 0.00067 0.00019
Cl22 0.00000 -0.00053 -0.00069
Cl23 -0.00033 0.00111 0.00121
Cl24 0.00024 -0.00091 -0.00139
Cl25 -0.00002 0.00012 0.00105
Cl26 0.00399 -0.00488 -0.00452
Cl27 -0.00001 0.00003 0.00004
Cl28 -0.02619 0.06151 -0.00852
Cl29 0.00114 -0.00239 0.00131
Cl30 0.00217 -0.00605 -0.00298
Cl31 0.00052 -0.00217 -0.00149
Cl32 -0.00007 -0.00008 0.00028
Cl33 -0.00540 -0.00336 0.00372
Cl34 -0.00021 0.00007 -0.00006
Cl35 -0.00052 0.00200 0.00101
Cl36 0.00048 -0.00083 -0.00062
Mn1 -0.00332 0.00035 0.00208
Mn2 0.00979 -0.00473 0.00510
Mn3 -0.00050 -0.00129 -0.00084
Mn4 0.00210 -0.02771 0.00172
Ni1 -0.00037 -0.00021 -0.00073
Ni2 -0.00006 0.00058 -0.00023
Ni3 0.00007 0.00023 -0.00132
Ni4 -0.00109 -0.00032 0.00034
Cu1 0.00149 0.00045 0.00087
Cu2 0.00018 0.00116 0.00117
Cu3 0.00160 -0.00120 0.00085
Cu4 0.00339 -0.00696 -0.00237
Zn1 0.00196 -0.00026 0.00008
Zn2 -0.00020 0.00396 0.00259
Zn3 -0.00081 -0.00055 0.00011
Zn4 0.00029 0.00043 0.00001
Zn5 0.00170 0.00030 0.00020
Zn6 -0.00121 0.00342 0.00159

Cl28 moved by -0.00435 -0.00623 0.01293; energy -124500.283625
Cl1 -0.00030 0.00073 0.00043
Cl2 -0.00030 0.00033 -0.00088
Cl3 -0.00028 -0.00008 0.00057
Cl4 -0.00408 0.00072 -0.00091
Cl5 -0.00208 -0.00243 0.00080
Cl6 -0.00077 0.00036 -0.00099
Cl7 0.00016 -0.00068 -0.00069
Cl8 0.00032 0.00011 0.00125
Cl9 0.00514 -0.00428 0.00034
Cl10 0.00003 -0.00021 -0.00043
Cl11 0.00217 0.00187 0.01888
Cl12 -0.00041 -0.00074 0.00009
Cl13 -0.00073 0.00027 0.00042
Cl14 0.00079 0.00001 -0.00110
Cl15 0.00036 0.00048 0.00090
Cl16 -0.00895 0.00098 -0.00430
Cl17 0.00024 -0.00092 -0.00026
Cl18 -0.00083 0.00009 0.00075
Cl19 -0.00040 -0.00029 -0.00144
Cl20 -0.00006 0.00010 0.00098
Cl21 -0.00060 0.00025 0.00015
Cl22 0.00012 -0.00053 -0.00048
Cl23 -0.00026 0.00084 0.00096
Cl24 0.00052 -0.00039 -0.00099
Cl25 -0.00016 0.00033 0.00142
Cl26 -0.00097 0.00171 -0.00082
Cl27 0.00001 -0.00021 0.00308
Cl28 0.02012 0.03228 -0.07453
Cl29 0.00095 -0.00191 0.00106
Cl30 -0.00053 0.00304 0.00183
Cl31 0.00079 -0.00055 -0.00139
Cl32 -0.00043 0.00048 0.00078
Cl33 -0.00555 -0.01092 0.00155
Cl34 -0.00042 -0.00005 0.00042
Cl35 0.00152 0.00119 -0.00165
Cl36 0.00001 -0.00033 -0.00022
Mn1 0.00007 -0.00042 0.00271
Mn2 0.01586 -0.00133 0.01587
Mn3 0.00264 -0.00071 -0.00075
Mn4 -0.00153 -0.01932 0.00426
Ni1 -0.00024 -0.00086 -0.00117
Ni2 0.00035 0.00063 -0.00089
Ni3 -0.00066 -0.00022 -0.00200
Ni4 -0.00124 -0.00084 0.00012
Cu1 0.00006 -0.00191 -0.00071
Cu2 0.00063 0.00143 0.00105
Cu3 0.00138 0.00043 0.00267
Cu4 -0.02552 -0.00124 0.03335
Zn1 0.00118 -0.00039 -0.00066
Zn2 -0.00082 0.00239 0.00228
Zn3 0.00125 -0.00108 -0.00140
Zn4 0.00089 0.00050 -0.00109
Zn5 0.00154 0.00075 -0.00064
Zn6 -0.00099 0.00053 0.00142

Cl28 moved by 0.00435 0.00623 -0.01293; energy -124500.283654
Cl1 0.00003 0.00022 0.00013
Cl2 0.00060 0.00053 -0.00053
Cl3 -0.00001 -0.00019 0.00012
Cl4 0.00349 -0.00032 0.00174
Cl5 0.00155 0.00169 -0.00325
Cl6 -0.00069 0.00044 0.00147
Cl7 0.00056 -0.00051 -0.00015
Cl8 -0.00010 0.00015 0.00085
Cl9 -0.00416 0.00427 -0.00187
Cl10 -0.00003 -0.00015 -0.00087
Cl11 -0.00232 -0.00198 -0.01716
Cl12 -0.00010 -0.00026 -0.00052
Cl13 -0.00110 -0.00018 0.00042
Cl14 -0.00074 -0.00131 0.00028
Cl15 0.00014 0.00032 0.00077
Cl16 0.00685 -0.00033 0.00493
Cl17 0.00031 -0.00087 -0.00016
Cl18 -0.00040 0.00012 0.00085
Cl19 -0.00016 -0.00002 -0.00084
Cl20 0.00014 0.00032 -0.00004
Cl21 0.00027 -0.00032 0.00029
Cl22 -0.00008 -0.00047 -0.00095
Cl23 -0.00029 0.00053 0.00124
Cl24 -0.00020 -0.00025 -0.00129
Cl25 0.00006 0.00008 0.00098
Cl26 0.00138 -0.00322 -0.00155
Cl27 0.00023 0.00011 -0.00278
Cl28 -0.01827 -0.03153 0.07170
Cl29 -0.00121 0.00129 -0.00113
Cl30 0.00009 -0.00289 0.00037
Cl31 0.00030 -0.00027 -0.00057
Cl32 -0.00026 0.00052 0.00033
Cl33 0.00741 0.00986 -0.00247
Cl34 -0.00011 0.00025 -0.00046
Cl35 -0.00143 0.00020 0.00260
Cl36 0.00063 -0.00027 -0.00054
Mn1 -0.00124 0.00132 -0.00009
Mn2 -0.01470 -0.00002 -0.01845
Mn3 -0.00009 -0.00033 -0.00172
Mn4 0.00011 0.01989 -0.00183
Ni1 -0.00027 -0.00051 -0.00032
Ni2 -0.00098 0.00056 0.00064
Ni3 0.00066 0.00027 -0.00072
Ni4 -0.00013 -0.00027 0.00108
Cu1 0.00144 0.00050 -0.00091
Cu2 -0.00011 0.00009 0.00073
Cu3 -0.00054 -0.00015 -0.00135
Cu4 0.02231 0.00045 -0.03177
Zn1 0.00077 -0.00014 -0.00108
Zn2 -0.00054 0.00270 0.00174
Zn3 0.00043 -0.00098 -0.00115
Zn4 -0.00044 0.00038 0.00083
Zn5 0.00156 -0.00062 0.00174
Zn6 -0.00067 0.00128 0.00067

Cl29 moved by 0.01500 0.00000 -0.00001; energy -124500.283669
Cl1 0.00010 0.00081 0.00039
Cl2 0.00053 0.00074 -0.00063
Cl3 0.00054 -0.00015 0.00016
Cl4 -0.00015 0.00019 0.00057
Cl5 0.01643 -0.00041 -0.00082
Cl6 -0.00077 0.00040 0.00039
Cl7 0.00259 0.00392 0.00231
Cl8 -0.00014 0.00004 0.00135
Cl9 0.00024 -0.00010 -0.00064
Cl10 0.00124 0.00042 0.00067
Cl11 -0.00010 -0.00011 0.00073
Cl12 0.00109 -0.00053 -0.00046
Cl13 -0.00102 -0.00002 0.00062
Cl14 0.00039 -0.00095 -0.00061
Cl15 0.00194 0.00548 0.00445
Cl16 -0.00016 0.00210 -0.00117
Cl17 0.01316 -0.00132 0.00003
Cl18 -0.00059 0.00012 0.00067
Cl19 0.00058 -0.00006 -0.00111
Cl20 -0.00010 0.00017 0.00021
Cl21 0.00014 0.00025 0.00026
Cl22 -0.00681 -0.00060 -0.00387
Cl23 -0.00027 0.00067 0.00129
Cl24 0.00537 -0.00979 0.00382
Cl25 0.00009 -0.00003 0.00087
Cl26 -0.00048 -0.00088 -0.00114
Cl27 0.00180 -0.00478 -0.00318
Cl28 0.00057 -0.00077 0.00036
Cl29 -0.07785 0.00023 0.00242
Cl30 -0.00045 0.00012 0.00121
Cl31 0.00341 -0.00586 -0.00461
Cl32 -0.00011 0.00062 0.00053
Cl33 0.00121 -0.00068 -0.00065
Cl34 -0.00047 -0.00003 0.00004
Cl35 0.00012 0.00065 0.00026
Cl36 0.00576 0.01031 -0.00465
Mn1 -0.00030 -0.00064 0.00124
Mn2 0.00021 -0.00055 -0.00167
Mn3 0.00110 -0.00074 -0.00109
Mn4 -0.00038 0.00207 0.00134
Ni1 -0.00113 -0.00136 -0.00151
Ni2 -0.00392 0.00047 0.00082
Ni3 0.00164 0.00026 -0.00152
Ni4 0.01713 -0.00256 0.01083
Cu1 0.00079 -0.00079 -0.00095
Cu2 -0.00217 -0.00091 0.00011
Cu3 -0.00010 -0.00022 0.00071
Cu4 -0.00032 -0.00047 -0.00004
Zn1 0.00093 0.00007 -0.00089
Zn2 -0.00375 0.00412 0.00288
Zn3 0.00088 -0.00128 -0.00108
Zn4 -0.00092 0.00063 0.00079
Zn5 0.01791 -0.00026 -0.01105
Zn6 0.00454 0.00202 0.00101

Cl29 moved by -0.01500 0.00000 0.00001; energy -124500.283672
Cl1 -0.00036 0.00013 0.00017
Cl2 -0.00024 0.00010 -0.00081
Cl3 -0.00083 -0.00011 0.00054
Cl4 -0.00042 0.00022 0.00023
Cl5 -0.01657 -0.00041 -0.00152
Cl6 -0.00070 0.00046 0.00012
Cl7 -0.00189 -0.00508 -0.00315
Cl8 0.00037 0.00019 0.00075
Cl9 0.00071 0.00011 -0.00089
Cl10 -0.00123 -0.00082 -0.00199
Cl11 -0.00011 -0.00006 0.00058
Cl12 -0.00159 -0.00045 0.00002
Cl13 -0.00080 0.00010 0.00026
Cl14 -0.00040 -0.00036 -0.00020
Cl15 -0.00143 -0.00473 -0.00278
Cl16 -0.00199 -0.00148 0.00191
Cl17 -0.01299 -0.00045 -0.00047
Cl18 -0.00064 0.00009 0.00093
Cl19 -0.00116 -0.00025 -0.00117
Cl20 0.00018 0.00026 0.00075
Cl21 -0.00044 -0.00034 0.00014
Cl22 0.00684 -0.00039 0.00256
Cl23 -0.00025 0.00071 0.00093
Cl24 -0.00503 0.00925 -0.00619
Cl25 -0.00018 0.00043 0.00154
Cl26 0.00090 -0.00062 -0.00127
Cl27 -0.00156 0.00464 0.00357
Cl28 -0.00023 0.00166 -0.00126
Cl29 0.07772 -0.00076 0.00024
Cl30 -0.00001 0.00008 0.00098
Cl31 -0.00229 0.00508 0.00266
Cl32 -0.00058 0.00038 0.00058
Cl33 0.00079 -0.00019 -0.00032
Cl34 -0.00009 0.00023 -0.00006
Cl35 0.00004 0.00069 0.00064
Cl36 -0.00512 -0.01076 0.00383
Mn1 -0.00090 0.00157 0.00139
Mn2 0.00058 -0.00096 -0.00092
Mn3 0.00143 -0.00029 -0.00140
Mn4 -0.00112 -0.00120 0.00136
Ni1 0.00061 -0.00001 0.00003
Ni2 0.00331 0.00071 -0.00102
Ni3 -0.00165 -0.00024 -0.00120
Ni4 -0.01984 0.00141 -0.01106
Cu1 0.00071 -0.00063 -0.00068
Cu2 0.00270 0.00244 0.00168
Cu3 0.00096 0.00049 0.00061
Cu4 -0.00099 -0.00066 -0.00023
Zn1 0.00101 -0.00062 -0.00086
Zn2 0.00239 0.00096 0.00116
Zn3 0.00081 -0.00075 -0.00148
Zn4 0.00140 0.00024 -0.00106
Zn5 -0.01366 0.00026 0.01074
Zn6 -0.00622 -0.00027 0.00109

Cl29 moved by -0.00480 0.01421 0.00001; energy -124500.283663
Cl1 0.00006 0.00081 0.00040
Cl2 0.00030 0.00079 -0.00069
Cl3 -0.00041 -0.00015 0.00044
Cl4 -0.00031 0.00046 0.00037
Cl5 -0.00774 -0.00200 -0.00149
Cl6 -0.00077 0.00049 0.00033
Cl7 0.00546 0.00332 0.00306
Cl8 0.00028 0.00030 0.00145
Cl9 0.00048 0.00054 -0.00056
Cl10 0.00023 -0.00177 -0.00082
Cl11 -0.00018 -0.00005 0.00056
Cl12 -0.00056 -0.00119 -0.00006
Cl13 -0.00087 0.00053 0.00058
Cl14 -0.00045 0.00018 -0.00025
Cl15 0.00421 0.00330 0.00482
Cl16 0.00032 0.00207 -0.00133
Cl17 -0.00313 -0.00242 -0.00062
Cl18 -0.00062 0.00007 0.00096
Cl19 -0.00030 -0.00025 -0.00118
Cl20 0.00001 0.00049 0.00114
Cl21 0.00000 0.00040 0.00040
Cl22 0.00267 -0.00254 0.00361
Cl23 -0.00023 0.00074 0.00096
Cl24 -0.01381 0.00994 -0.01205
Cl25 -0.00039 0.00090 0.00161
Cl26 0.00039 -0.00065 -0.00116
Cl27 -0.00416 0.00675 0.00589
Cl28 -0.00087 0.00259 -0.00191
Cl29 0.02522 -0.07485 0.00706
Cl30 -0.00013 0.00011 0.00118
Cl31 -0.00743 0.00784 0.00592
Cl32 -0.00029 0.00049 0.00077
Cl33 0.00070 0.00023 -0.00017
Cl34 -0.00037 -0.00045 -0.00007
Cl35 0.00009 0.00071 0.00039
Cl36 0.00938 0.00332 -0.00632
Mn1 -0.00076 -0.00095 0.00098
Mn2 0.00088 -0.00103 -0.00089
Mn3 0.00084 -0.00047 -0.00094
Mn4 -0.00082 -0.00252 0.00106
Ni1 -0.00127 -0.00035 -0.00182
Ni2 0.00097 0.00145 -0.00066
Ni3 -0.00078 -0.00111 -0.00340
Ni4 -0.01141 0.00949 -0.00573
Cu1 0.00074 -0.00086 -0.00094
Cu2 -0.00090 0.00221 0.00050
Cu3 0.00066 -0.00048 0.00035
Cu4 -0.00076 -0.00086 0.00039
Zn1 0.00111 -0.00090 -0.00105
Zn2 0.00240 0.00291 0.00138
Zn3 0.00071 -0.00099 -0.00150
Zn4 0.00217 0.00039 -0.00197
Zn5 0.00138 0.00476 0.00057
Zn6 -0.00194 0.02828 0.00048

Cl29 moved by 0.00480 -0.01421 -0.00001; energy -124500.283686
Cl1 -0.00031 0.00013 0.00017
Cl2 -0.00001 0.00006 -0.00075
Cl3 0.00012 -0.00009 0.00027
Cl4 -0.00026 -0.00006 0.00042
Cl5 0.00715 0.00122 -0.00088
Cl6 -0.00069 0.00038 0.00019
Cl7 -0.00469 -0.00452 -0.00387
Cl8 -0.00005 -0.00008 0.00065
Cl9 0.00048 -0.00053 -0.00097
Cl10 -0.00021 0.00134 -0.00047
Cl11 -0.00003 -0.00012 0.00076
Cl12 0.00006 0.00020 -0.00038
Cl13 -0.00095 -0.00044 0.00031
Cl14 0.00042 -0.00148 -0.00055
Cl15 -0.00375 -0.00249 -0.00316
Cl16 -0.00249 -0.00144 0.00207
Cl17 0.00371 0.00063 0.00020
Cl18 -0.00061 0.00014 0.00064
Cl19 -0.00030 -0.00007 -0.00110
Cl20 0.00007 -0.00006 -0.00019
Cl21 -0.00029 -0.00049 -0.00001
Cl22 -0.00264 0.00157 -0.00491
Cl23 -0.00030 0.00065 0.00126
Cl24 0.01376 -0.01032 0.00939
Cl25 0.00030 -0.00051 0.00080
Cl26 0.00004 -0.00091 -0.00126
Cl27 0.00451 -0.00698 -0.00561
Cl28 0.00126 -0.00174 0.00106
Cl29 -0.02541 0.07117 -0.00694
Cl30 -0.00032 0.00009 0.00103
Cl31 0.00832 -0.00848 -0.00769
Cl32 -0.00040 0.00050 0.00034
Cl33 0.00129 -0.00110 -0.00079
Cl34 -0.00016 0.00065 0.00004
Cl35 0.00008 0.00063 0.00050
Cl36 -0.00862 -0.00394 0.00546
Mn1 -0.00043 0.00186 0.00166
Mn2 -0.00009 -0.00048 -0.00171
Mn3 0.00170 -0.00056 -0.00154
Mn4 -0.00068 0.00337 0.00165
Ni1 0.00075 -0.00103 0.00033
Ni2 -0.00159 -0.00026 0.00039
Ni3 0.00079 0.00111 0.00068
Ni4 0.00998 -0.01064 0.00690
Cu1 0.00075 -0.00056 -0.00069
Cu2 0.00143 -0.00066 0.00130
Cu3 0.00021 0.00075 0.00098
Cu4 -0.00055 -0.00026 -0.00065
Zn1 0.00083 0.00035 -0.00070
Zn2 -0.00374 0.00221 0.00267
Zn3 0.00098 -0.00104 -0.00107
Zn4 -0.00171 0.00048 0.00170
Zn5 0.00185 -0.00454 0.00041
Zn6 0.00042 -0.02357 0.00169

Cl29 moved by -0.00435 -0.00623 0.01293; energy -124500.283577
Cl1 -0.00025 0.00042 0.00059
Cl2 0.00006 0.00028 -0.00099
Cl3 -0.00029 -0.00013 0.00029
Cl4 -0.00029 0.00021 0.00039
Cl5 -0.00503 0.00021 -0.00296
Cl6 -0.00056 0.00048 0.00031
Cl7 0.00116 0.00008 -0.00140
Cl8 0.00052 0.00056 0.00111
Cl9 0.00079 -0.00002 -0.00061
Cl10 0.00060 0.00046 -0.00165
Cl11 0.00002 -0.00007 0.00089
Cl12 -0.00068 -0.00017 -0.00033
Cl13 -0.00068 0.00017 0.00058
Cl14 -0.00016 -0.00079 -0.00081
Cl15 -0.00012 0.00052 -0.00084
Cl16 -0.00334 -0.00320 0.00328
Cl17 -0.00401 -0.00030 -0.00215
Cl18 -0.00077 0.00016 0.00104
Cl19 -0.00071 -0.00016 -0.00123
Cl20 -0.00015 0.00054 0.00061
Cl21 -0.00042 -0.00027 0.00060
Cl22 0.00382 0.00270 0.01934
Cl23 -0.00022 0.00056 0.00137
Cl24 0.00801 -0.00671 0.00213
Cl25 -0.00015 0.00018 0.00140
Cl26 0.00052 -0.00057 -0.00166
Cl27 -0.00073 0.00250 0.00063
Cl28 0.00105 -0.00104 0.00064
Cl29 0.02256 0.03813 -0.07848
Cl30 0.00004 0.00018 0.00308
Cl31 -0.00180 0.00375 -0.00012
Cl32 -0.00046 0.00060 0.00073
Cl33 0.00067 -0.00044 -0.00035
Cl34 -0.00007 0.00034 -0.00054
Cl35 -0.00012 0.00063 0.00086
Cl36 -0.00987 -0.01262 0.00436
Mn1 -0.00081 0.00028 0.00151
Mn2 -0.00022 -0.00091 -0.00186
Mn3 0.00199 -0.00038 -0.00214
Mn4 -0.00088 -0.00013 0.00165
Ni1 -0.00010 -0.00091 -0.00035
Ni2 0.00051 0.00038 0.00080
Ni3 -0.00042 -0.00216 -0.00085
Ni4 0.00887 -0.00424 0.02205
Cu1 0.00009 -0.00103 -0.00131
Cu2 0.00135 0.00075 0.00312
Cu3 0.00084 0.00073 0.00084
Cu4 -0.00068 -0.00028 -0.00120
Zn1 0.00093 -0.00041 -0.00135
Zn2 0.00002 0.00177 0.00396
Zn3 0.00133 -0.00095 -0.00203
Zn4 0.00064 0.00031 -0.00018
Zn5 -0.01962 -0.00035 0.02245
Zn6 -0.00280 -0.01964 0.00481

Cl29 moved by 0.00435 0.00623 -0.01293; energy -124500.283564
Cl1 -0.00001 0.00052 -0.00002
Cl2 0.00023 0.00056 -0.00046
Cl3 -0.00001 -0.00012 0.00043
Cl4 -0.00028 0.00019 0.00040
Cl5 0.00438 -0.00102 0.00061
Cl6 -0.00090 0.00039 0.00020
Cl7 -0.00048 -0.00133 0.00051
Cl8 -0.00030 -0.00035 0.00099
Cl9 0.00017 0.00003 -0.00092
Cl10 -0.00061 -0.00087 0.00038
Cl11 -0.00023 -0.00010 0.00043
Cl12 0.00018 -0.00082 -0.00011
Cl13 -0.00113 -0.00008 0.00032
Cl14 0.00013 -0.00052 0.00000
Cl15 0.00065 0.00034 0.00257
Cl16 0.00110 0.00369 -0.00246
Cl17 0.00459 -0.00147 0.00171
Cl18 -0.00046 0.00006 0.00056
Cl19 0.00012 -0.00017 -0.00104
Cl20 0.00024 -0.00011 0.00036
Cl21 0.00012 0.00017 -0.00021
Cl22 -0.00391 -0.00381 -0.02136
Cl23 -0.00031 0.00083 0.00085
Cl24 -0.00779 0.00613 -0.00446
Cl25 0.00006 0.00022 0.00102
Cl26 -0.00009 -0.00094 -0.00076
Cl27 0.00096 -0.00255 -0.00018
Cl28 -0.00069 0.00191 -0.00153
Cl29 -0.02392 -0.03888 0.08004
Cl30 -0.00048 0.00003 -0.00079
Cl31 0.00293 -0.00459 -0.00191
Cl32 -0.00024 0.00040 0.00039
Cl33 0.00133 -0.00044 -0.00062
Cl34 -0.00049 -0.00014 0.00053
Cl35 0.00028 0.00071 0.00004
Cl36 0.01077 0.01235 -0.00525
Mn1 -0.00037 0.00064 0.00113
Mn2 0.00100 -0.00060 -0.00075
Mn3 0.00056 -0.00066 -0.00036
Mn4 -0.00061 0.00100 0.00107
Ni1 -0.00042 -0.00047 -0.00115
Ni2 -0.00111 0.00081 -0.00106
Ni3 0.00039 0.00219 -0.00190
Ni4 -0.01065 0.00300 -0.02106
Cu1 0.00138 -0.00039 -0.00033
Cu2 -0.00082 0.00081 -0.00133
Cu3 0.00003 -0.00043 0.00049
Cu4 -0.00064 -0.00084 0.00091
Zn1 0.00101 -0.00014 -0.00041
Zn2 -0.00139 0.00333 0.00010
Zn3 0.00038 -0.00109 -0.00055
Zn4 -0.00016 0.00055 -0.00011
Zn5 0.02437 0.00013 -0.02255
Zn6 0.00108 0.02192 -0.00241

Cl30 moved by 0.01500 0.00000 -0.00001; energy -124500.283576
Cl1 -0.01165 0.00074 -0.00070
Cl2 0.00042 0.00065 -0.00062
Cl3 -0.00044 0.00012 -0.00008
Cl4 0.00043 0.00013 0.00037
Cl5 -0.00033 -0.00039 -0.00139
Cl6 0.02075 -0.00247 -0.00232
Cl7 0.00134 0.00070 -0.00176
Cl8 0.00153 0.00497 0.00420
Cl9 0.00055 -0.00029 -0.00087
Cl10 -0.00021 -0.00022 -0.00062
Cl11 0.00130 -0.00665 0.00247
Cl12 -0.00026 -0.00057 -0.00017
Cl13 -0.00176 0.00071 0.00068
Cl14 -0.00007 -0.00075 -0.00014
Cl15 0.00010 0.00055 0.00107
Cl16 0.00043 0.00359 0.00244
Cl17 0.00031 -0.00092 -0.00008
Cl18 0.01248 0.00129 0.00153
Cl19 0.00002 -0.00007 -0.00106
Cl20 0.00093 0.00052 0.00044
Cl21 0.00019 0.00037 0.00039
Cl22 0.00024 -0.00014 -0.00059
Cl23 0.00098 0.00035 0.00104
Cl24 0.00014 -0.00033 -0.00095
Cl25 -0.00062 0.00026 0.00113
Cl26 0.00013 -0.00088 -0.00127
Cl27 0.00036 0.00017 0.00023
Cl28 0.00081 -0.00190 -0.00175
Cl29 -0.00033 -0.00032 0.00023
Cl30 -0.09026 -0.00118 -0.00678
Cl31 0.00164 -0.00210 0.00056
Cl32 0.00314 -0.00724 -0.00541
Cl33 0.00090 -0.00028 -0.00023
Cl34 0.00004 -0.00022 -0.00060
Cl35 0.00431 0.01152 -0.00317
Cl36 0.00020 -0.00042 -0.00053
Mn1 -0.00083 0.00014 0.00119
Mn2 -0.00079 0.00173 -0.00075
Mn3 -0.00093 -0.00232 -0.00227
Mn4 -0.00041 0.00150 0.00124
Ni1 0.00169 -0.00149 -0.00039
Ni2 -0.00038 0.00074 0.00004
Ni3 -0.00056 -0.00072 -0.00175
Ni4 -0.00066 -0.00072 0.00049
Cu1 0.03649 -0.00066 0.02421
Cu2 0.00005 0.00077 0.00106
Cu3 0.00035 -0.00063 0.00035
Cu4 0.00246 -0.00067 -0.00039
Zn1 -0.00381 -0.00034 -0.00057
Zn2 -0.00122 0.00264 0.00161
Zn3 0.02097 -0.00039 -0.01280
Zn4 -0.00147 0.00021 0.00129
Zn5 0.00159 -0.00014 0.00084
Zn6 -0.00029 0.00106 0.00092

Cl30 moved by -0.01500 0.00000 0.00001; energy -124500.283587
Cl1 0.01143 0.00019 0.00108
Cl2 -0.00012 0.00020 -0.00081
Cl3 0.00016 -0.00038 0.00077
Cl4 -0.00100 0.00027 0.00042
Cl5 -0.00028 -0.00043 -0.00097
Cl6 -0.02168 0.00330 0.00289
Cl7 -0.00061 -0.00188 0.00089
Cl8 -0.00133 -0.00472 -0.00210
Cl9 0.00040 0.00031 -0.00065
Cl10 0.00021 -0.00015 -0.00068
Cl11 -0.00154 0.00651 -0.00115
Cl12 -0.00025 -0.00043 -0.00026
Cl13 0.00010 -0.00059 0.00035
Cl14 0.00008 -0.00056 -0.00070
Cl15 0.00040 0.00025 0.00060
Cl16 -0.00256 -0.00300 -0.00175
Cl17 0.00025 -0.00087 -0.00033
Cl18 -0.01408 -0.00112 0.00003
Cl19 -0.00059 -0.00024 -0.00122
Cl20 -0.00085 -0.00008 0.00052
Cl21 -0.00051 -0.00044 0.00003
Cl22 -0.00020 -0.00086 -0.00084
Cl23 -0.00151 0.00102 0.00118
Cl24 0.00019 -0.00031 -0.00133
Cl25 0.00057 0.00014 0.00126
Cl26 0.00030 -0.00062 -0.00113
Cl27 -0.00012 -0.00026 0.00019
Cl28 -0.00047 0.00281 0.00082
Cl29 0.00011 -0.00035 -0.00025
Cl30 0.08906 0.00139 0.00527
Cl31 -0.00056 0.00131 -0.00257
Cl32 -0.00385 0.00837 0.00660
Cl33 0.00109 -0.00058 -0.00076
Cl34 -0.00057 0.00042 0.00057
Cl35 -0.00414 -0.01032 0.00413
Cl36 0.00043 -0.00019 -0.00024
Mn1 -0.00036 0.00078 0.00145
Mn2 0.00162 -0.00325 -0.00186
Mn3 0.00346 0.00131 -0.00021
Mn4 -0.00108 -0.00066 0.00145
Ni1 -0.00222 0.00016 -0.00110
Ni2 -0.00023 0.00044 -0.00031
Ni3 0.00055 0.00071 -0.00098
Ni4 -0.00073 -0.00038 0.00070
Cu1 -0.03308 -0.00076 -0.02374
Cu2 0.00047 0.00078 0.00074
Cu3 0.00052 0.00091 0.00097
Cu4 -0.00380 -0.00046 0.00013
Zn1 0.00574 -0.00021 -0.00119
Zn2 -0.00012 0.00246 0.00243
Zn3 -0.02074 -0.00166 0.01183
Zn4 0.00194 0.00067 -0.00158
Zn5 0.00152 0.00029 0.00024
Zn6 -0.00139 0.00078 0.00120

Cl30 moved by -0.00480 0.01421 0.00001; energy -124500.283874
Cl1 0.00281 -0.00194 0.00210
Cl2 0.00027 0.00067 -0.00055
Cl3 -0.00009 -0.00002 0.00097
Cl4 -0.00055 0.00020 0.00045
Cl5 -0.00036 -0.00044 -0.00104
Cl6 -0.00702 -0.00054 0.00023
Cl7 0.00138 0.00025 -0.00150
Cl8 0.00339 0.00376 0.00454
Cl9 0.00014 0.00055 -0.00075
Cl10 0.00001 0.00025 -0.00049
Cl11 -0.00652 0.01007 -0.00460
Cl12 -0.00023 -0.00044 -0.00019
Cl13 -0.00040 -0.00191 0.00036
Cl14 0.00001 -0.00019 -0.00031
Cl15 0.00035 0.00052 0.00113
Cl16 0.00205 0.00302 0.00290
Cl17 0.00027 -0.00087 -0.00017
Cl18 -0.00492 -0.00149 0.00053
Cl19 -0.00030 -0.00004 -0.00113
Cl20 -0.00028 0.00006 0.00051
Cl21 -0.00005 0.00025 0.00029
Cl22 0.00022 -0.00016 -0.00059
Cl23 -0.00038 0.00021 0.00107
Cl24 0.00021 -0.00025 -0.00120
Cl25 0.00004 -0.00055 0.00115
Cl26 0.00002 -0.00032 -0.00099
Cl27 0.00016 -0.00014 0.00038
Cl28 -0.00446 0.00578 0.00384
Cl29 -0.00002 -0.00033 0.00000
Cl30 0.02726 -0.04427 0.00799
Cl31 -0.00114 0.00152 -0.00278
Cl32 -0.00674 0.00916 0.00816
Cl33 0.00118 0.00019 -0.00036
Cl34 -0.00067 0.00086 0.00049
Cl35 0.00814 0.00487 -0.00532
Cl36 0.00022 -0.00018 -0.00041
Mn1 -0.00047 0.00000 0.00115
Mn2 0.00276 -0.00065 -0.00174
Mn3 -0.00010 0.00051 -0.00192
Mn4 -0.00072 -0.00175 0.00119
Ni1 -0.00106 -0.00117 -0.00274
Ni2 -0.00019 0.00018 -0.00034
Ni3 -0.00097 0.00042 -0.00242
Ni4 -0.00073 -0.00069 0.00048
Cu1 -0.01308 0.00563 -0.01038
Cu2 0.00009 0.00089 0.00106
Cu3 0.00024 -0.00041 0.00042
Cu4 -0.00202 0.00252 -0.00068
Zn1 0.00199 0.00044 -0.00099
Zn2 -0.00032 0.00233 0.00233
Zn3 -0.00221 0.00227 0.00029
Zn4 0.00228 0.00069 -0.00211
Zn5 0.00150 0.00007 0.00034
Zn6 -0.00100 0.00059 0.00135

Cl30 moved by 0.00480 -0.01421 -0.00001; energy -124500.283865
Cl1 -0.00307 0.00286 -0.00173
Cl2 0.00003 0.00019 -0.00087
Cl3 -0.00019 -0.00024 -0.00028
Cl4 -0.00001 0.00021 0.00034
Cl5 -0.00025 -0.00039 -0.00133
Cl6 0.00555 0.00143 0.00031
Cl7 -0.00065 -0.00146 0.00064
Cl8 -0.00312 -0.00349 -0.00239
Cl9 0.00082 -0.00054 -0.00077
Cl10 -0.00001 -0.00062 -0.00080
Cl11 0.00647 -0.01053 0.00607
Cl12 -0.00028 -0.00056 -0.00024
Cl13 -0.00139 0.00202 0.00053
Cl14 0.00001 -0.00113 -0.00053
Cl15 0.00015 0.00028 0.00054
Cl16 -0.00421 -0.00238 -0.00220
Cl17 0.00028 -0.00092 -0.00025
Cl18 0.00370 0.00169 0.00107
Cl19 -0.00027 -0.00026 -0.00115
Cl20 0.00035 0.00036 0.00045
Cl21 -0.00028 -0.00032 0.00014
Cl22 -0.00017 -0.00084 -0.00084
Cl23 -0.00015 0.00117 0.00114
Cl24 0.00011 -0.00040 -0.00107
Cl25 -0.00013 0.00095 0.00126
Cl26 0.00042 -0.00119 -0.00141
Cl27 0.00009 0.00004 0.00004
Cl28 0.00499 -0.00504 -0.00494
Cl29 -0.00020 -0.00035 -0.00005
Cl30 -0.02762 0.04539 -0.00585
Cl31 0.00218 -0.00230 0.00075
Cl32 0.00587 -0.00798 -0.00687
Cl33 0.00081 -0.00104 -0.00063
Cl34 0.00014 -0.00066 -0.00051
Cl35 -0.00818 -0.00351 0.00638
Cl36 0.00041 -0.00043 -0.00035
Mn1 -0.00073 0.00092 0.00148
Mn2 -0.00199 -0.00088 -0.00087
Mn3 0.00263 -0.00155 -0.00055
Mn4 -0.00077 0.00263 0.00149
Ni1 0.00054 -0.00016 0.00124
Ni2 -0.00043 0.00100 0.00007
Ni3 0.00095 -0.00038 -0.00031
Ni4 -0.00064 -0.00041 0.00071
Cu1 0.01455 -0.00690 0.00866
Cu2 0.00043 0.00064 0.00073
Cu3 0.00063 0.00067 0.00090
Cu4 0.00066 -0.00444 0.00039
Zn1 -0.00004 -0.00098 -0.00074
Zn2 -0.00102 0.00277 0.00170
Zn3 0.00388 -0.00445 -0.00282
Zn4 -0.00180 0.00019 0.00182
Zn5 0.00160 0.00008 0.00074
Zn6 -0.00067 0.00124 0.00075

Cl30 moved by -0.00435 -0.00623 0.01293; energy -124500.283570
Cl1 0.00440 0.00366 0.02315
Cl2 0.00001 0.00013 -0.00047
Cl3 -0.00026 0.00003 0.00050
Cl4 -0.00045 0.00009 0.00029
Cl5 -0.00040 -0.00032 -0.00099
Cl6 -0.00509 0.00092 -0.00320
Cl7 -0.00174 -0.00274 0.00188
Cl8 0.00000 0.00009 -0.00038
Cl9 0.00046 -0.00014 -0.00105
Cl10 0.00017 -0.00008 -0.00051
Cl11 0.00387 -0.00624 0.00234
Cl12 -0.00027 -0.00045 -0.00009
Cl13 -0.00058 0.00079 -0.00145
Cl14 0.00025 -0.00084 -0.00036
Cl15 0.00052 0.00071 0.00085
Cl16 -0.00080 0.00105 -0.00036
Cl17 0.00038 -0.00078 -0.00008
Cl18 -0.00399 0.00023 -0.00044
Cl19 -0.00034 -0.00020 -0.00127
Cl20 -0.00018 0.00011 0.00038
Cl21 -0.00025 -0.00030 -0.00014
Cl22 -0.00009 -0.00062 -0.00042
Cl23 -0.00067 0.00104 0.00098
Cl24 0.00021 -0.00028 -0.00090
Cl25 0.00052 0.00032 0.00063
Cl26 0.00014 -0.00086 -0.00108
Cl27 -0.00001 -0.00001 0.00032
Cl28 -0.00022 0.00212 -0.00037
Cl29 0.00004 -0.00025 0.00184
Cl30 0.02174 0.02486 -0.08798
Cl31 0.00207 -0.00196 0.00050
Cl32 -0.00222 0.00513 0.00215
Cl33 0.00113 -0.00062 -0.00083
Cl34 -0.00041 0.00014 0.00030
Cl35 -0.00793 -0.01255 0.00471
Cl36 0.00035 -0.00033 -0.00006
Mn1 -0.00035 0.00122 0.00150
Mn2 0.00047 -0.00130 -0.00020
Mn3 0.00234 -0.00047 0.00068
Mn4 -0.00093 0.00045 0.00170
Ni1 -0.00085 -0.00235 -0.00046
Ni2 -0.00037 0.00039 -0.00055
Ni3 0.00034 0.00002 -0.00093
Ni4 -0.00112 -0.00088 0.00010
Cu1 0.01563 -0.00290 0.03194
Cu2 0.00091 0.00057 0.00023
Cu3 0.00027 0.00003 0.00093
Cu4 -0.00187 -0.00816 0.00178
Zn1 0.00182 -0.00037 -0.00017
Zn2 -0.00123 0.00237 0.00145
Zn3 -0.02752 -0.00245 0.02425
Zn4 0.00087 0.00056 -0.00044
Zn5 0.00206 0.00005 -0.00022
Zn6 -0.00083 0.00134 0.00006

Cl30 moved by 0.00435 0.00623 -0.01293; energy -124500.283552
Cl1 -0.00452 -0.00262 -0.02200
Cl2 0.00030 0.00074 -0.00094
Cl3 -0.00003 -0.00029 0.00019
Cl4 -0.00012 0.00032 0.00050
Cl5 -0.00021 -0.00051 -0.00138
Cl6 0.00358 -0.00009 0.00375
Cl7 0.00255 0.00164 -0.00282
Cl8 0.00019 0.00012 0.00247
Cl9 0.00049 0.00016 -0.00047
Cl10 -0.00017 -0.00028 -0.00078
Cl11 -0.00402 0.00600 -0.00104
Cl12 -0.00024 -0.00056 -0.00034
Cl13 -0.00117 -0.00069 0.00233
Cl14 -0.00023 -0.00047 -0.00049
Cl15 -0.00002 0.00008 0.00082
Cl16 -0.00132 -0.00039 0.00111
Cl17 0.00017 -0.00102 -0.00034
Cl18 0.00282 -0.00001 0.00205
Cl19 -0.00022 -0.00010 -0.00101
Cl20 0.00027 0.00032 0.00057
Cl21 -0.00009 0.00023 0.00058
Cl22 0.00014 -0.00038 -0.00102
Cl23 0.00015 0.00034 0.00124
Cl24 0.00011 -0.00037 -0.00138
Cl25 -0.00057 0.00007 0.00175
Cl26 0.00029 -0.00063 -0.00132
Cl27 0.00026 -0.00009 0.00010
Cl28 0.00055 -0.00121 -0.00054
Cl29 -0.00027 -0.00043 -0.00196
Cl30 -0.02085 -0.02472 0.08800
Cl31 -0.00102 0.00117 -0.00251
Cl32 0.00154 -0.00414 -0.00107
Cl33 0.00086 -0.00025 -0.00016
Cl34 -0.00011 0.00005 -0.00034
Cl35 0.00787 0.01357 -0.00369
Cl36 0.00028 -0.00028 -0.00071
Mn1 -0.00084 -0.00034 0.00113
Mn2 0.00033 -0.00021 -0.00240
Mn3 0.00019 -0.00060 -0.00315
Mn4 -0.00056 0.00039 0.00099
Ni1 0.00036 0.00100 -0.00101
Ni2 -0.00024 0.00080 0.00029
Ni3 -0.00036 0.00001 -0.00180
Ni4 -0.00024 -0.00022 0.00110
Cu1 -0.01353 0.00168 -0.03325
Cu2 -0.00042 0.00099 0.00157
Cu3 0.00059 0.00023 0.00039
Cu4 0.00056 0.00685 -0.00216
Zn1 0.00008 -0.00018 -0.00157
Zn2 -0.00011 0.00273 0.00260
Zn3 0.02717 0.00065 -0.02540
Zn4 -0.00042 0.00033 0.00018
Zn5 0.00103 0.00011 0.00131
Zn6 -0.00084 0.00047 0.00207

Cl31 moved by 0.01500 0.00000 -0.00001; energy -124500.283773
Cl1 -0.00022 0.00049 0.00038
Cl2 0.00137 0.00067 -0.00064
Cl3 0.00017 0.00029 0.00050
Cl4 0.00016 0.00065 0.00058
Cl5 0.00043 -0.00049 -0.00125
Cl6 -0.00050 0.00043 0.00025
Cl7 0.01452 0.00020 -0.00057
Cl8 0.00009 0.00010 0.00118
Cl9 0.00176 0.00327 0.00116
Cl10 -0.00013 -0.00019 -0.00032
Cl11 -0.00030 -0.00019 0.00071
Cl12 -0.00077 -0.00039 -0.00037
Cl13 -0.00084 0.00008 0.00053
Cl14 0.00473 -0.01114 0.00333
Cl15 0.00003 0.00027 0.00100
Cl16 -0.00104 -0.00007 0.00020
Cl17 0.00271 0.00522 0.00435
Cl18 0.00047 0.00185 -0.00077
Cl19 0.01276 -0.00026 -0.00066
Cl20 0.00002 0.00024 0.00031
Cl21 0.00055 -0.00004 0.00021
Cl22 -0.00024 -0.00046 -0.00115
Cl23 0.00005 0.00098 0.00115
Cl24 -0.00677 -0.00036 -0.00060
Cl25 -0.00005 0.00018 0.00089
Cl26 0.00418 0.00976 -0.00518
Cl27 0.00026 -0.00031 -0.00022
Cl28 -0.00023 0.00034 -0.00038
Cl29 0.00274 -0.00774 -0.00538
Cl30 0.00088 -0.00130 0.00263
Cl31 -0.06462 0.00095 0.00068
Cl32 -0.00062 0.00052 0.00053
Cl33 0.00299 -0.00427 -0.00283
Cl34 -0.00008 0.00013 -0.00004
Cl35 0.00005 0.00047 0.00032
Cl36 -0.00002 -0.00031 -0.00005
Mn1 -0.00340 -0.00143 0.00022
Mn2 0.00055 -0.00175 -0.00143
Mn3 0.00087 -0.00084 -0.00124
Mn4 0.00459 -0.00029 0.00126
Ni1 -0.00020 -0.00081 -0.00092
Ni2 -0.00145 0.00037 -0.00100
Ni3 0.00005 0.00026 -0.00133
Ni4 0.00136 -0.00049 0.00060
Cu1 0.00034 -0.00075 -0.00109
Cu2 -0.00244 0.00091 0.00080
Cu3 -0.00185 0.00143 0.00157
Cu4 -0.00019 0.00052 -0.00006
Zn1 0.00071 -0.00040 -0.00052
Zn2 0.01267 0.00223 0.00993
Zn3 0.00133 -0.00090 -0.00110
Zn4 0.00017 0.00021 0.00015
Zn5 0.00004 0.00016 0.00184
Zn6 0.01235 0.00201 -0.00816

Cl31 moved by -0.01500 0.00000 0.00001; energy -124500.283756
Cl1 -0.00005 0.00046 0.00018
Cl2 -0.00106 0.00020 -0.00078
Cl3 -0.00046 -0.00055 0.00018
Cl4 -0.00073 -0.00024 0.00021
Cl5 -0.00104 -0.00035 -0.00112
Cl6 -0.00095 0.00041 0.00024
Cl7 -0.01343 -0.00138 -0.00026
Cl8 0.00012 0.00017 0.00093
Cl9 -0.00083 -0.00322 -0.00268
Cl10 0.00014 -0.00017 -0.00098
Cl11 0.00009 0.00002 0.00058
Cl12 0.00030 -0.00061 -0.00005
Cl13 -0.00098 0.00002 0.00032
Cl14 -0.00470 0.00996 -0.00423
Cl15 0.00048 0.00053 0.00067
Cl16 -0.00111 0.00071 0.00052
Cl17 -0.00217 -0.00710 -0.00481
Cl18 -0.00171 -0.00168 0.00240
Cl19 -0.01367 -0.00004 -0.00162
Cl20 0.00006 0.00019 0.00065
Cl21 -0.00089 -0.00002 0.00022
Cl22 0.00028 -0.00054 -0.00028
Cl23 -0.00058 0.00040 0.00107
Cl24 0.00710 -0.00027 -0.00155
Cl25 -0.00004 0.00023 0.00152
Cl26 -0.00378 -0.01114 0.00273
Cl27 -0.00001 0.00021 0.00064
Cl28 0.00059 0.00055 -0.00057
Cl29 -0.00296 0.00697 0.00528
Cl30 -0.00132 0.00146 -0.00037
Cl31 0.06585 -0.00165 -0.00010
Cl32 -0.00007 0.00049 0.00055
Cl33 -0.00099 0.00345 0.00186
Cl34 -0.00045 0.00007 0.00001
Cl35 0.00010 0.00089 0.00061
Cl36 0.00061 -0.00030 -0.00071
Mn1 0.00223 0.00232 0.00241
Mn2 0.00024 0.00026 -0.00116
Mn3 0.00166 -0.00020 -0.00123
Mn4 -0.00608 0.00103 0.00140
Ni1 -0.00030 -0.00055 -0.00056
Ni2 0.00084 0.00082 0.00074
Ni3 -0.00007 -0.00023 -0.00140
Ni4 -0.00274 -0.00064 0.00060
Cu1 0.00116 -0.00066 -0.00055
Cu2 0.00295 0.00064 0.00108
Cu3 0.00270 -0.00117 -0.00025
Cu4 -0.00112 -0.00165 -0.00020
Zn1 0.00122 -0.00014 -0.00123
Zn2 -0.01522 0.00279 -0.00727
Zn3 0.00038 -0.00115 -0.00145
Zn4 0.00029 0.00066 -0.00041
Zn5 0.00306 -0.00001 -0.00075
Zn6 -0.01298 -0.00021 0.00896

Cl31 moved by -0.00480 0.01421 0.00001; energy -124500.283691
Cl1 -0.00001 0.00055 0.00023
Cl2 -0.00054 -0.00009 -0.00080
Cl3 0.00005 0.00029 0.00048
Cl4 -0.00007 0.00070 0.00044
Cl5 -0.00067 -0.00044 -0.00119
Cl6 -0.00073 0.00070 0.00041
Cl7 -0.00462 -0.00224 -0.00054
Cl8 0.00013 0.00016 0.00118
Cl9 0.00400 0.00273 0.00185
Cl10 0.00012 -0.00001 -0.00025
Cl11 -0.00007 0.00037 0.00091
Cl12 0.00002 -0.00105 -0.00026
Cl13 -0.00103 0.00006 0.00039
Cl14 -0.00970 0.00856 -0.00736
Cl15 0.00028 0.00093 0.00106
Cl16 -0.00132 0.00091 0.00039
Cl17 0.00380 0.00275 0.00343
Cl18 0.00069 0.00149 -0.00064
Cl19 -0.00329 -0.00134 -0.00137
Cl20 0.00004 0.00018 0.00058
Cl21 -0.00048 0.00007 0.00022
Cl22 0.00008 -0.00031 0.00005
Cl23 -0.00005 0.00116 0.00136
Cl24 0.00223 -0.00247 0.00171
Cl25 -0.00010 0.00030 0.00110
Cl26 0.00727 0.00218 -0.00647
Cl27 -0.00020 0.00067 0.00059
Cl28 0.00015 0.00218 0.00011
Cl29 -0.00612 0.00833 0.00752
Cl30 -0.00216 0.00188 -0.00093
Cl31 0.02261 -0.07139 0.00547
Cl32 -0.00025 0.00046 0.00062
Cl33 -0.00445 0.00455 0.00376
Cl34 -0.00020 0.00014 0.00017
Cl35 -0.00010 0.00118 0.00063
Cl36 0.00034 -0.00097 -0.00057
Mn1 -0.00168 0.00160 0.00099
Mn2 -0.00010 -0.00211 -0.00191
Mn3 0.00143 -0.00143 -0.00154
Mn4 -0.00258 0.03108 0.00110
Ni1 -0.00028 -0.00088 -0.00090
Ni2 -0.00137 0.00088 -0.00124
Ni3 0.00008 -0.00045 -0.00158
Ni4 -0.00139 -0.00147 -0.00161
Cu1 0.00130 -0.00069 -0.00048
Cu2 0.00107 0.00132 0.00079
Cu3 0.00294 0.00007 -0.00004
Cu4 -0.00038 -0.00221 -0.00068
Zn1 0.00063 -0.00023 -0.00053
Zn2 -0.00996 0.00705 -0.00426
Zn3 0.00079 -0.00141 -0.00073
Zn4 0.00015 0.00037 -0.00031
Zn5 0.00377 0.00006 -0.00151
Zn6 -0.00004 0.00528 0.00017

Cl31 moved by 0.00480 -0.01421 -0.00001; energy -124500.283720
Cl1 -0.00026 0.00040 0.00034
Cl2 0.00084 0.00094 -0.00061
Cl3 -0.00033 -0.00055 0.00022
Cl4 -0.00050 -0.00029 0.00035
Cl5 0.00007 -0.00038 -0.00117
Cl6 -0.00071 0.00013 0.00008
Cl7 0.00533 0.00104 -0.00031
Cl8 0.00009 0.00011 0.00092
Cl9 -0.00301 -0.00270 -0.00335
Cl10 -0.00011 -0.00035 -0.00104
Cl11 -0.00014 -0.00055 0.00039
Cl12 -0.00053 0.00005 -0.00017
Cl13 -0.00078 0.00004 0.00046
Cl14 0.00951 -0.00969 0.00631
Cl15 0.00022 -0.00013 0.00062
Cl16 -0.00083 -0.00027 0.00033
Cl17 -0.00329 -0.00453 -0.00388
Cl18 -0.00195 -0.00129 0.00226
Cl19 0.00275 0.00102 -0.00092
Cl20 0.00004 0.00025 0.00038
Cl21 0.00014 -0.00014 0.00022
Cl22 -0.00004 -0.00068 -0.00149
Cl23 -0.00047 0.00022 0.00086
Cl24 -0.00192 0.00186 -0.00381
Cl25 0.00001 0.00010 0.00131
Cl26 -0.00677 -0.00372 0.00400
Cl27 0.00045 -0.00077 -0.00018
Cl28 0.00021 -0.00129 -0.00106
Cl29 0.00606 -0.00919 -0.00775
Cl30 0.00177 -0.00173 0.00324
Cl31 -0.02153 0.06795 -0.00741
Cl32 -0.00044 0.00054 0.00048
Cl33 0.00632 -0.00530 -0.00465
Cl34 -0.00033 0.00006 -0.00019
Cl35 0.00025 0.00018 0.00029
Cl36 0.00029 0.00037 -0.00019
Mn1 0.00050 -0.00069 0.00165
Mn2 0.00088 0.00061 -0.00069
Mn3 0.00111 0.00039 -0.00094
Mn4 0.00114 -0.02762 0.00171
Ni1 -0.00023 -0.00050 -0.00060
Ni2 0.00075 0.00029 0.00097
Ni3 -0.00010 0.00048 -0.00115
Ni4 0.00003 0.00033 0.00281
Cu1 0.00018 -0.00073 -0.00116
Cu2 -0.00055 0.00023 0.00100
Cu3 -0.00206 0.00022 0.00136
Cu4 -0.00093 0.00108 0.00042
Zn1 0.00130 -0.00031 -0.00121
Zn2 0.00857 -0.00207 0.00825
Zn3 0.00092 -0.00063 -0.00183
Zn4 0.00032 0.00051 0.00003
Zn5 -0.00068 0.00008 0.00261
Zn6 -0.00157 -0.00339 0.00192

Cl31 moved by -0.00435 -0.00623 0.01293; energy -124500.283606
Cl1 -0.00016 0.00050 0.00052
Cl2 -0.00013 0.00059 -0.00091
Cl3 -0.00022 -0.00025 0.00084
Cl4 -0.00046 -0.00013 -0.00004
Cl5 -0.00052 -0.00045 -0.00122
Cl6 -0.00069 0.00030 0.00017
Cl7 -0.00406 -0.00045 -0.00173
Cl8 0.00023 0.00023 0.00121
Cl9 0.00099 0.00082 -0.00155
Cl10 0.00040 0.00026 -0.00057
Cl11 0.00003 -0.00022 0.00068
Cl12 -0.00002 -0.00042 -0.00062
Cl13 -0.00071 0.00010 0.00067
Cl14 0.00582 -0.00651 0.00112
Cl15 0.00043 0.00056 0.00101
Cl16 -0.00108 0.00021 0.00007
Cl17 0.00033 -0.00085 -0.00184
Cl18 -0.00307 -0.00312 0.00360
Cl19 -0.00399 0.00040 -0.00230
Cl20 -0.00009 0.00032 0.00078
Cl21 -0.00045 -0.00007 0.00014
Cl22 -0.00023 -0.00015 -0.00053
Cl23 -0.00053 0.00021 0.00174
Cl24 0.00236 0.00317 0.01782
Cl25 -0.00020 0.00006 0.00182
Cl26 -0.00793 -0.01331 0.00310
Cl27 0.00001 -0.00002 0.00054
Cl28 0.00043 0.00021 -0.00093
Cl29 -0.00181 0.00412 0.00125
Cl30 0.00154 -0.00127 0.00281
Cl31 0.01858 0.03553 -0.07544
Cl32 -0.00029 0.00050 0.00357
Cl33 -0.00104 0.00270 -0.00007
Cl34 -0.00043 0.00019 0.00017
Cl35 -0.00005 0.00059 0.00065
Cl36 0.00029 -0.00014 -0.00097
Mn1 0.00086 0.00064 0.00373
Mn2 0.00020 -0.00085 -0.00107
Mn3 0.00163 0.00041 -0.00104
Mn4 -0.00206 -0.01917 0.00456
Ni1 -0.00090 -0.00116 -0.00146
Ni2 -0.00011 0.00056 0.00023
Ni3 -0.00005 -0.00031 -0.00192
Ni4 -0.00133 -0.00295 0.00100
Cu1 0.00004 -0.00105 -0.00147
Cu2 0.00104 0.00063 0.00196
Cu3 0.00066 -0.00048 0.00249
Cu4 -0.00089 -0.00079 0.00019
Zn1 0.00165 -0.00009 -0.00201
Zn2 0.01157 0.00153 0.01910
Zn3 0.00079 -0.00036 -0.00259
Zn4 0.00093 0.00054 -0.00122
Zn5 0.00228 0.00010 0.00028
Zn6 -0.01962 -0.00137 0.02371

Cl31 moved by 0.00435 0.00623 -0.01293; energy -124500.283622
Cl1 -0.00010 0.00045 0.00005
Cl2 0.00044 0.00026 -0.00050
Cl3 -0.00007 0.00000 -0.00013
Cl4 -0.00011 0.00053 0.00082
Cl5 -0.00010 -0.00037 -0.00114
Cl6 -0.00076 0.00054 0.00032
Cl7 0.00476 -0.00076 0.00089
Cl8 -0.00001 0.00004 0.00090
Cl9 -0.00006 -0.00083 0.00000
Cl10 -0.00039 -0.00062 -0.00071
Cl11 -0.00024 0.00004 0.00061
Cl12 -0.00049 -0.00058 0.00019
Cl13 -0.00111 0.00000 0.00018
Cl14 -0.00585 0.00521 -0.00196
Cl15 0.00007 0.00024 0.00066
Cl16 -0.00106 0.00043 0.00064
Cl17 0.00024 -0.00089 0.00146
Cl18 0.00174 0.00319 -0.00190
Cl19 0.00347 -0.00070 -0.00003
Cl20 0.00017 0.00012 0.00018
Cl21 0.00012 0.00000 0.00030
Cl22 0.00028 -0.00085 -0.00090
Cl23 0.00000 0.00116 0.00047
Cl24 -0.00213 -0.00391 -0.02059
Cl25 0.00011 0.00034 0.00060
Cl26 0.00857 0.01214 -0.00562
Cl27 0.00023 -0.00007 -0.00012
Cl28 -0.00007 0.00068 -0.00003
Cl29 0.00157 -0.00479 -0.00126
Cl30 -0.00195 0.00143 -0.00054
Cl31 -0.01878 -0.03645 0.07511
Cl32 -0.00040 0.00051 -0.00234
Cl33 0.00305 -0.00355 -0.00096
Cl34 -0.00010 0.00002 -0.00019
Cl35 0.00020 0.00075 0.00027
Cl36 0.00031 -0.00046 0.00023
Mn1 -0.00206 0.00030 -0.00110
Mn2 0.00059 -0.00064 -0.00151
Mn3 0.00090 -0.00141 -0.00142
Mn4 0.00052 0.02032 -0.00162
Ni1 0.00037 -0.00022 -0.00004
Ni2 -0.00051 0.00061 -0.00050
Ni3 0.00003 0.00034 -0.00082
Ni4 -0.00005 0.00184 0.00017
Cu1 0.00144 -0.00037 -0.00018
Cu2 -0.00052 0.00092 -0.00016
Cu3 0.00018 0.00077 -0.00115
Cu4 -0.00043 -0.00032 -0.00044
Zn1 0.00031 -0.00046 0.00025
Zn2 -0.01331 0.00341 -0.01513
Zn3 0.00091 -0.00166 0.00001
Zn4 -0.00044 0.00032 0.00093
Zn5 0.00083 0.00004 0.00079
Zn6 0.01968 0.00297 -0.02301

Cl32 moved by 0.01500 0.00000 -0.00001; energy -124500.283687
Cl1 0.00506 -0.00883 0.00489
Cl2 0.00019 0.00045 -0.00061
Cl3 -0.00643 -0.00043 -0.00152
Cl4 0.00004 0.00054 0.00047
Cl5 -0.00051 -0.00037 -0.00157
Cl6 0.00014 0.00048 0.00021
Cl7 0.00042 -0.00061 -0.00061
Cl8 0.01303 0.00001 0.00145
Cl9 0.00132 0.00151 -0.00192
Cl10 0.00145 0.00451 0.00266
Cl11 -0.00005 -0.00044 0.00051
Cl12 -0.00050 -0.00064 -0.00008
Cl13 0.00038 0.00014 0.00043
Cl14 -0.00008 -0.00067 -0.00034
Cl15 0.00134 0.00104 0.00217
Cl16 -0.00130 0.00025 0.00048
Cl17 0.00008 -0.00087 0.00008
Cl18 0.00171 0.00467 0.00390
Cl19 -0.00027 -0.00017 -0.00100
Cl20 0.01394 0.00118 0.00100
Cl21 -0.00005 -0.00001 0.00024
Cl22 0.00076 -0.00037 -0.00075
Cl23 0.00025 0.00117 0.00134
Cl24 0.00041 0.00008 -0.00107
Cl25 0.00457 0.01132 -0.00336
Cl26 0.00022 -0.00076 -0.00147
Cl27 0.00016 -0.00016 0.00027
Cl28 0.00027 0.00020 -0.00065
Cl29 0.00012 -0.00019 -0.00001
Cl30 0.00327 -0.00541 -0.00255
Cl31 0.00027 -0.00041 -0.00100
Cl32 -0.07530 0.00118 -0.00047
Cl33 0.00180 -0.00145 0.00058
Cl34 0.00248 -0.00676 -0.00493
Cl35 -0.00060 0.00060 0.00061
Cl36 0.00045 -0.00055 -0.00078
Mn1 -0.00075 0.00027 0.00162
Mn2 -0.00016 -0.00108 -0.00135
Mn3 0.00162 -0.00172 -0.00138
Mn4 -0.00040 0.00054 0.00155
Ni1 0.01900 -0.00236 0.01073
Ni2 0.00151 0.00074 -0.00010
Ni3 -0.00349 0.00023 -0.00096
Ni4 -0.00154 -0.00129 -0.00014
Cu1 -0.00170 0.00060 -0.00019
Cu2 0.00025 0.00101 0.00094
Cu3 0.00015 0.00016 0.00036
Cu4 -0.00019 0.00067 -0.00014
Zn1 -0.00203 -0.00237 -0.00186
Zn2 -0.00056 0.00248 0.00190
Zn3 0.00615 -0.00058 -0.00148
Zn4 0.01383 0.00174 -0.00913
Zn5 0.00013 0.00013 0.00170
Zn6 -0.00090 0.00059 0.00132

Cl32 moved by -0.01500 0.00000 0.00001; energy -124500.283699
Cl1 -0.00533 0.00966 -0.00427
Cl2 0.00010 0.00040 -0.00083
Cl3 0.00611 0.00016 0.00206
Cl4 -0.00061 -0.00013 0.00032
Cl5 -0.00010 -0.00044 -0.00080
Cl6 -0.00160 0.00038 0.00029
Cl7 0.00030 -0.00061 -0.00025
Cl8 -0.01243 0.00023 0.00070
Cl9 -0.00036 -0.00147 0.00037
Cl10 -0.00145 -0.00486 -0.00394
Cl11 -0.00017 0.00027 0.00080
Cl12 -0.00001 -0.00035 -0.00035
Cl13 -0.00220 -0.00006 0.00045
Cl14 0.00007 -0.00064 -0.00049
Cl15 -0.00086 -0.00023 -0.00044
Cl16 -0.00084 0.00040 0.00024
Cl17 0.00048 -0.00091 -0.00049
Cl18 -0.00291 -0.00451 -0.00232
Cl19 -0.00031 -0.00015 -0.00128
Cl20 -0.01427 -0.00078 -0.00006
Cl21 -0.00025 -0.00007 0.00017
Cl22 -0.00073 -0.00063 -0.00070
Cl23 -0.00078 0.00022 0.00088
Cl24 -0.00010 -0.00072 -0.00123
Cl25 -0.00464 -0.01106 0.00582
Cl26 0.00021 -0.00075 -0.00094
Cl27 0.00010 0.00007 0.00014
Cl28 0.00008 0.00072 -0.00028
Cl29 -0.00035 -0.00047 -0.00004
Cl30 -0.00373 0.00554 0.00473
Cl31 0.00082 -0.00043 -0.00094
Cl32 0.07433 -0.00021 -0.00109
Cl33 0.00018 0.00061 -0.00159
Cl34 -0.00301 0.00705 0.00496
Cl35 0.00076 0.00074 0.00029
Cl36 0.00019 -0.00006 0.00001
Mn1 -0.00044 0.00065 0.00102
Mn2 0.00095 -0.00043 -0.00124
Mn3 0.00091 0.00068 -0.00110
Mn4 -0.00109 0.00032 0.00116
Ni1 -0.01813 0.00105 -0.01080
Ni2 -0.00213 0.00046 -0.00018
Ni3 0.00347 -0.00020 -0.00183
Ni4 0.00017 0.00018 0.00133
Cu1 0.00321 -0.00200 -0.00144
Cu2 0.00027 0.00054 0.00085
Cu3 0.00071 0.00011 0.00097
Cu4 -0.00112 -0.00180 -0.00013
Zn1 0.00395 0.00185 0.00011
Zn2 -0.00080 0.00262 0.00213
Zn3 -0.00447 -0.00136 -0.00105
Zn4 -0.01440 -0.00085 0.01015
Zn5 0.00298 0.00002 -0.00063
Zn6 -0.00076 0.00125 0.00079

Cl32 moved by -0.00480 0.01421 0.00001; energy -124500.283683
Cl1 -0.01288 0.00998 -0.00937
Cl2 0.00005 0.00043 -0.00081
Cl3 0.00185 -0.00210 0.00322
Cl4 -0.00005 0.00072 0.00069
Cl5 -0.00027 -0.00030 -0.00037
Cl6 -0.00114 0.00044 0.00015
Cl7 0.00032 -0.00061 -0.00031
Cl8 -0.00266 -0.00120 0.00072
Cl9 0.00168 0.00155 -0.00209
Cl10 0.00378 0.00261 0.00316
Cl11 -0.00028 0.00054 0.00067
Cl12 -0.00017 0.00002 -0.00003
Cl13 -0.00159 -0.00064 0.00043
Cl14 0.00009 -0.00061 -0.00050
Cl15 0.00056 -0.00107 0.00074
Cl16 -0.00106 0.00080 0.00053
Cl17 0.00041 -0.00070 0.00018
Cl18 0.00446 0.00421 0.00449
Cl19 -0.00031 -0.00014 -0.00104
Cl20 -0.00499 -0.00194 0.00010
Cl21 -0.00016 0.00022 0.00029
Cl22 -0.00041 -0.00064 -0.00074
Cl23 -0.00007 0.00137 0.00124
Cl24 0.00036 0.00009 -0.00110
Cl25 0.00932 0.00449 -0.00529
Cl26 0.00018 -0.00067 -0.00135
Cl27 -0.00001 -0.00076 0.00011
Cl28 -0.00006 0.00106 -0.00024
Cl29 -0.00007 -0.00033 0.00013
Cl30 -0.00862 0.00783 0.00771
Cl31 0.00065 -0.00046 -0.00099
Cl32 0.02415 -0.07223 0.00686
Cl33 -0.00056 0.00103 -0.00219
Cl34 -0.00634 0.00869 0.00771
Cl35 0.00013 0.00086 0.00055
Cl36 0.00002 0.00037 0.00003
Mn1 -0.00087 0.00045 0.00162
Mn2 0.00050 -0.00179 -0.00162
Mn3 0.00117 -0.00202 -0.00161
Mn4 -0.00084 -0.00003 0.00205
Ni1 -0.01090 0.00899 -0.00726
Ni2 -0.00120 -0.00033 -0.00227
Ni3 0.00089 0.00083 -0.00158
Ni4 -0.00166 -0.00028 -0.00046
Cu1 0.00332 -0.00047 -0.00128
Cu2 0.00033 0.00039 0.00068
Cu3 0.00095 0.00010 0.00110
Cu4 -0.00068 -0.00253 -0.00041
Zn1 -0.00034 0.00122 -0.00132
Zn2 -0.00069 0.00235 0.00192
Zn3 -0.00032 0.02404 -0.00101
Zn4 0.00122 0.00497 -0.00122
Zn5 0.00371 0.00029 -0.00156
Zn6 -0.00090 0.00087 0.00094

Cl32 moved by 0.00480 -0.01421 -0.00001; energy -124500.283652
Cl1 0.01297 -0.00930 0.01025
Cl2 0.00024 0.00042 -0.00064
Cl3 -0.00215 0.00182 -0.00267
Cl4 -0.00052 -0.00031 0.00011
Cl5 -0.00033 -0.00051 -0.00199
Cl6 -0.00032 0.00042 0.00036
Cl7 0.00039 -0.00061 -0.00055
Cl8 0.00285 0.00143 0.00139
Cl9 -0.00069 -0.00152 0.00053
Cl10 -0.00373 -0.00302 -0.00441
Cl11 0.00007 -0.00071 0.00065
Cl12 -0.00032 -0.00102 -0.00041
Cl13 -0.00022 0.00072 0.00046
Cl14 -0.00011 -0.00069 -0.00031
Cl15 -0.00007 0.00188 0.00096
Cl16 -0.00108 -0.00014 0.00017
Cl17 0.00015 -0.00107 -0.00059
Cl18 -0.00574 -0.00402 -0.00294
Cl19 -0.00028 -0.00019 -0.00124
Cl20 0.00508 0.00235 0.00086
Cl21 -0.00012 -0.00030 0.00009
Cl22 0.00043 -0.00037 -0.00073
Cl23 -0.00046 0.00002 0.00098
Cl24 -0.00005 -0.00072 -0.00123
Cl25 -0.00953 -0.00408 0.00780
Cl26 0.00025 -0.00084 -0.00106
Cl27 0.00024 0.00068 0.00032
Cl28 0.00040 -0.00014 -0.00068
Cl29 -0.00015 -0.00031 -0.00019
Cl30 0.00840 -0.00782 -0.00570
Cl31 0.00045 -0.00038 -0.00098
Cl32 -0.02494 0.07627 -0.00580
Cl33 0.00249 -0.00185 0.00117
Cl34 0.00566 -0.00832 -0.00754
Cl35 0.00003 0.00054 0.00036
Cl36 0.00063 -0.00097 -0.00080
Mn1 -0.00033 0.00046 0.00102
Mn2 0.00028 0.00028 -0.00098
Mn3 0.00136 0.00098 -0.00088
Mn4 -0.00065 0.00088 0.00066
Ni1 0.01044 -0.01031 0.00579
Ni2 0.00057 0.00154 0.00200
Ni3 -0.00090 -0.00080 -0.00114
Ni4 0.00028 -0.00081 0.00165
Cu1 -0.00183 -0.00097 -0.00035
Cu2 0.00019 0.00116 0.00111
Cu3 -0.00008 0.00018 0.00023
Cu4 -0.00062 0.00141 0.00013
Zn1 0.00227 -0.00178 -0.00044
Zn2 -0.00065 0.00275 0.00213
Zn3 0.00190 -0.02898 -0.00172
Zn4 -0.00078 -0.00415 0.00096
Zn5 -0.00058 -0.00013 0.00262
Zn6 -0.00077 0.00097 0.00118

Cl32 moved by -0.00435 -0.00623 0.01293; energy -124500.283580
Cl1 0.00749 -0.00550 0.00340
Cl2 0.00035 0.00042 -0.00042
Cl3 0.00386 0.00289 0.01986
Cl4 -0.00047 -0.00006 0.00087
Cl5 -0.00058 -0.00013 -0.00103
Cl6 -0.00101 0.00044 0.00024
Cl7 0.00021 -0.00054 -0.00020
Cl8 -0.00410 0.00064 -0.00096
Cl9 -0.00137 -0.00270 0.00125
Cl10 -0.00032 -0.00015 -0.00220
Cl11 -0.00016 -0.00012 0.00041
Cl12 -0.00015 -0.00036 -0.00012
Cl13 -0.00125 0.00028 0.00025
Cl14 0.00002 -0.00065 -0.00016
Cl15 0.00094 0.00101 -0.00011
Cl16 -0.00095 0.00025 0.00040
Cl17 0.00062 -0.00047 -0.00011
Cl18 0.00021 0.00106 -0.00028
Cl19 -0.00017 -0.00009 -0.00101
Cl20 -0.00429 0.00052 -0.00119
Cl21 -0.00011 -0.00010 0.00015
Cl22 -0.00016 -0.00054 -0.00082
Cl23 -0.00048 0.00028 0.00053
Cl24 0.00005 -0.00044 -0.00065
Cl25 -0.01032 -0.01408 0.00665
Cl26 0.00005 -0.00091 -0.00069
Cl27 0.00027 0.00024 -0.00028
Cl28 -0.00001 0.00048 -0.00025
Cl29 -0.00025 -0.00019 0.00015
Cl30 -0.00320 0.00411 0.00208
Cl31 0.00061 -0.00035 0.00195
Cl32 0.02190 0.03875 -0.07892
Cl33 0.00232 -0.00147 0.00083
Cl34 -0.00173 0.00432 0.00105
Cl35 0.00046 0.00082 -0.00005
Cl36 0.00029 -0.00025 -0.00014
Mn1 -0.00011 0.00062 0.00035
Mn2 0.00081 0.00001 -0.00105
Mn3 0.00098 -0.00069 -0.00102
Mn4 -0.00075 0.00101 0.00012
Ni1 0.00947 -0.00414 0.02058
Ni2 -0.00076 -0.00146 0.00026
Ni3 0.00084 -0.00025 -0.00041
Ni4 -0.00049 -0.00070 0.00096
Cu1 0.00123 -0.00139 0.00102
Cu2 0.00026 0.00055 0.00044
Cu3 -0.00018 -0.00016 0.00001
Cu4 -0.00086 -0.00105 0.00011
Zn1 0.00250 -0.00018 0.00186
Zn2 -0.00134 0.00213 0.00122
Zn3 -0.00086 -0.02077 0.00167
Zn4 -0.02126 -0.00200 0.02290
Zn5 0.00212 -0.00005 0.00037
Zn6 -0.00018 0.00108 0.00012

Cl32 moved by 0.00435 0.00623 -0.01293; energy -124500.283579
Cl1 -0.00767 0.00639 -0.00283
Cl2 -0.00006 0.00043 -0.00104
Cl3 -0.00404 -0.00306 -0.01863
Cl4 -0.00009 0.00048 -0.00007
Cl5 -0.00003 -0.00067 -0.00134
Cl6 -0.00045 0.00043 0.00028
Cl7 0.00051 -0.00068 -0.00066
Cl8 0.00430 -0.00044 0.00309
Cl9 0.00240 0.00284 -0.00287
Cl10 0.00030 -0.00031 0.00089
Cl11 -0.00006 -0.00004 0.00091
Cl12 -0.00035 -0.00063 -0.00032
Cl13 -0.00057 -0.00019 0.00064
Cl14 -0.00004 -0.00065 -0.00066
Cl15 -0.00042 -0.00021 0.00179
Cl16 -0.00119 0.00040 0.00031
Cl17 -0.00006 -0.00130 -0.00030
Cl18 -0.00139 -0.00082 0.00192
Cl19 -0.00042 -0.00024 -0.00126
Cl20 0.00439 -0.00008 0.00214
Cl21 -0.00018 0.00001 0.00023
Cl22 0.00019 -0.00047 -0.00065
Cl23 -0.00004 0.00111 0.00168
Cl24 0.00026 -0.00020 -0.00169
Cl25 0.00998 0.01410 -0.00411
Cl26 0.00038 -0.00059 -0.00173
Cl27 0.00000 -0.00033 0.00068
Cl28 0.00034 0.00045 -0.00067
Cl29 0.00003 -0.00046 -0.00021
Cl30 0.00270 -0.00392 0.00018
Cl31 0.00048 -0.00050 -0.00405
Cl32 -0.02133 -0.03750 0.07828
Cl33 -0.00037 0.00063 -0.00183
Cl34 0.00122 -0.00414 -0.00110
Cl35 -0.00029 0.00053 0.00095
Cl36 0.00036 -0.00036 -0.00064
Mn1 -0.00111 0.00030 0.00229
Mn2 -0.00001 -0.00155 -0.00155
Mn3 0.00154 -0.00035 -0.00147
Mn4 -0.00073 -0.00017 0.00261
Ni1 -0.00961 0.00291 -0.02190
Ni2 0.00016 0.00265 -0.00051
Ni3 -0.00087 0.00028 -0.00233
Ni4 -0.00089 -0.00039 0.00025
Cu1 0.00028 -0.00003 -0.00267
Cu2 0.00026 0.00100 0.00136
Cu3 0.00105 0.00044 0.00133
Cu4 -0.00045 -0.00009 -0.00038
Zn1 -0.00055 -0.00040 -0.00361
Zn2 0.00002 0.00296 0.00284
Zn3 0.00261 0.01838 -0.00451
Zn4 0.02002 0.00308 -0.02184
Zn5 0.00098 0.00021 0.00072
Zn6 -0.00151 0.00077 0.00202

Cl33 moved by 0.01500 0.00000 -0.00001; energy -124500.283535
Cl1 -0.00017 0.00038 0.00059
Cl2 0.00027 0.00100 0.00036
Cl3 -0.00008 -0.00021 0.00054
Cl4 0.00084 -0.00012 0.00030
Cl5 -0.00006 -0.00015 -0.00112
Cl6 -0.00039 0.00074 0.00039
Cl7 0.00126 -0.00034 -0.00052
Cl8 0.00032 0.00014 0.00110
Cl9 0.01000 0.00105 -0.00014
Cl10 0.00001 -0.00019 -0.00053
Cl11 0.00110 0.00258 0.00228
Cl12 -0.00045 -0.00023 0.00011
Cl13 -0.00070 0.00023 0.00046
Cl14 -0.00942 0.00012 -0.00058
Cl15 0.00030 0.00033 0.00091
Cl16 0.00040 -0.00601 0.00215
Cl17 0.00007 -0.00097 -0.00019
Cl18 -0.00058 -0.00014 0.00068
Cl19 0.00118 0.00362 0.00148
Cl20 0.00089 0.00191 -0.00086
Cl21 0.02356 -0.00321 -0.00234
Cl22 -0.00005 -0.00048 -0.00088
Cl23 0.00029 0.00058 0.00106
Cl24 -0.00012 -0.00018 -0.00157
Cl25 -0.00017 0.00009 0.00110
Cl26 0.00131 -0.00101 -0.00199
Cl27 0.00006 -0.00013 0.00006
Cl28 0.00360 0.00838 -0.00305
Cl29 0.00010 -0.00058 -0.00045
Cl30 -0.00032 0.00026 0.00132
Cl31 0.00255 -0.00547 -0.00512
Cl32 0.00047 -0.00085 0.00175
Cl33 -0.09674 -0.00026 -0.00226
Cl34 -0.00045 0.00008 0.00037
Cl35 0.00031 -0.00104 -0.00039
Cl36 0.00055 -0.00017 -0.00036
Mn1 -0.00498 0.00039 0.00126
Mn2 -0.00166 -0.00232 -0.00211
Mn3 0.00035 0.00195 -0.00061
Mn4 0.02717 0.00206 -0.01910
Ni1 -0.00072 -0.00062 -0.00114
Ni2 -0.00038 0.00039 -0.00024
Ni3 -0.00010 -0.00003 -0.00124
Ni4 -0.00077 -0.00033 0.00071
Cu1 0.00070 -0.00135 -0.00107
Cu2 -0.00044 -0.00004 0.00046
Cu3 0.03548 -0.00180 0.02582
Cu4 0.00230 -0.00080 -0.00016
Zn1 0.00083 -0.00061 -0.00100
Zn2 0.00131 0.00178 0.00258
Zn3 0.00109 -0.00002 -0.00138
Zn4 0.00070 0.00062 -0.00032
Zn5 0.00168 -0.00014 0.00075
Zn6 -0.00232 0.00112 0.00214

Cl33 moved by -0.01500 0.00000 0.00001; energy -124500.283500
Cl1 -0.00009 0.00057 -0.00002
Cl2 -0.00004 -0.00015 -0.00189
Cl3 -0.00021 -0.00005 0.00015
Cl4 -0.00140 0.00054 0.00049
Cl5 -0.00055 -0.00068 -0.00124
Cl6 -0.00105 0.00010 0.00010
Cl7 -0.00054 -0.00086 -0.00032
Cl8 -0.00010 0.00012 0.00101
Cl9 -0.00881 -0.00101 -0.00138
Cl10 -0.00001 -0.00017 -0.00076
Cl11 -0.00132 -0.00272 -0.00098
Cl12 -0.00006 -0.00078 -0.00054
Cl13 -0.00112 -0.00014 0.00039
Cl14 0.00946 -0.00143 -0.00014
Cl15 0.00021 0.00047 0.00076
Cl16 -0.00251 0.00664 -0.00143
Cl17 0.00048 -0.00083 -0.00022
Cl18 -0.00064 0.00035 0.00092
Cl19 -0.00174 -0.00395 -0.00378
Cl20 -0.00082 -0.00150 0.00183
Cl21 -0.02464 0.00320 0.00275
Cl22 0.00009 -0.00052 -0.00055
Cl23 -0.00081 0.00080 0.00115
Cl24 0.00044 -0.00047 -0.00070
Cl25 0.00007 0.00031 0.00131
Cl26 -0.00088 -0.00049 -0.00040
Cl27 0.00018 0.00003 0.00036
Cl28 -0.00325 -0.00738 0.00208
Cl29 -0.00032 -0.00010 0.00040
Cl30 -0.00014 -0.00007 0.00091
Cl31 -0.00143 0.00456 0.00311
Cl32 -0.00115 0.00182 -0.00062
Cl33 0.09961 -0.00084 0.00510
Cl34 -0.00008 0.00012 -0.00041
Cl35 -0.00015 0.00239 0.00130
Cl36 0.00008 -0.00045 -0.00040
Mn1 0.00378 0.00052 0.00139
Mn2 0.00245 0.00079 -0.00049
Mn3 0.00216 -0.00299 -0.00186
Mn4 -0.02721 -0.00116 0.02017
Ni1 0.00020 -0.00074 -0.00035
Ni2 -0.00023 0.00079 -0.00003
Ni3 0.00008 0.00007 -0.00149
Ni4 -0.00061 -0.00078 0.00048
Cu1 0.00079 -0.00006 -0.00057
Cu2 0.00096 0.00159 0.00133
Cu3 -0.03646 0.00219 -0.02669
Cu4 -0.00359 -0.00029 -0.00010
Zn1 0.00110 0.00006 -0.00074
Zn2 -0.00264 0.00332 0.00146
Zn3 0.00062 -0.00200 -0.00117
Zn4 -0.00022 0.00024 0.00005
Zn5 0.00142 0.00029 0.00033
Zn6 0.00065 0.00071 -0.00002

Cl33 moved by -0.00480 0.01421 0.00001; energy -124500.283904
Cl1 -0.00012 0.00092 0.00035
Cl2 0.00050 -0.00167 -0.00095
Cl3 -0.00011 -0.00008 0.00030
Cl4 -0.00039 -0.00017 0.00034
Cl5 -0.00014 -0.00009 -0.00128
Cl6 -0.00059 0.00072 0.00035
Cl7 0.00015 -0.00079 -0.00054
Cl8 0.00011 0.00026 0.00105
Cl9 -0.00264 -0.00141 -0.00110
Cl10 0.00000 -0.00015 -0.00063
Cl11 0.00263 0.00221 0.00281
Cl12 -0.00040 -0.00037 -0.00003
Cl13 -0.00073 0.00033 0.00049
Cl14 0.00284 -0.00287 0.00114
Cl15 0.00025 0.00045 0.00080
Cl16 -0.00766 0.01125 -0.00506
Cl17 0.00028 -0.00045 -0.00010
Cl18 -0.00099 0.00065 0.00082
Cl19 0.00232 0.00235 0.00164
Cl20 0.00133 0.00180 -0.00105
Cl21 -0.00844 -0.00121 0.00053
Cl22 0.00004 -0.00051 -0.00065
Cl23 -0.00048 0.00076 0.00118
Cl24 0.00024 -0.00018 -0.00058
Cl25 -0.00035 0.00079 0.00142
Cl26 -0.00029 -0.00111 -0.00091
Cl27 0.00009 0.00007 0.00010
Cl28 0.00739 0.00366 -0.00561
Cl29 -0.00041 0.00032 0.00032
Cl30 -0.00005 0.00070 0.00121
Cl31 -0.00368 0.00482 0.00425
Cl32 -0.00156 0.00202 -0.00075
Cl33 0.03272 -0.03759 0.00968
Cl34 -0.00019 0.00010 -0.00015
Cl35 -0.00412 0.00566 0.00429
Cl36 0.00043 -0.00029 -0.00026
Mn1 0.00039 0.00117 0.00152
Mn2 -0.00091 0.00015 -0.00193
Mn3 0.00357 -0.00054 -0.00172
Mn4 -0.00547 0.00282 0.00493
Ni1 0.00011 -0.00085 -0.00048
Ni2 -0.00031 0.00049 -0.00010
Ni3 -0.00028 0.00012 -0.00110
Ni4 -0.00060 -0.00090 0.00054
Cu1 0.00051 -0.00124 -0.00105
Cu2 -0.00050 0.00120 0.00007
Cu3 -0.01536 0.00787 -0.01152
Cu4 -0.00210 0.00038 -0.00053
Zn1 0.00111 -0.00095 -0.00107
Zn2 -0.00143 0.00196 0.00009
Zn3 0.00092 -0.00342 -0.00137
Zn4 0.00014 0.00004 0.00032
Zn5 0.00148 -0.00004 0.00056
Zn6 0.00073 0.00082 -0.00056

Cl33 moved by 0.00480 -0.01421 -0.00001; energy -124500.283929
Cl1 -0.00014 0.00003 0.00022
Cl2 -0.00023 0.00251 -0.00050
Cl3 -0.00017 -0.00018 0.00039
Cl4 -0.00017 0.00057 0.00045
Cl5 -0.00047 -0.00074 -0.00108
Cl6 -0.00086 0.00012 0.00015
Cl7 0.00057 -0.00041 -0.00030
Cl8 0.00011 0.00001 0.00105
Cl9 0.00359 0.00143 -0.00043
Cl10 0.00001 -0.00021 -0.00067
Cl11 -0.00283 -0.00238 -0.00150
Cl12 -0.00011 -0.00063 -0.00040
Cl13 -0.00110 -0.00024 0.00036
Cl14 -0.00284 0.00158 -0.00183
Cl15 0.00025 0.00035 0.00087
Cl16 0.00534 -0.01030 0.00558
Cl17 0.00027 -0.00135 -0.00031
Cl18 -0.00024 -0.00044 0.00078
Cl19 -0.00293 -0.00265 -0.00396
Cl20 -0.00129 -0.00139 0.00203
Cl21 0.00811 0.00107 -0.00013
Cl22 0.00001 -0.00049 -0.00078
Cl23 -0.00005 0.00062 0.00103
Cl24 0.00007 -0.00046 -0.00170
Cl25 0.00025 -0.00038 0.00099
Cl26 0.00072 -0.00039 -0.00149
Cl27 0.00015 -0.00017 0.00032
Cl28 -0.00687 -0.00274 0.00454
Cl29 0.00019 -0.00101 -0.00037
Cl30 -0.00040 -0.00052 0.00101
Cl31 0.00490 -0.00576 -0.00635
Cl32 0.00091 -0.00106 0.00191
Cl33 -0.03059 0.03596 -0.01059
Cl34 -0.00034 0.00010 0.00013
Cl35 0.00413 -0.00416 -0.00324
Cl36 0.00020 -0.00032 -0.00051
Mn1 -0.00160 -0.00026 0.00111
Mn2 0.00170 -0.00164 -0.00068
Mn3 -0.00102 -0.00046 -0.00075
Mn4 0.00391 -0.00184 -0.00218
Ni1 -0.00062 -0.00052 -0.00102
Ni2 -0.00031 0.00069 -0.00016
Ni3 0.00027 -0.00008 -0.00163
Ni4 -0.00078 -0.00020 0.00066
Cu1 0.00098 -0.00017 -0.00058
Cu2 0.00102 0.00033 0.00172
Cu3 0.01620 -0.00777 0.01283
Cu4 0.00082 -0.00092 0.00030
Zn1 0.00084 0.00040 -0.00067
Zn2 0.00009 0.00311 0.00395
Zn3 0.00077 0.00135 -0.00118
Zn4 0.00033 0.00083 -0.00060
Zn5 0.00163 0.00019 0.00052
Zn6 -0.00240 0.00100 0.00268

Cl33 moved by -0.00435 -0.00623 0.01293; energy -124500.283541
Cl1 0.00013 0.00037 0.00037
Cl2 0.00079 0.00131 -0.00232
Cl3 -0.00009 -0.00013 0.00056
Cl4 -0.00067 0.00040 0.00020
Cl5 -0.00044 -0.00049 -0.00076
Cl6 -0.00086 0.00019 -0.00005
Cl7 0.00008 -0.00057 -0.00045
Cl8 0.00008 0.00013 0.00103
Cl9 -0.00169 0.00005 -0.00204
Cl10 0.00011 -0.00009 -0.00054
Cl11 0.00026 0.00064 0.00014
Cl12 0.00008 -0.00018 -0.00019
Cl13 -0.00122 -0.00028 0.00076
Cl14 0.00225 0.00242 0.01742
Cl15 0.00027 0.00043 0.00102
Cl16 0.00267 -0.00596 0.00184
Cl17 0.00046 -0.00087 -0.00009
Cl18 -0.00060 -0.00006 0.00051
Cl19 -0.00026 0.00006 -0.00221
Cl20 -0.00222 -0.00317 0.00319
Cl21 -0.00590 0.00104 -0.00351
Cl22 -0.00005 -0.00040 -0.00056
Cl23 -0.00040 0.00062 0.00103
Cl24 0.00002 -0.00002 -0.00093
Cl25 -0.00009 0.00005 0.00144
Cl26 -0.00019 -0.00041 -0.00092
Cl27 0.00001 -0.00012 0.00065
Cl28 -0.00577 -0.00853 0.00229
Cl29 -0.00022 -0.00030 0.00021
Cl30 -0.00004 -0.00005 0.00081
Cl31 -0.00045 0.00257 -0.00024
Cl32 0.00080 -0.00083 0.00170
Cl33 0.02552 0.02383 -0.08907
Cl34 -0.00004 0.00011 0.00226
Cl35 -0.00006 0.00200 0.00037
Cl36 0.00013 -0.00019 -0.00028
Mn1 0.00015 0.00041 0.00228
Mn2 0.00125 -0.00062 0.00036
Mn3 0.00127 -0.00113 -0.00022
Mn4 -0.03384 -0.00179 0.03057
Ni1 -0.00076 -0.00088 -0.00124
Ni2 -0.00076 0.00032 -0.00066
Ni3 0.00063 -0.00014 -0.00213
Ni4 -0.00075 -0.00079 0.00021
Cu1 0.00064 -0.00084 -0.00061
Cu2 0.00058 0.00061 0.00118
Cu3 0.01844 -0.00390 0.03490
Cu4 -0.00165 -0.00686 0.00177
Zn1 0.00116 0.00077 -0.00069
Zn2 -0.00138 0.00062 0.00231
Zn3 0.00065 -0.00093 -0.00098
Zn4 0.00014 0.00090 -0.00133
Zn5 0.00206 0.00008 -0.00024
Zn6 -0.00027 0.00059 0.00085

Cl33 moved by 0.00435 0.00623 -0.01293; energy -124500.283546
Cl1 -0.00039 0.00057 0.00019
Cl2 -0.00056 -0.00046 0.00088
Cl3 -0.00020 -0.00013 0.00013
Cl4 0.00009 0.00001 0.00059
Cl5 -0.00017 -0.00034 -0.00160
Cl6 -0.00059 0.00065 0.00054
Cl7 0.00063 -0.00063 -0.00040
Cl8 0.00013 0.00014 0.00108
Cl9 0.00259 -0.00005 0.00049
Cl10 -0.00010 -0.00027 -0.00075
Cl11 -0.00050 -0.00084 0.00112
Cl12 -0.00059 -0.00082 -0.00024
Cl13 -0.00062 0.00036 0.00009
Cl14 -0.00230 -0.00381 -0.01869
Cl15 0.00023 0.00037 0.00065
Cl16 -0.00486 0.00667 -0.00112
Cl17 0.00010 -0.00092 -0.00033
Cl18 -0.00062 0.00026 0.00109
Cl19 -0.00028 -0.00033 -0.00006
Cl20 0.00220 0.00345 -0.00213
Cl21 0.00565 -0.00110 0.00387
Cl22 0.00009 -0.00060 -0.00087
Cl23 -0.00013 0.00076 0.00118
Cl24 0.00031 -0.00063 -0.00134
Cl25 0.00000 0.00035 0.00097
Cl26 0.00058 -0.00108 -0.00146
Cl27 0.00023 0.00002 -0.00022
Cl28 0.00628 0.00964 -0.00330
Cl29 -0.00001 -0.00038 -0.00025
Cl30 -0.00042 0.00023 0.00141
Cl31 0.00154 -0.00339 -0.00170
Cl32 -0.00146 0.00180 -0.00056
Cl33 -0.02473 -0.02457 0.09022
Cl34 -0.00047 0.00009 -0.00220
Cl35 0.00023 -0.00065 0.00053
Cl36 0.00050 -0.00042 -0.00048
Mn1 -0.00131 0.00051 0.00034
Mn2 -0.00045 -0.00086 -0.00295
Mn3 0.00125 0.00010 -0.00224
Mn4 0.03447 0.00245 -0.02927
Ni1 0.00023 -0.00049 -0.00027
Ni2 0.00013 0.00085 0.00039
Ni3 -0.00064 0.00016 -0.00061
Ni4 -0.00063 -0.00032 0.00098
Cu1 0.00086 -0.00057 -0.00102
Cu2 -0.00006 0.00093 0.00060
Cu3 -0.01843 0.00401 -0.03402
Cu4 0.00033 0.00591 -0.00193
Zn1 0.00077 -0.00129 -0.00105
Zn2 0.00002 0.00447 0.00171
Zn3 0.00105 -0.00109 -0.00157
Zn4 0.00033 -0.00001 0.00103
Zn5 0.00106 0.00006 0.00131
Zn6 -0.00139 0.00123 0.00124

Cl34 moved by 0.01500 0.00000 -0.00001; energy -124500.283694
Cl1 0.00026 0.00013 0.00009
Cl2 0.00016 0.00041 -0.00046
Cl3 0.00477 -0.00930 0.00512
Cl4 -0.00032 0.00025 0.00051
Cl5 -0.00720 -0.00051 -0.00429
Cl6 -0.00037 0.00081 0.00040
Cl7 0.00030 -0.00069 -0.00071
Cl8 0.00108 0.00025 0.00107
Cl9 0.00048 0.00003 -0.00091
Cl10 0.01348 -0.00054 -0.00024
Cl11 0.00065 0.00143 -0.00055
Cl12 0.00122 0.00482 0.00363
Cl13 -0.00045 0.00046 0.00061
Cl14 0.00025 -0.00030 -0.00035
Cl15 0.00143 0.00043 0.00076
Cl16 -0.00106 0.00029 0.00042
Cl17 0.00143 -0.00019 0.00119
Cl18 -0.00095 0.00005 0.00092
Cl19 -0.00047 -0.00014 -0.00081
Cl20 0.00226 0.00488 0.00343
Cl21 -0.00023 -0.00007 0.00033
Cl22 0.01673 0.00001 -0.00011
Cl23 -0.00020 0.00068 0.00120
Cl24 0.00085 -0.00029 -0.00131
Cl25 -0.00083 0.00014 0.00129
Cl26 0.00029 -0.00094 -0.00150
Cl27 0.00477 0.00986 -0.00423
Cl28 0.00021 0.00042 -0.00065
Cl29 -0.00029 -0.00051 0.00006
Cl30 0.00008 -0.00023 0.00088
Cl31 0.00073 -0.00029 -0.00105
Cl32 0.00239 -0.00494 -0.00286
Cl33 0.00081 -0.00042 -0.00028
Cl34 -0.07442 -0.00120 -0.00258
Cl35 0.00028 -0.00015 0.00093
Cl36 0.00169 -0.00547 -0.00392
Mn1 -0.00060 0.00077 0.00127
Mn2 0.00026 -0.00104 -0.00110
Mn3 0.00113 -0.00031 -0.00153
Mn4 -0.00069 0.00019 0.00165
Ni1 -0.00283 0.00073 -0.00001
Ni2 0.01903 -0.00135 0.01166
Ni3 -0.00244 -0.00190 -0.00218
Ni4 -0.00434 -0.00050 0.00135
Cu1 0.00005 -0.00099 -0.00082
Cu2 0.00198 0.00101 0.00076
Cu3 0.00037 0.00008 0.00049
Cu4 -0.00040 -0.00045 -0.00002
Zn1 0.00139 -0.00166 -0.00094
Zn2 -0.00147 0.00163 0.00128
Zn3 0.00129 0.00078 -0.00130
Zn4 0.00555 0.00134 -0.00029
Zn5 0.01377 0.00136 -0.00810
Zn6 -0.00188 0.00110 0.00181

Cl34 moved by -0.01500 0.00000 0.00001; energy -124500.283703
Cl1 -0.00052 0.00081 0.00047
Cl2 0.00013 0.00044 -0.00098
Cl3 -0.00509 0.00895 -0.00437
Cl4 -0.00025 0.00016 0.00029
Cl5 0.00658 -0.00031 0.00177
Cl6 -0.00109 0.00006 0.00011
Cl7 0.00042 -0.00054 -0.00014
Cl8 -0.00086 -0.00003 0.00102
Cl9 0.00047 -0.00001 -0.00062
Cl10 -0.01308 0.00013 -0.00102
Cl11 -0.00086 -0.00157 0.00184
Cl12 -0.00172 -0.00577 -0.00404
Cl13 -0.00137 -0.00037 0.00027
Cl14 -0.00027 -0.00101 -0.00046
Cl15 -0.00092 0.00036 0.00093
Cl16 -0.00108 0.00035 0.00029
Cl17 -0.00089 -0.00158 -0.00157
Cl18 -0.00028 0.00017 0.00068
Cl19 -0.00012 -0.00018 -0.00147
Cl20 -0.00215 -0.00450 -0.00248
Cl21 -0.00006 -0.00002 0.00007
Cl22 -0.01721 -0.00103 -0.00137
Cl23 -0.00032 0.00071 0.00102
Cl24 -0.00054 -0.00034 -0.00100
Cl25 0.00074 0.00025 0.00113
Cl26 0.00013 -0.00057 -0.00090
Cl27 -0.00451 -0.01008 0.00470
Cl28 0.00014 0.00050 -0.00027
Cl29 0.00010 -0.00015 -0.00013
Cl30 -0.00053 0.00042 0.00134
Cl31 0.00036 -0.00055 -0.00092
Cl32 -0.00310 0.00588 0.00395
Cl33 0.00119 -0.00045 -0.00067
Cl34 0.07361 0.00142 -0.00003
Cl35 -0.00012 0.00151 -0.00005
Cl36 -0.00104 0.00493 0.00317
Mn1 -0.00060 0.00014 0.00136
Mn2 0.00053 -0.00047 -0.00148
Mn3 0.00140 -0.00072 -0.00094
Mn4 -0.00079 0.00067 0.00104
Ni1 0.00233 -0.00208 -0.00148
Ni2 -0.01833 0.00255 -0.01051
Ni3 0.00241 0.00196 -0.00054
Ni4 0.00296 -0.00060 -0.00022
Cu1 0.00144 -0.00043 -0.00082
Cu2 -0.00146 0.00056 0.00103
Cu3 0.00048 0.00020 0.00083
Cu4 -0.00091 -0.00068 -0.00024
Zn1 0.00056 0.00109 -0.00081
Zn2 0.00013 0.00346 0.00276
Zn3 0.00040 -0.00283 -0.00127
Zn4 -0.00507 -0.00036 0.00003
Zn5 -0.01158 -0.00119 0.01041
Zn6 0.00021 0.00074 0.00030

Cl34 moved by -0.00480 0.01421 0.00001; energy -124500.283680
Cl1 -0.00054 0.00107 0.00037
Cl2 0.00005 0.00084 -0.00081
Cl3 -0.01318 0.00956 -0.00989
Cl4 -0.00023 0.00021 0.00035
Cl5 0.00209 -0.00276 0.00179
Cl6 -0.00050 0.00097 0.00047
Cl7 0.00027 -0.00033 0.00014
Cl8 -0.00018 -0.00006 0.00104
Cl9 0.00047 -0.00004 -0.00065
Cl10 -0.00327 -0.00149 -0.00097
Cl11 0.00111 0.00156 -0.00077
Cl12 0.00385 0.00294 0.00402
Cl13 -0.00070 0.00036 0.00048
Cl14 0.00021 -0.00014 -0.00028
Cl15 -0.00008 -0.00027 0.00090
Cl16 -0.00114 0.00038 0.00029
Cl17 0.00059 -0.00246 -0.00031
Cl18 -0.00063 0.00068 0.00101
Cl19 -0.00006 0.00001 -0.00073
Cl20 0.00508 0.00444 0.00441
Cl21 -0.00015 -0.00001 0.00024
Cl22 -0.00690 -0.00247 -0.00114
Cl23 -0.00024 0.00096 0.00114
Cl24 -0.00004 -0.00035 -0.00107
Cl25 0.00010 0.00030 0.00130
Cl26 -0.00010 0.00001 -0.00087
Cl27 0.00892 0.00390 -0.00594
Cl28 0.00018 0.00051 -0.00053
Cl29 -0.00018 -0.00086 -0.00013
Cl30 -0.00062 0.00086 0.00144
Cl31 0.00051 -0.00042 -0.00085
Cl32 -0.00766 0.00843 0.00703
Cl33 0.00104 -0.00044 -0.00054
Cl34 0.02207 -0.07301 0.00867
Cl35 -0.00063 0.00242 -0.00049
Cl36 -0.00385 0.00692 0.00563
Mn1 -0.00053 -0.00015 0.00128
Mn2 -0.00003 -0.00081 -0.00104
Mn3 0.00169 -0.00086 -0.00094
Mn4 -0.00090 0.00043 0.00125
Ni1 0.00245 -0.00040 -0.00141
Ni2 -0.01115 0.01060 -0.00702
Ni3 -0.00126 0.00156 -0.00170
Ni4 0.00046 0.00013 0.00015
Cu1 0.00092 -0.00125 -0.00109
Cu2 -0.00051 0.00001 -0.00098
Cu3 0.00056 -0.00002 0.00067
Cu4 -0.00072 -0.00096 0.00039
Zn1 0.00081 -0.00181 -0.00119
Zn2 -0.00188 0.00279 0.00089
Zn3 0.00080 -0.00412 -0.00158
Zn4 -0.00096 0.02702 -0.00047
Zn5 0.00347 0.00478 -0.00138
Zn6 0.00110 0.00084 -0.00056

Cl34 moved by 0.00480 -0.01421 -0.00001; energy -124500.283660
Cl1 0.00028 -0.00014 0.00020
Cl2 0.00024 0.00000 -0.00064
Cl3 0.01323 -0.01007 0.01093
Cl4 -0.00034 0.00020 0.00045
Cl5 -0.00271 0.00195 -0.00432
Cl6 -0.00096 -0.00010 0.00004
Cl7 0.00045 -0.00089 -0.00099
Cl8 0.00041 0.00028 0.00105
Cl9 0.00048 0.00005 -0.00088
Cl10 0.00325 0.00110 -0.00030
Cl11 -0.00129 -0.00171 0.00206
Cl12 -0.00428 -0.00392 -0.00441
Cl13 -0.00111 -0.00028 0.00041
Cl14 -0.00023 -0.00116 -0.00052
Cl15 0.00059 0.00108 0.00080
Cl16 -0.00100 0.00027 0.00041
Cl17 -0.00004 0.00069 -0.00010
Cl18 -0.00060 -0.00046 0.00059
Cl19 -0.00053 -0.00034 -0.00155
Cl20 -0.00506 -0.00403 -0.00349
Cl21 -0.00014 -0.00008 0.00014
Cl22 0.00692 0.00144 -0.00032
Cl23 -0.00028 0.00042 0.00108
Cl24 0.00035 -0.00028 -0.00125
Cl25 -0.00020 0.00016 0.00114
Cl26 0.00053 -0.00151 -0.00153
Cl27 -0.00880 -0.00397 0.00646
Cl28 0.00016 0.00041 -0.00038
Cl29 -0.00005 0.00021 0.00007
Cl30 0.00018 -0.00067 0.00077
Cl31 0.00058 -0.00042 -0.00113
Cl32 0.00716 -0.00763 -0.00611
Cl33 0.00095 -0.00042 -0.00043
Cl34 -0.02273 0.07629 -0.00879
Cl35 0.00076 -0.00102 0.00134
Cl36 0.00439 -0.00736 -0.00624
Mn1 -0.00067 0.00107 0.00134
Mn2 0.00082 -0.00070 -0.00155
Mn3 0.00085 -0.00017 -0.00154
Mn4 -0.00059 0.00042 0.00145
Ni1 -0.00298 -0.00099 -0.00008
Ni2 0.01060 -0.00937 0.00678
Ni3 0.00123 -0.00152 -0.00104
Ni4 -0.00183 -0.00123 0.00105
Cu1 0.00057 -0.00017 -0.00055
Cu2 0.00101 0.00157 0.00276
Cu3 0.00030 0.00029 0.00065
Cu4 -0.00060 -0.00016 -0.00065
Zn1 0.00113 0.00125 -0.00057
Zn2 0.00053 0.00231 0.00316
Zn3 0.00091 0.00209 -0.00101
Zn4 0.00129 -0.02913 0.00011
Zn5 -0.00039 -0.00467 0.00246
Zn6 -0.00275 0.00102 0.00267

Cl34 moved by -0.00435 -0.00623 0.01293; energy -124500.283565
Cl1 -0.00035 0.00043 -0.00008
Cl2 0.00045 0.00043 -0.00054
Cl3 0.00728 -0.00617 0.00351
Cl4 -0.00017 0.00002 0.00073
Cl5 0.00395 0.00151 0.01996
Cl6 -0.00088 0.00030 0.00063
Cl7 0.00011 -0.00029 -0.00026
Cl8 -0.00019 0.00007 0.00085
Cl9 0.00035 0.00002 -0.00053
Cl10 -0.00430 0.00028 -0.00268
Cl11 -0.00187 -0.00291 0.00290
Cl12 -0.00044 -0.00039 -0.00202
Cl13 -0.00098 -0.00015 0.00006
Cl14 -0.00020 -0.00077 -0.00005
Cl15 -0.00011 0.00069 0.00057
Cl16 -0.00096 0.00032 0.00055
Cl17 0.00091 -0.00022 -0.00121
Cl18 -0.00028 0.00017 0.00100
Cl19 -0.00006 0.00019 -0.00119
Cl20 0.00070 0.00122 -0.00052
Cl21 0.00001 -0.00003 0.00024
Cl22 -0.00531 -0.00002 -0.00298
Cl23 -0.00025 0.00066 0.00113
Cl24 -0.00001 -0.00032 -0.00124
Cl25 0.00030 0.00041 0.00069
Cl26 0.00013 -0.00084 -0.00098
Cl27 -0.00957 -0.01257 0.00540
Cl28 -0.00006 0.00043 0.00001
Cl29 0.00006 -0.00006 -0.00058
Cl30 -0.00069 0.00020 0.00134
Cl31 0.00046 -0.00032 -0.00078
Cl32 -0.00256 0.00480 0.00146
Cl33 0.00139 -0.00046 0.00175
Cl34 0.02118 0.04114 -0.07995
Cl35 0.00062 -0.00046 0.00110
Cl36 -0.00037 0.00288 0.00026
Mn1 -0.00071 0.00040 0.00085
Mn2 0.00109 -0.00056 -0.00226
Mn3 0.00065 -0.00067 -0.00179
Mn4 -0.00022 0.00056 0.00049
Ni1 0.00026 -0.00136 0.00096
Ni2 0.00965 -0.00327 0.02196
Ni3 0.00110 0.00010 0.00085
Ni4 0.00017 -0.00069 0.00160
Cu1 0.00123 -0.00022 -0.00061
Cu2 -0.00022 -0.00114 0.00128
Cu3 -0.00026 -0.00012 0.00008
Cu4 -0.00064 -0.00024 -0.00120
Zn1 0.00070 -0.00069 -0.00064
Zn2 -0.00051 0.00231 0.00238
Zn3 0.00068 -0.00186 -0.00101
Zn4 -0.00162 -0.02106 0.00338
Zn5 -0.01918 -0.00247 0.02408
Zn6 -0.00046 0.00081 0.00104

Cl34 moved by 0.00435 0.00623 -0.01293; energy -124500.283575
Cl1 0.00009 0.00051 0.00065
Cl2 -0.00017 0.00041 -0.00091
Cl3 -0.00749 0.00588 -0.00279
Cl4 -0.00039 0.00039 0.00006
Cl5 -0.00444 -0.00225 -0.02175
Cl6 -0.00058 0.00057 -0.00012
Cl7 0.00060 -0.00093 -0.00060
Cl8 0.00042 0.00015 0.00125
Cl9 0.00061 -0.00001 -0.00100
Cl10 0.00427 -0.00070 0.00143
Cl11 0.00174 0.00288 -0.00167
Cl12 -0.00008 -0.00066 0.00155
Cl13 -0.00083 0.00024 0.00083
Cl14 0.00018 -0.00054 -0.00077
Cl15 0.00062 0.00012 0.00113
Cl16 -0.00118 0.00033 0.00015
Cl17 -0.00035 -0.00156 0.00079
Cl18 -0.00095 0.00005 0.00060
Cl19 -0.00053 -0.00051 -0.00109
Cl20 -0.00057 -0.00076 0.00152
Cl21 -0.00030 -0.00006 0.00014
Cl22 0.00536 -0.00097 0.00150
Cl23 -0.00028 0.00073 0.00109
Cl24 0.00032 -0.00031 -0.00108
Cl25 -0.00039 0.00000 0.00173
Cl26 0.00030 -0.00067 -0.00144
Cl27 0.00957 0.01216 -0.00485
Cl28 0.00040 0.00049 -0.00093
Cl29 -0.00025 -0.00060 0.00050
Cl30 0.00024 0.00001 0.00087
Cl31 0.00063 -0.00052 -0.00120
Cl32 0.00182 -0.00382 -0.00029
Cl33 0.00059 -0.00042 -0.00281
Cl34 -0.02054 -0.04063 0.07802
Cl35 -0.00047 0.00185 -0.00023
Cl36 0.00103 -0.00350 -0.00106
Mn1 -0.00048 0.00052 0.00179
Mn2 -0.00032 -0.00094 -0.00032
Mn3 0.00189 -0.00037 -0.00068
Mn4 -0.00128 0.00030 0.00222
Ni1 -0.00076 -0.00001 -0.00247
Ni2 -0.00984 0.00458 -0.02200
Ni3 -0.00112 -0.00008 -0.00357
Ni4 -0.00156 -0.00041 -0.00041
Cu1 0.00027 -0.00122 -0.00103
Cu2 0.00075 0.00270 0.00053
Cu3 0.00115 0.00039 0.00125
Cu4 -0.00066 -0.00090 0.00095
Zn1 0.00124 0.00012 -0.00111
Zn2 -0.00083 0.00279 0.00167
Zn3 0.00102 -0.00020 -0.00157
Zn4 0.00215 0.02151 -0.00394
Zn5 0.02060 0.00282 -0.02161
Zn6 -0.00121 0.00104 0.00109

Cl35 moved by 0.01500 0.00000 -0.00001; energy -124500.283646
Cl1 0.00150 0.00443 0.00271
Cl2 -0.00008 0.00027 -0.00052
Cl3 -0.00039 -0.00026 0.00038
Cl4 0.00067 0.00061 0.00108
Cl5 -0.00030 -0.00042 -0.00119
Cl6 0.00057 0.00039 0.00017
Cl7 0.00061 -0.00046 -0.00051
Cl8 0.00047 0.00041 0.00123
Cl9 0.00112 -0.00010 -0.00090
Cl10 0.00004 -0.00013 -0.00057
Cl11 0.02423 -0.00107 0.00184
Cl12 -0.00041 -0.00052 -0.00006
Cl13 -0.00020 0.00005 0.00049
Cl14 -0.00001 -0.00088 -0.00070
Cl15 0.00049 0.00066 0.00086
Cl16 -0.01065 0.00012 -0.00022
Cl17 0.00023 -0.00083 -0.00018
Cl18 0.00395 -0.00822 0.00486
Cl19 -0.00036 -0.00018 -0.00090
Cl20 0.00042 -0.00014 0.00033
Cl21 0.00053 0.00379 0.00320
Cl22 0.00041 0.00016 -0.00120
Cl23 0.01070 0.00002 0.00051
Cl24 0.00020 -0.00029 -0.00133
Cl25 0.00247 -0.00460 -0.00175
Cl26 0.00041 -0.00073 -0.00135
Cl27 0.00035 -0.00033 -0.00010
Cl28 -0.00177 0.00035 0.00048
Cl29 -0.00007 -0.00032 -0.00023
Cl30 0.00398 0.01014 -0.00181
Cl31 0.00052 -0.00061 -0.00122
Cl32 -0.00103 0.00033 0.00067
Cl33 0.00122 -0.00469 -0.00263
Cl34 -0.00006 -0.00057 0.00037
Cl35 -0.08118 0.00150 -0.00189
Cl36 -0.00011 -0.00027 -0.00066
Mn1 -0.00128 -0.00011 0.00073
Mn2 -0.00347 -0.00102 -0.00072
Mn3 0.02036 -0.00048 0.01290
Mn4 -0.00148 0.00075 0.00196
Ni1 0.00017 -0.00158 -0.00072
Ni2 -0.00038 0.00073 -0.00025
Ni3 -0.00054 -0.00034 -0.00135
Ni4 -0.00083 -0.00082 0.00081
Cu1 -0.00143 -0.00196 -0.00175
Cu2 0.00046 0.00079 0.00086
Cu3 0.00204 0.00084 0.00067
Cu4 0.02259 -0.00151 -0.01487
Zn1 -0.00191 0.00140 -0.00014
Zn2 -0.00067 0.00288 0.00201
Zn3 0.00632 -0.00015 -0.00148
Zn4 0.00066 0.00216 -0.00010
Zn5 0.00177 0.00005 0.00081
Zn6 -0.00086 0.00073 0.00142

Cl35 moved by -0.01500 0.00000 0.00001; energy -124500.283648
Cl1 -0.00179 -0.00346 -0.00214
Cl2 0.00038 0.00058 -0.00090
Cl3 0.00011 0.00000 0.00031
Cl4 -0.00124 -0.00020 -0.00028
Cl5 -0.00032 -0.00041 -0.00118
Cl6 -0.00203 0.00047 0.00033
Cl7 0.00010 -0.00075 -0.00033
Cl8 -0.00026 -0.00015 0.00088
Cl9 -0.00017 0.00011 -0.00063
Cl10 -0.00004 -0.00024 -0.00073
Cl11 -0.02369 0.00083 -0.00057
Cl12 -0.00011 -0.00048 -0.00038
Cl13 -0.00163 0.00005 0.00036
Cl14 0.00003 -0.00045 -0.00015
Cl15 0.00001 0.00013 0.00081
Cl16 0.00840 0.00054 0.00105
Cl17 0.00032 -0.00097 -0.00023
Cl18 -0.00517 0.00855 -0.00331
Cl19 -0.00020 -0.00013 -0.00138
Cl20 -0.00034 0.00056 0.00063
Cl21 -0.00087 -0.00390 -0.00280
Cl22 -0.00037 -0.00118 -0.00022
Cl23 -0.01155 0.00138 0.00171
Cl24 0.00012 -0.00036 -0.00094
Cl25 -0.00254 0.00506 0.00418
Cl26 0.00002 -0.00078 -0.00106
Cl27 -0.00011 0.00023 0.00052
Cl28 0.00221 0.00053 -0.00152
Cl29 -0.00015 -0.00036 0.00019
Cl30 -0.00448 -0.00995 0.00400
Cl31 0.00058 -0.00023 -0.00074
Cl32 0.00033 0.00068 0.00043
Cl33 0.00076 0.00386 0.00166
Cl34 -0.00046 0.00075 -0.00039
Cl35 0.08063 0.00002 0.00559
Cl36 0.00075 -0.00034 -0.00013
Mn1 0.00008 0.00103 0.00192
Mn2 0.00427 -0.00049 -0.00185
Mn3 -0.01881 -0.00067 -0.01667
Mn4 0.00000 0.00014 0.00072
Ni1 -0.00068 0.00023 -0.00076
Ni2 -0.00023 0.00045 -0.00001
Ni3 0.00053 0.00038 -0.00138
Ni4 -0.00055 -0.00029 0.00039
Cu1 0.00296 0.00054 0.00013
Cu2 0.00006 0.00075 0.00093
Cu3 -0.00119 -0.00056 0.00064
Cu4 -0.02257 0.00024 0.01318
Zn1 0.00385 -0.00197 -0.00161
Zn2 -0.00067 0.00222 0.00202
Zn3 -0.00466 -0.00193 -0.00108
Zn4 -0.00020 -0.00128 -0.00016
Zn5 0.00133 0.00010 0.00027
Zn6 -0.00081 0.00110 0.00069

Cl35 moved by -0.00480 0.01421 0.00001; energy -124500.283815
Cl1 0.00490 0.00507 0.00402
Cl2 0.00052 0.00074 -0.00024
Cl3 -0.00020 0.00042 0.00053
Cl4 -0.00022 -0.00024 0.00027
Cl5 -0.00032 -0.00037 -0.00119
Cl6 -0.00104 -0.00033 0.00032
Cl7 0.00056 -0.00022 -0.00044
Cl8 0.00030 0.00055 0.00106
Cl9 0.00024 0.00015 -0.00072
Cl10 -0.00005 0.00010 -0.00062
Cl11 -0.01101 -0.00205 -0.00054
Cl12 -0.00022 -0.00045 -0.00024
Cl13 -0.00084 0.00005 0.00043
Cl14 -0.00019 -0.00022 0.00008
Cl15 0.00045 0.00085 0.00110
Cl16 0.00264 -0.00160 0.00336
Cl17 0.00030 -0.00090 -0.00023
Cl18 -0.01194 0.00850 -0.00743
Cl19 -0.00035 0.00030 -0.00124
Cl20 -0.00039 0.00109 0.00061
Cl21 0.00208 0.00253 0.00267
Cl22 0.00045 0.00021 -0.00115
Cl23 -0.00311 -0.00089 0.00088
Cl24 0.00013 -0.00031 -0.00104
Cl25 -0.00705 0.00715 0.00703
Cl26 0.00021 -0.00063 -0.00090
Cl27 -0.00016 0.00069 0.00058
Cl28 0.00067 -0.00090 -0.00102
Cl29 -0.00015 -0.00031 0.00001
Cl30 0.00883 0.00456 -0.00518
Cl31 0.00036 0.00007 -0.00085
Cl32 -0.00019 0.00068 0.00071
Cl33 -0.00067 0.00526 0.00316
Cl34 -0.00109 0.00173 -0.00095
Cl35 0.02655 -0.05384 0.00813
Cl36 0.00045 -0.00039 -0.00043
Mn1 -0.00161 0.00035 0.00037
Mn2 0.00228 0.00020 -0.00166
Mn3 -0.00813 0.00306 -0.00768
Mn4 0.00070 -0.00005 0.00010
Ni1 -0.00031 -0.00205 -0.00103
Ni2 0.00012 0.00030 0.00013
Ni3 0.00013 -0.00063 -0.00171
Ni4 -0.00092 -0.00057 0.00070
Cu1 -0.00057 0.00051 -0.00115
Cu2 0.00017 0.00065 0.00095
Cu3 -0.00025 -0.00105 -0.00124
Cu4 -0.00497 0.00654 0.00228
Zn1 0.00404 -0.00011 -0.00168
Zn2 -0.00051 0.00196 0.00211
Zn3 -0.00132 0.01581 -0.00250
Zn4 0.00024 -0.00255 -0.00052
Zn5 0.00138 -0.00035 0.00094
Zn6 -0.00096 0.00092 0.00106

Cl35 moved by 0.00480 -0.01421 -0.00001; energy -124500.283808
Cl1 -0.00508 -0.00408 -0.00339
Cl2 -0.00022 0.00012 -0.00117
Cl3 -0.00009 -0.00068 0.00017
Cl4 -0.00034 0.00065 0.00052
Cl5 -0.00030 -0.00046 -0.00118
Cl6 -0.00041 0.00117 0.00018
Cl7 0.00016 -0.00098 -0.00041
Cl8 -0.00008 -0.00028 0.00104
Cl9 0.00071 -0.00014 -0.00080
Cl10 0.00005 -0.00047 -0.00067
Cl11 0.01081 0.00192 0.00181
Cl12 -0.00029 -0.00056 -0.00019
Cl13 -0.00099 0.00004 0.00042
Cl14 0.00020 -0.00110 -0.00093
Cl15 0.00005 -0.00005 0.00057
Cl16 -0.00481 0.00225 -0.00249
Cl17 0.00025 -0.00090 -0.00019
Cl18 0.01043 -0.00810 0.00877
Cl19 -0.00022 -0.00060 -0.00105
Cl20 0.00047 -0.00065 0.00034
Cl21 -0.00245 -0.00259 -0.00226
Cl22 -0.00041 -0.00121 -0.00027
Cl23 0.00260 0.00225 0.00132
Cl24 0.00019 -0.00033 -0.00124
Cl25 0.00677 -0.00659 -0.00445
Cl26 0.00023 -0.00088 -0.00150
Cl27 0.00040 -0.00079 -0.00016
Cl28 -0.00024 0.00182 0.00001
Cl29 -0.00008 -0.00037 -0.00005
Cl30 -0.00915 -0.00438 0.00730
Cl31 0.00074 -0.00091 -0.00112
Cl32 -0.00050 0.00028 0.00038
Cl33 0.00271 -0.00620 -0.00423
Cl34 0.00061 -0.00160 0.00096
Cl35 -0.02656 0.05274 -0.00705
Cl36 0.00018 -0.00023 -0.00034
Mn1 0.00042 0.00056 0.00227
Mn2 -0.00151 -0.00170 -0.00094
Mn3 0.01075 -0.00419 0.00526
Mn4 -0.00219 0.00091 0.00259
Ni1 -0.00019 0.00068 -0.00045
Ni2 -0.00074 0.00087 -0.00040
Ni3 -0.00014 0.00066 -0.00102
Ni4 -0.00045 -0.00053 0.00049
Cu1 0.00207 -0.00191 -0.00048
Cu2 0.00034 0.00089 0.00084
Cu3 0.00112 0.00131 0.00256
Cu4 0.00381 -0.00765 -0.00262
Zn1 -0.00209 -0.00042 -0.00006
Zn2 -0.00084 0.00315 0.00192
Zn3 0.00305 -0.01559 -0.00005
Zn4 0.00022 0.00341 0.00026
Zn5 0.00173 0.00050 0.00014
Zn6 -0.00071 0.00091 0.00105

Cl35 moved by -0.00435 -0.00623 0.01293; energy -124500.283635
Cl1 0.00053 0.00110 -0.00084
Cl2 0.00035 0.00065 -0.00072
Cl3 0.00021 -0.00015 0.00050
Cl4 -0.00029 0.00035 0.00026
Cl5 -0.00024 -0.00044 -0.00095
Cl6 -0.00124 0.00078 0.00016
Cl7 0.00018 -0.00062 0.00005
Cl8 -0.00005 -0.00007 0.00066
Cl9 0.00028 -0.00001 -0.00082
Cl10 0.00001 -0.00017 -0.00066
Cl11 -0.00788 0.00086 -0.00395
Cl12 -0.00008 -0.00046 -0.00027
Cl13 -0.00134 -0.00004 0.00029
Cl14 -0.00014 -0.00038 -0.00022
Cl15 0.00014 0.00024 0.00109
Cl16 0.00119 0.00255 0.01793
Cl17 0.00034 -0.00098 0.00002
Cl18 0.00550 -0.00495 0.00277
Cl19 0.00003 -0.00016 -0.00097
Cl20 -0.00017 0.00010 0.00002
Cl21 -0.00015 -0.00022 -0.00117
Cl22 -0.00075 -0.00172 0.00017
Cl23 -0.00412 0.00143 -0.00020
Cl24 0.00003 -0.00031 -0.00089
Cl25 -0.00199 0.00401 0.00181
Cl26 0.00010 -0.00070 -0.00099
Cl27 -0.00019 0.00003 0.00046
Cl28 0.00170 0.00088 -0.00263
Cl29 -0.00028 -0.00047 0.00036
Cl30 -0.00904 -0.01245 0.00511
Cl31 0.00052 -0.00044 -0.00073
Cl32 0.00002 0.00062 0.00004
Cl33 0.00091 0.00210 0.00003
Cl34 0.00046 -0.00106 0.00073
Cl35 0.01919 0.02952 -0.07465
Cl36 0.00058 -0.00049 0.00278
Mn1 -0.00043 0.00032 0.00154
Mn2 0.00172 -0.00094 -0.00081
Mn3 0.01693 -0.00072 0.01633
Mn4 -0.00044 0.00056 0.00126
Ni1 -0.00043 -0.00087 -0.00052
Ni2 -0.00082 0.00038 -0.00059
Ni3 0.00033 0.00068 -0.00109
Ni4 -0.00022 -0.00044 -0.00005
Cu1 0.00195 -0.00050 0.00139
Cu2 -0.00055 0.00052 0.00036
Cu3 -0.00023 -0.00119 0.00083
Cu4 -0.02362 -0.00166 0.03117
Zn1 0.00155 -0.00116 0.00105
Zn2 -0.00078 0.00242 0.00152
Zn3 -0.00069 -0.01766 0.00320
Zn4 0.00002 -0.00028 0.00024
Zn5 0.00162 0.00054 -0.00052
Zn6 -0.00024 0.00104 0.00016

Cl35 moved by 0.00435 0.00623 -0.01293; energy -124500.283622
Cl1 -0.00083 -0.00019 0.00137
Cl2 -0.00005 0.00021 -0.00069
Cl3 -0.00049 -0.00012 0.00020
Cl4 -0.00026 0.00006 0.00054
Cl5 -0.00038 -0.00039 -0.00142
Cl6 -0.00021 0.00006 0.00033
Cl7 0.00053 -0.00058 -0.00088
Cl8 0.00027 0.00033 0.00144
Cl9 0.00067 0.00003 -0.00070
Cl10 -0.00001 -0.00020 -0.00063
Cl11 0.00762 -0.00104 0.00533
Cl12 -0.00042 -0.00055 -0.00016
Cl13 -0.00048 0.00013 0.00056
Cl14 0.00016 -0.00094 -0.00063
Cl15 0.00036 0.00055 0.00058
Cl16 -0.00339 -0.00198 -0.01763
Cl17 0.00021 -0.00082 -0.00043
Cl18 -0.00678 0.00518 -0.00117
Cl19 -0.00059 -0.00014 -0.00131
Cl20 0.00026 0.00032 0.00093
Cl21 -0.00017 0.00020 0.00162
Cl22 0.00076 0.00066 -0.00156
Cl23 0.00361 -0.00004 0.00237
Cl24 0.00028 -0.00034 -0.00138
Cl25 0.00193 -0.00360 0.00055
Cl26 0.00033 -0.00080 -0.00141
Cl27 0.00044 -0.00014 -0.00004
Cl28 -0.00128 -0.00001 0.00165
Cl29 0.00005 -0.00021 -0.00040
Cl30 0.00877 0.01289 -0.00299
Cl31 0.00058 -0.00040 -0.00123
Cl32 -0.00071 0.00037 0.00106
Cl33 0.00107 -0.00292 -0.00100
Cl34 -0.00096 0.00121 -0.00073
Cl35 -0.02060 -0.02825 0.07753
Cl36 0.00007 -0.00013 -0.00341
Mn1 -0.00077 0.00058 0.00109
Mn2 -0.00095 -0.00056 -0.00179
Mn3 -0.01475 -0.00048 -0.01879
Mn4 -0.00104 0.00031 0.00142
Ni1 -0.00008 -0.00048 -0.00097
Ni2 0.00020 0.00080 0.00031
Ni3 -0.00035 -0.00062 -0.00163
Ni4 -0.00115 -0.00067 0.00124
Cu1 -0.00044 -0.00091 -0.00303
Cu2 0.00104 0.00101 0.00142
Cu3 0.00109 0.00145 0.00048
Cu4 0.02416 0.00020 -0.03322
Zn1 0.00036 0.00062 -0.00278
Zn2 -0.00057 0.00269 0.00250
Zn3 0.00233 0.01603 -0.00553
Zn4 0.00044 0.00117 -0.00050
Zn5 0.00148 -0.00037 0.00158
Zn6 -0.00141 0.00079 0.00193

Cl36 moved by 0.01500 0.00000 -0.00001; energy -124500.283660
Cl1 0.00023 0.00098 -0.00011
Cl2 0.00107 0.00324 0.00123
Cl3 0.00006 -0.00049 0.00024
Cl4 -0.00039 0.00007 0.00051
Cl5 0.00230 -0.00794 0.00198
Cl6 -0.00078 0.00044 0.00038
Cl7 -0.01075 0.00012 -0.00193
Cl8 0.00042 0.00044 0.00125
Cl9 0.00027 0.00015 -0.00106
Cl10 0.00080 -0.00027 -0.00064
Cl11 -0.00026 -0.00007 0.00045
Cl12 0.02086 -0.00242 -0.00319
Cl13 -0.00081 0.00019 0.00055
Cl14 0.00080 -0.00032 -0.00056
Cl15 0.00066 0.00082 0.00108
Cl16 -0.00085 0.00061 0.00020
Cl17 0.00154 -0.00121 -0.00031
Cl18 -0.00054 -0.00002 0.00103
Cl19 -0.00080 0.00021 -0.00073
Cl20 -0.00011 0.00013 0.00072
Cl21 -0.00038 0.00017 0.00050
Cl22 0.00205 0.00353 0.00187
Cl23 -0.00027 0.00063 0.00130
Cl24 0.01255 0.00044 -0.00062
Cl25 0.00025 -0.00061 0.00181
Cl26 0.00278 -0.00763 -0.00602
Cl27 -0.00042 -0.00004 0.00044
Cl28 0.00029 0.00032 -0.00086
Cl29 0.00532 0.01091 -0.00466
Cl30 -0.00034 -0.00004 0.00105
Cl31 0.00026 -0.00050 -0.00115
Cl32 -0.00022 0.00023 0.00042
Cl33 0.00123 -0.00023 -0.00053
Cl34 0.00110 -0.00380 -0.00224
Cl35 -0.00036 0.00067 0.00062
Cl36 -0.07965 0.00130 -0.00780
Mn1 0.00129 -0.00010 0.00181
Mn2 0.00034 -0.00057 -0.00127
Mn3 0.00117 -0.00060 -0.00138
Mn4 -0.00217 0.00034 0.00248
Ni1 -0.00073 -0.00085 -0.00088
Ni2 -0.00202 0.00282 0.00044
Ni3 0.00027 -0.00128 -0.00160
Ni4 -0.00330 -0.00211 -0.00033
Cu1 0.00072 -0.00093 -0.00078
Cu2 0.03007 -0.00045 0.02142
Cu3 -0.00003 -0.00068 0.00027
Cu4 -0.00034 -0.00076 0.00015
Zn1 0.00070 -0.00007 -0.00129
Zn2 -0.00550 0.00256 0.00241
Zn3 0.00110 -0.00084 -0.00145
Zn4 0.00071 0.00189 -0.00034
Zn5 0.00705 -0.00031 0.00001
Zn6 0.01275 0.00191 -0.00486

Cl36 moved by -0.01500 0.00000 0.00001; energy -124500.283654
Cl1 -0.00049 -0.00002 0.00067
Cl2 -0.00078 -0.00239 -0.00265
Cl3 -0.00035 0.00024 0.00046
Cl4 -0.00018 0.00034 0.00028
Cl5 -0.00297 0.00712 -0.00433
Cl6 -0.00067 0.00040 0.00012
Cl7 0.01147 -0.00136 0.00091
Cl8 -0.00020 -0.00018 0.00086
Cl9 0.00069 -0.00013 -0.00047
Cl10 -0.00081 -0.00010 -0.00065
Cl11 0.00006 -0.00011 0.00085
Cl12 -0.02083 0.00138 0.00280
Cl13 -0.00101 -0.00010 0.00030
Cl14 -0.00078 -0.00099 -0.00028
Cl15 -0.00015 -0.00002 0.00059
Cl16 -0.00130 0.00003 0.00052
Cl17 -0.00100 -0.00060 -0.00010
Cl18 -0.00068 0.00022 0.00057
Cl19 0.00034 -0.00050 -0.00142
Cl20 0.00019 0.00030 0.00024
Cl21 0.00004 -0.00024 -0.00007
Cl22 -0.00199 -0.00459 -0.00332
Cl23 -0.00026 0.00075 0.00092
Cl24 -0.01258 -0.00111 -0.00169
Cl25 -0.00035 0.00103 0.00058
Cl26 -0.00236 0.00624 0.00368
Cl27 0.00067 -0.00006 -0.00002
Cl28 0.00007 0.00059 -0.00009
Cl29 -0.00555 -0.01178 0.00468
Cl30 -0.00012 0.00024 0.00118
Cl31 0.00088 -0.00034 -0.00083
Cl32 -0.00048 0.00078 0.00069
Cl33 0.00076 -0.00063 -0.00046
Cl34 -0.00164 0.00398 0.00221
Cl35 0.00051 0.00068 0.00032
Cl36 0.07945 -0.00173 0.00393
Mn1 -0.00249 0.00103 0.00082
Mn2 0.00045 -0.00093 -0.00132
Mn3 0.00135 -0.00043 -0.00109
Mn4 0.00068 0.00052 0.00020
Ni1 0.00022 -0.00051 -0.00061
Ni2 0.00144 -0.00164 -0.00071
Ni3 -0.00029 0.00132 -0.00114
Ni4 0.00193 0.00103 0.00153
Cu1 0.00077 -0.00048 -0.00085
Cu2 -0.02780 0.00194 -0.01779
Cu3 0.00090 0.00093 0.00105
Cu4 -0.00096 -0.00037 -0.00041
Zn1 0.00124 -0.00047 -0.00045
Zn2 0.00415 0.00254 0.00161
Zn3 0.00059 -0.00120 -0.00110
Zn4 -0.00024 -0.00104 0.00005
Zn5 -0.00399 0.00046 0.00107
Zn6 -0.01556 -0.00004 0.00819

Cl36 moved by -0.00480 0.01421 0.00001; energy -124500.283832
Cl1 0.00034 0.00112 -0.00023
Cl2 0.00216 0.00260 0.00149
Cl3 -0.00053 0.00048 0.00044
Cl4 -0.00038 0.00093 0.00035
Cl5 -0.01032 0.01021 -0.00886
Cl6 -0.00069 0.00046 0.00028
Cl7 0.00402 -0.00339 0.00260
Cl8 0.00032 0.00054 0.00130
Cl9 0.00051 0.00022 -0.00013
Cl10 -0.00024 -0.00022 -0.00060
Cl11 -0.00007 -0.00009 0.00076
Cl12 -0.00653 -0.00188 0.00026
Cl13 -0.00087 0.00025 0.00049
Cl14 -0.00025 -0.00079 -0.00047
Cl15 0.00040 0.00067 0.00089
Cl16 -0.00096 0.00063 0.00025
Cl17 -0.00001 -0.00150 -0.00022
Cl18 -0.00060 0.00015 0.00076
Cl19 0.00068 -0.00202 -0.00099
Cl20 0.00002 0.00074 0.00064
Cl21 -0.00020 0.00021 0.00049
Cl22 0.00428 0.00259 0.00259
Cl23 -0.00029 0.00069 0.00109
Cl24 -0.00448 -0.00198 -0.00143
Cl25 -0.00081 0.00151 0.00039
Cl26 -0.00531 0.00776 0.00562
Cl27 0.00030 0.00060 0.00043
Cl28 0.00000 0.00098 -0.00020
Cl29 0.00807 0.00304 -0.00548
Cl30 -0.00030 0.00024 0.00112
Cl31 0.00064 -0.00107 -0.00108
Cl32 -0.00062 0.00118 0.00086
Cl33 0.00105 -0.00044 -0.00028
Cl34 -0.00555 0.00674 0.00511
Cl35 0.00025 0.00061 0.00020
Cl36 0.02718 -0.04949 0.00897
Mn1 -0.00158 -0.00051 -0.00090
Mn2 0.00043 -0.00121 -0.00126
Mn3 0.00135 -0.00068 -0.00113
Mn4 0.00097 0.00042 -0.00044
Ni1 -0.00009 -0.00120 -0.00102
Ni2 0.00230 0.00070 -0.00099
Ni3 -0.00018 -0.00093 -0.00164
Ni4 -0.00176 0.00052 0.00021
Cu1 0.00048 -0.00075 -0.00068
Cu2 -0.01392 0.00976 -0.00883
Cu3 -0.00026 0.00039 -0.00024
Cu4 -0.00084 -0.00057 -0.00011
Zn1 0.00137 -0.00058 -0.00058
Zn2 0.00033 0.00342 0.00204
Zn3 0.00071 -0.00155 -0.00086
Zn4 0.00022 -0.00218 -0.00044
Zn5 -0.00009 0.00742 -0.00042
Zn6 -0.00069 0.00520 -0.00012

Cl36 moved by 0.00480 -0.01421 -0.00001; energy -124500.283836
Cl1 -0.00060 -0.00017 0.00078
Cl2 -0.00183 -0.00175 -0.00288
Cl3 0.00025 -0.00074 0.00025
Cl4 -0.00019 -0.00053 0.00044
Cl5 0.00998 -0.01132 0.00676
Cl6 -0.00076 0.00038 0.00021
Cl7 -0.00329 0.00214 -0.00364
Cl8 -0.00010 -0.00027 0.00081
Cl9 0.00045 -0.00021 -0.00139
Cl10 0.00025 -0.00014 -0.00069
Cl11 -0.00013 -0.00009 0.00053
Cl12 0.00599 0.00092 -0.00066
Cl13 -0.00095 -0.00016 0.00036
Cl14 0.00027 -0.00053 -0.00039
Cl15 0.00011 0.00013 0.00078
Cl16 -0.00119 0.00001 0.00047
Cl17 0.00056 -0.00030 -0.00020
Cl18 -0.00063 0.00006 0.00084
Cl19 -0.00123 0.00173 -0.00127
Cl20 0.00006 -0.00031 0.00031
Cl21 -0.00014 -0.00028 -0.00006
Cl22 -0.00429 -0.00360 -0.00407
Cl23 -0.00025 0.00069 0.00112
Cl24 0.00480 0.00132 -0.00085
Cl25 0.00069 -0.00106 0.00198
Cl26 0.00559 -0.00908 -0.00786
Cl27 -0.00006 -0.00067 0.00000
Cl28 0.00036 -0.00006 -0.00074
Cl29 -0.00840 -0.00369 0.00552
Cl30 -0.00016 -0.00004 0.00111
Cl31 0.00046 0.00022 -0.00088
Cl32 -0.00007 -0.00018 0.00025
Cl33 0.00094 -0.00043 -0.00071
Cl34 0.00518 -0.00671 -0.00530
Cl35 -0.00010 0.00074 0.00073
Cl36 -0.02653 0.05053 -0.00990
Mn1 0.00037 0.00146 0.00353
Mn2 0.00036 -0.00029 -0.00134
Mn3 0.00118 -0.00036 -0.00135
Mn4 -0.00245 0.00045 0.00312
Ni1 -0.00043 -0.00016 -0.00048
Ni2 -0.00293 0.00046 0.00073
Ni3 0.00016 0.00096 -0.00110
Ni4 0.00037 -0.00163 0.00098
Cu1 0.00101 -0.00067 -0.00096
Cu2 0.01447 -0.00815 0.01061
Cu3 0.00112 -0.00011 0.00156
Cu4 -0.00048 -0.00055 -0.00015
Zn1 0.00057 0.00003 -0.00116
Zn2 -0.00167 0.00169 0.00201
Zn3 0.00099 -0.00049 -0.00169
Zn4 0.00026 0.00307 0.00016
Zn5 0.00310 -0.00881 0.00146
Zn6 -0.00106 -0.00343 0.00227

Cl36 moved by -0.00435 -0.00623 0.01293; energy -124500.283588
Cl1 -0.00088 -0.00041 0.00106
Cl2 -0.00004 0.00028 -0.00172
Cl3 -0.00030 -0.00021 -0.00001
Cl4 -0.00011 0.00017 0.00058
Cl5 0.00546 -0.00685 0.00111
Cl6 -0.00067 0.00037 0.00039
Cl7 0.00435 0.00333 0.02295
Cl8 0.00004 -0.00004 0.00130
Cl9 0.00032 0.00019 -0.00063
Cl10 -0.00019 -0.00029 -0.00081
Cl11 -0.00020 -0.00008 0.00071
Cl12 -0.00482 0.00029 -0.00368
Cl13 -0.00090 0.00003 0.00038
Cl14 -0.00015 -0.00073 -0.00046
Cl15 0.00013 0.00015 0.00045
Cl16 -0.00118 0.00014 0.00087
Cl17 -0.00008 -0.00052 -0.00042
Cl18 -0.00055 0.00014 0.00102
Cl19 -0.00001 0.00058 -0.00307
Cl20 0.00033 0.00017 0.00059
Cl21 0.00013 0.00019 0.00025
Cl22 0.00038 0.00039 -0.00173
Cl23 -0.00015 0.00075 0.00123
Cl24 -0.00287 0.00003 -0.00241
Cl25 0.00058 -0.00069 0.00182
Cl26 -0.00086 0.00283 -0.00048
Cl27 0.00039 -0.00009 -0.00028
Cl28 0.00004 0.00044 -0.00025
Cl29 -0.00984 -0.01346 0.00485
Cl30 -0.00027 0.00003 0.00139
Cl31 0.00095 -0.00018 -0.00143
Cl32 -0.00062 0.00059 0.00074
Cl33 0.00089 -0.00040 -0.00041
Cl34 -0.00157 0.00319 0.00042
Cl35 -0.00005 0.00059 0.00340
Cl36 0.01816 0.02797 -0.08344
Mn1 -0.00114 -0.00125 0.00197
Mn2 0.00043 -0.00083 -0.00174
Mn3 0.00084 -0.00078 -0.00188
Mn4 -0.00031 0.00044 0.00122
Ni1 0.00006 -0.00018 -0.00049
Ni2 -0.00009 0.00011 0.00125
Ni3 -0.00017 -0.00025 -0.00109
Ni4 0.00043 -0.00063 0.00262
Cu1 0.00113 -0.00061 -0.00136
Cu2 0.01351 -0.00275 0.03033
Cu3 0.00064 0.00011 0.00102
Cu4 -0.00009 -0.00055 -0.00080
Zn1 0.00046 -0.00045 -0.00135
Zn2 0.00010 0.00230 0.00277
Zn3 0.00099 -0.00063 -0.00210
Zn4 0.00003 -0.00007 0.00025
Zn5 -0.00059 -0.01195 0.00436
Zn6 -0.02209 -0.00092 0.02077

Cl36 moved by 0.00435 0.00623 -0.01293; energy -124500.283607
Cl1 0.00065 0.00140 -0.00053
Cl2 0.00032 0.00055 0.00030
Cl3 0.00001 -0.00005 0.00071
Cl4 -0.00046 0.00024 0.00020
Cl5 -0.00602 0.00596 -0.00348
Cl6 -0.00078 0.00047 0.00011
Cl7 -0.00349 -0.00442 -0.02320
Cl8 0.00019 0.00032 0.00080
Cl9 0.00063 -0.00018 -0.00090
Cl10 0.00019 -0.00007 -0.00048
Cl11 -0.00001 -0.00010 0.00059
Cl12 0.00425 -0.00131 0.00330
Cl13 -0.00092 0.00006 0.00047
Cl14 0.00018 -0.00060 -0.00039
Cl15 0.00037 0.00065 0.00123
Cl16 -0.00097 0.00050 -0.00015
Cl17 0.00064 -0.00128 0.00000
Cl18 -0.00068 0.00007 0.00058
Cl19 -0.00050 -0.00088 0.00081
Cl20 -0.00025 0.00026 0.00037
Cl21 -0.00047 -0.00026 0.00018
Cl22 -0.00030 -0.00137 0.00033
Cl23 -0.00038 0.00063 0.00098
Cl24 0.00323 -0.00067 0.00013
Cl25 -0.00070 0.00113 0.00056
Cl26 0.00131 -0.00437 -0.00195
Cl27 -0.00014 0.00000 0.00071
Cl28 0.00033 0.00046 -0.00070
Cl29 0.00937 0.01245 -0.00478
Cl30 -0.00018 0.00017 0.00084
Cl31 0.00019 -0.00066 -0.00056
Cl32 -0.00007 0.00042 0.00037
Cl33 0.00110 -0.00047 -0.00058
Cl34 0.00102 -0.00300 -0.00041
Cl35 0.00019 0.00077 -0.00261
Cl36 -0.01652 -0.02840 0.08079
Mn1 -0.00003 0.00218 0.00068
Mn2 0.00035 -0.00067 -0.00085
Mn3 0.00171 -0.00026 -0.00058
Mn4 -0.00120 0.00044 0.00148
Ni1 -0.00057 -0.00120 -0.00101
Ni2 -0.00050 0.00107 -0.00153
Ni3 0.00015 0.00027 -0.00165
Ni4 -0.00181 -0.00050 -0.00142
Cu1 0.00036 -0.00080 -0.00026
Cu2 -0.01245 0.00445 -0.02825
Cu3 0.00021 0.00016 0.00030
Cu4 -0.00124 -0.00057 0.00055
Zn1 0.00148 -0.00010 -0.00038
Zn2 -0.00148 0.00280 0.00127
Zn3 0.00071 -0.00143 -0.00044
Zn4 0.00044 0.00093 -0.00054
Zn5 0.00371 0.01177 -0.00345
Zn6 0.01881 0.00298 -0.01756

Mn1 moved by 0.01500 0.00000 -0.00001; energy -124500.283399
Cl1 -0.00016 0.00028 0.00084
Cl2 0.02907 0.00488 -0.03062
Cl3 0.00022 -0.00009 0.00052
Cl4 0.00516 -0.00015 0.00066
Cl5 0.00010 -0.00027 -0.00115
Cl6 -0.00045 0.00091 0.00044
Cl7 0.00526 -0.00130 -0.00038
Cl8 0.00066 -0.00004 0.00131
Cl9 0.01632 0.00481 -0.01976
Cl10 -0.00001 -0.00042 -0.00006
Cl11 -0.00158 0.00095 0.00128
Cl12 -0.00093 0.00069 0.00045
Cl13 -0.00094 0.00009 0.00046
Cl14 -0.00385 0.00006 0.00014
Cl15 0.00021 -0.00007 0.00126
Cl16 -0.00313 -0.00178 -0.00036
Cl17 -0.00019 -0.00094 -0.00003
Cl18 -0.00046 -0.00036 0.00040
Cl19 -0.00148 0.00196 -0.00043
Cl20 -0.00030 0.00069 -0.00006
Cl21 0.01887 -0.00373 0.02307
Cl22 0.00000 -0.00042 -0.00130
Cl23 0.00137 0.00082 0.00106
Cl24 -0.00121 -0.00179 -0.00196
Cl25 -0.00007 0.00038 0.00035
Cl26 0.01850 -0.00485 0.01931
Cl27 -0.00011 0.00040 -0.00035
Cl28 -0.00242 0.00244 0.00037
Cl29 0.00018 -0.00042 -0.00021
Cl30 -0.00047 0.00015 0.00134
Cl31 -0.00226 -0.00251 -0.00125
Cl32 -0.00050 0.00016 0.00092
Cl33 -0.00337 -0.00086 -0.00133
Cl34 -0.00026 0.00017 -0.00011
Cl35 -0.00061 -0.00062 -0.00020
Cl36 0.00220 -0.00069 -0.00058
Mn1 -0.11343 -0.00255 0.00666
Mn2 0.00029 -0.01152 -0.00342
Mn3 -0.00052 0.01005 0.00067
Mn4 0.02052 0.00057 0.00080
Ni1 -0.00110 0.00039 -0.00156
Ni2 0.00016 -0.00026 -0.00035
Ni3 0.00029 -0.00039 -0.00114
Ni4 -0.00143 0.00095 0.00062
Cu1 0.00110 -0.00110 -0.00115
Cu2 -0.00166 -0.00695 -0.00045
Cu3 0.01508 -0.00067 0.00132
Cu4 0.00255 0.00011 0.00000
Zn1 0.00137 -0.00102 -0.00052
Zn2 0.00328 0.00168 0.00201
Zn3 0.00010 0.00038 -0.00112
Zn4 0.00073 -0.00036 0.00031
Zn5 0.00169 -0.00033 0.00094
Zn6 -0.00241 0.01250 0.00236

Mn1 moved by -0.01500 0.00000 0.00001; energy -124500.283418
Cl1 -0.00011 0.00066 -0.00027
Cl2 -0.02728 -0.00395 0.02746
Cl3 -0.00050 -0.00018 0.00017
Cl4 -0.00572 0.00029 0.00016
Cl5 -0.00071 -0.00056 -0.00122
Cl6 -0.00100 -0.00006 0.00006
Cl7 -0.00455 0.00036 -0.00051
Cl8 -0.00044 0.00031 0.00079
Cl9 -0.01630 -0.00480 0.01946
Cl10 0.00001 0.00005 -0.00124
Cl11 0.00137 -0.00113 0.00001
Cl12 0.00041 -0.00169 -0.00087
Cl13 -0.00088 0.00000 0.00039
Cl14 0.00390 -0.00137 -0.00098
Cl15 0.00029 0.00087 0.00041
Cl16 0.00098 0.00240 0.00108
Cl17 0.00075 -0.00085 -0.00038
Cl18 -0.00076 0.00057 0.00120
Cl19 0.00091 -0.00225 -0.00184
Cl20 0.00038 -0.00026 0.00101
Cl21 -0.01826 0.00371 -0.02135
Cl22 0.00005 -0.00058 -0.00014
Cl23 -0.00190 0.00056 0.00117
Cl24 0.00153 0.00114 -0.00031
Cl25 -0.00002 0.00002 0.00206
Cl26 -0.01916 0.00324 -0.02304
Cl27 0.00036 -0.00050 0.00077
Cl28 0.00279 -0.00155 -0.00132
Cl29 -0.00042 -0.00027 0.00016
Cl30 0.00001 0.00004 0.00089
Cl31 0.00337 0.00169 -0.00071
Cl32 -0.00019 0.00084 0.00019
Cl33 0.00539 -0.00001 0.00033
Cl34 -0.00026 0.00002 0.00008
Cl35 0.00075 0.00198 0.00112
Cl36 -0.00158 0.00009 -0.00019
Mn1 0.11197 0.00345 -0.00349
Mn2 0.00055 0.01007 0.00082
Mn3 0.00300 -0.01103 -0.00315
Mn4 -0.02226 0.00029 0.00190
Ni1 0.00058 -0.00175 0.00007
Ni2 -0.00078 0.00143 0.00009
Ni3 -0.00031 0.00043 -0.00159
Ni4 0.00006 -0.00206 0.00058
Cu1 0.00040 -0.00031 -0.00049
Cu2 0.00212 0.00846 0.00226
Cu3 -0.01415 0.00094 0.00000
Cu4 -0.00386 -0.00123 -0.00025
Zn1 0.00056 0.00047 -0.00123
Zn2 -0.00463 0.00342 0.00201
Zn3 0.00160 -0.00243 -0.00144
Zn4 -0.00026 0.00124 -0.00058
Zn5 0.00142 0.00049 0.00015
Zn6 0.00080 -0.01071 -0.00024

Mn1 moved by -0.00480 0.01421 0.00001; energy -124500.283701
Cl1 -0.00027 0.00045 0.00020
Cl2 -0.00748 0.00171 0.00796
Cl3 -0.00019 -0.00061 0.00083
Cl4 -0.00283 0.02987 -0.00769
Cl5 0.00083 -0.00271 -0.00158
Cl6 0.00051 -0.00158 -0.00073
Cl7 -0.00087 0.02535 -0.00874
Cl8 -0.00016 -0.00017 0.00139
Cl9 -0.00349 0.00273 0.00575
Cl10 -0.00016 -0.00026 -0.00088
Cl11 0.00060 -0.00049 0.00005
Cl12 0.00005 -0.00120 -0.00026
Cl13 -0.00076 -0.00034 0.00020
Cl14 0.00101 -0.00002 -0.00048
Cl15 0.00008 0.00044 0.00071
Cl16 -0.00189 0.00140 0.00042
Cl17 0.00020 -0.00196 -0.00008
Cl18 -0.00161 -0.00144 -0.00031
Cl19 0.00241 0.00003 -0.00075
Cl20 0.00026 -0.00014 0.00043
Cl21 -0.00690 0.00501 -0.00603
Cl22 -0.00016 -0.00080 -0.00101
Cl23 -0.00065 -0.00054 -0.00158
Cl24 0.00022 0.00014 -0.00098
Cl25 -0.00011 -0.00007 0.00092
Cl26 -0.00528 0.00455 -0.00592
Cl27 0.00036 -0.00039 0.00015
Cl28 0.00255 0.00044 -0.00090
Cl29 -0.00125 -0.00207 -0.00135
Cl30 -0.00045 -0.00048 0.00152
Cl31 -0.00032 0.00079 -0.00104
Cl32 -0.00048 0.00054 0.00052
Cl33 0.00234 0.00040 0.00003
Cl34 0.00004 -0.00043 -0.00019
Cl35 -0.00025 0.00081 0.00022
Cl36 -0.00082 -0.00135 -0.00292
Mn1 0.03261 -0.06745 -0.01299
Mn2 -0.00983 0.00450 0.00879
Mn3 0.01252 -0.00176 0.00767
Mn4 -0.00719 -0.00280 -0.00022
Ni1 0.00118 -0.00113 -0.00100
Ni2 -0.00107 0.00213 -0.00004
Ni3 -0.00052 0.00055 -0.00153
Ni4 0.00082 -0.00088 0.00112
Cu1 -0.00005 0.00020 -0.00064
Cu2 -0.00783 0.00550 0.00827
Cu3 -0.00391 -0.00221 -0.00068
Cu4 -0.00166 -0.00052 0.00095
Zn1 0.00029 0.00177 -0.00007
Zn2 -0.00260 0.00337 0.00351
Zn3 0.00236 -0.00114 -0.00080
Zn4 -0.00068 0.00108 -0.00052
Zn5 0.00085 0.00229 0.00144
Zn6 0.00962 -0.00111 0.00887

Mn1 moved by 0.00480 -0.01421 -0.00001; energy -124500.283683
Cl1 0.00001 0.00050 0.00036
Cl2 0.00763 -0.00075 -0.00926
Cl3 -0.00010 0.00035 -0.00013
Cl4 0.00228 -0.02685 0.00853
Cl5 -0.00145 0.00188 -0.00077
Cl6 -0.00195 0.00242 0.00121
Cl7 0.00156 -0.02903 0.00787
Cl8 0.00038 0.00044 0.00071
Cl9 0.00452 -0.00275 -0.00734
Cl10 0.00016 -0.00011 -0.00041
Cl11 -0.00081 0.00032 0.00124
Cl12 -0.00055 0.00018 -0.00018
Cl13 -0.00107 0.00043 0.00065
Cl14 -0.00098 -0.00132 -0.00037
Cl15 0.00042 0.00036 0.00096
Cl16 -0.00027 -0.00074 0.00030
Cl17 0.00035 0.00016 -0.00033
Cl18 0.00037 0.00164 0.00190
Cl19 -0.00300 -0.00036 -0.00152
Cl20 -0.00018 0.00057 0.00053
Cl21 0.00643 -0.00495 0.00634
Cl22 0.00020 -0.00020 -0.00042
Cl23 0.00012 0.00192 0.00377
Cl24 0.00009 -0.00080 -0.00130
Cl25 0.00002 0.00047 0.00148
Cl26 0.00588 -0.00616 0.00367
Cl27 -0.00011 0.00029 0.00027
Cl28 -0.00216 0.00049 -0.00006
Cl29 0.00104 0.00140 0.00132
Cl30 0.00000 0.00068 0.00070
Cl31 0.00143 -0.00165 -0.00092
Cl32 -0.00022 0.00046 0.00059
Cl33 -0.00034 -0.00126 -0.00102
Cl34 -0.00056 0.00063 0.00017
Cl35 0.00039 0.00055 0.00070
Cl36 0.00145 0.00073 0.00219
Mn1 -0.03372 0.06816 0.01549
Mn2 0.01049 -0.00599 -0.01125
Mn3 -0.00988 0.00068 -0.01007
Mn4 0.00576 0.00363 0.00291
Ni1 -0.00169 -0.00024 -0.00050
Ni2 0.00046 -0.00094 -0.00023
Ni3 0.00050 -0.00052 -0.00120
Ni4 -0.00220 -0.00022 0.00007
Cu1 0.00155 -0.00161 -0.00098
Cu2 0.00843 -0.00399 -0.00656
Cu3 0.00471 0.00251 0.00200
Cu4 0.00035 -0.00062 -0.00120
Zn1 0.00165 -0.00230 -0.00166
Zn2 0.00126 0.00176 0.00051
Zn3 -0.00066 -0.00090 -0.00174
Zn4 0.00115 -0.00021 0.00024
Zn5 0.00224 -0.00214 -0.00037
Zn6 -0.01138 0.00300 -0.00684

Mn1 moved by -0.00435 -0.00623 0.01293; energy -124500.283676
Cl1 0.00026 0.00062 -0.00060
Cl2 -0.02491 -0.00465 0.03055
Cl3 -0.00017 0.00057 -0.00077
Cl4 -0.00160 -0.01240 0.00718
Cl5 -0.00082 0.00024 -0.00072
Cl6 -0.00128 0.00059 0.00069
Cl7 -0.00095 -0.01275 0.00563
Cl8 0.00001 0.00083 -0.00033
Cl9 -0.01862 -0.00606 0.02844
Cl10 0.00023 -0.00003 -0.00153
Cl11 0.00116 -0.00138 0.00018
Cl12 0.00036 -0.00153 -0.00072
Cl13 -0.00094 0.00020 0.00013
Cl14 0.00171 -0.00143 -0.00006
Cl15 0.00047 0.00076 0.00005
Cl16 -0.00054 -0.00008 0.00167
Cl17 0.00051 -0.00070 -0.00027
Cl18 -0.00036 0.00039 0.00136
Cl19 -0.00050 -0.00136 -0.00049
Cl20 -0.00017 0.00044 0.00021
Cl21 0.00677 -0.00241 0.01368
Cl22 -0.00007 -0.00050 -0.00109
Cl23 -0.00094 -0.00069 0.00167
Cl24 -0.00016 -0.00128 -0.00136
Cl25 -0.00018 0.00025 0.00071
Cl26 0.00832 -0.00354 0.01398
Cl27 -0.00017 0.00022 -0.00010
Cl28 0.00102 -0.00084 0.00079
Cl29 0.00019 0.00012 0.00065
Cl30 -0.00014 0.00014 0.00090
Cl31 0.00120 -0.00067 0.00096
Cl32 0.00004 0.00099 -0.00029
Cl33 0.00225 -0.00045 0.00067
Cl34 -0.00043 0.00025 -0.00040
Cl35 0.00000 0.00014 0.00040
Cl36 0.00043 -0.00156 0.00071
Mn1 0.03749 0.01997 -0.06834
Mn2 0.00309 0.01014 -0.00436
Mn3 -0.00119 0.00329 -0.00562
Mn4 -0.00782 0.00021 -0.01071
Ni1 -0.00145 -0.00126 0.00159
Ni2 -0.00046 0.00019 0.00024
Ni3 0.00067 -0.00001 0.00017
Ni4 -0.00098 -0.00044 0.00093
Cu1 0.00061 -0.00112 -0.00027
Cu2 0.00348 0.00732 -0.00211
Cu3 -0.00382 0.00078 -0.01108
Cu4 -0.00166 -0.00026 -0.00105
Zn1 0.00147 0.00010 -0.00071
Zn2 -0.00139 0.00364 0.00082
Zn3 0.00042 -0.00121 -0.00084
Zn4 0.00080 0.00034 0.00163
Zn5 0.00205 0.00026 0.00050
Zn6 -0.00333 0.00558 -0.00327

Mn1 moved by 0.00435 0.00623 -0.01293; energy -124500.283642
Cl1 -0.00052 0.00033 0.00117
Cl2 0.02718 0.00538 -0.03339
Cl3 -0.00012 -0.00084 0.00147
Cl4 0.00098 0.01298 -0.00625
Cl5 0.00021 -0.00108 -0.00165
Cl6 -0.00017 0.00025 -0.00019
Cl7 0.00171 0.01137 -0.00660
Cl8 0.00021 -0.00055 0.00242
Cl9 0.01797 0.00622 -0.02848
Cl10 -0.00023 -0.00034 0.00024
Cl11 -0.00136 0.00120 0.00112
Cl12 -0.00087 0.00053 0.00028
Cl13 -0.00089 -0.00010 0.00071
Cl14 -0.00171 0.00011 -0.00078
Cl15 0.00003 0.00004 0.00162
Cl16 -0.00161 0.00072 -0.00096
Cl17 0.00004 -0.00110 -0.00015
Cl18 -0.00087 -0.00018 0.00025
Cl19 -0.00008 0.00107 -0.00180
Cl20 0.00025 -0.00001 0.00075
Cl21 -0.00688 0.00242 -0.01325
Cl22 0.00011 -0.00051 -0.00034
Cl23 0.00040 0.00207 0.00054
Cl24 0.00048 0.00063 -0.00091
Cl25 0.00009 0.00015 0.00170
Cl26 -0.00811 0.00193 -0.01638
Cl27 0.00041 -0.00032 0.00051
Cl28 -0.00065 0.00174 -0.00173
Cl29 -0.00042 -0.00080 -0.00070
Cl30 -0.00032 0.00006 0.00134
Cl31 -0.00010 -0.00017 -0.00292
Cl32 -0.00073 0.00001 0.00140
Cl33 -0.00024 -0.00042 -0.00165
Cl34 -0.00009 -0.00006 0.00038
Cl35 0.00016 0.00122 0.00052
Cl36 0.00021 0.00095 -0.00147
Mn1 -0.03905 -0.01910 0.07094
Mn2 -0.00228 -0.01158 0.00174
Mn3 0.00370 -0.00437 0.00312
Mn4 0.00632 0.00065 0.01332
Ni1 0.00094 -0.00011 -0.00308
Ni2 -0.00016 0.00101 -0.00049
Ni3 -0.00067 0.00005 -0.00290
Ni4 -0.00040 -0.00065 0.00027
Cu1 0.00090 -0.00031 -0.00137
Cu2 -0.00298 -0.00580 0.00393
Cu3 0.00469 -0.00051 0.01244
Cu4 0.00035 -0.00088 0.00079
Zn1 0.00047 -0.00065 -0.00104
Zn2 0.00004 0.00147 0.00322
Zn3 0.00127 -0.00085 -0.00173
Zn4 -0.00035 0.00054 -0.00192
Zn5 0.00105 -0.00010 0.00059
Zn6 0.00169 -0.00370 0.00540

Mn2 moved by 0.01500 0.00000 -0.00001; energy -124500.283412
Cl1 -0.00081 0.00165 0.00094
Cl2 -0.00132 0.00147 -0.00007
Cl3 -0.00012 -0.00042 0.00097
Cl4 0.01645 0.00501 -0.01977
Cl5 0.00036 -0.00056 -0.00084
Cl6 0.00420 -0.00058 0.00037
Cl7 0.00064 -0.00011 -0.00024
Cl8 0.00045 0.00026 0.00107
Cl9 0.00589 -0.00010 -0.00054
Cl10 0.00030 -0.00015 -0.00052
Cl11 0.02767 0.00413 -0.02790
Cl12 -0.00028 -0.00068 0.00034
Cl13 0.00081 -0.00033 0.00025
Cl14 -0.00065 -0.00195 -0.00109
Cl15 0.00027 0.00049 0.00077
Cl16 -0.00545 -0.00011 -0.00047
Cl17 0.00019 -0.00122 0.00011
Cl18 -0.00340 -0.00200 0.00053
Cl19 -0.00052 -0.00009 -0.00091
Cl20 0.00028 0.00011 0.00028
Cl21 -0.00278 0.00197 0.00107
Cl22 -0.00036 -0.00012 -0.00123
Cl23 0.01942 -0.00314 0.02331
Cl24 0.00014 -0.00017 -0.00200
Cl25 -0.00153 -0.00133 0.00034
Cl26 0.00186 -0.00061 -0.00126
Cl27 0.00018 0.00000 -0.00036
Cl28 0.01825 -0.00327 0.02105
Cl29 -0.00030 0.00011 -0.00058
Cl30 -0.00143 0.00219 0.00180
Cl31 0.00070 -0.00089 -0.00138
Cl32 -0.00090 0.00043 0.00081
Cl33 -0.00106 -0.00250 -0.00120
Cl34 -0.00039 -0.00039 0.00052
Cl35 -0.00382 0.00137 0.00103
Cl36 0.00027 -0.00028 -0.00034
Mn1 -0.00075 -0.01034 -0.00080
Mn2 -0.11262 -0.00384 0.00349
Mn3 0.02279 -0.00041 -0.00178
Mn4 -0.00247 0.01094 0.00327
Ni1 0.00023 -0.00152 -0.00098
Ni2 -0.00118 0.00166 -0.00095
Ni3 0.00021 -0.00031 -0.00110
Ni4 -0.00023 -0.00128 0.00094
Cu1 -0.00110 -0.00824 -0.00210
Cu2 0.00061 0.00035 0.00056
Cu3 0.00362 0.00080 0.00078
Cu4 0.01393 -0.00135 0.00054
Zn1 -0.00061 0.01134 0.00033
Zn2 -0.00143 0.00394 0.00217
Zn3 0.00483 -0.00193 -0.00132
Zn4 -0.00049 0.00219 -0.00013
Zn5 0.00188 -0.00039 0.00078
Zn6 -0.00042 0.00020 0.00143

Mn2 moved by -0.01500 0.00000 0.00001; energy -124500.283398
Cl1 0.00055 -0.00071 -0.00038
Cl2 0.00162 -0.00061 -0.00134
Cl3 -0.00018 0.00016 -0.00028
Cl4 -0.01608 -0.00459 0.01933
Cl5 -0.00097 -0.00027 -0.00153
Cl6 -0.00564 0.00116 0.00017
Cl7 0.00009 -0.00109 -0.00061
Cl8 -0.00023 0.00001 0.00105
Cl9 -0.00496 0.00038 -0.00102
Cl10 -0.00030 -0.00021 -0.00077
Cl11 -0.02938 -0.00438 0.03095
Cl12 -0.00023 -0.00032 -0.00077
Cl13 -0.00262 0.00041 0.00060
Cl14 0.00067 0.00063 0.00024
Cl15 0.00023 0.00031 0.00090
Cl16 0.00327 0.00075 0.00120
Cl17 0.00036 -0.00058 -0.00052
Cl18 0.00217 0.00219 0.00106
Cl19 -0.00005 -0.00021 -0.00138
Cl20 -0.00019 0.00032 0.00068
Cl21 0.00244 -0.00202 -0.00063
Cl22 0.00041 -0.00088 -0.00021
Cl23 -0.01885 0.00464 -0.01975
Cl24 0.00018 -0.00047 -0.00028
Cl25 0.00144 0.00173 0.00206
Cl26 -0.00143 -0.00088 -0.00115
Cl27 0.00006 -0.00010 0.00079
Cl28 -0.01884 0.00413 -0.02328
Cl29 0.00007 -0.00079 0.00053
Cl30 0.00097 -0.00201 0.00042
Cl31 0.00039 0.00005 -0.00059
Cl32 0.00021 0.00057 0.00030
Cl33 0.00305 0.00164 0.00021
Cl34 -0.00013 0.00059 -0.00055
Cl35 0.00393 -0.00002 -0.00012
Cl36 0.00037 -0.00033 -0.00042
Mn1 -0.00049 0.01120 0.00344
Mn2 0.11371 0.00235 -0.00665
Mn3 -0.02001 -0.00063 -0.00071
Mn4 0.00103 -0.01014 -0.00057
Ni1 -0.00073 0.00016 -0.00052
Ni2 0.00057 -0.00048 0.00068
Ni3 -0.00024 0.00034 -0.00164
Ni4 -0.00115 0.00017 0.00025
Cu1 0.00265 0.00686 0.00044
Cu2 -0.00010 0.00119 0.00124
Cu3 -0.00276 -0.00053 0.00053
Cu4 -0.01531 0.00024 -0.00080
Zn1 0.00249 -0.01185 -0.00209
Zn2 0.00008 0.00116 0.00186
Zn3 -0.00312 -0.00011 -0.00122
Zn4 0.00096 -0.00132 -0.00015
Zn5 0.00123 0.00055 0.00030
Zn6 -0.00124 0.00163 0.00069

Mn2 moved by -0.00480 0.01421 0.00001; energy -124500.283680
Cl1 0.00012 -0.00024 0.00029
Cl2 0.00085 0.00003 -0.00129
Cl3 -0.00026 -0.00018 0.00015
Cl4 -0.00428 0.00297 0.00693
Cl5 -0.00057 -0.00073 -0.00084
Cl6 -0.00190 0.02867 -0.00806
Cl7 0.00157 -0.00261 -0.00139
Cl8 0.00119 -0.00212 0.00061
Cl9 -0.00210 0.02734 -0.00891
Cl10 -0.00004 -0.00064 -0.00020
Cl11 -0.00781 0.00105 0.00943
Cl12 -0.00039 -0.00053 -0.00030
Cl13 -0.00205 -0.00097 -0.00210
Cl14 -0.00032 -0.00053 -0.00067
Cl15 0.00055 -0.00007 0.00064
Cl16 0.00026 0.00116 0.00089
Cl17 0.00016 -0.00086 -0.00028
Cl18 -0.00151 0.00132 0.00075
Cl19 -0.00051 -0.00074 -0.00074
Cl20 -0.00120 -0.00156 -0.00092
Cl21 0.00219 -0.00006 -0.00020
Cl22 0.00022 -0.00090 -0.00082
Cl23 -0.00592 0.00604 -0.00372
Cl24 0.00010 -0.00060 -0.00141
Cl25 0.00002 0.00068 0.00137
Cl26 -0.00019 -0.00197 -0.00387
Cl27 -0.00001 -0.00031 -0.00011
Cl28 -0.00642 0.00535 -0.00663
Cl29 0.00014 -0.00069 -0.00005
Cl30 0.00252 0.00035 0.00152
Cl31 -0.00045 -0.00195 -0.00209
Cl32 -0.00048 -0.00061 0.00068
Cl33 0.00018 0.00062 -0.00044
Cl34 -0.00049 0.00011 -0.00014
Cl35 0.00106 0.00133 0.00040
Cl36 0.00051 -0.00071 -0.00062
Mn1 -0.01071 0.00569 0.01128
Mn2 0.03358 -0.06841 -0.01557
Mn3 -0.00522 -0.00371 -0.00283
Mn4 0.01041 -0.00076 0.01019
Ni1 -0.00107 0.00082 -0.00066
Ni2 0.00114 0.00013 -0.00038
Ni3 -0.00064 0.00194 -0.00055
Ni4 -0.00155 0.00000 0.00032
Cu1 -0.00733 0.00418 0.00658
Cu2 -0.00054 0.00167 0.00108
Cu3 -0.00057 0.00018 0.00174
Cu4 -0.00495 -0.00294 -0.00148
Zn1 0.01152 -0.00227 0.00699
Zn2 0.00083 0.00245 0.00249
Zn3 -0.00108 -0.00019 0.00026
Zn4 0.00195 0.00016 0.00049
Zn5 0.00100 0.00070 0.00035
Zn6 -0.00152 0.00293 0.00185

Mn2 moved by 0.00480 -0.01421 -0.00001; energy -124500.283704
Cl1 -0.00040 0.00119 0.00029
Cl2 -0.00055 0.00082 -0.00012
Cl3 -0.00003 -0.00008 0.00054
Cl4 0.00363 -0.00253 -0.00608
Cl5 -0.00005 -0.00010 -0.00152
Cl6 0.00048 -0.02536 0.00858
Cl7 -0.00086 0.00141 0.00055
Cl8 -0.00097 0.00238 0.00148
Cl9 0.00303 -0.02996 0.00734
Cl10 0.00004 0.00027 -0.00110
Cl11 0.00776 -0.00134 -0.00825
Cl12 -0.00013 -0.00047 -0.00013
Cl13 0.00023 0.00106 0.00291
Cl14 0.00035 -0.00079 -0.00018
Cl15 -0.00005 0.00087 0.00103
Cl16 -0.00241 -0.00052 -0.00017
Cl17 0.00040 -0.00093 -0.00014
Cl18 0.00027 -0.00109 0.00085
Cl19 -0.00006 0.00043 -0.00154
Cl20 0.00127 0.00197 0.00186
Cl21 -0.00255 -0.00003 0.00064
Cl22 -0.00017 -0.00010 -0.00061
Cl23 0.00523 -0.00456 0.00577
Cl24 0.00022 -0.00004 -0.00087
Cl25 -0.00011 -0.00027 0.00104
Cl26 0.00062 0.00047 0.00150
Cl27 0.00026 0.00021 0.00053
Cl28 0.00692 -0.00458 0.00581
Cl29 -0.00036 0.00001 0.00000
Cl30 -0.00296 -0.00013 0.00070
Cl31 0.00155 0.00112 0.00014
Cl32 -0.00022 0.00162 0.00042
Cl33 0.00182 -0.00150 -0.00055
Cl34 -0.00003 0.00009 0.00011
Cl35 -0.00092 0.00004 0.00052
Cl36 0.00013 0.00010 -0.00014
Mn1 0.00964 -0.00478 -0.00878
Mn2 -0.03286 0.06716 0.01312
Mn3 0.00769 0.00270 0.00036
Mn4 -0.01201 0.00166 -0.00758
Ni1 0.00055 -0.00219 -0.00082
Ni2 -0.00175 0.00105 0.00012
Ni3 0.00062 -0.00190 -0.00217
Ni4 0.00018 -0.00110 0.00088
Cu1 0.00875 -0.00556 -0.00813
Cu2 0.00106 -0.00013 0.00070
Cu3 0.00143 0.00010 -0.00042
Cu4 0.00371 0.00179 0.00122
Zn1 -0.00948 0.00167 -0.00866
Zn2 -0.00218 0.00265 0.00153
Zn3 0.00277 -0.00188 -0.00280
Zn4 -0.00148 0.00071 -0.00075
Zn5 0.00210 -0.00055 0.00073
Zn6 -0.00016 -0.00111 0.00024

Mn2 moved by -0.00435 -0.00623 0.01293; energy -124500.283642
Cl1 0.00048 -0.00054 -0.00022
Cl2 0.00140 -0.00086 -0.00117
Cl3 0.00003 0.00002 -0.00064
Cl4 -0.01771 -0.00601 0.02803
Cl5 -0.00049 0.00027 -0.00266
Cl6 -0.00205 -0.01148 0.00642
Cl7 -0.00020 -0.00044 0.00001
Cl8 -0.00042 0.00080 0.00150
Cl9 -0.00079 -0.01288 0.00588
Cl10 0.00003 0.00051 -0.00167
Cl11 -0.02749 -0.00484 0.03374
Cl12 0.00014 -0.00036 -0.00109
Cl13 -0.00076 -0.00109 0.00153
Cl14 -0.00006 -0.00120 -0.00049
Cl15 0.00007 0.00053 0.00053
Cl16 0.00014 0.00030 0.00151
Cl17 0.00060 -0.00044 -0.00095
Cl18 0.00004 -0.00013 0.00273
Cl19 -0.00019 -0.00010 -0.00137
Cl20 0.00046 0.00073 0.00119
Cl21 0.00067 -0.00132 0.00147
Cl22 -0.00011 -0.00028 -0.00096
Cl23 0.00821 -0.00189 0.01640
Cl24 0.00004 -0.00032 -0.00159
Cl25 -0.00038 -0.00086 0.00093
Cl26 -0.00045 -0.00214 -0.00064
Cl27 0.00006 0.00000 -0.00023
Cl28 0.00688 -0.00201 0.01299
Cl29 -0.00047 -0.00011 -0.00031
Cl30 -0.00043 -0.00116 0.00179
Cl31 0.00080 -0.00015 -0.00043
Cl32 -0.00010 0.00072 0.00047
Cl33 0.00154 -0.00081 0.00082
Cl34 0.00006 0.00059 -0.00096
Cl35 0.00180 -0.00007 0.00081
Cl36 0.00028 -0.00010 -0.00071
Mn1 0.00208 0.01127 -0.00172
Mn2 0.03904 0.01874 -0.07131
Mn3 -0.00581 -0.00075 -0.01321
Mn4 -0.00318 0.00427 -0.00301
Ni1 -0.00039 -0.00108 -0.00037
Ni2 -0.00151 0.00001 0.00218
Ni3 0.00041 0.00019 -0.00145
Ni4 -0.00016 -0.00054 0.00207
Cu1 0.00399 0.00565 -0.00386
Cu2 0.00011 0.00040 0.00144
Cu3 -0.00057 0.00046 -0.00025
Cu4 -0.00495 0.00006 -0.01193
Zn1 -0.00159 0.00428 -0.00522
Zn2 -0.00110 0.00239 0.00248
Zn3 0.00013 0.00005 -0.00248
Zn4 -0.00012 0.00050 0.00035
Zn5 0.00232 -0.00009 0.00241
Zn6 -0.00033 0.00131 0.00124

Mn2 moved by 0.00435 0.00623 -0.01293; energy -124500.283671
Cl1 -0.00076 0.00148 0.00080
Cl2 -0.00111 0.00172 -0.00024
Cl3 -0.00031 -0.00028 0.00134
Cl4 0.01874 0.00628 -0.02873
Cl5 -0.00012 -0.00111 0.00031
Cl6 0.00057 0.01249 -0.00580
Cl7 0.00092 -0.00077 -0.00086
Cl8 0.00063 -0.00053 0.00061
Cl9 0.00179 0.01273 -0.00754
Cl10 -0.00003 -0.00086 0.00036
Cl11 0.02530 0.00480 -0.03101
Cl12 -0.00065 -0.00065 0.00066
Cl13 -0.00107 0.00118 -0.00069
Cl14 0.00008 -0.00013 -0.00037
Cl15 0.00043 0.00028 0.00114
Cl16 -0.00231 0.00034 -0.00081
Cl17 -0.00005 -0.00136 0.00053
Cl18 -0.00127 0.00033 -0.00114
Cl19 -0.00038 -0.00021 -0.00092
Cl20 -0.00038 -0.00029 -0.00023
Cl21 -0.00101 0.00127 -0.00105
Cl22 0.00016 -0.00072 -0.00047
Cl23 -0.00852 0.00337 -0.01420
Cl24 0.00028 -0.00032 -0.00069
Cl25 0.00030 0.00127 0.00148
Cl26 0.00089 0.00064 -0.00176
Cl27 0.00019 -0.00009 0.00065
Cl28 -0.00674 0.00285 -0.01393
Cl29 0.00024 -0.00057 0.00026
Cl30 -0.00002 0.00134 0.00045
Cl31 0.00029 -0.00070 -0.00154
Cl32 -0.00060 0.00029 0.00064
Cl33 0.00045 -0.00006 -0.00181
Cl34 -0.00058 -0.00039 0.00094
Cl35 -0.00163 0.00142 0.00010
Cl36 0.00036 -0.00052 -0.00005
Mn1 -0.00330 -0.01041 0.00439
Mn2 -0.03785 -0.02021 0.06874
Mn3 0.00835 -0.00030 0.01081
Mn4 0.00171 -0.00337 0.00573
Ni1 -0.00012 -0.00030 -0.00113
Ni2 0.00090 0.00117 -0.00244
Ni3 -0.00043 -0.00015 -0.00129
Ni4 -0.00120 -0.00057 -0.00087
Cu1 -0.00248 -0.00704 0.00220
Cu2 0.00040 0.00115 0.00036
Cu3 0.00143 -0.00018 0.00158
Cu4 0.00363 -0.00118 0.01163
Zn1 0.00349 -0.00488 0.00346
Zn2 -0.00024 0.00272 0.00156
Zn3 0.00158 -0.00210 -0.00007
Zn4 0.00059 0.00036 -0.00063
Zn5 0.00076 0.00024 -0.00134
Zn6 -0.00134 0.00052 0.00088

Mn3 moved by 0.01500 0.00000 -0.00001; energy -124500.283436
Cl1 -0.00093 -0.00096 -0.00045
Cl2 0.00216 0.00032 -0.00085
Cl3 -0.00014 0.00002 -0.00033
Cl4 0.01851 -0.00430 0.02138
Cl5 -0.00090 0.00006 -0.00195
Cl6 -0.00361 0.00247 0.00093
Cl7 0.00049 -0.00106 -0.00074
Cl8 -0.00014 0.00012 0.00122
Cl9 -0.00202 -0.00213 -0.00119
Cl10 -0.00005 -0.00049 -0.00040
Cl11 -0.00453 -0.00051 -0.00027
Cl12 -0.00023 -0.00031 -0.00026
Cl13 -0.00218 0.00132 0.00105
Cl14 -0.00075 0.00063 0.00030
Cl15 0.00031 0.00025 0.00132
Cl16 0.02669 0.00455 -0.02880
Cl17 0.00060 -0.00090 -0.00013
Cl18 0.00472 -0.00014 0.00101
Cl19 0.00005 -0.00003 -0.00118
Cl20 0.00042 0.00029 0.00054
Cl21 0.00473 -0.00130 0.00020
Cl22 0.00039 -0.00055 -0.00045
Cl23 0.01399 0.00527 -0.01627
Cl24 0.00021 -0.00056 -0.00031
Cl25 0.00222 0.00041 0.00124
Cl26 -0.00082 -0.00196 -0.00179
Cl27 0.00009 -0.00005 0.00028
Cl28 -0.00369 0.00102 0.00008
Cl29 -0.00028 -0.00085 0.00051
Cl30 -0.00243 -0.00209 0.00057
Cl31 0.00016 -0.00038 -0.00067
Cl32 0.00001 0.00053 0.00036
Cl33 0.00009 0.00169 0.00023
Cl34 -0.00040 0.00050 -0.00059
Cl35 0.02015 -0.00265 0.02445
Cl36 0.00023 -0.00025 -0.00089
Mn1 -0.00233 0.01165 0.00329
Mn2 0.02168 -0.00034 -0.00210
Mn3 -0.11038 -0.00232 -0.00002
Mn4 0.00298 -0.00030 0.00136
Ni1 -0.00106 0.00060 -0.00069
Ni2 0.00000 -0.00013 0.00036
Ni3 0.00020 -0.00068 -0.00166
Ni4 -0.00156 0.00057 -0.00013
Cu1 0.00422 -0.00010 -0.00076
Cu2 0.00040 0.00029 0.00120
Cu3 -0.00136 -0.00760 -0.00090
Cu4 0.01384 -0.00120 0.00048
Zn1 0.00033 -0.01155 -0.00240
Zn2 -0.00015 0.00154 0.00167
Zn3 -0.00123 0.00975 0.00013
Zn4 0.00063 -0.00024 0.00018
Zn5 0.00219 -0.00036 0.00088
Zn6 -0.00153 0.00245 0.00095

Mn3 moved by -0.01500 0.00000 0.00001; energy -124500.283399
Cl1 0.00066 0.00190 0.00101
Cl2 -0.00187 0.00054 -0.00057
Cl3 -0.00015 -0.00028 0.00102
Cl4 -0.02023 0.00466 -0.02197
Cl5 0.00029 -0.00089 -0.00042
Cl6 0.00217 -0.00165 -0.00045
Cl7 0.00023 -0.00015 -0.00011
Cl8 0.00035 0.00014 0.00089
Cl9 0.00298 0.00217 -0.00032
Cl10 0.00006 0.00013 -0.00090
Cl11 0.00436 0.00033 0.00155
Cl12 -0.00028 -0.00070 -0.00017
Cl13 0.00035 -0.00123 -0.00021
Cl14 0.00078 -0.00195 -0.00115
Cl15 0.00019 0.00055 0.00036
Cl16 -0.02740 -0.00385 0.02782
Cl17 -0.00004 -0.00090 -0.00029
Cl18 -0.00594 0.00008 0.00062
Cl19 -0.00061 -0.00028 -0.00111
Cl20 -0.00034 0.00015 0.00042
Cl21 -0.00509 0.00150 0.00020
Cl22 -0.00035 -0.00045 -0.00098
Cl23 -0.01541 -0.00384 0.01963
Cl24 0.00011 -0.00009 -0.00197
Cl25 -0.00231 -0.00002 0.00118
Cl26 0.00126 0.00046 -0.00061
Cl27 0.00016 -0.00005 0.00014
Cl28 0.00408 -0.00011 -0.00102
Cl29 0.00005 0.00017 -0.00055
Cl30 0.00197 0.00227 0.00165
Cl31 0.00095 -0.00046 -0.00130
Cl32 -0.00070 0.00048 0.00075
Cl33 0.00190 -0.00254 -0.00122
Cl34 -0.00012 -0.00030 0.00056
Cl35 -0.01903 0.00409 -0.02220
Cl36 0.00041 -0.00036 0.00012
Mn1 0.00119 -0.01078 -0.00066
Mn2 -0.02113 -0.00117 -0.00048
Mn3 0.11267 0.00114 -0.00185
Mn4 -0.00448 0.00115 0.00132
Ni1 0.00054 -0.00196 -0.00081
Ni2 -0.00061 0.00131 -0.00063
Ni3 -0.00022 0.00072 -0.00108
Ni4 0.00018 -0.00167 0.00133
Cu1 -0.00272 -0.00131 -0.00087
Cu2 0.00012 0.00126 0.00060
Cu3 0.00217 0.00784 0.00225
Cu4 -0.01508 0.00007 -0.00075
Zn1 0.00166 0.01105 0.00064
Zn2 -0.00120 0.00356 0.00237
Zn3 0.00287 -0.01174 -0.00270
Zn4 -0.00016 0.00111 -0.00047
Zn5 0.00091 0.00051 0.00020
Zn6 -0.00013 -0.00062 0.00116

Mn3 moved by -0.00480 0.01421 0.00001; energy -124500.283676
Cl1 -0.00008 0.00090 0.00043
Cl2 -0.00119 -0.00026 -0.00337
Cl3 -0.00033 -0.00040 0.00006
Cl4 -0.00685 0.00553 -0.00541
Cl5 -0.00013 -0.00072 -0.00126
Cl6 0.00192 0.00033 -0.00023
Cl7 -0.00049 -0.00198 -0.00149
Cl8 -0.00016 -0.00054 0.00141
Cl9 -0.00040 0.00128 -0.00058
Cl10 -0.00013 -0.00017 -0.00069
Cl11 0.00129 0.00068 0.00118
Cl12 -0.00003 -0.00103 -0.00041
Cl13 -0.00060 -0.00044 0.00016
Cl14 0.00053 -0.00147 -0.00060
Cl15 0.00010 0.00040 0.00065
Cl16 -0.00836 0.00192 0.00913
Cl17 0.00027 -0.00130 0.00022
Cl18 -0.00281 0.02972 -0.00724
Cl19 0.00064 -0.00206 -0.00163
Cl20 0.00145 -0.00219 -0.00078
Cl21 -0.00133 0.02619 -0.00831
Cl22 -0.00004 -0.00090 -0.00036
Cl23 -0.00478 0.00357 0.00815
Cl24 0.00001 -0.00042 -0.00139
Cl25 -0.00060 -0.00092 -0.00206
Cl26 -0.00019 -0.00071 -0.00159
Cl27 0.00043 -0.00052 -0.00015
Cl28 0.00132 0.00101 -0.00054
Cl29 -0.00028 -0.00020 -0.00012
Cl30 -0.00125 0.00125 0.00100
Cl31 0.00037 -0.00145 -0.00067
Cl32 -0.00161 -0.00139 -0.00087
Cl33 0.00361 -0.00038 -0.00025
Cl34 -0.00003 -0.00031 -0.00006
Cl35 -0.00617 0.00546 -0.00541
Cl36 0.00026 -0.00051 -0.00062
Mn1 0.00991 -0.00095 0.00924
Mn2 -0.00632 -0.00407 -0.00279
Mn3 0.03532 -0.06847 -0.01459
Mn4 -0.00262 0.00115 0.00257
Ni1 0.00131 -0.00097 -0.00020
Ni2 -0.00105 0.00115 -0.00045
Ni3 -0.00096 0.00119 -0.00100
Ni4 0.00070 -0.00114 0.00033
Cu1 -0.00036 -0.00044 0.00045
Cu2 -0.00017 0.00224 0.00155
Cu3 -0.00747 0.00432 0.00885
Cu4 -0.00507 -0.00301 -0.00170
Zn1 -0.00928 0.00518 0.00908
Zn2 -0.00178 0.00451 0.00202
Zn3 0.01221 -0.00280 0.00756
Zn4 -0.00035 0.00269 0.00104
Zn5 0.00089 0.00068 0.00028
Zn6 0.00073 0.00077 0.00146

Mn3 moved by 0.00480 -0.01421 -0.00001; energy -124500.283703
Cl1 -0.00019 0.00006 0.00014
Cl2 0.00149 0.00111 0.00199
Cl3 0.00004 0.00014 0.00062
Cl4 0.00642 -0.00526 0.00632
Cl5 -0.00048 -0.00011 -0.00111
Cl6 -0.00335 0.00053 0.00072
Cl7 0.00122 0.00078 0.00065
Cl8 0.00038 0.00082 0.00069
Cl9 0.00137 -0.00129 -0.00095
Cl10 0.00014 -0.00019 -0.00061
Cl11 -0.00148 -0.00085 0.00011
Cl12 -0.00049 0.00002 -0.00001
Cl13 -0.00123 0.00054 0.00069
Cl14 -0.00049 0.00014 -0.00026
Cl15 0.00041 0.00040 0.00102
Cl16 0.00606 -0.00118 -0.00830
Cl17 0.00028 -0.00050 -0.00063
Cl18 0.00162 -0.02696 0.00887
Cl19 -0.00120 0.00175 -0.00064
Cl20 -0.00137 0.00262 0.00172
Cl21 0.00100 -0.02883 0.00871
Cl22 0.00009 -0.00010 -0.00108
Cl23 0.00428 -0.00224 -0.00596
Cl24 0.00031 -0.00023 -0.00089
Cl25 0.00050 0.00132 0.00443
Cl26 0.00063 -0.00080 -0.00081
Cl27 -0.00018 0.00042 0.00056
Cl28 -0.00096 -0.00011 -0.00041
Cl29 0.00005 -0.00047 0.00008
Cl30 0.00079 -0.00104 0.00123
Cl31 0.00073 0.00060 -0.00129
Cl32 0.00090 0.00239 0.00197
Cl33 -0.00165 -0.00052 -0.00073
Cl34 -0.00050 0.00050 0.00004
Cl35 0.00616 -0.00399 0.00617
Cl36 0.00037 -0.00010 -0.00014
Mn1 -0.01120 0.00191 -0.00669
Mn2 0.00717 0.00254 0.00019
Mn3 -0.03266 0.06745 0.01205
Mn4 0.00113 -0.00027 0.00011
Ni1 -0.00182 -0.00039 -0.00128
Ni2 0.00044 0.00003 0.00018
Ni3 0.00093 -0.00116 -0.00172
Ni4 -0.00208 0.00004 0.00087
Cu1 0.00185 -0.00099 -0.00208
Cu2 0.00068 -0.00070 0.00024
Cu3 0.00841 -0.00407 -0.00762
Cu4 0.00369 0.00191 0.00144
Zn1 0.01110 -0.00574 -0.01069
Zn2 0.00044 0.00060 0.00200
Zn3 -0.01040 0.00071 -0.01005
Zn4 0.00082 -0.00181 -0.00130
Zn5 0.00222 -0.00053 0.00080
Zn6 -0.00240 0.00106 0.00063

Mn3 moved by -0.00435 -0.00623 0.01293; energy -124500.283669
Cl1 -0.00050 -0.00018 0.00011
Cl2 0.00028 -0.00082 0.00023
Cl3 -0.00028 -0.00023 -0.00007
Cl4 0.00843 -0.00278 0.01616
Cl5 -0.00046 -0.00018 -0.00155
Cl6 0.00040 -0.00097 0.00176
Cl7 0.00062 -0.00038 0.00013
Cl8 0.00038 0.00019 0.00091
Cl9 0.00112 -0.00018 0.00100
Cl10 0.00027 0.00014 -0.00133
Cl11 0.00116 0.00000 0.00188
Cl12 -0.00040 -0.00034 -0.00052
Cl13 0.00039 -0.00146 -0.00009
Cl14 0.00066 -0.00182 -0.00104
Cl15 0.00048 0.00043 0.00006
Cl16 -0.02537 -0.00467 0.03096
Cl17 0.00030 -0.00009 -0.00121
Cl18 -0.00203 -0.01261 0.00730
Cl19 -0.00091 0.00046 -0.00067
Cl20 -0.00065 0.00094 0.00118
Cl21 -0.00169 -0.01190 0.00681
Cl22 -0.00010 0.00018 -0.00184
Cl23 -0.01686 -0.00506 0.02769
Cl24 0.00042 -0.00008 -0.00231
Cl25 -0.00102 -0.00155 0.00215
Cl26 0.00016 -0.00151 -0.00136
Cl27 -0.00001 0.00005 -0.00025
Cl28 0.00183 -0.00023 -0.00012
Cl29 0.00016 0.00014 -0.00090
Cl30 0.00027 -0.00039 0.00257
Cl31 0.00079 -0.00026 -0.00120
Cl32 -0.00007 0.00095 0.00127
Cl33 0.00077 -0.00163 0.00015
Cl34 -0.00056 0.00029 -0.00030
Cl35 0.00722 -0.00150 0.01404
Cl36 0.00025 -0.00018 -0.00072
Mn1 -0.00280 0.00491 -0.00267
Mn2 -0.00633 -0.00108 -0.01327
Mn3 0.03486 0.01813 -0.06845
Mn4 -0.00152 0.00154 0.00046
Ni1 -0.00066 -0.00060 -0.00039
Ni2 0.00018 0.00064 0.00130
Ni3 0.00005 -0.00008 -0.00102
Ni4 -0.00176 -0.00113 0.00279
Cu1 -0.00032 -0.00047 -0.00176
Cu2 0.00064 0.00084 0.00092
Cu3 0.00355 0.00711 -0.00255
Cu4 -0.00483 -0.00024 -0.01174
Zn1 0.00416 0.01098 -0.00490
Zn2 -0.00079 0.00194 0.00258
Zn3 -0.00174 0.00285 -0.00600
Zn4 0.00065 0.00107 -0.00012
Zn5 0.00219 0.00000 0.00231
Zn6 -0.00103 0.00078 0.00165

Mn3 moved by 0.00435 0.00623 -0.01293; energy -124500.283705
Cl1 0.00023 0.00114 0.00046
Cl2 0.00002 0.00168 -0.00164
Cl3 0.00000 -0.00003 0.00076
Cl4 -0.00925 0.00309 -0.01537
Cl5 -0.00016 -0.00065 -0.00082
Cl6 -0.00184 0.00179 -0.00125
Cl7 0.00010 -0.00083 -0.00098
Cl8 -0.00016 0.00008 0.00120
Cl9 -0.00017 0.00020 -0.00252
Cl10 -0.00027 -0.00050 0.00004
Cl11 -0.00135 -0.00018 -0.00057
Cl12 -0.00011 -0.00067 0.00009
Cl13 -0.00220 0.00155 0.00094
Cl14 -0.00063 0.00050 0.00018
Cl15 0.00002 0.00037 0.00161
Cl16 0.02514 0.00517 -0.03166
Cl17 0.00026 -0.00172 0.00081
Cl18 0.00075 0.01299 -0.00555
Cl19 0.00034 -0.00077 -0.00162
Cl20 0.00073 -0.00051 -0.00022
Cl21 0.00140 0.01166 -0.00650
Cl22 0.00014 -0.00117 0.00040
Cl23 0.01491 0.00664 -0.02415
Cl24 -0.00010 -0.00057 0.00003
Cl25 0.00091 0.00194 0.00026
Cl26 0.00026 0.00000 -0.00105
Cl27 0.00025 -0.00015 0.00067
Cl28 -0.00148 0.00113 -0.00081
Cl29 -0.00039 -0.00082 0.00085
Cl30 -0.00073 0.00058 -0.00035
Cl31 0.00030 -0.00058 -0.00077
Cl32 -0.00062 0.00006 -0.00015
Cl33 0.00121 0.00077 -0.00115
Cl34 0.00004 -0.00009 0.00027
Cl35 -0.00686 0.00294 -0.01314
Cl36 0.00038 -0.00043 -0.00004
Mn1 0.00164 -0.00395 0.00533
Mn2 0.00711 -0.00042 0.01060
Mn3 -0.03278 -0.01924 0.06608
Mn4 0.00002 -0.00068 0.00223
Ni1 0.00014 -0.00077 -0.00110
Ni2 -0.00081 0.00054 -0.00157
Ni3 -0.00007 0.00010 -0.00172
Ni4 0.00039 0.00002 -0.00160
Cu1 0.00181 -0.00095 0.00012
Cu2 -0.00013 0.00070 0.00088
Cu3 -0.00271 -0.00685 0.00390
Cu4 0.00353 -0.00090 0.01152
Zn1 -0.00220 -0.01147 0.00312
Zn2 -0.00057 0.00319 0.00147
Zn3 0.00342 -0.00493 0.00342
Zn4 -0.00018 -0.00020 -0.00016
Zn5 0.00093 0.00016 -0.00123
Zn6 -0.00063 0.00106 0.00046

Mn4 moved by 0.01500 0.00000 -0.00001; energy -124500.283407
Cl1 -0.00012 0.00067 0.00024
Cl2 -0.00428 0.00000 -0.00160
Cl3 -0.00020 -0.00048 0.00060
Cl4 -0.00280 -0.00196 -0.00005
Cl5 -0.00056 -0.00041 -0.00099
Cl6 -0.00058 -0.00004 -0.00007
Cl7 -0.00249 0.00145 0.00030
Cl8 -0.00038 0.00061 0.00036
Cl9 0.02028 -0.00446 0.02143
Cl10 0.00004 -0.00006 -0.00126
Cl11 0.00192 -0.00021 0.00052
Cl12 -0.00110 -0.00194 -0.00093
Cl13 -0.00102 0.00007 -0.00006
Cl14 0.01893 -0.00404 0.02208
Cl15 0.00004 0.00075 0.00040
Cl16 -0.00199 0.00244 0.00109
Cl17 0.00060 -0.00087 -0.00035
Cl18 -0.00100 0.00014 0.00112
Cl19 -0.00244 -0.00231 -0.00168
Cl20 0.00000 -0.00032 0.00097
Cl21 -0.00406 0.00054 0.00074
Cl22 0.00000 -0.00046 -0.00061
Cl23 -0.00129 -0.00051 0.00053
Cl24 0.00229 -0.00008 -0.00110
Cl25 0.00000 -0.00005 0.00204
Cl26 0.01564 0.00382 -0.01999
Cl27 0.00041 -0.00018 0.00045
Cl28 0.00504 -0.00106 -0.00044
Cl29 0.00026 -0.00029 -0.00003
Cl30 0.00011 0.00024 0.00108
Cl31 0.00588 -0.00046 -0.00078
Cl32 0.00000 0.00052 0.00066
Cl33 0.02746 0.00377 -0.02809
Cl34 -0.00021 -0.00004 0.00055
Cl35 -0.00067 0.00195 0.00117
Cl36 -0.00111 0.00102 0.00029
Mn1 0.02092 0.00085 0.00050
Mn2 -0.00138 0.01050 0.00069
Mn3 0.00500 -0.00124 -0.00122
Mn4 -0.11205 -0.00137 0.00270
Ni1 0.00006 -0.00141 -0.00025
Ni2 -0.00112 0.00188 -0.00008
Ni3 0.00055 -0.00040 -0.00111
Ni4 -0.00024 -0.00114 0.00082
Cu1 0.00089 -0.00118 -0.00052
Cu2 0.00377 0.00140 0.00096
Cu3 0.01486 -0.00054 0.00130
Cu4 -0.00240 -0.00823 -0.00171
Zn1 0.00027 0.00129 -0.00099
Zn2 -0.00272 0.01324 0.00339
Zn3 0.00138 -0.00204 -0.00164
Zn4 -0.00073 0.00169 -0.00103
Zn5 0.00182 -0.00066 0.00013
Zn6 -0.00146 -0.01038 -0.00052

Mn4 moved by -0.01500 0.00000 0.00001; energy -124500.283428
Cl1 -0.00015 0.00028 0.00033
Cl2 0.00454 0.00086 0.00020
Cl3 -0.00009 0.00022 0.00010
Cl4 0.00222 0.00234 0.00083
Cl5 -0.00005 -0.00041 -0.00137
Cl6 -0.00086 0.00089 0.00056
Cl7 0.00320 -0.00264 -0.00113
Cl8 0.00059 -0.00034 0.00174
Cl9 -0.01818 0.00453 -0.02158
Cl10 -0.00004 -0.00031 -0.00003
Cl11 -0.00213 0.00003 0.00078
Cl12 0.00058 0.00094 0.00050
Cl13 -0.00080 0.00002 0.00092
Cl14 -0.01987 0.00263 -0.02425
Cl15 0.00046 0.00004 0.00128
Cl16 -0.00016 -0.00181 -0.00038
Cl17 -0.00005 -0.00093 -0.00007
Cl18 -0.00023 0.00007 0.00048
Cl19 0.00188 0.00202 -0.00060
Cl20 0.00009 0.00076 -0.00002
Cl21 0.00369 -0.00061 -0.00032
Cl22 0.00005 -0.00054 -0.00083
Cl23 0.00076 0.00189 0.00168
Cl24 -0.00197 -0.00056 -0.00118
Cl25 -0.00009 0.00045 0.00038
Cl26 -0.01432 -0.00537 0.01643
Cl27 -0.00017 0.00007 -0.00003
Cl28 -0.00466 0.00171 -0.00047
Cl29 -0.00048 -0.00039 -0.00002
Cl30 -0.00057 -0.00004 0.00115
Cl31 -0.00479 -0.00011 -0.00122
Cl32 -0.00070 0.00049 0.00045
Cl33 -0.02690 -0.00471 0.02880
Cl34 -0.00031 0.00024 -0.00058
Cl35 0.00081 -0.00060 -0.00025
Cl36 0.00175 -0.00163 -0.00105
Mn1 -0.02186 0.00007 0.00212
Mn2 0.00212 -0.01196 -0.00329
Mn3 -0.00246 0.00021 -0.00124
Mn4 0.11082 0.00237 -0.00062
Ni1 -0.00057 0.00004 -0.00125
Ni2 0.00052 -0.00070 -0.00018
Ni3 -0.00057 0.00044 -0.00162
Ni4 -0.00114 0.00004 0.00038
Cu1 0.00060 -0.00023 -0.00113
Cu2 -0.00325 0.00014 0.00082
Cu3 -0.01406 0.00082 0.00002
Cu4 0.00114 0.00714 0.00143
Zn1 0.00166 -0.00184 -0.00076
Zn2 0.00143 -0.00818 0.00066
Zn3 0.00033 0.00000 -0.00092
Zn4 0.00120 -0.00081 0.00076
Zn5 0.00128 0.00081 0.00095
Zn6 -0.00026 0.01216 0.00264

Mn4 moved by -0.00480 0.01421 0.00001; energy -124500.283695
Cl1 0.00010 -0.00006 0.00008
Cl2 0.00150 0.00120 -0.00018
Cl3 -0.00030 -0.00011 0.00035
Cl4 -0.00117 0.00150 0.00058
Cl5 -0.00053 -0.00114 -0.00081
Cl6 -0.00157 -0.00095 -0.00082
Cl7 0.00297 -0.00069 -0.00088
Cl8 0.00030 -0.00016 0.00099
Cl9 -0.00620 0.00548 -0.00664
Cl10 -0.00018 -0.00040 -0.00088
Cl11 -0.00146 -0.00077 -0.00206
Cl12 -0.00018 -0.00008 -0.00008
Cl13 -0.00095 -0.00015 0.00019
Cl14 -0.00602 0.00404 -0.00600
Cl15 0.00046 -0.00002 0.00076
Cl16 0.00157 0.00042 0.00060
Cl17 -0.00094 -0.00274 -0.00161
Cl18 -0.00079 -0.00092 0.00110
Cl19 -0.00132 0.00097 -0.00126
Cl20 -0.00013 0.00035 0.00040
Cl21 0.00097 0.00054 0.00016
Cl22 0.00030 -0.00094 -0.00111
Cl23 -0.00069 0.00074 0.00071
Cl24 -0.00035 -0.00141 -0.00430
Cl25 -0.00022 0.00008 0.00096
Cl26 -0.00434 0.00216 0.00586
Cl27 0.00007 -0.00049 0.00057
Cl28 -0.00101 0.02918 -0.00889
Cl29 0.00131 -0.00277 -0.00128
Cl30 0.00068 -0.00179 0.00061
Cl31 -0.00180 0.02748 -0.00896
Cl32 -0.00035 0.00008 0.00100
Cl33 -0.00611 0.00100 0.00810
Cl34 -0.00050 0.00007 -0.00016
Cl35 0.00060 -0.00011 0.00029
Cl36 0.00069 -0.00078 -0.00065
Mn1 -0.00733 -0.00283 -0.00015
Mn2 0.01099 -0.00221 0.00670
Mn3 -0.00062 0.00018 -0.00001
Mn4 0.03302 -0.06811 -0.01225
Ni1 -0.00101 -0.00012 -0.00104
Ni2 0.00130 0.00029 0.00040
Ni3 -0.00068 0.00057 -0.00155
Ni4 -0.00122 0.00132 0.00158
Cu1 0.00032 0.00075 -0.00016
Cu2 -0.00085 0.00101 0.00215
Cu3 -0.00389 -0.00235 -0.00091
Cu4 -0.00862 0.00365 0.00815
Zn1 0.00253 -0.00042 -0.00046
Zn2 0.01059 0.00088 0.01085
Zn3 -0.00027 0.00096 -0.00124
Zn4 0.00177 -0.00016 -0.00053
Zn5 0.00041 0.00154 0.00092
Zn6 -0.01092 0.00626 0.01084

Mn4 moved by 0.00480 -0.01421 -0.00001; energy -124500.283675
Cl1 -0.00036 0.00101 0.00048
Cl2 -0.00121 -0.00035 -0.00124
Cl3 0.00002 -0.00015 0.00034
Cl4 0.00059 -0.00107 0.00021
Cl5 -0.00009 0.00030 -0.00155
Cl6 0.00012 0.00179 0.00130
Cl7 -0.00228 -0.00053 0.00004
Cl8 -0.00008 0.00043 0.00112
Cl9 0.00702 -0.00533 0.00499
Cl10 0.00018 0.00004 -0.00041
Cl11 0.00125 0.00060 0.00332
Cl12 -0.00033 -0.00093 -0.00036
Cl13 -0.00087 0.00024 0.00065
Cl14 0.00620 -0.00547 0.00531
Cl15 0.00004 0.00082 0.00091
Cl16 -0.00370 0.00024 0.00011
Cl17 0.00150 0.00095 0.00120
Cl18 -0.00043 0.00114 0.00049
Cl19 0.00076 -0.00130 -0.00102
Cl20 0.00021 0.00008 0.00056
Cl21 -0.00130 -0.00059 0.00027
Cl22 -0.00025 -0.00006 -0.00031
Cl23 0.00015 0.00065 0.00150
Cl24 0.00067 0.00076 0.00206
Cl25 0.00013 0.00033 0.00144
Cl26 0.00473 -0.00361 -0.00824
Cl27 0.00017 0.00039 -0.00014
Cl28 0.00137 -0.02571 0.00798
Cl29 -0.00154 0.00210 0.00125
Cl30 -0.00114 0.00199 0.00161
Cl31 0.00286 -0.03092 0.00695
Cl32 -0.00034 0.00092 0.00010
Cl33 0.00825 -0.00197 -0.00921
Cl34 -0.00002 0.00012 0.00014
Cl35 -0.00046 0.00147 0.00064
Cl36 -0.00005 0.00016 -0.00012
Mn1 0.00608 0.00376 0.00279
Mn2 -0.01011 0.00066 -0.00922
Mn3 0.00315 -0.00124 -0.00245
Mn4 -0.03463 0.06901 0.01502
Ni1 0.00050 -0.00124 -0.00045
Ni2 -0.00191 0.00089 -0.00068
Ni3 0.00065 -0.00053 -0.00119
Ni4 -0.00017 -0.00244 -0.00040
Cu1 0.00118 -0.00215 -0.00146
Cu2 0.00137 0.00054 -0.00036
Cu3 0.00481 0.00260 0.00223
Cu4 0.00723 -0.00475 -0.00832
Zn1 -0.00060 -0.00012 -0.00127
Zn2 -0.01204 0.00428 -0.00689
Zn3 0.00196 -0.00301 -0.00130
Zn4 -0.00130 0.00103 0.00025
Zn5 0.00270 -0.00138 0.00014
Zn6 0.00937 -0.00442 -0.00886

Mn4 moved by -0.00435 -0.00623 0.01293; energy -124500.283700
Cl1 -0.00030 0.00065 -0.00003
Cl2 0.00139 0.00051 0.00051
Cl3 0.00013 0.00020 -0.00043
Cl4 0.00037 0.00001 0.00215
Cl5 -0.00002 -0.00034 -0.00135
Cl6 -0.00046 0.00065 0.00080
Cl7 0.00143 -0.00196 0.00103
Cl8 -0.00012 0.00036 0.00068
Cl9 0.00934 -0.00289 0.01492
Cl10 -0.00010 -0.00025 -0.00102
Cl11 0.00002 -0.00133 0.00157
Cl12 -0.00062 -0.00117 -0.00040
Cl13 -0.00095 0.00012 0.00011
Cl14 0.00694 -0.00287 0.01318
Cl15 0.00003 0.00049 0.00056
Cl16 -0.00128 -0.00088 0.00103
Cl17 0.00059 -0.00044 0.00046
Cl18 -0.00037 0.00028 0.00059
Cl19 0.00021 -0.00065 0.00031
Cl20 0.00027 0.00071 -0.00040
Cl21 0.00151 -0.00072 0.00055
Cl22 -0.00016 -0.00040 -0.00112
Cl23 -0.00031 -0.00006 0.00096
Cl24 -0.00071 -0.00193 -0.00017
Cl25 0.00026 0.00053 -0.00002
Cl26 -0.01534 -0.00673 0.02442
Cl27 0.00007 0.00080 -0.00094
Cl28 -0.00133 -0.01125 0.00617
Cl29 -0.00090 0.00044 0.00069
Cl30 -0.00086 0.00070 0.00160
Cl31 -0.00076 -0.01351 0.00526
Cl32 -0.00033 0.00138 -0.00055
Cl33 -0.02543 -0.00532 0.03169
Cl34 0.00008 0.00017 -0.00097
Cl35 0.00069 -0.00047 -0.00011
Cl36 0.00174 -0.00195 -0.00097
Mn1 -0.00733 0.00016 -0.01059
Mn2 -0.00184 0.00366 -0.00531
Mn3 0.00050 0.00060 -0.00212
Mn4 0.03398 0.01941 -0.06634
Ni1 0.00030 -0.00062 0.00072
Ni2 -0.00069 0.00068 0.00023
Ni3 0.00059 0.00004 0.00013
Ni4 -0.00036 -0.00001 0.00057
Cu1 0.00114 -0.00063 -0.00079
Cu2 -0.00081 0.00101 -0.00006
Cu3 -0.00377 0.00049 -0.01101
Cu4 0.00246 0.00639 -0.00338
Zn1 0.00075 -0.00042 -0.00029
Zn2 -0.00324 0.00648 -0.00264
Zn3 0.00075 -0.00171 -0.00074
Zn4 -0.00099 -0.00036 0.00260
Zn5 0.00160 -0.00018 0.00108
Zn6 0.00221 0.01215 -0.00280

Mn4 moved by 0.00435 0.00623 -0.01293; energy -124500.283665
Cl1 0.00003 0.00030 0.00059
Cl2 -0.00112 0.00034 -0.00195
Cl3 -0.00043 -0.00047 0.00112
Cl4 -0.00094 0.00039 -0.00137
Cl5 -0.00059 -0.00049 -0.00102
Cl6 -0.00099 0.00020 -0.00030
Cl7 -0.00072 0.00077 -0.00189
Cl8 0.00034 -0.00009 0.00143
Cl9 -0.00813 0.00300 -0.01644
Cl10 0.00010 -0.00011 -0.00027
Cl11 -0.00024 0.00115 -0.00028
Cl12 0.00010 0.00016 -0.00003
Cl13 -0.00087 -0.00003 0.00074
Cl14 -0.00713 0.00146 -0.01402
Cl15 0.00047 0.00031 0.00111
Cl16 -0.00085 0.00151 -0.00029
Cl17 -0.00004 -0.00136 -0.00088
Cl18 -0.00086 -0.00006 0.00102
Cl19 -0.00078 0.00034 -0.00259
Cl20 -0.00018 -0.00028 0.00136
Cl21 -0.00183 0.00065 -0.00013
Cl22 0.00021 -0.00060 -0.00031
Cl23 -0.00022 0.00145 0.00126
Cl24 0.00104 0.00129 -0.00211
Cl25 -0.00035 -0.00012 0.00243
Cl26 0.01723 0.00503 -0.02818
Cl27 0.00018 -0.00091 0.00137
Cl28 0.00165 0.01232 -0.00699
Cl29 0.00068 -0.00112 -0.00074
Cl30 0.00040 -0.00051 0.00064
Cl31 0.00190 0.01251 -0.00738
Cl32 -0.00037 -0.00036 0.00165
Cl33 0.02549 0.00459 -0.03126
Cl34 -0.00061 0.00002 0.00094
Cl35 -0.00055 0.00183 0.00104
Cl36 -0.00112 0.00135 0.00021
Mn1 0.00615 0.00075 0.01330
Mn2 0.00260 -0.00522 0.00269
Mn3 0.00203 -0.00164 -0.00036
Mn4 -0.03501 -0.01847 0.06894
Ni1 -0.00080 -0.00074 -0.00220
Ni2 0.00009 0.00051 -0.00049
Ni3 -0.00063 -0.00001 -0.00287
Ni4 -0.00102 -0.00110 0.00063
Cu1 0.00035 -0.00078 -0.00085
Cu2 0.00133 0.00054 0.00186
Cu3 0.00462 -0.00021 0.01229
Cu4 -0.00376 -0.00750 0.00309
Zn1 0.00118 -0.00013 -0.00147
Zn2 0.00192 -0.00133 0.00670
Zn3 0.00096 -0.00035 -0.00182
Zn4 0.00146 0.00123 -0.00287
Zn5 0.00150 0.00035 0.00001
Zn6 -0.00390 -0.01037 0.00495

Ni1 moved by 0.01500 0.00000 -0.00001; energy -124500.283307
Cl1 0.01028 0.00033 0.00011
Cl2 0.00055 0.00048 -0.00058
Cl3 0.01857 0.00413 -0.01512
Cl4 -0.00026 0.00002 0.00118
Cl5 -0.00160 0.00084 -0.00032
Cl6 -0.00153 0.00171 0.00091
Cl7 0.00026 -0.00068 0.00011
Cl8 0.02735 0.00490 -0.02120
Cl9 0.00090 -0.00005 -0.00058
Cl10 0.00985 -0.00057 -0.00056
Cl11 0.00015 -0.00004 0.00052
Cl12 0.00021 0.00001 -0.00015
Cl13 -0.00236 0.00213 0.00115
Cl14 -0.00004 -0.00027 -0.00086
Cl15 0.01980 -0.00367 0.01699
Cl16 -0.00114 0.00029 -0.00018
Cl17 0.00202 -0.00091 -0.00025
Cl18 -0.00181 -0.00135 -0.00004
Cl19 -0.00035 -0.00004 -0.00116
Cl20 -0.00353 0.00051 0.00073
Cl21 -0.00040 -0.00037 0.00074
Cl22 -0.00218 -0.00235 -0.00137
Cl23 -0.00074 0.00058 0.00125
Cl24 0.00055 -0.00078 -0.00138
Cl25 -0.00259 -0.00194 0.00083
Cl26 0.00015 -0.00118 -0.00083
Cl27 -0.00348 -0.00008 0.00004
Cl28 0.00014 0.00056 -0.00042
Cl29 -0.00098 -0.00170 -0.00078
Cl30 0.00173 -0.00008 0.00098
Cl31 0.00060 -0.00043 -0.00170
Cl32 0.01752 -0.00454 0.01476
Cl33 0.00054 -0.00021 -0.00111
Cl34 -0.00283 0.00209 0.00067
Cl35 0.00050 0.00076 0.00043
Cl36 -0.00016 -0.00028 -0.00017
Mn1 -0.00143 0.00169 0.00024
Mn2 0.00087 -0.00145 -0.00163
Mn3 0.00047 0.00086 -0.00130
Mn4 -0.00043 -0.00026 0.00175
Ni1 -0.12603 -0.00176 0.00724
Ni2 -0.00068 -0.00939 -0.00245
Ni3 0.01755 -0.00069 -0.00149
Ni4 -0.00199 0.00940 0.00262
Cu1 -0.00028 -0.00975 -0.00246
Cu2 0.00070 -0.00012 0.00061
Cu3 0.00095 -0.00026 0.00094
Cu4 -0.00029 -0.00092 0.00017
Zn1 0.00470 -0.00047 -0.00088
Zn2 -0.00048 0.00208 0.00229
Zn3 -0.00111 0.00984 0.00020
Zn4 0.01759 0.00066 -0.00028
Zn5 0.00568 0.00020 0.00060
Zn6 -0.00148 0.00253 0.00118

Ni1 moved by -0.01500 0.00000 0.00001; energy -124500.283316
Cl1 -0.01057 0.00074 0.00048
Cl2 -0.00024 0.00038 -0.00084
Cl3 -0.02023 -0.00440 0.01727
Cl4 -0.00030 0.00039 -0.00039
Cl5 0.00099 -0.00167 -0.00204
Cl6 0.00010 -0.00087 -0.00042
Cl7 0.00045 -0.00052 -0.00095
Cl8 -0.02542 -0.00457 0.02148
Cl9 0.00005 0.00006 -0.00094
Cl10 -0.00985 0.00006 -0.00076
Cl11 -0.00037 -0.00013 0.00077
Cl12 -0.00072 -0.00101 -0.00028
Cl13 0.00052 -0.00203 -0.00029
Cl14 0.00006 -0.00105 0.00001
Cl15 -0.01799 0.00454 -0.01391
Cl16 -0.00100 0.00035 0.00089
Cl17 -0.00146 -0.00089 -0.00016
Cl18 0.00058 0.00156 0.00164
Cl19 -0.00023 -0.00027 -0.00112
Cl20 0.00361 -0.00008 0.00024
Cl21 0.00007 0.00030 -0.00031
Cl22 0.00222 0.00134 -0.00007
Cl23 0.00021 0.00081 0.00096
Cl24 -0.00023 0.00014 -0.00090
Cl25 0.00251 0.00236 0.00159
Cl26 0.00028 -0.00032 -0.00158
Cl27 0.00371 -0.00002 0.00038
Cl28 0.00022 0.00035 -0.00052
Cl29 0.00076 0.00102 0.00074
Cl30 -0.00217 0.00028 0.00125
Cl31 0.00049 -0.00041 -0.00026
Cl32 -0.01962 0.00547 -0.01504
Cl33 0.00145 -0.00066 0.00012
Cl34 0.00232 -0.00190 -0.00070
Cl35 -0.00035 0.00060 0.00048
Cl36 0.00080 -0.00033 -0.00060
Mn1 0.00024 -0.00078 0.00239
Mn2 -0.00008 -0.00006 -0.00097
Mn3 0.00206 -0.00190 -0.00117
Mn4 -0.00106 0.00112 0.00094
Ni1 0.12524 0.00037 -0.00837
Ni2 0.00008 0.01059 0.00221
Ni3 -0.01732 0.00072 -0.00126
Ni4 0.00060 -0.01049 -0.00140
Cu1 0.00175 0.00833 0.00081
Cu2 -0.00018 0.00166 0.00118
Cu3 -0.00009 0.00054 0.00038
Cu4 -0.00102 -0.00021 -0.00043
Zn1 -0.00276 -0.00007 -0.00088
Zn2 -0.00087 0.00302 0.00174
Zn3 0.00283 -0.01191 -0.00277
Zn4 -0.01731 0.00021 0.00000
Zn5 -0.00258 -0.00005 0.00050
Zn6 -0.00019 -0.00070 0.00093

Ni1 moved by -0.00480 0.01421 0.00001; energy -124500.283492
Cl1 -0.00293 0.02545 -0.00791
Cl2 0.00011 0.00008 -0.00042
Cl3 -0.00447 0.00713 0.00475
Cl4 -0.00043 0.00019 0.00004
Cl5 0.00057 -0.00049 -0.00168
Cl6 -0.00043 0.00015 0.00032
Cl7 0.00033 -0.00065 -0.00062
Cl8 -0.00649 0.00752 0.00672
Cl9 0.00041 -0.00026 -0.00029
Cl10 -0.00362 0.03352 -0.00677
Cl11 0.00071 -0.00169 0.00020
Cl12 0.00088 -0.00225 -0.00134
Cl13 0.00165 0.00019 0.00080
Cl14 0.00017 -0.00105 -0.00058
Cl15 -0.00715 0.01021 -0.00410
Cl16 -0.00125 0.00016 0.00009
Cl17 -0.00017 -0.00177 -0.00246
Cl18 -0.00044 0.00079 0.00108
Cl19 -0.00012 -0.00054 -0.00148
Cl20 0.00098 0.00095 0.00055
Cl21 -0.00025 0.00003 0.00001
Cl22 -0.00067 0.00078 -0.00054
Cl23 -0.00034 -0.00030 0.00127
Cl24 -0.00102 -0.00170 -0.00250
Cl25 -0.00081 0.00141 0.00111
Cl26 0.00009 -0.00076 -0.00137
Cl27 0.00126 0.00078 0.00049
Cl28 0.00049 0.00004 -0.00076
Cl29 -0.00047 0.00022 -0.00018
Cl30 -0.00163 -0.00062 -0.00131
Cl31 0.00041 -0.00065 -0.00142
Cl32 -0.00788 0.01117 -0.00421
Cl33 0.00120 -0.00065 -0.00057
Cl34 0.00191 0.00021 -0.00017
Cl35 -0.00092 -0.00099 -0.00082
Cl36 0.00031 -0.00089 -0.00022
Mn1 0.00069 -0.00004 0.00132
Mn2 -0.00055 0.00071 -0.00129
Mn3 0.00274 -0.00084 -0.00066
Mn4 -0.00154 0.00097 0.00121
Ni1 0.03891 -0.09360 -0.01210
Ni2 -0.00964 0.00534 0.00879
Ni3 -0.00538 -0.00259 -0.00247
Ni4 0.00921 -0.00188 0.00822
Cu1 -0.00728 0.00305 0.00692
Cu2 -0.00067 0.00161 0.00141
Cu3 -0.00014 0.00063 0.00067
Cu4 -0.00117 0.00077 0.00066
Zn1 -0.00084 0.00031 0.00042
Zn2 -0.00121 0.00451 0.00318
Zn3 0.01089 -0.00326 0.00624
Zn4 -0.00491 -0.00220 -0.00162
Zn5 0.00030 0.00015 0.00151
Zn6 0.00060 0.00065 0.00188

Ni1 moved by 0.00480 -0.01421 -0.00001; energy -124500.283510
Cl1 0.00272 -0.02762 0.00841
Cl2 0.00018 0.00078 -0.00100
Cl3 0.00415 -0.00744 -0.00405
Cl4 -0.00014 0.00022 0.00075
Cl5 -0.00118 -0.00033 -0.00069
Cl6 -0.00100 0.00069 0.00016
Cl7 0.00039 -0.00055 -0.00023
Cl8 0.00662 -0.00719 -0.00454
Cl9 0.00054 0.00027 -0.00123
Cl10 0.00359 -0.03041 0.00567
Cl11 -0.00092 0.00151 0.00109
Cl12 -0.00140 0.00124 0.00091
Cl13 -0.00349 -0.00010 0.00005
Cl14 -0.00015 -0.00027 -0.00028
Cl15 0.00767 -0.00940 0.00578
Cl16 -0.00090 0.00048 0.00064
Cl17 0.00072 -0.00003 0.00203
Cl18 -0.00078 -0.00058 0.00053
Cl19 -0.00045 0.00023 -0.00081
Cl20 -0.00090 -0.00053 0.00041
Cl21 -0.00009 -0.00010 0.00043
Cl22 0.00071 -0.00177 -0.00089
Cl23 -0.00019 0.00168 0.00095
Cl24 0.00134 0.00104 0.00022
Cl25 0.00073 -0.00102 0.00129
Cl26 0.00034 -0.00074 -0.00103
Cl27 -0.00101 -0.00087 -0.00008
Cl28 -0.00013 0.00086 -0.00018
Cl29 0.00025 -0.00090 0.00013
Cl30 0.00117 0.00081 0.00356
Cl31 0.00069 -0.00019 -0.00055
Cl32 0.00720 -0.01021 0.00534
Cl33 0.00079 -0.00022 -0.00043
Cl34 -0.00241 0.00000 0.00014
Cl35 0.00107 0.00235 0.00175
Cl36 0.00033 0.00028 -0.00054
Mn1 -0.00188 0.00096 0.00131
Mn2 0.00135 -0.00220 -0.00131
Mn3 -0.00020 -0.00019 -0.00182
Mn4 0.00004 -0.00012 0.00148
Ni1 -0.03935 0.09189 0.01040
Ni2 0.00896 -0.00408 -0.00898
Ni3 0.00534 0.00265 -0.00026
Ni4 -0.01057 0.00078 -0.00702
Cu1 0.00882 -0.00454 -0.00862
Cu2 0.00118 -0.00007 0.00039
Cu3 0.00101 -0.00036 0.00065
Cu4 -0.00014 -0.00189 -0.00092
Zn1 0.00277 -0.00084 -0.00217
Zn2 -0.00014 0.00060 0.00086
Zn3 -0.00925 0.00121 -0.00884
Zn4 0.00542 0.00306 0.00135
Zn5 0.00280 -0.00001 -0.00042
Zn6 -0.00227 0.00118 0.00023

Ni1 moved by -0.00435 -0.00623 0.01293; energy -124500.283450
Cl1 -0.00352 -0.01348 0.01113
Cl2 -0.00015 0.00086 -0.00180
Cl3 -0.01784 -0.00757 0.03058
Cl4 -0.00006 0.00035 -0.00055
Cl5 0.00068 -0.00202 -0.00176
Cl6 0.00002 -0.00111 -0.00035
Cl7 0.00060 -0.00069 -0.00120
Cl8 -0.02276 -0.00851 0.03484
Cl9 0.00039 0.00073 -0.00191
Cl10 -0.00267 -0.01516 0.00886
Cl11 -0.00066 0.00042 0.00111
Cl12 -0.00090 -0.00050 0.00041
Cl13 -0.00089 -0.00135 0.00107
Cl14 -0.00013 -0.00048 -0.00057
Cl15 0.00574 -0.00443 0.01888
Cl16 -0.00107 0.00039 0.00014
Cl17 -0.00026 -0.00224 0.00031
Cl18 -0.00094 -0.00084 0.00055
Cl19 -0.00018 -0.00016 -0.00142
Cl20 0.00089 -0.00039 0.00145
Cl21 0.00023 0.00025 -0.00050
Cl22 0.00063 -0.00047 0.00101
Cl23 -0.00003 0.00084 0.00110
Cl24 0.00048 -0.00008 -0.00046
Cl25 0.00063 -0.00003 0.00319
Cl26 0.00043 -0.00028 -0.00185
Cl27 0.00148 -0.00043 0.00139
Cl28 0.00006 0.00057 -0.00080
Cl29 -0.00024 -0.00120 -0.00002
Cl30 -0.00014 -0.00122 0.00180
Cl31 0.00043 -0.00050 -0.00133
Cl32 0.00410 -0.00488 0.01914
Cl33 0.00076 -0.00031 -0.00074
Cl34 0.00054 -0.00120 0.00150
Cl35 0.00034 0.00112 0.00114
Cl36 0.00041 -0.00035 -0.00046
Mn1 -0.00150 -0.00032 0.00365
Mn2 0.00041 -0.00108 -0.00084
Mn3 0.00102 -0.00046 -0.00084
Mn4 -0.00011 0.00036 0.00277
Ni1 0.04310 0.03250 -0.09373
Ni2 0.00195 0.01023 -0.00240
Ni3 -0.00505 0.00057 -0.01216
Ni4 -0.00265 0.00331 -0.00310
Cu1 0.00326 0.00846 -0.00345
Cu2 0.00015 0.00115 0.00118
Cu3 0.00080 0.00020 0.00198
Cu4 -0.00040 -0.00028 -0.00021
Zn1 0.00018 0.00074 -0.00198
Zn2 -0.00035 0.00306 0.00206
Zn3 -0.00127 0.00344 -0.00505
Zn4 -0.00512 0.00035 -0.01239
Zn5 0.00025 0.00108 -0.00064
Zn6 -0.00109 0.00099 0.00131

Ni1 moved by 0.00435 0.00623 -0.01293; energy -124500.283457
Cl1 0.00323 0.01398 -0.01059
Cl2 0.00044 0.00001 0.00037
Cl3 0.01559 0.00737 -0.02807
Cl4 -0.00051 0.00005 0.00134
Cl5 -0.00129 0.00118 -0.00061
Cl6 -0.00147 0.00194 0.00084
Cl7 0.00012 -0.00051 0.00036
Cl8 0.02539 0.00875 -0.03482
Cl9 0.00056 -0.00073 0.00040
Cl10 0.00267 0.01517 -0.01007
Cl11 0.00045 -0.00059 0.00018
Cl12 0.00039 -0.00051 -0.00083
Cl13 -0.00094 0.00145 -0.00023
Cl14 0.00015 -0.00084 -0.00028
Cl15 -0.00488 0.00528 -0.01692
Cl16 -0.00108 0.00025 0.00058
Cl17 0.00081 0.00044 -0.00073
Cl18 -0.00029 0.00104 0.00106
Cl19 -0.00039 -0.00014 -0.00087
Cl20 -0.00081 0.00082 -0.00049
Cl21 -0.00056 -0.00032 0.00093
Cl22 -0.00058 -0.00054 -0.00244
Cl23 -0.00050 0.00054 0.00111
Cl24 -0.00016 -0.00056 -0.00182
Cl25 -0.00072 0.00044 -0.00078
Cl26 0.00000 -0.00123 -0.00055
Cl27 -0.00123 0.00033 -0.00097
Cl28 0.00031 0.00033 -0.00014
Cl29 0.00002 0.00052 -0.00002
Cl30 -0.00031 0.00142 0.00044
Cl31 0.00067 -0.00034 -0.00063
Cl32 -0.00512 0.00582 -0.01824
Cl33 0.00123 -0.00056 -0.00026
Cl34 -0.00106 0.00139 -0.00152
Cl35 -0.00020 0.00024 -0.00022
Cl36 0.00023 -0.00026 -0.00030
Mn1 0.00031 0.00124 -0.00102
Mn2 0.00038 -0.00041 -0.00175
Mn3 0.00152 -0.00058 -0.00163
Mn4 -0.00139 0.00050 -0.00009
Ni1 -0.04404 -0.03382 0.09241
Ni2 -0.00256 -0.00907 0.00213
Ni3 0.00500 -0.00055 0.00943
Ni4 0.00124 -0.00445 0.00428
Cu1 -0.00176 -0.00986 0.00183
Cu2 0.00036 0.00039 0.00061
Cu3 0.00007 0.00008 -0.00065
Cu4 -0.00092 -0.00084 -0.00005
Zn1 0.00176 -0.00129 0.00023
Zn2 -0.00100 0.00204 0.00197
Zn3 0.00299 -0.00545 0.00251
Zn4 0.00558 0.00053 0.01210
Zn5 0.00285 -0.00093 0.00172
Zn6 -0.00058 0.00084 0.00079

Ni2 moved by 0.01500 0.00000 -0.00001; energy -124500.283316
Cl1 0.00032 0.00098 0.00034
Cl2 0.00039 0.00045 -0.00082
Cl3 0.01024 -0.00093 0.00073
Cl4 0.00015 0.00012 0.00061
Cl5 0.02253 0.00412 -0.01997
Cl6 -0.00081 0.00034 0.00079
Cl7 -0.00050 0.00065 0.00022
Cl8 -0.00116 0.00145 0.00181
Cl9 0.00050 -0.00018 -0.00002
Cl10 0.02082 0.00413 -0.01769
Cl11 0.00030 -0.00002 0.00075
Cl12 0.01021 -0.00076 -0.00040
Cl13 -0.00131 0.00008 0.00064
Cl14 0.00047 -0.00059 -0.00044
Cl15 -0.00176 0.00221 0.00145
Cl16 -0.00153 0.00056 -0.00026
Cl17 0.02065 -0.00587 0.01587
Cl18 -0.00057 0.00011 0.00016
Cl19 0.00163 -0.00031 -0.00126
Cl20 -0.00104 -0.00127 -0.00029
Cl21 -0.00022 0.00008 0.00031
Cl22 -0.00344 -0.00036 -0.00044
Cl23 -0.00029 0.00026 0.00154
Cl24 -0.00204 -0.00235 -0.00152
Cl25 0.00038 0.00023 0.00113
Cl26 -0.00026 -0.00087 -0.00106
Cl27 -0.00239 -0.00221 -0.00027
Cl28 -0.00006 0.00011 0.00005
Cl29 -0.00373 -0.00021 -0.00024
Cl30 -0.00030 0.00020 0.00106
Cl31 -0.00059 -0.00192 -0.00186
Cl32 0.00147 0.00019 0.00047
Cl33 0.00092 -0.00046 -0.00104
Cl34 0.01777 -0.00510 0.01435
Cl35 -0.00001 0.00110 0.00005
Cl36 -0.00141 0.00187 0.00032
Mn1 -0.00012 -0.00019 0.00099
Mn2 -0.00048 0.00048 -0.00240
Mn3 0.00158 -0.00120 -0.00089
Mn4 -0.00157 0.00185 0.00130
Ni1 -0.00064 -0.01064 -0.00306
Ni2 -0.12469 -0.00010 0.00559
Ni3 0.00348 -0.00020 -0.00140
Ni4 0.01584 -0.00042 0.00048
Cu1 0.00122 -0.00163 -0.00109
Cu2 -0.00065 -0.00812 -0.00065
Cu3 0.00083 -0.00025 0.00094
Cu4 -0.00010 -0.00099 0.00017
Zn1 0.00019 0.00133 -0.00084
Zn2 -0.00281 0.01347 0.00356
Zn3 0.00115 -0.00147 -0.00110
Zn4 -0.00144 0.01158 0.00156
Zn5 0.01994 -0.00038 0.00066
Zn6 0.00291 0.00107 0.00115

Ni2 moved by -0.01500 0.00000 0.00001; energy -124500.283325
Cl1 -0.00059 -0.00004 0.00022
Cl2 -0.00009 0.00040 -0.00059
Cl3 -0.01055 0.00084 -0.00003
Cl4 -0.00072 0.00029 0.00018
Cl5 -0.02475 -0.00504 0.01929
Cl6 -0.00063 0.00050 -0.00030
Cl7 0.00121 -0.00185 -0.00106
Cl8 0.00138 -0.00119 0.00029
Cl9 0.00045 0.00020 -0.00150
Cl10 -0.01940 -0.00449 0.01492
Cl11 -0.00051 -0.00016 0.00054
Cl12 -0.01071 -0.00038 -0.00004
Cl13 -0.00051 0.00001 0.00021
Cl14 -0.00044 -0.00073 -0.00041
Cl15 0.00225 -0.00140 0.00023
Cl16 -0.00061 0.00009 0.00098
Cl17 -0.01865 0.00414 -0.01484
Cl18 -0.00066 0.00010 0.00144
Cl19 -0.00220 0.00000 -0.00102
Cl20 0.00112 0.00170 0.00125
Cl21 -0.00012 -0.00014 0.00012
Cl22 0.00348 -0.00065 -0.00098
Cl23 -0.00024 0.00112 0.00068
Cl24 0.00235 0.00170 -0.00076
Cl25 -0.00047 0.00018 0.00128
Cl26 0.00069 -0.00063 -0.00135
Cl27 0.00265 0.00212 0.00070
Cl28 0.00042 0.00079 -0.00100
Cl29 0.00350 -0.00047 0.00019
Cl30 -0.00016 0.00000 0.00117
Cl31 0.00170 0.00109 -0.00010
Cl32 -0.00217 0.00082 0.00063
Cl33 0.00107 -0.00041 0.00005
Cl34 -0.01960 0.00527 -0.01578
Cl35 0.00015 0.00025 0.00087
Cl36 0.00205 -0.00249 -0.00109
Mn1 -0.00106 0.00110 0.00164
Mn2 0.00127 -0.00198 -0.00019
Mn3 0.00096 0.00016 -0.00159
Mn4 0.00007 -0.00099 0.00139
Ni1 0.00012 0.00926 0.00154
Ni2 0.12412 0.00129 -0.00612
Ni3 -0.00350 0.00024 -0.00135
Ni4 -0.01700 -0.00068 0.00071
Cu1 0.00027 0.00022 -0.00054
Cu2 0.00118 0.00968 0.00246
Cu3 0.00003 0.00053 0.00038
Cu4 -0.00121 -0.00014 -0.00043
Zn1 0.00175 -0.00187 -0.00090
Zn2 0.00144 -0.00834 0.00049
Zn3 0.00055 -0.00057 -0.00145
Zn4 0.00194 -0.01073 -0.00185
Zn5 -0.01705 0.00053 0.00044
Zn6 -0.00457 0.00076 0.00098

Ni2 moved by -0.00480 0.01421 0.00001; energy -124500.283509
Cl1 0.00103 -0.00127 -0.00086
Cl2 0.00097 -0.00120 -0.00115
Cl3 -0.00488 0.03013 -0.00682
Cl4 -0.00036 -0.00006 0.00086
Cl5 -0.00609 0.00695 0.00397
Cl6 -0.00073 0.00041 0.00006
Cl7 0.00071 -0.00091 -0.00040
Cl8 0.00096 0.00002 0.00054
Cl9 0.00034 -0.00001 -0.00111
Cl10 -0.00445 0.00704 0.00373
Cl11 -0.00012 -0.00043 0.00096
Cl12 -0.00322 0.02813 -0.00827
Cl13 -0.00087 -0.00045 0.00055
Cl14 -0.00100 -0.00236 -0.00175
Cl15 0.00217 0.00052 0.00068
Cl16 -0.00087 0.00010 0.00029
Cl17 -0.00763 0.00970 -0.00523
Cl18 -0.00078 -0.00010 0.00035
Cl19 -0.00158 -0.00083 -0.00355
Cl20 0.00030 0.00102 0.00066
Cl21 0.00014 -0.00045 -0.00008
Cl22 0.00100 0.00014 -0.00058
Cl23 -0.00042 0.00067 0.00092
Cl24 -0.00067 0.00087 -0.00125
Cl25 -0.00134 -0.00150 -0.00030
Cl26 0.00014 -0.00174 -0.00104
Cl27 -0.00073 0.00128 0.00022
Cl28 0.00010 0.00052 -0.00068
Cl29 0.00093 0.00044 0.00017
Cl30 -0.00006 -0.00029 0.00079
Cl31 0.00070 0.00029 -0.00069
Cl32 -0.00080 -0.00028 -0.00206
Cl33 0.00083 -0.00059 -0.00076
Cl34 -0.00807 0.01111 -0.00524
Cl35 0.00023 0.00030 0.00029
Cl36 0.00299 -0.00017 -0.00003
Mn1 -0.00155 0.00192 0.00132
Mn2 0.00169 -0.00127 -0.00129
Mn3 0.00049 0.00003 -0.00136
Mn4 0.00074 0.00009 0.00193
Ni1 -0.00957 0.00397 0.00810
Ni2 0.03873 -0.09242 -0.01016
Ni3 -0.00120 0.00028 -0.00030
Ni4 -0.00564 -0.00278 -0.00069
Cu1 -0.00021 0.00013 -0.00030
Cu2 -0.00780 0.00463 0.00860
Cu3 -0.00010 0.00147 0.00145
Cu4 -0.00125 -0.00006 -0.00013
Zn1 0.00243 -0.00072 -0.00002
Zn2 0.00955 0.00031 0.00962
Zn3 0.00030 0.00093 -0.00010
Zn4 0.01103 -0.00198 0.00853
Zn5 -0.00385 -0.00289 -0.00070
Zn6 -0.00268 0.00136 0.00231

Ni2 moved by 0.00480 -0.01421 -0.00001; energy -124500.283487
Cl1 -0.00129 0.00222 0.00143
Cl2 -0.00067 0.00206 -0.00026
Cl3 0.00466 -0.03388 0.00735
Cl4 -0.00021 0.00046 -0.00008
Cl5 0.00554 -0.00784 -0.00641
Cl6 -0.00071 0.00043 0.00043
Cl7 -0.00001 -0.00029 -0.00044
Cl8 -0.00074 0.00024 0.00157
Cl9 0.00061 0.00002 -0.00042
Cl10 0.00449 -0.00735 -0.00503
Cl11 -0.00009 0.00025 0.00034
Cl12 0.00264 -0.02597 0.00791
Cl13 -0.00095 0.00054 0.00030
Cl14 0.00102 0.00103 0.00089
Cl15 -0.00169 0.00027 0.00100
Cl16 -0.00127 0.00054 0.00043
Cl17 0.00816 -0.01146 0.00480
Cl18 -0.00044 0.00031 0.00125
Cl19 0.00102 0.00053 0.00125
Cl20 -0.00021 -0.00059 0.00030
Cl21 -0.00048 0.00039 0.00051
Cl22 -0.00096 -0.00114 -0.00085
Cl23 -0.00011 0.00071 0.00129
Cl24 0.00098 -0.00151 -0.00103
Cl25 0.00125 0.00190 0.00271
Cl26 0.00029 0.00024 -0.00137
Cl27 0.00098 -0.00139 0.00020
Cl28 0.00026 0.00039 -0.00027
Cl29 -0.00115 -0.00111 -0.00022
Cl30 -0.00039 0.00049 0.00144
Cl31 0.00039 -0.00112 -0.00128
Cl32 0.00010 0.00129 0.00318
Cl33 0.00116 -0.00028 -0.00024
Cl34 0.00755 -0.01094 0.00521
Cl35 -0.00009 0.00105 0.00063
Cl36 -0.00234 -0.00044 -0.00074
Mn1 0.00036 -0.00102 0.00132
Mn2 -0.00090 -0.00024 -0.00130
Mn3 0.00205 -0.00107 -0.00111
Mn4 -0.00223 0.00077 0.00077
Ni1 0.00911 -0.00542 -0.00967
Ni2 -0.03943 0.09393 0.01007
Ni3 0.00118 -0.00023 -0.00244
Ni4 0.00424 0.00169 0.00188
Cu1 0.00170 -0.00154 -0.00134
Cu2 0.00826 -0.00301 -0.00675
Cu3 0.00096 -0.00119 -0.00012
Cu4 -0.00006 -0.00107 -0.00014
Zn1 -0.00050 0.00017 -0.00173
Zn2 -0.01084 0.00480 -0.00554
Zn3 0.00140 -0.00297 -0.00246
Zn4 -0.01061 0.00285 -0.00884
Zn5 0.00698 0.00302 0.00178
Zn6 0.00101 0.00046 -0.00019

Ni2 moved by -0.00435 -0.00623 0.01293; energy -124500.283460
Cl1 -0.00081 0.00048 0.00092
Cl2 -0.00040 0.00096 -0.00024
Cl3 -0.00225 -0.01561 0.01036
Cl4 -0.00037 0.00095 -0.00076
Cl5 -0.02239 -0.00880 0.03424
Cl6 -0.00051 0.00031 -0.00054
Cl7 0.00108 -0.00208 -0.00099
Cl8 0.00106 -0.00147 0.00050
Cl9 0.00070 0.00016 -0.00169
Cl10 -0.01661 -0.00772 0.02684
Cl11 -0.00041 0.00032 -0.00043
Cl12 -0.00367 -0.01428 0.01063
Cl13 -0.00085 -0.00005 0.00033
Cl14 0.00027 -0.00020 0.00027
Cl15 0.00090 -0.00068 0.00206
Cl16 -0.00130 0.00045 0.00013
Cl17 0.00575 -0.00620 0.01781
Cl18 -0.00072 0.00002 0.00046
Cl19 -0.00021 -0.00149 -0.00047
Cl20 -0.00029 -0.00080 0.00026
Cl21 -0.00029 0.00008 -0.00013
Cl22 0.00030 -0.00087 0.00025
Cl23 -0.00004 0.00119 0.00046
Cl24 0.00071 -0.00042 0.00061
Cl25 0.00033 0.00069 0.00202
Cl26 0.00045 -0.00060 -0.00121
Cl27 0.00087 -0.00004 0.00231
Cl28 0.00058 0.00075 -0.00120
Cl29 0.00178 -0.00095 0.00108
Cl30 -0.00012 0.00009 0.00085
Cl31 0.00022 -0.00134 -0.00123
Cl32 -0.00090 -0.00095 0.00120
Cl33 0.00101 -0.00036 -0.00071
Cl34 0.00450 -0.00560 0.01938
Cl35 -0.00007 0.00087 0.00033
Cl36 0.00039 -0.00192 0.00042
Mn1 -0.00057 0.00011 0.00177
Mn2 -0.00050 -0.00152 0.00103
Mn3 0.00191 -0.00061 0.00018
Mn4 -0.00100 0.00047 0.00173
Ni1 0.00199 0.00896 -0.00301
Ni2 0.04128 0.03424 -0.09213
Ni3 -0.00104 0.00103 -0.00241
Ni4 -0.00569 -0.00091 -0.01003
Cu1 0.00067 -0.00028 -0.00054
Cu2 0.00283 0.00965 -0.00174
Cu3 0.00068 0.00042 0.00058
Cu4 -0.00030 -0.00050 0.00117
Zn1 0.00065 -0.00012 -0.00064
Zn2 -0.00276 0.00698 -0.00178
Zn3 0.00122 -0.00052 -0.00128
Zn4 -0.00204 0.00504 -0.00464
Zn5 -0.00438 0.00083 -0.01231
Zn6 -0.00165 0.00184 -0.00006

Ni2 moved by 0.00435 0.00623 -0.01293; energy -124500.283469
Cl1 0.00054 0.00047 -0.00036
Cl2 0.00070 -0.00011 -0.00117
Cl3 0.00197 0.01496 -0.00974
Cl4 -0.00020 -0.00053 0.00154
Cl5 0.01948 0.00798 -0.03456
Cl6 -0.00094 0.00053 0.00103
Cl7 -0.00036 0.00088 0.00015
Cl8 -0.00085 0.00174 0.00161
Cl9 0.00025 -0.00014 0.00017
Cl10 0.01858 0.00729 -0.02990
Cl11 0.00021 -0.00050 0.00174
Cl12 0.00317 0.01371 -0.01102
Cl13 -0.00098 0.00014 0.00051
Cl14 -0.00025 -0.00112 -0.00112
Cl15 -0.00040 0.00148 -0.00039
Cl16 -0.00085 0.00019 0.00059
Cl17 -0.00488 0.00447 -0.01800
Cl18 -0.00051 0.00019 0.00114
Cl19 -0.00037 0.00118 -0.00182
Cl20 0.00037 0.00123 0.00069
Cl21 -0.00005 -0.00015 0.00056
Cl22 -0.00025 -0.00013 -0.00167
Cl23 -0.00049 0.00019 0.00175
Cl24 -0.00039 -0.00023 -0.00289
Cl25 -0.00042 -0.00029 0.00038
Cl26 -0.00001 -0.00091 -0.00119
Cl27 -0.00062 -0.00005 -0.00189
Cl28 -0.00022 0.00016 0.00026
Cl29 -0.00200 0.00027 -0.00112
Cl30 -0.00034 0.00010 0.00138
Cl31 0.00088 0.00050 -0.00074
Cl32 0.00020 0.00196 -0.00009
Cl33 0.00098 -0.00051 -0.00029
Cl34 -0.00541 0.00574 -0.01969
Cl35 0.00021 0.00049 0.00059
Cl36 0.00024 0.00130 -0.00118
Mn1 -0.00062 0.00079 0.00086
Mn2 0.00129 0.00002 -0.00362
Mn3 0.00064 -0.00043 -0.00265
Mn4 -0.00050 0.00038 0.00096
Ni1 -0.00251 -0.01031 0.00154
Ni2 -0.04147 -0.03306 0.09169
Ni3 0.00102 -0.00099 -0.00032
Ni4 0.00429 -0.00020 0.01123
Cu1 0.00083 -0.00113 -0.00109
Cu2 -0.00232 -0.00812 0.00352
Cu3 0.00019 -0.00014 0.00074
Cu4 -0.00102 -0.00063 -0.00143
Zn1 0.00129 -0.00042 -0.00110
Zn2 0.00139 -0.00190 0.00579
Zn3 0.00048 -0.00152 -0.00127
Zn4 0.00254 -0.00414 0.00439
Zn5 0.00748 -0.00067 0.01337
Zn6 -0.00002 -0.00001 0.00218

Ni3 moved by 0.01500 0.00000 -0.00001; energy -124500.283257
Cl1 -0.00224 -0.00156 -0.00008
Cl2 0.00010 0.00010 -0.00022
Cl3 -0.00353 -0.00013 0.00054
Cl4 -0.00022 0.00035 0.00041
Cl5 -0.00171 -0.00188 -0.00202
Cl6 0.00135 0.00041 -0.00008
Cl7 0.00050 -0.00068 -0.00105
Cl8 0.02845 -0.00495 0.02404
Cl9 0.00007 0.00060 -0.00150
Cl10 -0.00199 0.00161 -0.00006
Cl11 -0.00012 -0.00026 0.00050
Cl12 -0.00081 -0.00057 -0.00003
Cl13 0.00887 0.00039 0.00009
Cl14 0.00020 -0.00071 -0.00034
Cl15 0.02043 0.00439 -0.01559
Cl16 -0.00090 0.00028 0.00092
Cl17 -0.00077 0.00049 0.00048
Cl18 -0.00189 0.00166 0.00179
Cl19 -0.00023 -0.00021 -0.00060
Cl20 0.02068 0.00509 -0.01649
Cl21 0.00014 -0.00011 0.00030
Cl22 0.01037 -0.00060 -0.00067
Cl23 0.00035 0.00068 0.00101
Cl24 0.00075 0.00014 -0.00114
Cl25 -0.00278 0.00231 0.00164
Cl26 -0.00005 -0.00020 -0.00179
Cl27 0.02210 -0.00556 0.01835
Cl28 0.00032 0.00042 -0.00121
Cl29 0.00154 -0.00061 -0.00006
Cl30 -0.00077 -0.00110 0.00076
Cl31 0.00061 -0.00031 -0.00095
Cl32 -0.00383 0.00027 0.00027
Cl33 0.00090 -0.00076 0.00006
Cl34 -0.00269 -0.00204 -0.00057
Cl35 -0.00046 0.00064 0.00065
Cl36 0.00061 -0.00039 -0.00051
Mn1 -0.00030 0.00002 0.00198
Mn2 0.00062 -0.00134 -0.00102
Mn3 0.00147 -0.00145 -0.00155
Mn4 -0.00018 -0.00008 0.00200
Ni1 0.01705 -0.00046 -0.00061
Ni2 0.00318 0.00051 -0.00019
Ni3 -0.13280 0.00283 -0.01019
Ni4 -0.00171 -0.01037 -0.00118
Cu1 -0.00002 0.00840 0.00090
Cu2 -0.00035 0.00197 0.00091
Cu3 -0.00043 0.00085 -0.00007
Cu4 -0.00128 0.00045 -0.00008
Zn1 -0.00066 -0.01132 -0.00223
Zn2 -0.00029 0.00156 0.00169
Zn3 0.00466 -0.00074 -0.00119
Zn4 0.01773 0.00055 -0.00010
Zn5 0.00074 0.01106 0.00285
Zn6 -0.00080 0.00030 0.00124

Ni3 moved by -0.01500 0.00000 0.00001; energy -124500.283256
Cl1 0.00196 0.00251 0.00067
Cl2 0.00021 0.00076 -0.00120
Cl3 0.00325 -0.00013 0.00015
Cl4 -0.00035 0.00006 0.00038
Cl5 0.00111 0.00105 -0.00034
Cl6 -0.00278 0.00044 0.00056
Cl7 0.00021 -0.00052 0.00021
Cl8 -0.02997 0.00531 -0.02388
Cl9 0.00088 -0.00059 -0.00002
Cl10 0.00200 -0.00199 -0.00125
Cl11 -0.00010 0.00009 0.00079
Cl12 0.00031 -0.00044 -0.00041
Cl13 -0.01070 -0.00022 0.00076
Cl14 -0.00019 -0.00061 -0.00050
Cl15 -0.02128 -0.00350 0.01876
Cl16 -0.00123 0.00036 -0.00020
Cl17 0.00132 -0.00228 -0.00090
Cl18 0.00066 -0.00145 -0.00019
Cl19 -0.00035 -0.00009 -0.00168
Cl20 -0.01918 -0.00477 0.01599
Cl21 -0.00047 0.00003 0.00013
Cl22 -0.01032 -0.00054 -0.00078
Cl23 -0.00088 0.00070 0.00120
Cl24 -0.00042 -0.00078 -0.00113
Cl25 0.00267 -0.00190 0.00078
Cl26 0.00048 -0.00131 -0.00062
Cl27 -0.02042 0.00540 -0.01639
Cl28 0.00004 0.00049 0.00026
Cl29 -0.00176 -0.00007 0.00003
Cl30 0.00033 0.00130 0.00148
Cl31 0.00049 -0.00053 -0.00102
Cl32 0.00314 0.00073 0.00085
Cl33 0.00108 -0.00011 -0.00105
Cl34 0.00215 0.00222 0.00054
Cl35 0.00061 0.00072 0.00027
Cl36 0.00004 -0.00022 -0.00025
Mn1 -0.00089 0.00089 0.00065
Mn2 0.00017 -0.00016 -0.00157
Mn3 0.00106 0.00041 -0.00093
Mn4 -0.00131 0.00094 0.00070
Ni1 -0.01781 -0.00091 -0.00091
Ni2 -0.00379 0.00067 -0.00006
Ni3 0.13306 -0.00276 0.00781
Ni4 0.00034 0.00927 0.00240
Cu1 0.00153 -0.00982 -0.00256
Cu2 0.00087 -0.00043 0.00089
Cu3 0.00129 -0.00058 0.00140
Cu4 -0.00003 -0.00158 -0.00018
Zn1 0.00258 0.01074 0.00047
Zn2 -0.00106 0.00354 0.00234
Zn3 -0.00297 -0.00130 -0.00138
Zn4 -0.01706 0.00032 -0.00017
Zn5 0.00235 -0.01087 -0.00175
Zn6 -0.00087 0.00153 0.00087

Ni3 moved by -0.00480 0.01421 0.00001; energy -124500.283565
Cl1 -0.00127 0.00215 0.00095
Cl2 0.00012 0.00054 -0.00089
Cl3 0.00100 0.00057 0.00044
Cl4 -0.00003 -0.00020 0.00006
Cl5 0.00027 0.00052 -0.00085
Cl6 -0.00065 -0.00070 -0.00184
Cl7 0.00022 -0.00080 -0.00062
Cl8 -0.01116 0.00966 -0.00825
Cl9 0.00061 -0.00029 -0.00088
Cl10 0.00202 -0.00019 -0.00084
Cl11 -0.00088 -0.00096 -0.00016
Cl12 -0.00026 -0.00095 -0.00003
Cl13 -0.00394 0.01810 -0.00730
Cl14 -0.00008 -0.00102 -0.00015
Cl15 -0.00525 0.00749 0.00653
Cl16 -0.00133 0.00023 0.00002
Cl17 0.00113 -0.00121 -0.00075
Cl18 -0.00026 -0.00018 0.00063
Cl19 -0.00045 -0.00019 -0.00144
Cl20 -0.00489 0.00762 0.00606
Cl21 -0.00038 -0.00026 0.00065
Cl22 -0.00357 0.02811 -0.00802
Cl23 0.00092 -0.00154 0.00022
Cl24 0.00128 -0.00226 -0.00224
Cl25 0.00218 -0.00003 0.00090
Cl26 0.00036 -0.00112 -0.00133
Cl27 -0.00909 0.01104 -0.00677
Cl28 0.00010 0.00025 -0.00062
Cl29 -0.00041 -0.00128 -0.00282
Cl30 -0.00074 0.00065 0.00109
Cl31 0.00076 -0.00084 -0.00146
Cl32 0.00097 0.00146 0.00085
Cl33 0.00098 -0.00025 -0.00081
Cl34 -0.00132 0.00171 0.00009
Cl35 -0.00010 -0.00007 0.00064
Cl36 -0.00100 -0.00164 -0.00170
Mn1 -0.00108 0.00100 0.00113
Mn2 0.00002 0.00125 -0.00043
Mn3 0.00054 0.00073 -0.00101
Mn4 -0.00132 0.00101 0.00123
Ni1 -0.00649 -0.00361 -0.00178
Ni2 -0.00163 0.00079 0.00102
Ni3 0.04506 -0.08177 -0.00618
Ni4 -0.00986 0.00486 0.00937
Cu1 0.00940 -0.00309 0.00570
Cu2 0.00165 0.00025 0.00152
Cu3 0.00166 -0.00027 0.00061
Cu4 0.00051 -0.00069 0.00031
Zn1 -0.00805 0.00503 0.00727
Zn2 -0.00169 0.00384 0.00263
Zn3 0.00041 -0.00081 -0.00030
Zn4 -0.00589 -0.00218 -0.00165
Zn5 0.01199 -0.00335 0.00904
Zn6 -0.00110 0.00285 0.00221

Ni3 moved by 0.00480 -0.01421 -0.00001; energy -124500.283567
Cl1 0.00101 -0.00122 -0.00039
Cl2 0.00018 0.00032 -0.00052
Cl3 -0.00128 -0.00082 0.00025
Cl4 -0.00054 0.00061 0.00073
Cl5 -0.00089 -0.00135 -0.00152
Cl6 -0.00080 0.00155 0.00236
Cl7 0.00050 -0.00040 -0.00022
Cl8 0.01135 -0.00950 0.01031
Cl9 0.00034 0.00031 -0.00064
Cl10 -0.00200 -0.00016 -0.00045
Cl11 0.00068 0.00078 0.00146
Cl12 -0.00025 -0.00005 -0.00040
Cl13 0.00204 -0.02055 0.00809
Cl14 0.00010 -0.00030 -0.00071
Cl15 0.00567 -0.00676 -0.00479
Cl16 -0.00081 0.00041 0.00070
Cl17 -0.00058 -0.00058 0.00034
Cl18 -0.00096 0.00037 0.00097
Cl19 -0.00012 -0.00012 -0.00084
Cl20 0.00506 -0.00718 -0.00518
Cl21 0.00005 0.00019 -0.00021
Cl22 0.00369 -0.02605 0.00674
Cl23 -0.00144 0.00292 0.00200
Cl24 -0.00096 0.00161 -0.00004
Cl25 -0.00229 0.00043 0.00151
Cl26 0.00008 -0.00039 -0.00107
Cl27 0.00940 -0.01107 0.00724
Cl28 0.00026 0.00066 -0.00032
Cl29 0.00018 0.00060 0.00276
Cl30 0.00028 -0.00046 0.00114
Cl31 0.00034 0.00000 -0.00051
Cl32 -0.00167 -0.00046 0.00026
Cl33 0.00101 -0.00063 -0.00018
Cl34 0.00079 -0.00150 -0.00012
Cl35 0.00024 0.00142 0.00029
Cl36 0.00163 0.00102 0.00093
Mn1 -0.00012 -0.00009 0.00150
Mn2 0.00077 -0.00276 -0.00217
Mn3 0.00200 -0.00176 -0.00147
Mn4 -0.00017 -0.00015 0.00146
Ni1 0.00600 0.00223 0.00029
Ni2 0.00102 0.00038 -0.00128
Ni3 -0.04514 0.08135 0.00337
Ni4 0.00842 -0.00588 -0.00809
Cu1 -0.00795 0.00168 -0.00737
Cu2 -0.00113 0.00129 0.00028
Cu3 -0.00080 0.00054 0.00071
Cu4 -0.00182 -0.00043 -0.00058
Zn1 0.01007 -0.00563 -0.00910
Zn2 0.00034 0.00126 0.00141
Zn3 0.00129 -0.00122 -0.00226
Zn4 0.00633 0.00307 0.00138
Zn5 -0.00884 0.00349 -0.00793
Zn6 -0.00057 -0.00101 -0.00009

Ni3 moved by -0.00435 -0.00623 0.01293; energy -124500.283469
Cl1 0.00036 0.00023 0.00161
Cl2 0.00027 0.00074 -0.00143
Cl3 0.00039 -0.00045 0.00137
Cl4 -0.00043 0.00029 0.00001
Cl5 -0.00081 -0.00141 -0.00149
Cl6 -0.00158 -0.00097 0.00078
Cl7 0.00023 -0.00066 -0.00070
Cl8 0.01020 -0.00571 0.02535
Cl9 0.00034 0.00021 -0.00101
Cl10 0.00065 -0.00113 0.00070
Cl11 0.00001 0.00008 0.00108
Cl12 0.00004 -0.00056 -0.00025
Cl13 -0.00416 -0.01089 0.01045
Cl14 0.00017 -0.00009 -0.00127
Cl15 -0.01900 -0.00659 0.03072
Cl16 -0.00088 0.00042 -0.00027
Cl17 0.00107 -0.00256 -0.00070
Cl18 0.00065 -0.00171 -0.00004
Cl19 0.00000 -0.00018 -0.00181
Cl20 -0.01592 -0.00781 0.02861
Cl21 0.00000 0.00043 -0.00076
Cl22 -0.00263 -0.01386 0.00960
Cl23 -0.00101 0.00136 0.00180
Cl24 -0.00055 -0.00023 -0.00052
Cl25 0.00093 -0.00117 0.00302
Cl26 0.00006 -0.00052 -0.00141
Cl27 0.00678 -0.00609 0.02168
Cl28 0.00014 0.00052 -0.00075
Cl29 -0.00084 -0.00172 0.00078
Cl30 -0.00010 -0.00070 0.00109
Cl31 0.00046 -0.00047 -0.00142
Cl32 0.00095 0.00011 0.00160
Cl33 0.00115 -0.00010 -0.00119
Cl34 0.00054 -0.00023 0.00189
Cl35 0.00039 0.00071 0.00042
Cl36 0.00058 0.00000 0.00032
Mn1 -0.00033 0.00032 0.00267
Mn2 0.00070 -0.00056 -0.00140
Mn3 0.00124 -0.00042 -0.00082
Mn4 -0.00051 0.00030 0.00265
Ni1 -0.00511 -0.00053 -0.01168
Ni2 -0.00125 0.00150 -0.00119
Ni3 0.02964 0.02766 -0.09669
Ni4 0.00197 0.00883 -0.00197
Cu1 -0.00098 0.00349 -0.00417
Cu2 -0.00003 0.00102 0.00110
Cu3 -0.00024 -0.00013 0.00260
Cu4 -0.00087 -0.00060 0.00019
Zn1 0.00412 0.01018 -0.00403
Zn2 -0.00074 0.00283 0.00242
Zn3 -0.00066 -0.00006 -0.00224
Zn4 -0.00441 0.00040 -0.01243
Zn5 -0.00058 0.00509 -0.00383
Zn6 -0.00042 0.00138 0.00097

Ni3 moved by 0.00435 0.00623 -0.01293; energy -124500.283505
Cl1 -0.00064 0.00072 -0.00102
Cl2 0.00004 0.00011 0.00002
Cl3 -0.00068 0.00018 -0.00067
Cl4 -0.00014 0.00012 0.00078
Cl5 0.00020 0.00059 -0.00087
Cl6 0.00016 0.00181 -0.00029
Cl7 0.00048 -0.00055 -0.00014
Cl8 -0.01050 0.00591 -0.02361
Cl9 0.00061 -0.00019 -0.00052
Cl10 -0.00065 0.00076 -0.00199
Cl11 -0.00023 -0.00025 0.00021
Cl12 -0.00054 -0.00044 -0.00019
Cl13 0.00231 0.01059 -0.00964
Cl14 -0.00014 -0.00123 0.00040
Cl15 0.01756 0.00757 -0.02726
Cl16 -0.00126 0.00022 0.00099
Cl17 -0.00051 0.00076 0.00028
Cl18 -0.00187 0.00193 0.00164
Cl19 -0.00058 -0.00012 -0.00047
Cl20 0.01785 0.00803 -0.02932
Cl21 -0.00033 -0.00051 0.00121
Cl22 0.00269 0.01325 -0.01097
Cl23 0.00048 0.00002 0.00041
Cl24 0.00088 -0.00042 -0.00175
Cl25 -0.00103 0.00158 -0.00062
Cl26 0.00038 -0.00098 -0.00099
Cl27 -0.00609 0.00603 -0.02094
Cl28 0.00023 0.00039 -0.00020
Cl29 0.00061 0.00103 -0.00082
Cl30 -0.00034 0.00090 0.00114
Cl31 0.00064 -0.00037 -0.00054
Cl32 -0.00165 0.00090 -0.00049
Cl33 0.00083 -0.00077 0.00019
Cl34 -0.00107 0.00043 -0.00192
Cl35 -0.00025 0.00065 0.00050
Cl36 0.00007 -0.00061 -0.00107
Mn1 -0.00088 0.00060 -0.00003
Mn2 0.00009 -0.00095 -0.00120
Mn3 0.00128 -0.00061 -0.00165
Mn4 -0.00097 0.00056 0.00005
Ni1 0.00462 -0.00083 0.01020
Ni2 0.00064 -0.00032 0.00093
Ni3 -0.02953 -0.02756 0.09381
Ni4 -0.00334 -0.00995 0.00315
Cu1 0.00249 -0.00487 0.00255
Cu2 0.00055 0.00052 0.00070
Cu3 0.00110 0.00040 -0.00128
Cu4 -0.00044 -0.00052 -0.00045
Zn1 -0.00219 -0.01075 0.00229
Zn2 -0.00060 0.00227 0.00161
Zn3 0.00236 -0.00198 -0.00032
Zn4 0.00489 0.00047 0.01217
Zn5 0.00366 -0.00496 0.00489
Zn6 -0.00124 0.00046 0.00114

Ni4 moved by 0.01500 0.00000 -0.00001; energy -124500.283347
Cl1 0.00030 0.00009 0.00006
Cl2 0.00005 0.00053 -0.00051
Cl3 -0.00217 -0.00200 -0.00018
Cl4 -0.00039 -0.00025 0.00086
Cl5 -0.00397 -0.00046 -0.00089
Cl6 -0.00077 0.00061 0.00040
Cl7 -0.00076 -0.00196 -0.00107
Cl8 0.00231 0.00018 0.00100
Cl9 0.00048 0.00003 -0.00149
Cl10 0.01943 -0.00433 0.01475
Cl11 -0.00051 0.00016 0.00005
Cl12 -0.00253 0.00143 0.00041
Cl13 -0.00048 0.00041 0.00044
Cl14 0.00048 -0.00063 -0.00056
Cl15 0.01018 0.00042 0.00093
Cl16 -0.00067 0.00036 0.00039
Cl17 0.02026 0.00429 -0.01599
Cl18 -0.00068 0.00000 0.00145
Cl19 -0.00170 0.00125 -0.00037
Cl20 -0.00090 0.00155 0.00119
Cl21 -0.00025 -0.00011 0.00087
Cl22 0.01926 0.00379 -0.01631
Cl23 0.00000 0.00065 0.00127
Cl24 0.01125 -0.00079 -0.00116
Cl25 -0.00067 0.00021 0.00144
Cl26 0.00054 -0.00062 -0.00120
Cl27 -0.00217 0.00200 0.00072
Cl28 0.00003 0.00083 -0.00098
Cl29 0.01905 -0.00537 0.01575
Cl30 -0.00019 0.00006 0.00059
Cl31 0.00260 -0.00048 -0.00106
Cl32 -0.00120 -0.00081 -0.00013
Cl33 0.00091 -0.00037 -0.00056
Cl34 -0.00391 0.00008 -0.00024
Cl35 -0.00007 0.00038 0.00081
Cl36 -0.00230 -0.00232 -0.00093
Mn1 -0.00134 0.00180 0.00138
Mn2 0.00085 -0.00151 -0.00091
Mn3 0.00039 0.00066 -0.00221
Mn4 -0.00030 0.00003 0.00168
Ni1 -0.00155 0.00931 0.00136
Ni2 0.01600 0.00091 -0.00023
Ni3 -0.00104 -0.00999 -0.00346
Ni4 -0.12023 -0.00078 0.00092
Cu1 0.00085 -0.00106 -0.00062
Cu2 0.00356 0.00062 0.00084
Cu3 0.00073 -0.00060 0.00035
Cu4 -0.00026 -0.00090 0.00030
Zn1 0.00157 -0.00128 -0.00126
Zn2 -0.00146 -0.00840 0.00023
Zn3 0.00014 0.00039 -0.00126
Zn4 0.00411 0.00054 -0.00015
Zn5 0.01921 -0.00056 0.00088
Zn6 -0.00211 0.01201 0.00241

Ni4 moved by -0.01500 0.00000 0.00001; energy -124500.283367
Cl1 -0.00057 0.00085 0.00050
Cl2 0.00025 0.00032 -0.00091
Cl3 0.00189 0.00175 0.00088
Cl4 -0.00018 0.00066 -0.00007
Cl5 0.00336 -0.00037 -0.00149
Cl6 -0.00067 0.00023 0.00010
Cl7 0.00148 0.00075 0.00022
Cl8 -0.00209 0.00010 0.00110
Cl9 0.00048 -0.00001 -0.00003
Cl10 -0.02089 0.00391 -0.01752
Cl11 0.00030 -0.00034 0.00125
Cl12 0.00203 -0.00245 -0.00084
Cl13 -0.00134 -0.00032 0.00041
Cl14 -0.00046 -0.00069 -0.00029
Cl15 -0.00967 0.00057 0.00077
Cl16 -0.00148 0.00029 0.00033
Cl17 -0.02115 -0.00608 0.01707
Cl18 -0.00055 0.00021 0.00014
Cl19 0.00113 -0.00155 -0.00192
Cl20 0.00099 -0.00112 -0.00023
Cl21 -0.00009 0.00004 -0.00043
Cl22 -0.01779 -0.00484 0.01346
Cl23 -0.00053 0.00073 0.00094
Cl24 -0.01092 -0.00002 -0.00112
Cl25 0.00058 0.00020 0.00096
Cl26 -0.00010 -0.00088 -0.00120
Cl27 0.00241 -0.00208 -0.00030
Cl28 0.00033 0.00008 0.00004
Cl29 -0.01794 0.00475 -0.01439
Cl30 -0.00026 0.00013 0.00163
Cl31 -0.00150 -0.00037 -0.00090
Cl32 0.00050 0.00181 0.00124
Cl33 0.00108 -0.00050 -0.00043
Cl34 0.00339 0.00012 0.00022
Cl35 0.00021 0.00097 0.00011
Cl36 0.00293 0.00169 0.00016
Mn1 0.00015 -0.00089 0.00126
Mn2 -0.00006 0.00001 -0.00168
Mn3 0.00214 -0.00169 -0.00026
Mn4 -0.00120 0.00083 0.00101
Ni1 0.00105 -0.01068 -0.00288
Ni2 -0.01683 0.00026 -0.00003
Ni3 0.00101 0.01001 0.00070
Ni4 0.11900 -0.00032 0.00024
Cu1 0.00065 -0.00035 -0.00101
Cu2 -0.00305 0.00092 0.00097
Cu3 0.00013 0.00087 0.00097
Cu4 -0.00105 -0.00023 -0.00056
Zn1 0.00036 0.00073 -0.00048
Zn2 0.00012 0.01353 0.00382
Zn3 0.00157 -0.00243 -0.00129
Zn4 -0.00364 0.00034 -0.00014
Zn5 -0.01591 0.00070 0.00020
Zn6 0.00042 -0.01015 -0.00029

Ni4 moved by -0.00480 0.01421 0.00001; energy -124500.283434
Cl1 -0.00116 -0.00082 -0.00100
Cl2 -0.00005 -0.00019 -0.00027
Cl3 -0.00103 0.00104 0.00042
Cl4 -0.00034 0.00038 0.00022
Cl5 0.00070 0.00023 -0.00097
Cl6 -0.00038 -0.00007 -0.00011
Cl7 0.00063 0.00007 -0.00018
Cl8 -0.00050 -0.00044 -0.00135
Cl9 0.00033 -0.00015 -0.00108
Cl10 -0.00775 0.00983 -0.00586
Cl11 0.00011 -0.00033 0.00059
Cl12 0.00196 -0.00054 -0.00067
Cl13 0.00001 -0.00178 -0.00052
Cl14 0.00124 -0.00267 -0.00158
Cl15 -0.00287 0.03415 -0.00620
Cl16 -0.00104 0.00004 0.00069
Cl17 -0.00430 0.00687 0.00447
Cl18 -0.00075 0.00001 0.00054
Cl19 -0.00019 -0.00027 -0.00119
Cl20 0.00098 -0.00026 -0.00005
Cl21 -0.00025 -0.00001 -0.00002
Cl22 -0.00439 0.00702 0.00395
Cl23 -0.00025 0.00020 0.00164
Cl24 -0.00353 0.03174 -0.00925
Cl25 -0.00013 -0.00068 0.00133
Cl26 -0.00107 -0.00269 -0.00276
Cl27 0.00244 -0.00015 0.00004
Cl28 0.00036 0.00014 -0.00067
Cl29 -0.00790 0.01072 -0.00490
Cl30 -0.00039 -0.00009 0.00077
Cl31 -0.00004 -0.00129 -0.00400
Cl32 -0.00077 0.00095 0.00038
Cl33 0.00122 -0.00073 -0.00080
Cl34 0.00095 0.00080 0.00026
Cl35 -0.00013 0.00067 0.00034
Cl36 -0.00032 0.00092 -0.00050
Mn1 0.00107 0.00018 0.00197
Mn2 -0.00044 -0.00019 -0.00148
Mn3 0.00260 -0.00113 -0.00131
Mn4 -0.00145 0.00225 0.00247
Ni1 0.00958 -0.00204 0.00689
Ni2 -0.00542 -0.00171 -0.00151
Ni3 -0.00895 0.00540 0.00753
Ni4 0.03729 -0.10247 -0.00913
Cu1 0.00036 0.00059 0.00015
Cu2 -0.00069 0.00109 0.00208
Cu3 -0.00059 0.00092 0.00102
Cu4 -0.00126 -0.00014 -0.00018
Zn1 -0.00024 0.00134 -0.00051
Zn2 -0.01050 0.00729 0.01154
Zn3 0.00246 -0.00124 -0.00058
Zn4 -0.00105 0.00087 0.00094
Zn5 -0.00406 -0.00228 -0.00136
Zn6 0.00992 -0.00137 0.00978

Ni4 moved by 0.00480 -0.01421 -0.00001; energy -124500.283441
Cl1 0.00089 0.00177 0.00157
Cl2 0.00036 0.00105 -0.00115
Cl3 0.00075 -0.00131 0.00028
Cl4 -0.00023 0.00003 0.00057
Cl5 -0.00130 -0.00105 -0.00139
Cl6 -0.00106 0.00092 0.00060
Cl7 0.00008 -0.00128 -0.00066
Cl8 0.00073 0.00070 0.00345
Cl9 0.00062 0.00016 -0.00045
Cl10 0.00773 -0.01021 0.00456
Cl11 -0.00033 0.00016 0.00070
Cl12 -0.00244 -0.00045 0.00023
Cl13 -0.00184 0.00186 0.00137
Cl14 -0.00122 0.00135 0.00073
Cl15 0.00335 -0.03701 0.00774
Cl16 -0.00109 0.00061 0.00002
Cl17 0.00485 -0.00871 -0.00487
Cl18 -0.00047 0.00020 0.00106
Cl19 -0.00039 -0.00004 -0.00110
Cl20 -0.00089 0.00069 0.00101
Cl21 -0.00008 -0.00006 0.00044
Cl22 0.00451 -0.00796 -0.00544
Cl23 -0.00028 0.00118 0.00059
Cl24 0.00384 -0.02901 0.00704
Cl25 0.00004 0.00108 0.00109
Cl26 0.00150 0.00118 0.00035
Cl27 -0.00222 0.00004 0.00039
Cl28 0.00000 0.00076 -0.00028
Cl29 0.00766 -0.01135 0.00484
Cl30 -0.00006 0.00028 0.00146
Cl31 0.00114 0.00044 0.00202
Cl32 0.00007 0.00005 0.00073
Cl33 0.00076 -0.00014 -0.00020
Cl34 -0.00148 -0.00061 -0.00028
Cl35 0.00028 0.00069 0.00058
Cl36 0.00097 -0.00152 -0.00026
Mn1 -0.00226 0.00074 0.00067
Mn2 0.00122 -0.00132 -0.00112
Mn3 -0.00007 0.00009 -0.00116
Mn4 -0.00004 -0.00139 0.00023
Ni1 -0.01011 0.00065 -0.00839
Ni2 0.00483 0.00288 0.00124
Ni3 0.00899 -0.00546 -0.01034
Ni4 -0.03867 0.10164 0.01043
Cu1 0.00114 -0.00200 -0.00179
Cu2 0.00121 0.00044 -0.00027
Cu3 0.00145 -0.00065 0.00030
Cu4 -0.00005 -0.00098 -0.00008
Zn1 0.00218 -0.00188 -0.00124
Zn2 0.00908 -0.00213 -0.00742
Zn3 -0.00076 -0.00080 -0.00198
Zn4 0.00153 0.00002 -0.00122
Zn5 0.00714 0.00245 0.00244
Zn6 -0.01154 0.00321 -0.00763

Ni4 moved by -0.00435 -0.00623 0.01293; energy -124500.283523
Cl1 0.00013 0.00070 0.00099
Cl2 0.00014 0.00036 -0.00089
Cl3 0.00051 -0.00019 0.00193
Cl4 -0.00003 0.00065 -0.00032
Cl5 0.00004 -0.00058 -0.00014
Cl6 -0.00087 0.00042 -0.00014
Cl7 -0.00001 -0.00151 -0.00069
Cl8 -0.00054 -0.00123 0.00157
Cl9 0.00041 0.00002 -0.00109
Cl10 0.00539 -0.00517 0.01758
Cl11 -0.00039 -0.00001 0.00036
Cl12 0.00045 -0.00175 0.00110
Cl13 -0.00167 0.00023 0.00094
Cl14 -0.00076 -0.00007 0.00043
Cl15 -0.00262 -0.01703 0.01090
Cl16 -0.00140 0.00077 -0.00071
Cl17 -0.01889 -0.00956 0.02924
Cl18 -0.00033 0.00012 -0.00017
Cl19 0.00122 -0.00187 -0.00190
Cl20 0.00065 -0.00128 0.00006
Cl21 0.00016 -0.00003 -0.00061
Cl22 -0.01435 -0.00807 0.02587
Cl23 -0.00030 0.00156 0.00011
Cl24 -0.00298 -0.01540 0.01014
Cl25 0.00029 0.00027 0.00115
Cl26 0.00067 -0.00020 -0.00038
Cl27 0.00068 -0.00148 0.00161
Cl28 0.00005 0.00062 -0.00059
Cl29 0.00497 -0.00555 0.01924
Cl30 -0.00026 0.00006 0.00089
Cl31 -0.00008 -0.00203 -0.00018
Cl32 -0.00043 -0.00031 0.00050
Cl33 0.00102 -0.00036 -0.00070
Cl34 0.00145 -0.00038 0.00111
Cl35 0.00040 0.00096 -0.00015
Cl36 0.00093 -0.00060 0.00136
Mn1 -0.00099 0.00048 0.00158
Mn2 0.00086 -0.00083 0.00011
Mn3 0.00043 -0.00122 0.00098
Mn4 -0.00044 0.00077 0.00120
Ni1 -0.00227 0.00315 -0.00448
Ni2 -0.00521 0.00027 -0.01073
Ni3 0.00282 0.00937 -0.00388
Ni4 0.03441 0.03549 -0.08552
Cu1 0.00110 -0.00017 -0.00086
Cu2 -0.00071 0.00162 -0.00011
Cu3 0.00047 0.00032 0.00100
Cu4 -0.00012 -0.00050 0.00112
Zn1 0.00091 -0.00034 -0.00041
Zn2 0.00222 0.01346 -0.00125
Zn3 0.00060 -0.00083 -0.00088
Zn4 -0.00094 0.00137 -0.00116
Zn5 -0.00328 0.00013 -0.01167
Zn6 -0.00352 0.00538 -0.00344

Ni4 moved by 0.00435 0.00623 -0.01293; energy -124500.283495
Cl1 -0.00039 0.00025 -0.00043
Cl2 0.00016 0.00049 -0.00052
Cl3 -0.00080 -0.00007 -0.00123
Cl4 -0.00054 -0.00024 0.00111
Cl5 -0.00066 -0.00025 -0.00223
Cl6 -0.00057 0.00042 0.00063
Cl7 0.00073 0.00031 -0.00016
Cl8 0.00077 0.00150 0.00054
Cl9 0.00055 -0.00001 -0.00044
Cl10 -0.00573 0.00475 -0.01911
Cl11 0.00018 -0.00016 0.00093
Cl12 -0.00096 0.00074 -0.00152
Cl13 -0.00015 -0.00014 -0.00010
Cl14 0.00079 -0.00125 -0.00128
Cl15 0.00313 0.01735 -0.00931
Cl16 -0.00075 -0.00012 0.00141
Cl17 0.01747 0.00785 -0.02788
Cl18 -0.00090 0.00009 0.00177
Cl19 -0.00178 0.00156 -0.00039
Cl20 -0.00057 0.00171 0.00090
Cl21 -0.00050 -0.00003 0.00105
Cl22 0.01623 0.00695 -0.02892
Cl23 -0.00023 -0.00019 0.00212
Cl24 0.00328 0.01521 -0.01234
Cl25 -0.00038 0.00013 0.00125
Cl26 -0.00023 -0.00130 -0.00202
Cl27 -0.00044 0.00138 -0.00119
Cl28 0.00031 0.00028 -0.00035
Cl29 -0.00484 0.00494 -0.01903
Cl30 -0.00020 0.00013 0.00134
Cl31 0.00117 0.00119 -0.00179
Cl32 -0.00027 0.00131 0.00061
Cl33 0.00096 -0.00051 -0.00029
Cl34 -0.00198 0.00058 -0.00114
Cl35 -0.00026 0.00039 0.00106
Cl36 -0.00030 -0.00002 -0.00212
Mn1 -0.00020 0.00043 0.00106
Mn2 -0.00008 -0.00067 -0.00271
Mn3 0.00211 0.00018 -0.00345
Mn4 -0.00105 0.00009 0.00149
Ni1 0.00178 -0.00448 0.00301
Ni2 0.00462 0.00092 0.01046
Ni3 -0.00285 -0.00932 0.00116
Ni4 -0.03567 -0.03659 0.08653
Cu1 0.00039 -0.00124 -0.00077
Cu2 0.00122 -0.00007 0.00191
Cu3 0.00039 -0.00005 0.00032
Cu4 -0.00118 -0.00063 -0.00137
Zn1 0.00103 -0.00019 -0.00133
Zn2 -0.00357 -0.00833 0.00527
Zn3 0.00111 -0.00121 -0.00167
Zn4 0.00141 -0.00050 0.00089
Zn5 0.00639 0.00001 0.01277
Zn6 0.00184 -0.00357 0.00553

Cu1 moved by 0.01500 0.00000 -0.00001; energy -124500.283205
Cl1 0.02450 0.00442 -0.01817
Cl2 0.00041 0.00033 0.00004
Cl3 -0.00111 0.00109 0.00106
Cl4 -0.00120 0.00141 0.00114
Cl5 -0.00039 -0.00063 -0.00054
Cl6 0.02577 0.00293 -0.02028
Cl7 0.00078 -0.00070 -0.00034
Cl8 0.00306 -0.00050 0.00118
Cl9 0.00088 0.00048 -0.00062
Cl10 0.00034 0.00032 -0.00051
Cl11 0.00296 -0.00009 0.00031
Cl12 -0.00007 -0.00053 -0.00003
Cl13 0.02760 -0.00437 0.02263
Cl14 0.00021 -0.00067 -0.00131
Cl15 0.00192 0.00034 0.00076
Cl16 -0.00177 -0.00071 -0.00001
Cl17 0.00028 -0.00083 -0.00017
Cl18 -0.00331 0.00006 0.00077
Cl19 -0.00048 -0.00040 -0.00056
Cl20 -0.00245 -0.00172 -0.00020
Cl21 -0.00059 -0.00009 0.00048
Cl22 0.00016 -0.00103 -0.00114
Cl23 -0.00266 0.00280 0.00162
Cl24 -0.00002 0.00003 -0.00171
Cl25 -0.00279 0.00019 0.00121
Cl26 0.00024 -0.00067 -0.00120
Cl27 -0.00085 -0.00130 -0.00048
Cl28 0.00193 0.00026 -0.00079
Cl29 -0.00007 -0.00033 -0.00074
Cl30 0.03359 -0.00277 0.02726
Cl31 0.00014 0.00004 -0.00171
Cl32 -0.00280 0.00238 0.00118
Cl33 0.00095 -0.00070 -0.00077
Cl34 -0.00095 0.00005 0.00029
Cl35 -0.00212 -0.00145 0.00009
Cl36 0.00029 -0.00060 -0.00008
Mn1 -0.00025 -0.00027 0.00092
Mn2 -0.00149 -0.00988 -0.00256
Mn3 0.00474 -0.00051 -0.00130
Mn4 -0.00060 0.00003 0.00166
Ni1 -0.00126 -0.00951 -0.00244
Ni2 0.00017 -0.00026 -0.00048
Ni3 -0.00079 0.00891 0.00064
Ni4 -0.00059 -0.00093 0.00085
Cu1 -0.14050 0.00292 -0.01101
Cu2 -0.00050 0.00164 0.00023
Cu3 -0.00034 0.00114 0.00074
Cu4 -0.00123 0.00628 0.00128
Zn1 0.01760 -0.00035 -0.00071
Zn2 -0.00006 0.00207 0.00240
Zn3 0.01809 -0.00075 -0.00103
Zn4 0.00419 0.00052 -0.00017
Zn5 0.00107 0.00155 0.00070
Zn6 -0.00065 0.00035 0.00163

Cu1 moved by -0.01500 0.00000 0.00001; energy -124500.283182
Cl1 -0.02627 -0.00341 0.02036
Cl2 -0.00011 0.00053 -0.00146
Cl3 0.00082 -0.00135 -0.00037
Cl4 0.00063 -0.00100 -0.00035
Cl5 -0.00022 -0.00020 -0.00182
Cl6 -0.02560 -0.00229 0.01912
Cl7 -0.00006 -0.00051 -0.00050
Cl8 -0.00284 0.00065 0.00096
Cl9 0.00007 -0.00047 -0.00091
Cl10 -0.00034 -0.00068 -0.00078
Cl11 -0.00317 -0.00007 0.00096
Cl12 -0.00044 -0.00047 -0.00040
Cl13 -0.02770 0.00447 -0.01997
Cl14 -0.00019 -0.00064 0.00045
Cl15 -0.00141 0.00045 0.00092
Cl16 -0.00037 0.00135 0.00073
Cl17 0.00027 -0.00097 -0.00025
Cl18 0.00208 0.00015 0.00083
Cl19 -0.00009 0.00009 -0.00172
Cl20 0.00252 0.00214 0.00115
Cl21 0.00025 0.00002 -0.00005
Cl22 -0.00011 0.00003 -0.00029
Cl23 0.00213 -0.00141 0.00060
Cl24 0.00035 -0.00068 -0.00057
Cl25 0.00270 0.00021 0.00119
Cl26 0.00020 -0.00083 -0.00121
Cl27 0.00110 0.00120 0.00089
Cl28 -0.00156 0.00065 -0.00017
Cl29 -0.00016 -0.00035 0.00071
Cl30 -0.03598 0.00295 -0.02718
Cl31 0.00096 -0.00087 -0.00026
Cl32 0.00212 -0.00140 -0.00008
Cl33 0.00104 -0.00017 -0.00023
Cl34 0.00043 0.00015 -0.00031
Cl35 0.00227 0.00282 0.00085
Cl36 0.00034 -0.00002 -0.00068
Mn1 -0.00095 0.00118 0.00172
Mn2 0.00225 0.00837 -0.00002
Mn3 -0.00220 -0.00052 -0.00118
Mn4 -0.00089 0.00083 0.00103
Ni1 0.00077 0.00817 0.00094
Ni2 -0.00078 0.00144 0.00021
Ni3 0.00075 -0.00887 -0.00337
Ni4 -0.00079 -0.00017 0.00034
Cu1 0.14213 -0.00409 0.00975
Cu2 0.00101 -0.00010 0.00156
Cu3 0.00120 -0.00087 0.00059
Cu4 -0.00006 -0.00742 -0.00154
Zn1 -0.01549 -0.00020 -0.00102
Zn2 -0.00129 0.00303 0.00163
Zn3 -0.01661 -0.00130 -0.00155
Zn4 -0.00372 0.00035 -0.00009
Zn5 0.00203 -0.00140 0.00038
Zn6 -0.00102 0.00148 0.00047

Cu1 moved by -0.00480 0.01421 0.00001; energy -124500.283850
Cl1 -0.00953 0.00585 0.00825
Cl2 -0.00006 0.00040 -0.00101
Cl3 0.00061 -0.00020 -0.00010
Cl4 0.00021 -0.00027 -0.00001
Cl5 -0.00028 -0.00037 -0.00150
Cl6 -0.00857 0.00512 0.00811
Cl7 0.00014 -0.00068 -0.00008
Cl8 -0.00054 0.01157 -0.00561
Cl9 0.00139 -0.00171 -0.00117
Cl10 0.00099 -0.00160 -0.00168
Cl11 -0.00159 -0.00107 -0.00572
Cl12 -0.00030 -0.00078 -0.00007
Cl13 -0.01059 0.00986 -0.00609
Cl14 -0.00001 -0.00076 -0.00048
Cl15 -0.00019 -0.00023 -0.00109
Cl16 -0.00158 0.00082 0.00014
Cl17 0.00050 -0.00120 -0.00054
Cl18 0.00042 0.00069 0.00101
Cl19 -0.00021 0.00006 -0.00150
Cl20 -0.00048 0.00172 0.00066
Cl21 -0.00041 -0.00053 0.00049
Cl22 -0.00109 -0.00147 -0.00192
Cl23 0.00153 0.00026 0.00102
Cl24 0.00029 -0.00066 -0.00124
Cl25 0.00070 0.00096 0.00135
Cl26 0.00041 -0.00102 -0.00138
Cl27 -0.00012 0.00076 0.00013
Cl28 0.00018 -0.00044 -0.00196
Cl29 -0.00020 -0.00052 -0.00026
Cl30 -0.01131 0.00720 -0.00704
Cl31 0.00064 -0.00055 -0.00114
Cl32 0.00168 0.00057 0.00034
Cl33 0.00040 -0.00109 -0.00112
Cl34 -0.00030 -0.00051 0.00004
Cl35 -0.00040 0.00215 0.00079
Cl36 0.00011 -0.00032 -0.00050
Mn1 -0.00108 0.00147 0.00124
Mn2 -0.00609 0.00464 0.00480
Mn3 0.00073 -0.00004 -0.00053
Mn4 -0.00125 0.00185 0.00179
Ni1 -0.00854 0.00304 0.00747
Ni2 -0.00134 0.00140 0.00042
Ni3 0.00891 -0.00232 0.00576
Ni4 -0.00105 0.00075 0.00157
Cu1 0.04911 -0.03937 -0.00884
Cu2 0.00132 0.00029 0.00097
Cu3 0.00151 -0.00011 0.00086
Cu4 0.00553 -0.00227 0.00513
Zn1 -0.00510 -0.00240 -0.00264
Zn2 -0.00126 0.00305 0.00204
Zn3 -0.00467 -0.00377 -0.00217
Zn4 -0.00100 0.00068 0.00084
Zn5 0.00299 -0.00028 0.00124
Zn6 -0.00119 0.00139 0.00093

Cu1 moved by 0.00480 -0.01421 -0.00001; energy -124500.283881
Cl1 0.00913 -0.00508 -0.00758
Cl2 0.00036 0.00045 -0.00040
Cl3 -0.00090 -0.00005 0.00079
Cl4 -0.00078 0.00066 0.00080
Cl5 -0.00033 -0.00046 -0.00087
Cl6 0.00734 -0.00422 -0.00778
Cl7 0.00057 -0.00052 -0.00076
Cl8 0.00083 -0.01002 0.00768
Cl9 -0.00045 0.00173 -0.00033
Cl10 -0.00098 0.00124 0.00037
Cl11 0.00136 0.00058 0.00712
Cl12 -0.00021 -0.00022 -0.00036
Cl13 0.00887 -0.00962 0.00700
Cl14 0.00003 -0.00055 -0.00036
Cl15 0.00069 0.00104 0.00274
Cl16 -0.00056 -0.00018 0.00058
Cl17 0.00006 -0.00060 0.00012
Cl18 -0.00165 -0.00049 0.00060
Cl19 -0.00036 -0.00037 -0.00078
Cl20 0.00056 -0.00125 0.00030
Cl21 0.00007 0.00046 -0.00005
Cl22 0.00113 0.00046 0.00047
Cl23 -0.00208 0.00109 0.00120
Cl24 0.00003 0.00001 -0.00103
Cl25 -0.00079 -0.00055 0.00105
Cl26 0.00003 -0.00048 -0.00102
Cl27 0.00036 -0.00085 0.00029
Cl28 0.00018 0.00135 0.00104
Cl29 -0.00002 -0.00016 0.00021
Cl30 0.01082 -0.00718 0.00927
Cl31 0.00046 -0.00028 -0.00083
Cl32 -0.00236 0.00046 0.00077
Cl33 0.00159 0.00023 0.00013
Cl34 -0.00022 0.00072 -0.00007
Cl35 0.00056 -0.00083 0.00012
Cl36 0.00052 -0.00029 -0.00026
Mn1 -0.00011 -0.00055 0.00137
Mn2 0.00701 -0.00610 -0.00751
Mn3 0.00180 -0.00098 -0.00194
Mn4 -0.00025 -0.00101 0.00088
Ni1 0.00793 -0.00442 -0.00886
Ni2 0.00072 -0.00023 -0.00067
Ni3 -0.00886 0.00231 -0.00845
Ni4 -0.00032 -0.00185 -0.00036
Cu1 -0.04783 0.03710 0.00717
Cu2 -0.00081 0.00126 0.00082
Cu3 -0.00065 0.00038 0.00045
Cu4 -0.00693 0.00119 -0.00546
Zn1 0.00695 0.00188 0.00090
Zn2 -0.00009 0.00206 0.00200
Zn3 0.00645 0.00171 -0.00039
Zn4 0.00146 0.00017 -0.00112
Zn5 0.00011 0.00043 -0.00015
Zn6 -0.00048 0.00044 0.00118

Cu1 moved by -0.00435 -0.00623 0.01293; energy -124500.283471
Cl1 -0.02193 -0.00574 0.03566
Cl2 0.00026 0.00057 -0.00137
Cl3 0.00060 -0.00166 -0.00007
Cl4 0.00045 -0.00104 -0.00019
Cl5 -0.00017 -0.00043 -0.00196
Cl6 -0.02208 -0.00347 0.03485
Cl7 0.00041 -0.00026 -0.00133
Cl8 -0.00058 -0.00387 0.00555
Cl9 -0.00004 0.00008 -0.00055
Cl10 -0.00053 -0.00027 -0.00023
Cl11 -0.00085 -0.00014 0.00530
Cl12 -0.00015 -0.00014 -0.00098
Cl13 0.00786 -0.00465 0.02671
Cl14 -0.00009 -0.00058 -0.00056
Cl15 -0.00034 -0.00077 0.00125
Cl16 -0.00093 -0.00035 0.00035
Cl17 0.00017 -0.00095 -0.00056
Cl18 -0.00003 -0.00026 0.00168
Cl19 -0.00009 0.00005 -0.00176
Cl20 0.00072 -0.00009 0.00237
Cl21 0.00015 -0.00004 0.00004
Cl22 0.00040 -0.00036 -0.00005
Cl23 0.00063 -0.00046 0.00275
Cl24 0.00003 -0.00028 -0.00132
Cl25 0.00092 -0.00020 0.00217
Cl26 0.00009 -0.00061 -0.00163
Cl27 0.00004 -0.00093 0.00014
Cl28 -0.00052 -0.00059 -0.00030
Cl29 -0.00020 -0.00041 -0.00021
Cl30 0.01002 -0.00363 0.03148
Cl31 0.00045 -0.00032 -0.00122
Cl32 0.00037 -0.00058 0.00229
Cl33 0.00106 -0.00032 -0.00011
Cl34 0.00005 0.00014 -0.00008
Cl35 0.00042 0.00037 0.00214
Cl36 0.00045 -0.00004 -0.00093
Mn1 -0.00082 0.00039 0.00200
Mn2 0.00297 0.00714 -0.00380
Mn3 0.00006 0.00044 -0.00189
Mn4 -0.00033 0.00065 0.00146
Ni1 0.00239 0.00809 -0.00354
Ni2 -0.00030 0.00099 0.00016
Ni3 -0.00209 0.00364 -0.00510
Ni4 -0.00040 -0.00002 0.00053
Cu1 0.03137 0.00435 -0.10770
Cu2 -0.00046 0.00049 0.00251
Cu3 0.00034 0.00009 0.00108
Cu4 -0.00198 0.00248 -0.00307
Zn1 -0.00347 -0.00065 -0.01285
Zn2 -0.00045 0.00251 0.00325
Zn3 -0.00369 -0.00099 -0.01427
Zn4 -0.00093 0.00141 -0.00125
Zn5 0.00124 0.00030 0.00085
Zn6 -0.00047 0.00089 0.00230

Cu1 moved by 0.00435 0.00623 -0.01293; energy -124500.283491
Cl1 0.01956 0.00698 -0.03305
Cl2 0.00004 0.00029 -0.00004
Cl3 -0.00089 0.00140 0.00076
Cl4 -0.00102 0.00145 0.00098
Cl5 -0.00044 -0.00039 -0.00041
Cl6 0.02263 0.00383 -0.03622
Cl7 0.00031 -0.00096 0.00050
Cl8 0.00076 0.00423 -0.00339
Cl9 0.00099 -0.00006 -0.00097
Cl10 0.00053 -0.00009 -0.00106
Cl11 0.00065 -0.00006 -0.00401
Cl12 -0.00036 -0.00085 0.00054
Cl13 -0.00909 0.00490 -0.02542
Cl14 0.00011 -0.00075 -0.00029
Cl15 0.00083 0.00157 0.00042
Cl16 -0.00122 0.00098 0.00037
Cl17 0.00037 -0.00085 0.00014
Cl18 -0.00120 0.00047 -0.00008
Cl19 -0.00048 -0.00036 -0.00053
Cl20 -0.00064 0.00051 -0.00142
Cl21 -0.00049 -0.00003 0.00039
Cl22 -0.00035 -0.00064 -0.00139
Cl23 -0.00116 0.00185 -0.00054
Cl24 0.00029 -0.00037 -0.00095
Cl25 -0.00100 0.00060 0.00024
Cl26 0.00034 -0.00089 -0.00077
Cl27 0.00021 0.00083 0.00027
Cl28 0.00088 0.00149 -0.00065
Cl29 -0.00002 -0.00026 0.00017
Cl30 -0.01113 0.00364 -0.02972
Cl31 0.00065 -0.00051 -0.00075
Cl32 -0.00106 0.00157 -0.00118
Cl33 0.00093 -0.00055 -0.00088
Cl34 -0.00058 0.00006 0.00005
Cl35 -0.00027 0.00100 -0.00121
Cl36 0.00019 -0.00057 0.00017
Mn1 -0.00037 0.00053 0.00063
Mn2 -0.00219 -0.00864 0.00121
Mn3 0.00248 -0.00148 -0.00059
Mn4 -0.00117 0.00020 0.00123
Ni1 -0.00288 -0.00945 0.00203
Ni2 -0.00031 0.00019 -0.00042
Ni3 0.00204 -0.00365 0.00236
Ni4 -0.00097 -0.00109 0.00067
Cu1 -0.02968 -0.00563 0.10585
Cu2 0.00098 0.00105 -0.00072
Cu3 0.00053 0.00019 0.00024
Cu4 0.00068 -0.00357 0.00280
Zn1 0.00540 0.00010 0.01114
Zn2 -0.00088 0.00260 0.00079
Zn3 0.00540 -0.00104 0.01169
Zn4 0.00140 -0.00053 0.00099
Zn5 0.00186 -0.00016 0.00023
Zn6 -0.00121 0.00093 -0.00019

Cu2 moved by 0.01500 0.00000 -0.00001; energy -124500.283192
Cl1 0.00006 0.00045 0.00047
Cl2 0.00321 0.00036 -0.00102
Cl3 0.00025 0.00040 0.00052
Cl4 0.00013 0.00067 0.00055
Cl5 0.00315 -0.00146 -0.00086
Cl6 -0.00030 0.00033 0.00032
Cl7 0.02482 0.00253 -0.01887
Cl8 0.00001 -0.00004 0.00168
Cl9 -0.00045 0.00122 -0.00002
Cl10 -0.00100 0.00101 -0.00005
Cl11 0.00016 -0.00019 0.00141
Cl12 0.02546 0.00311 -0.01996
Cl13 -0.00089 -0.00024 0.00069
Cl14 -0.00220 -0.00279 -0.00083
Cl15 -0.00021 0.00036 0.00103
Cl16 -0.00112 0.00005 0.00010
Cl17 -0.00203 0.00094 0.00038
Cl18 -0.00104 0.00058 0.00006
Cl19 0.03549 -0.00357 0.02711
Cl20 0.00001 0.00032 -0.00023
Cl21 0.00159 -0.00023 -0.00009
Cl22 -0.00095 -0.00182 -0.00139
Cl23 -0.00024 0.00075 0.00111
Cl24 -0.00247 -0.00035 -0.00112
Cl25 -0.00027 0.00065 0.00059
Cl26 -0.00220 0.00135 -0.00067
Cl27 0.00039 -0.00017 -0.00009
Cl28 -0.00024 0.00039 -0.00021
Cl29 -0.00255 -0.00239 -0.00057
Cl30 -0.00044 -0.00015 0.00170
Cl31 -0.00215 -0.00047 -0.00102
Cl32 -0.00036 0.00058 0.00058
Cl33 0.00029 -0.00147 -0.00086
Cl34 0.00146 -0.00012 -0.00011
Cl35 0.00027 0.00066 -0.00040
Cl36 0.02835 -0.00552 0.02093
Mn1 -0.00247 -0.00876 -0.00002
Mn2 0.00076 -0.00148 -0.00170
Mn3 0.00141 -0.00092 -0.00094
Mn4 0.00276 0.00043 0.00130
Ni1 0.00018 -0.00151 -0.00112
Ni2 -0.00123 -0.00821 -0.00169
Ni3 -0.00062 0.00128 -0.00130
Ni4 0.00262 -0.00044 0.00064
Cu1 -0.00001 0.00016 -0.00149
Cu2 -0.14189 0.00509 -0.01146
Cu3 -0.00016 0.00705 0.00212
Cu4 -0.00143 0.00045 -0.00006
Zn1 0.00115 -0.00086 -0.00024
Zn2 0.01675 0.00271 0.00224
Zn3 0.00147 -0.00150 -0.00087
Zn4 0.00035 -0.00008 0.00014
Zn5 0.00052 0.00992 0.00239
Zn6 0.01580 0.00092 0.00120

Cu2 moved by -0.01500 0.00000 0.00001; energy -124500.283184
Cl1 -0.00032 0.00049 0.00010
Cl2 -0.00292 0.00047 -0.00036
Cl3 -0.00053 -0.00066 0.00017
Cl4 -0.00070 -0.00026 0.00025
Cl5 -0.00377 0.00073 -0.00153
Cl6 -0.00115 0.00052 0.00017
Cl7 -0.02570 -0.00357 0.01967
Cl8 0.00021 0.00030 0.00042
Cl9 0.00140 -0.00120 -0.00151
Cl10 0.00100 -0.00138 -0.00125
Cl11 -0.00037 0.00001 -0.00011
Cl12 -0.02448 -0.00420 0.01793
Cl13 -0.00094 0.00033 0.00016
Cl14 0.00222 0.00145 -0.00004
Cl15 0.00071 0.00044 0.00064
Cl16 -0.00103 0.00059 0.00062
Cl17 0.00257 -0.00272 -0.00078
Cl18 -0.00019 -0.00037 0.00154
Cl19 -0.03411 0.00324 -0.02724
Cl20 0.00007 0.00011 0.00118
Cl21 -0.00194 0.00016 0.00053
Cl22 0.00100 0.00081 -0.00004
Cl23 -0.00029 0.00063 0.00110
Cl24 0.00279 -0.00030 -0.00115
Cl25 0.00017 -0.00025 0.00181
Cl26 0.00264 -0.00287 -0.00174
Cl27 -0.00015 0.00006 0.00051
Cl28 0.00060 0.00051 -0.00073
Cl29 0.00233 0.00172 0.00054
Cl30 -0.00002 0.00035 0.00053
Cl31 0.00325 -0.00036 -0.00096
Cl32 -0.00034 0.00043 0.00052
Cl33 0.00169 0.00060 -0.00013
Cl34 -0.00198 0.00033 0.00008
Cl35 -0.00013 0.00070 0.00133
Cl36 -0.02952 0.00494 -0.02358
Mn1 0.00130 0.00968 0.00264
Mn2 0.00004 -0.00002 -0.00090
Mn3 0.00112 -0.00012 -0.00154
Mn4 -0.00426 0.00042 0.00140
Ni1 -0.00070 0.00014 -0.00037
Ni2 0.00060 0.00937 0.00143
Ni3 0.00060 -0.00124 -0.00143
Ni4 -0.00399 -0.00066 0.00054
Cu1 0.00150 -0.00158 -0.00015
Cu2 0.14233 -0.00371 0.01296
Cu3 0.00100 -0.00676 -0.00081
Cu4 0.00012 -0.00158 -0.00021
Zn1 0.00079 0.00031 -0.00150
Zn2 -0.01788 0.00240 0.00181
Zn3 0.00023 -0.00054 -0.00169
Zn4 0.00013 0.00095 -0.00041
Zn5 0.00261 -0.00978 -0.00131
Zn6 -0.01765 0.00092 0.00089

Cu2 moved by -0.00480 0.01421 0.00001; energy -124500.283880
Cl1 -0.00019 0.00020 0.00045
Cl2 -0.00123 0.00032 -0.00721
Cl3 0.00087 -0.00161 -0.00067
Cl4 0.00066 -0.00152 -0.00004
Cl5 -0.00193 0.00809 -0.00825
Cl6 -0.00092 0.00033 0.00057
Cl7 -0.00771 0.00412 0.00729
Cl8 0.00010 0.00018 0.00071
Cl9 0.00097 -0.00041 -0.00116
Cl10 0.00074 -0.00029 -0.00108
Cl11 -0.00034 -0.00010 0.00031
Cl12 -0.00909 0.00515 0.00735
Cl13 -0.00111 0.00007 0.00033
Cl14 -0.00047 0.00092 -0.00007
Cl15 0.00025 -0.00007 0.00092
Cl16 -0.00169 -0.00035 -0.00029
Cl17 0.00218 -0.00090 -0.00039
Cl18 -0.00053 -0.00004 0.00065
Cl19 -0.01190 0.00733 -0.00985
Cl20 -0.00010 0.00001 0.00030
Cl21 -0.00016 -0.00092 -0.00129
Cl22 0.00030 0.00039 -0.00050
Cl23 -0.00006 0.00041 0.00094
Cl24 0.00098 0.00027 -0.00103
Cl25 0.00008 -0.00010 0.00107
Cl26 0.00202 -0.00111 -0.00129
Cl27 -0.00105 -0.00146 -0.00107
Cl28 -0.00006 -0.00004 -0.00020
Cl29 -0.00091 0.00120 0.00002
Cl30 -0.00016 0.00030 0.00076
Cl31 0.00154 0.00019 -0.00081
Cl32 -0.00013 0.00017 0.00022
Cl33 0.00044 0.00007 -0.00073
Cl34 -0.00060 -0.00054 -0.00234
Cl35 0.00003 0.00057 0.00042
Cl36 -0.01011 0.00984 -0.00772
Mn1 -0.00735 0.00567 0.00765
Mn2 -0.00013 0.00024 -0.00133
Mn3 0.00077 0.00093 -0.00076
Mn4 -0.00127 0.00085 0.00203
Ni1 -0.00124 0.00014 -0.00023
Ni2 -0.00839 0.00438 0.00771
Ni3 0.00132 -0.00052 -0.00080
Ni4 -0.00189 -0.00030 0.00159
Cu1 0.00181 -0.00119 -0.00074
Cu2 0.04990 -0.03627 -0.00513
Cu3 0.00682 -0.00169 0.00606
Cu4 0.00047 -0.00080 0.00010
Zn1 0.00060 0.00020 -0.00102
Zn2 -0.00651 -0.00011 0.00111
Zn3 0.00028 -0.00051 -0.00128
Zn4 -0.00016 0.00201 0.00099
Zn5 0.01102 -0.00251 0.00817
Zn6 -0.00680 -0.00119 -0.00042

Cu2 moved by 0.00480 -0.01421 -0.00001; energy -124500.283858
Cl1 -0.00008 0.00075 0.00013
Cl2 0.00156 0.00090 0.00569
Cl3 -0.00117 0.00135 0.00138
Cl4 -0.00122 0.00192 0.00081
Cl5 0.00127 -0.01008 0.00595
Cl6 -0.00053 0.00050 -0.00008
Cl7 0.00823 -0.00539 -0.00798
Cl8 0.00012 0.00008 0.00140
Cl9 -0.00002 0.00044 -0.00037
Cl10 -0.00074 -0.00008 -0.00021
Cl11 0.00012 -0.00007 0.00098
Cl12 0.00874 -0.00599 -0.00790
Cl13 -0.00071 0.00002 0.00052
Cl14 0.00048 -0.00220 -0.00077
Cl15 0.00025 0.00086 0.00075
Cl16 -0.00047 0.00098 0.00100
Cl17 -0.00164 -0.00092 -0.00002
Cl18 -0.00070 0.00024 0.00095
Cl19 0.01139 -0.00745 0.00759
Cl20 0.00018 0.00042 0.00066
Cl21 -0.00017 0.00086 0.00170
Cl22 -0.00026 -0.00141 -0.00094
Cl23 -0.00047 0.00097 0.00127
Cl24 -0.00067 -0.00093 -0.00125
Cl25 -0.00017 0.00051 0.00134
Cl26 -0.00157 -0.00036 -0.00111
Cl27 0.00131 0.00137 0.00150
Cl28 0.00043 0.00095 -0.00075
Cl29 0.00070 -0.00191 -0.00007
Cl30 -0.00029 -0.00011 0.00147
Cl31 -0.00045 -0.00102 -0.00116
Cl32 -0.00057 0.00084 0.00089
Cl33 0.00154 -0.00094 -0.00026
Cl34 0.00008 0.00073 0.00235
Cl35 0.00012 0.00079 0.00050
Cl36 0.01063 -0.01064 0.00689
Mn1 0.00604 -0.00480 -0.00491
Mn2 0.00091 -0.00175 -0.00124
Mn3 0.00177 -0.00195 -0.00169
Mn4 -0.00022 -0.00002 0.00066
Ni1 0.00073 -0.00150 -0.00128
Ni2 0.00787 -0.00319 -0.00808
Ni3 -0.00135 0.00056 -0.00194
Ni4 0.00051 -0.00078 -0.00040
Cu1 -0.00032 -0.00022 -0.00090
Cu2 -0.04924 0.03852 0.00696
Cu3 -0.00587 0.00192 -0.00467
Cu4 -0.00178 -0.00032 -0.00034
Zn1 0.00134 -0.00075 -0.00073
Zn2 0.00508 0.00523 0.00292
Zn3 0.00142 -0.00153 -0.00128
Zn4 0.00062 -0.00115 -0.00129
Zn5 -0.00802 0.00273 -0.00716
Zn6 0.00522 0.00300 0.00252

Cu2 moved by -0.00435 -0.00623 0.01293; energy -124500.283487
Cl1 -0.00002 0.00082 -0.00049
Cl2 -0.00062 0.00017 0.00392
Cl3 -0.00068 -0.00024 0.00077
Cl4 -0.00080 0.00027 0.00061
Cl5 -0.00057 -0.00407 0.00364
Cl6 -0.00069 0.00077 -0.00065
Cl7 -0.02259 -0.00464 0.03581
Cl8 0.00031 0.00012 0.00033
Cl9 0.00122 -0.00125 -0.00135
Cl10 0.00075 -0.00166 -0.00104
Cl11 0.00000 0.00004 -0.00001
Cl12 -0.01964 -0.00671 0.03270
Cl13 -0.00080 0.00024 -0.00007
Cl14 0.00035 -0.00097 0.00126
Cl15 0.00050 0.00037 0.00076
Cl16 -0.00100 0.00044 0.00076
Cl17 0.00097 -0.00195 0.00148
Cl18 -0.00070 0.00020 0.00057
Cl19 0.01092 -0.00401 0.02996
Cl20 -0.00008 0.00011 0.00026
Cl21 -0.00088 -0.00108 0.00039
Cl22 -0.00025 -0.00137 -0.00088
Cl23 -0.00039 0.00084 0.00068
Cl24 0.00095 -0.00065 -0.00021
Cl25 -0.00019 0.00032 0.00103
Cl26 0.00108 -0.00184 0.00048
Cl27 0.00043 0.00030 0.00099
Cl28 0.00051 0.00046 -0.00065
Cl29 0.00061 -0.00072 0.00192
Cl30 -0.00003 0.00031 0.00049
Cl31 0.00115 -0.00080 -0.00010
Cl32 -0.00040 0.00044 0.00015
Cl33 0.00117 -0.00109 -0.00050
Cl34 -0.00097 -0.00127 0.00055
Cl35 -0.00003 0.00077 0.00033
Cl36 0.00903 -0.00579 0.02648
Mn1 0.00199 0.00849 -0.00121
Mn2 0.00018 -0.00081 -0.00062
Mn3 0.00168 -0.00030 -0.00113
Mn4 -0.00197 0.00140 0.00069
Ni1 -0.00026 -0.00030 -0.00042
Ni2 0.00230 0.00924 -0.00286
Ni3 -0.00032 0.00028 -0.00117
Ni4 -0.00164 0.00034 -0.00039
Cu1 0.00004 -0.00099 0.00080
Cu2 0.02900 0.00622 -0.10622
Cu3 -0.00091 0.00315 -0.00230
Cu4 -0.00076 -0.00063 0.00028
Zn1 0.00134 -0.00029 0.00035
Zn2 -0.00510 0.00260 -0.01090
Zn3 0.00107 -0.00106 -0.00006
Zn4 0.00063 0.00104 -0.00021
Zn5 -0.00066 0.00408 -0.00382
Zn6 -0.00522 0.00062 -0.01116

Cu2 moved by 0.00435 0.00623 -0.01293; energy -124500.283475
Cl1 -0.00024 0.00012 0.00106
Cl2 0.00092 0.00072 -0.00532
Cl3 0.00040 -0.00002 -0.00007
Cl4 0.00023 0.00013 0.00018
Cl5 -0.00001 0.00314 -0.00606
Cl6 -0.00076 0.00008 0.00113
Cl7 0.02130 0.00388 -0.03477
Cl8 -0.00009 0.00014 0.00177
Cl9 -0.00027 0.00126 -0.00018
Cl10 -0.00074 0.00130 -0.00025
Cl11 -0.00021 -0.00021 0.00130
Cl12 0.02118 0.00539 -0.03513
Cl13 -0.00102 -0.00015 0.00091
Cl14 -0.00033 -0.00037 -0.00212
Cl15 0.00001 0.00043 0.00091
Cl16 -0.00115 0.00020 -0.00004
Cl17 -0.00042 0.00016 -0.00190
Cl18 -0.00052 0.00001 0.00103
Cl19 -0.01083 0.00388 -0.03177
Cl20 0.00016 0.00032 0.00069
Cl21 0.00053 0.00102 0.00005
Cl22 0.00029 0.00036 -0.00055
Cl23 -0.00014 0.00054 0.00153
Cl24 -0.00064 0.00000 -0.00207
Cl25 0.00010 0.00008 0.00138
Cl26 -0.00065 0.00032 -0.00287
Cl27 -0.00018 -0.00040 -0.00057
Cl28 -0.00014 0.00045 -0.00030
Cl29 -0.00084 0.00005 -0.00195
Cl30 -0.00043 -0.00011 0.00174
Cl31 -0.00005 -0.00004 -0.00187
Cl32 -0.00029 0.00057 0.00096
Cl33 0.00083 0.00022 -0.00050
Cl34 0.00045 0.00147 -0.00057
Cl35 0.00018 0.00058 0.00059
Cl36 -0.00901 0.00502 -0.02769
Mn1 -0.00317 -0.00757 0.00384
Mn2 0.00061 -0.00070 -0.00197
Mn3 0.00085 -0.00074 -0.00134
Mn4 0.00047 -0.00053 0.00201
Ni1 -0.00026 -0.00106 -0.00107
Ni2 -0.00293 -0.00807 0.00260
Ni3 0.00030 -0.00024 -0.00157
Ni4 0.00027 -0.00145 0.00158
Cu1 0.00146 -0.00042 -0.00243
Cu2 -0.02860 -0.00476 0.10813
Cu3 0.00176 -0.00291 0.00362
Cu4 -0.00055 -0.00050 -0.00053
Zn1 0.00061 -0.00025 -0.00209
Zn2 0.00374 0.00249 0.01495
Zn3 0.00062 -0.00098 -0.00250
Zn4 -0.00016 -0.00017 -0.00006
Zn5 0.00379 -0.00388 0.00491
Zn6 0.00356 0.00122 0.01324

Cu3 moved by 0.01500 0.00000 -0.00001; energy -124500.283202
Cl1 0.00003 0.00046 -0.00057
Cl2 0.03479 -0.00451 0.02931
Cl3 -0.00051 0.00032 -0.00019
Cl4 -0.00245 0.00210 0.00096
Cl5 -0.00041 -0.00060 -0.00155
Cl6 -0.00111 0.00043 0.00050
Cl7 -0.00166 -0.00244 -0.00096
Cl8 -0.00006 -0.00018 0.00153
Cl9 -0.00155 -0.00007 -0.00083
Cl10 0.00002 -0.00008 -0.00062
Cl11 -0.00076 -0.00098 0.00030
Cl12 0.00137 -0.00043 -0.00045
Cl13 -0.00060 -0.00003 0.00115
Cl14 0.02261 0.00229 -0.01921
Cl15 0.00049 0.00047 0.00092
Cl16 0.00189 -0.00030 -0.00003
Cl17 0.00067 -0.00080 -0.00019
Cl18 -0.00016 0.00055 0.00090
Cl19 0.00285 -0.00052 -0.00168
Cl20 0.00042 0.00022 0.00057
Cl21 0.02141 0.00342 -0.01732
Cl22 0.00012 -0.00064 0.00004
Cl23 -0.00107 0.00183 0.00177
Cl24 -0.00083 0.00104 -0.00032
Cl25 0.00000 0.00025 0.00123
Cl26 -0.00179 -0.00082 -0.00120
Cl27 0.00006 -0.00040 0.00054
Cl28 -0.00174 -0.00145 -0.00093
Cl29 -0.00064 -0.00028 0.00030
Cl30 -0.00031 -0.00014 0.00079
Cl31 -0.00173 0.00146 -0.00057
Cl32 -0.00063 0.00095 -0.00003
Cl33 0.03792 -0.00502 0.03189
Cl34 -0.00032 0.00022 -0.00080
Cl35 0.00168 0.00050 0.00016
Cl36 -0.00015 -0.00119 -0.00071
Mn1 0.01399 0.00084 0.00148
Mn2 0.00358 -0.00073 -0.00137
Mn3 -0.00048 -0.00950 -0.00253
Mn4 0.01375 0.00072 0.00149
Ni1 0.00026 -0.00111 -0.00035
Ni2 0.00010 0.00016 0.00008
Ni3 -0.00087 0.00102 -0.00195
Ni4 -0.00039 -0.00153 0.00027
Cu1 -0.00002 0.00017 -0.00076
Cu2 -0.00031 0.00726 0.00228
Cu3 -0.14068 0.00873 -0.02562
Cu4 -0.00105 0.00592 0.00140
Zn1 0.00125 -0.00113 -0.00119
Zn2 -0.00220 -0.00710 0.00106
Zn3 0.00107 -0.00138 -0.00101
Zn4 0.00068 -0.00015 0.00044
Zn5 0.00099 0.00120 0.00057
Zn6 0.00246 0.00095 0.00105

Cu3 moved by -0.01500 0.00000 0.00001; energy -124500.283189
Cl1 -0.00030 0.00049 0.00114
Cl2 -0.03641 0.00551 -0.03293
Cl3 0.00022 -0.00058 0.00088
Cl4 0.00188 -0.00172 -0.00018
Cl5 -0.00021 -0.00023 -0.00082
Cl6 -0.00034 0.00041 0.00000
Cl7 0.00237 0.00126 0.00013
Cl8 0.00028 0.00045 0.00058
Cl9 0.00250 0.00008 -0.00073
Cl10 -0.00001 -0.00028 -0.00068
Cl11 0.00056 0.00081 0.00099
Cl12 -0.00188 -0.00057 0.00002
Cl13 -0.00123 0.00012 -0.00029
Cl14 -0.02123 -0.00379 0.01693
Cl15 0.00002 0.00033 0.00075
Cl16 -0.00404 0.00092 0.00079
Cl17 -0.00012 -0.00101 -0.00023
Cl18 -0.00107 -0.00034 0.00070
Cl19 -0.00342 0.00026 -0.00064
Cl20 -0.00034 0.00021 0.00038
Cl21 -0.02313 -0.00335 0.01921
Cl22 -0.00007 -0.00036 -0.00148
Cl23 0.00054 -0.00045 0.00045
Cl24 0.00115 -0.00169 -0.00195
Cl25 -0.00009 0.00015 0.00118
Cl26 0.00222 -0.00067 -0.00116
Cl27 0.00018 0.00030 -0.00012
Cl28 0.00211 0.00233 -0.00004
Cl29 0.00042 -0.00040 -0.00034
Cl30 -0.00015 0.00033 0.00144
Cl31 0.00282 -0.00228 -0.00139
Cl32 -0.00007 0.00005 0.00114
Cl33 -0.03403 0.00405 -0.03067
Cl34 -0.00021 -0.00002 0.00077
Cl35 -0.00154 0.00085 0.00077
Cl36 0.00078 0.00057 -0.00005
Mn1 -0.01524 0.00007 0.00114
Mn2 -0.00279 -0.00077 -0.00121
Mn3 0.00305 0.00847 0.00005
Mn4 -0.01517 0.00014 0.00121
Ni1 -0.00078 -0.00025 -0.00114
Ni2 -0.00071 0.00102 -0.00034
Ni3 0.00085 -0.00099 -0.00079
Ni4 -0.00099 0.00042 0.00092
Cu1 0.00152 -0.00158 -0.00087
Cu2 0.00085 -0.00573 -0.00048
Cu3 0.14157 -0.00845 0.02692
Cu4 -0.00028 -0.00704 -0.00167
Zn1 0.00069 0.00058 -0.00056
Zn2 0.00082 0.01218 0.00298
Zn3 0.00063 -0.00067 -0.00155
Zn4 -0.00020 0.00102 -0.00071
Zn5 0.00212 -0.00104 0.00052
Zn6 -0.00413 0.00088 0.00105

Cu3 moved by -0.00480 0.01421 0.00001; energy -124500.283888
Cl1 -0.00020 0.00031 0.00028
Cl2 -0.01283 0.00940 -0.01222
Cl3 -0.00003 -0.00038 0.00018
Cl4 0.00148 -0.00007 0.00026
Cl5 -0.00102 -0.00131 -0.00189
Cl6 -0.00093 0.00000 0.00045
Cl7 -0.00055 0.00090 0.00013
Cl8 0.00015 0.00027 0.00083
Cl9 0.00120 0.00067 -0.00058
Cl10 0.00022 -0.00049 -0.00090
Cl11 -0.00071 0.00037 0.00034
Cl12 -0.00010 -0.00128 -0.00186
Cl13 -0.00119 0.00001 0.00011
Cl14 -0.00769 0.00518 0.00724
Cl15 0.00026 0.00009 0.00104
Cl16 -0.00222 0.00149 -0.00645
Cl17 0.00125 -0.00242 -0.00105
Cl18 0.00028 -0.00136 0.00022
Cl19 -0.00134 0.00291 -0.00750
Cl20 0.00002 -0.00006 0.00067
Cl21 -0.00824 0.00496 0.00797
Cl22 -0.00009 -0.00053 -0.00100
Cl23 0.00022 0.00030 0.00071
Cl24 0.00052 -0.00061 -0.00130
Cl25 0.00017 -0.00015 0.00095
Cl26 0.00105 -0.00003 -0.00107
Cl27 -0.00003 0.00000 0.00009
Cl28 -0.00052 0.00196 -0.00002
Cl29 -0.00028 -0.00109 0.00006
Cl30 -0.00093 -0.00062 0.00048
Cl31 0.00250 -0.00069 -0.00122
Cl32 -0.00024 0.00032 0.00041
Cl33 -0.01232 0.00832 -0.01194
Cl34 -0.00030 -0.00011 -0.00014
Cl35 0.00022 -0.00023 -0.00115
Cl36 -0.00030 -0.00003 -0.00056
Mn1 -0.00598 -0.00229 0.00045
Mn2 0.00001 -0.00051 -0.00059
Mn3 -0.00554 0.00406 0.00527
Mn4 -0.00606 -0.00235 0.00017
Ni1 -0.00080 -0.00018 -0.00076
Ni2 -0.00080 0.00192 0.00055
Ni3 0.00094 -0.00048 -0.00133
Ni4 -0.00148 0.00031 0.00093
Cu1 0.00195 -0.00090 -0.00053
Cu2 0.00695 -0.00088 0.00615
Cu3 0.05365 -0.03333 0.00255
Cu4 0.00568 -0.00234 0.00540
Zn1 0.00032 0.00076 -0.00065
Zn2 -0.00807 0.00736 0.00882
Zn3 0.00040 0.00047 -0.00075
Zn4 -0.00025 0.00101 -0.00018
Zn5 0.00284 0.00006 0.00095
Zn6 -0.00126 0.00132 0.00199

Cu3 moved by 0.00480 -0.01421 -0.00001; energy -124500.283887
Cl1 -0.00006 0.00063 0.00028
Cl2 0.01299 -0.00877 0.01070
Cl3 -0.00026 0.00013 0.00051
Cl4 -0.00203 0.00050 0.00052
Cl5 0.00042 0.00049 -0.00046
Cl6 -0.00051 0.00084 0.00003
Cl7 0.00128 -0.00214 -0.00098
Cl8 0.00007 0.00000 0.00128
Cl9 -0.00025 -0.00064 -0.00095
Cl10 -0.00022 0.00013 -0.00039
Cl11 0.00049 -0.00054 0.00095
Cl12 -0.00042 0.00028 0.00146
Cl13 -0.00064 0.00008 0.00073
Cl14 0.00794 -0.00641 -0.00827
Cl15 0.00024 0.00071 0.00064
Cl16 0.00011 -0.00038 0.00708
Cl17 -0.00070 0.00063 0.00066
Cl18 -0.00150 0.00156 0.00136
Cl19 0.00071 -0.00387 0.00529
Cl20 0.00006 0.00049 0.00028
Cl21 0.00772 -0.00512 -0.00740
Cl22 0.00014 -0.00048 -0.00042
Cl23 -0.00075 0.00110 0.00150
Cl24 -0.00020 -0.00006 -0.00098
Cl25 -0.00026 0.00055 0.00145
Cl26 -0.00062 -0.00149 -0.00133
Cl27 0.00028 -0.00009 0.00033
Cl28 0.00087 -0.00102 -0.00091
Cl29 0.00005 0.00041 -0.00009
Cl30 0.00047 0.00080 0.00174
Cl31 -0.00142 -0.00017 -0.00074
Cl32 -0.00046 0.00067 0.00070
Cl33 0.01442 -0.00895 0.01103
Cl34 -0.00022 0.00031 0.00013
Cl35 -0.00007 0.00158 0.00204
Cl36 0.00093 -0.00059 -0.00020
Mn1 0.00489 0.00319 0.00219
Mn2 0.00078 -0.00101 -0.00200
Mn3 0.00796 -0.00514 -0.00763
Mn4 0.00447 0.00322 0.00252
Ni1 0.00029 -0.00119 -0.00074
Ni2 0.00019 -0.00076 -0.00084
Ni3 -0.00096 0.00051 -0.00141
Ni4 0.00011 -0.00141 0.00025
Cu1 -0.00045 -0.00050 -0.00109
Cu2 -0.00652 0.00246 -0.00442
Cu3 -0.05280 0.03380 -0.00114
Cu4 -0.00691 0.00117 -0.00559
Zn1 0.00161 -0.00130 -0.00107
Zn2 0.00684 -0.00223 -0.00491
Zn3 0.00130 -0.00249 -0.00178
Zn4 0.00072 -0.00013 -0.00009
Zn5 0.00027 0.00009 0.00011
Zn6 -0.00041 0.00054 0.00012

Cu3 moved by -0.00435 -0.00623 0.01293; energy -124500.283510
Cl1 -0.00027 0.00050 0.00012
Cl2 0.01258 -0.00542 0.03077
Cl3 -0.00025 -0.00002 0.00008
Cl4 0.00052 -0.00066 0.00207
Cl5 -0.00004 -0.00028 -0.00065
Cl6 -0.00037 0.00038 0.00012
Cl7 0.00088 -0.00097 0.00091
Cl8 0.00038 0.00050 0.00026
Cl9 0.00094 -0.00029 0.00027
Cl10 -0.00013 -0.00018 -0.00099
Cl11 0.00001 -0.00077 0.00065
Cl12 -0.00113 -0.00188 0.00012
Cl13 -0.00071 0.00016 -0.00025
Cl14 -0.01665 -0.00662 0.02964
Cl15 0.00022 0.00084 -0.00001
Cl16 -0.00184 -0.00020 0.00516
Cl17 -0.00027 -0.00052 0.00025
Cl18 -0.00113 0.00007 0.00111
Cl19 -0.00139 -0.00204 0.00348
Cl20 -0.00005 0.00084 -0.00045
Cl21 -0.01919 -0.00567 0.03281
Cl22 0.00020 -0.00045 -0.00155
Cl23 0.00052 -0.00070 0.00055
Cl24 0.00127 -0.00203 -0.00180
Cl25 -0.00022 0.00029 0.00070
Cl26 0.00061 -0.00115 -0.00018
Cl27 0.00036 0.00034 -0.00049
Cl28 0.00042 0.00012 0.00099
Cl29 0.00023 -0.00031 -0.00013
Cl30 -0.00015 0.00020 0.00156
Cl31 0.00145 -0.00147 0.00085
Cl32 -0.00054 0.00069 0.00027
Cl33 0.01445 -0.00566 0.03178
Cl34 -0.00037 0.00010 -0.00027
Cl35 -0.00067 -0.00058 0.00064
Cl36 0.00045 -0.00098 -0.00036
Mn1 -0.00392 0.00048 -0.01045
Mn2 -0.00070 0.00016 -0.00196
Mn3 0.00364 0.00837 -0.00381
Mn4 -0.00412 0.00028 -0.01025
Ni1 0.00000 -0.00063 0.00053
Ni2 -0.00002 0.00099 -0.00014
Ni3 -0.00069 -0.00046 0.00047
Ni4 -0.00074 -0.00027 0.00095
Cu1 0.00062 -0.00079 -0.00043
Cu2 -0.00117 0.00403 -0.00199
Cu3 0.01512 0.00527 -0.10783
Cu4 -0.00193 0.00284 -0.00301
Zn1 0.00076 -0.00037 -0.00033
Zn2 0.00195 0.01234 -0.00105
Zn3 0.00129 -0.00069 -0.00117
Zn4 0.00067 0.00043 0.00134
Zn5 0.00128 0.00004 0.00100
Zn6 -0.00217 0.00179 0.00012

Cu3 moved by 0.00435 0.00623 -0.01293; energy -124500.283499
Cl1 0.00001 0.00045 0.00045
Cl2 -0.01312 0.00613 -0.03274
Cl3 -0.00004 -0.00024 0.00061
Cl4 -0.00109 0.00105 -0.00128
Cl5 -0.00058 -0.00055 -0.00171
Cl6 -0.00108 0.00046 0.00038
Cl7 -0.00017 -0.00021 -0.00174
Cl8 -0.00016 -0.00023 0.00184
Cl9 0.00002 0.00030 -0.00181
Cl10 0.00014 -0.00019 -0.00030
Cl11 -0.00021 0.00060 0.00064
Cl12 0.00062 0.00088 -0.00055
Cl13 -0.00112 -0.00007 0.00110
Cl14 0.01847 0.00490 -0.03232
Cl15 0.00028 -0.00005 0.00169
Cl16 -0.00032 0.00089 -0.00443
Cl17 0.00083 -0.00128 -0.00066
Cl18 -0.00010 0.00013 0.00049
Cl19 0.00084 0.00167 -0.00580
Cl20 0.00013 -0.00040 0.00139
Cl21 0.01698 0.00596 -0.03049
Cl22 -0.00015 -0.00056 0.00012
Cl23 -0.00105 0.00207 0.00166
Cl24 -0.00095 0.00139 -0.00048
Cl25 0.00012 0.00011 0.00170
Cl26 -0.00017 -0.00035 -0.00221
Cl27 -0.00012 -0.00044 0.00091
Cl28 -0.00005 0.00077 -0.00195
Cl29 -0.00046 -0.00037 0.00009
Cl30 -0.00031 -0.00001 0.00066
Cl31 -0.00035 0.00065 -0.00282
Cl32 -0.00016 0.00031 0.00084
Cl33 -0.01164 0.00495 -0.03222
Cl34 -0.00016 0.00010 0.00025
Cl35 0.00081 0.00193 0.00028
Cl36 0.00018 0.00037 -0.00040
Mn1 0.00275 0.00044 0.01305
Mn2 0.00149 -0.00165 -0.00063
Mn3 -0.00108 -0.00940 0.00133
Mn4 0.00261 0.00057 0.01297
Ni1 -0.00052 -0.00074 -0.00202
Ni2 -0.00059 0.00019 -0.00013
Ni3 0.00067 0.00050 -0.00320
Ni4 -0.00064 -0.00083 0.00025
Cu1 0.00088 -0.00063 -0.00121
Cu2 0.00170 -0.00246 0.00378
Cu3 -0.01418 -0.00495 0.10910
Cu4 0.00060 -0.00400 0.00275
Zn1 0.00118 -0.00019 -0.00141
Zn2 -0.00332 -0.00725 0.00509
Zn3 0.00041 -0.00135 -0.00139
Zn4 -0.00018 0.00045 -0.00161
Zn5 0.00182 0.00012 0.00007
Zn6 0.00050 0.00003 0.00198

Cu4 moved by 0.01500 0.00000 -0.00001; energy -124500.283183
Cl1 0.00146 0.00055 0.00007
Cl2 -0.00051 -0.00048 -0.00105
Cl3 -0.00014 0.00000 0.00040
Cl4 -0.00230 0.00014 0.00037
Cl5 -0.00048 -0.00076 -0.00071
Cl6 -0.00272 -0.00144 -0.00031
Cl7 -0.00002 -0.00061 -0.00017
Cl8 0.00009 -0.00002 0.00077
Cl9 -0.00170 0.00194 -0.00018
Cl10 -0.00029 0.00023 -0.00113
Cl11 0.03611 -0.00504 0.03260
Cl12 -0.00010 -0.00052 -0.00108
Cl13 -0.00132 -0.00080 0.00011
Cl14 0.00164 -0.00086 -0.00075
Cl15 0.00018 0.00049 0.00015
Cl16 0.03366 -0.00407 0.03019
Cl17 -0.00005 -0.00045 -0.00071
Cl18 -0.00287 0.00196 0.00121
Cl19 -0.00036 -0.00038 -0.00147
Cl20 -0.00040 0.00029 0.00074
Cl21 -0.00213 -0.00190 -0.00021
Cl22 0.00005 -0.00086 -0.00046
Cl23 -0.00227 0.00062 0.00107
Cl24 0.00020 -0.00026 -0.00111
Cl25 -0.00111 0.00167 0.00206
Cl26 -0.00058 0.00040 -0.00053
Cl27 0.00015 -0.00012 0.00103
Cl28 0.02345 0.00368 -0.01979
Cl29 0.00022 -0.00034 0.00006
Cl30 0.00291 -0.00028 0.00061
Cl31 0.00102 0.00003 -0.00088
Cl32 0.00012 0.00064 0.00054
Cl33 0.00394 -0.00097 -0.00094
Cl34 -0.00001 0.00013 0.00010
Cl35 0.02196 0.00376 -0.01750
Cl36 0.00063 -0.00039 0.00035
Mn1 0.00261 0.00047 0.00123
Mn2 0.01505 -0.00038 -0.00116
Mn3 0.01569 -0.00026 -0.00109
Mn4 -0.00253 -0.00854 0.00004
Ni1 0.00011 -0.00111 -0.00053
Ni2 0.00025 0.00015 0.00026
Ni3 -0.00064 0.00104 -0.00134
Ni4 -0.00030 -0.00106 0.00110
Cu1 0.00015 0.00567 0.00051
Cu2 -0.00051 0.00170 0.00096
Cu3 0.00006 0.00664 0.00220
Cu4 -0.14213 0.00785 -0.02476
Zn1 0.00426 -0.00020 -0.00084
Zn2 -0.00044 0.00220 0.00229
Zn3 -0.00065 -0.01066 -0.00225
Zn4 0.00057 -0.00070 -0.00061
Zn5 0.00058 0.00118 -0.00017
Zn6 -0.00055 0.00006 0.00072

Cu4 moved by -0.01500 0.00000 0.00001; energy -124500.283203
Cl1 -0.00174 0.00040 0.00050
Cl2 0.00081 0.00133 -0.00036
Cl3 -0.00015 -0.00026 0.00030
Cl4 0.00173 0.00028 0.00046
Cl5 -0.00013 -0.00007 -0.00166
Cl6 0.00128 0.00225 0.00079
Cl7 0.00073 -0.00059 -0.00068
Cl8 0.00013 0.00029 0.00134
Cl9 0.00264 -0.00190 -0.00133
Cl10 0.00030 -0.00060 -0.00016
Cl11 -0.03441 0.00473 -0.02911
Cl12 -0.00041 -0.00048 0.00064
Cl13 -0.00050 0.00089 0.00073
Cl14 -0.00160 -0.00046 -0.00011
Cl15 0.00032 0.00031 0.00153
Cl16 -0.03770 0.00481 -0.03166
Cl17 0.00060 -0.00134 0.00030
Cl18 0.00164 -0.00177 0.00038
Cl19 -0.00021 0.00007 -0.00082
Cl20 0.00048 0.00014 0.00022
Cl21 0.00178 0.00186 0.00066
Cl22 0.00000 -0.00014 -0.00098
Cl23 0.00174 0.00075 0.00111
Cl24 0.00012 -0.00039 -0.00117
Cl25 0.00102 -0.00126 0.00035
Cl26 0.00102 -0.00190 -0.00187
Cl27 0.00009 0.00002 -0.00060
Cl28 -0.02170 -0.00291 0.01737
Cl29 -0.00045 -0.00034 -0.00011
Cl30 -0.00336 0.00043 0.00166
Cl31 0.00009 -0.00087 -0.00109
Cl32 -0.00082 0.00037 0.00057
Cl33 -0.00195 0.00013 -0.00009
Cl34 -0.00051 0.00008 -0.00012
Cl35 -0.02320 -0.00223 0.01988
Cl36 0.00001 -0.00022 -0.00112
Mn1 -0.00379 0.00043 0.00139
Mn2 -0.01419 -0.00112 -0.00141
Mn3 -0.01323 -0.00078 -0.00140
Mn4 0.00100 0.00939 0.00265
Ni1 -0.00062 -0.00026 -0.00097
Ni2 -0.00086 0.00103 -0.00053
Ni3 0.00061 -0.00100 -0.00140
Ni4 -0.00108 -0.00005 0.00010
Cu1 0.00132 -0.00707 -0.00216
Cu2 0.00103 -0.00016 0.00083
Cu3 0.00083 -0.00637 -0.00087
Cu4 0.14081 -0.00897 0.02450
Zn1 -0.00233 -0.00033 -0.00090
Zn2 -0.00090 0.00290 0.00175
Zn3 0.00238 0.00864 -0.00031
Zn4 -0.00009 0.00157 0.00033
Zn5 0.00252 -0.00103 0.00125
Zn6 -0.00112 0.00178 0.00140

Cu4 moved by -0.00480 0.01421 0.00001; energy -124500.283882
Cl1 0.00009 -0.00031 -0.00145
Cl2 -0.00045 0.00089 -0.00101
Cl3 0.00008 -0.00047 0.00004
Cl4 0.00043 0.00085 0.00058
Cl5 -0.00027 -0.00026 -0.00137
Cl6 -0.00170 0.00198 0.00082
Cl7 0.00014 -0.00103 -0.00021
Cl8 -0.00055 -0.00077 0.00034
Cl9 0.00222 -0.00029 -0.00089
Cl10 0.00013 -0.00044 -0.00080
Cl11 -0.01270 0.00909 -0.01050
Cl12 -0.00033 -0.00065 -0.00020
Cl13 -0.00149 0.00033 0.00029
Cl14 0.00014 -0.00157 -0.00199
Cl15 0.00018 0.00020 0.00075
Cl16 -0.01430 0.00871 -0.01090
Cl17 0.00038 -0.00105 -0.00036
Cl18 0.00134 -0.00015 0.00057
Cl19 -0.00097 -0.00085 -0.00176
Cl20 -0.00006 -0.00054 0.00055
Cl21 -0.00083 0.00143 0.00065
Cl22 -0.00013 -0.00044 -0.00078
Cl23 0.00056 0.00142 0.00123
Cl24 0.00037 -0.00066 -0.00137
Cl25 0.00032 -0.00003 0.00105
Cl26 0.00070 -0.00115 -0.00159
Cl27 -0.00009 -0.00011 -0.00013
Cl28 -0.00772 0.00558 0.00718
Cl29 -0.00014 -0.00060 0.00016
Cl30 -0.00130 0.00399 -0.00538
Cl31 0.00142 -0.00185 -0.00155
Cl32 0.00067 -0.00111 -0.00034
Cl33 -0.00021 0.00009 -0.00714
Cl34 -0.00023 -0.00027 0.00017
Cl35 -0.00809 0.00648 0.00851
Cl36 0.00003 -0.00035 -0.00071
Mn1 -0.00099 0.00073 0.00202
Mn2 -0.00509 -0.00349 -0.00218
Mn3 -0.00391 -0.00327 -0.00241
Mn4 -0.00740 0.00506 0.00773
Ni1 -0.00071 0.00067 -0.00003
Ni2 -0.00089 0.00110 -0.00014
Ni3 0.00116 -0.00011 -0.00100
Ni4 -0.00114 -0.00008 0.00055
Cu1 0.00747 -0.00230 0.00451
Cu2 0.00147 0.00055 0.00116
Cu3 0.00665 -0.00161 0.00611
Cu4 0.05251 -0.03423 0.00085
Zn1 0.00055 0.00009 0.00007
Zn2 -0.00113 0.00401 0.00252
Zn3 -0.00670 0.00377 0.00566
Zn4 -0.00064 0.00150 0.00029
Zn5 0.00260 -0.00043 0.00056
Zn6 -0.00147 0.00194 0.00127

Cu4 moved by 0.00480 -0.01421 -0.00001; energy -124500.283893
Cl1 -0.00035 0.00126 0.00198
Cl2 0.00075 -0.00004 -0.00040
Cl3 -0.00037 0.00021 0.00064
Cl4 -0.00100 -0.00045 0.00021
Cl5 -0.00035 -0.00057 -0.00100
Cl6 0.00024 -0.00111 -0.00032
Cl7 0.00057 -0.00018 -0.00063
Cl8 0.00076 0.00103 0.00175
Cl9 -0.00128 0.00028 -0.00063
Cl10 -0.00012 0.00007 -0.00049
Cl11 0.01263 -0.00904 0.01189
Cl12 -0.00019 -0.00035 -0.00023
Cl13 -0.00033 -0.00023 0.00056
Cl14 -0.00012 0.00025 0.00117
Cl15 0.00033 0.00059 0.00092
Cl16 0.01205 -0.00831 0.01154
Cl17 0.00017 -0.00074 -0.00005
Cl18 -0.00255 0.00038 0.00102
Cl19 0.00041 0.00055 -0.00052
Cl20 0.00015 0.00097 0.00040
Cl21 0.00051 -0.00153 -0.00022
Cl22 0.00018 -0.00057 -0.00065
Cl23 -0.00109 -0.00003 0.00098
Cl24 -0.00005 0.00002 -0.00090
Cl25 -0.00042 0.00045 0.00136
Cl26 -0.00027 -0.00037 -0.00081
Cl27 0.00033 0.00001 0.00054
Cl28 0.00827 -0.00458 -0.00826
Cl29 -0.00009 -0.00007 -0.00019
Cl30 0.00090 -0.00313 0.00752
Cl31 -0.00033 0.00102 -0.00040
Cl32 -0.00136 0.00211 0.00143
Cl33 0.00216 -0.00141 0.00624
Cl34 -0.00029 0.00047 -0.00020
Cl35 0.00801 -0.00522 -0.00741
Cl36 0.00061 -0.00026 -0.00005
Mn1 -0.00021 0.00021 0.00061
Mn2 0.00577 0.00200 -0.00041
Mn3 0.00654 0.00222 -0.00006
Mn4 0.00602 -0.00416 -0.00514
Ni1 0.00020 -0.00203 -0.00144
Ni2 0.00028 0.00009 -0.00012
Ni3 -0.00118 0.00015 -0.00172
Ni4 -0.00025 -0.00103 0.00064
Cu1 -0.00589 0.00085 -0.00608
Cu2 -0.00095 0.00098 0.00062
Cu3 -0.00587 0.00193 -0.00485
Cu4 -0.05382 0.03287 -0.00120
Zn1 0.00139 -0.00066 -0.00181
Zn2 -0.00022 0.00108 0.00149
Zn3 0.00828 -0.00584 -0.00810
Zn4 0.00110 -0.00064 -0.00054
Zn5 0.00050 0.00058 0.00052
Zn6 -0.00018 -0.00011 0.00082

Cu4 moved by -0.00435 -0.00623 0.01293; energy -124500.283503
Cl1 -0.00104 -0.00090 0.00064
Cl2 0.00026 -0.00026 -0.00069
Cl3 -0.00032 -0.00013 -0.00005
Cl4 0.00018 -0.00008 0.00144
Cl5 -0.00002 -0.00005 -0.00207
Cl6 -0.00016 0.00000 0.00155
Cl7 0.00070 -0.00063 -0.00056
Cl8 0.00029 0.00026 0.00154
Cl9 0.00129 -0.00083 0.00091
Cl10 -0.00015 -0.00008 -0.00090
Cl11 0.01293 -0.00569 0.03240
Cl12 -0.00039 -0.00048 -0.00038
Cl13 -0.00078 -0.00057 0.00045
Cl14 -0.00071 -0.00191 -0.00027
Cl15 0.00016 0.00037 0.00061
Cl16 0.01135 -0.00491 0.03177
Cl17 0.00012 -0.00073 -0.00047
Cl18 0.00027 -0.00097 0.00260
Cl19 -0.00021 -0.00005 -0.00070
Cl20 0.00038 0.00025 0.00040
Cl21 0.00005 -0.00033 0.00172
Cl22 0.00021 -0.00019 -0.00137
Cl23 0.00010 0.00027 0.00212
Cl24 0.00000 -0.00026 -0.00160
Cl25 0.00115 -0.00171 0.00045
Cl26 0.00100 -0.00214 -0.00177
Cl27 0.00049 0.00003 -0.00074
Cl28 -0.01734 -0.00546 0.03061
Cl29 -0.00017 0.00027 -0.00092
Cl30 -0.00132 -0.00184 0.00581
Cl31 0.00003 -0.00046 -0.00068
Cl32 -0.00100 0.00091 0.00107
Cl33 0.00023 -0.00094 0.00426
Cl34 -0.00029 0.00076 -0.00095
Cl35 -0.01910 -0.00484 0.03317
Cl36 0.00055 -0.00015 -0.00110
Mn1 -0.00169 0.00134 0.00065
Mn2 -0.00295 -0.00074 -0.01303
Mn3 -0.00213 -0.00066 -0.01286
Mn4 0.00159 0.00930 -0.00121
Ni1 0.00004 -0.00029 -0.00076
Ni2 -0.00003 0.00065 0.00114
Ni3 -0.00021 0.00005 -0.00101
Ni4 -0.00029 -0.00047 0.00181
Cu1 -0.00072 0.00246 -0.00372
Cu2 0.00013 0.00069 0.00128
Cu3 -0.00081 0.00358 -0.00221
Cu4 0.01556 0.00432 -0.10914
Zn1 -0.00037 0.00062 -0.00181
Zn2 -0.00024 0.00290 0.00213
Zn3 0.00350 0.00877 -0.00434
Zn4 0.00013 0.00068 0.00040
Zn5 0.00080 -0.00057 0.00277
Zn6 -0.00105 0.00084 0.00161

Cu4 moved by 0.00435 0.00623 -0.01293; energy -124500.283493
Cl1 0.00077 0.00184 -0.00007
Cl2 0.00003 0.00111 -0.00072
Cl3 0.00003 -0.00013 0.00074
Cl4 -0.00075 0.00050 -0.00064
Cl5 -0.00060 -0.00079 -0.00030
Cl6 -0.00128 0.00082 -0.00107
Cl7 0.00001 -0.00057 -0.00028
Cl8 -0.00007 0.00001 0.00056
Cl9 -0.00033 0.00087 -0.00243
Cl10 0.00015 -0.00028 -0.00039
Cl11 -0.01231 0.00566 -0.03056
Cl12 -0.00013 -0.00052 -0.00005
Cl13 -0.00104 0.00066 0.00040
Cl14 0.00074 0.00059 -0.00058
Cl15 0.00034 0.00044 0.00106
Cl16 -0.01431 0.00539 -0.03160
Cl17 0.00043 -0.00107 0.00005
Cl18 -0.00149 0.00115 -0.00099
Cl19 -0.00036 -0.00026 -0.00158
Cl20 -0.00029 0.00018 0.00055
Cl21 -0.00039 0.00028 -0.00127
Cl22 -0.00016 -0.00080 -0.00006
Cl23 -0.00063 0.00110 0.00008
Cl24 0.00032 -0.00038 -0.00067
Cl25 -0.00124 0.00211 0.00195
Cl26 -0.00057 0.00064 -0.00064
Cl27 -0.00024 -0.00013 0.00115
Cl28 0.01959 0.00601 -0.03347
Cl29 -0.00006 -0.00096 0.00089
Cl30 0.00085 0.00210 -0.00354
Cl31 0.00107 -0.00038 -0.00129
Cl32 0.00030 0.00010 0.00003
Cl33 0.00177 0.00002 -0.00527
Cl34 -0.00023 -0.00055 0.00091
Cl35 0.01741 0.00659 -0.03040
Cl36 0.00008 -0.00047 0.00034
Mn1 0.00051 -0.00044 0.00198
Mn2 0.00372 -0.00077 0.01047
Mn3 0.00468 -0.00037 0.01035
Mn4 -0.00310 -0.00845 0.00391
Ni1 -0.00055 -0.00108 -0.00073
Ni2 -0.00058 0.00054 -0.00140
Ni3 0.00019 -0.00002 -0.00172
Ni4 -0.00109 -0.00064 -0.00062
Cu1 0.00220 -0.00390 0.00208
Cu2 0.00039 0.00086 0.00051
Cu3 0.00169 -0.00327 0.00354
Cu4 -0.01692 -0.00550 0.10892
Zn1 0.00230 -0.00115 0.00008
Zn2 -0.00111 0.00221 0.00190
Zn3 -0.00178 -0.01080 0.00177
Zn4 0.00034 0.00018 -0.00068
Zn5 0.00231 0.00072 -0.00169
Zn6 -0.00061 0.00100 0.00050

Zn1 moved by 0.01500 0.00000 -0.00001; energy -124500.283646
Cl1 -0.00436 0.00095 0.00094
Cl2 0.00011 0.00049 -0.00066
Cl3 -0.00155 -0.00169 -0.00048
Cl4 0.00164 0.00036 0.00032
Cl5 -0.00020 -0.00035 -0.00178
Cl6 0.01138 -0.00406 0.01539
Cl7 0.00013 -0.00020 -0.00107
Cl8 -0.00165 0.00220 0.00156
Cl9 0.00060 -0.00045 -0.00112
Cl10 -0.00048 -0.00013 -0.00044
Cl11 -0.00224 -0.00208 0.00014
Cl12 -0.00039 -0.00081 0.00014
Cl13 0.01061 0.00470 -0.01372
Cl14 -0.00002 -0.00080 0.00018
Cl15 -0.00065 0.00180 0.00152
Cl16 -0.00255 0.00149 0.00107
Cl17 0.00025 -0.00105 0.00043
Cl18 0.01308 0.00524 -0.01647
Cl19 0.00026 -0.00016 -0.00095
Cl20 0.00549 -0.00091 0.00083
Cl21 0.00013 0.00045 0.00035
Cl22 0.00051 0.00004 -0.00051
Cl23 0.00553 0.00083 0.00101
Cl24 0.00041 -0.00019 -0.00091
Cl25 0.01420 -0.00564 0.01841
Cl26 0.00017 -0.00062 -0.00214
Cl27 0.00232 -0.00051 0.00001
Cl28 -0.00065 -0.00087 -0.00115
Cl29 -0.00016 -0.00021 -0.00002
Cl30 -0.00501 -0.00044 0.00026
Cl31 0.00029 -0.00086 -0.00050
Cl32 -0.00334 -0.00189 0.00016
Cl33 0.00086 -0.00034 -0.00027
Cl34 0.00016 0.00008 -0.00020
Cl35 -0.00281 0.00295 0.00127
Cl36 0.00005 0.00003 -0.00090
Mn1 -0.00019 -0.00013 0.00176
Mn2 -0.00113 0.00978 0.00032
Mn3 0.00058 -0.01152 -0.00306
Mn4 -0.00144 0.00185 0.00155
Ni1 0.00348 -0.00133 -0.00072
Ni2 -0.00109 0.00187 -0.00015
Ni3 -0.00160 -0.01007 -0.00313
Ni4 -0.00008 -0.00162 0.00021
Cu1 0.01720 -0.00147 -0.00077
Cu2 0.00044 0.00044 0.00122
Cu3 0.00071 -0.00045 0.00023
Cu4 0.00264 0.00010 -0.00026
Zn1 -0.08199 -0.00030 -0.00140
Zn2 -0.00162 0.00378 0.00115
Zn3 0.02197 -0.00079 -0.00162
Zn4 -0.00144 0.01277 0.00179
Zn5 0.00154 -0.00028 0.00077
Zn6 -0.00013 0.00001 0.00140

Zn1 moved by -0.01500 0.00000 0.00001; energy -124500.283617
Cl1 0.00409 -0.00001 -0.00038
Cl2 0.00019 0.00037 -0.00076
Cl3 0.00126 0.00143 0.00117
Cl4 -0.00221 0.00006 0.00046
Cl5 -0.00042 -0.00048 -0.00058
Cl6 -0.01388 0.00484 -0.01612
Cl7 0.00059 -0.00101 0.00023
Cl8 0.00187 -0.00195 0.00054
Cl9 0.00035 0.00046 -0.00041
Cl10 0.00048 -0.00024 -0.00085
Cl11 0.00203 0.00191 0.00116
Cl12 -0.00013 -0.00019 -0.00057
Cl13 -0.01347 -0.00457 0.01574
Cl14 0.00004 -0.00052 -0.00104
Cl15 0.00115 -0.00101 0.00015
Cl16 0.00040 -0.00085 -0.00034
Cl17 0.00030 -0.00075 -0.00084
Cl18 -0.01328 -0.00503 0.01679
Cl19 -0.00083 -0.00015 -0.00133
Cl20 -0.00539 0.00109 0.00016
Cl21 -0.00046 -0.00052 0.00008
Cl22 -0.00046 -0.00104 -0.00091
Cl23 -0.00606 0.00075 0.00116
Cl24 -0.00009 -0.00046 -0.00137
Cl25 -0.01317 0.00606 -0.01470
Cl26 0.00026 -0.00088 -0.00027
Cl27 -0.00208 0.00040 0.00042
Cl28 0.00102 0.00178 0.00021
Cl29 -0.00007 -0.00047 -0.00002
Cl30 0.00454 0.00064 0.00197
Cl31 0.00081 0.00002 -0.00146
Cl32 0.00264 0.00288 0.00094
Cl33 0.00113 -0.00053 -0.00073
Cl34 -0.00067 0.00013 0.00018
Cl35 0.00295 -0.00158 -0.00035
Cl36 0.00058 -0.00064 0.00014
Mn1 -0.00100 0.00104 0.00089
Mn2 0.00197 -0.01132 -0.00290
Mn3 0.00191 0.01045 0.00060
Mn4 -0.00005 -0.00099 0.00114
Ni1 -0.00399 -0.00003 -0.00077
Ni2 0.00047 -0.00069 -0.00012
Ni3 0.00163 0.01016 0.00039
Ni4 -0.00129 0.00052 0.00098
Cu1 -0.01589 0.00007 -0.00087
Cu2 0.00008 0.00110 0.00057
Cu3 0.00015 0.00072 0.00110
Cu4 -0.00395 -0.00123 -0.00001
Zn1 0.08387 -0.00021 -0.00029
Zn2 0.00027 0.00132 0.00288
Zn3 -0.02007 -0.00125 -0.00095
Zn4 0.00185 -0.01184 -0.00208
Zn5 0.00156 0.00043 0.00030
Zn6 -0.00154 0.00182 0.00071

Zn1 moved by -0.00480 0.01421 0.00001; energy -124500.283729
Cl1 0.00122 0.00095 0.00014
Cl2 0.00040 0.00011 -0.00098
Cl3 0.00008 0.00053 0.00048
Cl4 -0.00079 -0.00098 -0.00254
Cl5 -0.00063 -0.00069 -0.00164
Cl6 -0.00544 0.00626 -0.00381
Cl7 0.00059 -0.00096 -0.00055
Cl8 0.00256 0.00004 0.00087
Cl9 -0.00054 -0.00168 -0.00207
Cl10 -0.00014 -0.00106 -0.00045
Cl11 -0.00107 0.00093 0.00061
Cl12 -0.00053 -0.00056 -0.00026
Cl13 -0.00434 0.00273 0.00610
Cl14 -0.00016 -0.00066 -0.00058
Cl15 0.00127 -0.00024 0.00013
Cl16 -0.00041 -0.00008 -0.00018
Cl17 0.00008 -0.00100 -0.00047
Cl18 -0.00396 0.00320 0.00651
Cl19 -0.00032 -0.00043 -0.00081
Cl20 -0.00267 0.02965 -0.00924
Cl21 0.00103 -0.00226 -0.00077
Cl22 0.00132 -0.00284 -0.00175
Cl23 -0.00214 0.01902 -0.00930
Cl24 0.00019 -0.00088 -0.00056
Cl25 -0.00545 0.00730 -0.00394
Cl26 0.00016 -0.00094 -0.00135
Cl27 -0.00034 -0.00093 -0.00293
Cl28 -0.00012 0.00067 -0.00068
Cl29 0.00023 -0.00090 -0.00031
Cl30 0.00123 0.00095 0.00159
Cl31 0.00051 -0.00027 -0.00098
Cl32 -0.00140 0.00210 0.00053
Cl33 0.00072 -0.00125 0.00008
Cl34 -0.00171 -0.00187 -0.00179
Cl35 0.00258 0.00063 0.00009
Cl36 0.00059 -0.00065 -0.00046
Mn1 -0.00143 0.00243 0.00221
Mn2 0.01184 -0.00237 0.00771
Mn3 -0.00917 0.00484 0.00890
Mn4 0.00096 0.00033 0.00178
Ni1 -0.00164 0.00002 0.00055
Ni2 0.00146 0.00024 0.00059
Ni3 -0.00998 0.00506 0.00810
Ni4 -0.00183 0.00108 0.00094
Cu1 -0.00459 -0.00264 -0.00232
Cu2 -0.00036 0.00116 0.00072
Cu3 -0.00047 0.00108 0.00079
Cu4 -0.00164 -0.00037 0.00109
Zn1 0.02743 -0.06405 -0.01114
Zn2 0.00091 0.00200 0.00163
Zn3 -0.00577 -0.00409 -0.00256
Zn4 0.01257 -0.00245 0.00971
Zn5 0.00099 0.00220 0.00195
Zn6 -0.00190 0.00158 0.00064

Zn1 moved by 0.00480 -0.01421 -0.00001; energy -124500.283749
Cl1 -0.00148 0.00001 0.00043
Cl2 -0.00010 0.00075 -0.00043
Cl3 -0.00037 -0.00078 0.00022
Cl4 0.00022 0.00139 0.00336
Cl5 0.00002 -0.00015 -0.00073
Cl6 0.00407 -0.00552 0.00438
Cl7 0.00013 -0.00024 -0.00030
Cl8 -0.00231 0.00024 0.00124
Cl9 0.00150 0.00171 0.00056
Cl10 0.00014 0.00071 -0.00085
Cl11 0.00088 -0.00112 0.00069
Cl12 0.00001 -0.00044 -0.00017
Cl13 0.00250 -0.00270 -0.00524
Cl14 0.00018 -0.00066 -0.00026
Cl15 -0.00076 0.00104 0.00154
Cl16 -0.00173 0.00071 0.00090
Cl17 0.00047 -0.00080 0.00005
Cl18 0.00270 -0.00294 -0.00487
Cl19 -0.00025 0.00013 -0.00147
Cl20 0.00281 -0.02629 0.01019
Cl21 -0.00137 0.00220 0.00122
Cl22 -0.00127 0.00184 0.00030
Cl23 0.00154 -0.02007 0.01161
Cl24 0.00013 0.00024 -0.00173
Cl25 0.00530 -0.00678 0.00628
Cl26 0.00027 -0.00056 -0.00104
Cl27 0.00058 0.00083 0.00332
Cl28 0.00049 0.00023 -0.00026
Cl29 -0.00045 0.00022 0.00026
Cl30 -0.00170 -0.00077 0.00064
Cl31 0.00059 -0.00056 -0.00099
Cl32 0.00069 -0.00107 0.00058
Cl33 0.00127 0.00038 -0.00107
Cl34 0.00117 0.00205 0.00175
Cl35 -0.00245 0.00070 0.00083
Cl36 0.00004 0.00004 -0.00030
Mn1 0.00024 -0.00153 0.00041
Mn2 -0.01114 0.00091 -0.01038
Mn3 0.01182 -0.00588 -0.01150
Mn4 -0.00245 0.00053 0.00090
Ni1 0.00112 -0.00141 -0.00203
Ni2 -0.00207 0.00093 -0.00084
Ni3 0.00986 -0.00500 -0.01073
Ni4 0.00045 -0.00219 0.00026
Cu1 0.00613 0.00120 0.00068
Cu2 0.00087 0.00038 0.00107
Cu3 0.00133 -0.00081 0.00052
Cu4 0.00034 -0.00074 -0.00136
Zn1 -0.02545 0.06300 0.00925
Zn2 -0.00226 0.00310 0.00241
Zn3 0.00742 0.00207 0.00000
Zn4 -0.01200 0.00327 -0.00991
Zn5 0.00212 -0.00204 -0.00086
Zn6 0.00023 0.00025 0.00148

Zn1 moved by -0.00435 -0.00623 0.01293; energy -124500.283828
Cl1 0.00120 -0.00005 0.00052
Cl2 0.00010 0.00058 -0.00101
Cl3 -0.00049 -0.00119 0.00011
Cl4 -0.00107 -0.00115 0.00111
Cl5 -0.00043 -0.00046 -0.00153
Cl6 0.00080 -0.00254 0.01068
Cl7 0.00013 -0.00036 -0.00053
Cl8 0.00041 -0.00086 0.00235
Cl9 0.00083 0.00044 -0.00002
Cl10 0.00032 -0.00012 -0.00080
Cl11 0.00060 -0.00047 0.00190
Cl12 0.00011 -0.00027 -0.00089
Cl13 -0.00937 -0.00585 0.01918
Cl14 0.00042 -0.00049 -0.00136
Cl15 0.00075 -0.00097 0.00054
Cl16 0.00020 -0.00118 -0.00014
Cl17 0.00054 -0.00082 -0.00117
Cl18 -0.01178 -0.00685 0.02442
Cl19 -0.00063 0.00022 -0.00229
Cl20 -0.00076 -0.01182 0.00805
Cl21 -0.00083 0.00025 0.00076
Cl22 -0.00070 -0.00025 -0.00021
Cl23 -0.00208 -0.00902 0.00981
Cl24 0.00014 0.00032 -0.00225
Cl25 0.00396 -0.00416 0.01502
Cl26 0.00016 -0.00057 -0.00168
Cl27 -0.00044 -0.00144 0.00125
Cl28 0.00017 -0.00011 -0.00055
Cl29 -0.00026 -0.00031 -0.00045
Cl30 0.00144 -0.00007 0.00204
Cl31 0.00098 0.00012 -0.00202
Cl32 0.00055 0.00014 0.00284
Cl33 0.00106 -0.00034 -0.00081
Cl34 0.00013 0.00067 0.00091
Cl35 0.00084 -0.00080 0.00214
Cl36 -0.00005 -0.00016 -0.00066
Mn1 -0.00010 0.00066 0.00140
Mn2 -0.00292 0.00292 -0.00633
Mn3 0.00483 0.01039 -0.00524
Mn4 -0.00129 0.00020 0.00178
Ni1 -0.00126 0.00046 -0.00186
Ni2 -0.00072 0.00097 0.00018
Ni3 0.00389 0.00924 -0.00490
Ni4 -0.00078 -0.00059 0.00107
Cu1 -0.00389 -0.00109 -0.01291
Cu2 0.00099 0.00079 0.00226
Cu3 0.00043 0.00008 0.00129
Cu4 -0.00161 -0.00006 -0.00114
Zn1 0.02432 0.01816 -0.04772
Zn2 -0.00172 0.00172 0.00452
Zn3 -0.00593 -0.00097 -0.01533
Zn4 -0.00298 0.00570 -0.00559
Zn5 0.00217 0.00062 0.00050
Zn6 -0.00036 0.00074 0.00278

Zn1 moved by 0.00435 0.00623 -0.01293; energy -124500.283854
Cl1 -0.00145 0.00099 0.00005
Cl2 0.00021 0.00027 -0.00041
Cl3 0.00021 0.00094 0.00058
Cl4 0.00051 0.00156 -0.00033
Cl5 -0.00018 -0.00037 -0.00083
Cl6 -0.00241 0.00332 -0.01018
Cl7 0.00059 -0.00084 -0.00031
Cl8 -0.00019 0.00111 -0.00023
Cl9 0.00012 -0.00043 -0.00150
Cl10 -0.00032 -0.00024 -0.00049
Cl11 -0.00080 0.00030 -0.00060
Cl12 -0.00062 -0.00073 0.00046
Cl13 0.00636 0.00607 -0.01735
Cl14 -0.00040 -0.00083 0.00051
Cl15 -0.00024 0.00176 0.00113
Cl16 -0.00235 0.00182 0.00087
Cl17 0.00001 -0.00097 0.00076
Cl18 0.01212 0.00691 -0.02422
Cl19 0.00007 -0.00053 0.00002
Cl20 0.00079 0.01253 -0.00693
Cl21 0.00050 -0.00031 -0.00033
Cl22 0.00075 -0.00075 -0.00122
Cl23 0.00159 0.01008 -0.00772
Cl24 0.00018 -0.00095 -0.00003
Cl25 -0.00380 0.00465 -0.01257
Cl26 0.00027 -0.00094 -0.00072
Cl27 0.00068 0.00134 -0.00083
Cl28 0.00019 0.00102 -0.00040
Cl29 0.00003 -0.00036 0.00041
Cl30 -0.00193 0.00026 0.00017
Cl31 0.00011 -0.00096 0.00005
Cl32 -0.00124 0.00086 -0.00175
Cl33 0.00093 -0.00053 -0.00019
Cl34 -0.00065 -0.00046 -0.00093
Cl35 -0.00070 0.00217 -0.00123
Cl36 0.00069 -0.00045 -0.00010
Mn1 -0.00110 0.00025 0.00124
Mn2 0.00373 -0.00438 0.00376
Mn3 -0.00232 -0.01147 0.00280
Mn4 -0.00020 0.00066 0.00091
Ni1 0.00074 -0.00183 0.00037
Ni2 0.00011 0.00020 -0.00045
Ni3 -0.00388 -0.00916 0.00214
Ni4 -0.00059 -0.00053 0.00012
Cu1 0.00539 -0.00032 0.01122
Cu2 -0.00049 0.00075 -0.00047
Cu3 0.00043 0.00020 0.00004
Cu4 0.00030 -0.00106 0.00088
Zn1 -0.02283 -0.01867 0.04633
Zn2 0.00037 0.00338 -0.00049
Zn3 0.00764 -0.00108 0.01284
Zn4 0.00342 -0.00487 0.00529
Zn5 0.00094 -0.00047 0.00058
Zn6 -0.00129 0.00109 -0.00066

Zn2 moved by 0.01500 0.00000 -0.00001; energy -124500.283595
Cl1 -0.00017 0.00085 -0.00021
Cl2 -0.00081 0.00256 -0.00005
Cl3 0.00019 -0.00071 0.00002
Cl4 -0.00066 0.00019 0.00066
Cl5 -0.00239 -0.00253 -0.00173
Cl6 -0.00096 0.00011 0.00087
Cl7 -0.00430 0.00004 0.00028
Cl8 0.00009 0.00025 0.00119
Cl9 -0.00077 -0.00132 -0.00147
Cl10 0.00196 0.00000 -0.00062
Cl11 -0.00015 -0.00008 0.00008
Cl12 0.01022 -0.00505 0.01421
Cl13 -0.00071 0.00006 0.00067
Cl14 0.00556 -0.00132 -0.00059
Cl15 0.00060 0.00101 0.00099
Cl16 -0.00084 0.00047 0.00028
Cl17 0.00508 -0.00088 0.00008
Cl18 -0.00013 0.00018 0.00095
Cl19 0.01956 0.00378 -0.02289
Cl20 0.00011 0.00000 0.00096
Cl21 -0.00113 0.00140 0.00109
Cl22 -0.00121 0.00072 0.00011
Cl23 -0.00018 0.00047 0.00206
Cl24 0.00973 0.00481 -0.01428
Cl25 -0.00017 -0.00017 0.00152
Cl26 -0.00262 -0.00326 -0.00167
Cl27 -0.00054 -0.00015 0.00041
Cl28 0.00043 0.00004 -0.00075
Cl29 -0.00319 0.00187 0.00083
Cl30 -0.00077 0.00028 0.00037
Cl31 0.01508 -0.00548 0.01634
Cl32 -0.00023 0.00052 -0.00018
Cl33 0.00297 -0.00057 -0.00070
Cl34 -0.00106 -0.00143 -0.00084
Cl35 0.00007 0.00085 0.00042
Cl36 -0.00451 -0.00087 -0.00135
Mn1 0.00336 -0.00024 0.00149
Mn2 -0.00036 0.00058 -0.00141
Mn3 0.00180 -0.00152 -0.00167
Mn4 -0.00285 0.01169 0.00307
Ni1 -0.00006 -0.00119 -0.00054
Ni2 -0.00241 0.01060 0.00159
Ni3 0.00037 -0.00092 -0.00177
Ni4 -0.00150 -0.01119 -0.00142
Cu1 0.00137 -0.00112 -0.00056
Cu2 0.01747 0.00050 0.00148
Cu3 -0.00106 -0.00823 -0.00084
Cu4 -0.00043 -0.00097 0.00026
Zn1 0.00002 0.00108 -0.00175
Zn2 -0.08704 0.00178 0.00509
Zn3 0.00122 -0.00187 -0.00080
Zn4 -0.00045 0.00215 0.00004
Zn5 0.00608 0.00100 0.00042
Zn6 0.02026 0.00118 0.00028

Zn2 moved by -0.01500 0.00000 0.00001; energy -124500.283614
Cl1 -0.00010 0.00009 0.00077
Cl2 0.00111 -0.00172 -0.00137
Cl3 -0.00048 0.00044 0.00067
Cl4 0.00009 0.00022 0.00013
Cl5 0.00178 0.00171 -0.00063
Cl6 -0.00048 0.00074 -0.00038
Cl7 0.00500 -0.00124 -0.00113
Cl8 0.00013 0.00002 0.00091
Cl9 0.00172 0.00134 -0.00006
Cl10 -0.00195 -0.00035 -0.00068
Cl11 -0.00006 -0.00010 0.00121
Cl12 -0.01159 0.00401 -0.01575
Cl13 -0.00112 0.00003 0.00018
Cl14 -0.00552 -0.00017 -0.00022
Cl15 -0.00009 -0.00021 0.00068
Cl16 -0.00131 0.00017 0.00045
Cl17 -0.00454 -0.00067 -0.00051
Cl18 -0.00110 0.00003 0.00065
Cl19 -0.02159 -0.00411 0.02225
Cl20 -0.00003 0.00043 -0.00001
Cl21 0.00079 -0.00147 -0.00065
Cl22 0.00125 -0.00172 -0.00154
Cl23 -0.00035 0.00091 0.00016
Cl24 -0.00855 -0.00545 0.01094
Cl25 0.00007 0.00057 0.00089
Cl26 0.00304 0.00174 -0.00075
Cl27 0.00079 0.00005 0.00001
Cl28 -0.00007 0.00087 -0.00019
Cl29 0.00295 -0.00253 -0.00086
Cl30 0.00032 -0.00009 0.00186
Cl31 -0.01281 0.00469 -0.01698
Cl32 -0.00047 0.00048 0.00128
Cl33 -0.00098 -0.00031 -0.00029
Cl34 0.00054 0.00164 0.00081
Cl35 0.00007 0.00050 0.00050
Cl36 0.00513 0.00026 0.00059
Mn1 -0.00455 0.00116 0.00116
Mn2 0.00115 -0.00208 -0.00118
Mn3 0.00074 0.00048 -0.00081
Mn4 0.00130 -0.01079 -0.00039
Ni1 -0.00045 -0.00018 -0.00094
Ni2 0.00184 -0.00947 -0.00185
Ni3 -0.00040 0.00095 -0.00096
Ni4 0.00008 0.01003 0.00262
Cu1 0.00013 -0.00030 -0.00108
Cu2 -0.01715 0.00104 0.00033
Cu3 0.00196 0.00854 0.00215
Cu4 -0.00089 -0.00016 -0.00052
Zn1 0.00191 -0.00163 0.00001
Zn2 0.08599 0.00326 -0.00187
Zn3 0.00048 -0.00018 -0.00176
Zn4 0.00092 -0.00128 -0.00031
Zn5 -0.00298 -0.00086 0.00065
Zn6 -0.02172 0.00066 0.00183

Zn2 moved by -0.00480 0.01421 0.00001; energy -124500.283820
Cl1 0.00004 -0.00003 0.00014
Cl2 0.00287 0.00043 -0.00040
Cl3 -0.00137 -0.00165 -0.00107
Cl4 -0.00045 -0.00091 0.00075
Cl5 -0.00147 0.00081 -0.00111
Cl6 -0.00086 0.00049 0.00011
Cl7 0.00171 0.00002 -0.00052
Cl8 0.00042 -0.00026 0.00058
Cl9 0.00019 0.00026 -0.00103
Cl10 -0.00048 -0.00111 -0.00321
Cl11 -0.00029 -0.00029 0.00038
Cl12 -0.00427 0.00498 -0.00420
Cl13 -0.00082 -0.00038 0.00063
Cl14 -0.00080 0.01673 -0.01111
Cl15 0.00151 -0.00178 -0.00048
Cl16 -0.00021 -0.00182 -0.00025
Cl17 -0.00181 0.02466 -0.00808
Cl18 -0.00065 -0.00027 0.00132
Cl19 -0.00629 0.00218 0.00629
Cl20 -0.00008 0.00018 0.00029
Cl21 0.00057 -0.00081 -0.00008
Cl22 0.00112 -0.00094 -0.00140
Cl23 -0.00044 0.00059 0.00074
Cl24 -0.00218 0.00276 0.00336
Cl25 -0.00022 0.00012 0.00123
Cl26 -0.00055 0.00085 -0.00092
Cl27 -0.00002 -0.00092 0.00036
Cl28 -0.00070 -0.00110 -0.00163
Cl29 0.00236 -0.00020 -0.00024
Cl30 0.00003 -0.00015 0.00109
Cl31 -0.00421 0.00573 -0.00530
Cl32 -0.00045 0.00027 0.00021
Cl33 -0.00037 -0.00121 -0.00320
Cl34 -0.00087 0.00053 -0.00033
Cl35 0.00038 0.00013 0.00019
Cl36 0.00186 0.00074 0.00007
Mn1 -0.00269 0.00119 0.00243
Mn2 0.00196 -0.00083 -0.00083
Mn3 0.00014 0.00143 -0.00132
Mn4 0.01012 -0.00146 0.00936
Ni1 -0.00077 0.00128 0.00046
Ni2 0.01067 -0.00136 0.00824
Ni3 -0.00106 0.00130 -0.00078
Ni4 -0.01076 0.00404 0.01025
Cu1 0.00009 -0.00023 -0.00094
Cu2 -0.00511 -0.00178 -0.00045
Cu3 -0.00826 0.00455 0.00971
Cu4 -0.00106 0.00092 0.00067
Zn1 0.00243 -0.00086 -0.00118
Zn2 0.02626 -0.05477 -0.00951
Zn3 -0.00007 -0.00029 -0.00164
Zn4 0.00194 0.00028 0.00068
Zn5 0.00024 0.00019 0.00182
Zn6 -0.00730 -0.00224 -0.00012

Zn2 moved by 0.00480 -0.01421 -0.00001; energy -124500.283738
Cl1 -0.00031 0.00098 0.00043
Cl2 -0.00255 0.00045 -0.00102
Cl3 0.00109 0.00140 0.00177
Cl4 -0.00011 0.00133 0.00003
Cl5 0.00086 -0.00166 -0.00126
Cl6 -0.00058 0.00035 0.00039
Cl7 -0.00100 -0.00122 -0.00033
Cl8 -0.00020 0.00053 0.00153
Cl9 0.00075 -0.00024 -0.00050
Cl10 0.00049 0.00074 0.00194
Cl11 0.00008 0.00011 0.00091
Cl12 0.00382 -0.00607 0.00384
Cl13 -0.00101 0.00047 0.00023
Cl14 0.00084 -0.01584 0.01016
Cl15 -0.00101 0.00259 0.00217
Cl16 -0.00194 0.00246 0.00095
Cl17 0.00231 -0.02930 0.00756
Cl18 -0.00058 0.00048 0.00027
Cl19 0.00579 -0.00259 -0.00862
Cl20 0.00016 0.00024 0.00067
Cl21 -0.00092 0.00075 0.00053
Cl22 -0.00107 -0.00007 -0.00003
Cl23 -0.00009 0.00079 0.00147
Cl24 0.00250 -0.00337 -0.00562
Cl25 0.00013 0.00028 0.00118
Cl26 0.00097 -0.00232 -0.00148
Cl27 0.00026 0.00081 0.00006
Cl28 0.00105 0.00199 0.00067
Cl29 -0.00260 -0.00050 0.00020
Cl30 -0.00049 0.00034 0.00114
Cl31 0.00523 -0.00646 0.00325
Cl32 -0.00025 0.00073 0.00091
Cl33 0.00235 0.00035 0.00217
Cl34 0.00035 -0.00034 0.00030
Cl35 -0.00024 0.00122 0.00073
Cl36 -0.00124 -0.00136 -0.00084
Mn1 0.00149 -0.00030 0.00021
Mn2 -0.00116 -0.00067 -0.00176
Mn3 0.00239 -0.00247 -0.00114
Mn4 -0.01151 0.00227 -0.00660
Ni1 0.00025 -0.00265 -0.00197
Ni2 -0.01137 0.00257 -0.00856
Ni3 0.00105 -0.00126 -0.00196
Ni4 0.00950 -0.00516 -0.00916
Cu1 0.00140 -0.00118 -0.00070
Cu2 0.00567 0.00330 0.00224
Cu3 0.00902 -0.00424 -0.00828
Cu4 -0.00025 -0.00204 -0.00092
Zn1 -0.00050 0.00032 -0.00056
Zn2 -0.02760 0.06053 0.01376
Zn3 0.00177 -0.00175 -0.00091
Zn4 -0.00147 0.00060 -0.00097
Zn5 0.00287 -0.00002 -0.00074
Zn6 0.00558 0.00409 0.00223

Zn2 moved by -0.00435 -0.00623 0.01293; energy -124500.283834
Cl1 -0.00026 0.00056 0.00012
Cl2 -0.00020 -0.00082 -0.00009
Cl3 0.00022 0.00016 0.00100
Cl4 -0.00005 0.00038 0.00023
Cl5 0.00032 -0.00079 0.00032
Cl6 -0.00035 0.00073 -0.00053
Cl7 0.00192 -0.00151 -0.00022
Cl8 0.00001 0.00014 0.00062
Cl9 0.00043 -0.00083 -0.00094
Cl10 -0.00077 -0.00143 0.00008
Cl11 -0.00013 0.00005 0.00036
Cl12 0.00095 -0.00372 0.01061
Cl13 -0.00117 0.00047 -0.00043
Cl14 -0.00224 -0.00849 0.00818
Cl15 -0.00043 0.00049 0.00135
Cl16 -0.00165 0.00108 0.00088
Cl17 -0.00086 -0.01197 0.00585
Cl18 -0.00066 0.00081 -0.00050
Cl19 -0.01780 -0.00517 0.02590
Cl20 0.00018 0.00018 -0.00040
Cl21 0.00051 -0.00137 -0.00046
Cl22 0.00087 -0.00202 -0.00111
Cl23 -0.00003 0.00109 -0.00008
Cl24 -0.00672 -0.00724 0.01810
Cl25 0.00023 0.00066 0.00031
Cl26 0.00104 -0.00094 0.00091
Cl27 0.00045 0.00005 0.00011
Cl28 0.00043 0.00078 0.00016
Cl29 0.00086 -0.00168 0.00172
Cl30 -0.00046 0.00029 0.00083
Cl31 0.00414 -0.00407 0.01180
Cl32 -0.00046 0.00046 0.00011
Cl33 0.00122 -0.00164 0.00046
Cl34 -0.00030 -0.00068 0.00002
Cl35 -0.00007 0.00093 0.00014
Cl36 0.00204 -0.00039 0.00076
Mn1 -0.00138 0.00179 0.00022
Mn2 0.00017 -0.00081 -0.00072
Mn3 0.00123 -0.00105 -0.00061
Mn4 -0.00343 0.00486 -0.00310
Ni1 0.00012 -0.00019 -0.00069
Ni2 -0.00288 0.00450 -0.00434
Ni3 0.00001 0.00032 -0.00092
Ni4 0.00254 0.01007 -0.00265
Cu1 0.00110 -0.00061 0.00053
Cu2 -0.00465 0.00125 -0.01202
Cu3 0.00405 0.00779 -0.00312
Cu4 -0.00034 -0.00050 -0.00019
Zn1 -0.00002 -0.00120 0.00161
Zn2 0.02796 0.01851 -0.04758
Zn3 0.00156 -0.00117 0.00046
Zn4 -0.00016 0.00052 0.00034
Zn5 0.00023 0.00053 -0.00064
Zn6 -0.00732 0.00084 -0.01275

Zn2 moved by 0.00435 0.00623 -0.01293; energy -124500.283809
Cl1 0.00000 0.00038 0.00045
Cl2 0.00051 0.00166 -0.00132
Cl3 -0.00051 -0.00042 -0.00031
Cl4 -0.00053 0.00003 0.00056
Cl5 -0.00093 -0.00003 -0.00268
Cl6 -0.00109 0.00011 0.00103
Cl7 -0.00119 0.00031 -0.00063
Cl8 0.00021 0.00013 0.00149
Cl9 0.00053 0.00085 -0.00059
Cl10 0.00078 0.00107 -0.00138
Cl11 -0.00008 -0.00022 0.00093
Cl12 -0.00168 0.00265 -0.01109
Cl13 -0.00064 -0.00039 0.00129
Cl14 0.00224 0.00743 -0.00895
Cl15 0.00094 0.00031 0.00032
Cl16 -0.00050 -0.00044 -0.00016
Cl17 0.00145 0.00998 -0.00642
Cl18 -0.00057 -0.00059 0.00208
Cl19 0.01543 0.00501 -0.02680
Cl20 -0.00010 0.00025 0.00136
Cl21 -0.00086 0.00131 0.00090
Cl22 -0.00083 0.00103 -0.00032
Cl23 -0.00049 0.00029 0.00230
Cl24 0.00834 0.00651 -0.02158
Cl25 -0.00033 -0.00026 0.00209
Cl26 -0.00061 -0.00057 -0.00332
Cl27 -0.00020 -0.00015 0.00031
Cl28 -0.00007 0.00013 -0.00110
Cl29 -0.00110 0.00102 -0.00178
Cl30 0.00001 -0.00010 0.00140
Cl31 -0.00284 0.00331 -0.01377
Cl32 -0.00024 0.00054 0.00099
Cl33 0.00076 0.00076 -0.00146
Cl34 -0.00023 0.00087 -0.00004
Cl35 0.00021 0.00043 0.00078
Cl36 -0.00144 -0.00022 -0.00154
Mn1 0.00019 -0.00088 0.00242
Mn2 0.00062 -0.00070 -0.00188
Mn3 0.00131 -0.00001 -0.00187
Mn4 0.00191 -0.00405 0.00577
Ni1 -0.00064 -0.00118 -0.00080
Ni2 0.00230 -0.00329 0.00410
Ni3 -0.00003 -0.00028 -0.00181
Ni4 -0.00394 -0.01123 0.00387
Cu1 0.00039 -0.00081 -0.00217
Cu2 0.00517 0.00030 0.01376
Cu3 -0.00317 -0.00751 0.00442
Cu4 -0.00097 -0.00063 -0.00007
Zn1 0.00195 0.00066 -0.00335
Zn2 -0.02880 -0.01351 0.05153
Zn3 0.00016 -0.00087 -0.00301
Zn4 0.00064 0.00037 -0.00061
Zn5 0.00288 -0.00037 0.00172
Zn6 0.00568 0.00099 0.01493

Zn3 moved by 0.01500 0.00000 -0.00001; energy -124500.283613
Cl1 0.01098 -0.00410 0.01563
Cl2 0.00010 0.00044 -0.00127
Cl3 0.00189 0.00028 0.00044
Cl4 -0.00153 -0.00113 -0.00032
Cl5 -0.00032 -0.00029 -0.00105
Cl6 -0.00538 0.00107 0.00095
Cl7 0.00011 -0.00093 0.00020
Cl8 -0.00177 -0.00200 0.00053
Cl9 0.00010 0.00001 -0.00051
Cl10 0.00034 -0.00071 -0.00093
Cl11 -0.00109 0.00205 0.00133
Cl12 -0.00031 -0.00015 -0.00072
Cl13 -0.00552 -0.00042 -0.00049
Cl14 0.00001 -0.00049 -0.00047
Cl15 -0.00058 -0.00100 0.00018
Cl16 0.00089 0.00019 0.00016
Cl17 0.00033 -0.00083 -0.00087
Cl18 0.01219 -0.00505 0.01630
Cl19 -0.00083 0.00005 -0.00189
Cl20 -0.00302 0.00255 0.00113
Cl21 0.00008 -0.00045 -0.00007
Cl22 -0.00046 -0.00057 -0.00060
Cl23 -0.00310 -0.00180 0.00062
Cl24 0.00006 -0.00075 -0.00084
Cl25 0.00944 0.00614 -0.01148
Cl26 0.00030 -0.00097 -0.00027
Cl27 -0.00144 0.00148 0.00116
Cl28 -0.00075 0.00189 0.00038
Cl29 -0.00008 -0.00047 0.00048
Cl30 0.02135 0.00394 -0.02259
Cl31 0.00103 -0.00033 -0.00085
Cl32 0.00496 0.00098 0.00064
Cl33 0.00123 -0.00028 -0.00058
Cl34 0.00018 0.00020 -0.00001
Cl35 0.00556 0.00031 0.00032
Cl36 0.00057 -0.00037 -0.00017
Mn1 -0.00134 0.00180 0.00122
Mn2 0.00437 -0.00145 -0.00114
Mn3 -0.00075 0.01069 0.00050
Mn4 -0.00022 -0.00057 0.00092
Ni1 -0.00225 0.00930 0.00091
Ni2 -0.00001 0.00011 0.00017
Ni3 0.00380 0.00085 -0.00143
Ni4 -0.00140 0.00091 0.00076
Cu1 0.01820 -0.00071 -0.00026
Cu2 0.00088 0.00038 0.00117
Cu3 0.00065 -0.00026 0.00105
Cu4 -0.00220 -0.00900 -0.00163
Zn1 0.02188 -0.00014 -0.00160
Zn2 -0.00030 0.00171 0.00255
Zn3 -0.08627 -0.00194 0.00435
Zn4 -0.00065 -0.01149 -0.00234
Zn5 0.00188 -0.00096 0.00015
Zn6 -0.00179 0.00226 0.00020

Zn3 moved by -0.01500 0.00000 0.00001; energy -124500.283589
Cl1 -0.01041 0.00508 -0.01396
Cl2 0.00020 0.00042 -0.00014
Cl3 -0.00217 -0.00055 0.00027
Cl4 0.00096 0.00154 0.00111
Cl5 -0.00029 -0.00054 -0.00131
Cl6 0.00395 -0.00022 -0.00044
Cl7 0.00061 -0.00027 -0.00104
Cl8 0.00198 0.00225 0.00157
Cl9 0.00085 0.00001 -0.00102
Cl10 -0.00033 0.00035 -0.00036
Cl11 0.00088 -0.00221 -0.00003
Cl12 -0.00021 -0.00085 0.00030
Cl13 0.00371 0.00051 0.00133
Cl14 0.00001 -0.00083 -0.00038
Cl15 0.00109 0.00179 0.00149
Cl16 -0.00305 0.00046 0.00055
Cl17 0.00022 -0.00097 0.00046
Cl18 -0.01456 0.00521 -0.01600
Cl19 0.00027 -0.00036 -0.00039
Cl20 0.00311 -0.00214 -0.00019
Cl21 -0.00042 0.00038 0.00050
Cl22 0.00051 -0.00044 -0.00083
Cl23 0.00258 0.00320 0.00161
Cl24 0.00027 0.00011 -0.00143
Cl25 -0.01044 -0.00577 0.01499
Cl26 0.00013 -0.00053 -0.00214
Cl27 0.00169 -0.00158 -0.00075
Cl28 0.00112 -0.00098 -0.00132
Cl29 -0.00014 -0.00021 -0.00052
Cl30 -0.02034 -0.00372 0.02316
Cl31 0.00007 -0.00051 -0.00112
Cl32 -0.00566 -0.00023 0.00050
Cl33 0.00076 -0.00060 -0.00043
Cl34 -0.00071 0.00000 -0.00001
Cl35 -0.00543 0.00122 0.00056
Cl36 0.00006 -0.00024 -0.00060
Mn1 0.00015 -0.00088 0.00142
Mn2 -0.00358 -0.00006 -0.00147
Mn3 0.00334 -0.01177 -0.00296
Mn4 -0.00128 0.00142 0.00177
Ni1 0.00169 -0.01062 -0.00241
Ni2 -0.00061 0.00107 -0.00044
Ni3 -0.00383 -0.00080 -0.00129
Ni4 0.00003 -0.00201 0.00043
Cu1 -0.01651 -0.00070 -0.00139
Cu2 -0.00037 0.00116 0.00062
Cu3 0.00021 0.00054 0.00027
Cu4 0.00084 0.00784 0.00138
Zn1 -0.02015 -0.00041 -0.00014
Zn2 -0.00104 0.00340 0.00149
Zn3 0.08770 -0.00003 -0.00615
Zn4 0.00117 0.01242 0.00205
Zn5 0.00123 0.00112 0.00092
Zn6 0.00012 -0.00043 0.00191

Zn3 moved by -0.00480 0.01421 0.00001; energy -124500.283762
Cl1 -0.00414 0.00607 -0.00364
Cl2 -0.00004 0.00023 -0.00097
Cl3 -0.00073 -0.00116 -0.00272
Cl4 -0.00056 0.00045 0.00013
Cl5 0.00000 -0.00081 -0.00173
Cl6 0.00064 0.00103 0.00014
Cl7 0.00023 -0.00053 -0.00055
Cl8 -0.00110 0.00142 0.00117
Cl9 0.00029 -0.00114 -0.00036
Cl10 -0.00113 -0.00163 -0.00201
Cl11 0.00261 -0.00012 0.00096
Cl12 -0.00009 -0.00101 -0.00036
Cl13 0.00053 0.00091 0.00082
Cl14 0.00032 -0.00122 -0.00069
Cl15 -0.00028 0.00081 0.00046
Cl16 -0.00244 -0.00048 -0.00231
Cl17 0.00014 -0.00113 -0.00048
Cl18 -0.00518 0.00623 -0.00335
Cl19 -0.00002 -0.00040 -0.00116
Cl20 0.00283 0.00034 0.00018
Cl21 -0.00105 -0.00157 -0.00095
Cl22 -0.00001 -0.00120 -0.00057
Cl23 -0.00099 0.00229 0.00141
Cl24 0.00000 -0.00035 -0.00109
Cl25 -0.00198 0.00369 0.00522
Cl26 0.00005 -0.00086 -0.00155
Cl27 0.00065 -0.00037 -0.00016
Cl28 0.00097 -0.00033 -0.00080
Cl29 -0.00037 -0.00036 -0.00022
Cl30 -0.00633 0.00249 0.00867
Cl31 0.00052 -0.00080 -0.00044
Cl32 -0.00163 0.02837 -0.00799
Cl33 0.00186 -0.00255 -0.00106
Cl34 0.00131 -0.00246 -0.00157
Cl35 -0.00085 0.01572 -0.00998
Cl36 0.00041 -0.00076 -0.00019
Mn1 0.00097 0.00036 0.00175
Mn2 -0.00173 0.00004 -0.00020
Mn3 0.01206 -0.00241 0.00668
Mn4 -0.00188 0.00241 0.00120
Ni1 0.01073 -0.00265 0.00769
Ni2 -0.00082 0.00255 0.00105
Ni3 -0.00096 0.00004 -0.00005
Ni4 0.00088 -0.00079 0.00132
Cu1 -0.00457 -0.00335 -0.00217
Cu2 -0.00040 0.00125 0.00078
Cu3 0.00002 0.00163 0.00144
Cu4 -0.00925 0.00383 0.00880
Zn1 -0.00551 -0.00334 -0.00197
Zn2 -0.00160 0.00328 0.00163
Zn3 0.02772 -0.05870 -0.01321
Zn4 -0.01113 0.00537 0.01103
Zn5 0.00040 0.00133 0.00122
Zn6 0.00064 0.00033 0.00074

Zn3 moved by 0.00480 -0.01421 -0.00001; energy -124500.283802
Cl1 0.00382 -0.00504 0.00414
Cl2 0.00034 0.00063 -0.00044
Cl3 0.00044 0.00090 0.00338
Cl4 0.00000 -0.00005 0.00066
Cl5 -0.00061 -0.00002 -0.00064
Cl6 -0.00209 -0.00020 0.00035
Cl7 0.00049 -0.00067 -0.00030
Cl8 0.00131 -0.00114 0.00094
Cl9 0.00066 0.00115 -0.00115
Cl10 0.00113 0.00126 0.00070
Cl11 -0.00284 -0.00008 0.00033
Cl12 -0.00043 0.00000 -0.00007
Cl13 -0.00234 -0.00081 0.00003
Cl14 -0.00030 -0.00010 -0.00016
Cl15 0.00078 -0.00001 0.00121
Cl16 0.00030 0.00112 0.00307
Cl17 0.00041 -0.00067 0.00006
Cl18 0.00402 -0.00614 0.00503
Cl19 -0.00055 0.00010 -0.00113
Cl20 -0.00273 0.00012 0.00077
Cl21 0.00073 0.00152 0.00139
Cl22 0.00006 0.00021 -0.00087
Cl23 0.00047 -0.00094 0.00080
Cl24 0.00032 -0.00030 -0.00118
Cl25 0.00190 -0.00331 -0.00285
Cl26 0.00039 -0.00065 -0.00085
Cl27 -0.00041 0.00028 0.00058
Cl28 -0.00059 0.00123 -0.00016
Cl29 0.00015 -0.00032 0.00018
Cl30 0.00581 -0.00219 -0.00640
Cl31 0.00058 -0.00004 -0.00152
Cl32 0.00102 -0.02454 0.00917
Cl33 0.00013 0.00169 0.00008
Cl34 -0.00183 0.00266 0.00153
Cl35 0.00098 -0.01655 0.01101
Cl36 0.00023 0.00015 -0.00059
Mn1 -0.00217 0.00055 0.00087
Mn2 0.00253 -0.00151 -0.00240
Mn3 -0.00962 0.00142 -0.00922
Mn4 0.00039 -0.00155 0.00147
Ni1 -0.01115 0.00124 -0.00913
Ni2 0.00022 -0.00137 -0.00130
Ni3 0.00094 -0.00003 -0.00267
Ni4 -0.00225 -0.00032 -0.00012
Cu1 0.00602 0.00195 0.00053
Cu2 0.00091 0.00029 0.00101
Cu3 0.00084 -0.00136 -0.00013
Cu4 0.00805 -0.00499 -0.00918
Zn1 0.00750 0.00277 0.00022
Zn2 0.00024 0.00182 0.00240
Zn3 -0.02604 0.05597 0.01047
Zn4 0.01148 -0.00449 -0.01117
Zn5 0.00269 -0.00119 -0.00012
Zn6 -0.00230 0.00150 0.00137

Zn3 moved by -0.00435 -0.00623 0.01293; energy -124500.283797
Cl1 0.00111 -0.00273 0.01111
Cl2 0.00014 0.00057 -0.00098
Cl3 -0.00094 -0.00165 0.00121
Cl4 -0.00033 -0.00064 0.00024
Cl5 -0.00044 -0.00043 -0.00161
Cl6 0.00089 -0.00055 0.00043
Cl7 0.00072 -0.00028 -0.00121
Cl8 0.00067 -0.00026 0.00251
Cl9 0.00072 0.00018 -0.00093
Cl10 0.00033 0.00007 -0.00002
Cl11 -0.00045 -0.00133 0.00123
Cl12 -0.00037 -0.00038 -0.00035
Cl13 0.00068 -0.00007 0.00145
Cl14 -0.00012 -0.00041 -0.00076
Cl15 0.00026 -0.00030 0.00086
Cl16 -0.00084 -0.00086 0.00132
Cl17 0.00019 -0.00094 -0.00062
Cl18 0.00251 -0.00363 0.01343
Cl19 -0.00053 0.00004 -0.00143
Cl20 0.00106 -0.00135 0.00248
Cl21 0.00008 0.00029 0.00087
Cl22 0.00028 -0.00050 -0.00083
Cl23 0.00058 0.00059 0.00327
Cl24 0.00042 0.00005 -0.00199
Cl25 -0.00929 -0.00787 0.02274
Cl26 0.00043 -0.00036 -0.00239
Cl27 0.00150 -0.00202 -0.00059
Cl28 0.00084 -0.00089 -0.00114
Cl29 0.00016 -0.00041 -0.00089
Cl30 -0.01624 -0.00483 0.02716
Cl31 0.00051 0.00026 -0.00226
Cl32 -0.00226 -0.01098 0.00752
Cl33 0.00042 0.00031 -0.00001
Cl34 -0.00116 0.00091 0.00082
Cl35 -0.00205 -0.00749 0.00881
Cl36 0.00002 0.00026 -0.00129
Mn1 -0.00082 0.00040 0.00189
Mn2 -0.00042 0.00059 -0.00241
Mn3 -0.00137 0.00394 -0.00570
Mn4 -0.00079 -0.00008 0.00199
Ni1 -0.00293 0.00317 -0.00499
Ni2 -0.00006 0.00106 -0.00020
Ni3 -0.00115 0.00057 -0.00240
Ni4 -0.00106 -0.00044 0.00091
Cu1 -0.00418 -0.00027 -0.01370
Cu2 0.00064 0.00085 0.00222
Cu3 0.00075 0.00020 0.00060
Cu4 0.00295 0.00710 -0.00387
Zn1 -0.00553 -0.00024 -0.01490
Zn2 -0.00002 0.00240 0.00373
Zn3 0.03076 0.01533 -0.05173
Zn4 0.00379 0.01254 -0.00418
Zn5 0.00169 0.00055 0.00107
Zn6 -0.00178 -0.00001 0.00352

Zn3 moved by 0.00435 0.00623 -0.01293; energy -124500.283825
Cl1 -0.00116 0.00374 -0.01049
Cl2 0.00016 0.00028 -0.00044
Cl3 0.00064 0.00138 -0.00052
Cl4 -0.00024 0.00104 0.00055
Cl5 -0.00018 -0.00039 -0.00076
Cl6 -0.00235 0.00139 0.00007
Cl7 -0.00001 -0.00093 0.00036
Cl8 -0.00045 0.00052 -0.00041
Cl9 0.00024 -0.00016 -0.00060
Cl10 -0.00032 -0.00043 -0.00127
Cl11 0.00023 0.00117 0.00005
Cl12 -0.00015 -0.00062 -0.00008
Cl13 -0.00247 0.00016 -0.00058
Cl14 0.00014 -0.00092 -0.00010
Cl15 0.00025 0.00110 0.00081
Cl16 -0.00130 0.00151 -0.00060
Cl17 0.00037 -0.00085 0.00021
Cl18 -0.00393 0.00376 -0.01183
Cl19 -0.00004 -0.00035 -0.00086
Cl20 -0.00097 0.00177 -0.00151
Cl21 -0.00042 -0.00036 -0.00044
Cl22 -0.00024 -0.00050 -0.00060
Cl23 -0.00111 0.00080 -0.00105
Cl24 -0.00010 -0.00069 -0.00028
Cl25 0.00782 0.00833 -0.01907
Cl26 0.00000 -0.00115 -0.00002
Cl27 -0.00125 0.00191 0.00100
Cl28 -0.00046 0.00179 0.00018
Cl29 -0.00038 -0.00027 0.00085
Cl30 0.01760 0.00487 -0.02633
Cl31 0.00059 -0.00110 0.00030
Cl32 0.00151 0.01219 -0.00625
Cl33 0.00157 -0.00118 -0.00099
Cl34 0.00063 -0.00072 -0.00084
Cl35 0.00222 0.00859 -0.00797
Cl36 0.00061 -0.00086 0.00051
Mn1 -0.00037 0.00052 0.00075
Mn2 0.00121 -0.00209 -0.00019
Mn3 0.00393 -0.00493 0.00325
Mn4 -0.00071 0.00096 0.00071
Ni1 0.00239 -0.00457 0.00347
Ni2 -0.00056 0.00012 -0.00007
Ni3 0.00113 -0.00054 -0.00034
Ni4 -0.00033 -0.00067 0.00028
Cu1 0.00568 -0.00114 0.01212
Cu2 -0.00011 0.00070 -0.00043
Cu3 0.00011 0.00007 0.00072
Cu4 -0.00427 -0.00823 0.00363
Zn1 0.00744 -0.00030 0.01309
Zn2 -0.00135 0.00270 0.00030
Zn3 -0.02950 -0.01726 0.04923
Zn4 -0.00330 -0.01160 0.00387
Zn5 0.00142 -0.00040 0.00001
Zn6 0.00012 0.00184 -0.00142

Zn4 moved by 0.01500 0.00000 -0.00001; energy -124500.283626
Cl1 -0.00278 0.00264 0.00101
Cl2 -0.00031 0.00068 -0.00140
Cl3 0.01436 -0.00521 0.01723
Cl4 -0.00029 0.00022 -0.00040
Cl5 0.00241 -0.00006 -0.00114
Cl6 -0.00206 -0.00119 -0.00059
Cl7 0.00034 -0.00043 -0.00031
Cl8 -0.00450 0.00006 0.00109
Cl9 0.00033 -0.00051 -0.00025
Cl10 -0.00215 -0.00224 -0.00118
Cl11 -0.00026 -0.00001 0.00089
Cl12 0.00012 -0.00103 -0.00055
Cl13 -0.00366 -0.00212 -0.00016
Cl14 -0.00018 -0.00104 -0.00001
Cl15 -0.00409 0.00049 0.00081
Cl16 -0.00113 0.00041 0.00033
Cl17 -0.00077 -0.00231 -0.00086
Cl18 0.00187 0.00008 0.00070
Cl19 -0.00024 -0.00020 -0.00169
Cl20 0.01243 -0.00571 0.01487
Cl21 -0.00031 0.00038 -0.00037
Cl22 -0.00222 0.00185 -0.00031
Cl23 0.00003 0.00067 0.00096
Cl24 -0.00045 -0.00033 -0.00086
Cl25 0.00629 0.00004 0.00125
Cl26 0.00055 -0.00083 -0.00101
Cl27 0.01294 0.00609 -0.01436
Cl28 0.00010 0.00037 0.00023
Cl29 -0.00128 0.00131 0.00084
Cl30 -0.00193 0.00168 0.00205
Cl31 0.00049 -0.00054 -0.00027
Cl32 0.01429 0.00634 -0.01648
Cl33 0.00145 -0.00039 -0.00043
Cl34 0.00504 0.00056 -0.00010
Cl35 0.00050 0.00083 0.00043
Cl36 0.00079 -0.00017 -0.00039
Mn1 -0.00010 -0.00034 0.00177
Mn2 -0.00033 0.00081 -0.00120
Mn3 0.00167 -0.00100 -0.00085
Mn4 -0.00172 0.00172 0.00021
Ni1 0.01729 -0.00024 -0.00086
Ni2 -0.00202 0.01146 0.00187
Ni3 0.01729 -0.00056 -0.00118
Ni4 0.00319 -0.00060 0.00052
Cu1 0.00470 -0.00068 -0.00083
Cu2 0.00037 0.00039 0.00121
Cu3 0.00087 -0.00023 0.00112
Cu4 -0.00033 -0.00137 -0.00053
Zn1 -0.00065 0.01210 0.00084
Zn2 -0.00136 0.00412 0.00207
Zn3 -0.00009 -0.01330 -0.00337
Zn4 -0.08396 -0.00040 0.00083
Zn5 -0.00024 -0.01214 -0.00187
Zn6 -0.00029 -0.00014 0.00069

Zn4 moved by -0.01500 0.00000 0.00001; energy -124500.283619
Cl1 0.00251 -0.00168 -0.00043
Cl2 0.00060 0.00017 -0.00001
Cl3 -0.01357 0.00498 -0.01526
Cl4 -0.00028 0.00019 0.00118
Cl5 -0.00302 -0.00078 -0.00121
Cl6 0.00062 0.00203 0.00109
Cl7 0.00038 -0.00077 -0.00053
Cl8 0.00472 0.00021 0.00103
Cl9 0.00062 0.00052 -0.00128
Cl10 0.00215 0.00186 -0.00012
Cl11 0.00006 -0.00016 0.00040
Cl12 -0.00063 0.00003 0.00013
Cl13 0.00184 0.00223 0.00101
Cl14 0.00020 -0.00028 -0.00085
Cl15 0.00459 0.00031 0.00085
Cl16 -0.00102 0.00023 0.00039
Cl17 0.00133 0.00051 0.00044
Cl18 -0.00310 0.00014 0.00089
Cl19 -0.00032 -0.00011 -0.00059
Cl20 -0.01336 0.00611 -0.01513
Cl21 -0.00002 -0.00045 0.00081
Cl22 0.00226 -0.00287 -0.00113
Cl23 -0.00057 0.00070 0.00124
Cl24 0.00077 -0.00032 -0.00142
Cl25 -0.00639 0.00058 0.00111
Cl26 -0.00011 -0.00067 -0.00140
Cl27 -0.01377 -0.00622 0.01603
Cl28 0.00027 0.00054 -0.00118
Cl29 0.00105 -0.00199 -0.00089
Cl30 0.00147 -0.00148 0.00018
Cl31 0.00061 -0.00030 -0.00170
Cl32 -0.01394 -0.00532 0.01631
Cl33 0.00054 -0.00049 -0.00057
Cl34 -0.00558 -0.00062 0.00011
Cl35 -0.00035 0.00052 0.00048
Cl36 -0.00015 -0.00044 -0.00036
Mn1 -0.00109 0.00125 0.00087
Mn2 0.00112 -0.00232 -0.00139
Mn3 0.00087 -0.00003 -0.00161
Mn4 0.00022 -0.00086 0.00247
Ni1 -0.01761 -0.00112 -0.00063
Ni2 0.00136 -0.01023 -0.00213
Ni3 -0.01750 0.00060 -0.00155
Ni4 -0.00457 -0.00050 0.00069
Cu1 -0.00321 -0.00074 -0.00082
Cu2 0.00015 0.00115 0.00058
Cu3 -0.00001 0.00050 0.00020
Cu4 -0.00099 0.00025 0.00027
Zn1 0.00264 -0.01270 -0.00258
Zn2 0.00001 0.00098 0.00196
Zn3 0.00174 0.01120 0.00082
Zn4 0.08441 0.00135 -0.00112
Zn5 0.00340 0.01235 0.00294
Zn6 -0.00137 0.00198 0.00141

Zn4 moved by -0.00480 0.01421 0.00001; energy -124500.283727
Cl1 0.00238 0.00051 -0.00017
Cl2 0.00045 0.00012 -0.00070
Cl3 -0.00498 0.00586 -0.00415
Cl4 -0.00046 0.00000 0.00004
Cl5 -0.00117 -0.00108 -0.00461
Cl6 -0.00053 0.00104 0.00048
Cl7 0.00074 -0.00115 -0.00079
Cl8 0.00150 0.00086 0.00131
Cl9 0.00038 0.00011 -0.00089
Cl10 -0.00103 0.00122 -0.00053
Cl11 -0.00034 -0.00084 0.00123
Cl12 -0.00138 -0.00200 -0.00169
Cl13 -0.00161 0.00148 0.00034
Cl14 -0.00024 -0.00071 -0.00054
Cl15 0.00154 0.00103 0.00101
Cl16 -0.00084 -0.00006 0.00001
Cl17 -0.00025 -0.00052 -0.00057
Cl18 -0.00132 -0.00084 -0.00270
Cl19 -0.00047 -0.00040 -0.00153
Cl20 -0.00492 0.00706 -0.00364
Cl21 0.00004 -0.00047 0.00005
Cl22 0.00297 -0.00048 -0.00098
Cl23 -0.00177 -0.00163 -0.00071
Cl24 0.00000 -0.00118 -0.00098
Cl25 -0.00225 0.02084 -0.00851
Cl26 0.00024 -0.00130 -0.00063
Cl27 -0.00290 0.00306 0.00484
Cl28 0.00009 0.00045 -0.00069
Cl29 0.00045 -0.00084 -0.00036
Cl30 0.00010 -0.00024 0.00096
Cl31 0.00036 -0.00052 -0.00124
Cl32 -0.00366 0.00364 0.00584
Cl33 0.00103 -0.00078 -0.00012
Cl34 -0.00109 0.02972 -0.00945
Cl35 0.00156 -0.00180 -0.00094
Cl36 0.00155 -0.00250 -0.00150
Mn1 -0.00151 0.00110 0.00100
Mn2 0.00229 -0.00096 -0.00056
Mn3 0.00050 0.00166 0.00009
Mn4 0.00075 -0.00018 0.00114
Ni1 -0.00565 -0.00338 -0.00197
Ni2 0.01085 -0.00174 0.00841
Ni3 -0.00544 -0.00240 -0.00268
Ni4 -0.00183 -0.00009 0.00191
Cu1 -0.00044 -0.00043 0.00041
Cu2 -0.00026 0.00231 0.00198
Cu3 -0.00027 0.00064 0.00050
Cu4 -0.00183 0.00041 0.00025
Zn1 0.01310 -0.00314 0.00878
Zn2 0.00117 0.00244 0.00282
Zn3 -0.01012 0.00400 0.00931
Zn4 0.02626 -0.06569 -0.01227
Zn5 -0.00959 0.00518 0.01198
Zn6 -0.00217 0.00261 0.00142

Zn4 moved by 0.00480 -0.01421 -0.00001; energy -124500.283718
Cl1 -0.00267 0.00042 0.00074
Cl2 -0.00015 0.00073 -0.00072
Cl3 0.00463 -0.00602 0.00478
Cl4 -0.00011 0.00041 0.00076
Cl5 0.00055 0.00025 0.00221
Cl6 -0.00092 -0.00021 0.00001
Cl7 -0.00002 -0.00006 -0.00006
Cl8 -0.00128 -0.00060 0.00080
Cl9 0.00057 -0.00009 -0.00064
Cl10 0.00102 -0.00156 -0.00076
Cl11 0.00013 0.00066 0.00007
Cl12 0.00086 0.00099 0.00125
Cl13 -0.00021 -0.00141 0.00051
Cl14 0.00026 -0.00061 -0.00031
Cl15 -0.00104 -0.00023 0.00066
Cl16 -0.00131 0.00070 0.00071
Cl17 0.00080 -0.00127 0.00015
Cl18 0.00009 0.00105 0.00433
Cl19 -0.00010 0.00009 -0.00076
Cl20 0.00507 -0.00674 0.00467
Cl21 -0.00038 0.00041 0.00039
Cl22 -0.00290 -0.00050 -0.00046
Cl23 0.00125 0.00303 0.00294
Cl24 0.00032 0.00054 -0.00130
Cl25 0.00211 -0.02297 0.01092
Cl26 0.00019 -0.00020 -0.00179
Cl27 0.00319 -0.00320 -0.00446
Cl28 0.00027 0.00046 -0.00026
Cl29 -0.00067 0.00018 0.00031
Cl30 -0.00055 0.00042 0.00127
Cl31 0.00074 -0.00032 -0.00074
Cl32 0.00292 -0.00258 -0.00470
Cl33 0.00096 -0.00008 -0.00087
Cl34 0.00069 -0.02662 0.00943
Cl35 -0.00142 0.00316 0.00188
Cl36 -0.00092 0.00189 0.00073
Mn1 0.00033 -0.00019 0.00164
Mn2 -0.00150 -0.00054 -0.00205
Mn3 0.00203 -0.00271 -0.00258
Mn4 -0.00224 0.00104 0.00156
Ni1 0.00509 0.00203 0.00048
Ni2 -0.01138 0.00288 -0.00862
Ni3 0.00546 0.00241 -0.00005
Ni4 0.00045 -0.00103 -0.00070
Cu1 0.00194 -0.00097 -0.00205
Cu2 0.00078 -0.00076 -0.00018
Cu3 0.00113 -0.00036 0.00082
Cu4 0.00053 -0.00153 -0.00052
Zn1 -0.01128 0.00265 -0.01061
Zn2 -0.00252 0.00266 0.00122
Zn3 0.01195 -0.00604 -0.01200
Zn4 -0.02585 0.06617 0.01199
Zn5 0.01257 -0.00502 -0.01077
Zn6 0.00050 -0.00078 0.00070

Zn4 moved by -0.00435 -0.00623 0.01293; energy -124500.283812
Cl1 0.00079 -0.00095 0.00180
Cl2 -0.00022 0.00055 -0.00108
Cl3 0.00385 -0.00387 0.01240
Cl4 -0.00037 0.00024 -0.00011
Cl5 -0.00116 -0.00232 -0.00031
Cl6 -0.00119 -0.00056 -0.00003
Cl7 0.00017 -0.00057 -0.00084
Cl8 0.00138 -0.00005 0.00255
Cl9 0.00081 0.00057 -0.00165
Cl10 0.00062 -0.00031 0.00108
Cl11 -0.00006 -0.00009 0.00034
Cl12 0.00007 -0.00028 0.00058
Cl13 -0.00040 -0.00016 0.00230
Cl14 0.00044 -0.00027 -0.00120
Cl15 0.00167 0.00002 0.00224
Cl16 -0.00104 0.00041 0.00009
Cl17 0.00021 -0.00178 -0.00028
Cl18 -0.00137 -0.00174 0.00175
Cl19 -0.00034 -0.00017 -0.00148
Cl20 0.00374 -0.00392 0.01231
Cl21 -0.00035 0.00021 0.00003
Cl22 0.00060 -0.00212 0.00091
Cl23 0.00021 0.00133 0.00204
Cl24 0.00053 -0.00027 -0.00128
Cl25 -0.00177 -0.01011 0.00929
Cl26 0.00015 0.00030 -0.00238
Cl27 -0.01209 -0.00824 0.02176
Cl28 0.00059 0.00047 -0.00154
Cl29 0.00094 -0.00223 -0.00069
Cl30 0.00159 -0.00181 0.00023
Cl31 0.00090 -0.00039 -0.00221
Cl32 -0.01251 -0.00722 0.02240
Cl33 0.00063 0.00006 -0.00174
Cl34 -0.00231 -0.01267 0.00772
Cl35 -0.00074 0.00136 0.00130
Cl36 -0.00060 0.00027 0.00030
Mn1 -0.00001 0.00030 0.00307
Mn2 -0.00011 -0.00076 -0.00089
Mn3 0.00171 -0.00011 -0.00131
Mn4 -0.00175 -0.00048 0.00410
Ni1 -0.00554 -0.00108 -0.01309
Ni2 -0.00299 0.00532 -0.00472
Ni3 -0.00508 -0.00004 -0.01385
Ni4 -0.00186 0.00024 -0.00049
Cu1 -0.00047 0.00004 -0.00206
Cu2 0.00068 0.00138 0.00083
Cu3 0.00104 0.00020 0.00224
Cu4 -0.00068 -0.00039 0.00040
Zn1 -0.00198 0.00518 -0.00615
Zn2 -0.00104 0.00272 0.00255
Zn3 0.00417 0.01148 -0.00514
Zn4 0.02581 0.01895 -0.05011
Zn5 0.00549 0.01258 -0.00358
Zn6 -0.00081 0.00077 0.00162

Zn4 moved by 0.00435 0.00623 -0.01293; energy -124500.283822
Cl1 -0.00106 0.00191 -0.00125
Cl2 0.00052 0.00031 -0.00033
Cl3 -0.00392 0.00369 -0.01167
Cl4 -0.00020 0.00017 0.00090
Cl5 0.00053 0.00148 -0.00205
Cl6 -0.00026 0.00140 0.00053
Cl7 0.00055 -0.00063 0.00000
Cl8 -0.00117 0.00031 -0.00044
Cl9 0.00013 -0.00056 0.00013
Cl10 -0.00062 -0.00006 -0.00238
Cl11 -0.00015 -0.00009 0.00095
Cl12 -0.00058 -0.00072 -0.00101
Cl13 -0.00143 0.00026 -0.00144
Cl14 -0.00041 -0.00105 0.00035
Cl15 -0.00116 0.00078 -0.00057
Cl16 -0.00110 0.00023 0.00063
Cl17 0.00034 -0.00001 -0.00013
Cl18 0.00016 0.00195 -0.00016
Cl19 -0.00023 -0.00013 -0.00081
Cl20 -0.00389 0.00427 -0.01140
Cl21 0.00002 -0.00028 0.00040
Cl22 -0.00055 0.00111 -0.00232
Cl23 -0.00074 0.00004 0.00017
Cl24 -0.00021 -0.00038 -0.00099
Cl25 0.00172 0.01028 -0.00701
Cl26 0.00027 -0.00179 -0.00004
Cl27 0.01086 0.00821 -0.02012
Cl28 -0.00023 0.00043 0.00059
Cl29 -0.00117 0.00154 0.00065
Cl30 -0.00206 0.00201 0.00201
Cl31 0.00020 -0.00044 0.00024
Cl32 0.01335 0.00811 -0.02260
Cl33 0.00137 -0.00093 0.00076
Cl34 0.00174 0.01314 -0.00758
Cl35 0.00088 0.00000 -0.00039
Cl36 0.00123 -0.00088 -0.00105
Mn1 -0.00117 0.00062 -0.00043
Mn2 0.00090 -0.00074 -0.00169
Mn3 0.00082 -0.00093 -0.00116
Mn4 0.00026 0.00134 -0.00141
Ni1 0.00503 -0.00029 0.01165
Ni2 0.00235 -0.00418 0.00442
Ni3 0.00506 0.00008 0.01106
Ni4 0.00048 -0.00135 0.00169
Cu1 0.00197 -0.00145 0.00042
Cu2 -0.00016 0.00017 0.00096
Cu3 -0.00019 0.00007 -0.00092
Cu4 -0.00063 -0.00073 -0.00065
Zn1 0.00395 -0.00567 0.00444
Zn2 -0.00032 0.00237 0.00148
Zn3 -0.00250 -0.01358 0.00261
Zn4 -0.02539 -0.01809 0.04990
Zn5 -0.00235 -0.01238 0.00462
Zn6 -0.00086 0.00105 0.00048

Zn5 moved by 0.01500 0.00000 -0.00001; energy -124500.283535
Cl1 -0.00083 0.00040 0.00055
Cl2 0.00010 0.00017 -0.00095
Cl3 -0.00266 0.00217 0.00094
Cl4 -0.00073 0.00087 -0.00047
Cl5 0.02529 -0.00559 0.02681
Cl6 -0.00055 0.00029 -0.00050
Cl7 0.00278 -0.00064 -0.00069
Cl8 -0.00134 -0.00132 0.00026
Cl9 0.00057 0.00018 -0.00075
Cl10 -0.00429 -0.00027 -0.00068
Cl11 -0.00020 -0.00049 0.00120
Cl12 -0.00263 -0.00282 -0.00064
Cl13 -0.00074 -0.00056 0.00000
Cl14 -0.00065 -0.00072 -0.00019
Cl15 -0.00199 -0.00160 0.00014
Cl16 -0.00117 -0.00004 0.00100
Cl17 -0.00420 -0.00107 -0.00027
Cl18 -0.00054 0.00021 0.00081
Cl19 -0.00112 -0.00149 -0.00166
Cl20 0.00211 0.00042 0.00042
Cl21 -0.00005 -0.00008 -0.00054
Cl22 0.01429 -0.00603 0.01598
Cl23 -0.00052 0.00120 0.00042
Cl24 -0.00259 0.00198 -0.00078
Cl25 0.00066 0.00033 0.00114
Cl26 0.00084 -0.00056 -0.00118
Cl27 0.00578 0.00064 -0.00059
Cl28 0.00053 0.00041 -0.00038
Cl29 0.01510 0.00480 -0.01712
Cl30 -0.00019 0.00006 0.00170
Cl31 -0.00096 0.00141 0.00023
Cl32 -0.00177 0.00229 0.00160
Cl33 0.00112 -0.00047 0.00011
Cl34 0.01286 0.00643 -0.01639
Cl35 0.00029 0.00057 0.00056
Cl36 0.00583 -0.00019 -0.00091
Mn1 -0.00046 -0.00023 0.00161
Mn2 0.00072 -0.00123 -0.00052
Mn3 0.00191 -0.00101 -0.00053
Mn4 -0.00048 -0.00068 0.00096
Ni1 0.00387 -0.00061 -0.00083
Ni2 0.01829 0.00112 -0.00052
Ni3 -0.00080 0.01070 0.00106
Ni4 0.01677 -0.00053 0.00091
Cu1 0.00027 0.00065 -0.00069
Cu2 -0.00081 0.01048 0.00263
Cu3 -0.00013 0.00130 0.00072
Cu4 -0.00162 0.00022 -0.00096
Zn1 0.00096 -0.00087 -0.00045
Zn2 0.00385 0.00270 0.00208
Zn3 0.00117 -0.00212 -0.00155
Zn4 -0.00161 -0.01191 -0.00213
Zn5 -0.09746 0.00257 -0.01055
Zn6 -0.00290 -0.01144 -0.00045

Zn5 moved by -0.01500 0.00000 0.00001; energy -124500.283489
Cl1 0.00056 0.00055 0.00002
Cl2 0.00021 0.00069 -0.00046
Cl3 0.00237 -0.00241 -0.00024
Cl4 0.00016 -0.00046 0.00126
Cl5 -0.02441 0.00469 -0.02730
Cl6 -0.00090 0.00055 0.00100
Cl7 -0.00207 -0.00057 -0.00014
Cl8 0.00155 0.00159 0.00185
Cl9 0.00038 -0.00016 -0.00077
Cl10 0.00429 -0.00009 -0.00061
Cl11 -0.00001 0.00031 0.00010
Cl12 0.00212 0.00180 0.00019
Cl13 -0.00109 0.00065 0.00084
Cl14 0.00067 -0.00061 -0.00066
Cl15 0.00250 0.00242 0.00154
Cl16 -0.00098 0.00068 -0.00028
Cl17 0.00475 -0.00073 -0.00016
Cl18 -0.00069 0.00000 0.00079
Cl19 0.00055 0.00118 -0.00063
Cl20 -0.00203 0.00002 0.00052
Cl21 -0.00029 0.00001 0.00098
Cl22 -0.01528 0.00508 -0.01874
Cl23 -0.00001 0.00018 0.00179
Cl24 0.00292 -0.00265 -0.00151
Cl25 -0.00075 0.00007 0.00126
Cl26 -0.00041 -0.00095 -0.00122
Cl27 -0.00551 -0.00051 0.00098
Cl28 -0.00017 0.00050 -0.00056
Cl29 -0.01646 -0.00537 0.01843
Cl30 -0.00026 0.00014 0.00052
Cl31 0.00206 -0.00226 -0.00220
Cl32 0.00108 -0.00128 -0.00049
Cl33 0.00086 -0.00040 -0.00110
Cl34 -0.01249 -0.00622 0.01516
Cl35 -0.00015 0.00078 0.00036
Cl36 -0.00521 -0.00054 0.00018
Mn1 -0.00074 0.00114 0.00102
Mn2 0.00007 -0.00028 -0.00208
Mn3 0.00062 -0.00003 -0.00194
Mn4 -0.00101 0.00155 0.00173
Ni1 -0.00438 -0.00076 -0.00067
Ni2 -0.01869 0.00007 0.00027
Ni3 0.00082 -0.01072 -0.00380
Ni4 -0.01835 -0.00057 0.00028
Cu1 0.00123 -0.00207 -0.00095
Cu2 0.00128 -0.00891 -0.00084
Cu3 0.00099 -0.00103 0.00060
Cu4 0.00032 -0.00134 0.00070
Zn1 0.00098 0.00033 -0.00129
Zn2 -0.00521 0.00241 0.00197
Zn3 0.00052 0.00007 -0.00101
Zn4 0.00203 0.01272 0.00186
Zn5 0.10033 -0.00262 0.01092
Zn6 0.00128 0.01333 0.00255

Zn5 moved by -0.00480 0.01421 0.00001; energy -124500.283843
Cl1 -0.00022 -0.00002 0.00051
Cl2 -0.00071 -0.00061 -0.00162
Cl3 0.00247 -0.00007 0.00001
Cl4 -0.00007 -0.00023 0.00037
Cl5 -0.00915 0.00438 -0.01059
Cl6 -0.00081 0.00014 0.00001
Cl7 0.00023 -0.00182 -0.00267
Cl8 -0.00013 0.00082 0.00079
Cl9 0.00073 -0.00046 -0.00112
Cl10 0.00140 0.00064 -0.00044
Cl11 -0.00013 -0.00002 0.00052
Cl12 -0.00132 0.00140 0.00048
Cl13 -0.00226 -0.00115 -0.00095
Cl14 -0.00021 -0.00157 -0.00016
Cl15 -0.00062 0.00209 0.00104
Cl16 -0.00113 0.00046 0.00008
Cl17 0.00183 0.00010 0.00002
Cl18 -0.00039 -0.00033 0.00027
Cl19 -0.00109 0.00024 -0.00132
Cl20 -0.00060 -0.00090 -0.00260
Cl21 -0.00021 -0.00031 0.00002
Cl22 -0.00578 0.00589 -0.00654
Cl23 -0.00009 0.00021 0.00104
Cl24 0.00255 -0.00054 -0.00140
Cl25 0.00143 -0.00223 -0.00026
Cl26 0.00159 -0.00347 -0.00223
Cl27 -0.00015 0.02026 -0.00815
Cl28 -0.00009 0.00019 0.00006
Cl29 -0.00544 0.00256 0.00755
Cl30 -0.00045 0.00003 0.00079
Cl31 0.00111 -0.00098 -0.00130
Cl32 0.00016 0.00015 0.00020
Cl33 0.00075 -0.00061 -0.00084
Cl34 -0.00312 0.00322 0.00502
Cl35 -0.00002 0.00028 0.00071
Cl36 -0.00178 0.00835 -0.00955
Mn1 -0.00102 0.00277 0.00230
Mn2 -0.00015 -0.00012 -0.00165
Mn3 0.00065 0.00010 -0.00146
Mn4 -0.00154 0.00201 0.00155
Ni1 -0.00146 -0.00058 0.00047
Ni2 -0.00669 -0.00267 -0.00082
Ni3 0.01061 -0.00329 0.00689
Ni4 -0.00688 -0.00314 -0.00089
Cu1 0.00230 -0.00102 -0.00008
Cu2 0.00998 -0.00182 0.00815
Cu3 0.00168 0.00011 0.00112
Cu4 0.00070 -0.00096 -0.00030
Zn1 0.00064 0.00193 0.00044
Zn2 -0.00124 0.00290 0.00299
Zn3 -0.00023 0.00026 -0.00056
Zn4 -0.01072 0.00556 0.01081
Zn5 0.03570 -0.04519 -0.00659
Zn6 -0.01062 0.00708 0.00990

Zn5 moved by 0.00480 -0.01421 -0.00001; energy -124500.283851
Cl1 -0.00005 0.00096 0.00006
Cl2 0.00100 0.00145 0.00020
Cl3 -0.00277 -0.00021 0.00069
Cl4 -0.00050 0.00063 0.00042
Cl5 0.00849 -0.00501 0.00820
Cl6 -0.00063 0.00070 0.00049
Cl7 0.00049 0.00062 0.00179
Cl8 0.00036 -0.00056 0.00132
Cl9 0.00022 0.00048 -0.00041
Cl10 -0.00140 -0.00101 -0.00086
Cl11 -0.00008 -0.00016 0.00077
Cl12 0.00079 -0.00238 -0.00090
Cl13 0.00044 0.00126 0.00181
Cl14 0.00023 0.00025 -0.00069
Cl15 0.00114 -0.00131 0.00063
Cl16 -0.00101 0.00018 0.00065
Cl17 -0.00127 -0.00189 -0.00044
Cl18 -0.00084 0.00053 0.00134
Cl19 0.00052 -0.00054 -0.00096
Cl20 0.00069 0.00133 0.00359
Cl21 -0.00012 0.00024 0.00041
Cl22 0.00583 -0.00701 0.00511
Cl23 -0.00044 0.00118 0.00117
Cl24 -0.00221 -0.00008 -0.00088
Cl25 -0.00153 0.00263 0.00268
Cl26 -0.00115 0.00196 -0.00019
Cl27 0.00021 -0.02277 0.00849
Cl28 0.00045 0.00072 -0.00101
Cl29 0.00515 -0.00330 -0.00752
Cl30 -0.00001 0.00016 0.00144
Cl31 -0.00001 0.00016 -0.00066
Cl32 -0.00086 0.00084 0.00090
Cl33 0.00124 -0.00026 -0.00016
Cl34 0.00257 -0.00299 -0.00502
Cl35 0.00017 0.00108 0.00021
Cl36 0.00248 -0.00754 0.00871
Mn1 -0.00016 -0.00184 0.00035
Mn2 0.00095 -0.00137 -0.00094
Mn3 0.00188 -0.00114 -0.00101
Mn4 0.00003 -0.00116 0.00116
Ni1 0.00095 -0.00077 -0.00197
Ni2 0.00601 0.00387 0.00056
Ni3 -0.01070 0.00338 -0.00967
Ni4 0.00555 0.00201 0.00208
Cu1 -0.00080 -0.00039 -0.00156
Cu2 -0.00936 0.00331 -0.00628
Cu3 -0.00081 0.00017 0.00021
Cu4 -0.00201 -0.00016 0.00003
Zn1 0.00129 -0.00248 -0.00220
Zn2 -0.00011 0.00218 0.00106
Zn3 0.00194 -0.00230 -0.00201
Zn4 0.01132 -0.00468 -0.01122
Zn5 -0.03237 0.04628 0.00770
Zn6 0.00880 -0.00525 -0.00765

Zn5 moved by -0.00435 -0.00623 0.01293; energy -124500.283801
Cl1 0.00024 0.00041 0.00019
Cl2 0.00025 0.00062 -0.00022
Cl3 0.00078 -0.00145 0.00222
Cl4 -0.00052 0.00052 0.00003
Cl5 0.01021 -0.00400 0.01738
Cl6 -0.00089 0.00035 -0.00015
Cl7 -0.00067 -0.00215 0.00014
Cl8 -0.00013 -0.00085 0.00094
Cl9 0.00031 0.00012 -0.00124
Cl10 0.00127 -0.00042 0.00070
Cl11 0.00006 0.00033 -0.00030
Cl12 0.00023 -0.00081 0.00133
Cl13 -0.00067 0.00012 0.00108
Cl14 0.00044 -0.00059 -0.00052
Cl15 0.00078 0.00022 0.00266
Cl16 -0.00085 0.00077 -0.00048
Cl17 0.00143 -0.00125 0.00109
Cl18 -0.00071 0.00003 0.00032
Cl19 -0.00010 -0.00097 -0.00112
Cl20 -0.00068 -0.00157 0.00126
Cl21 -0.00021 0.00007 -0.00019
Cl22 0.00541 -0.00478 0.01326
Cl23 -0.00046 0.00101 0.00083
Cl24 0.00133 -0.00172 0.00072
Cl25 -0.00092 0.00087 0.00209
Cl26 -0.00060 0.00000 -0.00053
Cl27 -0.00266 -0.00961 0.00754
Cl28 0.00041 0.00099 -0.00166
Cl29 -0.01469 -0.00679 0.02276
Cl30 0.00011 0.00004 0.00028
Cl31 0.00207 -0.00246 -0.00197
Cl32 0.00104 -0.00168 -0.00033
Cl33 0.00123 -0.00027 -0.00128
Cl34 -0.01169 -0.00848 0.02192
Cl35 0.00025 0.00134 -0.00045
Cl36 -0.00158 -0.00478 0.00715
Mn1 -0.00013 0.00068 0.00128
Mn2 0.00072 -0.00092 0.00042
Mn3 0.00155 -0.00072 0.00036
Mn4 -0.00087 0.00045 0.00195
Ni1 -0.00146 0.00014 -0.00198
Ni2 -0.00539 0.00071 -0.01296
Ni3 -0.00234 0.00529 -0.00567
Ni4 -0.00523 -0.00105 -0.01182
Cu1 0.00042 -0.00047 -0.00051
Cu2 -0.00194 0.00522 -0.00323
Cu3 0.00015 0.00004 0.00110
Cu4 -0.00144 -0.00091 0.00224
Zn1 0.00132 0.00036 -0.00095
Zn2 -0.00248 0.00346 0.00091
Zn3 0.00085 -0.00061 -0.00082
Zn4 0.00377 0.01311 -0.00423
Zn5 0.01980 0.00933 -0.05870
Zn6 0.00289 0.01270 -0.00276

Zn5 moved by 0.00435 0.00623 -0.01293; energy -124500.283800
Cl1 -0.00050 0.00053 0.00037
Cl2 0.00004 0.00023 -0.00119
Cl3 -0.00108 0.00121 -0.00154
Cl4 -0.00005 -0.00011 0.00076
Cl5 -0.01040 0.00328 -0.01967
Cl6 -0.00056 0.00049 0.00065
Cl7 0.00137 0.00094 -0.00098
Cl8 0.00034 0.00111 0.00116
Cl9 0.00064 -0.00010 -0.00028
Cl10 -0.00127 0.00006 -0.00199
Cl11 -0.00027 -0.00051 0.00159
Cl12 -0.00074 -0.00020 -0.00177
Cl13 -0.00115 -0.00003 -0.00024
Cl14 -0.00042 -0.00073 -0.00033
Cl15 -0.00028 0.00059 -0.00098
Cl16 -0.00129 -0.00013 0.00120
Cl17 -0.00087 -0.00055 -0.00150
Cl18 -0.00051 0.00018 0.00128
Cl19 -0.00047 0.00067 -0.00116
Cl20 0.00078 0.00201 -0.00030
Cl21 -0.00012 -0.00014 0.00063
Cl22 -0.00571 0.00370 -0.01480
Cl23 -0.00007 0.00037 0.00138
Cl24 -0.00100 0.00106 -0.00298
Cl25 0.00083 -0.00047 0.00031
Cl26 0.00103 -0.00151 -0.00188
Cl27 0.00293 0.00932 -0.00724
Cl28 -0.00005 -0.00008 0.00070
Cl29 0.01301 0.00635 -0.02164
Cl30 -0.00057 0.00015 0.00195
Cl31 -0.00096 0.00162 0.00000
Cl32 -0.00175 0.00269 0.00144
Cl33 0.00076 -0.00060 0.00029
Cl34 0.01267 0.00857 -0.02330
Cl35 -0.00011 0.00001 0.00138
Cl36 0.00221 0.00433 -0.00786
Mn1 -0.00106 0.00023 0.00135
Mn2 0.00009 -0.00058 -0.00301
Mn3 0.00097 -0.00032 -0.00284
Mn4 -0.00062 0.00040 0.00073
Ni1 0.00095 -0.00150 0.00049
Ni2 0.00477 0.00047 0.01276
Ni3 0.00234 -0.00521 0.00297
Ni4 0.00386 -0.00005 0.01297
Cu1 0.00109 -0.00093 -0.00112
Cu2 0.00244 -0.00373 0.00501
Cu3 0.00071 0.00023 0.00022
Cu4 0.00013 -0.00021 -0.00250
Zn1 0.00062 -0.00091 -0.00079
Zn2 0.00112 0.00164 0.00313
Zn3 0.00085 -0.00143 -0.00173
Zn4 -0.00332 -0.01229 0.00400
Zn5 -0.01684 -0.00931 0.06006
Zn6 -0.00453 -0.01083 0.00484

Zn6 moved by 0.01500 0.00000 -0.00001; energy -124500.283612
Cl1 -0.00029 0.00011 0.00063
Cl2 -0.00199 -0.00160 -0.00123
Cl3 -0.00065 -0.00003 0.00056
Cl4 -0.00015 -0.00022 0.00003
Cl5 -0.00210 0.00189 -0.00076
Cl6 -0.00096 0.00082 -0.00041
Cl7 0.01277 -0.00525 0.01543
Cl8 0.00025 0.00017 0.00046
Cl9 0.00239 0.00014 -0.00082
Cl10 -0.00125 -0.00151 -0.00125
Cl11 -0.00015 -0.00003 0.00070
Cl12 -0.00449 0.00000 0.00048
Cl13 -0.00116 0.00029 -0.00009
Cl14 -0.00290 0.00160 0.00041
Cl15 0.00054 -0.00017 0.00055
Cl16 -0.00121 0.00043 0.00059
Cl17 -0.00248 -0.00303 -0.00073
Cl18 -0.00087 -0.00033 0.00126
Cl19 -0.00507 -0.00068 -0.00202
Cl20 0.00004 0.00035 0.00047
Cl21 -0.00098 -0.00135 -0.00048
Cl22 0.00205 -0.00046 -0.00084
Cl23 -0.00031 0.00084 0.00015
Cl24 0.01330 -0.00515 0.01494
Cl25 0.00025 0.00021 0.00142
Cl26 0.00597 -0.00076 -0.00111
Cl27 0.00068 0.00009 0.00019
Cl28 0.00046 0.00095 -0.00032
Cl29 0.00528 0.00034 -0.00021
Cl30 0.00032 0.00011 0.00131
Cl31 0.01270 0.00467 -0.01646
Cl32 -0.00042 0.00041 0.00125
Cl33 -0.00049 0.00071 0.00021
Cl34 -0.00131 0.00178 0.00088
Cl35 0.00004 0.00053 0.00106
Cl36 0.01504 0.00467 -0.01760
Mn1 -0.00223 0.01101 0.00293
Mn2 0.00080 -0.00133 -0.00086
Mn3 0.00057 0.00089 -0.00103
Mn4 -0.00132 -0.01046 -0.00057
Ni1 -0.00090 0.00062 -0.00063
Ni2 0.00343 -0.00010 -0.00015
Ni3 0.00002 -0.00025 -0.00101
Ni4 -0.00193 0.01032 0.00231
Cu1 0.00093 -0.00102 -0.00048
Cu2 0.01707 0.00007 0.00109
Cu3 0.00373 0.00080 0.00055
Cu4 -0.00037 -0.00115 -0.00057
Zn1 0.00167 -0.00116 -0.00052
Zn2 0.02022 0.00284 0.00168
Zn3 -0.00011 0.00021 -0.00211
Zn4 0.00077 -0.00079 -0.00051
Zn5 -0.00057 -0.01091 -0.00113
Zn6 -0.08469 -0.00014 0.00235

Zn6 moved by -0.01500 0.00000 0.00001; energy -124500.283638
Cl1 0.00002 0.00083 -0.00006
Cl2 0.00228 0.00244 -0.00019
Cl3 0.00036 -0.00022 0.00013
Cl4 -0.00042 0.00063 0.00076
Cl5 0.00149 -0.00270 -0.00160
Cl6 -0.00048 0.00003 0.00090
Cl7 -0.01104 0.00408 -0.01509
Cl8 -0.00004 0.00009 0.00165
Cl9 -0.00144 -0.00013 -0.00070
Cl10 0.00125 0.00115 -0.00004
Cl11 -0.00006 -0.00015 0.00060
Cl12 0.00399 -0.00101 -0.00090
Cl13 -0.00066 -0.00020 0.00094
Cl14 0.00292 -0.00294 -0.00127
Cl15 -0.00004 0.00097 0.00112
Cl16 -0.00094 0.00021 0.00013
Cl17 0.00304 0.00125 0.00032
Cl18 -0.00036 0.00054 0.00034
Cl19 0.00451 0.00037 -0.00027
Cl20 0.00004 0.00008 0.00049
Cl21 0.00065 0.00128 0.00092
Cl22 -0.00201 -0.00054 -0.00060
Cl23 -0.00022 0.00054 0.00207
Cl24 -0.01407 0.00445 -0.01852
Cl25 -0.00034 0.00019 0.00099
Cl26 -0.00553 -0.00094 -0.00125
Cl27 -0.00043 -0.00020 0.00022
Cl28 -0.00010 -0.00004 -0.00062
Cl29 -0.00549 -0.00077 0.00013
Cl30 -0.00078 0.00009 0.00092
Cl31 -0.01261 -0.00551 0.01574
Cl32 -0.00028 0.00060 -0.00015
Cl33 0.00248 -0.00159 -0.00120
Cl34 0.00078 -0.00158 -0.00090
Cl35 0.00010 0.00082 -0.00014
Cl36 -0.01325 -0.00530 0.01555
Mn1 0.00098 -0.01006 -0.00031
Mn2 -0.00002 -0.00017 -0.00174
Mn3 0.00197 -0.00193 -0.00145
Mn4 -0.00012 0.01136 0.00325
Ni1 0.00039 -0.00198 -0.00086
Ni2 -0.00404 0.00128 -0.00012
Ni3 -0.00004 0.00029 -0.00172
Ni4 0.00060 -0.01147 -0.00111
Cu1 0.00056 -0.00039 -0.00116
Cu2 -0.01637 0.00146 0.00070
Cu3 -0.00287 -0.00052 0.00079
Cu4 -0.00094 0.00002 0.00031
Zn1 0.00026 0.00061 -0.00122
Zn2 -0.02176 0.00227 0.00236
Zn3 0.00181 -0.00225 -0.00045
Zn4 -0.00031 0.00166 0.00025
Zn5 0.00362 0.01101 0.00222
Zn6 0.08294 0.00197 -0.00011

Zn6 moved by -0.00480 0.01421 0.00001; energy -124500.283767
Cl1 -0.00040 0.00044 0.00024
Cl2 -0.00080 0.00148 -0.00073
Cl3 -0.00030 -0.00108 0.00055
Cl4 -0.00132 -0.00151 -0.00094
Cl5 0.00262 -0.00063 -0.00150
Cl6 -0.00049 0.00005 0.00011
Cl7 -0.00423 0.00552 -0.00450
Cl8 -0.00016 -0.00010 0.00069
Cl9 -0.00004 -0.00115 -0.00375
Cl10 -0.00042 0.00023 -0.00098
Cl11 0.00013 -0.00042 0.00036
Cl12 0.00098 -0.00004 -0.00035
Cl13 -0.00065 -0.00032 0.00036
Cl14 0.00256 -0.00066 -0.00082
Cl15 -0.00091 -0.00100 -0.00064
Cl16 -0.00134 -0.00051 0.00095
Cl17 -0.00052 0.00057 -0.00003
Cl18 -0.00064 0.00024 0.00083
Cl19 0.00120 0.00071 -0.00066
Cl20 0.00041 -0.00031 0.00018
Cl21 -0.00049 0.00020 0.00003
Cl22 -0.00062 -0.00159 -0.00385
Cl23 -0.00031 0.00050 0.00094
Cl24 -0.00437 0.00567 -0.00537
Cl25 0.00000 -0.00040 0.00178
Cl26 -0.00182 0.02036 -0.01161
Cl27 0.00157 -0.00256 -0.00084
Cl28 0.00138 -0.00177 -0.00150
Cl29 -0.00081 0.02439 -0.00978
Cl30 -0.00027 -0.00018 0.00144
Cl31 -0.00243 0.00261 0.00438
Cl32 -0.00064 0.00037 0.00032
Cl33 0.00166 -0.00082 -0.00102
Cl34 0.00024 -0.00048 -0.00038
Cl35 -0.00009 0.00067 0.00032
Cl36 -0.00329 0.00275 0.00532
Mn1 0.01097 -0.00128 0.01043
Mn2 -0.00041 0.00123 -0.00036
Mn3 0.00295 -0.00062 -0.00079
Mn4 -0.01128 0.00566 0.01163
Ni1 0.00148 -0.00085 -0.00007
Ni2 -0.00135 0.00132 0.00118
Ni3 -0.00060 0.00184 -0.00033
Ni4 0.01018 -0.00276 0.00907
Cu1 0.00016 -0.00031 -0.00098
Cu2 -0.00511 -0.00109 -0.00051
Cu3 -0.00059 0.00032 0.00187
Cu4 -0.00156 0.00038 0.00002
Zn1 -0.00011 0.00039 -0.00128
Zn2 -0.00711 -0.00063 0.00063
Zn3 0.00243 -0.00157 -0.00167
Zn4 -0.00094 0.00219 0.00014
Zn5 -0.00944 0.00577 0.01106
Zn6 0.02493 -0.06121 -0.00957

Zn6 moved by 0.00480 -0.01421 -0.00001; energy -124500.283731
Cl1 0.00013 0.00051 0.00032
Cl2 0.00108 -0.00061 -0.00069
Cl3 0.00001 0.00082 0.00015
Cl4 0.00075 0.00190 0.00171
Cl5 -0.00327 -0.00022 -0.00086
Cl6 -0.00096 0.00079 0.00039
Cl7 0.00488 -0.00662 0.00358
Cl8 0.00038 0.00037 0.00143
Cl9 0.00099 0.00117 0.00220
Cl10 0.00043 -0.00060 -0.00032
Cl11 -0.00034 0.00024 0.00093
Cl12 -0.00149 -0.00097 -0.00008
Cl13 -0.00117 0.00041 0.00049
Cl14 -0.00252 -0.00063 -0.00004
Cl15 0.00142 0.00181 0.00232
Cl16 -0.00080 0.00116 -0.00024
Cl17 0.00108 -0.00239 -0.00039
Cl18 -0.00059 -0.00004 0.00078
Cl19 -0.00176 -0.00101 -0.00163
Cl20 -0.00033 0.00074 0.00078
Cl21 0.00015 -0.00026 0.00040
Cl22 0.00068 0.00059 0.00245
Cl23 -0.00022 0.00088 0.00127
Cl24 0.00477 -0.00641 0.00318
Cl25 -0.00010 0.00080 0.00064
Cl26 0.00231 -0.01941 0.00913
Cl27 -0.00133 0.00246 0.00127
Cl28 -0.00102 0.00268 0.00054
Cl29 0.00046 -0.02785 0.00976
Cl30 -0.00019 0.00038 0.00079
Cl31 0.00356 -0.00350 -0.00638
Cl32 -0.00006 0.00063 0.00079
Cl33 0.00033 -0.00004 0.00003
Cl34 -0.00077 0.00066 0.00036
Cl35 0.00024 0.00069 0.00060
Cl36 0.00391 -0.00331 -0.00608
Mn1 -0.01206 0.00215 -0.00772
Mn2 0.00120 -0.00272 -0.00222
Mn3 -0.00041 -0.00041 -0.00167
Mn4 0.00968 -0.00480 -0.00882
Ni1 -0.00199 -0.00052 -0.00143
Ni2 0.00074 -0.00012 -0.00145
Ni3 0.00058 -0.00181 -0.00241
Ni4 -0.01164 0.00169 -0.00793
Cu1 0.00134 -0.00110 -0.00065
Cu2 0.00558 0.00266 0.00230
Cu3 0.00145 -0.00006 -0.00054
Cu4 0.00025 -0.00150 -0.00026
Zn1 0.00204 -0.00094 -0.00047
Zn2 0.00582 0.00571 0.00340
Zn3 -0.00073 -0.00047 -0.00089
Zn4 0.00142 -0.00131 -0.00043
Zn5 0.01267 -0.00564 -0.01010
Zn6 -0.02659 0.06337 0.01174

Zn6 moved by -0.00435 -0.00623 0.01293; energy -124500.283840
Cl1 0.00024 0.00070 -0.00042
Cl2 0.00084 0.00003 0.00056
Cl3 0.00019 -0.00006 0.00019
Cl4 0.00008 0.00062 0.00113
Cl5 -0.00016 -0.00159 0.00027
Cl6 -0.00096 0.00067 0.00014
Cl7 0.00183 -0.00370 0.00995
Cl8 0.00003 0.00012 0.00070
Cl9 -0.00030 -0.00135 -0.00006
Cl10 -0.00002 -0.00110 -0.00068
Cl11 -0.00016 0.00006 0.00034
Cl12 0.00110 -0.00107 0.00003
Cl13 -0.00122 0.00015 0.00019
Cl14 0.00082 -0.00218 0.00124
Cl15 0.00063 0.00063 0.00156
Cl16 -0.00101 0.00040 0.00005
Cl17 0.00113 -0.00118 0.00187
Cl18 -0.00019 0.00064 -0.00024
Cl19 0.00148 -0.00029 -0.00015
Cl20 -0.00018 0.00027 0.00007
Cl21 -0.00020 -0.00060 0.00015
Cl22 -0.00039 -0.00185 0.00044
Cl23 -0.00032 0.00086 0.00063
Cl24 0.00374 -0.00393 0.01208
Cl25 -0.00008 0.00105 0.00008
Cl26 -0.00145 -0.01021 0.00743
Cl27 -0.00077 0.00072 0.00092
Cl28 -0.00047 0.00073 0.00005
Cl29 -0.00216 -0.01273 0.00758
Cl30 -0.00057 0.00045 -0.00005
Cl31 -0.01173 -0.00718 0.02357
Cl32 0.00004 0.00057 -0.00054
Cl33 0.00227 -0.00192 -0.00101
Cl34 0.00062 -0.00162 -0.00064
Cl35 0.00047 0.00085 -0.00046
Cl36 -0.00913 -0.00683 0.01954
Mn1 -0.00385 0.00418 -0.00370
Mn2 0.00089 -0.00053 -0.00121
Mn3 0.00074 -0.00074 -0.00079
Mn4 0.00276 0.01136 -0.00257
Ni1 -0.00062 -0.00038 -0.00041
Ni2 -0.00138 0.00173 -0.00124
Ni3 0.00039 0.00043 -0.00148
Ni4 -0.00375 0.00407 -0.00395
Cu1 0.00144 -0.00069 0.00055
Cu2 -0.00446 0.00060 -0.01132
Cu3 -0.00054 0.00062 -0.00034
Cu4 -0.00067 -0.00062 0.00050
Zn1 0.00143 -0.00046 0.00084
Zn2 -0.00755 0.00253 -0.01196
Zn3 -0.00017 -0.00185 0.00121
Zn4 0.00020 0.00042 0.00047
Zn5 0.00599 0.00982 -0.00396
Zn6 0.02507 0.01933 -0.04716

Zn6 moved by 0.00435 0.00623 -0.01293; energy -124500.283818
Cl1 -0.00051 0.00024 0.00099
Cl2 -0.00054 0.00082 -0.00198
Cl3 -0.00048 -0.00020 0.00050
Cl4 -0.00065 -0.00021 -0.00034
Cl5 -0.00046 0.00077 -0.00265
Cl6 -0.00049 0.00017 0.00036
Cl7 -0.00093 0.00256 -0.01078
Cl8 0.00019 0.00014 0.00140
Cl9 0.00124 0.00136 -0.00146
Cl10 0.00002 0.00073 -0.00061
Cl11 -0.00006 -0.00024 0.00095
Cl12 -0.00163 0.00007 -0.00045
Cl13 -0.00060 -0.00006 0.00066
Cl14 -0.00080 0.00085 -0.00207
Cl15 -0.00013 0.00016 0.00011
Cl16 -0.00114 0.00024 0.00068
Cl17 -0.00058 -0.00062 -0.00228
Cl18 -0.00103 -0.00043 0.00184
Cl19 -0.00201 -0.00001 -0.00212
Cl20 0.00026 0.00016 0.00089
Cl21 -0.00014 0.00054 0.00029
Cl22 0.00044 0.00086 -0.00188
Cl23 -0.00021 0.00052 0.00158
Cl24 -0.00365 0.00320 -0.01438
Cl25 -0.00001 -0.00065 0.00234
Cl26 0.00184 0.00900 -0.00971
Cl27 0.00102 -0.00082 -0.00051
Cl28 0.00083 0.00018 -0.00099
Cl29 0.00198 0.01175 -0.00779
Cl30 0.00011 -0.00025 0.00226
Cl31 0.01128 0.00647 -0.02415
Cl32 -0.00074 0.00043 0.00164
Cl33 -0.00027 0.00104 0.00002
Cl34 -0.00114 0.00182 0.00062
Cl35 -0.00033 0.00050 0.00139
Cl36 0.01112 0.00610 -0.02139
Mn1 0.00263 -0.00331 0.00631
Mn2 -0.00010 -0.00097 -0.00139
Mn3 0.00179 -0.00031 -0.00169
Mn4 -0.00423 -0.01046 0.00522
Ni1 0.00012 -0.00098 -0.00108
Ni2 0.00077 -0.00055 0.00097
Ni3 -0.00041 -0.00040 -0.00125
Ni4 0.00240 -0.00514 0.00517
Cu1 0.00007 -0.00072 -0.00218
Cu2 0.00498 0.00093 0.01317
Cu3 0.00140 -0.00035 0.00166
Cu4 -0.00064 -0.00051 -0.00077
Zn1 0.00049 -0.00008 -0.00259
Zn2 0.00619 0.00258 0.01592
Zn3 0.00187 -0.00019 -0.00377
Zn4 0.00026 0.00046 -0.00074
Zn5 -0.00292 -0.00971 0.00507
Zn6 -0.02651 -0.01749 0.04901
```

The force constants are Φ(iα, jβ) = −ΔF(jβ)/Δu(iα), with the forces at rest taken off. In the first cell the force on Cl1 changes by -0.07538 eV/Å along its shift, so its spring that way is 0.07538/0.015 = 5.025 eV/Å² from this one sense. The two senses are averaged, and symmetry supplies the other atoms.

An exact Φ is symmetric, and each row sums to zero over the atoms, since moving the whole crystal costs nothing. The raw one is asymmetric by 0.0003 eV/Å² in root mean square and 0.0044 at most, and its sums miss zero by up to 0.00082. Both faults were taken out. That repair, weighted by the masses and applied to a mode's eigenvector, measures the mode's noise, which is taken as no less than the root-mean-square asymmetry divided by the mode's mean mass, weighted by the squared displacements. For the lowest mode its size is 3.54e-05 eV/Å²/amu, which is worth 521.47 × √3.54e-05 = 3.1 cm⁻¹. A mode whose frequency is under its own noise can't be told from zero.

Each site's own block of Φ gives the springs that hold it when all other atoms stand still, and the frequencies at which it would rattle alone:

| Site | Atoms | Principal springs (eV/Å²) | Lone frequencies (cm⁻¹) |
| --- | --- | --- | --- |
| Cl1 | 1 | 4.53 4.97 6.16 | 187 195 217 |
| Cl2 | 1 | 2.33 6.41 6.90 | 134 222 230 |
| Cl3 | 1 | 4.97 5.35 6.26 | 195 203 219 |
| Cl4 | 1 | 4.12 4.58 5.76 | 178 187 210 |
| Cl5 | 1 | 3.83 5.66 6.86 | 171 208 229 |
| Cl6 | 1 | 4.30 4.92 5.85 | 182 194 212 |
| Cl7 | 1 | 4.23 4.85 5.89 | 180 193 213 |
| Cl8 | 1 | 4.16 6.08 6.98 | 179 216 231 |
| Cl9 | 1 | 4.13 4.58 5.75 | 178 187 210 |
| Cl10 | 1 | 5.34 5.53 6.45 | 202 206 222 |
| Cl11 | 1 | 2.28 6.46 6.85 | 132 223 229 |
| Cl12 | 1 | 4.59 4.97 6.14 | 188 195 217 |
| Cl13 | 1 | 4.08 5.10 6.44 | 177 198 222 |
| Cl14 | 1 | 3.63 5.20 5.95 | 167 200 214 |
| Cl15 | 1 | 5.46 5.60 6.51 | 205 207 223 |
| Cl16 | 1 | 2.51 6.39 6.92 | 139 221 230 |
| Cl17 | 1 | 5.13 5.43 6.29 | 198 204 220 |
| Cl18 | 1 | 4.30 4.57 5.85 | 182 187 212 |
| Cl19 | 1 | 3.11 5.81 7.00 | 154 211 232 |
| Cl20 | 1 | 4.76 5.14 6.19 | 191 199 218 |
| Cl21 | 1 | 3.99 5.05 5.75 | 175 197 210 |
| Cl22 | 1 | 4.82 5.10 6.16 | 192 198 217 |
| Cl23 | 1 | 3.78 4.59 5.81 | 170 188 211 |
| Cl24 | 1 | 4.19 4.90 6.07 | 179 194 216 |
| Cl25 | 1 | 4.14 4.50 5.95 | 178 186 214 |
| Cl26 | 1 | 3.85 4.59 5.77 | 172 188 210 |
| Cl27 | 1 | 4.50 5.07 6.13 | 186 197 217 |
| Cl28 | 1 | 3.99 5.08 5.74 | 175 197 210 |
| Cl29 | 1 | 4.85 5.19 6.13 | 193 200 217 |
| Cl30 | 1 | 3.14 5.82 6.96 | 155 211 231 |
| Cl31 | 1 | 4.33 4.67 5.82 | 182 189 211 |
| Cl32 | 1 | 4.93 5.03 6.09 | 195 196 216 |
| Cl33 | 1 | 2.49 6.39 6.96 | 138 221 231 |
| Cl34 | 1 | 4.80 5.05 6.22 | 192 197 218 |
| Cl35 | 1 | 3.64 5.28 5.96 | 167 201 214 |
| Cl36 | 1 | 3.38 5.16 6.47 | 161 199 223 |
| Mn1 | 1 | 4.25 6.23 7.57 | 145 176 194 |
| Mn2 | 1 | 4.25 6.26 7.60 | 145 176 194 |
| Mn3 | 1 | 4.22 6.22 7.44 | 144 175 192 |
| Mn4 | 1 | 4.24 6.25 7.44 | 145 176 192 |
| Ni1 | 1 | 6.16 7.48 8.60 | 169 186 200 |
| Ni2 | 1 | 6.21 7.47 8.43 | 170 186 198 |
| Ni3 | 1 | 5.52 7.70 9.14 | 160 189 206 |
| Ni4 | 1 | 6.39 7.76 7.97 | 172 190 192 |
| Cu1 | 1 | 2.50 8.50 9.90 | 103 191 206 |
| Cu2 | 1 | 2.44 8.41 10.06 | 102 190 207 |
| Cu3 | 1 | 2.07 7.64 11.06 | 94 181 218 |
| Cu4 | 1 | 2.08 7.77 10.97 | 94 182 217 |
| Zn1 | 1 | 3.47 5.00 5.53 | 120 144 152 |
| Zn2 | 1 | 3.34 4.81 5.80 | 118 142 155 |
| Zn3 | 1 | 3.34 4.77 5.87 | 118 141 156 |
| Zn4 | 1 | 3.59 5.31 5.62 | 122 149 153 |
| Zn5 | 1 | 2.88 5.17 6.90 | 109 147 169 |
| Zn6 | 1 | 3.47 4.97 5.59 | 120 144 153 |

#### The modes

Dividing Φ by the square roots of the two masses gives the dynamical matrix, whose eigenvalues are the squared frequencies. Three are the crystal's rigid translations, which leaves 159 optical modes. The matrix was first split by the point group's representations, so that each mode has a label however close two frequencies lie. By symmetry the optical modes are 159A, allowed in both Raman and infrared spectra.

For the highest mode the eigenvalue is 0.3390 eV/Å²/amu, and 521.47 × √0.3390 = 303.6 cm⁻¹. These are transverse frequencies, without the field of a long polar wave. The number of atoms that take part is the inverse of the sum of the squares of their shares of the kinetic energy.

| Mode | cm⁻¹ | THz | Symmetry | Allowed in | Atoms taking part | Kinetic energy and motion |
| --- | --- | --- | --- | --- | --- | --- |
| 1 | 50.0 | 1.50 | A | Raman and infrared | 29.3 | Cl 49%, Zn 30% |
| 2 | 50.4 | 1.51 | A | Raman and infrared | 36.2 | Cl 52%, Mn 16% |
| 3 | 51.2 | 1.53 | A | Raman and infrared | 31.1 | Cl 47%, Zn 27% |
| 4 | 51.7 | 1.55 | A | Raman and infrared | 31.9 | Cl 50%, Zn 16% |
| 5 | 57.2 | 1.71 | A | Raman and infrared | 13.6 | Cl 39%, Mn 37%, Zn 21% |
| 6 | 57.6 | 1.73 | A | Raman and infrared | 10.5 | Zn 39%, Cl 36%, Mn 21% |
| 7 | 60.2 | 1.80 | A | Raman and infrared | 18.1 | Cl 35%, Mn 32%, Zn 16% |
| 8 | 61.0 | 1.83 | A | Raman and infrared | 6.6 | Zn 55%, Cl 30% |
| 9 | 62.5 | 1.87 | A | Raman and infrared | 9.4 | Zn 44%, Cl 30%, Mn 23% |
| 10 | 63.2 | 1.89 | A | Raman and infrared | 12.7 | Mn 33%, Cl 31%, Zn 30% |
| 11 | 65.9 | 1.98 | A | Raman and infrared | 6.3 | Zn 68%, Cl 19% |
| 12 | 69.7 | 2.09 | A | Raman and infrared | 20.2 | Cl 34%, Zn 25%, Cu 22% |
| 13 | 71.7 | 2.15 | A | Raman and infrared | 12.1 | Cu 44%, Cl 31% |
| 14 | 72.5 | 2.17 | A | Raman and infrared | 9.5 | Cu 47%, Cl 25% |
| 15 | 75.4 | 2.26 | A | Raman and infrared | 15.6 | Cu 36%, Cl 32%, Zn 18% |
| 16 | 76.4 | 2.29 | A | Raman and infrared | 27.8 | Cl 38%, Zn 24%, Mn 20% |
| 17 | 76.6 | 2.30 | A | Raman and infrared | 26.3 | Cl 40%, Zn 25%, Cu 19% |
| 18 | 79.8 | 2.39 | A | Raman and infrared | 16.6 | Zn 32%, Cl 26%, Cu 21% |
| 19 | 81.1 | 2.43 | A | Raman and infrared | 22.3 | Cl 32%, Cu 28%, Zn 27% |
| 20 | 81.7 | 2.45 | A | Raman and infrared | 21.8 | Cl 39%, Cu 25%, Mn 19% |
| 21 | 83.5 | 2.50 | A | Raman and infrared | 21.5 | Cl 35%, Zn 34%, Mn 24% |
| 22 | 85.1 | 2.55 | A | Raman and infrared | 22.1 | Zn 33%, Cl 32%, Ni 17% |
| 23 | 86.2 | 2.59 | A | Raman and infrared | 26.1 | Cl 40%, Cu 26%, Zn 19% |
| 24 | 87.3 | 2.62 | A | Raman and infrared | 22.6 | Cl 37%, Cu 23%, Zn 20% |
| 25 | 88.8 | 2.66 | A | Raman and infrared | 29.6 | Cl 45%, Cu 20%, Mn 16% |
| 26 | 90.4 | 2.71 | A | Raman and infrared | 19.8 | Cl 33%, Zn 28%, Cu 21% |
| 27 | 91.3 | 2.74 | A | Raman and infrared | 27.1 | Cl 38%, Zn 21%, Ni 17% |
| 28 | 97.2 | 2.92 | A | Raman and infrared | 25.5 | Cl 36%, Zn 33% |
| 29 | 98.3 | 2.95 | A | Raman and infrared | 18.9 | Cl 40%, Cu 30%, Zn 21% |
| 30 | 99.4 | 2.98 | A | Raman and infrared | 15.1 | Cl 41%, Ni 34% |
| 31 | 103.1 | 3.09 | A | Raman and infrared | 21.2 | Cl 52%, Ni 17%, Cu 17% |
| 32 | 104.0 | 3.12 | A | Raman and infrared | 18.5 | Cl 39%, Ni 37%, Zn 16% |
| 33 | 105.2 | 3.15 | A | Raman and infrared | 26.7 | Cl 44%, Ni 18%, Zn 17% |
| 34 | 107.2 | 3.21 | A | Raman and infrared | 27.9 | Cl 38%, Zn 28%, Ni 19% |
| 35 | 112.6 | 3.38 | A | Raman and infrared | 17.6 | Cl 63%, Cu 20% |
| 36 | 113.2 | 3.39 | A | Raman and infrared | 26.2 | Cl 51%, Zn 26%, Mn 16% |
| 37 | 116.8 | 3.50 | A | Raman and infrared | 16.6 | Cl 63%, Zn 17% |
| 38 | 119.0 | 3.57 | A | Raman and infrared | 24.2 | Cl 55%, Zn 22% |
| 39 | 121.5 | 3.64 | A | Raman and infrared | 28.1 | Cl 70% |
| 40 | 123.2 | 3.69 | A | Raman and infrared | 31.2 | Cl 68%, Zn 17% |
| 41 | 124.5 | 3.73 | A | Raman and infrared | 32.2 | Cl 64% |
| 42 | 125.1 | 3.75 | A | Raman and infrared | 24.8 | Cl 61% |
| 43 | 127.2 | 3.81 | A | Raman and infrared | 25.5 | Cl 67%, Zn 16% |
| 44 | 128.9 | 3.86 | A | Raman and infrared | 28.5 | Cl 68%, Zn 17% |
| 45 | 130.8 | 3.92 | A | Raman and infrared | 26.0 | Cl 53%, Zn 25%, Mn 15% |
| 46 | 132.6 | 3.97 | A | Raman and infrared | 18.4 | Cl 48%, Mn 24%, Zn 21% |
| 47 | 134.6 | 4.04 | A | Raman and infrared | 28.4 | Cl 68% |
| 48 | 136.8 | 4.10 | A | Raman and infrared | 28.9 | Cl 63%, Zn 17% |
| 49 | 137.6 | 4.13 | A | Raman and infrared | 24.0 | Cl 56%, Zn 32% |
| 50 | 138.9 | 4.16 | A | Raman and infrared | 33.1 | Cl 57%, Cu 16% |
| 51 | 139.4 | 4.18 | A | Raman and infrared | 27.4 | Cl 60%, Cu 16%, Zn 15% |
| 52 | 140.5 | 4.21 | A | Raman and infrared | 29.6 | Cl 64% |
| 53 | 141.7 | 4.25 | A | Raman and infrared | 19.7 | Cl 53%, Zn 24%, Cu 19% |
| 54 | 143.0 | 4.29 | A | Raman and infrared | 22.5 | Cl 55%, Mn 16%, Zn 15% |
| 55 | 143.6 | 4.31 | A | Raman and infrared | 33.1 | Cl 66%, Zn 22% |
| 56 | 145.2 | 4.35 | A | Raman and infrared | 26.8 | Cl 71% |
| 57 | 146.0 | 4.38 | A | Raman and infrared | 28.0 | Cl 69%, Mn 17% |
| 58 | 147.2 | 4.41 | A | Raman and infrared | 30.3 | Cl 64%, Zn 19% |
| 59 | 148.4 | 4.45 | A | Raman and infrared | 20.6 | Cl 75% |
| 60 | 148.6 | 4.46 | A | Raman and infrared | 29.7 | Cl 68% |
| 61 | 150.7 | 4.52 | A | Raman and infrared | 25.4 | Cl 68%, Ni 17% |
| 62 | 151.4 | 4.54 | A | Raman and infrared | 23.6 | Cl 77% |
| 63 | 152.5 | 4.57 | A | Raman and infrared | 25.9 | Cl 75% |
| 64 | 153.2 | 4.59 | A | Raman and infrared | 26.1 | Cl 85% |
| 65 | 154.8 | 4.64 | A | Raman and infrared | 26.9 | Cl 72%, Ni 21% |
| 66 | 156.0 | 4.68 | A | Raman and infrared | 28.0 | Cl 84% |
| 67 | 159.0 | 4.77 | A | Raman and infrared | 25.6 | Cl 77% |
| 68 | 160.1 | 4.80 | A | Raman and infrared | 21.0 | Cl 79% |
| 69 | 161.9 | 4.85 | A | Raman and infrared | 21.1 | Cl 70%, Ni 24% |
| 70 | 163.2 | 4.89 | A | Raman and infrared | 26.5 | Cl 85% |
| 71 | 164.8 | 4.94 | A | Raman and infrared | 19.0 | Cl 88% |
| 72 | 166.7 | 5.00 | A | Raman and infrared | 20.8 | Cl 86% |
| 73 | 168.6 | 5.05 | A | Raman and infrared | 32.9 | Cl 78% |
| 74 | 170.5 | 5.11 | A | Raman and infrared | 24.4 | Cl 88% |
| 75 | 172.3 | 5.17 | A | Raman and infrared | 27.3 | Cl 81% |
| 76 | 173.7 | 5.21 | A | Raman and infrared | 29.5 | Cl 86% |
| 77 | 174.7 | 5.24 | A | Raman and infrared | 25.2 | Cl 87% |
| 78 | 177.3 | 5.31 | A | Raman and infrared | 20.3 | Cl 93% |
| 79 | 178.7 | 5.36 | A | Raman and infrared | 25.5 | Cl 92% |
| 80 | 179.8 | 5.39 | A | Raman and infrared | 24.6 | Cl 86% |
| 81 | 183.4 | 5.50 | A | Raman and infrared | 31.7 | Cl 83% |
| 82 | 184.4 | 5.53 | A | Raman and infrared | 31.0 | Cl 86% |
| 83 | 186.0 | 5.58 | A | Raman and infrared | 25.1 | Cl 84% |
| 84 | 187.6 | 5.62 | A | Raman and infrared | 25.1 | Cl 87% |
| 85 | 189.3 | 5.68 | A | Raman and infrared | 29.3 | Cl 76% |
| 86 | 191.1 | 5.73 | A | Raman and infrared | 33.9 | Cl 83% |
| 87 | 192.7 | 5.78 | A | Raman and infrared | 23.9 | Cl 82% |
| 88 | 193.2 | 5.79 | A | Raman and infrared | 28.6 | Cl 78% |
| 89 | 194.1 | 5.82 | A | Raman and infrared | 21.8 | Cl 73% |
| 90 | 197.4 | 5.92 | A | Raman and infrared | 32.1 | Cl 78% |
| 91 | 198.5 | 5.95 | A | Raman and infrared | 28.6 | Cl 74% |
| 92 | 199.7 | 5.99 | A | Raman and infrared | 25.7 | Cl 76% |
| 93 | 200.6 | 6.01 | A | Raman and infrared | 26.6 | Cl 77% |
| 94 | 201.4 | 6.04 | A | Raman and infrared | 26.5 | Cl 81% |
| 95 | 202.4 | 6.07 | A | Raman and infrared | 27.8 | Cl 73% |
| 96 | 206.0 | 6.18 | A | Raman and infrared | 30.6 | Cl 80% |
| 97 | 207.3 | 6.21 | A | Raman and infrared | 27.6 | Cl 79% |
| 98 | 208.0 | 6.23 | A | Raman and infrared | 29.1 | Cl 72%, Ni 16% |
| 99 | 209.8 | 6.29 | A | Raman and infrared | 31.5 | Cl 75% |
| 100 | 211.3 | 6.33 | A | Raman and infrared | 29.7 | Cl 81% |
| 101 | 213.3 | 6.39 | A | Raman and infrared | 30.4 | Cl 79% |
| 102 | 213.7 | 6.41 | A | Raman and infrared | 34.7 | Cl 74% |
| 103 | 216.4 | 6.49 | A | Raman and infrared | 33.9 | Cl 78% |
| 104 | 217.8 | 6.53 | A | Raman and infrared | 23.6 | Cl 77% |
| 105 | 218.3 | 6.54 | A | Raman and infrared | 23.6 | Cl 74% |
| 106 | 219.1 | 6.57 | A | Raman and infrared | 30.0 | Cl 71% |
| 107 | 220.5 | 6.61 | A | Raman and infrared | 24.6 | Cl 74% |
| 108 | 223.2 | 6.69 | A | Raman and infrared | 27.9 | Cl 72% |
| 109 | 224.9 | 6.74 | A | Raman and infrared | 17.0 | Cl 76% |
| 110 | 225.2 | 6.75 | A | Raman and infrared | 31.7 | Cl 80% |
| 111 | 226.6 | 6.79 | A | Raman and infrared | 24.8 | Cl 77% |
| 112 | 227.0 | 6.81 | A | Raman and infrared | 19.3 | Cl 76%; stretches Ni–Cl |
| 113 | 228.9 | 6.86 | A | Raman and infrared | 31.5 | Cl 73% |
| 114 | 232.0 | 6.95 | A | Raman and infrared | 21.4 | Cl 73%, Ni 17%; stretches Ni–Cl |
| 115 | 232.4 | 6.97 | A | Raman and infrared | 24.2 | Cl 68%, Ni 22%; stretches Ni–Cl |
| 116 | 233.6 | 7.00 | A | Raman and infrared | 29.1 | Cl 74% |
| 117 | 235.7 | 7.07 | A | Raman and infrared | 20.6 | Cl 83% |
| 118 | 237.5 | 7.12 | A | Raman and infrared | 27.5 | Cl 81% |
| 119 | 238.6 | 7.15 | A | Raman and infrared | 22.7 | Cl 76% |
| 120 | 239.9 | 7.19 | A | Raman and infrared | 24.0 | Cl 75% |
| 121 | 243.0 | 7.29 | A | Raman and infrared | 15.3 | Cl 94% |
| 122 | 243.9 | 7.31 | A | Raman and infrared | 26.6 | Cl 79% |
| 123 | 244.1 | 7.32 | A | Raman and infrared | 25.8 | Cl 87% |
| 124 | 244.4 | 7.33 | A | Raman and infrared | 16.1 | Cl 90% |
| 125 | 245.7 | 7.37 | A | Raman and infrared | 20.7 | Cl 83% |
| 126 | 249.7 | 7.48 | A | Raman and infrared | 22.7 | Cl 85% |
| 127 | 250.5 | 7.51 | A | Raman and infrared | 20.5 | Cl 91% |
| 128 | 251.5 | 7.54 | A | Raman and infrared | 22.5 | Cl 97% |
| 129 | 253.1 | 7.59 | A | Raman and infrared | 17.7 | Cl 94% |
| 130 | 254.0 | 7.62 | A | Raman and infrared | 18.1 | Cl 95% |
| 131 | 254.4 | 7.63 | A | Raman and infrared | 14.5 | Cl 98% |
| 132 | 255.1 | 7.65 | A | Raman and infrared | 14.9 | Cl 97% |
| 133 | 256.2 | 7.68 | A | Raman and infrared | 23.7 | Cl 98% |
| 134 | 257.0 | 7.70 | A | Raman and infrared | 17.9 | Cl 98% |
| 135 | 257.3 | 7.71 | A | Raman and infrared | 18.4 | Cl 94% |
| 136 | 258.0 | 7.73 | A | Raman and infrared | 24.6 | Cl 90% |
| 137 | 258.5 | 7.75 | A | Raman and infrared | 25.5 | Cl 95% |
| 138 | 258.8 | 7.76 | A | Raman and infrared | 27.4 | Cl 82% |
| 139 | 259.6 | 7.78 | A | Raman and infrared | 22.0 | Cl 79% |
| 140 | 261.5 | 7.84 | A | Raman and infrared | 29.1 | Cl 85% |
| 141 | 262.2 | 7.86 | A | Raman and infrared | 28.6 | Cl 89% |
| 142 | 262.7 | 7.88 | A | Raman and infrared | 19.6 | Cl 85% |
| 143 | 263.2 | 7.89 | A | Raman and infrared | 18.5 | Cl 84% |
| 144 | 267.1 | 8.01 | A | Raman and infrared | 24.3 | Cl 72%; stretches Ni–Cl |
| 145 | 267.9 | 8.03 | A | Raman and infrared | 29.7 | Cl 66% |
| 146 | 268.9 | 8.06 | A | Raman and infrared | 20.6 | Cl 63%, Ni 17%; stretches Ni–Cl |
| 147 | 271.5 | 8.14 | A | Raman and infrared | 21.5 | Cl 64% |
| 148 | 271.8 | 8.15 | A | Raman and infrared | 12.5 | Cl 61%, Cu 20%; stretches Cu–Cl |
| 149 | 273.3 | 8.19 | A | Raman and infrared | 31.9 | Cl 57%, Mn 16% |
| 150 | 274.4 | 8.23 | A | Raman and infrared | 23.3 | Cl 60%, Ni 25%; stretches Ni–Cl |
| 151 | 275.5 | 8.26 | A | Raman and infrared | 18.0 | Cl 55%, Ni 23%; stretches Ni–Cl and Cu–Cl |
| 152 | 280.1 | 8.40 | A | Raman and infrared | 8.8 | Cl 62%, Ni 18%; stretches Ni–Cl |
| 153 | 283.2 | 8.49 | A | Raman and infrared | 18.1 | Cl 64%, Mn 31% |
| 154 | 286.2 | 8.58 | A | Raman and infrared | 6.2 | Cl 56%, Ni 36%; stretches Ni–Cl |
| 155 | 289.7 | 8.68 | A | Raman and infrared | 18.8 | Cl 58%, Mn 23% |
| 156 | 290.8 | 8.72 | A | Raman and infrared | 8.1 | Cl 58%, Cu 25%; stretches Cu–Cl |
| 157 | 291.8 | 8.75 | A | Raman and infrared | 4.7 | Cl 58%, Cu 33%; stretches Cu–Cl |
| 158 | 302.6 | 9.07 | A | Raman and infrared | 3.8 | Cl 53%, Cu 40%; stretches Cu–Cl |
| 159 | 303.6 | 9.10 | A | Raman and infrared | 3.6 | Cl 53%, Cu 41%; stretches Cu–Cl |

The eigenvectors of the lowest and highest modes follow, weighted by mass and of unit length, with one partner of any degenerate set:

| Atom | 50 cm⁻¹ (A) | 50 cm⁻¹ (A) | 51 cm⁻¹ (A) | 303 cm⁻¹ (A) | 304 cm⁻¹ (A) |
| --- | --- | --- | --- | --- | --- |
| Cl1 | -0.001 0.070 -0.138 | 0.077 0.023 -0.030 | 0.140 0.013 -0.004 | 0.018 -0.018 -0.010 | 0.006 0.000 -0.041 |
| Cl2 | 0.007 -0.098 0.049 | -0.126 -0.045 0.037 | -0.108 0.000 -0.002 | -0.021 -0.036 0.057 | 0.231 -0.060 0.423 |
| Cl3 | -0.016 -0.038 -0.051 | 0.139 0.016 -0.028 | 0.031 0.021 -0.033 | -0.005 0.009 -0.020 | -0.011 0.024 -0.034 |
| Cl4 | 0.042 -0.042 -0.045 | -0.156 -0.033 0.017 | 0.015 0.007 0.020 | -0.061 -0.023 0.072 | 0.007 0.009 0.043 |
| Cl5 | -0.020 -0.111 0.077 | 0.114 0.008 -0.027 | -0.079 0.005 -0.045 | 0.002 0.006 -0.022 | -0.005 -0.003 0.002 |
| Cl6 | 0.028 0.068 -0.122 | -0.069 0.009 -0.025 | 0.156 -0.037 0.037 | -0.004 -0.010 0.016 | 0.008 -0.001 -0.008 |
| Cl7 | -0.010 -0.059 0.122 | -0.035 -0.031 0.031 | -0.155 0.003 -0.020 | 0.007 -0.005 -0.003 | -0.006 -0.011 0.018 |
| Cl8 | -0.007 0.098 -0.053 | 0.101 0.040 -0.037 | 0.098 0.002 -0.010 | -0.007 -0.003 -0.007 | 0.003 0.008 -0.028 |
| Cl9 | 0.010 0.054 0.033 | -0.158 -0.004 0.038 | -0.035 -0.040 0.020 | -0.009 0.002 0.060 | -0.060 -0.024 0.054 |
| Cl10 | -0.026 0.026 0.058 | 0.143 0.025 -0.012 | -0.013 0.015 -0.028 | -0.017 0.026 -0.043 | -0.002 0.002 -0.009 |
| Cl11 | 0.034 0.105 -0.061 | -0.140 0.001 0.003 | 0.092 -0.012 0.044 | 0.208 -0.067 0.428 | -0.078 -0.018 -0.055 |
| Cl12 | -0.031 -0.078 0.135 | 0.098 0.003 0.013 | -0.131 0.018 -0.005 | 0.011 -0.004 -0.043 | 0.016 -0.016 0.001 |
| Cl13 | -0.005 0.065 -0.125 | 0.063 0.046 -0.029 | 0.143 0.002 0.026 | -0.018 -0.029 -0.023 | -0.001 0.004 -0.009 |
| Cl14 | -0.002 -0.097 0.059 | -0.107 -0.027 0.025 | -0.123 -0.008 0.048 | 0.041 -0.020 0.007 | -0.006 0.001 0.001 |
| Cl15 | -0.024 -0.040 -0.039 | 0.139 0.013 -0.033 | 0.032 0.022 -0.013 | 0.001 0.010 -0.049 | 0.014 0.022 -0.029 |
| Cl16 | 0.019 -0.026 -0.053 | -0.165 -0.035 0.011 | 0.072 -0.009 0.003 | 0.243 -0.049 0.425 | -0.022 0.022 -0.070 |
| Cl17 | -0.024 -0.103 0.074 | 0.107 -0.020 -0.004 | -0.089 0.004 -0.025 | -0.017 0.028 -0.041 | 0.000 0.006 -0.006 |
| Cl18 | 0.019 0.059 -0.117 | -0.065 -0.013 -0.013 | 0.133 -0.009 0.008 | 0.001 0.017 0.032 | 0.001 0.006 -0.004 |
| Cl19 | -0.007 -0.070 0.126 | -0.020 -0.037 0.026 | -0.167 -0.029 0.004 | -0.016 -0.005 -0.009 | -0.015 0.012 -0.020 |
| Cl20 | -0.012 0.097 -0.063 | 0.094 0.022 -0.039 | 0.095 -0.015 -0.003 | 0.010 -0.001 -0.009 | 0.015 0.024 -0.031 |
| Cl21 | 0.027 0.028 0.044 | -0.146 -0.021 0.037 | -0.075 -0.008 -0.011 | -0.024 -0.005 0.008 | -0.008 -0.003 0.000 |
| Cl22 | -0.021 0.017 0.069 | 0.136 0.043 -0.016 | -0.017 0.024 -0.019 | 0.005 0.005 -0.014 | 0.006 0.000 -0.008 |
| Cl23 | 0.023 0.098 -0.057 | -0.132 0.023 0.011 | 0.144 -0.028 0.027 | -0.060 -0.015 0.049 | 0.002 0.001 -0.024 |
| Cl24 | -0.028 -0.072 0.116 | 0.094 -0.004 0.030 | -0.142 0.021 -0.003 | -0.002 0.009 -0.017 | -0.002 -0.001 -0.006 |
| Cl25 | 0.009 0.083 -0.123 | 0.064 0.021 -0.018 | 0.155 0.011 0.007 | -0.003 -0.002 -0.010 | -0.001 0.006 -0.014 |
| Cl26 | 0.015 -0.091 0.047 | -0.095 -0.034 0.037 | -0.155 0.009 0.018 | -0.014 -0.003 -0.011 | -0.059 -0.016 0.054 |
| Cl27 | -0.022 -0.044 -0.042 | 0.140 0.041 -0.048 | 0.040 0.029 -0.014 | 0.004 0.002 -0.011 | -0.002 0.007 -0.012 |
| Cl28 | 0.022 -0.014 -0.054 | -0.161 -0.025 0.003 | 0.057 -0.028 0.055 | -0.016 -0.004 0.001 | -0.020 -0.005 0.008 |
| Cl29 | -0.035 -0.099 0.087 | 0.114 -0.019 -0.004 | -0.088 0.019 -0.018 | 0.011 0.023 -0.033 | 0.003 -0.007 0.002 |
| Cl30 | 0.023 0.085 -0.136 | -0.059 -0.016 -0.014 | 0.165 -0.004 -0.003 | -0.018 0.010 -0.021 | -0.009 -0.008 -0.002 |
| Cl31 | -0.002 -0.044 0.107 | -0.046 -0.029 0.037 | -0.152 -0.024 0.005 | 0.002 0.011 0.003 | 0.002 0.015 0.031 |
| Cl32 | 0.000 0.112 -0.076 | 0.090 0.011 -0.025 | 0.105 -0.001 -0.031 | -0.005 0.012 -0.015 | -0.017 0.024 -0.034 |
| Cl33 | 0.029 0.036 0.041 | -0.142 -0.018 0.026 | -0.093 -0.027 0.039 | 0.043 0.009 0.043 | 0.241 -0.055 0.429 |
| Cl34 | -0.027 0.021 0.062 | 0.150 0.032 -0.032 | -0.011 0.019 -0.047 | 0.008 0.023 -0.036 | -0.005 0.002 -0.035 |
| Cl35 | 0.039 0.110 -0.071 | -0.126 -0.004 0.007 | 0.109 0.002 -0.009 | 0.006 -0.004 0.004 | 0.040 -0.019 0.007 |
| Cl36 | -0.021 -0.099 0.129 | 0.080 0.017 0.022 | -0.139 0.021 -0.018 | -0.007 -0.003 -0.018 | -0.018 -0.027 -0.021 |
| Mn1 | 0.020 -0.068 0.067 | -0.182 -0.045 0.071 | -0.135 0.009 -0.035 | 0.068 0.028 -0.033 | 0.098 -0.001 -0.115 |
| Mn2 | 0.042 0.082 -0.084 | -0.203 0.006 0.012 | 0.114 -0.055 0.093 | 0.119 0.005 -0.125 | 0.039 0.026 -0.002 |
| Mn3 | 0.039 0.046 -0.051 | -0.201 -0.026 0.024 | 0.108 -0.002 -0.031 | 0.083 -0.014 -0.120 | -0.056 0.001 -0.005 |
| Mn4 | 0.022 -0.029 0.038 | -0.173 -0.034 0.027 | -0.132 -0.044 0.087 | -0.033 -0.003 -0.035 | 0.097 -0.013 -0.113 |
| Ni1 | -0.017 0.060 -0.071 | 0.163 0.034 -0.040 | 0.096 0.020 -0.030 | 0.015 -0.009 0.030 | 0.003 -0.010 0.050 |
| Ni2 | -0.035 -0.075 0.086 | 0.179 0.016 -0.023 | -0.073 0.025 -0.051 | 0.010 -0.013 0.055 | 0.014 -0.007 0.015 |
| Ni3 | -0.023 0.049 -0.060 | 0.162 0.056 -0.055 | 0.097 0.009 -0.003 | -0.012 0.008 0.030 | -0.017 -0.005 0.044 |
| Ni4 | -0.036 -0.068 0.085 | 0.175 0.012 -0.004 | -0.073 0.028 -0.021 | 0.012 -0.021 0.050 | -0.007 -0.014 0.007 |
| Cu1 | 0.019 0.144 -0.186 | -0.001 0.041 -0.041 | 0.224 -0.006 0.018 | 0.011 0.044 0.018 | -0.006 -0.001 0.025 |
| Cu2 | -0.028 -0.152 0.184 | 0.042 -0.006 0.028 | -0.219 -0.005 -0.014 | 0.000 0.011 0.033 | 0.012 0.042 0.011 |
| Cu3 | 0.021 -0.046 0.066 | -0.189 -0.058 0.044 | -0.145 -0.033 0.030 | -0.051 0.043 -0.057 | -0.417 0.006 -0.472 |
| Cu4 | 0.041 0.068 -0.083 | -0.214 -0.041 0.009 | 0.120 -0.010 0.028 | -0.412 0.015 -0.469 | 0.059 0.041 0.067 |
| Zn1 | 0.022 0.154 -0.177 | -0.008 0.035 -0.011 | 0.245 -0.041 0.059 | 0.015 0.018 -0.007 | -0.002 -0.019 0.008 |
| Zn2 | -0.024 -0.165 0.194 | 0.028 -0.041 0.028 | -0.246 -0.007 0.017 | 0.003 -0.003 0.012 | -0.016 -0.001 -0.010 |
| Zn3 | 0.024 0.190 -0.214 | -0.021 -0.004 -0.025 | 0.241 0.008 -0.024 | -0.015 -0.001 -0.007 | 0.006 -0.003 0.013 |
| Zn4 | -0.015 0.075 -0.095 | 0.182 0.046 -0.047 | 0.102 0.037 -0.046 | -0.002 -0.014 0.014 | 0.010 -0.010 0.033 |
| Zn5 | -0.046 -0.123 0.130 | 0.199 0.077 -0.060 | -0.087 0.056 -0.057 | -0.017 -0.003 0.033 | -0.005 0.004 0.010 |
| Zn6 | -0.023 -0.147 0.165 | 0.034 -0.055 0.086 | -0.245 0.017 -0.015 | 0.001 -0.014 0.008 | 0.015 0.022 -0.008 |

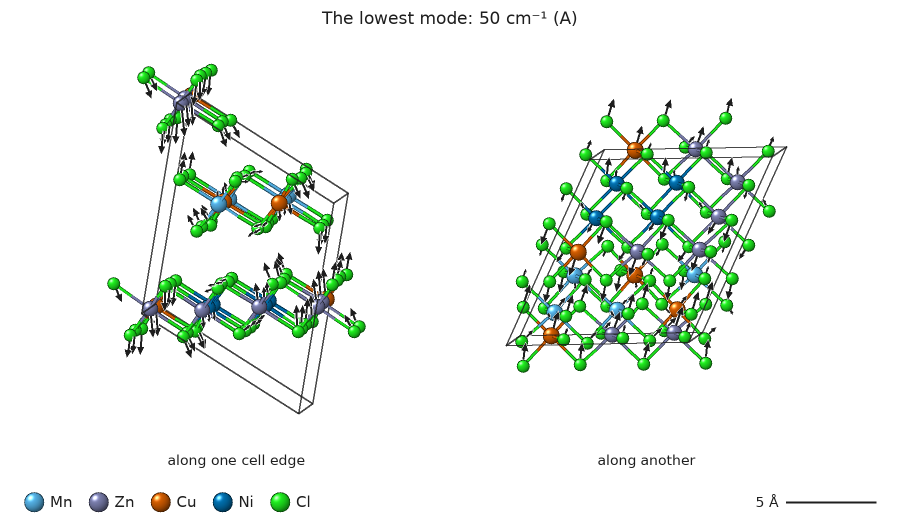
The lowest mode of ordering S1056 (P1), at 50 cm⁻¹ (A). Its kinetic energy and motion: Cl 49%, Zn 30%. The arrows give the atoms' displacements, much enlarged and seen along two edges of the cell. Those under 15% of the largest are left out.

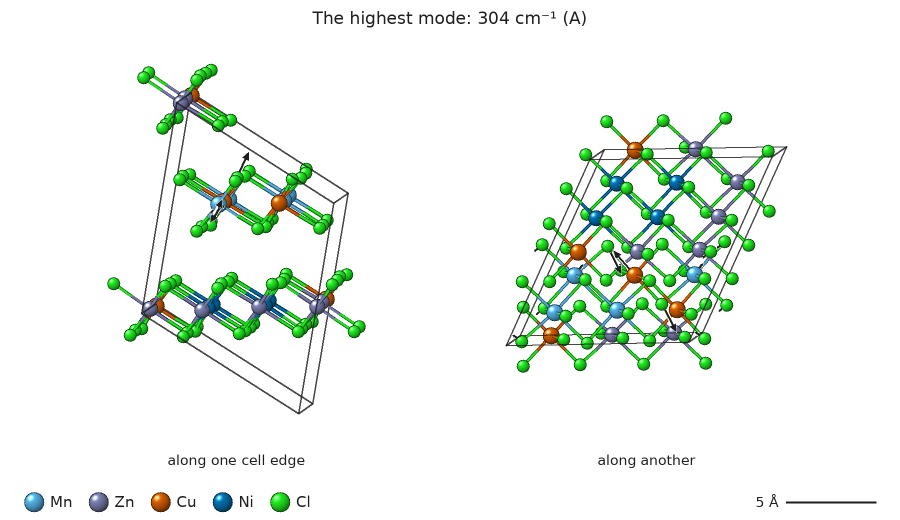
The highest mode of ordering S1056 (P1), at 304 cm⁻¹ (A). Its kinetic energy and motion: Cl 53%, Cu 41%; stretches Cu–Cl. The arrows give the atoms' displacements, much enlarged and seen along two edges of the cell. Those under 15% of the largest are left out.

#### Convergence and error bars

To test the settings, a mode was frozen in, by 0.03 Å for the atom that moves most, in both senses. The table has its normal coordinate Q in Å √amu, and the returned forces projected on it, in eV/(Å √amu). The frequency is 521.47 times the root of (F₋ − F₊)/2Q.

| Mode | k-mesh | Cutoff (eV) | Q | F₊ | F₋ | cm⁻¹ |
| --- | --- | --- | --- | --- | --- | --- |
| 113 cm⁻¹ (A) | 4×3×3 | 500 | 0.51741 | -0.024153 | 0.024129 | 112.64 |
| 113 cm⁻¹ (A) | 5×5×4 | 500 | 0.51741 | -0.024153 | 0.024129 | 112.64 |
| 113 cm⁻¹ (A) | 4×3×3 | 650 | 0.51741 | -0.024169 | 0.024157 | 112.69 |
| 304 cm⁻¹ (A) | 4×3×3 | 500 | 0.36101 | -0.123475 | 0.123429 | 304.94 |
| 304 cm⁻¹ (A) | 5×5×4 | 500 | 0.36101 | -0.123475 | 0.123429 | 304.94 |
| 304 cm⁻¹ (A) | 4×3×3 | 650 | 0.36101 | -0.123469 | 0.123416 | 304.93 |

So the mode at 113 cm⁻¹ (A) moves by 0.00 for the finer mesh, 0.05 for the higher cutoff, 0.06 for freezing the mode in place of single atoms and 0.06 for the noise in the force constants, which add in quadrature to ±0.1 cm⁻¹.

So the mode at 304 cm⁻¹ (A) moves by 0.00 for the finer mesh, 0.01 for the higher cutoff, 1.33 for freezing the mode in place of single atoms and 0.01 for the noise in the force constants, which add in quadrature to ±1.4 cm⁻¹.

The error bars are numerical, and rounded up. They leave out the functional's own error, which is usually the larger, and all effects of temperature.

#### Against the learned potential

The search kept no frequencies for this cell, so they can't be compared.

```
Our DFT code, r²SCAN+rVV10+U with spin, the search for a lower electronic state: 54 atoms (P1 at rest), 3×2×1 k-points, 500 eV, 29 s on one NVIDIA GB200 GPU
Our DFT code, r²SCAN+rVV10+U with spin, a relaxation of the cell and the atoms: 54 atoms (P1 at rest), 5×3×2 k-points, 500 eV, 143 s on one NVIDIA GB200 GPU
Our DFT code, r²SCAN+rVV10+U with spin, the forces and stress at rest: 54 atoms (P1 at rest), 5×3×2 k-points, 500 eV, 24 s on one NVIDIA GB200 GPU
Our DFT code, r²SCAN+rVV10+U with spin, the forces of a displaced cell: 54 atoms (P1 at rest), 5×3×2 k-points, 500 eV, 23 s (median of 324 runs) on one NVIDIA GB200 GPU
Our DFT code, r²SCAN+rVV10+U with spin, the forces of a frozen mode: 54 atoms (P1 at rest), 5×3×2 k-points, 500 eV, 26 s (median of 4 runs) on one NVIDIA GB200 GPU
Our DFT code, r²SCAN+rVV10+U with spin, the forces of a frozen mode: 54 atoms (P1 at rest), 7×4×3 k-points, 500 eV, 61 s (median of 4 runs) on one NVIDIA GB200 GPU
Our DFT code, r²SCAN+rVV10+U with spin, the forces of a frozen mode: 54 atoms (P1 at rest), 5×3×2 k-points, 650 eV, 38 s (median of 4 runs) on one NVIDIA GB200 GPU
Our DFT code, r²SCAN+rVV10+U with spin, the search for a lower electronic state: 54 atoms (P1 at rest), 2×2×2 k-points, 500 eV, 157 s on one NVIDIA GB200 GPU
Our DFT code, r²SCAN+rVV10+U with spin, a relaxation of the cell and the atoms: 54 atoms (P1 at rest), 4×3×3 k-points, 500 eV, 3.1 min on one NVIDIA GB200 GPU
Our DFT code, r²SCAN+rVV10+U with spin, the forces and stress at rest: 54 atoms (P1 at rest), 4×3×3 k-points, 500 eV, 30 s on one NVIDIA GB200 GPU
Our DFT code, r²SCAN+rVV10+U with spin, the forces of a displaced cell: 54 atoms (P1 at rest), 4×3×3 k-points, 500 eV, 29 s (median of 324 runs) on one NVIDIA GB200 GPU
Our DFT code, r²SCAN+rVV10+U with spin, the forces of a frozen mode: 54 atoms (P1 at rest), 4×3×3 k-points, 500 eV, 32 s (median of 4 runs) on one NVIDIA GB200 GPU
Our DFT code, r²SCAN+rVV10+U with spin, the forces of a frozen mode: 54 atoms (P1 at rest), 5×5×4 k-points, 500 eV, 73 s (median of 4 runs) on one NVIDIA GB200 GPU
Our DFT code, r²SCAN+rVV10+U with spin, the forces of a frozen mode: 54 atoms (P1 at rest), 4×3×3 k-points, 650 eV, 44 s (median of 4 runs) on one NVIDIA GB200 GPU
```

### Limits

Only Γ was calculated, so these modes say nothing of distortions that enlarge the cell. They are harmonic, at 0 K.

## Permittivity and Born charges: polymorph F2 of Mn2Zn3Cu2Ni2Cl18

Polymorph F2 of Mn2Zn3Cu2Ni2Cl18 has several orderings, and each that is calculated stands for those nearest to it. At 300 K, ordering S1056 (P1) stands for 18% of the polymorph. Orderings that stand for the other 82% weren't taken further.

### The electrons' response

A steady field polarises the electrons while the nuclei stay where they are. Density-functional perturbation theory gives that response, local fields included, here in HSE06 in our DFT code, starting from a mesh of 3×2×2 k-points. The cell is the one that was relaxed for the vibrations, in r²SCAN+rVV10 with a Hubbard U of 3.21 eV on Cu, 2.66 eV on Mn and 4.2 eV on Ni, and the axes are its Cartesian ones. The gap in this run is 2.15 eV.

It printed the following, with the sites numbered from 0 in the order Cl1, Cl2, Cl3, Cl4, Cl5, Cl6, Cl7, Cl8, Cl9, Cl10, Cl11, Cl12, Cl13, Cl14, Cl15, Cl16, Cl17, Cl18, Cl19, Cl20, Cl21, Cl22, Cl23, Cl24, Cl25, Cl26, Cl27, Cl28, Cl29, Cl30, Cl31, Cl32, Cl33, Cl34, Cl35, Cl36, Mn1, Mn2, Mn3, Mn4, Ni1, Ni2, Ni3, Ni4, Cu1, Cu2, Cu3, Cu4, Zn1, Zn2, Zn3, Zn4, Zn5, Zn6.

```
  ε∞ (high-frequency dielectric tensor):
        3.772336    -0.015541     0.005580
       -0.015542     3.281486     0.301219
        0.005580     0.301217     3.223039
  Born effective charges Z* (e; rows j = field, columns β = displacement):
    site 0:
        -1.10898    0.03848    0.11033
         0.01102   -1.02126   -0.23177
         0.10198   -0.30028   -0.75566
    site 1:
        -1.23742   -0.06227   -0.10181
        -0.01918   -0.89021   -0.14821
        -0.14301   -0.19383   -0.81724
    site 2:
        -1.19770    0.03272    0.04111
         0.00246   -1.00616   -0.23589
         0.01955   -0.26554   -0.82138
    site 3:
        -1.35265    0.03164    0.03192
        -0.01569   -1.12792   -0.24891
         0.00735   -0.25513   -0.92528
    site 4:
        -1.27675   -0.01775    0.05453
         0.00747   -0.93401   -0.16909
         0.02895   -0.19160   -0.89195
    site 5:
        -1.28571    0.06093    0.12265
         0.07597   -1.04991   -0.26704
         0.09085   -0.30191   -0.77205
    site 6:
        -1.29175    0.05176    0.12103
         0.06495   -1.04582   -0.25684
         0.08487   -0.29719   -0.77657
    site 7:
        -1.17246   -0.01033    0.01803
         0.00464   -0.85782   -0.16543
         0.01283   -0.18115   -0.82408
    site 8:
        -1.35330    0.03627    0.02553
        -0.01706   -1.12650   -0.24970
         0.00632   -0.25488   -0.92719
    site 9:
        -1.12917    0.03073    0.00572
        -0.00411   -0.92295   -0.23247
         0.00508   -0.25649   -0.75235
    site 10:
        -1.24228   -0.05807   -0.10678
        -0.01990   -0.88866   -0.15108
        -0.14497   -0.19385   -0.82278
    site 11:
        -1.11718    0.05800    0.11638
         0.03217   -1.02289   -0.23470
         0.11013   -0.30130   -0.75132
    site 12:
        -1.19019   -0.04876   -0.12261
        -0.02124   -1.01213   -0.23641
        -0.10792   -0.28216   -0.73528
    site 13:
        -1.19796    0.03827    0.08955
         0.05111   -1.11622   -0.25938
         0.12880   -0.31201   -0.82722
    site 14:
        -1.07099    0.01556   -0.00548
         0.01294   -0.90902   -0.25334
         0.00002   -0.27530   -0.76669
    site 15:
        -1.23040   -0.07686   -0.11095
        -0.02876   -0.90159   -0.17984
        -0.13404   -0.21136   -0.81096
    site 16:
        -1.23032    0.03500    0.00725
        -0.01078   -0.95268   -0.24692
         0.00379   -0.24660   -0.81007
    site 17:
        -1.41484    0.02792    0.00253
        -0.00912   -1.11319   -0.22987
         0.00069   -0.25657   -0.95073
    site 18:
        -1.24585   -0.06512   -0.10923
        -0.03292   -0.90661   -0.17695
        -0.09380   -0.22387   -0.77982
    site 19:
        -1.31299    0.01879    0.02060
         0.04508   -1.03650   -0.25971
         0.01765   -0.27393   -0.86432
    site 20:
        -1.18666    0.03749    0.11038
         0.03552   -1.05964   -0.24794
         0.11855   -0.30696   -0.81652
    site 21:
        -1.20636   -0.01853    0.02853
         0.02046   -1.00371   -0.24240
         0.02008   -0.26784   -0.82530
    site 22:
        -1.36685    0.02024    0.01662
        -0.01448   -1.18606   -0.24201
         0.00874   -0.25430   -0.91397
    site 23:
        -1.29075    0.00883    0.00475
        -0.01097   -1.12669   -0.25277
         0.00062   -0.28796   -0.88652
    site 24:
        -1.41189    0.02017    0.00733
        -0.00920   -1.15457   -0.23625
         0.00426   -0.26469   -0.94883
    site 25:
        -1.36861    0.02390    0.01613
        -0.02244   -1.18414   -0.24466
         0.00431   -0.25046   -0.91903
    site 26:
        -1.31006   -0.04614   -0.03710
        -0.01285   -1.03779   -0.22211
        -0.02264   -0.24179   -0.89430
    site 27:
        -1.18540    0.03784    0.10528
         0.03714   -1.06053   -0.24712
         0.11979   -0.30243   -0.82393
    site 28:
        -1.31297   -0.02144   -0.04566
         0.00305   -1.03471   -0.26991
        -0.02733   -0.27595   -0.86483
    site 29:
        -1.24175   -0.08048   -0.11789
        -0.04414   -0.90923   -0.18194
        -0.10432   -0.22702   -0.78196
    site 30:
        -1.40057    0.01930   -0.00331
        -0.01101   -1.11802   -0.24369
        -0.00180   -0.26150   -0.95156
    site 31:
        -1.29949    0.00301   -0.03138
        -0.03750   -1.04128   -0.25005
        -0.01978   -0.25386   -0.88127
    site 32:
        -1.23251   -0.07681   -0.11141
        -0.02740   -0.89739   -0.17542
        -0.13431   -0.20623   -0.81106
    site 33:
        -1.26278   -0.01457   -0.03814
        -0.02534   -1.01924   -0.23811
        -0.02469   -0.26305   -0.90034
    site 34:
        -1.20179    0.03356    0.09251
         0.04325   -1.10840   -0.25241
         0.12546   -0.30669   -0.81960
    site 35:
        -1.31107   -0.07130   -0.12843
        -0.02944   -1.03099   -0.21084
        -0.11356   -0.25830   -0.79282
    site 36:
         2.75527   -0.04269   -0.04198
         0.04892    2.26172    0.44363
        -0.00460    0.51160    1.74259
    site 37:
         2.75894   -0.04933   -0.04419
         0.04492    2.26865    0.44510
        -0.00812    0.51393    1.74176
    site 38:
         2.75025   -0.05909   -0.02538
         0.01426    2.25538    0.45550
         0.00352    0.53907    1.73642
    site 39:
         2.75194   -0.05920   -0.01892
         0.01356    2.25908    0.45653
         0.00331    0.54013    1.74281
    site 40:
         2.20297   -0.06150   -0.00542
         0.03342    1.84306    0.44910
        -0.00367    0.52853    1.52094
    site 41:
         2.23122   -0.09943   -0.01462
         0.00797    1.83977    0.42284
        -0.01167    0.50884    1.50348
    site 42:
         2.17480    0.03553    0.00225
        -0.06548    1.84290    0.44731
        -0.00456    0.52306    1.52013
    site 43:
         2.27069   -0.01084    0.00805
        -0.00356    1.85165    0.46411
         0.00082    0.50812    1.50619
    site 44:
         2.16536    0.06523    0.00948
        -0.02082    1.66071    0.47079
         0.00951    0.46254    1.56394
    site 45:
         2.18222    0.03611    0.00627
        -0.05274    1.65550    0.44377
         0.00064    0.44219    1.54819
    site 46:
         2.03503    0.10357    0.02441
        -0.07192    1.65737    0.42839
         0.01359    0.47718    1.65929
    site 47:
         2.03381    0.10942    0.03113
        -0.06928    1.65665    0.42985
         0.01711    0.47588    1.65906
    site 48:
         2.88254   -0.04838   -0.00195
        -0.04230    2.32465    0.45657
        -0.01429    0.49904    1.76115
    site 49:
         2.81274   -0.09523   -0.01118
         0.01234    2.33201    0.48677
         0.00689    0.59198    1.76599
    site 50:
         2.82416   -0.04348   -0.00941
         0.05708    2.32436    0.45843
         0.01976    0.56852    1.75781
    site 51:
         2.81127    0.02889    0.00030
         0.03681    2.24938    0.48199
         0.00444    0.54266    1.85293
    site 52:
         2.72228    0.13946    0.01930
        -0.00151    2.20311    0.48828
         0.01377    0.57309    1.86902
    site 53:
         2.88288    0.03897   -0.00665
         0.03466    2.32849    0.46221
         0.00502    0.49763    1.76306
  Z* charge neutrality: 2.812e-4 e pre-enforcement
```

The principal values of the electronic permittivity ε∞ are 2.949, 3.555 and 3.773, with a mean of 3.426. Their square roots, 1.717, 1.885 and 1.942, are the refractive indices well below the gap and above the vibrations.

The log of the vibrations tells of the spins and the U.

With spin, this code has no perturbation theory for an electric field in r²SCAN, so that is in the hybrid HSE06, without a U, on the same structure and in the same spin order.

### Born charges

A Born charge Z*(αβ) is the dipole along α that appears for each Å that the atom moves along β, which is also the force along β in a field along α. The charges have to sum to zero over the cell. Our DFT code's raw ones missed that by 0.00028 e, which it took off itself. The printed tensors come to the following in e, for one atom of each site:

| Site | Atoms | Mean | Principal values of the symmetric part |
| --- | --- | --- | --- |
| Cl1 | 1 | -0.962 | -1.24 -1.07 -0.58 |
| Cl2 | 1 | -0.982 | -1.29 -0.98 -0.67 |
| Cl3 | 1 | -1.008 | -1.22 -1.16 -0.65 |
| Cl4 | 1 | -1.135 | -1.36 -1.29 -0.75 |
| Cl5 | 1 | -1.034 | -1.28 -1.09 -0.73 |
| Cl6 | 1 | -1.036 | -1.38 -1.14 -0.59 |
| Cl7 | 1 | -1.038 | -1.37 -1.15 -0.60 |
| Cl8 | 1 | -0.951 | -1.17 -1.01 -0.67 |
| Cl9 | 1 | -1.136 | -1.36 -1.29 -0.76 |
| Cl10 | 1 | -0.935 | -1.13 -1.09 -0.58 |
| Cl11 | 1 | -0.985 | -1.30 -0.99 -0.67 |
| Cl12 | 1 | -0.964 | -1.26 -1.06 -0.58 |
| Cl13 | 1 | -0.979 | -1.27 -1.09 -0.57 |
| Cl14 | 1 | -1.047 | -1.35 -1.15 -0.64 |
| Cl15 | 1 | -0.916 | -1.11 -1.07 -0.56 |
| Cl16 | 1 | -0.981 | -1.29 -1.00 -0.65 |
| Cl17 | 1 | -0.998 | -1.23 -1.14 -0.62 |
| Cl18 | 1 | -1.160 | -1.42 -1.29 -0.78 |
| Cl19 | 1 | -0.977 | -1.29 -1.01 -0.63 |
| Cl20 | 1 | -1.071 | -1.33 -1.22 -0.67 |
| Cl21 | 1 | -1.021 | -1.31 -1.12 -0.62 |
| Cl22 | 1 | -1.012 | -1.21 -1.18 -0.64 |
| Cl23 | 1 | -1.156 | -1.37 -1.33 -0.77 |
| Cl24 | 1 | -1.101 | -1.30 -1.29 -0.71 |
| Cl25 | 1 | -1.172 | -1.41 -1.32 -0.78 |
| Cl26 | 1 | -1.157 | -1.37 -1.33 -0.77 |
| Cl27 | 1 | -1.081 | -1.32 -1.19 -0.72 |
| Cl28 | 1 | -1.023 | -1.31 -1.12 -0.63 |
| Cl29 | 1 | -1.071 | -1.32 -1.23 -0.66 |
| Cl30 | 1 | -0.978 | -1.30 -1.00 -0.63 |
| Cl31 | 1 | -1.157 | -1.40 -1.30 -0.77 |
| Cl32 | 1 | -1.074 | -1.31 -1.22 -0.70 |
| Cl33 | 1 | -0.980 | -1.30 -0.99 -0.65 |
| Cl34 | 1 | -1.061 | -1.28 -1.20 -0.70 |
| Cl35 | 1 | -1.043 | -1.34 -1.15 -0.64 |
| Cl36 | 1 | -1.045 | -1.38 -1.12 -0.64 |
| Mn1 | 1 | 2.253 | 1.46 2.55 2.76 |
| Mn2 | 1 | 2.256 | 1.46 2.55 2.76 |
| Mn3 | 1 | 2.247 | 1.43 2.55 2.75 |
| Mn4 | 1 | 2.251 | 1.44 2.56 2.75 |
| Ni1 | 1 | 1.856 | 1.17 2.19 2.21 |
| Ni2 | 1 | 1.858 | 1.18 2.14 2.25 |
| Ni3 | 1 | 1.846 | 1.17 2.17 2.20 |
| Ni4 | 1 | 1.876 | 1.16 2.19 2.27 |
| Cu1 | 1 | 1.797 | 1.14 2.08 2.17 |
| Cu2 | 1 | 1.795 | 1.16 2.05 2.18 |
| Cu3 | 1 | 1.784 | 1.21 2.03 2.12 |
| Cu4 | 1 | 1.783 | 1.20 2.02 2.12 |
| Zn1 | 1 | 2.323 | 1.49 2.59 2.89 |
| Zn2 | 1 | 2.304 | 1.44 2.65 2.82 |
| Zn3 | 1 | 2.302 | 1.45 2.63 2.82 |
| Zn4 | 1 | 2.305 | 1.50 2.60 2.82 |
| Zn5 | 1 | 2.265 | 1.48 2.57 2.75 |
| Zn6 | 1 | 2.325 | 1.49 2.60 2.89 |

The mean Born charges are -1.04 on Cl (nominally -1), +2.25 on Mn (nominally +2), +1.86 on Ni (nominally +2), +1.79 on Cu (nominally +2) and +2.30 on Zn (nominally +2). A Born charge differs from the ion's own charge because electrons shift along the bonds as their lengths change. The nominal charges are only those assumed for the formula, and needn't be the ions' own.

### The lattice's part

In a slow field the ions move too, along the modes that were calculated for the vibrations at Γ. A mode with the mass-weighted eigenvector e has the dipole p(α) = Σ Z*(αβ) e(β)/√m, summed over the atoms, and adds 4π(e²/4πε₀) p(α) p(β)/(V ω²) to the permittivity, where e²/4πε₀ = 14.400 eV Å.

For the mode that adds most, at 113 cm⁻¹ (A), |p|² is 0.33547 e²/amu, ω² is 0.04661 eV/Å²/amu and V is 1145.62 Å³. So it adds 4π × 14.400 × 0.33547/(1145.62 × 0.04661) = 1.137 to the trace, or 0.379 to the mean. All the real modes that carry a dipole follow.

| cm⁻¹ | Symmetry | Dipole p (e/√amu) | Δε xx | yy | zz | yz | xz | xy | Mean |
| --- | --- | --- | --- | --- | --- | --- | --- | --- | --- |
| 50.0 | A | 0.0024 -0.0029 -0.0037 | 0.000 | 0.000 | 0.000 | 0.000 | 0.000 | 0.000 | 0.000 |
| 50.4 | A | -0.0197 0.0066 0.0131 | 0.007 | 0.001 | 0.003 | 0.001 | -0.004 | -0.002 | 0.003 |
| 51.2 | A | -0.0063 0.0018 0.0041 | 0.001 | 0.000 | 0.000 | 0.000 | 0.000 | 0.000 | 0.000 |
| 51.7 | A | 0.0001 -0.0101 0.0080 | 0.000 | 0.002 | 0.001 | -0.001 | 0.000 | 0.000 | 0.001 |
| 57.2 | A | -0.0038 0.0109 -0.0017 | 0.000 | 0.002 | 0.000 | 0.000 | 0.000 | -0.001 | 0.001 |
| 57.6 | A | -0.0063 -0.0100 0.0005 | 0.001 | 0.001 | 0.000 | 0.000 | 0.000 | 0.001 | 0.001 |
| 60.2 | A | 0.0034 0.0211 0.0168 | 0.000 | 0.005 | 0.003 | 0.004 | 0.001 | 0.001 | 0.003 |
| 61.0 | A | 0.0000 -0.0229 -0.0271 | 0.000 | 0.006 | 0.008 | 0.007 | 0.000 | 0.000 | 0.005 |
| 62.5 | A | -0.0095 -0.0007 0.0147 | 0.001 | 0.000 | 0.002 | 0.000 | -0.002 | 0.000 | 0.001 |
| 63.2 | A | -0.0058 0.0106 0.0094 | 0.000 | 0.001 | 0.001 | 0.001 | -0.001 | -0.001 | 0.001 |
| 65.9 | A | 0.0061 0.0728 0.0453 | 0.000 | 0.052 | 0.020 | 0.033 | 0.003 | 0.004 | 0.024 |
| 69.7 | A | 0.0053 -0.0475 0.0269 | 0.000 | 0.020 | 0.006 | -0.011 | 0.001 | -0.002 | 0.009 |
| 71.7 | A | -0.0169 0.0246 0.0181 | 0.002 | 0.005 | 0.003 | 0.004 | -0.003 | -0.003 | 0.003 |
| 72.5 | A | 0.0103 0.0082 -0.0064 | 0.001 | 0.001 | 0.000 | 0.000 | -0.001 | 0.001 | 0.001 |
| 75.4 | A | 0.0450 0.0682 0.0669 | 0.015 | 0.035 | 0.034 | 0.034 | 0.023 | 0.023 | 0.028 |
| 76.4 | A | -0.0774 0.0464 0.0178 | 0.044 | 0.016 | 0.002 | 0.006 | -0.010 | -0.026 | 0.021 |
| 76.6 | A | -0.0621 -0.0077 -0.0283 | 0.028 | 0.000 | 0.006 | 0.002 | 0.013 | 0.003 | 0.012 |
| 79.8 | A | 0.0028 0.0266 -0.0391 | 0.000 | 0.005 | 0.010 | -0.007 | -0.001 | 0.001 | 0.005 |
| 81.1 | A | 0.0761 0.0172 0.0097 | 0.038 | 0.002 | 0.001 | 0.001 | 0.005 | 0.009 | 0.013 |
| 81.7 | A | 0.0007 -0.0382 -0.0366 | 0.000 | 0.009 | 0.009 | 0.009 | 0.000 | 0.000 | 0.006 |
| 83.5 | A | 0.0520 -0.0049 -0.0021 | 0.017 | 0.000 | 0.000 | 0.000 | -0.001 | -0.002 | 0.006 |
| 85.1 | A | -0.0296 0.1090 0.0890 | 0.005 | 0.070 | 0.047 | 0.057 | -0.016 | -0.019 | 0.041 |
| 86.2 | A | -0.0711 -0.0846 -0.0958 | 0.029 | 0.041 | 0.053 | 0.047 | 0.039 | 0.035 | 0.041 |
| 87.3 | A | -0.0451 0.0610 0.0296 | 0.011 | 0.021 | 0.005 | 0.010 | -0.008 | -0.016 | 0.012 |
| 88.8 | A | -0.0490 -0.0069 -0.0094 | 0.013 | 0.000 | 0.000 | 0.000 | 0.002 | 0.002 | 0.005 |
| 90.4 | A | 0.0021 -0.0075 -0.0139 | 0.000 | 0.000 | 0.001 | 0.001 | 0.000 | 0.000 | 0.000 |
| 91.3 | A | -0.0073 0.0712 0.0410 | 0.000 | 0.026 | 0.009 | 0.015 | -0.002 | -0.003 | 0.012 |
| 97.2 | A | -0.0027 0.0567 0.0494 | 0.000 | 0.015 | 0.011 | 0.013 | -0.001 | -0.001 | 0.009 |
| 98.3 | A | -0.0538 0.1258 0.0778 | 0.013 | 0.070 | 0.027 | 0.043 | -0.019 | -0.030 | 0.037 |
| 99.4 | A | -0.0482 0.0609 0.0166 | 0.010 | 0.016 | 0.001 | 0.004 | -0.003 | -0.013 | 0.009 |
| 103.1 | A | 0.0307 -0.0349 -0.0250 | 0.004 | 0.005 | 0.003 | 0.004 | -0.003 | -0.004 | 0.004 |
| 104.0 | A | -0.0006 -0.1455 -0.0758 | 0.000 | 0.084 | 0.023 | 0.044 | 0.000 | 0.000 | 0.036 |
| 105.2 | A | 0.0207 -0.0222 -0.0347 | 0.002 | 0.002 | 0.005 | 0.003 | -0.003 | -0.002 | 0.003 |
| 107.2 | A | 0.0222 0.0072 -0.0115 | 0.002 | 0.000 | 0.000 | 0.000 | -0.001 | 0.001 | 0.001 |
| 112.6 | A | 0.0570 -0.5254 -0.2370 | 0.011 | 0.935 | 0.190 | 0.422 | -0.046 | -0.101 | 0.379 |
| 113.2 | A | -0.0161 -0.1339 -0.0620 | 0.001 | 0.060 | 0.013 | 0.028 | 0.003 | 0.007 | 0.025 |
| 116.8 | A | 0.0178 -0.1372 -0.0797 | 0.001 | 0.059 | 0.020 | 0.034 | -0.004 | -0.008 | 0.027 |
| 119.0 | A | 0.0005 0.0775 0.0399 | 0.000 | 0.018 | 0.005 | 0.009 | 0.000 | 0.000 | 0.008 |
| 121.5 | A | 0.0357 0.2265 0.0984 | 0.004 | 0.149 | 0.028 | 0.065 | 0.010 | 0.024 | 0.060 |
| 123.2 | A | -0.0060 0.1004 0.0660 | 0.000 | 0.029 | 0.012 | 0.019 | -0.001 | -0.002 | 0.014 |
| 124.5 | A | -0.0755 0.0727 0.0144 | 0.016 | 0.015 | 0.001 | 0.003 | -0.003 | -0.015 | 0.010 |
| 125.1 | A | 0.1010 0.0227 -0.0171 | 0.028 | 0.001 | 0.001 | -0.001 | -0.005 | 0.006 | 0.010 |
| 127.2 | A | 0.0535 0.0270 0.0073 | 0.008 | 0.002 | 0.000 | 0.001 | 0.001 | 0.004 | 0.003 |
| 128.9 | A | -0.0298 -0.0745 -0.0407 | 0.002 | 0.014 | 0.004 | 0.008 | 0.003 | 0.006 | 0.007 |
| 130.8 | A | -0.0095 -0.0120 -0.0058 | 0.000 | 0.000 | 0.000 | 0.000 | 0.000 | 0.000 | 0.000 |
| 132.6 | A | -0.0103 -0.2028 -0.1116 | 0.000 | 0.100 | 0.030 | 0.055 | 0.003 | 0.005 | 0.044 |
| 134.6 | A | -0.1737 -0.1744 -0.0768 | 0.072 | 0.072 | 0.014 | 0.032 | 0.032 | 0.072 | 0.053 |
| 136.8 | A | -0.0102 -0.0233 -0.0120 | 0.000 | 0.001 | 0.000 | 0.001 | 0.000 | 0.001 | 0.001 |
| 137.6 | A | -0.0562 0.0317 0.0250 | 0.007 | 0.002 | 0.001 | 0.002 | -0.003 | -0.004 | 0.004 |
| 138.9 | A | -0.0390 0.1020 0.0199 | 0.003 | 0.023 | 0.001 | 0.005 | -0.002 | -0.009 | 0.009 |
| 139.4 | A | 0.0647 -0.0642 -0.0301 | 0.009 | 0.009 | 0.002 | 0.004 | -0.004 | -0.009 | 0.007 |
| 140.5 | A | 0.0860 -0.3953 -0.2123 | 0.016 | 0.340 | 0.098 | 0.183 | -0.040 | -0.074 | 0.151 |
| 141.7 | A | -0.3014 -0.1282 -0.0676 | 0.194 | 0.035 | 0.010 | 0.019 | 0.044 | 0.083 | 0.080 |
| 143.0 | A | -0.1684 0.1367 0.0837 | 0.060 | 0.039 | 0.015 | 0.024 | -0.030 | -0.048 | 0.038 |
| 143.6 | A | -0.1682 -0.2070 -0.1274 | 0.059 | 0.089 | 0.034 | 0.055 | 0.045 | 0.072 | 0.061 |
| 145.2 | A | 0.0637 0.2449 0.1452 | 0.008 | 0.122 | 0.043 | 0.072 | 0.019 | 0.032 | 0.058 |
| 146.0 | A | -0.1210 0.0184 -0.0266 | 0.030 | 0.001 | 0.001 | -0.001 | 0.006 | -0.004 | 0.011 |
| 147.2 | A | -0.1429 -0.2141 -0.1498 | 0.041 | 0.091 | 0.045 | 0.064 | 0.042 | 0.061 | 0.059 |
| 148.4 | A | -0.1503 0.0897 0.0370 | 0.044 | 0.016 | 0.003 | 0.006 | -0.011 | -0.026 | 0.021 |
| 148.6 | A | -0.0225 0.0547 0.0170 | 0.001 | 0.006 | 0.001 | 0.002 | -0.001 | -0.002 | 0.002 |
| 150.7 | A | 0.0576 0.1688 0.0820 | 0.006 | 0.054 | 0.013 | 0.026 | 0.009 | 0.018 | 0.024 |
| 151.4 | A | 0.0633 -0.0261 -0.0201 | 0.008 | 0.001 | 0.001 | 0.001 | -0.002 | -0.003 | 0.003 |
| 152.5 | A | -0.0363 -0.0340 -0.0023 | 0.002 | 0.002 | 0.000 | 0.000 | 0.000 | 0.002 | 0.002 |
| 153.2 | A | 0.0130 -0.2591 -0.1207 | 0.000 | 0.123 | 0.027 | 0.057 | -0.003 | -0.006 | 0.050 |
| 154.8 | A | 0.0218 -0.0882 -0.0436 | 0.001 | 0.014 | 0.003 | 0.007 | -0.002 | -0.003 | 0.006 |
| 156.0 | A | 0.0021 0.4129 0.2266 | 0.000 | 0.301 | 0.091 | 0.165 | 0.001 | 0.002 | 0.130 |
| 159.0 | A | 0.1187 -0.1482 -0.0569 | 0.024 | 0.037 | 0.005 | 0.014 | -0.011 | -0.030 | 0.022 |
| 160.1 | A | 0.1634 -0.3296 -0.1972 | 0.045 | 0.182 | 0.065 | 0.109 | -0.054 | -0.090 | 0.097 |
| 161.9 | A | -0.0407 -0.1336 -0.0729 | 0.003 | 0.029 | 0.009 | 0.016 | 0.005 | 0.009 | 0.014 |
| 163.2 | A | 0.0192 -0.0839 -0.0933 | 0.001 | 0.011 | 0.014 | 0.013 | -0.003 | -0.003 | 0.009 |
| 164.8 | A | 0.1042 0.0063 -0.0008 | 0.017 | 0.000 | 0.000 | 0.000 | 0.000 | 0.001 | 0.006 |
| 166.7 | A | 0.1987 0.0037 -0.0373 | 0.061 | 0.000 | 0.002 | 0.000 | -0.011 | 0.001 | 0.021 |
| 168.6 | A | -0.0653 0.0086 0.0156 | 0.006 | 0.000 | 0.000 | 0.000 | -0.002 | -0.001 | 0.002 |
| 170.5 | A | 0.1084 0.2091 0.1247 | 0.017 | 0.065 | 0.023 | 0.039 | 0.020 | 0.033 | 0.035 |
| 172.3 | A | 0.0386 0.1959 0.1401 | 0.002 | 0.056 | 0.028 | 0.040 | 0.008 | 0.011 | 0.029 |
| 173.7 | A | -0.1289 0.1033 0.0822 | 0.024 | 0.015 | 0.010 | 0.012 | -0.015 | -0.019 | 0.016 |
| 174.7 | A | -0.0604 -0.0139 -0.0236 | 0.005 | 0.000 | 0.001 | 0.000 | 0.002 | 0.001 | 0.002 |
| 177.3 | A | -0.1006 0.1106 0.0683 | 0.014 | 0.017 | 0.006 | 0.010 | -0.009 | -0.015 | 0.012 |
| 178.7 | A | 0.1140 -0.0803 -0.0369 | 0.017 | 0.009 | 0.002 | 0.004 | -0.006 | -0.012 | 0.009 |
| 179.8 | A | -0.0823 -0.3262 -0.2038 | 0.009 | 0.141 | 0.055 | 0.088 | 0.022 | 0.036 | 0.069 |
| 183.4 | A | 0.1892 0.5640 0.3380 | 0.046 | 0.406 | 0.146 | 0.243 | 0.082 | 0.136 | 0.199 |
| 184.4 | A | 0.1187 0.0825 0.0439 | 0.018 | 0.009 | 0.002 | 0.005 | 0.007 | 0.012 | 0.010 |
| 186.0 | A | 0.2106 0.2233 0.1193 | 0.055 | 0.062 | 0.018 | 0.033 | 0.031 | 0.058 | 0.045 |
| 187.6 | A | -0.1150 -0.1120 -0.0655 | 0.016 | 0.015 | 0.005 | 0.009 | 0.009 | 0.016 | 0.012 |
| 189.3 | A | 0.0783 0.1150 0.0173 | 0.007 | 0.016 | 0.000 | 0.002 | 0.002 | 0.011 | 0.008 |
| 191.1 | A | 0.1692 -0.0301 0.0077 | 0.034 | 0.001 | 0.000 | 0.000 | 0.002 | -0.006 | 0.012 |
| 192.7 | A | 0.0730 0.0997 0.0505 | 0.006 | 0.011 | 0.003 | 0.006 | 0.004 | 0.008 | 0.007 |
| 193.2 | A | 0.7446 -0.0845 -0.1280 | 0.638 | 0.008 | 0.019 | 0.012 | -0.110 | -0.072 | 0.222 |
| 194.1 | A | -0.7533 -0.1410 -0.1383 | 0.647 | 0.023 | 0.022 | 0.022 | 0.119 | 0.121 | 0.230 |
| 197.4 | A | 0.5135 -0.1056 -0.1109 | 0.291 | 0.012 | 0.014 | 0.013 | -0.063 | -0.060 | 0.105 |
| 198.5 | A | 0.4531 -0.0642 -0.1421 | 0.224 | 0.004 | 0.022 | 0.010 | -0.070 | -0.032 | 0.083 |
| 199.7 | A | -0.3019 0.0474 0.2049 | 0.098 | 0.002 | 0.045 | 0.010 | -0.067 | -0.015 | 0.049 |
| 200.6 | A | 0.1664 -0.0163 0.0834 | 0.030 | 0.000 | 0.007 | -0.001 | 0.015 | -0.003 | 0.012 |
| 201.4 | A | 0.0445 0.0865 0.0982 | 0.002 | 0.008 | 0.010 | 0.009 | 0.005 | 0.004 | 0.007 |
| 202.4 | A | -0.1343 0.1820 0.0321 | 0.019 | 0.035 | 0.001 | 0.006 | -0.005 | -0.026 | 0.018 |
| 206.0 | A | 0.0060 0.0959 -0.0270 | 0.000 | 0.009 | 0.001 | -0.003 | 0.000 | 0.001 | 0.003 |
| 207.3 | A | -0.1776 0.0814 -0.0055 | 0.032 | 0.007 | 0.000 | 0.000 | 0.001 | -0.014 | 0.013 |
| 208.0 | A | 0.2584 -0.1293 0.0088 | 0.066 | 0.017 | 0.000 | -0.001 | 0.002 | -0.033 | 0.028 |
| 209.8 | A | 0.3282 -0.1110 -0.0463 | 0.105 | 0.012 | 0.002 | 0.005 | -0.015 | -0.036 | 0.040 |
| 211.3 | A | 0.0707 0.0116 -0.1175 | 0.005 | 0.000 | 0.013 | -0.001 | -0.008 | 0.001 | 0.006 |
| 213.3 | A | -0.0129 -0.0178 0.0592 | 0.000 | 0.000 | 0.003 | -0.001 | -0.001 | 0.000 | 0.001 |
| 213.7 | A | 0.3218 -0.2920 -0.1057 | 0.097 | 0.080 | 0.010 | 0.029 | -0.032 | -0.088 | 0.063 |
| 216.4 | A | 0.1883 -0.0370 -0.0279 | 0.033 | 0.001 | 0.001 | 0.001 | -0.005 | -0.006 | 0.011 |
| 217.8 | A | -0.1347 0.0440 0.0207 | 0.016 | 0.002 | 0.000 | 0.001 | -0.003 | -0.005 | 0.006 |
| 218.3 | A | -0.1026 0.0833 -0.0757 | 0.009 | 0.006 | 0.005 | -0.006 | 0.007 | -0.008 | 0.007 |
| 219.1 | A | -0.4454 -0.1975 -0.0297 | 0.177 | 0.035 | 0.001 | 0.005 | 0.012 | 0.079 | 0.071 |
| 220.5 | A | -0.0883 0.0004 0.0332 | 0.007 | 0.000 | 0.001 | 0.000 | -0.003 | 0.000 | 0.003 |
| 223.2 | A | -0.3520 0.1057 -0.0496 | 0.107 | 0.010 | 0.002 | -0.005 | 0.015 | -0.032 | 0.040 |
| 224.9 | A | 0.1108 -0.0179 -0.0231 | 0.010 | 0.000 | 0.000 | 0.000 | -0.002 | -0.002 | 0.004 |
| 225.2 | A | -0.1252 -0.0363 0.0034 | 0.013 | 0.001 | 0.000 | 0.000 | 0.000 | 0.004 | 0.005 |
| 226.6 | A | 0.1514 0.0416 -0.0244 | 0.019 | 0.001 | 0.000 | -0.001 | -0.003 | 0.005 | 0.007 |
| 227.0 | A | -0.0818 -0.0582 -0.0846 | 0.006 | 0.003 | 0.006 | 0.004 | 0.006 | 0.004 | 0.005 |
| 228.9 | A | -0.0131 0.0819 0.0103 | 0.000 | 0.005 | 0.000 | 0.001 | 0.000 | -0.001 | 0.002 |
| 232.0 | A | 0.0540 0.2213 0.0609 | 0.002 | 0.039 | 0.003 | 0.011 | 0.003 | 0.010 | 0.015 |
| 232.4 | A | -0.1189 0.0231 -0.1037 | 0.011 | 0.000 | 0.009 | -0.002 | 0.010 | -0.002 | 0.007 |
| 233.6 | A | -0.1625 0.0196 0.1017 | 0.021 | 0.000 | 0.008 | 0.002 | -0.013 | -0.003 | 0.010 |
| 235.7 | A | 0.1028 -0.0951 -0.0148 | 0.008 | 0.007 | 0.000 | 0.001 | -0.001 | -0.008 | 0.005 |
| 237.5 | A | -0.0381 0.0277 -0.1101 | 0.001 | 0.001 | 0.009 | -0.002 | 0.003 | -0.001 | 0.004 |
| 238.6 | A | -0.0884 0.0634 -0.0792 | 0.006 | 0.003 | 0.005 | -0.004 | 0.005 | -0.004 | 0.005 |
| 239.9 | A | 0.1956 -0.0491 0.0075 | 0.029 | 0.002 | 0.000 | 0.000 | 0.001 | -0.007 | 0.010 |
| 243.0 | A | 0.0102 0.0036 0.0076 | 0.000 | 0.000 | 0.000 | 0.000 | 0.000 | 0.000 | 0.000 |
| 243.9 | A | 0.0695 0.0822 -0.0298 | 0.003 | 0.005 | 0.001 | -0.002 | -0.001 | 0.004 | 0.003 |
| 244.1 | A | 0.0605 0.0441 -0.0682 | 0.003 | 0.001 | 0.003 | -0.002 | -0.003 | 0.002 | 0.002 |
| 244.4 | A | 0.0584 0.0459 -0.0731 | 0.002 | 0.002 | 0.004 | -0.002 | -0.003 | 0.002 | 0.003 |
| 245.7 | A | 0.0042 0.0928 0.0323 | 0.000 | 0.006 | 0.001 | 0.002 | 0.000 | 0.000 | 0.002 |
| 249.7 | A | -0.1497 -0.1507 0.0363 | 0.015 | 0.016 | 0.001 | -0.004 | -0.004 | 0.016 | 0.011 |
| 250.5 | A | 0.0316 0.0167 -0.0078 | 0.001 | 0.000 | 0.000 | 0.000 | 0.000 | 0.000 | 0.000 |
| 251.5 | A | -0.0275 -0.0103 -0.0345 | 0.001 | 0.000 | 0.001 | 0.000 | 0.001 | 0.000 | 0.000 |
| 253.1 | A | -0.0752 0.0046 0.0382 | 0.004 | 0.000 | 0.001 | 0.000 | -0.002 | 0.000 | 0.002 |
| 254.0 | A | 0.0181 -0.0202 0.0090 | 0.000 | 0.000 | 0.000 | 0.000 | 0.000 | 0.000 | 0.000 |
| 254.4 | A | 0.0388 -0.0114 0.0561 | 0.001 | 0.000 | 0.002 | 0.000 | 0.001 | 0.000 | 0.001 |
| 255.1 | A | -0.0257 0.0078 0.0194 | 0.000 | 0.000 | 0.000 | 0.000 | 0.000 | 0.000 | 0.000 |
| 256.2 | A | 0.0221 -0.0097 -0.0401 | 0.000 | 0.000 | 0.001 | 0.000 | -0.001 | 0.000 | 0.000 |
| 257.0 | A | -0.0430 -0.0214 -0.0292 | 0.001 | 0.000 | 0.001 | 0.000 | 0.001 | 0.001 | 0.001 |
| 257.3 | A | -0.0026 -0.0074 0.0264 | 0.000 | 0.000 | 0.000 | 0.000 | 0.000 | 0.000 | 0.000 |
| 258.0 | A | 0.1697 0.0327 -0.1295 | 0.019 | 0.001 | 0.011 | -0.003 | -0.014 | 0.004 | 0.010 |
| 258.5 | A | -0.1043 -0.0316 0.0425 | 0.007 | 0.001 | 0.001 | -0.001 | -0.003 | 0.002 | 0.003 |
| 258.8 | A | 0.1369 -0.0146 -0.0766 | 0.012 | 0.000 | 0.004 | 0.001 | -0.007 | -0.001 | 0.005 |
| 259.6 | A | -0.1318 0.0080 0.0563 | 0.011 | 0.000 | 0.002 | 0.000 | -0.005 | -0.001 | 0.004 |
| 261.5 | A | 0.2097 0.0652 -0.1388 | 0.028 | 0.003 | 0.012 | -0.006 | -0.018 | 0.009 | 0.014 |
| 262.2 | A | 0.0065 0.0052 -0.0538 | 0.000 | 0.000 | 0.002 | 0.000 | 0.000 | 0.000 | 0.001 |
| 262.7 | A | 0.1034 0.0093 -0.0260 | 0.007 | 0.000 | 0.000 | 0.000 | -0.002 | 0.001 | 0.002 |
| 263.2 | A | -0.1211 0.0011 -0.0051 | 0.009 | 0.000 | 0.000 | 0.000 | 0.000 | 0.000 | 0.003 |
| 267.1 | A | 0.1522 -0.0485 0.2161 | 0.014 | 0.001 | 0.028 | -0.006 | 0.020 | -0.004 | 0.014 |
| 267.9 | A | 0.0053 0.0641 -0.4055 | 0.000 | 0.002 | 0.098 | -0.016 | -0.001 | 0.000 | 0.034 |
| 268.9 | A | -0.0558 0.0224 -0.0958 | 0.002 | 0.000 | 0.005 | -0.001 | 0.003 | -0.001 | 0.003 |
| 271.5 | A | 0.0608 -0.0035 0.0191 | 0.002 | 0.000 | 0.000 | 0.000 | 0.001 | 0.000 | 0.001 |
| 271.8 | A | 0.0638 -0.0365 0.0646 | 0.002 | 0.001 | 0.002 | -0.001 | 0.002 | -0.001 | 0.002 |
| 273.3 | A | -0.0071 -0.0525 0.2072 | 0.000 | 0.002 | 0.025 | -0.006 | -0.001 | 0.000 | 0.009 |
| 274.4 | A | 0.0628 -0.0208 0.0699 | 0.002 | 0.000 | 0.003 | -0.001 | 0.003 | -0.001 | 0.002 |
| 275.5 | A | -0.0242 0.2050 -0.5619 | 0.000 | 0.024 | 0.179 | -0.065 | 0.008 | -0.003 | 0.068 |
| 280.1 | A | 0.0190 0.0082 -0.0335 | 0.000 | 0.000 | 0.001 | 0.000 | 0.000 | 0.000 | 0.000 |
| 283.2 | A | -0.0217 0.0275 -0.0685 | 0.000 | 0.000 | 0.003 | -0.001 | 0.001 | 0.000 | 0.001 |
| 286.2 | A | -0.0481 0.0254 -0.1654 | 0.001 | 0.000 | 0.014 | -0.002 | 0.004 | -0.001 | 0.005 |
| 289.7 | A | 0.0530 -0.0016 0.0774 | 0.001 | 0.000 | 0.003 | 0.000 | 0.002 | 0.000 | 0.002 |
| 290.8 | A | -0.1308 -0.0091 -0.1862 | 0.009 | 0.000 | 0.018 | 0.001 | 0.012 | 0.001 | 0.009 |
| 291.8 | A | 0.1208 -0.0038 0.1706 | 0.007 | 0.000 | 0.015 | 0.000 | 0.010 | 0.000 | 0.007 |
| 302.6 | A | -0.0970 -0.0140 -0.2368 | 0.004 | 0.000 | 0.026 | 0.002 | 0.011 | 0.001 | 0.010 |
| 303.6 | A | -0.0794 -0.0106 -0.1820 | 0.003 | 0.000 | 0.015 | 0.001 | 0.007 | 0.000 | 0.006 |

With ε∞, the static permittivity is:

```
 7.980  -0.026  -0.014
-0.026   8.007   2.636
-0.014   2.636   5.325
```

Its principal values are 3.71, 7.98 and 9.62, with a mean of 7.10, of which the lattice gives 52%. It is the value at fixed cell shape, harmonic and at 0 K.

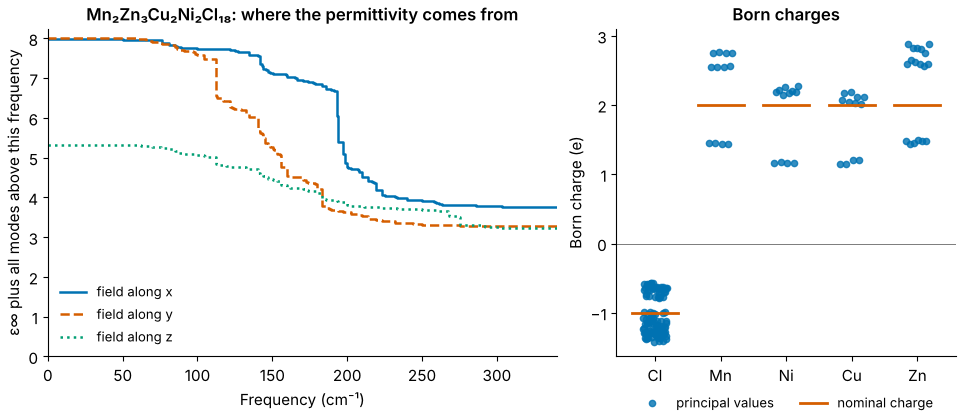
Left: the diagonal entries of the permittivity of ordering S1056 (P1), as ε∞ plus what each real polar mode adds, summed from the highest mode down, so that they reach the static values at zero frequency. Right: the three principal values of the Born charge of each site, by element.

### Longitudinal modes

A long longitudinal wave of polarisation carries its own field, which stiffens it. For a wave along the unit vector q, the dynamical matrix gains 4π(e²/4πε₀) (q·p)(q·p)′/(V q·ε∞·q) between any two polar modes. The table has the polar modes' frequencies in cm⁻¹, in order, without that field and for waves along each axis. A row needn't be one mode throughout, since the field mixes them.

| No field | q along x | q along y | q along z |
| --- | --- | --- | --- |
| 50.0 | 50.0 | 50.0 | 50.0 |
| 50.4 | 50.4 | 50.4 | 50.4 |
| 51.2 | 51.2 | 51.2 | 51.2 |
| 51.7 | 51.7 | 51.7 | 51.7 |
| 57.2 | 57.2 | 57.2 | 57.2 |
| 57.6 | 57.6 | 57.6 | 57.6 |
| 60.2 | 60.2 | 60.2 | 60.2 |
| 61.0 | 61.0 | 61.0 | 61.0 |
| 62.5 | 62.5 | 62.5 | 62.5 |
| 63.2 | 63.2 | 63.2 | 63.2 |
| 65.9 | 65.9 | 66.1 | 66.0 |
| 69.7 | 69.7 | 69.7 | 69.7 |
| 71.7 | 71.7 | 71.7 | 71.7 |
| 72.5 | 72.5 | 72.5 | 72.5 |
| 75.4 | 75.4 | 75.5 | 75.6 |
| 76.4 | 76.5 | 76.4 | 76.4 |
| 76.6 | 76.8 | 76.6 | 76.6 |
| 79.8 | 79.8 | 79.8 | 79.8 |
| 81.1 | 81.3 | 81.1 | 81.1 |
| 81.7 | 81.7 | 81.7 | 81.8 |
| 83.5 | 83.6 | 83.5 | 83.5 |
| 85.1 | 85.1 | 85.3 | 85.4 |
| 86.2 | 86.4 | 86.4 | 86.7 |
| 87.3 | 87.3 | 87.4 | 87.3 |
| 88.8 | 88.9 | 88.8 | 88.8 |
| 90.4 | 90.4 | 90.4 | 90.4 |
| 91.3 | 91.3 | 91.4 | 91.4 |
| 97.2 | 97.2 | 97.3 | 97.3 |
| 98.3 | 98.4 | 98.5 | 98.5 |
| 99.4 | 99.4 | 99.5 | 99.4 |
| 103.1 | 103.1 | 103.1 | 103.1 |
| 104.0 | 104.0 | 104.3 | 104.2 |
| 105.2 | 105.2 | 105.2 | 105.2 |
| 107.2 | 107.2 | 107.2 | 107.2 |
| 112.6 | 112.6 | 113.2 | 113.2 |
| 113.2 | 113.2 | 116.0 | 114.4 |
| 116.8 | 116.8 | 117.9 | 117.1 |
| 119.0 | 119.0 | 119.2 | 119.0 |
| 121.5 | 121.5 | 122.6 | 121.8 |
| 123.2 | 123.2 | 123.7 | 123.4 |
| 124.5 | 124.6 | 124.8 | 124.5 |
| 125.1 | 125.3 | 125.2 | 125.2 |
| 127.2 | 127.2 | 127.2 | 127.2 |
| 128.9 | 128.9 | 129.0 | 128.9 |
| 130.8 | 130.8 | 130.8 | 130.8 |
| 132.6 | 132.6 | 133.1 | 132.9 |
| 134.6 | 134.9 | 135.1 | 134.8 |
| 136.8 | 136.8 | 136.8 | 136.8 |
| 137.6 | 137.7 | 137.6 | 137.6 |
| 138.9 | 138.9 | 138.9 | 138.9 |
| 139.4 | 139.4 | 139.4 | 139.4 |
| 140.5 | 140.5 | 141.4 | 141.2 |
| 141.7 | 142.3 | 142.2 | 141.8 |
| 143.0 | 143.3 | 143.2 | 143.1 |
| 143.6 | 144.4 | 144.2 | 144.0 |
| 145.2 | 145.2 | 146.0 | 145.7 |
| 146.0 | 146.2 | 146.2 | 146.0 |
| 147.2 | 147.5 | 148.1 | 147.9 |
| 148.4 | 148.6 | 148.6 | 148.5 |
| 148.6 | 149.0 | 149.0 | 148.7 |
| 150.7 | 150.8 | 151.1 | 150.9 |
| 151.4 | 151.5 | 151.4 | 151.4 |
| 152.5 | 152.5 | 152.5 | 152.5 |
| 153.2 | 153.2 | 153.9 | 153.5 |
| 154.8 | 154.8 | 154.9 | 154.9 |
| 156.0 | 156.0 | 158.1 | 157.3 |
| 159.0 | 159.2 | 159.3 | 159.1 |
| 160.1 | 160.4 | 161.7 | 161.2 |
| 161.9 | 161.9 | 163.1 | 162.2 |
| 163.2 | 163.2 | 164.8 | 163.7 |
| 164.8 | 164.9 | 166.3 | 164.8 |
| 166.7 | 167.1 | 166.7 | 166.7 |
| 168.6 | 168.7 | 168.6 | 168.6 |
| 170.5 | 170.6 | 171.2 | 170.8 |
| 172.3 | 172.3 | 173.2 | 172.8 |
| 173.7 | 173.9 | 174.3 | 174.0 |
| 174.7 | 174.7 | 174.7 | 174.7 |
| 177.3 | 177.3 | 177.4 | 177.3 |
| 178.7 | 178.8 | 178.7 | 178.7 |
| 179.8 | 179.8 | 180.7 | 180.4 |
| 183.4 | 183.5 | 184.4 | 184.4 |
| 184.4 | 184.5 | 185.7 | 185.5 |
| 186.0 | 186.2 | 187.4 | 187.2 |
| 187.6 | 187.6 | 189.2 | 188.3 |
| 189.3 | 189.4 | 191.1 | 189.4 |
| 191.1 | 191.2 | 192.4 | 191.1 |
| 192.7 | 192.7 | 193.1 | 192.8 |
| 193.2 | 193.6 | 193.8 | 193.5 |
| 194.1 | 196.4 | 197.0 | 194.9 |
| 197.4 | 198.1 | 198.4 | 197.6 |
| 198.5 | 199.5 | 199.5 | 198.8 |
| 199.7 | 200.5 | 200.5 | 200.4 |
| 200.6 | 201.4 | 200.7 | 201.1 |
| 201.4 | 202.4 | 201.7 | 202.4 |
| 202.4 | 206.0 | 205.2 | 203.6 |
| 206.0 | 206.3 | 206.7 | 206.1 |
| 207.3 | 207.5 | 207.5 | 207.3 |
| 208.0 | 209.0 | 209.1 | 208.0 |
| 209.8 | 211.2 | 210.9 | 209.9 |
| 211.3 | 212.5 | 211.3 | 211.8 |
| 213.3 | 213.3 | 213.3 | 213.4 |
| 213.7 | 215.7 | 216.4 | 214.3 |
| 216.4 | 217.1 | 217.3 | 216.5 |
| 217.8 | 217.9 | 217.9 | 217.8 |
| 218.3 | 218.4 | 218.5 | 218.5 |
| 219.1 | 220.5 | 220.5 | 219.2 |
| 220.5 | 222.2 | 222.6 | 220.6 |
| 223.2 | 224.8 | 224.9 | 223.2 |
| 224.9 | 225.1 | 225.1 | 225.0 |
| 225.2 | 226.4 | 226.3 | 225.2 |
| 226.6 | 227.0 | 226.8 | 226.6 |
| 227.0 | 228.9 | 228.0 | 227.2 |
| 228.9 | 231.9 | 229.6 | 228.9 |
| 232.0 | 232.2 | 232.4 | 232.0 |
| 232.4 | 233.2 | 233.6 | 232.7 |
| 233.6 | 235.5 | 235.2 | 233.9 |
| 235.7 | 237.5 | 237.4 | 235.7 |
| 237.5 | 238.3 | 238.2 | 237.8 |
| 238.6 | 239.2 | 239.6 | 238.8 |
| 239.9 | 243.0 | 241.8 | 239.9 |
| 243.0 | 243.7 | 243.0 | 243.0 |
| 243.9 | 244.0 | 244.0 | 243.9 |
| 244.1 | 244.4 | 244.3 | 244.2 |
| 244.4 | 245.7 | 244.9 | 244.6 |
| 245.7 | 248.6 | 247.3 | 245.7 |
| 249.7 | 250.5 | 250.5 | 249.7 |
| 250.5 | 251.5 | 251.5 | 250.5 |
| 251.5 | 252.7 | 253.1 | 251.5 |
| 253.1 | 254.0 | 253.8 | 253.1 |
| 254.0 | 254.2 | 254.3 | 254.0 |
| 254.4 | 254.8 | 254.8 | 254.5 |
| 255.1 | 255.2 | 255.1 | 255.1 |
| 256.2 | 256.2 | 256.2 | 256.2 |
| 257.0 | 257.0 | 257.0 | 257.0 |
| 257.3 | 257.3 | 257.3 | 257.3 |
| 258.0 | 258.3 | 258.1 | 258.2 |
| 258.5 | 258.6 | 258.7 | 258.5 |
| 258.8 | 259.4 | 258.9 | 258.9 |
| 259.6 | 260.6 | 259.6 | 259.7 |
| 261.5 | 262.2 | 262.0 | 261.7 |
| 262.2 | 262.5 | 262.3 | 262.3 |
| 262.7 | 263.0 | 262.7 | 262.7 |
| 263.2 | 266.4 | 263.2 | 263.2 |
| 267.1 | 267.9 | 267.2 | 267.3 |
| 267.9 | 268.9 | 268.2 | 268.9 |
| 268.9 | 271.3 | 269.0 | 270.0 |
| 271.5 | 271.7 | 271.5 | 271.5 |
| 271.8 | 273.3 | 271.9 | 271.8 |
| 273.3 | 274.2 | 273.4 | 273.6 |
| 274.4 | 275.5 | 274.5 | 274.5 |
| 275.5 | 280.1 | 278.9 | 280.1 |
| 280.1 | 282.9 | 280.1 | 282.9 |
| 283.2 | 284.0 | 283.3 | 284.3 |
| 286.2 | 286.6 | 286.3 | 287.9 |
| 289.7 | 289.8 | 289.7 | 289.8 |
| 290.8 | 291.3 | 290.8 | 291.3 |
| 291.8 | 296.1 | 291.8 | 295.8 |
| 302.6 | 303.1 | 302.6 | 303.2 |
| 303.6 | 305.0 | 303.6 | 309.4 |

The Lyddane–Sachs–Teller relation checks the bookkeeping: the product of the squared frequencies with the field, over that without it, has to equal ε(0)/ε∞ along q. Along x the product is 2.115, and 7.980/3.772 = 2.115. Along y the product is 2.440, and 8.007/3.281 = 2.440. Along z the product is 1.652, and 5.325/3.223 = 1.652.

Over all directions the highest polar vibration reaches 311 cm⁻¹, against 304 without the field.

### Error bars

The response was calculated again on the same structure on a mesh of 3×3×3, to see how much rests on the k-points. That run printed:

```
  ε∞ (high-frequency dielectric tensor):
        3.773181    -0.016113     0.005107
       -0.016113     3.284199     0.301542
        0.005108     0.301540     3.224922
  Born effective charges Z* (e; rows j = field, columns β = displacement):
    site 0:
        -1.10897    0.03843    0.11029
         0.01097   -1.02111   -0.23172
         0.10203   -0.30026   -0.75556
    site 1:
        -1.23741   -0.06226   -0.10178
        -0.01915   -0.89020   -0.14829
        -0.14309   -0.19385   -0.81727
    site 2:
        -1.19767    0.03272    0.04108
         0.00242   -1.00612   -0.23585
         0.01954   -0.26554   -0.82129
    site 3:
        -1.35264    0.03165    0.03192
        -0.01571   -1.12793   -0.24896
         0.00734   -0.25515   -0.92531
    site 4:
        -1.27675   -0.01773    0.05454
         0.00747   -0.93398   -0.16913
         0.02895   -0.19161   -0.89198
    site 5:
        -1.28572    0.06090    0.12263
         0.07600   -1.04979   -0.26707
         0.09085   -0.30192   -0.77197
    site 6:
        -1.29175    0.05173    0.12102
         0.06495   -1.04570   -0.25687
         0.08487   -0.29721   -0.77653
    site 7:
        -1.17246   -0.01032    0.01805
         0.00465   -0.85778   -0.16547
         0.01283   -0.18116   -0.82409
    site 8:
        -1.35330    0.03628    0.02553
        -0.01707   -1.12650   -0.24974
         0.00632   -0.25491   -0.92722
    site 9:
        -1.12913    0.03074    0.00568
        -0.00413   -0.92288   -0.23244
         0.00507   -0.25649   -0.75226
    site 10:
        -1.24227   -0.05806   -0.10676
        -0.01984   -0.88867   -0.15115
        -0.14503   -0.19386   -0.82279
    site 11:
        -1.11716    0.05795    0.11634
         0.03213   -1.02276   -0.23464
         0.11017   -0.30128   -0.75121
    site 12:
        -1.19013   -0.04875   -0.12261
        -0.02130   -1.01209   -0.23640
        -0.10797   -0.28214   -0.73520
    site 13:
        -1.19797    0.03824    0.08954
         0.05113   -1.11615   -0.25940
         0.12887   -0.31202   -0.82720
    site 14:
        -1.07097    0.01555   -0.00550
         0.01294   -0.90889   -0.25334
         0.00002   -0.27529   -0.76661
    site 15:
        -1.23041   -0.07685   -0.11094
        -0.02875   -0.90157   -0.17991
        -0.13404   -0.21136   -0.81095
    site 16:
        -1.23032    0.03499    0.00724
        -0.01077   -0.95260   -0.24693
         0.00379   -0.24659   -0.81002
    site 17:
        -1.41484    0.02791    0.00252
        -0.00910   -1.11315   -0.22985
         0.00069   -0.25657   -0.95074
    site 18:
        -1.24588   -0.06513   -0.10925
        -0.03290   -0.90656   -0.17696
        -0.09382   -0.22389   -0.77979
    site 19:
        -1.31298    0.01877    0.02058
         0.04508   -1.03643   -0.25971
         0.01766   -0.27393   -0.86430
    site 20:
        -1.18666    0.03751    0.11038
         0.03553   -1.05962   -0.24797
         0.11856   -0.30701   -0.81646
    site 21:
        -1.20634   -0.01853    0.02853
         0.02044   -1.00366   -0.24241
         0.02009   -0.26783   -0.82527
    site 22:
        -1.36683    0.02024    0.01661
        -0.01451   -1.18607   -0.24203
         0.00875   -0.25430   -0.91396
    site 23:
        -1.29072    0.00884    0.00474
        -0.01097   -1.12665   -0.25276
         0.00063   -0.28796   -0.88648
    site 24:
        -1.41189    0.02016    0.00732
        -0.00920   -1.15456   -0.23624
         0.00427   -0.26469   -0.94881
    site 25:
        -1.36860    0.02389    0.01613
        -0.02248   -1.18414   -0.24469
         0.00431   -0.25047   -0.91901
    site 26:
        -1.31005   -0.04613   -0.03709
        -0.01287   -1.03780   -0.22213
        -0.02266   -0.24179   -0.89430
    site 27:
        -1.18540    0.03784    0.10528
         0.03715   -1.06046   -0.24713
         0.11979   -0.30248   -0.82389
    site 28:
        -1.31296   -0.02144   -0.04567
         0.00303   -1.03467   -0.26993
        -0.02734   -0.27595   -0.86482
    site 29:
        -1.24178   -0.08048   -0.11791
        -0.04410   -0.90918   -0.18195
        -0.10432   -0.22701   -0.78190
    site 30:
        -1.40058    0.01930   -0.00332
        -0.01099   -1.11800   -0.24368
        -0.00179   -0.26152   -0.95155
    site 31:
        -1.29948    0.00301   -0.03139
        -0.03751   -1.04124   -0.25005
        -0.01978   -0.25386   -0.88124
    site 32:
        -1.23253   -0.07681   -0.11141
        -0.02737   -0.89738   -0.17547
        -0.13432   -0.20624   -0.81098
    site 33:
        -1.26277   -0.01457   -0.03814
        -0.02535   -1.01919   -0.23812
        -0.02471   -0.26304   -0.90033
    site 34:
        -1.20180    0.03349    0.09249
         0.04325   -1.10829   -0.25241
         0.12551   -0.30667   -0.81957
    site 35:
        -1.31103   -0.07129   -0.12842
        -0.02949   -1.03098   -0.21085
        -0.11359   -0.25829   -0.79276
    site 36:
         2.75526   -0.04270   -0.04198
         0.04894    2.26171    0.44369
        -0.00459    0.51165    1.74259
    site 37:
         2.75893   -0.04934   -0.04419
         0.04493    2.26864    0.44517
        -0.00812    0.51397    1.74177
    site 38:
         2.75027   -0.05908   -0.02536
         0.01426    2.25533    0.45552
         0.00350    0.53909    1.73642
    site 39:
         2.75197   -0.05919   -0.01892
         0.01354    2.25904    0.45657
         0.00327    0.54015    1.74281
    site 40:
         2.20293   -0.06150   -0.00538
         0.03347    1.84288    0.44908
        -0.00366    0.52852    1.52081
    site 41:
         2.23117   -0.09942   -0.01459
         0.00801    1.83960    0.42281
        -0.01165    0.50883    1.50335
    site 42:
         2.17474    0.03556    0.00228
        -0.06544    1.84273    0.44731
        -0.00453    0.52304    1.52003
    site 43:
         2.27066   -0.01083    0.00808
        -0.00354    1.85145    0.46411
         0.00081    0.50811    1.50606
    site 44:
         2.16535    0.06526    0.00951
        -0.02084    1.66052    0.47082
         0.00952    0.46254    1.56377
    site 45:
         2.18220    0.03614    0.00630
        -0.05274    1.65531    0.44382
         0.00066    0.44220    1.54805
    site 46:
         2.03501    0.10358    0.02443
        -0.07196    1.65727    0.42844
         0.01363    0.47723    1.65916
    site 47:
         2.03378    0.10946    0.03116
        -0.06930    1.65652    0.42989
         0.01714    0.47590    1.65897
    site 48:
         2.88254   -0.04836   -0.00193
        -0.04230    2.32459    0.45658
        -0.01430    0.49903    1.76112
    site 49:
         2.81277   -0.09522   -0.01118
         0.01231    2.33196    0.48681
         0.00688    0.59198    1.76597
    site 50:
         2.82418   -0.04347   -0.00941
         0.05707    2.32430    0.45847
         0.01976    0.56852    1.75779
    site 51:
         2.81126    0.02889    0.00030
         0.03682    2.24934    0.48200
         0.00443    0.54267    1.85290
    site 52:
         2.72227    0.13945    0.01929
        -0.00150    2.20309    0.48831
         0.01378    0.57308    1.86899
    site 53:
         2.88287    0.03897   -0.00664
         0.03469    2.32846    0.46224
         0.00501    0.49763    1.76304
  Z* charge neutrality: 2.931e-4 e pre-enforcement
```

Its mean ε∞ is 3.4274, and its Born charges differ from the first run's by at most 0.001 e.

The mean of ε∞ is 3.43 ± 0.01. Worked out again, it changes by 0.002 with the field's response from the other k-mesh.

The mean static permittivity is 7.10 ± 0.01. Worked out again, it changes by 0.007 with every frequency raised by 0.07%, as the tests moved the first frozen mode, with its noise added in quadrature; by 0.002 with the field's response from the other k-mesh. In quadrature those give 0.008.

The error bars are numerical, and rounded up. They leave out the functional's own error, which is usually the larger, and all effects of temperature.

```
Our DFT code, HSE06 with spin, ε∞ and the Born charges: 54 atoms (P1 at rest), 3×2×2 k-points, 500 eV, 13.6 min on one NVIDIA GB200 GPU
Our DFT code, HSE06 with spin, ε∞ and the Born charges on the finer mesh: 54 atoms (P1 at rest), 3×3×3 k-points, 500 eV, 34.1 min on one NVIDIA GB200 GPU
```

### Limits

The static value is harmonic, at 0 K and fixed cell shape, and leaves out any conduction by ions or electrons.

## Piezoelectricity, polarisation and second harmonics: polymorph F2 of Mn2Zn3Cu2Ni2Cl18

Polymorph F2 of Mn2Zn3Cu2Ni2Cl18 has several orderings, and each that is calculated stands for those nearest to it. At 300 K, ordering S1056 (P1) stands for 18% of the polymorph. Orderings that stand for the other 82% weren't taken further.

### Strained cells

The point group 1 has no inversion centre, so a strain can polarise the crystal. The relaxed cell was strained in each of the six ways, in both senses, with the atoms held at their fractional places. Each cell gave its polarisation as a Berry phase, its stress and its forces, in r²SCAN+rVV10 with a Hubbard U of 3.21 eV on Cu, 2.66 eV on Mn and 4.2 eV on Ni in our DFT code, on a mesh of 4×4×3 k-points. Shears are engineering strains, and a positive stress is a tension. The phases are along the cell's three vectors, in cycles, and only their changes mean anything. For each cell our DFT code printed the axis, the mesh, and the electronic, ionic and total phases, and returned the stress in GPa, as xx, yy, zz, yz, xz and xy, and the forces in eV/Å:

```
strain xx +1%
b1 4×4×3 -0.40821663 258.41158971 258.00337308
b2 4×4×3 0.63164791 265.36946190 266.00110981
b3 4×4×3 0.52241973 250.48030050 251.00272022
stress 1.1171 0.4129 0.4449 0.0158 0.0199 -0.0061
Cl1 0.01809 0.02743 -0.04382
Cl2 0.02798 -0.02235 0.07216
Cl3 0.00578 0.02775 -0.04456
Cl4 0.00271 -0.02316 0.05559
Cl5 -0.00642 0.02245 -0.06111
Cl6 -0.01811 -0.02040 0.04562
Cl7 0.01792 0.02029 -0.04524
Cl8 0.00380 -0.02367 0.05977
Cl9 -0.00228 0.02328 -0.05591
Cl10 -0.00193 -0.02668 0.04474
Cl11 -0.02745 0.02158 -0.07263
Cl12 -0.01774 -0.02777 0.04324
Cl13 -0.02697 0.02705 -0.04800
Cl14 -0.01662 -0.03172 0.04916
Cl15 0.00291 0.02709 -0.04430
Cl16 0.02886 -0.02107 0.07127
Cl17 0.00080 0.03441 -0.04309
Cl18 0.00144 -0.02293 0.04748
Cl19 -0.02246 0.01893 -0.06352
Cl20 -0.00714 -0.03687 0.04448
Cl21 0.01877 0.02001 -0.04896
Cl22 0.00186 -0.02793 0.04411
Cl23 -0.00354 0.03612 -0.05225
Cl24 0.00375 -0.02978 0.04236
Cl25 -0.00255 0.04072 -0.04065
Cl26 0.00338 -0.03576 0.05170
Cl27 -0.00924 0.03550 -0.04408
Cl28 -0.01943 -0.01948 0.04908
Cl29 0.00287 0.03537 -0.04576
Cl30 0.02182 -0.01830 0.06379
Cl31 -0.00302 0.02286 -0.04704
Cl32 0.00413 -0.03525 0.04267
Cl33 -0.02894 0.02098 -0.07177
Cl34 0.00175 -0.03894 0.04210
Cl35 0.01739 0.03204 -0.04928
Cl36 0.02464 -0.03382 0.05027
Mn1 0.01005 -0.00085 -0.00359
Mn2 -0.01023 0.00128 0.00460
Mn3 0.01194 0.00363 -0.01082
Mn4 -0.01147 -0.00429 0.01039
Ni1 0.01117 -0.00212 -0.00486
Ni2 -0.00691 0.00098 0.00420
Ni3 -0.01388 0.00039 -0.00746
Ni4 -0.00357 0.00029 0.00054
Cu1 -0.00994 0.00320 -0.00789
Cu2 0.01013 -0.00309 0.00794
Cu3 -0.00029 -0.00154 0.00184
Cu4 -0.00012 0.00146 -0.00120
Zn1 0.00384 0.00114 -0.00561
Zn2 -0.00976 0.00316 0.01133
Zn3 0.01188 -0.00069 -0.01088
Zn4 0.00357 -0.00064 -0.00060
Zn5 0.01136 0.00083 0.01193
Zn6 -0.00459 -0.00112 0.00255

strain xx -1%
b1 4×4×3 -0.40822309 258.41158971 258.00336662
b2 4×4×3 0.63163191 265.36946190 266.00109381
b3 4×4×3 0.52241731 250.48030050 251.00271781
stress -1.2062 -0.4209 -0.5010 -0.0178 -0.0199 0.0084
Cl1 -0.02012 -0.02573 0.04876
Cl2 -0.02959 0.02345 -0.07902
Cl3 -0.00631 -0.02747 0.04943
Cl4 -0.00327 0.02299 -0.05894
Cl5 0.00629 -0.02306 0.06382
Cl6 0.01818 0.02014 -0.04966
Cl7 -0.01879 -0.02044 0.04890
Cl8 -0.00377 0.02374 -0.06268
Cl9 0.00322 -0.02269 0.05851
Cl10 0.00215 0.02574 -0.05026
Cl11 0.02909 -0.02199 0.07937
Cl12 0.01895 0.02596 -0.04805
Cl13 0.02661 -0.02643 0.05331
Cl14 0.01909 0.02909 -0.05443
Cl15 -0.00254 -0.02547 0.05021
Cl16 -0.03308 0.02175 -0.07593
Cl17 -0.00031 -0.03548 0.04698
Cl18 -0.00284 0.02247 -0.05019
Cl19 0.02281 -0.01896 0.06657
Cl20 0.00746 0.03643 -0.04771
Cl21 -0.02159 -0.01897 0.05382
Cl22 -0.00218 0.02644 -0.04975
Cl23 0.00306 -0.03392 0.05850
Cl24 -0.00351 0.02855 -0.04866
Cl25 0.00243 -0.03978 0.04708
Cl26 -0.00293 0.03347 -0.05814
Cl27 0.00990 -0.03519 0.04877
Cl28 0.02231 0.01930 -0.05447
Cl29 -0.00346 -0.03504 0.05009
Cl30 -0.02322 0.01816 -0.06690
Cl31 0.00433 -0.02300 0.04937
Cl32 -0.00489 0.03552 -0.04574
Cl33 0.03298 -0.02192 0.07617
Cl34 -0.00219 0.03845 -0.04626
Cl35 -0.01974 -0.02941 0.05468
Cl36 -0.02528 0.03275 -0.05574
Mn1 -0.01173 0.00167 0.00726
Mn2 0.01153 -0.00271 -0.00825
Mn3 -0.00985 -0.00489 0.00935
Mn4 0.01039 0.00535 -0.00872
Ni1 -0.01206 0.00066 0.00380
Ni2 0.00634 0.00030 -0.00478
Ni3 0.01417 -0.00034 0.00508
Ni4 0.00233 -0.00127 0.00073
Cu1 0.01159 -0.00430 0.00660
Cu2 -0.00963 0.00439 -0.00639
Cu3 0.00115 0.00180 -0.00052
Cu4 -0.00113 -0.00256 0.00092
Zn1 -0.00166 -0.00175 0.00375
Zn2 0.00905 0.00199 -0.00860
Zn3 -0.01071 -0.00137 0.00953
Zn4 -0.00303 0.00148 0.00025
Zn5 -0.00843 -0.00092 -0.01175
Zn6 0.00243 0.00302 -0.00005

strain yy +1%
b1 4×4×3 -0.40827629 258.41158971 258.00331342
b2 4×4×3 0.63157539 265.36946190 266.00103729
b3 4×4×3 0.52238284 250.48030050 251.00268333
stress 0.4030 0.7519 0.3525 0.0295 -0.0200 -0.0021
Cl1 -0.00275 0.06318 -0.03960
Cl2 -0.00661 -0.02208 0.02505
Cl3 -0.00907 0.07012 -0.03461
Cl4 0.00119 -0.06046 0.02822
Cl5 -0.00223 0.03659 -0.03436
Cl6 0.00474 -0.05200 0.03822
Cl7 -0.00393 0.05320 -0.03651
Cl8 -0.00344 -0.04178 0.03120
Cl9 -0.00148 0.06107 -0.02846
Cl10 0.00313 -0.07152 0.02868
Cl11 0.00606 0.02168 -0.02536
Cl12 0.00300 -0.06312 0.03944
Cl13 0.01344 0.05689 -0.03346
Cl14 -0.00586 -0.04635 0.03752
Cl15 -0.00272 0.07276 -0.02868
Cl16 -0.00806 -0.02200 0.02774
Cl17 -0.00157 0.05865 -0.03067
Cl18 0.00057 -0.05647 0.03917
Cl19 0.01441 0.02423 -0.03649
Cl20 0.00937 -0.05685 0.03486
Cl21 0.00412 0.05735 -0.03402
Cl22 -0.00072 -0.06775 0.03340
Cl23 -0.00056 0.05165 -0.03213
Cl24 0.00138 -0.06739 0.04200
Cl25 -0.00199 0.05003 -0.04541
Cl26 0.00065 -0.05275 0.03159
Cl27 0.01256 0.05658 -0.03631
Cl28 -0.00342 -0.05694 0.03372
Cl29 0.00096 0.05481 -0.03378
Cl30 -0.01525 -0.02423 0.03718
Cl31 -0.00021 0.05688 -0.04181
Cl32 -0.00603 -0.05823 0.03703
Cl33 0.00821 0.02202 -0.02814
Cl34 -0.00101 -0.05727 0.03667
Cl35 0.00578 0.04605 -0.03724
Cl36 -0.01389 -0.03645 0.03651
Mn1 -0.00180 0.00262 0.00187
Mn2 0.00169 -0.00415 -0.00208
Mn3 0.00223 -0.00010 0.00139
Mn4 -0.00120 -0.00025 -0.00130
Ni1 -0.00110 0.01091 0.00033
Ni2 0.00099 -0.00820 -0.00289
Ni3 0.00340 0.01149 0.00011
Ni4 -0.00049 -0.01212 0.00278
Cu1 0.00269 0.01548 0.00288
Cu2 -0.00329 -0.01132 -0.00315
Cu3 0.00180 -0.00296 -0.00005
Cu4 -0.00256 0.00277 0.00065
Zn1 0.00131 0.01172 0.00283
Zn2 -0.00105 -0.01312 -0.00029
Zn3 -0.00171 0.01232 0.00246
Zn4 -0.00219 0.01216 -0.00164
Zn5 0.00019 -0.01841 -0.00373
Zn6 0.00232 -0.00891 -0.00135

strain yy -1%
b1 4×4×3 -0.40815425 258.41158971 258.00343546
b2 4×4×3 0.63171400 265.36946190 266.00117590
b3 4×4×3 0.52246033 250.48030050 251.00276083
stress -0.4315 -0.8568 -0.3846 -0.0353 0.0236 0.0045
Cl1 0.00171 -0.07122 0.04190
Cl2 0.00750 0.02586 -0.02707
Cl3 0.00952 -0.08049 0.03588
Cl4 -0.00184 0.06920 -0.02790
Cl5 0.00212 -0.04241 0.03311
Cl6 -0.00550 0.06040 -0.03951
Cl7 0.00390 -0.06208 0.03736
Cl8 0.00371 0.04751 -0.02975
Cl9 0.00257 -0.06943 0.02739
Cl10 -0.00333 0.08128 -0.03002
Cl11 -0.00684 -0.02469 0.02724
Cl12 -0.00278 0.07116 -0.04160
Cl13 -0.01638 -0.06501 0.03476
Cl14 0.00725 0.05156 -0.04026
Cl15 0.00340 -0.08257 0.03044
Cl16 0.00646 0.02550 -0.02787
Cl17 0.00230 -0.06891 0.03055
Cl18 -0.00191 0.06492 -0.03881
Cl19 -0.01590 -0.02791 0.03556
Cl20 -0.01000 0.06571 -0.03457
Cl21 -0.00571 -0.06522 0.03612
Cl22 0.00052 0.07621 -0.03540
Cl23 -0.00003 -0.05769 0.03511
Cl24 -0.00110 0.07659 -0.04539
Cl25 0.00189 -0.05689 0.04921
Cl26 -0.00010 0.05877 -0.03474
Cl27 -0.01318 -0.06440 0.03744
Cl28 0.00496 0.06566 -0.03632
Cl29 -0.00150 -0.06365 0.03445
Cl30 0.01575 0.02789 -0.03635
Cl31 0.00137 -0.06599 0.04117
Cl32 0.00577 0.06765 -0.03671
Cl33 -0.00680 -0.02575 0.02801
Cl34 0.00079 0.06575 -0.03744
Cl35 -0.00702 -0.05119 0.04007
Cl36 0.01555 0.04102 -0.03820
Mn1 0.00063 -0.00213 0.00096
Mn2 -0.00091 0.00322 -0.00067
Mn3 0.00007 -0.00118 -0.00345
Mn4 -0.00013 0.00139 0.00361
Ni1 0.00052 -0.01362 -0.00186
Ni2 -0.00156 0.01051 0.00267
Ni3 -0.00334 -0.01284 -0.00281
Ni4 -0.00081 0.01219 -0.00169
Cu1 -0.00092 -0.01979 -0.00441
Cu2 0.00372 0.01508 0.00496
Cu3 -0.00107 0.00372 0.00133
Cu4 0.00143 -0.00446 -0.00088
Zn1 0.00045 -0.01375 -0.00492
Zn2 -0.00016 0.02042 0.00405
Zn3 0.00345 -0.01641 -0.00485
Zn4 0.00271 -0.01267 0.00150
Zn5 0.00276 0.02125 0.00494
Zn6 -0.00400 0.01191 0.00369

strain zz +1%
b1 4×4×3 -0.40818189 258.41158971 258.00340782
b2 4×4×3 0.63166835 265.36946190 266.00113025
b3 4×4×3 0.52241148 250.48030050 251.00271198
stress 0.4501 0.3642 0.9740 0.0473 0.0235 0.0010
Cl1 0.00317 0.01973 -0.09768
Cl2 0.00688 -0.01682 0.11614
Cl3 -0.00015 0.02091 -0.09027
Cl4 0.00132 -0.01530 0.08256
Cl5 -0.00428 0.02061 -0.11270
Cl6 -0.00323 -0.01039 0.09866
Cl7 0.00285 0.01154 -0.10037
Cl8 0.00135 -0.02120 0.11320
Cl9 -0.00104 0.01564 -0.08317
Cl10 0.00091 -0.02037 0.09345
Cl11 -0.00654 0.01644 -0.11626
Cl12 -0.00367 -0.01985 0.09756
Cl13 -0.01062 0.01841 -0.10107
Cl14 0.00748 -0.02330 0.09319
Cl15 0.00185 0.01897 -0.09651
Cl16 0.00532 -0.01639 0.11509
Cl17 0.00113 0.02453 -0.09400
Cl18 -0.00094 -0.01620 0.09264
Cl19 -0.00841 0.01591 -0.11728
Cl20 -0.00098 -0.02430 0.09278
Cl21 -0.00718 0.01417 -0.09406
Cl22 -0.00008 -0.02194 0.09435
Cl23 -0.00336 0.02563 -0.07696
Cl24 0.00543 -0.02138 0.08253
Cl25 -0.00495 0.02990 -0.08287
Cl26 0.00328 -0.02573 0.07718
Cl27 -0.00235 0.02828 -0.09333
Cl28 0.00681 -0.01385 0.09383
Cl29 -0.00007 0.02251 -0.09360
Cl30 0.00763 -0.01531 0.11706
Cl31 -0.00010 0.01505 -0.09088
Cl32 -0.00030 -0.02553 0.09068
Cl33 -0.00557 0.01649 -0.11558
Cl34 0.00021 -0.02856 0.09490
Cl35 -0.00694 0.02347 -0.09413
Cl36 0.01000 -0.02424 0.10510
Mn1 0.00747 0.00359 0.00129
Mn2 -0.00783 -0.00356 -0.00053
Mn3 0.01009 0.00432 -0.00307
Mn4 -0.00961 -0.00467 0.00252
Ni1 0.00556 0.00079 -0.00425
Ni2 -0.00364 -0.00137 0.00330
Ni3 -0.00864 0.00256 -0.00592
Ni4 -0.00376 0.00157 -0.00011
Cu1 -0.00542 0.00476 -0.00656
Cu2 0.00585 -0.00437 0.00663
Cu3 -0.00014 -0.00114 0.00119
Cu4 -0.00009 0.00093 -0.00032
Zn1 0.00671 -0.00124 -0.00198
Zn2 -0.00574 0.00099 0.00516
Zn3 0.00678 0.00146 -0.00478
Zn4 0.00404 -0.00167 0.00031
Zn5 0.00988 -0.00227 0.00670
Zn6 -0.00638 0.00181 0.00023

strain zz -1%
b1 4×4×3 -0.40826117 258.41158971 258.00332854
b2 4×4×3 0.63161136 265.36946190 266.00107326
b3 4×4×3 0.52242702 250.48030050 251.00272751
stress -0.4954 -0.3724 -1.0512 -0.0500 -0.0242 0.0007
Cl1 -0.00422 -0.01796 0.10455
Cl2 -0.00772 0.01740 -0.12315
Cl3 -0.00017 -0.02049 0.09624
Cl4 -0.00176 0.01487 -0.08569
Cl5 0.00402 -0.02111 0.11637
Cl6 0.00253 0.01007 -0.10444
Cl7 -0.00288 -0.01169 0.10599
Cl8 -0.00131 0.02113 -0.11706
Cl9 0.00184 -0.01480 0.08561
Cl10 -0.00089 0.01932 -0.10001
Cl11 0.00743 -0.01633 0.12311
Cl12 0.00394 0.01801 -0.10432
Cl13 0.00963 -0.01740 0.10787
Cl14 -0.00684 0.02084 -0.09951
Cl15 -0.00153 -0.01746 0.10397
Cl16 -0.00855 0.01658 -0.12016
Cl17 -0.00066 -0.02560 0.09906
Cl18 -0.00009 0.01565 -0.09658
Cl19 0.00855 -0.01566 0.12143
Cl20 0.00115 0.02388 -0.09752
Cl21 0.00628 -0.01333 0.10018
Cl22 -0.00022 0.02025 -0.10145
Cl23 0.00283 -0.02314 0.08259
Cl24 -0.00523 0.01980 -0.08969
Cl25 0.00497 -0.02868 0.09033
Cl26 -0.00282 0.02317 -0.08307
Cl27 0.00285 -0.02782 0.09933
Cl28 -0.00585 0.01387 -0.10041
Cl29 -0.00021 -0.02219 0.09925
Cl30 -0.00879 0.01489 -0.12126
Cl31 0.00101 -0.01507 0.09430
Cl32 -0.00028 0.02577 -0.09500
Cl33 0.00864 -0.01694 0.12036
Cl34 -0.00052 0.02819 -0.10092
Cl35 0.00643 -0.02101 0.10057
Cl36 -0.01014 0.02286 -0.11198
Mn1 -0.00841 -0.00280 0.00090
Mn2 0.00839 0.00217 -0.00165
Mn3 -0.00747 -0.00562 0.00011
Mn4 0.00803 0.00579 0.00070
Ni1 -0.00633 -0.00236 0.00267
Ni2 0.00330 0.00271 -0.00346
Ni3 0.00896 -0.00257 0.00316
Ni4 0.00247 -0.00264 0.00105
Cu1 0.00734 -0.00602 0.00496
Cu2 -0.00565 0.00580 -0.00487
Cu3 0.00095 0.00144 0.00010
Cu4 -0.00116 -0.00206 0.00009
Zn1 -0.00555 0.00070 0.00033
Zn2 0.00441 0.00429 -0.00083
Zn3 -0.00508 -0.00363 0.00192
Zn4 -0.00370 0.00256 -0.00045
Zn5 -0.00728 0.00231 -0.00539
Zn6 0.00533 0.00006 0.00179

strain yz +2%
b1 4×4×3 -0.40824803 258.41158971 258.00334168
b2 4×4×3 0.63164991 265.36946190 266.00111181
b3 4×4×3 0.52245067 250.48030050 251.00275117
stress 0.0247 0.0473 0.0985 0.4752 -0.0006 0.0014
Cl1 -0.00021 -0.03754 0.02955
Cl2 -0.00227 0.02970 -0.00959
Cl3 -0.00385 -0.04308 0.03035
Cl4 0.00784 0.02378 -0.00638
Cl5 -0.00348 -0.04167 0.01073
Cl6 -0.00745 0.03430 0.00461
Cl7 0.00639 -0.03207 -0.00125
Cl8 0.00050 0.04613 -0.01243
Cl9 -0.00745 -0.02321 0.00599
Cl10 0.00497 0.04568 -0.03053
Cl11 0.00249 -0.02941 0.00848
Cl12 -0.00002 0.03692 -0.02946
Cl13 -0.00059 -0.03804 0.02458
Cl14 -0.00023 0.03190 -0.01685
Cl15 0.00055 -0.04431 0.02977
Cl16 -0.00444 0.03089 -0.00377
Cl17 -0.00146 -0.04657 0.02059
Cl18 0.00155 0.03944 -0.00760
Cl19 -0.00144 -0.04117 0.00087
Cl20 -0.00010 0.03852 -0.01725
Cl21 0.00378 -0.02702 0.00600
Cl22 -0.00296 0.04139 -0.03065
Cl23 -0.00044 -0.02873 0.01932
Cl24 -0.00106 0.04511 -0.02847
Cl25 -0.00102 -0.04577 0.02534
Cl26 0.00298 0.02757 -0.01985
Cl27 0.00432 -0.04168 0.02581
Cl28 -0.00383 0.02787 -0.00665
Cl29 0.00262 -0.03887 0.01448
Cl30 0.00104 0.04118 0.00058
Cl31 -0.00124 -0.04126 0.00560
Cl32 -0.00021 0.04323 -0.01980
Cl33 0.00472 -0.03152 0.00450
Cl34 0.00020 0.04081 -0.02620
Cl35 -0.00139 -0.03169 0.01775
Cl36 0.00023 0.03948 -0.01861
Mn1 -0.00485 0.00614 0.00716
Mn2 0.00540 -0.00696 -0.00635
Mn3 -0.00310 -0.00010 0.00370
Mn4 0.00349 -0.00041 -0.00388
Ni1 -0.00145 0.00278 0.00336
Ni2 0.00207 -0.00226 -0.00350
Ni3 0.00242 0.00182 0.00201
Ni4 -0.00016 -0.00048 0.00100
Cu1 0.00583 0.00396 -0.00337
Cu2 -0.00443 -0.00299 0.00231
Cu3 0.00121 -0.00090 0.00137
Cu4 -0.00205 0.00055 -0.00116
Zn1 0.00032 -0.00041 -0.00147
Zn2 0.00189 -0.00104 0.00002
Zn3 -0.00205 0.00209 0.00030
Zn4 -0.00118 -0.00029 -0.00281
Zn5 -0.00212 -0.00383 -0.00006
Zn6 -0.00029 0.00207 0.00182

strain yz -2%
b1 4×4×3 -0.40819671 258.41158971 258.00339300
b2 4×4×3 0.63163022 265.36946190 266.00109212
b3 4×4×3 0.52238796 250.48030050 251.00268846
stress -0.0423 -0.0818 -0.0959 -0.4762 -0.0002 -0.0002
Cl1 0.00026 0.03706 -0.03046
Cl2 0.00245 -0.02813 0.01020
Cl3 0.00343 0.04143 -0.03084
Cl4 -0.00823 -0.02323 0.00904
Cl5 0.00208 0.04023 -0.01489
Cl6 0.00546 -0.03348 -0.00216
Cl7 -0.00510 0.03091 -0.00163
Cl8 0.00020 -0.04528 0.01601
Cl9 0.00827 0.02311 -0.00938
Cl10 -0.00510 -0.04463 0.03028
Cl11 -0.00248 0.02850 -0.00922
Cl12 -0.00071 -0.03649 0.03053
Cl13 -0.00161 0.03598 -0.02523
Cl14 0.00020 -0.03168 0.01768
Cl15 0.00023 0.04429 -0.02906
Cl16 0.00230 -0.02952 0.00687
Cl17 0.00200 0.04386 -0.02221
Cl18 -0.00272 -0.03933 0.01072
Cl19 0.00044 0.04003 -0.00530
Cl20 0.00003 -0.03759 0.01998
Cl21 -0.00397 0.02690 -0.00742
Cl22 0.00364 -0.04069 0.03050
Cl23 -0.00024 0.02838 -0.01835
Cl24 0.00132 -0.04411 0.02711
Cl25 0.00097 0.04478 -0.02427
Cl26 -0.00243 -0.02743 0.01874
Cl27 -0.00431 0.04027 -0.02677
Cl28 0.00402 -0.02689 0.00751
Cl29 -0.00213 0.03764 -0.01631
Cl30 -0.00104 -0.04010 0.00379
Cl31 0.00228 0.04056 -0.00909
Cl32 -0.00066 -0.04133 0.02230
Cl33 -0.00273 0.02993 -0.00779
Cl34 -0.00134 -0.04017 0.02765
Cl35 0.00157 0.03148 -0.01851
Cl36 0.00069 -0.03826 0.01968
Mn1 0.00392 -0.00545 -0.00479
Mn2 -0.00486 0.00570 0.00403
Mn3 0.00597 -0.00088 -0.00637
Mn4 -0.00531 0.00120 0.00675
Ni1 0.00121 -0.00421 -0.00495
Ni2 -0.00285 0.00353 0.00329
Ni3 -0.00263 -0.00182 -0.00484
Ni4 -0.00122 -0.00061 0.00025
Cu1 -0.00453 -0.00557 0.00170
Cu2 0.00506 0.00474 -0.00047
Cu3 -0.00042 0.00119 0.00008
Cu4 0.00079 -0.00170 0.00078
Zn1 0.00151 -0.00019 -0.00022
Zn2 -0.00352 0.00625 0.00412
Zn3 0.00403 -0.00431 -0.00297
Zn4 0.00160 0.00126 0.00253
Zn5 0.00543 0.00410 0.00119
Zn6 -0.00124 -0.00023 0.00021

strain xz +2%
b1 4×4×3 -0.40825564 258.41158971 258.00333406
b2 4×4×3 0.63154497 265.36946190 266.00100687
b3 4×4×3 0.52241162 250.48030050 251.00271211
stress -0.0240 -0.0595 -0.0120 -0.0026 0.5539 0.0049
Cl1 -0.02402 -0.00081 0.00529
Cl2 0.09842 0.00205 -0.00546
Cl3 -0.06085 -0.00327 0.01574
Cl4 0.07662 0.00983 0.00004
Cl5 -0.08806 -0.00790 0.01526
Cl6 0.02741 0.00429 -0.00560
Cl7 -0.02950 -0.00336 0.00716
Cl8 0.10860 0.00586 -0.00435
Cl9 -0.07701 -0.00995 0.00095
Cl10 0.07847 0.00753 -0.00381
Cl11 -0.09865 -0.00103 0.00687
Cl12 0.02435 0.00213 -0.00903
Cl13 -0.03414 -0.00154 0.00072
Cl14 0.05459 0.00671 0.01448
Cl15 -0.07862 -0.00116 0.01004
Cl16 0.09483 0.00427 -0.00346
Cl17 -0.07548 -0.00378 0.00634
Cl18 0.04020 0.00199 -0.00338
Cl19 -0.06165 -0.00634 -0.00451
Cl20 0.06042 -0.00026 -0.01819
Cl21 -0.05270 -0.00433 -0.01232
Cl22 0.05473 -0.00735 -0.02802
Cl23 -0.07887 -0.00106 0.00182
Cl24 0.03395 0.00306 0.00699
Cl25 -0.03164 -0.00703 -0.00509
Cl26 0.07743 0.00597 -0.00166
Cl27 -0.05748 0.00271 -0.00669
Cl28 0.05372 0.00464 0.01087
Cl29 -0.05686 -0.00623 -0.01289
Cl30 0.05828 0.00588 0.00220
Cl31 -0.03757 -0.00271 0.00102
Cl32 0.05409 0.00712 0.01054
Cl33 -0.09520 -0.00387 0.00292
Cl34 0.05027 0.00779 0.01428
Cl35 -0.05452 -0.00878 -0.01351
Cl36 0.04036 0.00130 0.00321
Mn1 -0.01880 -0.00147 0.00129
Mn2 0.02198 0.00272 -0.00251
Mn3 -0.01856 -0.00132 -0.00019
Mn4 0.01843 0.00144 0.00004
Ni1 -0.01035 0.00240 0.01712
Ni2 0.00816 -0.00400 -0.00036
Ni3 -0.01383 0.00352 -0.02495
Ni4 -0.00025 -0.00374 -0.01099
Cu1 -0.01194 -0.00546 -0.01042
Cu2 0.01308 0.00093 0.00883
Cu3 0.00073 -0.00058 0.00064
Cu4 -0.00223 -0.00087 -0.00067
Zn1 -0.00143 0.00576 0.01445
Zn2 0.02058 -0.00083 -0.00061
Zn3 -0.02164 -0.00334 0.00056
Zn4 0.00063 -0.00198 0.00339
Zn5 0.02583 0.00141 0.01727
Zn6 -0.00433 0.00307 -0.01162

strain xz -2%
b1 4×4×3 -0.40817197 258.41158971 258.00341774
b2 4×4×3 0.63178617 265.36946190 266.00124807
b3 4×4×3 0.52243450 250.48030050 251.00273499
stress -0.1026 0.0252 -0.1065 -0.0023 -0.5636 -0.0017
Cl1 0.01970 0.00089 0.00758
Cl2 -0.10326 -0.00593 -0.01697
Cl3 0.05837 0.00108 -0.00282
Cl4 -0.07807 -0.00717 -0.01233
Cl5 0.08714 0.01380 0.00004
Cl6 -0.02459 -0.00161 -0.00622
Cl7 0.02652 0.00038 0.00402
Cl8 -0.10889 -0.01356 -0.01327
Cl9 0.07877 0.00765 0.01070
Cl10 -0.07838 -0.00639 -0.01173
Cl11 0.10346 0.00632 0.01571
Cl12 -0.02123 -0.00199 -0.00315
Cl13 0.04130 0.00066 0.01612
Cl14 -0.05447 -0.00426 -0.02759
Cl15 0.07883 0.00041 0.00527
Cl16 -0.10207 -0.00659 -0.01624
Cl17 0.07564 -0.00225 0.00636
Cl18 -0.04149 0.00013 -0.00505
Cl19 0.06955 0.01013 0.02217
Cl20 -0.05821 0.00523 0.00825
Cl21 0.05157 0.00249 0.02526
Cl22 -0.05316 0.00790 0.01416
Cl23 0.07915 -0.00227 0.01244
Cl24 -0.03493 -0.00153 -0.01858
Cl25 0.03276 0.00310 0.01623
Cl26 -0.07789 -0.00292 -0.01271
Cl27 0.06062 -0.00636 0.01918
Cl28 -0.05234 -0.00198 -0.02440
Cl29 0.05894 0.00107 0.02361
Cl30 -0.06783 -0.00988 -0.02030
Cl31 0.03913 -0.00032 0.00676
Cl32 -0.05654 -0.00151 -0.02039
Cl33 0.10244 0.00590 0.01660
Cl34 -0.05346 -0.00322 -0.02489
Cl35 0.05436 0.00636 0.02684
Cl36 -0.04810 0.00084 -0.01964
Mn1 0.01587 0.00203 0.00190
Mn2 -0.01925 -0.00385 -0.00114
Mn3 0.01995 -0.00027 -0.00027
Mn4 -0.01878 0.00026 0.00073
Ni1 0.00668 -0.00441 -0.01662
Ni2 -0.00664 0.00581 -0.00139
Ni3 0.01768 -0.00494 0.02438
Ni4 -0.00023 0.00284 0.01257
Cu1 0.01480 0.00477 0.01085
Cu2 -0.01393 0.00030 -0.00909
Cu3 0.00104 0.00019 0.00048
Cu4 -0.00003 0.00054 0.00042
Zn1 0.00039 -0.00639 -0.01503
Zn2 -0.02156 0.00640 0.00277
Zn3 0.02283 0.00047 -0.00121
Zn4 -0.00130 0.00249 -0.00419
Zn5 -0.02639 0.00006 -0.01935
Zn6 0.00552 -0.00089 0.01317

strain xy +2%
b1 4×4×3 -0.40824281 258.41158971 258.00334690
b2 4×4×3 0.63164425 265.36946190 266.00110615
b3 4×4×3 0.52240276 250.48030050 251.00270326
stress -0.0103 -0.0239 -0.0115 0.0002 0.0028 0.5276
Cl1 0.04680 -0.00793 -0.00101
Cl2 -0.02835 0.00273 -0.00379
Cl3 0.04405 -0.00296 -0.00247
Cl4 -0.02501 0.00287 0.00857
Cl5 0.01873 0.00771 -0.00227
Cl6 -0.01758 0.01014 -0.00563
Cl7 0.01667 -0.00951 0.00500
Cl8 -0.02179 -0.00466 0.00082
Cl9 0.02487 -0.00335 -0.00838
Cl10 -0.04286 0.00619 0.00406
Cl11 0.02741 -0.00337 0.00403
Cl12 -0.04606 0.00766 -0.00021
Cl13 0.04683 0.00904 0.00251
Cl14 -0.03001 -0.00127 -0.00061
Cl15 0.03931 -0.00477 0.00178
Cl16 -0.02392 0.00220 -0.00368
Cl17 0.03510 -0.00400 -0.00169
Cl18 -0.02213 0.00368 0.00312
Cl19 0.01527 0.00683 -0.00209
Cl20 -0.03328 0.00376 -0.00150
Cl21 0.01640 -0.00221 0.00300
Cl22 -0.04584 -0.01129 -0.00726
Cl23 0.03658 0.00033 0.00072
Cl24 -0.04633 0.00380 -0.00144
Cl25 0.04424 -0.00382 0.00000
Cl26 -0.03642 0.00041 0.00179
Cl27 0.04129 0.00511 0.00387
Cl28 -0.01613 0.00297 -0.00350
Cl29 0.03228 -0.01004 0.00217
Cl30 -0.01462 -0.00788 0.00233
Cl31 0.02328 -0.00370 -0.00317
Cl32 -0.03564 0.00514 0.00236
Cl33 0.02403 -0.00241 0.00339
Cl34 -0.03864 0.01027 0.00050
Cl35 0.03079 0.00146 -0.00111
Cl36 -0.04102 -0.00763 -0.00160
Mn1 0.00202 -0.00164 -0.00326
Mn2 -0.00184 0.00142 0.00341
Mn3 0.00520 -0.00347 -0.00666
Mn4 -0.00457 0.00356 0.00682
Ni1 0.00164 -0.00267 -0.00212
Ni2 -0.00228 0.00446 0.00155
Ni3 0.00132 0.00177 0.00041
Ni4 -0.00214 -0.00201 0.00057
Cu1 -0.00506 0.00441 0.00233
Cu2 0.00360 -0.00437 -0.00239
Cu3 0.00038 0.00007 0.00171
Cu4 -0.00074 -0.00064 -0.00130
Zn1 0.00068 0.00003 0.00082
Zn2 0.00081 0.00788 0.00503
Zn3 -0.00038 -0.00698 -0.00517
Zn4 -0.00167 -0.00004 -0.00051
Zn5 0.00587 -0.00455 -0.00027
Zn6 -0.00114 0.00129 0.00040

strain xy -2%
b1 4×4×3 -0.40820066 258.41158971 258.00338904
b2 4×4×3 0.63163680 265.36946190 266.00109870
b3 4×4×3 0.52243447 250.48030050 251.00273496
stress 0.0186 -0.0110 -0.0120 -0.0014 -0.0034 -0.5271
Cl1 -0.04622 0.00647 0.00215
Cl2 0.02955 -0.00104 0.00232
Cl3 -0.04424 0.00067 0.00398
Cl4 0.02406 -0.00185 -0.00748
Cl5 -0.01992 -0.00961 0.00022
Cl6 0.01559 -0.00840 0.00575
Cl7 -0.01532 0.00737 -0.00553
Cl8 0.02232 0.00595 0.00071
Cl9 -0.02352 0.00276 0.00656
Cl10 0.04259 -0.00453 -0.00633
Cl11 -0.02848 0.00235 -0.00267
Cl12 0.04465 -0.00621 -0.00074
Cl13 -0.04974 -0.01124 -0.00084
Cl14 0.02966 0.00257 -0.00025
Cl15 -0.03860 0.00328 0.00088
Cl16 0.02286 -0.00058 0.00437
Cl17 -0.03421 0.00042 0.00199
Cl18 0.02059 -0.00299 -0.00184
Cl19 -0.01703 -0.00826 0.00010
Cl20 0.03350 -0.00130 0.00190
Cl21 -0.01636 0.00089 -0.00260
Cl22 0.04666 0.01237 0.00493
Cl23 -0.03683 -0.00117 0.00140
Cl24 0.04656 -0.00242 -0.00193
Cl25 -0.04410 0.00240 0.00326
Cl26 0.03647 0.00022 -0.00404
Cl27 -0.04140 -0.00692 -0.00278
Cl28 0.01612 -0.00082 0.00256
Cl29 -0.03246 0.00734 -0.00174
Cl30 0.01540 0.00922 -0.00038
Cl31 -0.02185 0.00242 0.00156
Cl32 0.03450 -0.00234 -0.00178
Cl33 -0.02309 0.00059 -0.00433
Cl34 0.03772 -0.00807 -0.00104
Cl35 -0.03028 -0.00272 0.00199
Cl36 0.04271 0.00905 0.00027
Mn1 -0.00303 0.00226 0.00563
Mn2 0.00244 -0.00264 -0.00573
Mn3 -0.00244 0.00230 0.00418
Mn4 0.00290 -0.00258 -0.00413
Ni1 -0.00200 0.00131 0.00053
Ni2 0.00146 -0.00324 -0.00174
Ni3 -0.00144 -0.00166 -0.00320
Ni4 0.00078 0.00055 0.00065
Cu1 0.00641 -0.00592 -0.00405
Cu2 -0.00303 0.00608 0.00422
Cu3 0.00040 0.00030 -0.00035
Cu4 -0.00052 -0.00059 0.00101
Zn1 0.00125 -0.00042 -0.00254
Zn2 -0.00235 -0.00281 -0.00093
Zn3 0.00225 0.00489 0.00256
Zn4 0.00213 0.00120 0.00025
Zn5 -0.00256 0.00468 0.00141
Zn6 -0.00049 0.00041 0.00163
```

A change of one cycle is a polarisation of one electron's charge times that vector over the volume. For the strain xz the phases change by -0.00008, -0.00024, -0.00002 over 4%. Multiplying by the unstrained vectors, dividing by 1145.62 Å³ and by the strain, and taking 1 e/Å² as 16.022 C/m² gives 0.000, -0.001, 0.000 C/m² along x, y and z. Here and below a 3×6 matrix has the polarisation along x, y and z as rows and the strains xx, yy, zz, yz, xz and xy as columns. With the atoms held, and averaged over the symmetry, the piezoelectric tensor e in C/m² is:

```
 0.000   0.000   0.000   0.000   0.000   0.000
 0.000  -0.001   0.000   0.000  -0.001   0.000
 0.000  -0.001   0.000   0.000   0.000   0.000
```

Real atoms don't stay put. The strain's forces on them, Λ, shift them by Φ⁻¹Λ, where Φ is the force constants, and the Born charges turn those shifts into a polarisation. The shifts, in Å for a strain of 1, are the following for one atom of each site, along x, y and z:

| Site | xx | yy | zz | yz | xz | xy |
| --- | --- | --- | --- | --- | --- | --- |
| Cl1 | 0.46 0.58 -0.45 | 0.17 2.05 -0.23 | 0.06 -0.05 -1.25 | 0.03 -0.33 0.58 | -0.72 0.00 -0.10 | 1.53 -0.07 -0.07 |
| Cl2 | 0.48 -0.19 1.01 | -0.07 -1.21 0.01 | 0.03 0.70 1.50 | -0.08 0.73 -0.01 | 1.38 0.08 -0.08 | -0.75 0.22 -0.09 |
| Cl3 | 0.39 0.06 -0.48 | -0.13 1.36 -0.17 | 0.02 -0.38 -1.30 | -0.11 -0.37 0.19 | -0.91 -0.08 0.11 | 0.77 0.04 0.00 |
| Cl4 | 0.00 -0.21 0.91 | -0.18 -1.46 -0.04 | -0.09 0.60 1.64 | 0.17 0.44 0.35 | 1.07 0.16 0.02 | -0.41 0.10 0.13 |
| Cl5 | -0.04 -0.56 -0.74 | -0.07 0.51 0.19 | -0.03 -0.87 -1.64 | -0.12 -0.54 -0.37 | -1.24 -0.21 0.24 | 0.01 -0.01 0.06 |
| Cl6 | -0.54 -0.16 0.38 | -0.14 -1.16 0.11 | -0.02 0.45 1.82 | -0.10 0.43 0.67 | 0.78 0.08 0.03 | -0.12 0.04 0.04 |
| Cl7 | 0.50 0.12 -0.46 | 0.14 1.24 0.08 | 0.03 -0.41 -1.76 | 0.10 -0.37 -0.54 | -0.87 -0.02 -0.07 | 0.05 -0.06 -0.02 |
| Cl8 | 0.05 0.44 0.65 | 0.03 -0.44 -0.14 | 0.01 0.88 1.66 | 0.04 0.61 0.36 | 1.23 0.19 -0.13 | -0.02 0.02 0.01 |
| Cl9 | 0.03 0.22 -0.89 | 0.08 1.44 0.05 | 0.08 -0.58 -1.65 | -0.18 -0.42 -0.36 | -1.05 -0.11 -0.01 | 0.40 -0.13 -0.08 |
| Cl10 | -0.06 -0.08 0.56 | 0.07 -1.30 0.10 | -0.04 0.38 1.29 | 0.04 0.40 -0.23 | 0.93 0.12 0.04 | -0.77 0.05 0.08 |
| Cl11 | -0.51 0.02 -1.02 | 0.01 1.19 0.01 | -0.04 -0.72 -1.52 | 0.10 -0.72 0.02 | -1.38 -0.07 0.05 | 0.72 -0.27 0.11 |
| Cl12 | -0.50 -0.74 0.40 | -0.18 -2.00 0.28 | -0.08 0.06 1.26 | -0.03 0.36 -0.55 | 0.75 -0.01 0.11 | -1.50 0.10 0.07 |
| Cl13 | -0.59 0.53 -0.60 | 0.26 2.10 -0.19 | 0.00 -0.07 -1.17 | 0.09 -0.44 0.54 | -0.84 0.12 -0.02 | 1.55 0.11 0.03 |
| Cl14 | -0.43 -1.08 0.68 | -0.23 -2.02 0.19 | -0.05 0.08 1.31 | -0.19 0.47 -0.27 | 1.26 -0.01 0.17 | -0.84 0.00 0.21 |
| Cl15 | 0.05 0.50 -0.33 | 0.02 1.23 0.07 | -0.01 -0.30 -1.35 | 0.06 -0.29 0.28 | -1.04 0.08 -0.13 | 0.70 -0.10 0.02 |
| Cl16 | 0.60 0.21 0.70 | 0.03 -0.68 0.08 | 0.00 0.92 1.81 | -0.11 0.86 0.47 | 1.24 -0.02 -0.07 | -0.06 0.13 -0.13 |
| Cl17 | -0.08 0.28 -0.48 | -0.11 0.60 0.25 | 0.04 -0.60 -1.53 | -0.03 -0.54 -0.28 | -1.04 0.03 0.01 | 0.06 -0.01 0.02 |
| Cl18 | 0.21 0.33 0.46 | -0.01 -0.90 -0.24 | -0.08 0.69 1.76 | 0.00 0.46 0.55 | 0.85 0.01 -0.01 | -0.14 0.12 -0.04 |
| Cl19 | -0.54 -0.45 -0.55 | -0.03 0.38 -0.01 | -0.03 -0.93 -1.81 | 0.02 -0.88 -0.69 | -0.99 -0.02 0.01 | -0.08 0.02 -0.06 |
| Cl20 | -0.36 -0.42 0.43 | 0.10 -0.69 -0.37 | 0.06 0.56 1.58 | 0.01 0.31 0.26 | 1.17 -0.03 -0.04 | -0.06 0.08 -0.09 |
| Cl21 | 0.46 0.75 -0.37 | 0.23 1.80 -0.23 | 0.02 -0.23 -1.66 | 0.22 -0.49 -0.21 | -1.17 -0.01 -0.18 | 0.15 0.03 -0.16 |
| Cl22 | 0.09 -0.06 0.63 | 0.00 -1.40 0.21 | 0.06 0.34 1.37 | 0.02 0.40 -0.24 | 1.02 0.00 -0.19 | -0.89 -0.10 -0.12 |
| Cl23 | 0.02 1.14 -1.02 | 0.14 1.97 -0.06 | 0.01 -0.25 -1.11 | -0.08 -0.58 0.20 | -1.26 0.02 0.01 | 1.09 0.08 0.01 |
| Cl24 | -0.05 -0.31 0.60 | -0.11 -2.07 0.33 | -0.03 0.18 1.03 | -0.06 0.50 -0.41 | 0.82 0.11 0.02 | -1.52 0.01 0.07 |
| Cl25 | 0.03 0.85 -0.56 | 0.13 1.83 -0.46 | 0.04 -0.24 -1.10 | 0.02 -0.66 0.34 | -0.79 -0.16 -0.03 | 1.56 -0.02 -0.08 |
| Cl26 | 0.05 -1.00 1.04 | -0.16 -1.96 0.03 | -0.02 0.27 1.12 | 0.10 0.57 -0.21 | 1.21 0.13 -0.01 | -1.07 -0.03 0.04 |
| Cl27 | -0.40 0.31 -0.54 | 0.29 1.14 -0.21 | 0.01 -0.48 -1.38 | 0.10 -0.53 0.18 | -1.08 -0.08 -0.06 | 0.89 0.06 -0.10 |
| Cl28 | -0.45 -0.73 0.39 | -0.21 -1.78 0.24 | 0.00 0.23 1.63 | -0.19 0.50 0.21 | 1.16 0.00 0.15 | -0.12 -0.03 0.16 |
| Cl29 | 0.02 0.46 -0.39 | 0.03 0.67 0.35 | -0.03 -0.56 -1.57 | 0.08 -0.32 -0.34 | -1.09 -0.02 -0.24 | 0.09 -0.16 -0.12 |
| Cl30 | 0.61 0.40 0.46 | 0.00 -0.38 0.07 | 0.03 0.93 1.82 | -0.04 0.86 0.74 | 0.93 0.01 0.00 | 0.04 -0.03 0.08 |
| Cl31 | -0.24 -0.21 -0.41 | 0.04 0.87 0.07 | 0.09 -0.69 -1.80 | 0.04 -0.50 -0.63 | -0.76 -0.02 -0.01 | 0.17 -0.14 0.03 |
| Cl32 | 0.34 -0.23 0.45 | 0.04 -0.65 -0.25 | -0.07 0.61 1.53 | -0.04 0.49 0.30 | 1.01 0.00 0.16 | -0.11 0.07 0.09 |
| Cl33 | -0.62 -0.20 -0.69 | -0.01 0.68 -0.14 | 0.01 -0.91 -1.84 | 0.15 -0.88 -0.46 | -1.24 -0.02 0.07 | 0.07 -0.16 0.10 |
| Cl34 | 0.11 -1.00 0.25 | -0.05 -1.07 0.03 | -0.01 0.33 1.42 | -0.09 0.40 -0.24 | 0.98 -0.05 0.28 | -0.77 0.20 0.05 |
| Cl35 | 0.39 1.24 -0.65 | 0.20 1.97 -0.23 | 0.05 -0.08 -1.33 | 0.17 -0.53 0.30 | -1.25 -0.09 -0.16 | 0.86 -0.03 -0.24 |
| Cl36 | 0.49 -0.90 0.58 | -0.27 -1.80 0.32 | -0.02 0.18 1.26 | -0.08 0.69 -0.43 | 0.92 -0.07 0.00 | -1.48 -0.10 0.00 |
| Mn1 | 0.42 -0.10 0.12 | -0.04 0.01 -0.09 | -0.04 0.15 -0.21 | 0.00 0.07 -0.01 | 0.09 0.06 -0.21 | -0.35 0.02 -0.29 |
| Mn2 | -0.40 0.09 -0.06 | -0.01 -0.03 0.15 | 0.03 -0.14 0.20 | 0.01 -0.07 0.02 | -0.09 0.01 0.18 | 0.36 -0.05 0.35 |
| Mn3 | 0.41 0.71 -0.39 | 0.01 0.45 -0.11 | -0.05 0.21 0.23 | 0.03 -0.05 0.51 | -0.07 0.00 -0.18 | 0.32 0.06 -0.30 |
| Mn4 | -0.39 -0.66 0.40 | -0.03 -0.44 0.02 | 0.05 -0.21 -0.25 | -0.02 0.04 -0.53 | 0.07 -0.01 0.21 | -0.31 -0.06 0.30 |
| Ni1 | 0.28 0.18 0.06 | 0.03 0.45 -0.07 | -0.01 0.23 0.12 | -0.01 0.09 0.30 | 0.09 0.06 -0.03 | 0.34 -0.01 0.03 |
| Ni2 | -0.09 -0.33 -0.06 | -0.05 -0.39 0.09 | 0.00 -0.21 -0.10 | -0.03 -0.04 -0.29 | -0.08 -0.06 0.20 | -0.35 0.07 0.08 |
| Ni3 | -0.25 0.19 0.02 | 0.10 0.40 -0.12 | 0.02 0.20 0.13 | 0.06 0.01 0.28 | 0.05 0.12 -0.18 | 0.33 0.04 -0.05 |
| Ni4 | -0.03 0.21 0.03 | -0.01 -0.48 0.33 | 0.00 -0.08 -0.13 | 0.01 0.04 -0.19 | -0.03 0.06 -0.18 | -0.37 -0.08 -0.02 |
| Cu1 | -0.04 0.60 -0.06 | 0.10 1.18 -0.10 | 0.03 0.63 0.28 | 0.02 0.24 0.62 | 0.01 0.09 -0.05 | 0.66 0.08 0.04 |
| Cu2 | 0.04 -0.71 0.04 | -0.14 -0.97 0.16 | -0.05 -0.54 -0.24 | -0.04 -0.13 -0.56 | -0.02 -0.10 0.05 | -0.69 -0.12 -0.01 |
| Cu3 | -0.08 -0.41 0.18 | -0.01 -0.32 -0.08 | 0.00 -0.20 -0.15 | 0.03 -0.09 -0.23 | 0.04 0.01 0.00 | -0.36 -0.03 0.02 |
| Cu4 | 0.05 0.40 -0.17 | 0.00 0.33 0.05 | 0.01 0.20 0.13 | -0.01 0.08 0.24 | -0.05 -0.05 -0.01 | 0.36 0.00 -0.05 |
| Zn1 | -0.15 0.37 -0.31 | 0.08 0.74 -0.33 | 0.05 0.20 0.33 | -0.02 -0.09 0.44 | -0.05 0.03 0.13 | 0.66 0.09 0.10 |
| Zn2 | -0.42 -0.32 0.27 | -0.04 -0.97 0.30 | 0.02 -0.40 -0.26 | 0.01 -0.20 -0.50 | 0.05 0.02 0.13 | -0.53 0.04 0.12 |
| Zn3 | 0.52 0.54 -0.39 | -0.02 0.82 -0.27 | -0.03 0.38 0.24 | -0.05 0.09 0.53 | -0.06 -0.08 -0.09 | 0.52 -0.07 -0.12 |
| Zn4 | 0.06 -0.35 0.10 | 0.05 0.61 -0.54 | 0.02 0.10 0.09 | -0.03 -0.01 0.09 | 0.04 -0.13 0.17 | 0.36 0.11 -0.06 |
| Zn5 | 0.09 -0.12 0.08 | -0.07 -0.74 0.27 | -0.02 -0.39 -0.09 | -0.07 -0.15 -0.32 | -0.01 -0.14 0.11 | -0.25 -0.02 -0.05 |
| Zn6 | 0.00 -0.24 0.19 | 0.04 -0.73 0.26 | -0.02 -0.17 -0.35 | 0.08 0.11 -0.47 | 0.03 0.08 -0.21 | -0.70 -0.08 -0.08 |

They add this to e, in C/m²:

```
 0.002  -0.002  -0.001  -0.002   0.001   0.001
 0.003  -0.004  -0.003  -0.005  -0.001  -0.001
 0.003  -0.004  -0.002  -0.004   0.001   0.000
```

So the whole tensor is:

```
 0.002  -0.002   0.000  -0.002   0.001   0.001
 0.003  -0.005  -0.003  -0.005  -0.002  -0.001
 0.003  -0.004  -0.002  -0.004   0.001   0.000
```

Its largest entry has a size of 0.01 ± 0.01 C/m². None of the tests changes it in these digits.

The same shifts lower the elastic constants by ΛᵀΦ⁻¹Λ/V, from a mean of 99.3 GPa for C₁₁, C₂₂ and C₃₃ with the atoms held to 53.8. At zero field, in GPa, they are:

```
90.7  22.1  12.9   6.7   0.1  -0.3
22.1  40.8  21.5  14.8  -0.4  -0.6
12.9  21.5  30.0   6.1  -0.2  -0.1
 6.7  14.8   6.1  18.3  -0.1  -0.2
 0.1  -0.4  -0.2  -0.1  10.6   8.1
-0.3  -0.6  -0.1  -0.2   8.1  20.4
```

The response to a stress is d = e C⁻¹, in pC/N:

```
 0.04  -0.07   0.04  -0.07   0.13  -0.01
 0.07  -0.05  -0.04  -0.26  -0.20   0.05
 0.06  -0.09   0.00  -0.14   0.20  -0.09
```

Over all directions, the largest longitudinal coefficient, the charge on two faces for a force across them, is 0.2 ± 0.1 pC/N, along (-0.10, -0.80, -0.59). None of the tests changes it in these digits. The strained cells' mesh, cutoff and step weren't tested, and aren't in these error bars. In Kelvin's form, which doubles the shear constants, the lowest eigenvalue of the elastic constants is 10.6 GPa.

The log of the vibrations tells of the spins and the U.

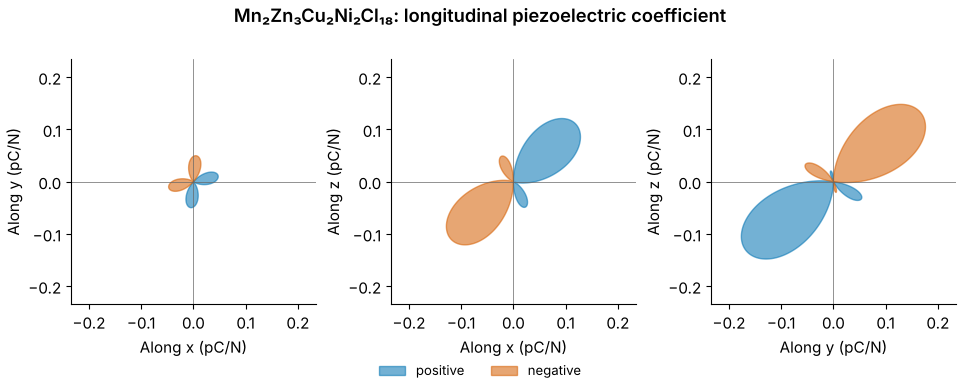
The longitudinal piezoelectric coefficient of ordering S1056 (P1) in the three Cartesian planes. The distance from the centre is its size along that direction, and the colour its sign. A plane that looks empty has almost none.

### Polarisation

The point group 1 is polar. A polarisation has a meaning only against a non-polar reference, and the nearest centrosymmetric arrangement that was found in this cell needs an atom to move by 1.77 Å, so none is given.

### Second harmonics

The second-harmonic coefficients weren't calculated, since third-order perturbation theory was used only without spin.

These values belong to single orderings and aren't averaged. A disordered crystal that holds each ordering and its inverse equally has no net piezoelectricity, polarisation or second harmonic.

The error bars are numerical, and rounded up. They leave out the functional's own error, which is usually the larger, and all effects of temperature.

```
Our DFT code, r²SCAN+rVV10+U with spin, the stress and forces of a strained cell: 54 atoms (P1 at rest), 4×4×3 k-points, 500 eV, 95 s (median of 12 runs) on one NVIDIA GB200 GPU
```

### Limits

All values are at 0 K, for a single domain.

## Infrared spectrum and reflectivity: polymorph F2 of Mn2Zn3Cu2Ni2Cl18

Polymorph F2 of Mn2Zn3Cu2Ni2Cl18 has several orderings, and each that is calculated stands for those nearest to it. At 300 K, ordering S1056 (P1) stands for 18% of the polymorph. Orderings that stand for the other 82% weren't taken further.

### The lines

A vibration absorbs infrared light if it moves charge. Its dipole p is the sum over the atoms of the Born charge times the mass-weighted eigenvector over the root of the mass. The modes are from r²SCAN+rVV10 with a Hubbard U of 3.21 eV on Cu, 2.66 eV on Mn and 4.2 eV on Ni and the Born charges from HSE06, both in our DFT code. A line's strength, averaged over directions, is 974.88 |p|² in km/mol of cells, with p in e/√amu. For the strongest, at 194 cm⁻¹ (A), that is 974.88 × 0.60643 = 591.2 km/mol, or 295.6 for each of the cell's 2 formula units.

The log of the vibrations tells of the spins and the U.

| cm⁻¹ | µm | Symmetry | Strength (km/mol per formula unit) | Share of all (%) | Share along x, y, z (%) | Kinetic energy and motion |
| --- | --- | --- | --- | --- | --- | --- |
| 50.0 | 200.0 | A | 0.0137 | 0.0 | 21 31 48 | Cl 49%, Zn 30% |
| 50.4 | 198.3 | A | 0.295 | 0.0 | 64 7 28 | Cl 52%, Mn 16% |
| 51.2 | 195.4 | A | 0.0290 | 0.0 | 66 6 29 | Cl 47%, Zn 27% |
| 51.7 | 193.5 | A | 0.0801 | 0.0 | 0 62 38 | Cl 50%, Zn 16% |
| 57.2 | 174.9 | A | 0.0660 | 0.0 | 10 87 2 | Cl 39%, Mn 37%, Zn 21% |
| 57.6 | 173.6 | A | 0.0677 | 0.0 | 28 71 0 | Zn 39%, Cl 36%, Mn 21% |
| 60.2 | 166.2 | A | 0.360 | 0.0 | 2 60 38 | Cl 35%, Mn 32%, Zn 16% |
| 61.0 | 163.9 | A | 0.613 | 0.0 | 0 42 58 | Zn 55%, Cl 30% |
| 62.5 | 160.0 | A | 0.149 | 0.0 | 30 0 70 | Zn 44%, Cl 30%, Mn 23% |
| 63.2 | 158.3 | A | 0.115 | 0.0 | 15 48 37 | Mn 33%, Cl 31%, Zn 30% |
| 65.9 | 151.8 | A | 3.60 | 0.1 | 0 72 28 | Zn 68%, Cl 19% |
| 69.7 | 143.5 | A | 1.46 | 0.0 | 1 75 24 | Cl 34%, Zn 25%, Cu 22% |
| 71.7 | 139.4 | A | 0.594 | 0.0 | 23 50 27 | Cu 44%, Cl 31% |
| 72.5 | 137.8 | A | 0.105 | 0.0 | 50 31 19 | Cu 47%, Cl 25% |
| 75.4 | 132.7 | A | 5.44 | 0.1 | 18 42 40 | Cu 36%, Cl 32%, Zn 18% |
| 76.4 | 131.0 | A | 4.13 | 0.1 | 71 25 4 | Cl 38%, Zn 24%, Mn 20% |
| 76.6 | 130.6 | A | 2.30 | 0.1 | 82 1 17 | Cl 40%, Zn 25%, Cu 19% |
| 79.8 | 125.4 | A | 1.09 | 0.0 | 0 32 68 | Zn 32%, Cl 26%, Cu 21% |
| 81.1 | 123.2 | A | 3.02 | 0.1 | 94 5 2 | Cl 32%, Cu 28%, Zn 27% |
| 81.7 | 122.4 | A | 1.36 | 0.0 | 0 52 48 | Cl 39%, Cu 25%, Mn 19% |
| 83.5 | 119.7 | A | 1.33 | 0.0 | 99 1 0 | Cl 35%, Zn 34%, Mn 24% |
| 85.1 | 117.5 | A | 10.1 | 0.3 | 4 57 38 | Zn 33%, Cl 32%, Ni 17% |
| 86.2 | 115.9 | A | 10.4 | 0.3 | 24 33 43 | Cl 40%, Cu 26%, Zn 19% |
| 87.3 | 114.6 | A | 3.23 | 0.1 | 31 56 13 | Cl 37%, Cu 23%, Zn 20% |
| 88.8 | 112.6 | A | 1.24 | 0.0 | 95 2 3 | Cl 45%, Cu 20%, Mn 16% |
| 90.4 | 110.6 | A | 0.124 | 0.0 | 2 22 76 | Cl 33%, Zn 28%, Cu 21% |
| 91.3 | 109.5 | A | 3.32 | 0.1 | 1 74 25 | Cl 38%, Zn 21%, Ni 17% |
| 97.2 | 102.8 | A | 2.76 | 0.1 | 0 57 43 | Cl 36%, Zn 33% |
| 98.3 | 101.7 | A | 12.1 | 0.3 | 12 64 24 | Cl 40%, Cu 30%, Zn 21% |
| 99.4 | 100.6 | A | 3.07 | 0.1 | 37 59 4 | Cl 41%, Ni 34% |
| 103.1 | 97.0 | A | 1.36 | 0.0 | 34 44 22 | Cl 52%, Ni 17%, Cu 17% |
| 104.0 | 96.1 | A | 13.1 | 0.4 | 0 79 21 | Cl 39%, Ni 37%, Zn 16% |
| 105.2 | 95.1 | A | 1.04 | 0.0 | 20 23 57 | Cl 44%, Ni 18%, Zn 17% |
| 107.2 | 93.3 | A | 0.331 | 0.0 | 73 8 19 | Cl 38%, Zn 28%, Ni 19% |
| 112.6 | 88.8 | A | 164 | 4.4 | 1 82 17 | Cl 63%, Cu 20% |
| 113.2 | 88.3 | A | 10.7 | 0.3 | 1 81 17 | Cl 51%, Zn 26%, Mn 16% |
| 116.8 | 85.6 | A | 12.4 | 0.3 | 1 74 25 | Cl 63%, Zn 17% |
| 119.0 | 84.0 | A | 3.70 | 0.1 | 0 79 21 | Cl 55%, Zn 22% |
| 121.5 | 82.3 | A | 30.3 | 0.8 | 2 82 16 | Cl 70% |
| 123.2 | 81.2 | A | 7.06 | 0.2 | 0 70 30 | Cl 68%, Zn 17% |
| 124.5 | 80.3 | A | 5.45 | 0.1 | 51 47 2 | Cl 64% |
| 125.1 | 79.9 | A | 5.37 | 0.1 | 93 5 3 | Cl 61% |
| 127.2 | 78.6 | A | 1.78 | 0.0 | 79 20 1 | Cl 67%, Zn 16% |
| 128.9 | 77.6 | A | 3.95 | 0.1 | 11 69 20 | Cl 68%, Zn 17% |
| 130.8 | 76.4 | A | 0.131 | 0.0 | 34 54 13 | Cl 53%, Zn 25%, Mn 15% |
| 132.6 | 75.4 | A | 26.2 | 0.7 | 0 77 23 | Cl 48%, Mn 24%, Zn 21% |
| 134.6 | 74.3 | A | 32.4 | 0.9 | 45 46 9 | Cl 68% |
| 136.8 | 73.1 | A | 0.385 | 0.0 | 13 69 18 | Cl 63%, Zn 17% |
| 137.6 | 72.7 | A | 2.33 | 0.1 | 66 21 13 | Cl 56%, Zn 32% |
| 138.9 | 72.0 | A | 6.00 | 0.2 | 12 84 3 | Cl 57%, Cu 16% |
| 139.4 | 71.7 | A | 4.49 | 0.1 | 45 45 10 | Cl 60%, Cu 16%, Zn 15% |
| 140.5 | 71.2 | A | 102 | 2.7 | 4 75 22 | Cl 64% |
| 141.7 | 70.6 | A | 54.5 | 1.5 | 81 15 4 | Cl 53%, Zn 24%, Cu 19% |
| 143.0 | 69.9 | A | 26.3 | 0.7 | 52 35 13 | Cl 55%, Mn 16%, Zn 15% |
| 143.6 | 69.6 | A | 42.6 | 1.1 | 32 49 19 | Cl 66%, Zn 22% |
| 145.2 | 68.9 | A | 41.5 | 1.1 | 5 70 25 | Cl 71% |
| 146.0 | 68.5 | A | 7.65 | 0.2 | 93 2 5 | Cl 69%, Mn 17% |
| 147.2 | 67.9 | A | 43.3 | 1.2 | 23 52 25 | Cl 64%, Zn 19% |
| 148.4 | 67.4 | A | 15.6 | 0.4 | 71 25 4 | Cl 75% |
| 148.6 | 67.3 | A | 1.84 | 0.0 | 13 79 8 | Cl 68% |
| 150.7 | 66.4 | A | 18.8 | 0.5 | 9 74 17 | Cl 68%, Ni 17% |
| 151.4 | 66.1 | A | 2.48 | 0.1 | 79 13 8 | Cl 77% |
| 152.5 | 65.6 | A | 1.21 | 0.0 | 53 47 0 | Cl 75% |
| 153.2 | 65.3 | A | 39.9 | 1.1 | 0 82 18 | Cl 85% |
| 154.8 | 64.6 | A | 4.95 | 0.1 | 5 77 19 | Cl 72%, Ni 21% |
| 156.0 | 64.1 | A | 108 | 2.9 | 0 77 23 | Cl 84% |
| 159.0 | 62.9 | A | 19.1 | 0.5 | 36 56 8 | Cl 77% |
| 160.1 | 62.5 | A | 84.9 | 2.3 | 15 62 22 | Cl 79% |
| 161.9 | 61.8 | A | 12.1 | 0.3 | 7 72 21 | Cl 70%, Ni 24% |
| 163.2 | 61.3 | A | 7.85 | 0.2 | 2 44 54 | Cl 85% |
| 164.8 | 60.7 | A | 5.31 | 0.1 | 100 0 0 | Cl 88% |
| 166.7 | 60.0 | A | 19.9 | 0.5 | 97 0 3 | Cl 86% |
| 168.6 | 59.3 | A | 2.23 | 0.1 | 93 2 5 | Cl 78% |
| 170.5 | 58.7 | A | 34.6 | 0.9 | 17 62 22 | Cl 88% |
| 172.3 | 58.0 | A | 29.0 | 0.8 | 3 65 33 | Cl 81% |
| 173.7 | 57.6 | A | 16.6 | 0.4 | 49 31 20 | Cl 86% |
| 174.7 | 57.3 | A | 2.14 | 0.1 | 83 4 13 | Cl 87% |
| 177.3 | 56.4 | A | 13.2 | 0.4 | 37 45 17 | Cl 93% |
| 178.7 | 56.0 | A | 10.1 | 0.3 | 62 31 7 | Cl 92% |
| 179.8 | 55.6 | A | 75.4 | 2.0 | 4 69 27 | Cl 86% |
| 183.4 | 54.5 | A | 228 | 6.1 | 8 68 24 | Cl 83% |
| 184.4 | 54.2 | A | 11.1 | 0.3 | 62 30 8 | Cl 86% |
| 186.0 | 53.8 | A | 52.9 | 1.4 | 41 46 13 | Cl 84% |
| 187.6 | 53.3 | A | 14.7 | 0.4 | 44 42 14 | Cl 87% |
| 189.3 | 52.8 | A | 9.59 | 0.3 | 31 67 2 | Cl 76% |
| 191.1 | 52.3 | A | 14.4 | 0.4 | 97 3 0 | Cl 83% |
| 192.7 | 51.9 | A | 8.69 | 0.2 | 30 56 14 | Cl 82% |
| 193.2 | 51.8 | A | 282 | 7.5 | 96 1 3 | Cl 78% |
| 194.1 | 51.5 | A | 296 | 7.9 | 94 3 3 | Cl 73% |
| 197.4 | 50.7 | A | 140 | 3.7 | 92 4 4 | Cl 78% |
| 198.5 | 50.4 | A | 112 | 3.0 | 89 2 9 | Cl 74% |
| 199.7 | 50.1 | A | 66.0 | 1.8 | 67 2 31 | Cl 76% |
| 200.6 | 49.8 | A | 17.0 | 0.5 | 79 1 20 | Cl 77% |
| 201.4 | 49.7 | A | 9.32 | 0.2 | 10 39 51 | Cl 81% |
| 202.4 | 49.4 | A | 25.4 | 0.7 | 35 63 2 | Cl 73% |
| 206.0 | 48.5 | A | 4.85 | 0.1 | 0 92 7 | Cl 80% |
| 207.3 | 48.2 | A | 18.6 | 0.5 | 83 17 0 | Cl 79% |
| 208.0 | 48.1 | A | 40.7 | 1.1 | 80 20 0 | Cl 72%, Ni 16% |
| 209.8 | 47.7 | A | 59.6 | 1.6 | 88 10 2 | Cl 75% |
| 211.3 | 47.3 | A | 9.24 | 0.2 | 26 1 73 | Cl 81% |
| 213.3 | 46.9 | A | 1.94 | 0.1 | 4 8 88 | Cl 79% |
| 213.7 | 46.8 | A | 97.5 | 2.6 | 52 43 6 | Cl 74% |
| 216.4 | 46.2 | A | 18.3 | 0.5 | 94 4 2 | Cl 78% |
| 217.8 | 45.9 | A | 10.00 | 0.3 | 88 9 2 | Cl 77% |
| 218.3 | 45.8 | A | 11.3 | 0.3 | 45 30 25 | Cl 74% |
| 219.1 | 45.6 | A | 116 | 3.1 | 83 16 0 | Cl 71% |
| 220.5 | 45.3 | A | 4.33 | 0.1 | 88 0 12 | Cl 74% |
| 223.2 | 44.8 | A | 67.0 | 1.8 | 90 8 2 | Cl 72% |
| 224.9 | 44.5 | A | 6.41 | 0.2 | 93 2 4 | Cl 76% |
| 225.2 | 44.4 | A | 8.28 | 0.2 | 92 8 0 | Cl 80% |
| 226.6 | 44.1 | A | 12.3 | 0.3 | 91 7 2 | Cl 77% |
| 227.0 | 44.0 | A | 8.40 | 0.2 | 39 20 42 | Cl 76%; stretches Ni–Cl |
| 228.9 | 43.7 | A | 3.40 | 0.1 | 2 96 2 | Cl 73% |
| 232.0 | 43.1 | A | 27.1 | 0.7 | 5 88 7 | Cl 73%, Ni 17%; stretches Ni–Cl |
| 232.4 | 43.0 | A | 12.4 | 0.3 | 56 2 42 | Cl 68%, Ni 22%; stretches Ni–Cl |
| 233.6 | 42.8 | A | 18.1 | 0.5 | 71 1 28 | Cl 74% |
| 235.7 | 42.4 | A | 9.67 | 0.3 | 53 46 1 | Cl 83% |
| 237.5 | 42.1 | A | 6.99 | 0.2 | 10 5 85 | Cl 81% |
| 238.6 | 41.9 | A | 8.83 | 0.2 | 43 22 35 | Cl 76% |
| 239.9 | 41.7 | A | 19.8 | 0.5 | 94 6 0 | Cl 75% |
| 243.0 | 41.1 | A | 0.0856 | 0.0 | 60 7 33 | Cl 94% |
| 243.9 | 41.0 | A | 6.08 | 0.2 | 39 54 7 | Cl 79% |
| 244.1 | 41.0 | A | 5.00 | 0.1 | 36 19 45 | Cl 87% |
| 244.4 | 40.9 | A | 5.29 | 0.1 | 31 19 49 | Cl 90% |
| 245.7 | 40.7 | A | 4.72 | 0.1 | 0 89 11 | Cl 83% |
| 249.7 | 40.1 | A | 22.6 | 0.6 | 48 49 3 | Cl 85% |
| 250.5 | 39.9 | A | 0.653 | 0.0 | 75 21 5 | Cl 91% |
| 251.5 | 39.8 | A | 1.00 | 0.0 | 37 5 58 | Cl 97% |
| 253.1 | 39.5 | A | 3.48 | 0.1 | 79 0 20 | Cl 94% |
| 254.0 | 39.4 | A | 0.398 | 0.0 | 40 50 10 | Cl 95% |
| 254.4 | 39.3 | A | 2.33 | 0.1 | 31 3 66 | Cl 98% |
| 255.1 | 39.2 | A | 0.536 | 0.0 | 60 6 34 | Cl 97% |
| 256.2 | 39.0 | A | 1.07 | 0.0 | 22 4 73 | Cl 98% |
| 257.0 | 38.9 | A | 1.54 | 0.0 | 59 14 27 | Cl 98% |
| 257.3 | 38.9 | A | 0.369 | 0.0 | 1 7 92 | Cl 94% |
| 258.0 | 38.8 | A | 22.7 | 0.6 | 62 2 36 | Cl 90% |
| 258.5 | 38.7 | A | 6.67 | 0.2 | 79 7 13 | Cl 95% |
| 258.8 | 38.6 | A | 12.1 | 0.3 | 76 1 24 | Cl 82% |
| 259.6 | 38.5 | A | 10.0 | 0.3 | 84 0 15 | Cl 79% |
| 261.5 | 38.2 | A | 32.9 | 0.9 | 65 6 29 | Cl 85% |
| 262.2 | 38.1 | A | 1.44 | 0.0 | 1 1 98 | Cl 89% |
| 262.7 | 38.1 | A | 5.58 | 0.1 | 93 1 6 | Cl 85% |
| 263.2 | 38.0 | A | 7.16 | 0.2 | 100 0 0 | Cl 84% |
| 267.1 | 37.4 | A | 35.2 | 0.9 | 32 3 65 | Cl 72%; stretches Ni–Cl |
| 267.9 | 37.3 | A | 82.2 | 2.2 | 0 2 98 | Cl 66% |
| 268.9 | 37.2 | A | 6.23 | 0.2 | 24 4 72 | Cl 63%, Ni 17%; stretches Ni–Cl |
| 271.5 | 36.8 | A | 1.99 | 0.1 | 91 0 9 | Cl 64% |
| 271.8 | 36.8 | A | 4.66 | 0.1 | 43 14 44 | Cl 61%, Cu 20%; stretches Cu–Cl |
| 273.3 | 36.6 | A | 22.3 | 0.6 | 0 6 94 | Cl 57%, Mn 16% |
| 274.4 | 36.4 | A | 4.51 | 0.1 | 43 5 53 | Cl 60%, Ni 25%; stretches Ni–Cl |
| 275.5 | 36.3 | A | 175 | 4.7 | 0 12 88 | Cl 55%, Ni 23%; stretches Ni–Cl and Cu–Cl |
| 280.1 | 35.7 | A | 0.754 | 0.0 | 23 4 72 | Cl 62%, Ni 18%; stretches Ni–Cl |
| 283.2 | 35.3 | A | 2.88 | 0.1 | 8 13 79 | Cl 64%, Mn 31% |
| 286.2 | 34.9 | A | 14.8 | 0.4 | 8 2 90 | Cl 56%, Ni 36%; stretches Ni–Cl |
| 289.7 | 34.5 | A | 4.29 | 0.1 | 32 0 68 | Cl 58%, Mn 23% |
| 290.8 | 34.4 | A | 25.3 | 0.7 | 33 0 67 | Cl 58%, Cu 25%; stretches Cu–Cl |
| 291.8 | 34.3 | A | 21.3 | 0.6 | 33 0 67 | Cl 58%, Cu 33%; stretches Cu–Cl |
| 302.6 | 33.1 | A | 32.0 | 0.9 | 14 0 85 | Cl 53%, Cu 40%; stretches Cu–Cl |
| 303.6 | 32.9 | A | 19.3 | 0.5 | 16 0 84 | Cl 53%, Cu 41%; stretches Cu–Cl |

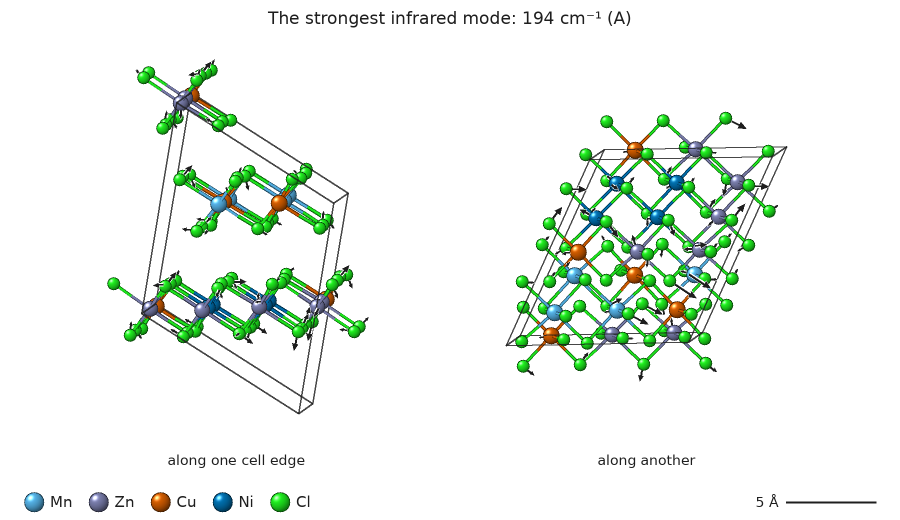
The strongest infrared mode of ordering S1056 (P1), at 194 cm⁻¹ (A). Its kinetic energy and motion: Cl 73%. The arrows give the atoms' displacements, much enlarged and seen along two edges of the cell. Those under 15% of the largest are left out.

### The spectrum

A line's oscillator tensor is S(αβ) = 4π(e²/4πε₀) p(α) p(β)/V, with e²/4πε₀ = 14.400 eV Å and V = 1145.62 Å³, times 521.47² to put it in cm⁻². With ε∞, from the permittivity's run, in the last row:

| cm⁻¹ | S xx | yy | zz | yz | xz | xy |
| --- | --- | --- | --- | --- | --- | --- |
| 50.0 | 0 | 0 | 1 | 0 | 0 | 0 |
| 50.4 | 17 | 2 | 7 | 4 | -11 | -6 |
| 51.2 | 2 | 0 | 1 | 0 | -1 | 0 |
| 51.7 | 0 | 4 | 3 | -3 | 0 | 0 |
| 57.2 | 1 | 5 | 0 | -1 | 0 | -2 |
| 57.6 | 2 | 4 | 0 | 0 | 0 | 3 |
| 60.2 | 1 | 19 | 12 | 15 | 2 | 3 |
| 61.0 | 0 | 23 | 31 | 27 | 0 | 0 |
| 62.5 | 4 | 0 | 9 | 0 | -6 | 0 |
| 63.2 | 1 | 5 | 4 | 4 | -2 | -3 |
| 65.9 | 2 | 228 | 88 | 142 | 12 | 19 |
| 69.7 | 1 | 97 | 31 | -55 | 6 | -11 |
| 71.7 | 12 | 26 | 14 | 19 | -13 | -18 |
| 72.5 | 5 | 3 | 2 | -2 | -3 | 4 |
| 75.4 | 87 | 200 | 192 | 196 | 129 | 132 |
| 76.4 | 257 | 93 | 14 | 36 | -59 | -154 |
| 76.6 | 166 | 3 | 34 | 9 | 76 | 20 |
| 79.8 | 0 | 30 | 66 | -45 | -5 | 3 |
| 81.1 | 249 | 13 | 4 | 7 | 32 | 56 |
| 81.7 | 0 | 63 | 57 | 60 | -1 | -1 |
| 83.5 | 116 | 1 | 0 | 0 | -5 | -11 |
| 85.1 | 38 | 510 | 340 | 417 | -113 | -139 |
| 86.2 | 217 | 307 | 394 | 348 | 293 | 258 |
| 87.3 | 87 | 160 | 38 | 78 | -57 | -118 |
| 88.8 | 103 | 2 | 4 | 3 | 20 | 15 |
| 90.4 | 0 | 2 | 8 | 5 | -1 | -1 |
| 91.3 | 2 | 218 | 72 | 126 | -13 | -22 |
| 97.2 | 0 | 138 | 105 | 120 | -6 | -7 |
| 98.3 | 124 | 680 | 260 | 420 | -180 | -291 |
| 99.4 | 100 | 159 | 12 | 43 | -34 | -126 |
| 103.1 | 40 | 52 | 27 | 38 | -33 | -46 |
| 104.0 | 0 | 909 | 247 | 474 | 2 | 4 |
| 105.2 | 18 | 21 | 52 | 33 | -31 | -20 |
| 107.2 | 21 | 2 | 6 | -4 | -11 | 7 |
| 112.6 | 139 | 11856 | 2413 | 5349 | -580 | -1285 |
| 113.2 | 11 | 770 | 165 | 357 | 43 | 92 |
| 116.8 | 14 | 809 | 273 | 470 | -61 | -105 |
| 119.0 | 0 | 258 | 68 | 133 | 1 | 2 |
| 121.5 | 55 | 2204 | 416 | 957 | 151 | 347 |
| 123.2 | 2 | 433 | 187 | 285 | -17 | -26 |
| 124.5 | 245 | 227 | 9 | 45 | -47 | -235 |
| 125.1 | 438 | 22 | 13 | -17 | -74 | 99 |
| 127.2 | 123 | 31 | 2 | 8 | 17 | 62 |
| 128.9 | 38 | 238 | 71 | 130 | 52 | 95 |
| 130.8 | 4 | 6 | 1 | 3 | 2 | 5 |
| 132.6 | 5 | 1766 | 535 | 972 | 49 | 89 |
| 134.6 | 1296 | 1307 | 254 | 576 | 573 | 1302 |
| 136.8 | 4 | 23 | 6 | 12 | 5 | 10 |
| 137.6 | 136 | 43 | 27 | 34 | -60 | -76 |
| 138.9 | 65 | 447 | 17 | 87 | -33 | -171 |
| 139.4 | 180 | 177 | 39 | 83 | -84 | -178 |
| 140.5 | 317 | 6711 | 1935 | 3604 | -784 | -1460 |
| 141.7 | 3901 | 706 | 196 | 372 | 875 | 1659 |
| 143.0 | 1219 | 803 | 301 | 491 | -605 | -989 |
| 143.6 | 1215 | 1841 | 697 | 1132 | 920 | 1496 |
| 145.2 | 174 | 2577 | 905 | 1527 | 397 | 670 |
| 146.0 | 629 | 15 | 30 | -21 | 138 | -96 |
| 147.2 | 877 | 1969 | 964 | 1378 | 920 | 1314 |
| 148.4 | 970 | 346 | 59 | 142 | -239 | -579 |
| 148.6 | 22 | 128 | 12 | 40 | -16 | -53 |
| 150.7 | 143 | 1224 | 289 | 595 | 203 | 418 |
| 151.4 | 172 | 29 | 17 | 23 | -55 | -71 |
| 152.5 | 57 | 50 | 0 | 3 | 4 | 53 |
| 153.2 | 7 | 2883 | 626 | 1343 | -68 | -145 |
| 154.8 | 20 | 334 | 82 | 165 | -41 | -83 |
| 156.0 | 0 | 7322 | 2206 | 4019 | 21 | 38 |
| 159.0 | 605 | 944 | 139 | 362 | -290 | -756 |
| 160.1 | 1147 | 4667 | 1670 | 2791 | -1384 | -2314 |
| 161.9 | 71 | 767 | 228 | 418 | 128 | 234 |
| 163.2 | 16 | 302 | 374 | 336 | -77 | -69 |
| 164.8 | 466 | 2 | 0 | 0 | -3 | 28 |
| 166.7 | 1695 | 1 | 60 | -6 | -318 | 31 |
| 168.6 | 183 | 3 | 10 | 6 | -44 | -24 |
| 170.5 | 505 | 1878 | 668 | 1120 | 581 | 974 |
| 172.3 | 64 | 1648 | 843 | 1179 | 233 | 325 |
| 173.7 | 713 | 459 | 290 | 365 | -455 | -572 |
| 174.7 | 157 | 8 | 24 | 14 | 61 | 36 |
| 177.3 | 434 | 525 | 200 | 324 | -295 | -478 |
| 178.7 | 558 | 277 | 59 | 127 | -181 | -393 |
| 179.8 | 291 | 4570 | 1784 | 2855 | 721 | 1154 |
| 183.4 | 1537 | 13663 | 4907 | 8188 | 2747 | 4583 |
| 184.4 | 605 | 293 | 83 | 156 | 224 | 421 |
| 186.0 | 1905 | 2142 | 611 | 1144 | 1079 | 2020 |
| 187.6 | 568 | 539 | 185 | 315 | 324 | 553 |
| 189.3 | 263 | 569 | 13 | 86 | 58 | 387 |
| 191.1 | 1229 | 39 | 3 | -10 | 56 | -219 |
| 192.7 | 229 | 427 | 109 | 216 | 158 | 313 |
| 193.2 | 23815 | 307 | 703 | 464 | -4093 | -2702 |
| 194.1 | 24372 | 853 | 821 | 837 | 4474 | 4561 |
| 197.4 | 11326 | 479 | 528 | 503 | -2445 | -2329 |
| 198.5 | 8819 | 177 | 867 | 392 | -2765 | -1249 |
| 199.7 | 3915 | 97 | 1803 | 417 | -2657 | -615 |
| 200.6 | 1189 | 11 | 299 | -58 | 596 | -116 |
| 201.4 | 85 | 321 | 415 | 365 | 188 | 165 |
| 202.4 | 775 | 1422 | 44 | 251 | -185 | -1050 |
| 206.0 | 2 | 395 | 31 | -111 | -7 | 25 |
| 207.3 | 1355 | 285 | 1 | -19 | 42 | -621 |
| 208.0 | 2867 | 718 | 3 | -49 | 98 | -1435 |
| 209.8 | 4627 | 529 | 92 | 221 | -653 | -1565 |
| 211.3 | 215 | 6 | 593 | -59 | -357 | 35 |
| 213.3 | 7 | 14 | 150 | -45 | -33 | 10 |
| 213.7 | 4449 | 3663 | 480 | 1325 | -1461 | -4037 |
| 216.4 | 1523 | 59 | 33 | 44 | -225 | -299 |
| 217.8 | 779 | 83 | 18 | 39 | -120 | -255 |
| 218.3 | 452 | 298 | 246 | -271 | 334 | -367 |
| 219.1 | 8522 | 1675 | 38 | 252 | 567 | 3779 |
| 220.5 | 335 | 0 | 47 | 1 | -126 | -1 |
| 223.2 | 5322 | 480 | 106 | -225 | 750 | -1599 |
| 224.9 | 528 | 14 | 23 | 18 | -110 | -85 |
| 225.2 | 673 | 57 | 0 | -5 | -18 | 195 |
| 226.6 | 984 | 74 | 26 | -44 | -159 | 270 |
| 227.0 | 288 | 146 | 307 | 212 | 297 | 205 |
| 228.9 | 7 | 288 | 5 | 36 | -6 | -46 |
| 232.0 | 125 | 2103 | 159 | 578 | 141 | 513 |
| 232.4 | 607 | 23 | 462 | -103 | 530 | -118 |
| 233.6 | 1134 | 17 | 444 | 86 | -710 | -137 |
| 235.7 | 454 | 389 | 9 | 60 | -65 | -420 |
| 237.5 | 62 | 33 | 520 | -131 | 180 | -45 |
| 238.6 | 336 | 172 | 269 | -215 | 301 | -241 |
| 239.9 | 1643 | 104 | 2 | -16 | 63 | -413 |
| 243.0 | 5 | 1 | 2 | 1 | 3 | 2 |
| 243.9 | 207 | 290 | 38 | -105 | -89 | 245 |
| 244.1 | 157 | 84 | 200 | -129 | -177 | 115 |
| 244.4 | 146 | 90 | 229 | -144 | -183 | 115 |
| 245.7 | 1 | 370 | 45 | 129 | 6 | 17 |
| 249.7 | 962 | 976 | 57 | -235 | -234 | 969 |
| 250.5 | 43 | 12 | 3 | -6 | -11 | 23 |
| 251.5 | 32 | 5 | 51 | 15 | 41 | 12 |
| 253.1 | 243 | 1 | 63 | 7 | -123 | -15 |
| 254.0 | 14 | 18 | 3 | -8 | 7 | -16 |
| 254.4 | 65 | 6 | 135 | -28 | 93 | -19 |
| 255.1 | 28 | 3 | 16 | 7 | -21 | -9 |
| 256.2 | 21 | 4 | 69 | 17 | -38 | -9 |
| 257.0 | 80 | 20 | 37 | 27 | 54 | 39 |
| 257.3 | 0 | 2 | 30 | -8 | -3 | 1 |
| 258.0 | 1237 | 46 | 720 | -182 | -944 | 238 |
| 258.5 | 467 | 43 | 78 | -58 | -191 | 141 |
| 258.8 | 805 | 9 | 252 | 48 | -450 | -86 |
| 259.6 | 746 | 3 | 136 | 19 | -319 | -45 |
| 261.5 | 1888 | 182 | 828 | -389 | -1250 | 587 |
| 262.2 | 2 | 1 | 124 | -12 | -15 | 1 |
| 262.7 | 459 | 4 | 29 | -10 | -115 | 41 |
| 263.2 | 629 | 0 | 1 | 0 | 26 | -5 |
| 267.1 | 994 | 101 | 2005 | -450 | 1412 | -317 |
| 267.9 | 1 | 176 | 7064 | -1116 | -93 | 15 |
| 268.9 | 134 | 21 | 394 | -92 | 229 | -54 |
| 271.5 | 159 | 1 | 16 | -3 | 50 | -9 |
| 271.8 | 175 | 57 | 179 | -101 | 177 | -100 |
| 273.3 | 2 | 118 | 1844 | -467 | -63 | 16 |
| 274.4 | 169 | 19 | 210 | -62 | 188 | -56 |
| 275.5 | 25 | 1805 | 13560 | -4947 | 584 | -213 |
| 280.1 | 15 | 3 | 48 | -12 | -27 | 7 |
| 283.2 | 20 | 32 | 201 | -81 | 64 | -26 |
| 286.2 | 100 | 28 | 1175 | -181 | 342 | -53 |
| 289.7 | 121 | 0 | 257 | -5 | 176 | -4 |
| 290.8 | 735 | 4 | 1490 | 73 | 1046 | 51 |
| 291.8 | 627 | 1 | 1250 | -28 | 885 | -20 |
| 302.6 | 404 | 8 | 2409 | 142 | 986 | 58 |
| 303.6 | 271 | 5 | 1422 | 83 | 621 | 36 |
| ε∞ | 3.772 | 3.281 | 3.223 | 0.301 | 0.006 | -0.016 |

Each line is a damped oscillator, which adds S/(ω₀² − ω² − iγω) to ε∞. A harmonic calculation gives no γ, so for drawing and tabulating the curves it is set to 3 cm⁻¹ plus 2% of ω₀, which is a setting and not a result. The peaks' heights rest on that, and their areas don't. With the complex index N = √ε, the reflectivity at normal incidence is |(N − 1)/(N + 1)|² and the absorption coefficient is 4πω Im N, with ω in cm⁻¹. Where a line is strong enough for its longitudinal frequency to lie well above it compared with the damping, the real part of the permittivity along its polarisation is negative over much of the range between the two, so light of that polarisation is strongly reflected there (a reststrahlen band), with a peak reflectivity that depends on the assumed damping. The permittivity has off-diagonal entries, which mix the polarisations, so these curves from its diagonal are approximate.

| cm⁻¹ | ε xx (real, imaginary) | ε yy (real, imaginary) | ε zz (real, imaginary) | Reflectivity along x, y, z (%) | Mean absorption (cm⁻¹) |
| --- | --- | --- | --- | --- | --- |
| 4 | 7.98, 0.00 | 8.01, 0.01 | 5.33, 0.00 | 22.8 22.8 15.6 | 0.0387 |
| 8 | 7.99, 0.01 | 8.03, 0.01 | 5.33, 0.00 | 22.8 22.9 15.7 | 0.156 |
| 12 | 8.00, 0.01 | 8.05, 0.02 | 5.34, 0.01 | 22.8 22.9 15.7 | 0.355 |
| 16 | 8.02, 0.02 | 8.08, 0.03 | 5.35, 0.01 | 22.9 23.0 15.7 | 0.640 |
| 20 | 8.04, 0.02 | 8.13, 0.03 | 5.37, 0.01 | 22.9 23.1 15.8 | 1.02 |
| 24 | 8.07, 0.02 | 8.18, 0.04 | 5.39, 0.02 | 23.0 23.2 15.8 | 1.51 |
| 28 | 8.11, 0.03 | 8.25, 0.05 | 5.42, 0.02 | 23.1 23.4 15.9 | 2.13 |
| 32 | 8.15, 0.03 | 8.33, 0.06 | 5.45, 0.02 | 23.2 23.6 16.0 | 2.90 |
| 36 | 8.20, 0.04 | 8.42, 0.07 | 5.49, 0.03 | 23.3 23.8 16.1 | 3.88 |
| 40 | 8.26, 0.05 | 8.54, 0.09 | 5.54, 0.04 | 23.4 24.0 16.3 | 5.16 |
| 44 | 8.34, 0.06 | 8.68, 0.10 | 5.60, 0.05 | 23.6 24.3 16.5 | 7.00 |
| 48 | 8.44, 0.10 | 8.86, 0.13 | 5.68, 0.07 | 23.8 24.7 16.7 | 11.0 |
| 52 | 8.44, 0.13 | 9.04, 0.19 | 5.73, 0.11 | 23.8 25.1 16.9 | 16.7 |
| 56 | 8.57, 0.11 | 9.32, 0.25 | 5.86, 0.12 | 24.1 25.7 17.3 | 19.7 |
| 60 | 8.72, 0.13 | 9.62, 0.46 | 6.01, 0.29 | 24.4 26.3 17.7 | 38.9 |
| 64 | 8.89, 0.17 | 9.97, 0.79 | 6.04, 0.38 | 24.8 27.0 17.8 | 62.2 |
| 68 | 9.16, 0.25 | 9.65, 0.95 | 5.99, 0.41 | 25.3 26.5 17.7 | 79.3 |
| 72 | 9.57, 0.56 | 10.01, 0.88 | 6.24, 0.49 | 26.2 27.1 18.4 | 98.6 |
| 76 | 9.37, 1.72 | 10.17, 1.36 | 6.12, 0.95 | 26.3 27.6 18.4 | 218 |
| 80 | 8.89, 1.27 | 10.75, 1.15 | 6.29, 0.83 | 25.1 28.5 18.7 | 185 |
| 84 | 8.68, 1.27 | 11.49, 2.25 | 6.56, 1.57 | 24.6 30.2 20.0 | 299 |
| 88 | 8.26, 1.13 | 10.27, 2.16 | 5.16, 1.34 | 23.7 28.2 16.0 | 304 |
| 92 | 8.53, 0.51 | 11.26, 1.72 | 5.64, 0.72 | 24.1 29.6 16.8 | 190 |
| 96 | 9.06, 0.51 | 12.89, 2.31 | 6.25, 0.88 | 25.2 32.3 18.7 | 233 |
| 100 | 9.05, 0.67 | 12.96, 3.23 | 6.11, 1.01 | 25.2 32.9 18.4 | 318 |
| 104 | 9.35, 0.48 | 14.59, 4.48 | 6.55, 1.27 | 25.8 35.6 19.7 | 394 |
| 108 | 9.74, 0.45 | 18.00, 6.59 | 7.26, 1.54 | 26.5 40.1 21.7 | 507 |
| 112 | 10.15, 0.63 | 14.83, 21.61 | 6.80, 4.57 | 27.3 50.0 25.3 | 1557 |
| 116 | 10.51, 0.60 | 1.25, 10.81 | 4.14, 2.48 | 28.0 41.4 15.8 | 1397 |
| 120 | 11.23, 0.83 | 4.74, 7.04 | 4.85, 1.65 | 29.3 29.7 15.7 | 936 |
| 124 | 11.74, 1.66 | 4.59, 5.29 | 4.95, 1.31 | 30.3 24.9 15.4 | 848 |
| 128 | 11.77, 1.63 | 7.74, 3.92 | 5.81, 1.06 | 30.4 25.6 17.6 | 611 |
| 132 | 13.14, 2.26 | 10.22, 6.10 | 6.47, 1.71 | 32.7 32.0 20.0 | 862 |
| 136 | 13.35, 3.79 | 10.82, 7.41 | 6.80, 2.05 | 33.7 34.2 21.1 | 1124 |
| 140 | 14.19, 6.96 | 10.62, 13.81 | 6.98, 4.07 | 36.9 42.2 24.6 | 2043 |
| 144 | 8.67, 8.04 | 4.69, 12.90 | 5.14, 4.33 | 33.4 41.6 22.6 | 2576 |
| 148 | 7.52, 5.27 | 3.54, 10.01 | 4.22, 3.39 | 27.6 37.2 18.7 | 2211 |
| 152 | 8.42, 2.92 | 5.69, 10.63 | 5.04, 3.08 | 25.5 37.3 19.2 | 1871 |
| 156 | 10.47, 2.46 | 2.27, 14.11 | 4.44, 4.25 | 28.7 45.3 21.7 | 2453 |
| 160 | 11.25, 3.51 | -1.91, 11.28 | 3.30, 3.74 | 30.6 48.0 19.0 | 2694 |
| 164 | 12.13, 3.51 | -1.90, 5.87 | 3.10, 2.27 | 31.9 42.1 13.0 | 2141 |
| 168 | 12.33, 3.97 | 1.80, 4.73 | 4.29, 1.90 | 32.5 24.1 14.6 | 1606 |
| 172 | 13.81, 3.74 | 2.81, 6.21 | 4.57, 2.61 | 34.2 28.1 17.1 | 1804 |
| 176 | 15.85, 4.32 | 4.63, 6.62 | 5.03, 2.66 | 36.9 28.6 18.2 | 1787 |
| 180 | 18.63, 5.78 | 5.00, 11.70 | 5.22, 4.43 | 40.3 39.5 23.0 | 2660 |
| 184 | 22.14, 9.36 | -3.02, 15.16 | 2.47, 5.56 | 44.5 53.5 26.3 | 4129 |
| 188 | 26.75, 15.57 | -6.52, 7.62 | 1.65, 2.95 | 49.7 61.3 16.0 | 4140 |
| 192 | 26.39, 36.72 | -4.33, 4.42 | 2.77, 2.58 | 58.9 57.7 13.8 | 4885 |
| 196 | -2.75, 39.50 | -2.98, 3.31 | 2.75, 2.98 | 65.1 52.1 15.6 | 6023 |
| 200 | -13.73, 24.85 | -1.69, 2.97 | 1.65, 3.28 | 68.9 40.8 17.8 | 6027 |
| 204 | -9.69, 12.78 | -1.25, 2.95 | 1.34, 1.69 | 65.4 36.0 8.8 | 4886 |
| 208 | -5.22, 11.74 | -0.65, 3.00 | 2.16, 1.18 | 56.0 29.9 6.5 | 4145 |
| 212 | -4.70, 10.71 | -0.38, 3.55 | 2.43, 1.32 | 54.5 28.8 7.8 | 4156 |
| 216 | -3.86, 10.71 | -1.45, 3.37 | 2.46, 1.03 | 52.3 37.8 6.8 | 4235 |
| 220 | -6.09, 11.24 | -1.61, 2.62 | 2.77, 0.80 | 58.0 40.9 7.2 | 4463 |
| 224 | -7.75, 8.45 | -1.17, 1.80 | 3.16, 0.74 | 64.1 38.4 8.5 | 4311 |
| 228 | -7.17, 4.99 | -0.51, 1.70 | 3.46, 0.85 | 69.2 27.1 9.8 | 3930 |
| 232 | -5.21, 3.66 | -0.61, 2.04 | 3.64, 1.11 | 65.8 28.5 10.9 | 3757 |
| 236 | -4.24, 3.08 | -0.78, 1.41 | 3.57, 1.12 | 63.0 33.9 10.7 | 3524 |
| 240 | -3.56, 2.74 | -0.38, 1.03 | 3.66, 0.97 | 60.2 27.3 10.7 | 3134 |
| 244 | -2.84, 2.04 | -0.04, 1.04 | 3.99, 0.91 | 59.4 18.1 11.8 | 2804 |
| 248 | -1.87, 1.85 | 0.02, 1.03 | 4.39, 0.88 | 49.3 16.6 13.1 | 2513 |
| 252 | -1.21, 1.92 | -0.02, 0.78 | 5.01, 1.10 | 38.3 18.1 15.3 | 2317 |
| 256 | -0.55, 2.47 | 0.29, 0.52 | 5.61, 1.70 | 27.9 9.1 17.8 | 2131 |
| 260 | -1.20, 3.20 | 0.57, 0.47 | 5.99, 2.55 | 35.4 3.6 20.1 | 2527 |
| 264 | -1.98, 2.47 | 0.80, 0.46 | 6.54, 3.92 | 46.0 1.8 23.7 | 2861 |
| 268 | -1.82, 1.65 | 1.01, 0.54 | 5.14, 6.37 | 50.8 1.7 28.0 | 3322 |
| 272 | -1.42, 1.09 | 1.15, 0.75 | 3.67, 6.75 | 53.0 2.8 29.1 | 3441 |
| 276 | -0.97, 0.74 | 0.79, 0.97 | 0.11, 7.61 | 51.7 5.4 37.3 | 4002 |
| 280 | -0.49, 0.56 | 0.64, 0.52 | -1.41, 3.97 | 41.9 3.2 37.5 | 3239 |
| 284 | -0.06, 0.55 | 0.84, 0.29 | -0.30, 2.49 | 22.0 0.8 25.1 | 2255 |
| 288 | 0.23, 0.71 | 1.02, 0.19 | 0.27, 2.25 | 11.1 0.2 18.4 | 1934 |
| 292 | 0.13, 0.82 | 1.17, 0.14 | 0.17, 2.07 | 13.9 0.2 18.4 | 1998 |
| 296 | 0.20, 0.53 | 1.29, 0.11 | 0.45, 1.44 | 11.6 0.5 11.8 | 1494 |
| 300 | 0.45, 0.46 | 1.40, 0.09 | 0.91, 1.57 | 5.2 0.7 9.3 | 1285 |
| 304 | 0.52, 0.44 | 1.49, 0.08 | 0.36, 1.69 | 4.1 1.0 14.4 | 1463 |
| 308 | 0.64, 0.28 | 1.57, 0.07 | 0.26, 0.90 | 1.9 1.3 11.2 | 1011 |
| 312 | 0.83, 0.20 | 1.65, 0.06 | 0.62, 0.50 | 0.5 1.6 3.3 | 558 |
| 316 | 1.00, 0.16 | 1.72, 0.06 | 0.92, 0.32 | 0.2 1.8 0.7 | 351 |
| 320 | 1.14, 0.13 | 1.78, 0.05 | 1.16, 0.24 | 0.2 2.1 0.4 | 254 |
| 324 | 1.27, 0.11 | 1.84, 0.05 | 1.35, 0.18 | 0.4 2.3 0.7 | 200 |
| 328 | 1.39, 0.10 | 1.89, 0.04 | 1.50, 0.15 | 0.7 2.5 1.1 | 165 |
| 332 | 1.49, 0.09 | 1.94, 0.04 | 1.62, 0.12 | 1.0 2.7 1.5 | 140 |
| 336 | 1.58, 0.08 | 1.99, 0.04 | 1.73, 0.11 | 1.3 2.9 1.9 | 122 |
| 340 | 1.67, 0.08 | 2.03, 0.04 | 1.82, 0.09 | 1.7 3.1 2.2 | 108 |
| 344 | 1.75, 0.07 | 2.07, 0.03 | 1.90, 0.08 | 2.0 3.2 2.6 | 97.4 |
| 348 | 1.83, 0.07 | 2.11, 0.03 | 1.98, 0.07 | 2.3 3.4 2.9 | 88.3 |
| 352 | 1.90, 0.06 | 2.15, 0.03 | 2.04, 0.06 | 2.5 3.6 3.1 | 80.7 |
| 356 | 1.97, 0.06 | 2.18, 0.03 | 2.10, 0.06 | 2.8 3.7 3.4 | 74.2 |
| 360 | 2.03, 0.05 | 2.22, 0.03 | 2.15, 0.05 | 3.1 3.9 3.6 | 68.7 |

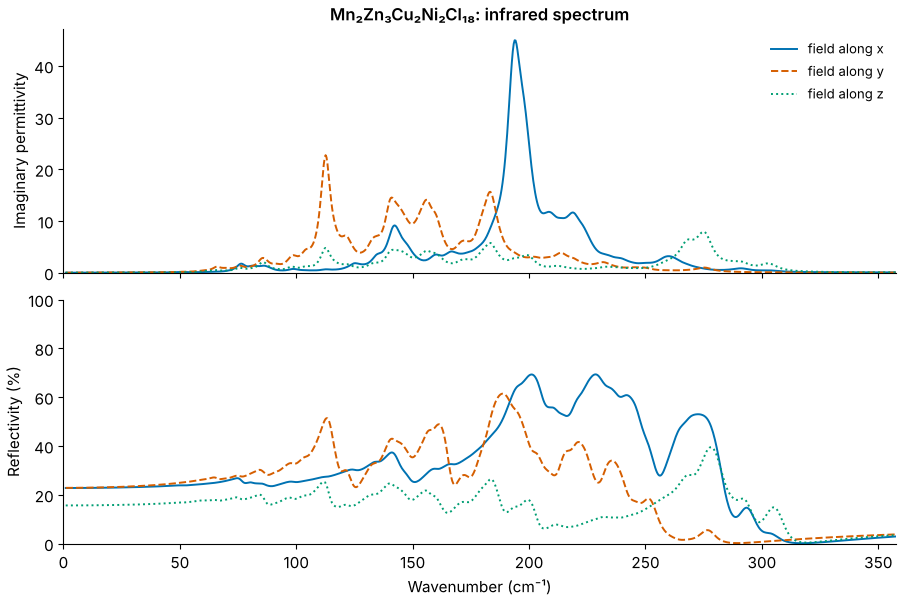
The imaginary permittivity (top) and the reflectivity at normal incidence (bottom) of ordering S1056 (P1), for light polarised along each Cartesian axis. Each line has an assumed width of 3 cm⁻¹ plus 2% of its frequency.

Without damping, the widest bands of negative permittivity are 275–284 cm⁻¹ along x; 190–197 cm⁻¹ along y; 276–284 cm⁻¹ along z.

### Error bars

The whole strength is 3742 ± 1 km/mol per formula unit. Worked out again, it changes by 0.2 with the field's response from the other k-mesh.

The error bars are numerical, and rounded up. They leave out the functional's own error, which is usually the larger, and all effects of temperature.

### Limits

Widths are assumed. Overtones, combinations, free carriers and the shifts that a powder's grains cause are left out.

## Isotope shifts of the vibrations: polymorph F2 of Mn2Zn3Cu2Ni2Cl18

### Ordering S469 (P1)

It stands for 75% of the polymorph at 300 K. Its modes are its own, so what follows isn't averaged with other orderings.

The modes are from r²SCAN+rVV10 with a Hubbard U of 3.21 eV on Cu, 2.66 eV on Mn and 4.2 eV on Ni, in our DFT code. The log of the vibrations tells of the spins and the U.

Changing an isotope changes the masses and leaves the force constants alone, so the shifts show which atoms each line belongs to. The dynamical matrix was built again from the force constants that were calculated for the vibrations at Γ, with each of the elements below in turn given another mass, and modes were paired by the overlap of their eigenvectors. A star marks a pair whose squared overlap is under 0.7, where the new mass mixes neighbouring modes and the shift means little. The masses are physical constants.

| Element | Usual mass (amu) | Substituted mass (amu) |
| --- | --- | --- |
| Cl | 35.450 | 36.966 |
| Ni | 58.693 | 61.928 |
| Cu | 63.546 | 64.928 |
| Zn | 65.380 | 67.925 |

| cm⁻¹ | Symmetry | Cl's share (%), and shift with ³⁷Cl (cm⁻¹) | Ni's share (%), and shift with ⁶²Ni (cm⁻¹) | Cu's share (%), and shift with ⁶⁵Cu (cm⁻¹) | Zn's share (%), and shift with ⁶⁸Zn (cm⁻¹) |
| --- | --- | --- | --- | --- | --- |
| 35.8 | A | 49, -0.37 | 14, -0.14 | 6, -0.03 | 27, -0.19 |
| 36.2 | A | 51, -0.39 | 6, -0.06 | 18, -0.07 | 11, -0.07 |
| 43.3 | A | 51, -0.46 | 15, -0.18 | 5, -0.03 | 28, -0.23 |
| 44.5 | A | 51, -0.48 | 5, -0.06 | 20, -0.09 | 10, -0.09 |
| 49.7 | A | 47, -0.49 | 13, -0.17 | 7, -0.04 | 23, -0.22 |
| 50.2 | A | 49, -0.52 | 1, -0.02 | 6, -0.03 | 22, -0.22 |
| 53.4 | A | 37, -0.42 | 4, -0.06 | 7, -0.04 | 36, -0.37 |
| 56.8 | A | 48, -0.57 | 10, -0.16 | 4, -0.02 | 31, -0.35 |
| 57.0 | A | 47, -0.57 | 8, -0.13 | 13, -0.08 | 20, -0.28 |
| 57.9 | A | 35, -0.42 | 5, -0.08 | 6, -0.04 | 41, -0.41 |
| 60.8 | A | 42, -0.54 | 11, -0.19 | 19, -0.13 | 20, -0.23 |
| 61.6 | A | 35, -0.46 | 4, -0.06 | 8, -0.06 | 36, -0.45 |
| 63.7 | A | 29, -0.39 | 4, -0.07 | 10, -0.07 | 47, -0.56 |
| 67.7 | A | 17, -0.25 | 1, -0.01 | 4, -0.03 | 65, -0.86 |
| 68.8 | A | 19, -0.27 | 2, -0.03 | 17, -0.12 | 56, -0.72 |
| 71.1 | A | 25, -0.38 | 0, 0.00 | 1, -0.01 | 11, -0.12 |
| 73.0 | A | 27, -0.43 | 1, -0.02 | 22, -0.21 | 13, -0.18 |
| 73.7 | A | 27, -0.42 | 7, -0.14 | 37, -0.25 | 20, -0.26 |
| 80.8 | A | 17, -0.29 | 5, -0.12 | 65, -0.57 | 8, -0.13 |
| 82.8 | A | 24, -0.42 | 15, -0.33 | 35, -0.32 | 24, -0.39 |
| 87.8 | A | 28, -0.53 | 5, -0.13 | 30, -0.28 | 22, -0.37 |
| 90.5 | A | 33, -0.64 | 14, -0.35 | 21, -0.20 | 24, -0.42 |
| 93.5 | A | 36, -0.72 | 3, -0.10 | 25, -0.26 | 31, -0.57 |
| 95.1 | A | 26, -0.52 | 39, -1.01 | 4, -0.04 | 27, -0.49 |
| 96.7 | A | 47, -0.96 | 14, -0.39 | 14, -0.15 | 21, -0.39 |
| 98.3 | A | 31, -0.64 | 41, -1.08 | 2, -0.02 | 5, -0.08 |
| 100.7 | A | 45, -0.97 | 6, -0.17 | 6, -0.06 | 32, -0.66 |
| 101.9 | A | 47, -1.01 | 3, -0.07 | 26, -0.30 | 22, -0.45 |
| 103.2 | A | 31, -0.68 | 38, -1.09 | 21, -0.22 | 9, -0.17 |
| 105.8 | A | 29, -0.66 | 5, -0.15 | 10, -0.12 | 29, -0.60 |
| 108.5 | A | 26, -0.59 | 2, -0.05 | 58, -0.67 | 13, -0.27 |
| 109.5 | A | 25, -0.59 | 8, -0.24 | 4, -0.05 | 47, -0.97 |
| 111.6 | A | 46, -1.09 | 8, -0.24 | 32, -0.39 | 11, -0.25 |
| 114.7 | A | 33, -0.83 | 12, -0.35 | 17, -0.22 | 28, -0.68 |
| 115.4 | A | 33, -0.78 | 6, -0.19 | 30, -0.37 | 21, -0.44 |
| 119.4 | A | 50, -1.26 | 11, -0.34 | 15, -0.18 | 20, -0.44 |
| 121.4 | A | 89, -2.36 | 2, -0.07 | 4, -0.06 | 5, -0.17 |
| 122.4 | A | 50, -1.16 | 5, -0.17 | 19, -0.24 | 23, -0.51 |
| 124.5 | A | 43, -1.19 | 4, -0.16 | 4, -0.05 | 32, -0.76 |
| 125.3 | A | 37, -1.01 | 6, -0.17 | 6, -0.07 | 37, -0.84 |
| 126.9 | A | 48, -1.36 | 3, -0.11 | 7, -0.10 | 38, -0.95 |
| 127.5 | A | 51, -1.49 | 4, -0.13 | 2, -0.03 | 31, -0.80 |
| 129.1 | A | 50, -1.41 | 1, -0.03 | 3, -0.04 | 24, -0.62 |
| 129.6 | A | 56, -1.52 | 4, -0.17 | 2, -0.02 | 35, -0.89 |
| 131.0 | A | 68, -1.73 | 4, -0.14 | 1, -0.01 | 26, -0.57 |
| 132.0 | A | 73, -2.08 | 10, -0.44 | 4, -0.06 | 12, -0.30 |
| 134.2 | A | 65, -1.70 | 17, -0.56 | 2, -0.04 | 13, -0.33 |
| 135.5 | A | 56, -1.62 | 0, -0.01 | 0, -0.01 | 5, -0.13 |
| 138.1 | A | 74, -2.20 | 7, -0.30 | 3, -0.05 | 11, -0.30 |
| 138.5 | A | 76, -2.12 | 7, -0.29 | 3, -0.04 | 10, -0.21 |
| 139.9 | A | 71, -2.12 | 7, -0.33 | 1, -0.02 | 10, -0.33 |
| 140.5 | A | 69, -2.04 | 5, -0.20 | 3, -0.04 | 12, -0.27 |
| 141.4 | A | 59, -1.81 | 19, -0.68 | 2, -0.03 | 7, -0.19 |
| 143.7 | A | 77, -2.30 | 8, -0.29 | 6, -0.10 | 4, -0.09 |
| 143.8 | A | 73, -2.14 | 7, -0.26 | 3, -0.03 | 12, -0.34 |
| 144.6 | A | 83, -2.49 | 5, -0.18 | 2, -0.03 | 5, -0.13 |
| 145.3 | A | 80, -2.41 | 2, -0.07 | 1, -0.01 | 8, -0.21 |
| 147.4 | A | 83, -2.57 | 7, -0.31 | 2, -0.04 | 4, -0.10 |
| 149.0 | A | 70, -2.17 | 19, -0.85 | 2, -0.04 | 5, -0.13 |
| 150.9 | A | 77, -2.42 | 4, -0.17 | 2, -0.04 | 5, -0.14 |
| 151.3 | A | 82, -2.53 | 4, -0.15 | 5, -0.08 | 5, -0.13 |
| 154.0 | A | 85, -2.74 | 6, -0.24 | 5, -0.09 | 3, -0.10 |
| 154.3 | A | 71, -2.26 | 16, -0.62 | 1, -0.01 | 6, -0.16 |
| 156.3 | A | 71, -2.47 | 9, -0.42 | 1, -0.01 | 2, -0.06 |
| 156.7 | A | 84, -2.67 | 8, -0.30 | 2, -0.03 | 6, -0.17 |
| 157.8 | A | 72, -2.25 | 10, -0.46 | 1, -0.01 | 1, -0.03 |
| 159.2 | A | 84, -2.78 | 4, -0.16 | 8, -0.16 | 2, -0.06 |
| 160.7 | A | 85, -2.80 | 5, -0.19 | 3, -0.05 | 4, -0.12 |
| 162.8 | A | 66, -2.60* | 17, -0.90 | 4, 0.01* | 7, -0.25 |
| 162.9 | A | 70, -2.26* | 5, -0.15 | 16, -0.36* | 6, -0.16 |
| 163.7 | A | 87, -2.72* | 3, -0.10 | 6, -0.09 | 4, -0.10 |
| 166.0 | A | 76, -2.59 | 13, -0.50 | 1, -0.03 | 1, -0.03 |
| 166.7 | A | 74, -2.60 | 7, -0.32 | 17, -0.30 | 1, -0.05 |
| 169.3 | A | 83, -2.92 | 9, -0.42 | 2, -0.03 | 5, -0.17 |
| 172.1 | A | 88, -3.17 | 4, -0.25 | 1, -0.02 | 4, -0.14 |
| 172.8 | A | 87, -3.15 | 5, -0.27 | 2, -0.04 | 3, -0.11 |
| 174.1 | A | 89, -3.22 | 4, -0.14 | 1, -0.01 | 4, -0.18 |
| 174.3 | A | 83, -2.99 | 8, -0.44* | 1, -0.02 | 6, -0.17 |
| 174.9 | A | 82, -2.95 | 6, -0.21 | 6, -0.10 | 6, -0.18 |
| 175.6 | A | 87, -3.06 | 6, -0.21 | 1, -0.01 | 5, -0.15 |
| 177.1 | A | 89, -3.28 | 3, -0.17 | 2, -0.03 | 3, -0.12 |
| 178.4 | A | 89, -3.25 | 2, -0.12 | 5, -0.09 | 2, -0.06 |
| 179.2 | A | 86, -3.19 | 5, -0.25 | 1, -0.02 | 5, -0.19 |
| 179.7 | A | 84, -3.10 | 3, -0.14 | 4, -0.07 | 6, -0.19 |
| 180.6 | A | 86, -3.20 | 7, -0.30 | 1, -0.02 | 3, -0.09 |
| 183.0 | A | 83, -3.12 | 9, -0.45 | 3, -0.05 | 4, -0.13 |
| 184.7 | A | 89, -3.38 | 5, -0.25 | 1, -0.02 | 3, -0.10 |
| 185.6 | A | 84, -3.21 | 8, -0.39 | 1, -0.03 | 5, -0.19 |
| 186.8 | A | 89, -3.42 | 5, -0.22 | 1, -0.01 | 4, -0.16 |
| 189.1 | A | 85, -3.38 | 4, -0.20 | 1, -0.03 | 6, -0.22 |
| 189.7 | A | 81, -3.19 | 10, -0.52 | 1, -0.01 | 5, -0.16 |
| 192.9 | A | 76, -3.36 | 9, -0.64 | 1, -0.03 | 7, -0.29 |
| 193.4 | A | 69, -2.40 | 11, -0.39 | 2, -0.03 | 8, -0.27 |
| 195.6 | A | 81, -3.27 | 2, -0.12 | 1, -0.01 | 12, -0.44 |
| 198.5 | A | 69, -3.11 | 13, -1.04* | 0, -0.01 | 7, -0.26 |
| 199.0 | A | 67, -2.51 | 16, -0.45* | 0, -0.01 | 6, -0.24 |
| 200.3 | A | 79, -3.24 | 8, -0.42 | 1, -0.01 | 10, -0.36 |
| 203.6 | A | 73, -3.06 | 4, -0.18 | 1, -0.02 | 4, -0.14 |
| 208.0 | A | 80, -3.47 | 7, -0.41 | 0, -0.01 | 3, -0.16 |
| 209.4 | A | 65, -2.86 | 6, -0.32 | 1, -0.03 | 20, -0.76 |
| 212.3 | A | 80, -3.54 | 4, -0.22 | 1, -0.03 | 11, -0.43 |
| 213.0 | A | 78, -3.43 | 4, -0.24 | 1, -0.02 | 9, -0.38 |
| 214.1 | A | 84, -3.69 | 4, -0.19 | 1, -0.02 | 4, -0.17 |
| 217.9 | A | 78, -3.53 | 6, -0.35 | 3, -0.07 | 9, -0.37 |
| 219.7 | A | 81, -3.68 | 4, -0.22 | 1, -0.02 | 10, -0.40 |
| 221.1 | A | 80, -3.68 | 4, -0.25 | 2, -0.04 | 9, -0.38 |
| 223.0 | A | 82, -3.78 | 12, -0.69 | 0, -0.01 | 3, -0.13 |
| 226.4 | A | 84, -3.93 | 9, -0.53 | 1, -0.02 | 3, -0.11 |
| 227.3 | A | 84, -3.94 | 8, -0.50 | 0, -0.01 | 3, -0.12 |
| 229.9 | A | 83, -3.94 | 10, -0.57 | 2, -0.04 | 3, -0.12 |
| 230.5 | A | 75, -3.58 | 6, -0.37 | 0, 0.00 | 4, -0.16 |
| 232.3 | A | 81, -3.88 | 5, -0.33 | 1, -0.02 | 5, -0.24 |
| 235.2 | A | 76, -3.93 | 8, -0.62 | 3, -0.07 | 8, -0.38 |
| 236.0 | A | 84, -3.98 | 10, -0.55 | 1, -0.03 | 3, -0.12 |
| 238.8 | A | 96, -4.78 | 1, -0.08 | 0, 0.00 | 1, -0.03 |
| 239.8 | A | 88, -4.31 | 2, -0.11 | 2, -0.06 | 6, -0.28 |
| 242.0 | A | 94, -4.72 | 3, -0.19 | 1, -0.02 | 1, -0.06 |
| 243.4 | A | 82, -4.18 | 6, -0.38 | 1, -0.02 | 8, -0.38 |
| 243.6 | A | 90, -4.63 | 2, -0.12 | 0, -0.01 | 5, -0.26 |
| 244.1 | A | 90, -4.45 | 4, -0.28 | 0, -0.01 | 3, -0.14 |
| 244.6 | A | 89, -4.48 | 1, -0.09 | 0, -0.01 | 6, -0.26 |
| 245.5 | A | 92, -4.67 | 2, -0.16 | 1, -0.01 | 4, -0.16 |
| 246.8 | A | 86, -4.39 | 3, -0.20 | 1, -0.01 | 8, -0.36 |
| 247.8 | A | 83, -4.38 | 4, -0.28 | 1, -0.02 | 4, -0.23 |
| 248.4 | A | 83, -4.24* | 4, -0.28 | 1, -0.03 | 6, -0.26 |
| 248.6 | A | 77, -3.97 | 7, -0.43 | 1, -0.02 | 4, -0.18 |
| 250.1 | A | 85, -4.49 | 6, -0.42 | 1, -0.01 | 3, -0.21* |
| 250.3 | A | 76, -3.68 | 4, -0.24 | 1, -0.04 | 8, -0.26* |
| 252.7 | A | 81, -4.35 | 5, -0.35 | 1, -0.04 | 5, -0.26 |
| 254.2 | A | 81, -4.32* | 5, -0.36 | 2, -0.05 | 6, -0.28 |
| 254.7 | A | 89, -4.77 | 4, -0.28 | 1, -0.04 | 3, -0.16 |
| 255.2 | A | 85, -4.71 | 1, -0.09 | 2, -0.05 | 4, -0.15 |
| 255.7 | A | 80, -4.17 | 5, -0.34 | 3, -0.07 | 4, -0.17 |
| 256.3 | A | 86, -4.41* | 2, -0.16 | 0, -0.01 | 2, -0.10 |
| 257.0 | A | 78, -4.13 | 7, -0.51 | 1, -0.02 | 3, -0.12 |
| 257.6 | A | 96, -5.10 | 1, -0.05 | 2, -0.05 | 1, -0.02 |
| 257.7 | A | 75, -3.79 | 6, -0.39 | 3, -0.07 | 5, -0.23 |
| 260.2 | A | 73, -3.82 | 11, -0.77 | 2, -0.05 | 3, -0.14 |
| 261.6 | A | 74, -4.09 | 9, -0.74 | 3, -0.07 | 5, -0.23 |
| 263.0 | A | 67, -3.72 | 16, -0.93 | 3, -0.08 | 5, -0.24 |
| 264.6 | A | 79, -4.44 | 8, -0.70 | 2, -0.07 | 4, -0.18 |
| 265.9 | A | 83, -4.49 | 8, -0.53* | 3, -0.09 | 4, -0.19 |
| 266.3 | A | 68, -3.66* | 17, -1.24* | 1, -0.04 | 6, -0.30 |
| 267.3 | A | 76, -4.02* | 15, -0.82 | 1, -0.04 | 4, -0.17 |
| 269.0 | A | 59, -3.05 | 10, -0.67 | 3, -0.09 | 3, -0.15 |
| 269.5 | A | 69, -4.31* | 11, -0.75 | 3, -0.09 | 3, -0.14 |
| 271.3 | A | 79, -4.06 | 10, -0.61 | 5, -0.14 | 2, -0.12 |
| 273.8 | A | 66, -3.66 | 8, -0.58 | 7, -0.20 | 5, -0.23 |
| 275.7 | A | 60, -3.44 | 13, -0.86 | 5, -0.17 | 3, -0.16 |
| 277.9 | A | 67, -3.84 | 9, -0.66 | 13, -0.42 | 5, -0.24 |
| 279.3 | A | 65, -3.65 | 7, -0.54 | 23, -0.70 | 2, -0.11 |
| 281.2 | A | 68, -3.84 | 8, -0.48 | 19, -0.54 | 2, -0.12 |
| 285.8 | A | 54, -3.18 | 14, -1.00 | 20, -0.59 | 9, -0.44 |
| 291.2 | A | 66, -3.91 | 4, -0.28 | 24, -0.73 | 6, -0.32 |
| 294.8 | A | 67, -4.03 | 12, -0.88 | 20, -0.60 | 1, -0.05 |
| 296.0 | A | 54, -3.27 | 3, -0.18 | 42, -1.31 | 1, -0.07 |
| 300.9 | A | 53, -3.32 | 5, -0.36 | 38, -1.22 | 1, -0.06 |
| 302.7 | A | 60, -3.66 | 4, -0.25 | 35, -1.11 | 1, -0.05 |
| 304.8 | A | 62, -3.86 | 1, -0.06 | 36, -1.15 | 1, -0.04 |

For a small change of mass, or a mode that the element dominates, and unless the mode mixes with a near one of its own symmetry, a shift is close to ω[√(1 − s(1 − m/m′)) − 1], where m and m′ are the two masses and s is the element's share of the kinetic energy. That is exact for a diatomic molecule, and for any mode to first order in the change of mass. For the mode at 258 cm⁻¹ (A) with ³⁷Cl that is 257.6 × [√(1 − 0.962 × 0.0410) − 1] = -5.13 cm⁻¹, against -5.10 from the whole matrix. The shifts are harmonic, and leave out the change of volume and the disorder of a mixture of isotopes.

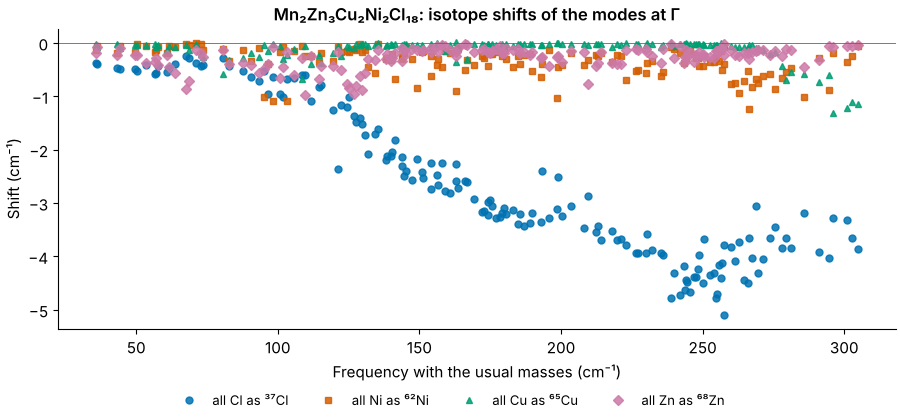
How far each real mode at Γ of ordering S469 (P1) moves when all atoms of one element are given another isotope's mass.

### Ordering S1056 (P1)

It stands for 18% of the polymorph at 300 K. Its modes are its own, so what follows isn't averaged with other orderings.

The modes are from r²SCAN+rVV10 with a Hubbard U of 3.21 eV on Cu, 2.66 eV on Mn and 4.2 eV on Ni, in our DFT code. The log of the vibrations tells of the spins and the U.

Changing an isotope changes the masses and leaves the force constants alone, so the shifts show which atoms each line belongs to. The dynamical matrix was built again from the force constants that were calculated for the vibrations at Γ, with each of the elements below in turn given another mass, and modes were paired by the overlap of their eigenvectors. A star marks a pair whose squared overlap is under 0.7, where the new mass mixes neighbouring modes and the shift means little. The masses are physical constants.

| Element | Usual mass (amu) | Substituted mass (amu) |
| --- | --- | --- |
| Cl | 35.450 | 36.966 |
| Ni | 58.693 | 61.928 |
| Cu | 63.546 | 64.928 |
| Zn | 65.380 | 67.925 |

| cm⁻¹ | Symmetry | Cl's share (%), and shift with ³⁷Cl (cm⁻¹) | Ni's share (%), and shift with ⁶²Ni (cm⁻¹) | Cu's share (%), and shift with ⁶⁵Cu (cm⁻¹) | Zn's share (%), and shift with ⁶⁸Zn (cm⁻¹) |
| --- | --- | --- | --- | --- | --- |
| 50.0 | A | 49, -0.51 | 4, -0.06 | 13, -0.07 | 30, -0.30 |
| 50.4 | A | 52, -0.55 | 13, -0.17 | 9, -0.05 | 10, -0.10 |
| 51.2 | A | 47, -0.51 | 4, -0.05 | 14, -0.08 | 27, -0.27 |
| 51.7 | A | 50, -0.55 | 12, -0.17 | 8, -0.04 | 16, -0.16 |
| 57.2 | A | 39, -0.48 | 1, -0.02 | 2, -0.01 | 21, -0.30 |
| 57.6 | A | 36, -0.44 | 2, -0.04 | 1, -0.01 | 39, -0.40 |
| 60.2 | A | 35, -0.45 | 2, -0.03 | 15, -0.10 | 16, -0.23 |
| 61.0 | A | 30, -0.38 | 2, -0.03 | 9, -0.06 | 55, -0.61 |
| 62.5 | A | 30, -0.40 | 2, -0.03 | 2, -0.01 | 44, -0.57 |
| 63.2 | A | 31, -0.42 | 1, -0.01 | 6, -0.04 | 30, -0.28 |
| 65.9 | A | 19, -0.26 | 1, -0.02 | 6, -0.04 | 68, -0.84 |
| 69.7 | A | 34, -0.50 | 13, -0.26 | 22, -0.18 | 25, -0.33 |
| 71.7 | A | 31, -0.47 | 7, -0.14 | 44, -0.34 | 8, -0.11 |
| 72.5 | A | 25, -0.39 | 3, -0.05 | 47, -0.37 | 13, -0.19 |
| 75.4 | A | 32, -0.52 | 5, -0.10 | 36, -0.30 | 18, -0.26 |
| 76.4 | A | 38, -0.63 | 6, -0.12 | 12, -0.10 | 24, -0.38 |
| 76.6 | A | 40, -0.61 | 4, -0.08 | 19, -0.15 | 25, -0.35 |
| 79.8 | A | 26, -0.45 | 17, -0.37 | 21, -0.18 | 32, -0.48 |
| 81.1 | A | 32, -0.56 | 3, -0.07 | 28, -0.24 | 27, -0.42 |
| 81.7 | A | 39, -0.67 | 5, -0.12 | 25, -0.22 | 12, -0.19 |
| 83.5 | A | 35, -0.63 | 4, -0.09 | 3, -0.03 | 34, -0.57 |
| 85.1 | A | 32, -0.58 | 17, -0.41 | 13, -0.12 | 33, -0.55 |
| 86.2 | A | 40, -0.74 | 7, -0.17 | 26, -0.25 | 19, -0.32 |
| 87.3 | A | 37, -0.69 | 11, -0.28 | 23, -0.22 | 20, -0.34 |
| 88.8 | A | 45, -0.85 | 13, -0.35 | 20, -0.19 | 6, -0.11 |
| 90.4 | A | 33, -0.64 | 9, -0.22 | 21, -0.20 | 28, -0.47 |
| 91.3 | A | 38, -0.73 | 17, -0.36 | 15, -0.14 | 21, -0.36 |
| 97.2 | A | 36, -0.75 | 14, -0.41 | 11, -0.12 | 33, -0.64 |
| 98.3 | A | 40, -0.84 | 7, -0.32 | 30, -0.30 | 21, -0.37 |
| 99.4 | A | 41, -0.86 | 34, -0.82 | 9, -0.10 | 11, -0.20 |
| 103.1 | A | 52, -1.13 | 17, -0.49 | 17, -0.18 | 7, -0.15 |
| 104.0 | A | 39, -0.87 | 37, -1.15 | 4, -0.05 | 16, -0.34 |
| 105.2 | A | 44, -0.98 | 18, -0.36 | 15, -0.17 | 17, -0.33 |
| 107.2 | A | 38, -0.84 | 19, -0.51 | 9, -0.10 | 28, -0.55 |
| 112.6 | A | 63, -1.51 | 3, -0.10 | 20, -0.24 | 12, -0.36 |
| 113.2 | A | 51, -1.20 | 5, -0.15 | 2, -0.02 | 26, -0.49 |
| 116.8 | A | 63, -1.53 | 4, -0.13 | 3, -0.04 | 17, -0.40 |
| 119.0 | A | 55, -1.38 | 10, -0.31 | 10, -0.13 | 22, -0.48 |
| 121.5 | A | 70, -1.81 | 5, -0.17 | 8, -0.11 | 11, -0.28 |
| 123.2 | A | 68, -1.81 | 3, -0.12 | 3, -0.04 | 17, -0.42 |
| 124.5 | A | 64, -1.68 | 6, -0.21 | 6, -0.08 | 13, -0.33 |
| 125.1 | A | 61, -1.58 | 12, -0.39 | 8, -0.11 | 14, -0.34 |
| 127.2 | A | 67, -1.74 | 3, -0.13 | 6, -0.09 | 16, -0.37 |
| 128.9 | A | 68, -1.81 | 4, -0.15 | 4, -0.05 | 17, -0.43 |
| 130.8 | A | 53, -1.49 | 3, -0.11 | 4, -0.06 | 25, -0.67 |
| 132.6 | A | 48, -1.36 | 3, -0.11 | 5, -0.07 | 21, -0.51 |
| 134.6 | A | 68, -1.87 | 6, -0.24 | 3, -0.04 | 12, -0.27 |
| 136.8 | A | 63, -1.83 | 4, -0.16 | 5, -0.08 | 17, -0.47 |
| 137.6 | A | 56, -1.63 | 1, -0.04 | 4, -0.07 | 32, -0.87 |
| 138.9 | A | 57, -1.73 | 5, -0.18 | 16, -0.24 | 13, -0.33 |
| 139.4 | A | 60, -1.74 | 3, -0.11 | 16, -0.24 | 15, -0.42 |
| 140.5 | A | 64, -1.91 | 4, -0.14 | 10, -0.16 | 14, -0.35 |
| 141.7 | A | 53, -1.56 | 1, -0.04 | 19, -0.29 | 24, -0.66 |
| 143.0 | A | 55, -1.65 | 2, -0.08 | 11, -0.17 | 15, -0.39 |
| 143.6 | A | 66, -1.92 | 4, -0.18 | 5, -0.08 | 22, -0.60 |
| 145.2 | A | 71, -2.12 | 3, -0.12 | 4, -0.06 | 14, -0.35 |
| 146.0 | A | 69, -2.08 | 6, -0.27 | 4, -0.06 | 4, -0.10 |
| 147.2 | A | 64, -2.01 | 9, -0.42 | 5, -0.07 | 19, -0.54 |
| 148.4 | A | 75, -2.27 | 14, -0.56 | 1, -0.02 | 9, -0.22 |
| 148.6 | A | 68, -2.12 | 9, -0.40 | 1, -0.01 | 8, -0.21 |
| 150.7 | A | 68, -2.21 | 17, -0.72 | 5, -0.07 | 8, -0.22 |
| 151.4 | A | 77, -2.45 | 14, -0.61 | 2, -0.02 | 4, -0.12 |
| 152.5 | A | 75, -2.41 | 14, -0.52 | 1, -0.02 | 5, -0.13 |
| 153.2 | A | 85, -2.59 | 5, -0.18 | 3, -0.04 | 5, -0.14 |
| 154.8 | A | 72, -2.37 | 21, -0.92 | 2, -0.03 | 4, -0.12 |
| 156.0 | A | 84, -2.70 | 8, -0.36 | 1, -0.02 | 4, -0.11 |
| 159.0 | A | 77, -2.53 | 11, -0.48 | 4, -0.06 | 4, -0.13 |
| 160.1 | A | 79, -2.56 | 12, -0.47 | 0, -0.01 | 7, -0.20 |
| 161.9 | A | 70, -2.38 | 24, -1.03 | 2, -0.04 | 3, -0.08 |
| 163.2 | A | 85, -2.87 | 6, -0.22 | 1, -0.02 | 6, -0.18 |
| 164.8 | A | 88, -2.97 | 2, -0.08 | 1, -0.01 | 5, -0.15 |
| 166.7 | A | 86, -2.96 | 4, -0.17 | 2, -0.03 | 5, -0.16 |
| 168.6 | A | 78, -2.71 | 10, -0.42 | 2, -0.04 | 7, -0.20 |
| 170.5 | A | 88, -3.09 | 2, -0.07 | 2, -0.03 | 5, -0.17 |
| 172.3 | A | 81, -2.93 | 8, -0.36 | 1, -0.01 | 8, -0.27 |
| 173.7 | A | 86, -3.07 | 4, -0.20 | 1, -0.01 | 7, -0.23 |
| 174.7 | A | 87, -3.15 | 3, -0.12 | 2, -0.04 | 3, -0.09 |
| 177.3 | A | 93, -3.41 | 1, -0.06 | 0, -0.01 | 3, -0.12 |
| 178.7 | A | 92, -3.41 | 2, -0.10 | 1, -0.02 | 3, -0.09 |
| 179.8 | A | 86, -3.20 | 3, -0.14 | 3, -0.05 | 6, -0.20 |
| 183.4 | A | 83, -3.16 | 3, -0.15 | 2, -0.04 | 7, -0.23 |
| 184.4 | A | 86, -3.30 | 4, -0.19 | 2, -0.03 | 5, -0.19 |
| 186.0 | A | 84, -3.22 | 3, -0.17 | 3, -0.06 | 7, -0.24 |
| 187.6 | A | 87, -3.37 | 3, -0.15 | 0, -0.01 | 8, -0.26 |
| 189.3 | A | 76, -2.98 | 3, -0.17 | 2, -0.05 | 9, -0.33 |
| 191.1 | A | 83, -3.28 | 4, -0.19 | 3, -0.06 | 8, -0.30 |
| 192.7 | A | 82, -3.28 | 2, -0.15 | 1, -0.02 | 10, -0.38 |
| 193.2 | A | 78, -3.16 | 6, -0.26 | 4, -0.09 | 9, -0.31 |
| 194.1 | A | 73, -2.93 | 7, -0.37 | 4, -0.08 | 13, -0.46 |
| 197.4 | A | 78, -3.20 | 4, -0.22 | 2, -0.05 | 10, -0.37 |
| 198.5 | A | 74, -3.05 | 6, -0.30 | 2, -0.05 | 11, -0.41 |
| 199.7 | A | 76, -3.15 | 3, -0.14 | 4, -0.08 | 11, -0.41 |
| 200.6 | A | 77, -3.19 | 3, -0.19 | 2, -0.04 | 14, -0.52 |
| 201.4 | A | 81, -3.41 | 8, -0.49 | 2, -0.04 | 6, -0.23 |
| 202.4 | A | 73, -3.02 | 7, -0.31 | 3, -0.06 | 7, -0.24 |
| 206.0 | A | 80, -3.40 | 5, -0.25 | 1, -0.03 | 10, -0.40 |
| 207.3 | A | 79, -3.42 | 5, -0.28 | 3, -0.07 | 7, -0.26 |
| 208.0 | A | 72, -3.09 | 16, -0.91 | 3, -0.07 | 5, -0.18 |
| 209.8 | A | 75, -3.29 | 9, -0.54 | 3, -0.06 | 9, -0.34 |
| 211.3 | A | 81, -3.55 | 6, -0.34 | 3, -0.08 | 6, -0.23 |
| 213.3 | A | 79, -3.47 | 10, -0.57 | 1, -0.03 | 4, -0.14 |
| 213.7 | A | 74, -3.26 | 7, -0.39 | 8, -0.19 | 5, -0.19 |
| 216.4 | A | 78, -3.51 | 6, -0.37 | 3, -0.08 | 4, -0.16 |
| 217.8 | A | 77, -3.48 | 6, -0.46 | 4, -0.09 | 3, -0.11 |
| 218.3 | A | 74, -3.30 | 12, -0.72 | 2, -0.05 | 6, -0.24 |
| 219.1 | A | 71, -3.19 | 10, -0.49 | 7, -0.17 | 3, -0.14 |
| 220.5 | A | 74, -3.40 | 13, -0.70 | 3, -0.07 | 2, -0.09 |
| 223.2 | A | 72, -3.32 | 8, -0.50 | 2, -0.04 | 4, -0.16 |
| 224.9 | A | 76, -3.60* | 5, -0.38 | 6, -0.14 | 2, -0.05 |
| 225.2 | A | 80, -3.67* | 4, -0.25 | 1, -0.03 | 9, -0.42 |
| 226.6 | A | 77, -3.61 | 11, -0.69 | 1, -0.02 | 6, -0.26 |
| 227.0 | A | 76, -3.58 | 14, -0.78 | 1, -0.03 | 4, -0.15 |
| 228.9 | A | 73, -3.42 | 5, -0.28 | 1, -0.03 | 6, -0.23 |
| 232.0 | A | 73, -3.58 | 17, -1.33* | 2, -0.04 | 6, -0.29 |
| 232.4 | A | 68, -3.25 | 22, -1.12* | 0, -0.01 | 6, -0.24 |
| 233.6 | A | 74, -3.52 | 8, -0.49 | 2, -0.04 | 4, -0.16 |
| 235.7 | A | 83, -4.01 | 8, -0.41 | 1, -0.03 | 2, -0.07 |
| 237.5 | A | 81, -3.98 | 9, -0.53 | 2, -0.06 | 2, -0.12 |
| 238.6 | A | 76, -3.73 | 5, -0.31 | 9, -0.23 | 3, -0.11 |
| 239.9 | A | 75, -3.70 | 6, -0.39 | 7, -0.17 | 2, -0.07 |
| 243.0 | A | 94, -4.74 | 1, -0.23* | 1, -0.02 | 2, -0.07 |
| 243.9 | A | 79, -3.78* | 13, -0.71* | 2, -0.05 | 3, -0.15 |
| 244.1 | A | 87, -4.43 | 2, -0.14 | 2, -0.06 | 4, -0.19 |
| 244.4 | A | 90, -4.79* | 2, -0.09 | 1, -0.02 | 1, -0.04 |
| 245.7 | A | 83, -4.19 | 9, -0.55 | 3, -0.08 | 2, -0.11 |
| 249.7 | A | 85, -4.36 | 3, -0.16 | 1, -0.03 | 5, -0.24 |
| 250.5 | A | 91, -4.75 | 3, -0.20 | 2, -0.06 | 2, -0.08 |
| 251.5 | A | 97, -5.01 | 2, -0.10 | 0, -0.01 | 1, -0.04 |
| 253.1 | A | 94, -4.90 | 2, -0.15 | 0, -0.01 | 3, -0.14 |
| 254.0 | A | 95, -5.00 | 2, -0.12 | 1, -0.02 | 2, -0.10 |
| 254.4 | A | 98, -5.13 | 1, -0.04 | 0, -0.01 | 1, -0.04 |
| 255.1 | A | 97, -5.15 | 1, -0.07 | 0, 0.00 | 1, -0.03 |
| 256.2 | A | 98, -5.21 | 1, -0.05 | 0, -0.01 | 0, -0.02 |
| 257.0 | A | 98, -5.26 | 0, -0.02 | 0, -0.01 | 1, -0.03 |
| 257.3 | A | 94, -5.05 | 2, -0.15 | 1, -0.02 | 2, -0.12 |
| 258.0 | A | 90, -4.99 | 1, -0.10 | 1, -0.03 | 3, -0.14 |
| 258.5 | A | 95, -5.13 | 1, -0.07 | 1, -0.03 | 1, -0.03 |
| 258.8 | A | 82, -4.26 | 3, -0.16 | 4, -0.11 | 4, -0.16 |
| 259.6 | A | 79, -4.13 | 2, -0.18 | 4, -0.10 | 4, -0.18 |
| 261.5 | A | 85, -4.61 | 2, -0.13 | 1, -0.04 | 3, -0.16 |
| 262.2 | A | 89, -5.04 | 3, -0.23 | 2, -0.04 | 5, -0.28 |
| 262.7 | A | 85, -4.43 | 4, -0.30 | 3, -0.09 | 6, -0.26 |
| 263.2 | A | 84, -4.48 | 3, -0.25 | 4, -0.12 | 6, -0.25 |
| 267.1 | A | 72, -4.10 | 15, -1.10 | 5, -0.19 | 5, -0.24 |
| 267.9 | A | 66, -3.41 | 6, -0.43 | 12, -0.27 | 4, -0.20 |
| 268.9 | A | 63, -3.46 | 17, -1.08 | 4, -0.12 | 10, -0.51 |
| 271.5 | A | 64, -3.55 | 14, -1.44* | 13, -0.62* | 4, -0.18 |
| 271.8 | A | 61, -3.33 | 10, -0.74* | 20, -0.37* | 6, -0.30 |
| 273.3 | A | 57, -3.15 | 11, -0.87* | 10, -0.31 | 6, -0.27 |
| 274.4 | A | 60, -3.36 | 25, -1.40* | 5, -0.14 | 6, -0.28 |
| 275.5 | A | 55, -3.11 | 23, -1.32 | 14, -0.37 | 6, -0.29 |
| 280.1 | A | 62, -3.55 | 18, -1.17 | 3, -0.10 | 13, -0.64 |
| 283.2 | A | 64, -3.68 | 0, -0.02 | 4, -0.13 | 1, -0.05 |
| 286.2 | A | 56, -3.29 | 36, -2.57 | 3, -0.08 | 3, -0.15 |
| 289.7 | A | 58, -3.46 | 3, -0.18 | 13, -0.60 | 3, -0.18 |
| 290.8 | A | 58, -3.47 | 2, -0.12 | 25, -0.66 | 3, -0.15 |
| 291.8 | A | 58, -3.46 | 1, -0.04 | 33, -0.90 | 4, -0.20 |
| 302.6 | A | 53, -3.27 | 1, -0.06 | 40, -1.29 | 0, -0.02 |
| 303.6 | A | 53, -3.31 | 1, -0.04 | 41, -1.31 | 0, -0.02 |

For a small change of mass, or a mode that the element dominates, and unless the mode mixes with a near one of its own symmetry, a shift is close to ω[√(1 − s(1 − m/m′)) − 1], where m and m′ are the two masses and s is the element's share of the kinetic energy. That is exact for a diatomic molecule, and for any mode to first order in the change of mass. For the mode at 257 cm⁻¹ (A) with ³⁷Cl that is 257.0 × [√(1 − 0.985 × 0.0410) − 1] = -5.24 cm⁻¹, against -5.26 from the whole matrix. The shifts are harmonic, and leave out the change of volume and the disorder of a mixture of isotopes.

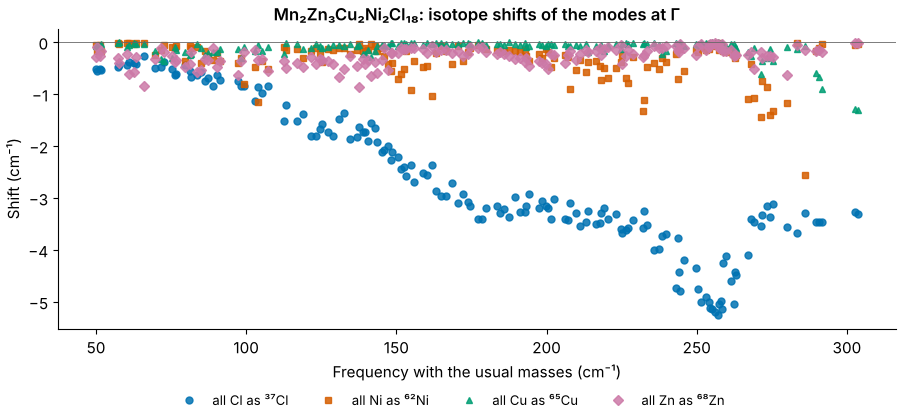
How far each real mode at Γ of ordering S1056 (P1) moves when all atoms of one element are given another isotope's mass.
